# Simulated properties of NaZn6Cu6Ag5I24, polymorph F2 (part 2 of 4)

The nominal charges in NaZn6Cu6Ag5I24 are Na +1, Zn +2, Cu +1, Ag +1 and I -1. A structure search gave the polymorphs and their orderings their names. “The learned potential” is the interatomic potential of that search. Our DFT code, like VASP, is a plane-wave DFT code. These logs supplement a report on the compound, whose other calculations supply the inputs that aren't derived here.

F2-51, an ordering of polymorph F2, as relaxed in r²SCAN+rVV10 with no U, in fractional coordinates:
P1; a 11.425, b 11.437, c 12.298, α 105.6, β 105.4, γ 106.6
Na 0.335 0.674 0.998
Zn 0.505 0.497 0.266
Zn 0.170 0.839 0.735
Zn 0.500 0.502 0.737
Zn 0.838 0.169 0.748
Zn 0.162 0.834 0.264
Zn 0.833 0.168 0.250
Cu 0.254 0.248 0.380
Cu 0.917 0.586 0.380
Cu 0.001 0.999 0.496
Cu 0.332 0.662 0.503
Cu 0.669 0.333 0.498
Cu 0.585 0.919 0.865
Ag 0.589 0.920 0.384
Ag 0.004 0.005 0.006
Ag 0.666 0.332 0.001
Ag 0.254 0.254 0.874
Ag 0.919 0.581 0.872
I 0.292 0.455 0.320
I 0.454 0.284 0.083
I 0.223 0.040 0.202
I 0.368 0.872 0.449
I 0.623 0.133 0.307
I 0.772 0.953 0.061
I 0.563 0.696 0.198
I 0.717 0.546 0.450
I 0.948 0.788 0.312
I 0.116 0.619 0.087
I 0.891 0.382 0.202
I 0.042 0.202 0.431
I 0.279 0.450 0.774
I 0.464 0.289 0.560
I 0.214 0.041 0.669
I 0.380 0.905 0.926
I 0.621 0.117 0.794
I 0.811 0.957 0.577
I 0.547 0.714 0.682
I 0.695 0.555 0.935
I 0.964 0.796 0.797
I 0.123 0.621 0.560
I 0.879 0.364 0.671
I 0.037 0.233 0.948
Na has 4 I at 2.96–2.98 Å; Zn has 4 I at 2.61–2.64 Å; Cu has 4 I at 2.60–2.62 Å; Ag has 4 I at 2.80–2.84 Å.
By those neighbours, no two Na share an anion; no two Zn share an anion; the Cu polyhedra share corners with one another and form sheets; the Ag polyhedra share corners with one another and form isolated groups and chains. All the bonds between cations and anions together form a three-dimensional network.

F2-199, an ordering of polymorph F2, as relaxed in r²SCAN+rVV10 with no U, in fractional coordinates:
P1; a 11.433, b 11.494, c 12.210, α 105.3, β 105.6, γ 106.6
Na 0.658 0.328 0.491
Zn 0.493 0.506 0.238
Zn 0.171 0.840 0.754
Zn 0.496 0.507 0.768
Zn 0.835 0.153 0.748
Zn 0.176 0.844 0.249
Zn 0.839 0.156 0.245
Cu 0.588 0.918 0.370
Cu 0.002 0.999 0.995
Cu 0.334 0.674 0.002
Cu 0.004 0.004 0.505
Cu 0.245 0.250 0.874
Cu 0.588 0.910 0.879
Ag 0.256 0.252 0.377
Ag 0.920 0.585 0.369
Ag 0.663 0.318 0.993
Ag 0.341 0.682 0.504
Ag 0.913 0.587 0.878
I 0.285 0.463 0.296
I 0.443 0.286 0.064
I 0.214 0.038 0.172
I 0.389 0.904 0.439
I 0.617 0.101 0.279
I 0.798 0.951 0.059
I 0.545 0.715 0.182
I 0.698 0.567 0.433
I 0.969 0.812 0.311
I 0.138 0.630 0.076
I 0.894 0.363 0.185
I 0.034 0.210 0.446
I 0.284 0.461 0.820
I 0.451 0.290 0.596
I 0.211 0.046 0.690
I 0.380 0.877 0.937
I 0.618 0.099 0.795
I 0.790 0.952 0.555
I 0.558 0.707 0.700
I 0.703 0.557 0.958
I 0.956 0.802 0.803
I 0.126 0.623 0.581
I 0.892 0.364 0.696
I 0.042 0.207 0.939
Na has 4 I at 2.96–2.97 Å; Zn has 4 I at 2.61–2.64 Å; Cu has 4 I at 2.60–2.62 Å; Ag has 4 I at 2.80–2.84 Å.
By those neighbours, no two Na share an anion; no two Zn share an anion; the Cu polyhedra share corners with one another and form sheets; the Ag polyhedra share corners with one another and form isolated groups. All the bonds between cations and anions together form a three-dimensional network.

F2-1, one ordering of polymorph F2, as relaxed in r²SCAN+rVV10 with no U, in fractional coordinates:
P1; a 11.449, b 11.489, c 12.087, α 105.6, β 105.4, γ 106.6
Na 0.501 0.509 0.254
Zn 0.007 0.008 0.000
Zn 0.336 0.676 0.995
Zn 0.671 0.337 0.994
Zn 0.997 0.993 0.500
Zn 0.330 0.662 0.504
Zn 0.668 0.329 0.506
Cu 0.252 0.249 0.382
Cu 0.586 0.920 0.380
Cu 0.921 0.583 0.379
Cu 0.163 0.833 0.744
Cu 0.499 0.499 0.745
Cu 0.835 0.162 0.745
Ag 0.167 0.840 0.254
Ag 0.834 0.175 0.255
Ag 0.251 0.252 0.869
Ag 0.585 0.920 0.874
Ag 0.919 0.586 0.872
I 0.261 0.447 0.315
I 0.469 0.268 0.058
I 0.220 0.060 0.187
I 0.390 0.876 0.453
I 0.606 0.120 0.313
I 0.806 0.947 0.067
I 0.555 0.738 0.178
I 0.732 0.545 0.463
I 0.938 0.781 0.309
I 0.138 0.611 0.066
I 0.884 0.392 0.183
I 0.055 0.209 0.455
I 0.292 0.472 0.803
I 0.458 0.288 0.566
I 0.213 0.028 0.672
I 0.362 0.883 0.939
I 0.627 0.135 0.801
I 0.789 0.952 0.563
I 0.547 0.697 0.676
I 0.698 0.547 0.941
I 0.959 0.807 0.805
I 0.123 0.622 0.566
I 0.884 0.361 0.678
I 0.033 0.215 0.942
Na has 4 I at 2.96–2.97 Å; Zn has 4 I at 2.60–2.64 Å; Cu has 4 I at 2.59–2.60 Å; Ag has 4 I at 2.81–2.84 Å.
By those neighbours, no two Na share an anion; no two Zn share an anion; the Cu polyhedra share corners with one another and form isolated groups; the Ag polyhedra share corners with one another and form isolated groups. All the bonds between cations and anions together form a three-dimensional network.

A calculation below may use another cell or other axes, or relax the structure again.

## Piezoelectricity, polarisation and second harmonics: polymorph F2 of NaZn6Cu6Ag5I24

Polymorph F2 of NaZn6Cu6Ag5I24 has several orderings, and each that is calculated stands for those nearest to it. At 300 K, ordering F2-51 (P1) stands for 48%, ordering F2-199 (P1) stands for 31% and ordering F2-1 (P1) stands for 15% of the polymorph. Orderings that stand for the other 6% weren't taken further.

### Ordering F2-51 (P1)

#### Strained cells

The point group 1 has no inversion centre, so a strain can polarise the crystal. The relaxed cell was strained in each of the six ways, in both senses, with the atoms held at their fractional places. Each cell gave its polarisation as a Berry phase, its stress and its forces, in r²SCAN+rVV10 in our DFT code, on a mesh of 3×3×3 k-points. Shears are engineering strains, and a positive stress is a tension. The phases are along the cell's three vectors, in cycles, and only their changes mean anything. For each cell our DFT code printed the axis, the mesh, and the electronic, ionic and total phases, and returned the stress in GPa, as xx, yy, zz, yz, xz and xy, and the forces in eV/Å:

```
strain xx +1%
b1 3×3×3 -0.64626827 342.16892990 341.52266164
b2 3×3×3 -0.85224107 357.36494447 356.51270340
b3 3×3×3 -0.53899860 348.78016676 348.24116816
stress 0.6516 0.1246 0.2485 -0.0287 -0.0240 0.0865
Zn1 -0.03370 -0.02636 0.02948
Zn2 -0.03665 -0.02578 0.03418
Zn3 -0.05376 -0.03280 0.02495
Zn4 -0.04491 -0.03161 0.02533
Zn5 -0.04554 -0.03102 0.03002
Zn6 -0.04027 -0.02656 0.03121
Cu1 -0.02002 -0.01262 0.01278
Cu2 -0.01984 -0.01550 0.01960
Cu3 -0.01778 -0.01620 0.02893
Cu4 -0.02116 -0.01039 0.01727
Cu5 -0.01989 -0.01388 0.02005
Cu6 -0.03176 -0.00836 0.01985
Ag1 -0.02797 -0.02201 0.02546
Ag2 -0.02565 -0.01632 0.01778
Ag3 -0.02197 -0.01530 0.02510
Ag4 -0.03194 -0.01233 0.02740
Ag5 -0.03640 -0.01229 0.02234
Na1 -0.01959 -0.01695 0.02139
I1 0.07818 0.01586 -0.00113
I2 0.01406 0.02959 -0.01982
I3 -0.03990 0.00515 -0.00076
I4 0.01881 0.01066 -0.03775
I5 0.08070 0.01971 -0.00581
I6 0.01424 0.02896 -0.01755
I7 -0.01169 0.00585 0.00583
I8 0.02387 0.00751 -0.04149
I9 0.08296 0.01523 -0.00512
I10 -0.00854 0.02289 -0.01256
I11 -0.03854 0.00070 -0.00593
I12 0.02435 0.01182 -0.03944
I13 0.10859 0.02224 -0.00972
I14 0.01794 0.03079 -0.01729
I15 -0.04601 -0.00385 -0.02225
I16 0.04122 0.00993 -0.04804
I17 0.09299 0.01893 -0.00267
I18 0.02260 0.03316 -0.02305
I19 -0.04909 -0.00095 -0.01055
I20 0.03002 0.00670 -0.03768
I21 0.08965 0.02255 -0.00777
I22 0.01739 0.02835 -0.01963
I23 -0.04285 0.00101 -0.01363
I24 0.02783 0.00346 -0.03931

strain xx -1%
b1 3×3×3 -0.67435307 342.16892990 341.49457684
b2 3×3×3 -0.86308123 357.36494447 356.50186325
b3 3×3×3 -0.51453054 348.78016676 348.26563622
stress -0.7160 -0.1289 -0.2677 0.0324 0.0312 -0.1015
Zn1 0.04418 0.02934 -0.03431
Zn2 0.04407 0.03125 -0.03977
Zn3 0.06353 0.03734 -0.02795
Zn4 0.05423 0.03485 -0.03057
Zn5 0.05336 0.03715 -0.03343
Zn6 0.04844 0.03215 -0.03487
Cu1 0.02624 0.01677 -0.01647
Cu2 0.02682 0.01774 -0.02338
Cu3 0.02250 0.01973 -0.03266
Cu4 0.02841 0.01386 -0.02082
Cu5 0.02712 0.01803 -0.02455
Cu6 0.03944 0.01035 -0.02345
Ag1 0.03395 0.02522 -0.02841
Ag2 0.03174 0.01897 -0.02255
Ag3 0.02614 0.01872 -0.02904
Ag4 0.03977 0.01697 -0.03211
Ag5 0.04566 0.01548 -0.02744
Na1 0.02228 0.01902 -0.02405
I1 -0.08857 -0.02018 0.00396
I2 -0.01909 -0.03122 0.02402
I3 0.04162 -0.00704 0.00243
I4 -0.02597 -0.01409 0.04154
I5 -0.09178 -0.02362 0.00909
I6 -0.01935 -0.03317 0.01981
I7 0.01022 -0.00692 -0.00509
I8 -0.03099 -0.01004 0.04536
I9 -0.09331 -0.01959 0.00806
I10 0.00915 -0.02659 0.01458
I11 0.03882 -0.00287 0.00798
I12 -0.03103 -0.01388 0.04252
I13 -0.11803 -0.02742 0.01216
I14 -0.02410 -0.03492 0.02050
I15 0.04718 0.00362 0.02370
I16 -0.04898 -0.01191 0.05263
I17 -0.10302 -0.02265 0.00448
I18 -0.02821 -0.03599 0.02666
I19 0.05009 0.00063 0.01271
I20 -0.03813 -0.00846 0.04190
I21 -0.09808 -0.02834 0.01176
I22 -0.02438 -0.03192 0.02380
I23 0.04459 -0.00241 0.01640
I24 -0.03655 -0.00394 0.04486

strain yy +1%
b1 3×3×3 -0.66182244 342.16892990 341.50710747
b2 3×3×3 -0.87256693 357.36494447 356.49237754
b3 3×3×3 -0.51263169 348.78016676 348.26753507
stress 0.1238 0.6930 0.2117 -0.0570 -0.0401 -0.0159
Zn1 0.00994 0.05786 -0.03960
Zn2 0.00067 0.05512 -0.03623
Zn3 -0.00111 0.04691 -0.02633
Zn4 0.00491 0.04460 -0.03874
Zn5 0.00766 0.04445 -0.03299
Zn6 0.00189 0.05887 -0.02577
Cu1 0.00186 0.02820 -0.01807
Cu2 0.00270 0.02659 -0.02005
Cu3 0.00298 0.02831 -0.02061
Cu4 0.00004 0.03098 -0.01551
Cu5 0.00276 0.03646 -0.01825
Cu6 0.00300 0.03079 -0.02394
Ag1 0.00410 0.03641 -0.02940
Ag2 -0.00210 0.03790 -0.02118
Ag3 -0.00177 0.03379 -0.02070
Ag4 0.00386 0.03359 -0.03648
Ag5 0.00478 0.03602 -0.03007
Na1 0.00136 0.03398 -0.01764
I1 0.00753 -0.03886 0.02909
I2 0.00110 0.04155 0.02087
I3 -0.01940 -0.07284 0.03328
I4 0.00444 -0.06385 -0.00291
I5 0.00781 -0.03130 0.03224
I6 0.00053 0.04424 0.01119
I7 -0.02300 -0.09530 0.04619
I8 0.00428 -0.06478 -0.00555
I9 0.01145 -0.03224 0.03319
I10 -0.01097 0.03155 0.02308
I11 -0.01712 -0.07670 0.03059
I12 0.00664 -0.05819 -0.00211
I13 0.01516 -0.04542 0.02318
I14 -0.00462 0.05451 0.01151
I15 -0.01742 -0.07714 0.03465
I16 0.00544 -0.01433 -0.00434
I17 0.00606 -0.04675 0.02921
I18 -0.00473 0.05470 0.02130
I19 -0.01898 -0.06350 0.02828
I20 0.00574 -0.04730 -0.00177
I21 0.00687 -0.03870 0.02497
I22 -0.00006 0.06062 0.01891
I23 -0.01847 -0.07192 0.03634
I24 0.00419 -0.04887 0.00017

strain yy -1%
b1 3×3×3 -0.65895320 342.16892990 341.50997670
b2 3×3×3 -0.84309922 357.36494447 356.52184526
b3 3×3×3 -0.54006336 348.78016676 348.24010339
stress -0.1296 -0.7639 -0.2283 0.0675 0.0469 0.0174
Zn1 -0.00980 -0.06865 0.04457
Zn2 -0.00251 -0.06355 0.04032
Zn3 -0.00006 -0.05708 0.03077
Zn4 -0.00618 -0.05445 0.04245
Zn5 -0.01100 -0.05227 0.03858
Zn6 -0.00353 -0.06820 0.03084
Cu1 -0.00244 -0.03590 0.02127
Cu2 -0.00173 -0.03589 0.02393
Cu3 -0.00327 -0.03642 0.02623
Cu4 0.00091 -0.03944 0.01967
Cu5 -0.00187 -0.04547 0.02165
Cu6 -0.00405 -0.03925 0.02794
Ag1 -0.00494 -0.04474 0.03458
Ag2 0.00270 -0.04675 0.02304
Ag3 0.00187 -0.04101 0.02431
Ag4 -0.00340 -0.03770 0.04005
Ag5 -0.00374 -0.04311 0.03215
Na1 -0.00131 -0.03871 0.01903
I1 -0.00787 0.04692 -0.03258
I2 -0.00105 -0.04123 -0.02179
I3 0.02194 0.08206 -0.03696
I4 -0.00617 0.07388 0.00042
I5 -0.00872 0.03838 -0.03629
I6 0.00031 -0.04626 -0.01338
I7 0.02460 0.10657 -0.05033
I8 -0.00518 0.07578 0.00302
I9 -0.01216 0.03966 -0.03750
I10 0.01427 -0.03362 -0.02488
I11 0.01751 0.08633 -0.03367
I12 -0.00664 0.06910 -0.00123
I13 -0.01349 0.05151 -0.02649
I14 0.00501 -0.05693 -0.01346
I15 0.01727 0.08826 -0.04037
I16 -0.00459 0.01740 0.00307
I17 -0.00534 0.05588 -0.03359
I18 0.00539 -0.05592 -0.02355
I19 0.01874 0.07408 -0.03210
I20 -0.00720 0.05558 -0.00026
I21 -0.00498 0.04461 -0.02738
I22 -0.00019 -0.06320 -0.02056
I23 0.01945 0.08133 -0.04037
I24 -0.00657 0.05843 -0.00115

strain zz +1%
b1 3×3×3 -0.67298096 342.16892990 341.49594894
b2 3×3×3 -0.84808862 357.36494447 356.51685585
b3 3×3×3 -0.52784182 348.78016676 348.25232493
stress 0.2488 0.2139 0.5755 0.0839 0.0684 -0.0731
Zn1 0.04007 -0.02326 -0.00534
Zn2 0.03633 -0.01798 0.00719
Zn3 0.03967 -0.02239 0.01212
Zn4 0.04283 -0.01916 0.01079
Zn5 0.04188 -0.02933 -0.00165
Zn6 0.03150 -0.02463 -0.00386
Cu1 0.02379 -0.01664 0.00179
Cu2 0.02390 -0.01820 0.00270
Cu3 0.02014 -0.01916 0.00010
Cu4 0.02133 -0.01440 0.00007
Cu5 0.02244 -0.01959 -0.00556
Cu6 0.01712 -0.01596 0.00357
Ag1 0.03175 -0.02207 0.00554
Ag2 0.02633 -0.02150 -0.00446
Ag3 0.02082 -0.01906 -0.00097
Ag4 0.02660 -0.01794 0.00186
Ag5 0.02685 -0.02170 0.00648
Na1 0.02035 -0.02042 -0.00466
I1 0.00512 0.01348 0.04783
I2 -0.02782 0.04655 0.01148
I3 -0.03648 0.01363 0.02112
I4 -0.02807 0.00060 -0.05847
I5 0.00282 0.01813 0.05215
I6 -0.02767 0.04279 0.00630
I7 -0.02450 0.01004 0.03206
I8 -0.02037 -0.00036 -0.06328
I9 0.00488 0.01354 0.05521
I10 -0.03819 0.04949 0.01051
I11 -0.03361 0.01077 0.01872
I12 -0.01966 -0.00133 -0.04820
I13 0.00453 -0.00368 0.01827
I14 -0.02885 0.03573 -0.00230
I15 -0.03571 0.00353 0.00717
I16 -0.02752 0.00360 -0.07870
I17 0.00246 0.00766 0.03967
I18 -0.02773 0.03932 0.00260
I19 -0.03496 0.00659 0.01291
I20 -0.03184 -0.00242 -0.07699
I21 0.00200 0.01273 0.03513
I22 -0.02642 0.03673 -0.00001
I23 -0.03700 0.00729 0.01323
I24 -0.02911 -0.00104 -0.08213

strain zz -1%
b1 3×3×3 -0.64815872 342.16892990 341.52077118
b2 3×3×3 -0.86700326 357.36494447 356.49794121
b3 3×3×3 -0.52527846 348.78016676 348.25488829
stress -0.2674 -0.2260 -0.6209 -0.0967 -0.0768 0.0809
Zn1 -0.04291 0.02676 0.00487
Zn2 -0.04223 0.02326 -0.01001
Zn3 -0.04576 0.02664 -0.01471
Zn4 -0.04878 0.02183 -0.01601
Zn5 -0.04819 0.03550 0.00121
Zn6 -0.03653 0.03104 0.00523
Cu1 -0.02828 0.02047 -0.00264
Cu2 -0.02706 0.02024 -0.00291
Cu3 -0.02415 0.02295 0.00172
Cu4 -0.02492 0.01783 0.00053
Cu5 -0.02564 0.02413 0.00683
Cu6 -0.02214 0.01925 -0.00474
Ag1 -0.03634 0.02462 -0.00547
Ag2 -0.03090 0.02450 0.00398
Ag3 -0.02564 0.02290 0.00160
Ag4 -0.03044 0.02359 -0.00335
Ag5 -0.03003 0.02622 -0.00979
Na1 -0.02255 0.02286 0.00525
I1 -0.00437 -0.01725 -0.05110
I2 0.03198 -0.04952 -0.01084
I3 0.04124 -0.01812 -0.02103
I4 0.03061 -0.00201 0.06219
I5 -0.00244 -0.02216 -0.05638
I6 0.03258 -0.04806 -0.00640
I7 0.02653 -0.01305 -0.03295
I8 0.02302 -0.00041 0.06643
I9 -0.00440 -0.01755 -0.05908
I10 0.04487 -0.05562 -0.00939
I11 0.03691 -0.01574 -0.01856
I12 0.02304 0.00100 0.05037
I13 -0.00139 0.00124 -0.01866
I14 0.03293 -0.03988 0.00252
I15 0.03896 -0.00611 -0.00875
I16 0.03265 -0.00440 0.08422
I17 -0.00020 -0.01005 -0.04312
I18 0.03174 -0.04223 -0.00285
I19 0.03812 -0.00919 -0.01335
I20 0.03576 0.00172 0.08377
I21 0.00133 -0.01753 -0.03716
I22 0.02980 -0.04065 0.00126
I23 0.04129 -0.01082 -0.01289
I24 0.03196 0.00181 0.09017

strain yz +2%
b1 3×3×3 -0.65132722 342.16892990 341.51760268
b2 3×3×3 -0.82177410 357.36494447 356.54317037
b3 3×3×3 -0.50499194 348.78016676 348.27517482
stress -0.0664 -0.1429 0.1638 0.4197 -0.1516 -0.0814
Zn1 0.00735 -0.08408 -0.05637
Zn2 0.01860 -0.08328 -0.05184
Zn3 0.01846 -0.06864 -0.05778
Zn4 0.02174 -0.08517 -0.04874
Zn5 0.00784 -0.07648 -0.06419
Zn6 0.00416 -0.06296 -0.06304
Cu1 0.01288 -0.04419 -0.02785
Cu2 0.01625 -0.04222 -0.02696
Cu3 0.01430 -0.04654 -0.03221
Cu4 0.01495 -0.04115 -0.02826
Cu5 0.01186 -0.03894 -0.03788
Cu6 0.01156 -0.04468 -0.03085
Ag1 0.02185 -0.05964 -0.03148
Ag2 0.01123 -0.03884 -0.03903
Ag3 0.01785 -0.04146 -0.03782
Ag4 0.01484 -0.05085 -0.03434
Ag5 0.01559 -0.05063 -0.04672
Na1 0.00816 -0.03903 -0.03930
I1 -0.01747 0.06351 0.02491
I2 -0.02054 0.04309 0.08628
I3 -0.00319 0.07815 0.02539
I4 0.00172 -0.00169 0.00229
I5 -0.01557 0.06542 0.03736
I6 -0.01022 0.02616 0.08851
I7 -0.00613 0.09734 0.01775
I8 0.00380 -0.01263 0.00224
I9 -0.01722 0.07286 0.02198
I10 -0.01557 0.05240 0.09693
I11 -0.01022 0.06766 0.02415
I12 0.01251 -0.00109 -0.00070
I13 -0.00597 0.03966 -0.00166
I14 -0.02533 0.02821 0.07740
I15 -0.00666 0.06821 0.00218
I16 -0.00442 -0.00549 0.01578
I17 -0.01172 0.05323 0.01231
I18 -0.03584 0.04536 0.07531
I19 -0.01093 0.06353 0.01446
I20 -0.00018 0.00073 0.00431
I21 -0.01408 0.03853 0.02972
I22 -0.02388 0.03936 0.07823
I23 -0.00310 0.07444 0.01411
I24 -0.00928 0.00184 0.00542

strain yz -2%
b1 3×3×3 -0.67009341 342.16892990 341.49883649
b2 3×3×3 -0.89421244 357.36494447 356.47073204
b3 3×3×3 -0.54814014 348.78016676 348.23202661
stress 0.0556 0.1054 -0.1971 -0.4273 0.1583 0.0922
Zn1 -0.00966 0.08542 0.06465
Zn2 -0.02345 0.08812 0.05958
Zn3 -0.02354 0.07218 0.06546
Zn4 -0.02661 0.08535 0.05549
Zn5 -0.01419 0.08203 0.07284
Zn6 -0.00853 0.06886 0.07179
Cu1 -0.01665 0.04632 0.03257
Cu2 -0.01848 0.04143 0.03197
Cu3 -0.01707 0.04813 0.04015
Cu4 -0.01722 0.04304 0.03455
Cu5 -0.01385 0.04076 0.04345
Cu6 -0.01578 0.04426 0.03620
Ag1 -0.02609 0.05916 0.03724
Ag2 -0.01398 0.03829 0.04230
Ag3 -0.02062 0.04215 0.04322
Ag4 -0.01739 0.05017 0.03914
Ag5 -0.01762 0.05089 0.05004
Na1 -0.00944 0.03974 0.04183
I1 0.01950 -0.06545 -0.03138
I2 0.02362 -0.04605 -0.09304
I3 0.00761 -0.07944 -0.03106
I4 -0.00268 0.00380 -0.00194
I5 0.01769 -0.06652 -0.04377
I6 0.01474 -0.03289 -0.09643
I7 0.00915 -0.09577 -0.02392
I8 -0.00454 0.01511 -0.00191
I9 0.01894 -0.07437 -0.02974
I10 0.02200 -0.05921 -0.10441
I11 0.01261 -0.07030 -0.02865
I12 -0.01182 0.00528 -0.00084
I13 0.01035 -0.03768 -0.00282
I14 0.02974 -0.03483 -0.08458
I15 0.00885 -0.06696 -0.00830
I16 0.00615 0.00393 -0.01368
I17 0.01499 -0.05187 -0.01906
I18 0.03966 -0.04977 -0.08270
I19 0.01330 -0.06464 -0.01958
I20 -0.00019 0.00117 -0.00296
I21 0.01870 -0.04069 -0.03339
I22 0.02714 -0.04616 -0.08551
I23 0.00690 -0.07365 -0.02017
I24 0.00774 0.00068 -0.00261

strain xz +2%
b1 3×3×3 -0.69690763 342.16892990 341.47202227
b2 3×3×3 -0.87557919 357.36494447 356.48936529
b3 3×3×3 -0.55515992 348.78016676 348.22500683
stress -0.0777 -0.0915 0.1221 -0.1551 0.4968 -0.0592
Zn1 0.07459 0.02150 0.07534
Zn2 0.07604 0.03281 0.07355
Zn3 0.05591 0.02742 0.08319
Zn4 0.05593 0.03287 0.08539
Zn5 0.06848 0.02570 0.07762
Zn6 0.07454 0.02001 0.06340
Cu1 0.03609 0.01624 0.04413
Cu2 0.03938 0.01341 0.04166
Cu3 0.05307 0.02035 0.04247
Cu4 0.04269 0.01848 0.04426
Cu5 0.04646 0.01501 0.04425
Cu6 0.03107 0.00614 0.04431
Ag1 0.05110 0.01697 0.05856
Ag2 0.04313 0.01327 0.05651
Ag3 0.04440 0.01908 0.05202
Ag4 0.03936 0.00283 0.05853
Ag5 0.03651 0.00797 0.06096
Na1 0.04896 0.01546 0.04299
I1 -0.00999 -0.02499 0.01570
I2 -0.02992 -0.02166 -0.06306
I3 0.00101 -0.00983 -0.06831
I4 -0.07761 -0.00123 -0.05795
I5 -0.02167 -0.01905 0.00952
I6 -0.03384 -0.01541 -0.06612
I7 0.00800 -0.01095 -0.04030
I8 -0.09005 0.00034 -0.03810
I9 -0.01587 -0.02293 0.01648
I10 -0.01788 -0.02550 -0.08355
I11 -0.00559 -0.01627 -0.06138
I12 -0.08155 0.00673 -0.03978
I13 -0.03167 -0.00618 0.00297
I14 -0.04091 -0.02762 -0.06182
I15 -0.03619 -0.00900 -0.06778
I16 -0.10485 -0.00647 -0.05725
I17 -0.00917 -0.01587 0.00148
I18 -0.04450 -0.03712 -0.05696
I19 -0.01756 -0.01345 -0.07319
I20 -0.07913 0.00401 -0.07003
I21 -0.02861 -0.01785 0.00252
I22 -0.04339 -0.02539 -0.05500
I23 -0.02339 -0.00688 -0.07410
I24 -0.08337 -0.00293 -0.06312

strain xz -2%
b1 3×3×3 -0.62333154 342.16892990 341.54559836
b2 3×3×3 -0.83927934 357.36494447 356.52566513
b3 3×3×3 -0.49809993 348.78016676 348.28206683
stress 0.0321 0.0823 -0.1685 0.1549 -0.5043 0.0638
Zn1 -0.07833 -0.01764 -0.08441
Zn2 -0.08129 -0.02693 -0.08392
Zn3 -0.06118 -0.02262 -0.09060
Zn4 -0.06051 -0.02905 -0.09476
Zn5 -0.07546 -0.01838 -0.08520
Zn6 -0.08014 -0.01314 -0.07097
Cu1 -0.04090 -0.01117 -0.05004
Cu2 -0.04133 -0.00931 -0.04699
Cu3 -0.05608 -0.01524 -0.04832
Cu4 -0.04643 -0.01421 -0.04949
Cu5 -0.04940 -0.00956 -0.04971
Cu6 -0.03260 -0.00217 -0.04931
Ag1 -0.05529 -0.01212 -0.06306
Ag2 -0.04706 -0.00925 -0.06254
Ag3 -0.04717 -0.01409 -0.05759
Ag4 -0.03921 0.00407 -0.06442
Ag5 -0.03560 -0.00297 -0.06733
Na1 -0.05064 -0.01226 -0.04711
I1 0.00762 0.02181 -0.01724
I2 0.03155 0.01823 0.06908
I3 0.00647 0.00427 0.07350
I4 0.08199 -0.00275 0.06658
I5 0.01851 0.01598 -0.01105
I6 0.03760 0.01012 0.07010
I7 -0.00548 0.00695 0.04358
I8 0.09304 -0.00327 0.04854
I9 0.01352 0.02026 -0.01906
I10 0.02400 0.01920 0.08743
I11 0.01048 0.01074 0.06673
I12 0.08661 -0.00891 0.04810
I13 0.03009 0.00396 -0.00306
I14 0.04523 0.02193 0.06801
I15 0.04099 0.00591 0.07299
I16 0.10891 0.00434 0.06902
I17 0.00716 0.01388 -0.00388
I18 0.04755 0.03190 0.06367
I19 0.02348 0.01014 0.07915
I20 0.08200 -0.00607 0.07957
I21 0.02669 0.01278 -0.00232
I22 0.04647 0.02041 0.06117
I23 0.02965 0.00207 0.08047
I24 0.08447 0.00216 0.07467

strain xy +2%
b1 3×3×3 -0.64630826 342.16892990 341.52262164
b2 3×3×3 -0.86553802 357.36494447 356.49940645
b3 3×3×3 -0.53491239 348.78016676 348.24525436
stress 0.1816 -0.0377 -0.1590 -0.0842 -0.0570 0.2328
Zn1 -0.04180 0.01545 0.01819
Zn2 -0.04541 0.00975 0.02830
Zn3 -0.05730 0.00971 0.02455
Zn4 -0.05275 0.01178 0.03333
Zn5 -0.05255 0.01964 0.02009
Zn6 -0.04542 0.01071 0.01223
Cu1 -0.03207 0.00627 0.01105
Cu2 -0.03275 0.00225 0.01419
Cu3 -0.03204 -0.00077 0.01506
Cu4 -0.03279 0.00046 0.01175
Cu5 -0.03386 0.00097 0.00946
Cu6 -0.02655 0.01352 0.00934
Ag1 -0.04907 0.00852 0.01819
Ag2 -0.04180 -0.00245 0.00984
Ag3 -0.03653 -0.00475 0.01755
Ag4 -0.03416 0.01326 0.01113
Ag5 -0.03293 0.01385 0.01104
Na1 -0.03847 -0.00009 0.00760
I1 0.03346 0.01622 -0.01938
I2 0.05170 -0.00295 -0.02049
I3 0.00697 -0.03986 -0.00385
I4 0.02695 0.00865 -0.00003
I5 0.04383 0.01445 -0.01632
I6 0.05825 -0.00813 -0.01180
I7 0.00691 -0.03942 -0.00948
I8 0.01628 0.01369 0.00016
I9 0.02948 0.02667 -0.01876
I10 0.04308 -0.02784 -0.02142
I11 -0.00122 -0.02964 -0.01277
I12 0.02480 0.01443 0.00788
I13 0.05010 0.02504 -0.00758
I14 0.06682 -0.01379 -0.02621
I15 -0.01231 -0.03270 -0.00828
I16 0.02649 0.00268 -0.00399
I17 0.03678 0.01648 -0.01719
I18 0.06686 -0.00848 -0.03626
I19 -0.00279 -0.04038 -0.00937
I20 0.02065 0.00586 0.00231
I21 0.05199 0.00872 -0.01735
I22 0.05949 -0.00577 -0.02371
I23 0.00001 -0.03707 -0.00266
I24 0.01368 0.00506 -0.00633

strain xy -2%
b1 3×3×3 -0.67414825 342.16892990 341.49478165
b2 3×3×3 -0.85045382 357.36494447 356.51449066
b3 3×3×3 -0.51824785 348.78016676 348.26191891
stress -0.1935 0.0286 0.1487 0.0894 0.0660 -0.2412
Zn1 0.04750 -0.01498 -0.01834
Zn2 0.04847 -0.00600 -0.02928
Zn3 0.06061 -0.00779 -0.02348
Zn4 0.05665 -0.01031 -0.03399
Zn5 0.05520 -0.01659 -0.01930
Zn6 0.04766 -0.00779 -0.01173
Cu1 0.03436 -0.00489 -0.01090
Cu2 0.03630 -0.00271 -0.01388
Cu3 0.03526 0.00158 -0.01461
Cu4 0.03596 0.00025 -0.01093
Cu5 0.03769 -0.00008 -0.01009
Cu6 0.02647 -0.01368 -0.00892
Ag1 0.05129 -0.00823 -0.01679
Ag2 0.04423 0.00187 -0.01144
Ag3 0.03878 0.00562 -0.01791
Ag4 0.03597 -0.01121 -0.01195
Ag5 0.03572 -0.01317 -0.01251
Na1 0.04004 0.00129 -0.00900
I1 -0.03680 -0.01758 0.01949
I2 -0.05431 0.00524 0.02070
I3 -0.00561 0.03852 0.00322
I4 -0.03115 -0.00781 0.00025
I5 -0.04773 -0.01655 0.01748
I6 -0.06047 0.00702 0.01075
I7 -0.00639 0.03902 0.00829
I8 -0.02012 -0.01333 0.00028
I9 -0.03385 -0.02789 0.01887
I10 -0.04187 0.02750 0.02016
I11 0.00081 0.02677 0.01229
I12 -0.02788 -0.01406 -0.00781
I13 -0.05203 -0.02844 0.00880
I14 -0.06958 0.01169 0.02523
I15 0.01126 0.03190 0.00682
I16 -0.02786 -0.00526 0.00584
I17 -0.03964 -0.01757 0.01704
I18 -0.06950 0.00814 0.03505
I19 0.00204 0.04017 0.00896
I20 -0.02356 -0.00521 -0.00134
I21 -0.05397 -0.01297 0.01989
I22 -0.06307 0.00455 0.02352
I23 0.00047 0.03596 0.00299
I24 -0.01735 -0.00299 0.00829
```

A change of one cycle is a polarisation of one electron's charge times that vector over the volume. For the strain yy the phases change by -0.00287, -0.02947, 0.02743 over 2%. Multiplying by the unstrained vectors, dividing by 1370.39 Å³ and by the strain, and taking 1 e/Å² as 16.022 C/m² gives -0.016, -0.260, 0.176 C/m² along x, y and z. Here and below a 3×6 matrix has the polarisation along x, y and z as rows and the strains xx, yy, zz, yz, xz and xy as columns. With the atoms held, and averaged over the symmetry, the piezoelectric tensor e in C/m² is:

```
 0.213  -0.016  -0.197  -0.048  -0.156   0.123
 0.133  -0.260   0.128   0.176  -0.042  -0.027
-0.157   0.176  -0.016   0.138  -0.183  -0.054
```

Real atoms don't stay put. The strain's forces on them, Λ, shift them by Φ⁻¹Λ, where Φ is the force constants, and the Born charges turn those shifts into a polarisation. The shifts, in Å for a strain of 1, are the following for one atom of each site, along x, y and z:

| Site | xx | yy | zz | yz | xz | xy |
| --- | --- | --- | --- | --- | --- | --- |
| Zn1 | 0.58 0.02 0.32 | -0.42 -0.97 0.00 | 0.69 -0.08 -0.12 | 0.07 0.83 -0.51 | 0.89 -0.32 0.85 | -0.24 0.13 -0.09 |
| Zn2 | 1.27 -0.26 0.27 | -0.33 1.39 -0.34 | -0.31 -0.88 -0.67 | 0.28 -0.89 0.46 | -0.83 0.17 -0.22 | 0.43 0.03 0.18 |
| Zn3 | -0.06 -0.13 -0.09 | -0.38 0.81 0.30 | -0.36 -0.65 -0.96 | 0.45 -0.44 -0.41 | -0.99 -0.12 -0.19 | 0.02 -0.23 0.19 |
| Zn4 | 0.24 0.13 0.18 | -0.10 0.52 0.02 | 0.00 -0.07 -0.13 | 0.01 -0.39 -0.11 | 0.04 -0.08 0.30 | -0.41 -0.21 0.00 |
| Zn5 | -1.23 -0.12 0.48 | -0.09 -0.93 -0.33 | 0.46 0.42 0.14 | -0.01 1.09 -0.18 | 1.35 -0.37 -0.57 | -0.72 -0.36 0.15 |
| Zn6 | -0.06 -0.51 0.80 | -0.17 0.70 -0.01 | 0.27 0.02 -0.27 | 0.10 0.42 -0.30 | 0.36 0.00 -0.18 | 0.25 -0.06 0.12 |
| Cu1 | -0.38 0.28 -0.11 | -0.19 -0.45 -0.08 | -0.22 0.44 0.30 | 0.21 0.31 -0.05 | 0.14 -0.07 -0.02 | 0.22 -0.13 0.02 |
| Cu2 | -0.14 -0.62 0.30 | 0.19 -0.16 -0.11 | 0.83 -0.32 0.28 | 0.01 0.26 -0.05 | 0.32 0.06 0.58 | -0.44 0.37 -0.11 |
| Cu3 | -0.23 0.22 0.75 | -0.06 -0.07 -0.99 | 0.51 -0.03 0.58 | 0.11 -0.44 -0.19 | 0.39 0.03 0.05 | -0.40 0.66 0.18 |
| Cu4 | -0.78 -0.06 -0.10 | 0.34 -0.28 -0.63 | 0.43 0.34 0.51 | 0.04 -0.04 0.05 | -0.19 -0.04 0.18 | -0.03 -0.06 0.03 |
| Cu5 | -0.47 -0.39 0.13 | 0.04 0.40 -0.13 | 0.33 -0.15 0.08 | 0.32 0.02 -0.39 | -0.36 -0.51 0.64 | 0.03 0.47 0.12 |
| Cu6 | 0.23 0.09 -0.31 | 0.31 0.73 -0.26 | -0.48 -0.34 0.19 | -0.54 -0.98 0.24 | -0.93 0.30 0.07 | 0.85 0.10 -0.09 |
| Ag1 | -1.68 -1.56 1.25 | 0.39 1.32 -1.67 | 1.00 -0.23 0.82 | 0.21 -0.68 -0.45 | 1.02 0.95 1.74 | -1.16 0.04 0.05 |
| Ag2 | -1.43 -0.83 0.42 | 0.50 1.98 -0.37 | 1.15 -0.53 -0.38 | 0.26 -0.79 -0.83 | 0.32 -0.15 1.30 | -0.18 -0.25 0.36 |
| Ag3 | -1.15 -0.82 0.70 | 0.23 1.46 -0.94 | 1.52 -0.86 0.51 | 0.72 -1.20 -0.77 | 1.55 0.74 0.99 | -0.97 -0.30 0.20 |
| Ag4 | -1.32 -0.82 0.54 | 1.17 1.10 -1.08 | 1.67 -1.45 0.16 | -0.50 -2.55 -0.81 | 0.59 0.57 1.32 | -0.84 0.89 0.18 |
| Ag5 | -2.70 0.28 -0.18 | 0.30 2.57 -1.12 | -0.19 -0.38 0.73 | -0.08 -2.01 -0.56 | 0.65 0.25 0.69 | -0.50 0.23 0.33 |
| Na1 | -2.17 -1.43 1.42 | 0.16 3.00 0.02 | 2.36 -2.17 -0.73 | 0.19 -2.66 -2.61 | 4.07 1.48 2.60 | -2.32 0.25 0.36 |
| I1 | 1.94 0.76 -0.06 | -0.03 -2.03 0.91 | 0.51 0.91 1.41 | 0.00 1.19 0.56 | 0.18 -0.21 -0.19 | 0.36 -0.08 -0.24 |
| I2 | 0.19 0.42 -0.44 | 0.33 0.59 -0.12 | 0.04 0.90 0.18 | -0.12 1.07 0.56 | 0.37 0.21 -0.36 | 0.05 -0.21 -0.25 |
| I3 | -1.19 0.00 -0.17 | -1.16 -2.18 1.05 | -1.53 0.96 0.77 | 0.08 1.71 0.30 | 0.34 -0.15 -0.81 | 0.55 -0.74 -0.07 |
| I4 | -0.44 0.27 -0.63 | 1.01 -2.36 -1.00 | -0.01 0.31 -1.04 | -0.13 0.44 0.10 | -0.17 -0.24 -0.89 | -0.21 -0.06 0.09 |
| I5 | 1.81 -0.62 0.62 | 0.05 -0.35 0.74 | 0.41 0.25 1.47 | 0.16 0.67 0.68 | -0.25 0.04 -0.30 | 0.77 0.22 0.06 |
| I6 | 0.21 0.95 -0.56 | 0.26 1.38 0.19 | -0.54 1.82 -0.51 | -0.06 0.55 0.90 | -0.99 0.00 -1.18 | 0.92 -0.32 0.06 |
| I7 | -0.08 0.41 0.22 | -1.42 -2.61 1.00 | -0.14 0.50 1.24 | -0.17 1.59 -0.48 | 1.79 -0.17 1.63 | -0.67 -0.15 -0.54 |
| I8 | 1.11 -0.13 -0.85 | 0.36 -1.79 -0.28 | 0.15 -0.09 -1.19 | -0.21 0.48 -0.03 | -0.40 -0.53 0.28 | 0.15 0.39 -0.14 |
| I9 | 0.74 0.02 0.72 | 0.18 -1.73 0.89 | 0.62 0.26 1.86 | -0.14 1.08 0.16 | 0.94 -0.23 -0.19 | -0.41 0.53 -0.19 |
| I10 | -2.07 0.70 -0.52 | -0.11 0.43 -0.71 | -0.42 2.28 -0.32 | -0.23 1.37 0.96 | 1.66 0.23 -1.69 | -0.47 -1.24 0.37 |
| I11 | -0.88 -0.37 -0.20 | -0.60 -1.16 0.53 | -0.29 0.55 0.56 | -0.16 1.15 0.48 | 0.45 0.09 -0.34 | -0.21 -0.28 -0.22 |
| I12 | 1.10 0.35 -0.67 | 0.00 -1.78 -0.22 | -0.56 -0.08 -0.93 | 0.15 0.15 -0.09 | -0.72 -0.13 -0.71 | 0.63 0.59 0.22 |
| I13 | 2.17 0.03 0.75 | 0.03 -0.25 1.35 | -0.33 -1.43 -0.70 | 0.47 -1.31 -1.27 | -1.43 0.31 0.64 | 0.42 0.80 0.31 |
| I14 | 0.36 1.20 -1.05 | -0.24 1.32 0.60 | -0.59 0.85 -0.86 | 0.26 0.31 0.39 | -1.21 -0.61 -0.62 | 0.88 -0.13 -0.18 |
| I15 | -0.68 0.05 0.02 | -0.41 -0.66 -0.17 | -0.63 -0.49 0.17 | 0.21 -0.37 -0.08 | -1.01 0.21 -0.36 | -0.41 -0.04 0.22 |
| I16 | 2.26 -0.75 -1.26 | -0.02 1.04 -0.26 | -0.97 -1.25 -1.78 | -0.42 -0.75 1.21 | -1.88 0.36 -0.84 | 1.19 0.00 -0.31 |
| I17 | 2.13 0.55 0.34 | 0.45 -0.98 0.85 | -0.14 0.00 0.86 | -0.24 -0.14 -0.02 | -0.54 0.13 -0.23 | 0.19 0.03 -0.14 |
| I18 | 0.58 1.34 -0.67 | -0.46 1.48 -0.14 | -0.25 0.93 0.25 | -0.20 0.38 0.66 | -0.07 -0.73 0.02 | 0.33 0.16 -0.64 |
| I19 | -0.92 0.05 -0.71 | -0.78 -0.99 0.88 | -1.41 0.00 0.71 | -0.34 0.40 0.58 | -1.15 -0.14 -0.73 | 0.49 -0.50 -0.31 |
| I20 | 0.05 -0.35 -0.76 | 0.60 -0.65 -0.14 | -1.19 -0.88 -2.07 | -0.22 -0.25 0.22 | -0.78 0.01 -1.45 | 0.21 -0.20 0.15 |
| I21 | 2.87 0.86 0.44 | -0.01 0.45 0.42 | -0.49 -0.07 0.32 | -0.01 -0.50 0.57 | -1.21 -0.09 -0.18 | 1.04 0.04 0.09 |
| I22 | 0.68 0.50 -0.80 | 0.00 1.32 0.70 | -0.18 0.36 -0.31 | -0.20 0.34 0.67 | -0.70 -0.36 -0.33 | 0.54 0.25 -0.53 |
| I23 | -1.14 0.46 0.13 | -1.02 -1.05 1.05 | -1.89 0.40 0.82 | 0.34 0.35 -0.06 | -0.88 -0.36 -0.69 | 0.09 -0.28 0.22 |
| I24 | 0.71 -0.16 -0.65 | 1.07 -0.55 -0.41 | 0.16 -0.08 -1.96 | -0.64 0.18 0.49 | -0.73 -0.53 -0.62 | 0.00 -0.37 -0.20 |

They add this to e, in C/m²:

```
-0.318   0.020   0.297   0.070   0.254  -0.194
-0.202   0.400  -0.207  -0.269   0.066   0.034
 0.235  -0.241   0.009  -0.224   0.285   0.078
```

So the whole tensor is:

```
-0.105   0.004   0.100   0.023   0.098  -0.071
-0.069   0.140  -0.079  -0.093   0.024   0.008
 0.078  -0.064  -0.007  -0.085   0.102   0.025
```

Its largest entry has a size of 0.14 ± 0.03 C/m². Worked out again, it changes by 0.001 with every frequency raised by 0.08%, as the tests moved the first frozen mode, with its noise added in quadrature; by 0.022 with the Born charges raised by the program's estimate of their error. In quadrature those give 0.022.

The same shifts lower the elastic constants by ΛᵀΦ⁻¹Λ/V, from a mean of 67.0 GPa for C₁₁, C₂₂ and C₃₃ with the atoms held to 36.5. At zero field, in GPa, they are:

```
36.8  14.0  18.5  -1.3  -0.8   2.3
14.0  38.4  17.4  -1.8  -1.2  -1.2
18.5  17.4  34.1   2.3   0.9  -2.6
-1.3  -1.8   2.3   9.4  -2.4  -0.8
-0.8  -1.2   0.9  -2.4  10.6  -0.7
 2.3  -1.2  -2.6  -0.8  -0.7   6.8
```

The response to a stress is d = e C⁻¹, in pC/N:

```
-4.40  -0.16   4.55   2.40   8.68  -6.06
-2.84   5.78  -3.12  -8.06   1.20   1.09
 2.95  -2.76   0.00  -6.84   8.10   2.15
```

Over all directions, the largest longitudinal coefficient, the charge on two faces for a force across them, is 7.8 ± 1.3 pC/N, along (0.62, -0.15, 0.77). Worked out again, it changes by 0.07 with every frequency raised by 0.08%, as the tests moved the first frozen mode, with its noise added in quadrature; by 1.21 with the Born charges raised by the program's estimate of their error. In quadrature those give 1.21. The strained cells' mesh, cutoff and step weren't tested, and aren't in these error bars. In Kelvin's form, which doubles the shear constants, the lowest eigenvalue of the elastic constants is 9.7 GPa.

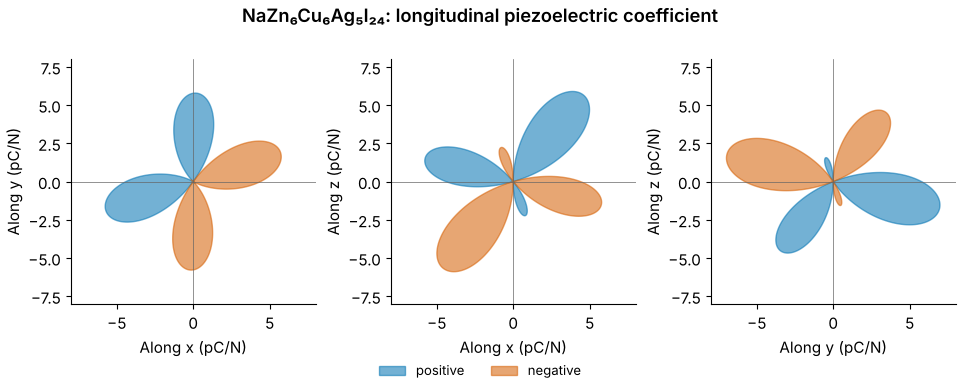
The longitudinal piezoelectric coefficient of ordering F2-51 (P1) in the three Cartesian planes. The distance from the centre is its size along that direction, and the colour its sign. A plane that looks empty has almost none.

#### Polarisation

The point group 1 is polar. A polarisation has a meaning only against a non-polar reference, and the nearest centrosymmetric arrangement that was found in this cell needs an atom to move by 2.10 Å, so none is given.

#### Second harmonics

The second-harmonic coefficients weren't calculated, since third-order perturbation theory was stopped at the time limit that had been set for it.

### Ordering F2-199 (P1)

#### Strained cells

The point group 1 has no inversion centre, so a strain can polarise the crystal. The relaxed cell was strained in each of the six ways, in both senses, with the atoms held at their fractional places. Each cell gave its polarisation as a Berry phase, its stress and its forces, in r²SCAN+rVV10 in our DFT code, on a mesh of 3×3×3 k-points. Shears are engineering strains, and a positive stress is a tension. The phases are along the cell's three vectors, in cycles, and only their changes mean anything. For each cell our DFT code printed the axis, the mesh, and the electronic, ionic and total phases, and returned the stress in GPa, as xx, yy, zz, yz, xz and xy, and the forces in eV/Å:

```
strain xx +1%
b1 3×3×3 0.59721204 338.90954483 339.50675687
b2 3×3×3 -0.29240830 360.79512672 360.50271842
b3 3×3×3 0.42444033 372.79624935 373.22068968
stress 0.6510 0.1242 0.2491 -0.0257 -0.0284 0.0871
Zn1 -0.04339 -0.03016 0.03585
Zn2 -0.04140 -0.02988 0.02691
Zn3 -0.04282 -0.02997 0.03171
Zn4 -0.03477 -0.02865 0.02645
Zn5 -0.03657 -0.02504 0.03170
Zn6 -0.05263 -0.03158 0.02312
Ag1 -0.03315 -0.01580 0.02349
Ag2 -0.03759 -0.01243 0.02185
Ag3 -0.02463 -0.01173 0.02351
Ag4 -0.02245 -0.02282 0.02539
Ag5 -0.03033 -0.01830 0.02766
Cu1 -0.02381 -0.00847 0.02090
Cu2 -0.02074 -0.01511 0.02047
Cu3 -0.01858 -0.01597 0.02430
Cu4 -0.02126 -0.01166 0.01422
Cu5 -0.02443 -0.01511 0.02093
Cu6 -0.02033 -0.01160 0.01593
Na1 -0.01956 -0.01672 0.02296
I1 0.08804 0.02269 -0.01128
I2 0.00995 0.02719 -0.02251
I3 -0.04402 -0.00129 -0.01379
I4 0.03253 0.00715 -0.04517
I5 0.10606 0.02120 -0.00503
I6 0.01594 0.03094 -0.01794
I7 -0.05000 -0.00205 -0.01620
I8 0.03002 0.01034 -0.04897
I9 0.08499 0.01835 -0.00500
I10 0.02689 0.03092 -0.02240
I11 -0.03055 0.00350 -0.00958
I12 0.02451 0.00459 -0.03415
I13 0.08316 0.01719 -0.00700
I14 -0.00903 0.02027 -0.01532
I15 -0.04823 0.00172 -0.00650
I16 0.02686 0.00905 -0.03899
I17 0.08528 0.02268 0.00070
I18 0.01374 0.03056 -0.01430
I19 -0.03971 0.00387 -0.00352
I20 0.02236 0.00660 -0.04353
I21 0.08423 0.01813 -0.00336
I22 0.01892 0.03488 -0.01775
I23 -0.01334 0.00429 0.00179
I24 0.02982 0.00822 -0.03755

strain xx -1%
b1 3×3×3 0.56934702 338.90954483 339.47889185
b2 3×3×3 -0.30318620 360.79512672 360.49194052
b3 3×3×3 0.44935034 372.79624935 373.24559968
stress -0.7142 -0.1295 -0.2680 0.0297 0.0339 -0.1013
Zn1 0.05177 0.03322 -0.03955
Zn2 0.05093 0.03221 -0.03151
Zn3 0.05195 0.03333 -0.03596
Zn4 0.04323 0.03221 -0.03045
Zn5 0.04545 0.02785 -0.03633
Zn6 0.06344 0.03547 -0.02638
Ag1 0.04043 0.01892 -0.02729
Ag2 0.04368 0.01450 -0.02545
Ag3 0.03026 0.01419 -0.02763
Ag4 0.02896 0.02639 -0.02905
Ag5 0.03713 0.02117 -0.03145
Cu1 0.03084 0.01029 -0.02470
Cu2 0.02639 0.01821 -0.02458
Cu3 0.02408 0.01907 -0.02911
Cu4 0.02808 0.01467 -0.01782
Cu5 0.03130 0.01874 -0.02397
Cu6 0.02724 0.01450 -0.01932
Na1 0.02101 0.01828 -0.02577
I1 -0.09755 -0.02560 0.01401
I2 -0.01570 -0.02940 0.02600
I3 0.04558 0.00065 0.01625
I4 -0.04053 -0.00834 0.04960
I5 -0.11725 -0.02536 0.00662
I6 -0.02138 -0.03402 0.02121
I7 0.05249 0.00188 0.01905
I8 -0.03790 -0.01241 0.05283
I9 -0.09560 -0.02149 0.00777
I10 -0.03345 -0.03377 0.02643
I11 0.03100 -0.00488 0.01142
I12 -0.03190 -0.00680 0.03727
I13 -0.09266 -0.02038 0.01006
I14 0.00858 -0.02175 0.01758
I15 0.04944 -0.00186 0.00785
I16 -0.03390 -0.01140 0.04303
I17 -0.09544 -0.02590 0.00140
I18 -0.02004 -0.03404 0.01753
I19 0.04077 -0.00502 0.00593
I20 -0.02845 -0.00928 0.04747
I21 -0.09447 -0.02097 0.00638
I22 -0.02400 -0.03733 0.02113
I23 0.01317 -0.00476 -0.00138
I24 -0.03693 -0.01099 0.04090

strain yy +1%
b1 3×3×3 0.58181310 338.90954483 339.49135793
b2 3×3×3 -0.31235513 360.79512672 360.48277158
b3 3×3×3 0.45141454 372.79624935 373.24766388
stress 0.1243 0.6966 0.2113 -0.0539 -0.0418 -0.0155
Zn1 0.00020 0.05113 -0.02968
Zn2 0.00093 0.04121 -0.03254
Zn3 0.01014 0.04350 -0.03635
Zn4 0.00287 0.06362 -0.02812
Zn5 0.00487 0.04729 -0.03982
Zn6 0.00400 0.05103 -0.03144
Ag1 0.00128 0.03637 -0.03054
Ag2 0.00543 0.03755 -0.02325
Ag3 -0.00163 0.03999 -0.01493
Ag4 0.00360 0.03788 -0.02332
Ag5 0.00725 0.03476 -0.02804
Cu1 0.00343 0.02618 -0.02968
Cu2 0.00111 0.03454 -0.02073
Cu3 0.00426 0.02474 -0.01848
Cu4 -0.00140 0.03234 -0.01834
Cu5 0.00128 0.02715 -0.01514
Cu6 0.00452 0.02572 -0.02710
Na1 0.00132 0.03610 -0.01833
I1 0.01109 -0.03370 0.02700
I2 -0.00687 0.05407 0.01747
I3 -0.01562 -0.07162 0.03594
I4 0.00253 -0.05202 -0.00188
I5 0.01097 -0.05905 0.02732
I6 0.00031 0.04857 0.01216
I7 -0.01883 -0.06622 0.03343
I8 0.00437 -0.01722 -0.00522
I9 0.00431 -0.03408 0.02515
I10 -0.00357 0.05754 0.02335
I11 -0.02340 -0.07987 0.03405
I12 0.00535 -0.06560 -0.00392
I13 0.00972 -0.03201 0.02731
I14 -0.01374 0.03780 0.02801
I15 -0.01234 -0.06276 0.02750
I16 0.00358 -0.05688 -0.00252
I17 0.00886 -0.04211 0.03284
I18 0.00603 0.04396 0.00788
I19 -0.02506 -0.07057 0.04044
I20 0.00584 -0.05376 -0.00795
I21 0.00912 -0.02699 0.03237
I22 -0.00540 0.04992 0.01977
I23 -0.01787 -0.09371 0.04094
I24 0.00714 -0.06479 -0.00561

strain yy -1%
b1 3×3×3 0.58459186 338.90954483 339.49413670
b2 3×3×3 -0.28358799 360.79512672 360.51153873
b3 3×3×3 0.42321539 372.79624935 373.21946473
stress -0.1294 -0.7694 -0.2273 0.0646 0.0466 0.0178
Zn1 -0.00195 -0.06257 0.03500
Zn2 -0.00141 -0.05205 0.03725
Zn3 -0.01224 -0.05357 0.04180
Zn4 -0.00393 -0.07550 0.03198
Zn5 -0.00577 -0.05680 0.04562
Zn6 -0.00460 -0.06174 0.03573
Ag1 -0.00073 -0.04393 0.03395
Ag2 -0.00772 -0.04644 0.02652
Ag3 0.00201 -0.04944 0.01764
Ag4 -0.00213 -0.04623 0.02735
Ag5 -0.00767 -0.04283 0.03261
Cu1 -0.00418 -0.03341 0.03454
Cu2 -0.00134 -0.04415 0.02489
Cu3 -0.00453 -0.03284 0.02233
Cu4 0.00223 -0.04138 0.02178
Cu5 -0.00106 -0.03568 0.01870
Cu6 -0.00505 -0.03290 0.03194
Na1 -0.00226 -0.04163 0.01971
I1 -0.01107 0.04209 -0.03132
I2 0.00742 -0.05548 -0.01991
I3 0.01591 0.08148 -0.04043
I4 -0.00251 0.06156 -0.00080
I5 -0.01084 0.06803 -0.03139
I6 0.00002 -0.04918 -0.01383
I7 0.02030 0.07705 -0.03728
I8 -0.00505 0.02036 0.00329
I9 -0.00410 0.04252 -0.02846
I10 0.00377 -0.05930 -0.02549
I11 0.02477 0.09030 -0.03790
I12 -0.00714 0.07585 0.00119
I13 -0.00934 0.04110 -0.03079
I14 0.01607 -0.03862 -0.03029
I15 0.01208 0.07308 -0.03189
I16 -0.00314 0.06685 -0.00006
I17 -0.00891 0.05108 -0.03709
I18 -0.00647 -0.04465 -0.00869
I19 0.02749 0.08024 -0.04412
I20 -0.00663 0.06294 0.00587
I21 -0.00859 0.03493 -0.03629
I22 0.00620 -0.05069 -0.02162
I23 0.01985 0.10614 -0.04496
I24 -0.00774 0.07541 0.00294

strain zz +1%
b1 3×3×3 0.57046642 338.90954483 339.48001126
b2 3×3×3 -0.28866697 360.79512672 360.50645975
b3 3×3×3 0.43537224 372.79624935 373.23162159
stress 0.2496 0.2126 0.5717 0.0856 0.0683 -0.0716
Zn1 0.03739 -0.02269 0.01448
Zn2 0.03597 -0.02777 -0.00255
Zn3 0.04273 -0.02622 0.00348
Zn4 0.03900 -0.02018 0.00141
Zn5 0.03768 -0.01900 0.00096
Zn6 0.04169 -0.02121 0.00699
Ag1 0.02299 -0.02067 0.00835
Ag2 0.02736 -0.02491 0.00808
Ag3 0.02738 -0.02424 -0.00422
Ag4 0.02101 -0.02438 -0.00280
Ag5 0.02837 -0.02082 0.00633
Cu1 0.01997 -0.01350 -0.00110
Cu2 0.02154 -0.01833 -0.00540
Cu3 0.01854 -0.01759 0.00170
Cu4 0.02056 -0.01400 -0.00175
Cu5 0.02028 -0.01654 0.00568
Cu6 0.02582 -0.01539 -0.00012
Na1 0.01945 -0.02089 0.00090
I1 0.00520 0.01511 0.03725
I2 -0.03053 0.04124 -0.00090
I3 -0.03680 0.00423 0.01135
I4 -0.01951 -0.00302 -0.06617
I5 0.00380 -0.00728 0.01531
I6 -0.02969 0.03626 0.00130
I7 -0.03154 0.00730 0.01414
I8 -0.03594 0.00482 -0.07726
I9 0.00072 0.01733 0.04431
I10 -0.02406 0.03999 0.00711
I11 -0.03704 0.00808 0.01172
I12 -0.02723 -0.00290 -0.07601
I13 0.00595 0.01547 0.04858
I14 -0.03582 0.05079 0.00439
I15 -0.03534 0.00936 0.01145
I16 -0.01868 -0.00314 -0.05033
I17 0.00145 0.01094 0.03882
I18 -0.02912 0.03743 0.00814
I19 -0.03460 0.01256 0.02652
I20 -0.02890 0.00323 -0.07155
I21 0.00040 0.01715 0.05380
I22 -0.02507 0.04712 0.00774
I23 -0.02284 0.00939 0.02641
I24 -0.02255 -0.00313 -0.06653

strain zz -1%
b1 3×3×3 0.59558012 338.90954483 339.50512496
b2 3×3×3 -0.30670809 360.79512672 360.48841863
b3 3×3×3 0.43882815 372.79624935 373.23507750
stress -0.2675 -0.2258 -0.6161 -0.0978 -0.0792 0.0799
Zn1 -0.04306 0.02537 -0.01633
Zn2 -0.04020 0.03027 0.00125
Zn3 -0.04746 0.02926 -0.00540
Zn4 -0.04433 0.02390 -0.00179
Zn5 -0.04251 0.02194 -0.00259
Zn6 -0.04680 0.02516 -0.00940
Ag1 -0.02704 0.02462 -0.01052
Ag2 -0.03358 0.02787 -0.00993
Ag3 -0.03188 0.02733 0.00509
Ag4 -0.02317 0.02815 0.00387
Ag5 -0.03219 0.02340 -0.00685
Cu1 -0.02439 0.01620 0.00151
Cu2 -0.02619 0.02167 0.00697
Cu3 -0.02228 0.02070 -0.00211
Cu4 -0.02505 0.01712 0.00213
Cu5 -0.02442 0.02008 -0.00599
Cu6 -0.03005 0.01830 0.00017
Na1 -0.02278 0.02277 -0.00096
I1 -0.00380 -0.01729 -0.04076
I2 0.03446 -0.04440 0.00220
I3 0.04079 -0.00714 -0.01131
I4 0.02283 0.00315 0.06992
I5 -0.00236 0.00633 -0.01557
I6 0.03428 -0.03938 -0.00182
I7 0.03577 -0.01008 -0.01446
I8 0.04006 -0.00580 0.08230
I9 0.00109 -0.02022 -0.04848
I10 0.02735 -0.04307 -0.00698
I11 0.04089 -0.01132 -0.01129
I12 0.03076 0.00211 0.08194
I13 -0.00470 -0.01811 -0.05191
I14 0.04120 -0.05483 -0.00253
I15 0.03909 -0.01208 -0.01160
I16 0.02212 0.00245 0.05320
I17 -0.00001 -0.01279 -0.04102
I18 0.03347 -0.04134 -0.00870
I19 0.03846 -0.01626 -0.02624
I20 0.03289 -0.00422 0.07566
I21 0.00147 -0.02010 -0.05796
I22 0.02898 -0.05011 -0.00673
I23 0.02591 -0.01178 -0.02761
I24 0.02635 0.00221 0.07060

strain yz +2%
b1 3×3×3 0.59169966 338.90954483 339.50124450
b2 3×3×3 -0.26255230 360.79512672 360.53257442
b3 3×3×3 0.45858228 372.79624935 373.25483162
stress -0.0602 -0.1371 0.1670 0.4173 -0.1501 -0.0831
Zn1 0.01501 -0.07845 -0.05400
Zn2 0.01505 -0.07790 -0.05746
Zn3 0.00947 -0.08744 -0.05645
Zn4 0.00958 -0.06535 -0.05816
Zn5 0.02128 -0.09011 -0.04768
Zn6 0.01352 -0.07135 -0.06036
Ag1 0.01640 -0.04842 -0.04202
Ag2 0.01743 -0.05478 -0.04077
Ag3 0.01866 -0.04877 -0.04594
Ag4 0.01115 -0.04358 -0.04003
Ag5 0.02397 -0.05911 -0.03215
Cu1 0.01227 -0.04960 -0.02617
Cu2 0.01313 -0.04101 -0.03511
Cu3 0.01082 -0.04204 -0.02757
Cu4 0.01245 -0.03365 -0.02781
Cu5 0.01065 -0.03620 -0.02965
Cu6 0.01707 -0.05083 -0.02670
Na1 0.01495 -0.03985 -0.04008
I1 -0.01339 0.04703 0.02802
I2 -0.01654 0.04242 0.08512
I3 -0.00615 0.07252 0.00764
I4 -0.00240 -0.00412 0.00035
I5 -0.00949 0.05077 -0.01315
I6 -0.02711 0.02456 0.07614
I7 -0.00680 0.07276 0.01367
I8 0.00026 -0.00286 0.01853
I9 -0.01702 0.04964 0.03457
I10 -0.03207 0.05217 0.07774
I11 -0.00836 0.07971 0.01441
I12 -0.00004 -0.00744 -0.00168
I13 -0.01295 0.05904 0.02536
I14 -0.01887 0.06107 0.09818
I15 -0.01002 0.06398 0.01773
I16 0.00611 -0.00322 -0.00620
I17 -0.01774 0.06929 0.01926
I18 -0.01897 0.01636 0.07790
I19 -0.00060 0.09097 0.02316
I20 -0.00276 -0.00645 0.01417
I21 -0.01613 0.06580 0.03404
I22 -0.02559 0.04927 0.08741
I23 -0.01261 0.08660 0.01800
I24 0.00640 -0.01141 -0.00224

strain yz -2%
b1 3×3×3 0.57405103 338.90954483 339.48359587
b2 3×3×3 -0.33370109 360.79512672 360.46142563
b3 3×3×3 0.41560925 372.79624935 373.21185859
stress 0.0502 0.0991 -0.1997 -0.4250 0.1550 0.0947
Zn1 -0.01955 0.08235 0.06288
Zn2 -0.01942 0.08035 0.06497
Zn3 -0.01408 0.09025 0.06493
Zn4 -0.01312 0.06711 0.06533
Zn5 -0.02563 0.09102 0.05675
Zn6 -0.01726 0.07291 0.06800
Ag1 -0.01884 0.04742 0.04632
Ag2 -0.02340 0.05630 0.04512
Ag3 -0.02219 0.05139 0.05175
Ag4 -0.01232 0.04414 0.04571
Ag5 -0.02759 0.05926 0.03737
Cu1 -0.01583 0.04737 0.03321
Cu2 -0.01616 0.04105 0.04122
Cu3 -0.01362 0.04335 0.03358
Cu4 -0.01477 0.03307 0.03260
Cu5 -0.01351 0.03784 0.03484
Cu6 -0.02062 0.05001 0.03323
Na1 -0.01754 0.04112 0.04275
I1 0.01636 -0.04685 -0.03433
I2 0.02075 -0.04902 -0.09287
I3 0.00921 -0.07073 -0.01368
I4 0.00277 0.00675 0.00076
I5 0.01223 -0.04700 0.00714
I6 0.03119 -0.02909 -0.08354
I7 0.01040 -0.07358 -0.01858
I8 0.00016 0.00132 -0.01689
I9 0.01965 -0.05071 -0.03881
I10 0.03520 -0.05735 -0.08541
I11 0.01201 -0.08043 -0.02031
I12 -0.00116 0.01055 0.00164
I13 0.01562 -0.06095 -0.03161
I14 0.02399 -0.06680 -0.10546
I15 0.01277 -0.06437 -0.02351
I16 -0.00538 0.00675 0.00602
I17 0.02095 -0.06788 -0.02800
I18 0.02234 -0.02036 -0.08457
I19 0.00490 -0.09080 -0.02854
I20 0.00305 0.00677 -0.01247
I21 0.01936 -0.06585 -0.04007
I22 0.02958 -0.05454 -0.09505
I23 0.01598 -0.08643 -0.02420
I24 -0.00649 0.01433 0.00178

strain xz +2%
b1 3×3×3 0.54642009 338.90954483 339.45596492
b2 3×3×3 -0.31559402 360.79512672 360.47953270
b3 3×3×3 0.40819911 372.79624935 373.20444846
stress -0.0847 -0.0934 0.1245 -0.1526 0.4988 -0.0544
Zn1 0.07601 0.03120 0.07594
Zn2 0.06824 0.02260 0.06631
Zn3 0.07331 0.02881 0.07686
Zn4 0.06420 0.02458 0.08071
Zn5 0.07215 0.02879 0.07227
Zn6 0.05314 0.02537 0.08655
Ag1 0.03375 0.00983 0.05839
Ag2 0.03571 0.01245 0.05496
Ag3 0.05307 0.02126 0.05413
Ag4 0.04907 0.01811 0.04773
Ag5 0.05109 0.01833 0.05062
Cu1 0.03939 0.00568 0.04350
Cu2 0.04554 0.01710 0.04553
Cu3 0.04626 0.01805 0.04059
Cu4 0.03437 0.01254 0.04599
Cu5 0.03549 0.01365 0.04461
Cu6 0.03920 0.01378 0.04710
Na1 0.05138 0.02202 0.04415
I1 -0.03524 -0.01650 0.00734
I2 -0.04372 -0.02123 -0.06921
I3 -0.02441 -0.00952 -0.07515
I4 -0.09821 -0.00311 -0.03846
I5 -0.01929 -0.01242 0.00338
I6 -0.04152 -0.02909 -0.06382
I7 -0.02450 -0.01128 -0.06466
I8 -0.09823 -0.00152 -0.07728
I9 -0.01709 -0.02086 0.00464
I10 -0.04235 -0.03215 -0.04809
I11 -0.01700 -0.01073 -0.06310
I12 -0.07078 0.00298 -0.06252
I13 -0.01800 -0.02043 0.01711
I14 -0.02318 -0.02727 -0.07664
I15 -0.00852 -0.01402 -0.07567
I16 -0.08281 0.00222 -0.03601
I17 -0.00952 -0.02214 0.00606
I18 -0.03293 -0.02122 -0.06384
I19 -0.00138 -0.00784 -0.06048
I20 -0.08924 -0.00524 -0.06009
I21 -0.01485 -0.02027 0.00420
I22 -0.03017 -0.02800 -0.05736
I23 0.00228 -0.01634 -0.03985
I24 -0.08070 0.00183 -0.04640

strain xz -2%
b1 3×3×3 0.62052436 338.90954483 339.53006919
b2 3×3×3 -0.27954464 360.79512672 360.51558208
b3 3×3×3 0.46585652 372.79624935 373.26210586
stress 0.0392 0.0830 -0.1707 0.1525 -0.5083 0.0594
Zn1 -0.08042 -0.02797 -0.08468
Zn2 -0.07393 -0.01880 -0.07483
Zn3 -0.07821 -0.02483 -0.08572
Zn4 -0.06980 -0.02052 -0.08907
Zn5 -0.07707 -0.02475 -0.08103
Zn6 -0.05706 -0.02148 -0.09412
Ag1 -0.03334 -0.00519 -0.06331
Ag2 -0.03903 -0.00811 -0.05960
Ag3 -0.05711 -0.01729 -0.05927
Ag4 -0.04959 -0.01301 -0.05276
Ag5 -0.05319 -0.01344 -0.05570
Cu1 -0.04173 -0.00199 -0.04932
Cu2 -0.04988 -0.01284 -0.05080
Cu3 -0.04889 -0.01358 -0.04769
Cu4 -0.03842 -0.00852 -0.05112
Cu5 -0.03721 -0.00866 -0.04961
Cu6 -0.04341 -0.00943 -0.05250
Na1 -0.05388 -0.01895 -0.04864
I1 0.03193 0.01471 -0.00881
I2 0.04704 0.01718 0.07470
I3 0.03054 0.00571 0.08117
I4 0.10117 0.00147 0.04970
I5 0.01609 0.01163 -0.00436
I6 0.04619 0.02476 0.07007
I7 0.03053 0.00820 0.07105
I8 0.10218 -0.00083 0.08710
I9 0.01487 0.01825 -0.00626
I10 0.04419 0.02761 0.05471
I11 0.02259 0.00602 0.06926
I12 0.07296 -0.00536 0.07142
I13 0.01642 0.01859 -0.01899
I14 0.02732 0.02287 0.08080
I15 0.01492 0.01043 0.08027
I16 0.08775 -0.00514 0.04534
I17 0.00673 0.02055 -0.00791
I18 0.03675 0.01665 0.06937
I19 0.00729 0.00311 0.06607
I20 0.09352 0.00212 0.06978
I21 0.01345 0.01862 -0.00643
I22 0.03230 0.02373 0.06284
I23 0.00123 0.01306 0.04253
I24 0.08424 -0.00459 0.05634

strain xy +2%
b1 3×3×3 0.59687971 338.90954483 339.50642454
b2 3×3×3 -0.30594849 360.79512672 360.48917823
b3 3×3×3 0.42832804 372.79624935 373.22457739
stress 0.1824 -0.0382 -0.1561 -0.0861 -0.0534 0.2328
Zn1 -0.04760 0.01114 0.02421
Zn2 -0.04820 0.01118 0.02024
Zn3 -0.04783 0.02171 0.02192
Zn4 -0.04881 0.00428 0.02256
Zn5 -0.04354 0.01437 0.03051
Zn6 -0.05330 0.01013 0.02369
Ag1 -0.03536 0.00383 0.01521
Ag2 -0.03679 0.01942 0.01498
Ag3 -0.03851 0.00063 0.01400
Ag4 -0.03949 0.00004 0.01212
Ag5 -0.04470 0.01409 0.01967
Cu1 -0.02810 0.01133 0.01007
Cu2 -0.03443 -0.00280 0.01303
Cu3 -0.03086 0.00180 0.01122
Cu4 -0.03371 -0.00287 0.01094
Cu5 -0.03135 0.00277 0.01164
Cu6 -0.03174 0.00934 0.01514
Na1 -0.03633 -0.00049 0.01487
I1 0.04406 0.01971 -0.01595
I2 0.05096 -0.02512 -0.01871
I3 -0.00494 -0.02868 -0.00698
I4 0.01687 0.00450 -0.00194
I5 0.04050 0.02569 -0.01376
I6 0.06606 -0.00179 -0.02805
I7 -0.00797 -0.04152 -0.00695
I8 0.02588 0.00041 0.00000
I9 0.04369 0.00722 -0.01872
I10 0.06231 -0.00477 -0.03235
I11 0.00634 -0.04284 -0.00749
I12 0.01325 0.01055 -0.00121
I13 0.03233 0.02113 -0.01531
I14 0.03484 -0.03199 -0.02509
I15 -0.00012 -0.02432 -0.01081
I16 0.02052 0.00833 0.00561
I17 0.04397 0.01956 -0.02255
I18 0.06530 0.00533 -0.01872
I19 0.00333 -0.05141 -0.00293
I20 0.02728 0.00801 -0.00425
I21 0.04137 0.01590 -0.01751
I22 0.06244 -0.01223 -0.02684
I23 0.00537 -0.02890 -0.01579
I24 0.01702 0.01733 0.00029

strain xy -2%
b1 3×3×3 0.56983674 338.90954483 339.47938157
b2 3×3×3 -0.29031816 360.79512672 360.50480855
b3 3×3×3 0.44582043 372.79624935 373.24206978
stress -0.1934 0.0280 0.1464 0.0916 0.0605 -0.2406
Zn1 0.05119 -0.01013 -0.02351
Zn2 0.05108 -0.01121 -0.02034
Zn3 0.05238 -0.02112 -0.02146
Zn4 0.05342 -0.00293 -0.02268
Zn5 0.04635 -0.01321 -0.02966
Zn6 0.05832 -0.00901 -0.02331
Ag1 0.03820 -0.00341 -0.01589
Ag2 0.03564 -0.01923 -0.01406
Ag3 0.03986 -0.00084 -0.01360
Ag4 0.04473 0.00056 -0.01308
Ag5 0.04662 -0.01381 -0.01835
Cu1 0.02872 -0.01196 -0.00935
Cu2 0.03735 0.00280 -0.01327
Cu3 0.03434 -0.00150 -0.01205
Cu4 0.03687 0.00289 -0.01109
Cu5 0.03444 -0.00198 -0.01124
Cu6 0.03358 -0.00896 -0.01395
Na1 0.03618 0.00125 -0.01561
I1 -0.04782 -0.02075 0.01708
I2 -0.05265 0.02601 0.01736
I3 0.00479 0.02731 0.00692
I4 -0.01922 -0.00411 0.00284
I5 -0.04370 -0.02736 0.01328
I6 -0.06924 0.00113 0.02733
I7 0.00819 0.04129 0.00682
I8 -0.02811 -0.00179 0.00055
I9 -0.04646 -0.00857 0.01962
I10 -0.06603 0.00419 0.03171
I11 -0.00566 0.04182 0.00630
I12 -0.01678 -0.00902 0.00113
I13 -0.03570 -0.02118 0.01587
I14 -0.03418 0.03423 0.02368
I15 -0.00044 0.02329 0.00994
I16 -0.02266 -0.00794 -0.00483
I17 -0.04755 -0.02063 0.02238
I18 -0.06898 -0.00647 0.01855
I19 -0.00250 0.05129 0.00257
I20 -0.02999 -0.00727 0.00445
I21 -0.04432 -0.01700 0.01853
I22 -0.06567 0.01245 0.02642
I23 -0.00413 0.02843 0.01394
I24 -0.02045 -0.01755 0.00007
```

A change of one cycle is a polarisation of one electron's charge times that vector over the volume. For the strain yy the phases change by -0.00278, -0.02877, 0.02820 over 2%. Multiplying by the unstrained vectors, dividing by 1370.55 Å³ and by the strain, and taking 1 e/Å² as 16.022 C/m² gives -0.018, -0.257, 0.180 C/m² along x, y and z. Here and below a 3×6 matrix has the polarisation along x, y and z as rows and the strains xx, yy, zz, yz, xz and xy as columns. With the atoms held, and averaged over the symmetry, the piezoelectric tensor e in C/m² is:

```
 0.213  -0.018  -0.195  -0.050  -0.157   0.122
 0.133  -0.257   0.125   0.174  -0.043  -0.028
-0.159   0.180  -0.022   0.137  -0.184  -0.056
```

Real atoms don't stay put. The strain's forces on them, Λ, shift them by Φ⁻¹Λ, where Φ is the force constants, and the Born charges turn those shifts into a polarisation. The shifts, in Å for a strain of 1, are the following for one atom of each site, along x, y and z:

| Site | xx | yy | zz | yz | xz | xy |
| --- | --- | --- | --- | --- | --- | --- |
| Zn1 | -0.42 -0.38 0.27 | -0.41 1.32 -0.05 | -0.04 -0.56 -0.57 | 0.34 -0.38 0.64 | -0.57 0.12 -1.22 | 0.04 -0.35 0.30 |
| Zn2 | -0.20 -0.26 0.80 | 0.06 0.99 -0.03 | 0.33 0.60 0.38 | -0.03 0.23 -0.22 | 0.56 0.24 -0.03 | 0.09 -0.24 0.08 |
| Zn3 | -0.98 -0.33 0.49 | -0.20 -0.68 -0.61 | 0.24 0.22 -0.15 | -0.06 1.02 0.44 | 1.16 -0.28 -0.67 | -0.58 -0.62 0.18 |
| Zn4 | 0.96 0.07 0.06 | -0.60 -0.66 0.26 | 0.47 -0.60 -0.65 | 0.30 0.49 -0.77 | 0.27 -0.42 0.76 | -0.13 0.38 -0.05 |
| Zn5 | 0.93 0.08 0.66 | 0.18 1.29 -0.16 | 0.01 0.04 0.35 | -0.18 -0.47 0.14 | 0.18 -0.01 0.49 | 0.20 0.15 0.07 |
| Zn6 | 0.42 0.33 -0.35 | -0.68 -0.94 0.25 | -0.11 -0.58 -1.12 | 0.47 0.01 -0.91 | -0.65 -0.29 0.36 | -0.33 -0.09 0.02 |
| Ag1 | -2.56 0.06 -0.07 | -0.14 2.21 -0.66 | -0.08 -0.04 -0.06 | 0.34 -1.72 -0.53 | 0.58 0.27 0.37 | -1.34 0.45 0.25 |
| Ag2 | -1.87 -0.84 0.08 | 1.05 1.95 -1.62 | 0.74 -1.05 1.34 | -0.50 -1.63 -0.83 | 0.63 0.29 1.90 | 0.07 0.29 0.19 |
| Ag3 | -1.59 -1.43 1.66 | 0.33 1.36 -1.48 | 0.46 -0.98 -0.08 | -0.05 -0.53 -1.08 | 0.72 0.21 1.70 | -0.66 -0.75 0.34 |
| Ag4 | -0.71 -0.02 0.95 | -0.20 1.20 -0.63 | 1.94 -0.79 0.21 | 0.36 -1.08 -0.78 | 1.48 0.06 1.06 | -0.41 0.60 0.57 |
| Ag5 | -1.68 -2.01 1.41 | 0.86 1.72 -1.68 | 1.55 -0.94 1.02 | 0.09 -1.54 -0.82 | 1.20 1.07 2.10 | -0.99 0.72 0.26 |
| Cu1 | 0.58 0.31 -0.08 | 0.34 -0.82 -0.13 | 0.58 -0.44 -0.35 | -0.01 -0.75 -0.22 | -0.56 0.30 0.53 | 0.29 0.39 -0.12 |
| Cu2 | -0.44 -0.62 0.10 | 0.21 0.53 0.04 | 0.38 -0.40 0.14 | 0.27 -0.37 -0.40 | -0.23 -0.60 0.36 | -0.17 0.68 0.04 |
| Cu3 | -0.10 0.68 0.24 | -0.01 -0.10 -0.99 | 0.89 0.34 0.99 | 0.03 -0.37 0.31 | 0.25 0.18 -0.09 | 0.00 0.52 0.13 |
| Cu4 | -0.72 -0.49 -0.28 | 0.64 0.36 0.00 | 0.27 -0.24 0.02 | 0.09 -0.38 0.15 | -0.33 -0.34 -0.16 | 0.01 0.12 0.04 |
| Cu5 | -1.02 0.07 0.06 | 0.04 0.38 0.34 | -0.23 0.29 0.14 | 0.15 0.18 0.16 | 0.07 0.02 -0.49 | -0.33 -0.06 0.10 |
| Cu6 | 0.02 0.42 -0.07 | 0.01 -0.71 -0.30 | 0.23 0.54 0.09 | 0.18 0.12 -0.19 | 0.12 0.24 0.43 | 0.18 -0.08 -0.08 |
| Na1 | -2.18 -2.47 1.59 | 0.77 3.59 -1.18 | 1.70 -2.07 0.47 | -0.42 -2.43 -2.18 | 4.00 2.17 2.92 | -2.11 -0.62 0.12 |
| I1 | 1.31 0.74 0.36 | -0.14 0.18 0.43 | -0.30 0.36 0.49 | 0.08 -0.29 0.46 | -0.79 -0.08 -0.19 | 0.41 0.50 0.19 |
| I2 | -0.53 0.61 -0.85 | 0.17 1.62 0.81 | -0.82 0.94 -0.82 | -0.05 0.66 0.99 | -0.76 -0.26 -1.46 | 0.19 -0.65 -0.06 |
| I3 | -1.20 0.34 0.20 | -0.38 -0.32 0.98 | -1.55 0.28 0.66 | 0.18 0.24 -0.01 | -0.82 -0.44 -0.85 | -0.22 0.11 0.21 |
| I4 | 2.14 0.27 -0.94 | 0.22 -1.08 0.01 | 0.08 -0.32 -1.22 | -0.12 -0.01 0.27 | -1.41 -0.16 0.19 | 0.71 0.19 -0.22 |
| I5 | 2.45 0.79 0.19 | -0.08 -2.17 1.75 | -0.29 -0.51 -0.51 | 0.36 -0.23 -1.40 | -1.24 0.47 0.81 | 0.19 0.31 -0.21 |
| I6 | 0.46 0.88 -0.80 | 0.12 0.45 0.16 | -0.55 0.61 -0.67 | 0.09 0.14 0.28 | -1.04 -0.53 -0.35 | 0.77 0.04 -0.25 |
| I7 | -0.78 -0.22 -0.33 | -0.68 -0.71 0.02 | -0.17 -0.12 0.46 | 0.05 0.17 0.54 | -0.98 0.39 -0.64 | 0.17 -0.54 -0.04 |
| I8 | 0.64 -1.55 -1.22 | 0.56 1.74 -0.43 | -0.48 -1.57 -2.02 | -0.14 -0.91 1.17 | -1.31 0.58 -2.03 | 0.71 -0.44 -0.04 |
| I9 | 2.75 -0.09 0.46 | 0.54 -0.05 0.56 | 0.23 -0.42 1.52 | -0.14 -0.11 1.15 | -0.53 -0.44 -0.72 | 0.75 0.11 -0.12 |
| I10 | 1.07 1.69 -0.81 | -0.48 1.73 0.09 | 0.13 1.23 0.63 | -0.44 0.54 0.67 | 0.04 -0.74 0.34 | 0.61 0.53 -0.65 |
| I11 | 0.02 0.63 -0.38 | -1.90 -2.58 1.07 | -1.61 0.09 0.37 | 0.13 0.76 -0.52 | -0.51 -0.22 0.24 | 0.17 -0.37 -0.09 |
| I12 | -0.08 -0.18 -0.68 | 0.73 -1.84 -0.35 | -0.89 -0.40 -2.22 | -0.18 -0.06 -0.32 | -0.52 -0.42 -0.94 | -0.39 0.11 0.17 |
| I13 | 0.65 0.54 0.19 | 0.04 -1.36 0.51 | 0.25 0.88 1.70 | -0.19 0.96 0.69 | 0.64 -0.01 -0.40 | -0.16 0.04 0.00 |
| I14 | -2.19 0.17 -0.46 | 0.57 0.78 -0.69 | -1.12 1.96 -0.84 | -0.50 1.50 1.31 | 1.31 0.25 -1.77 | -0.81 -1.19 -0.02 |
| I15 | -1.76 -0.15 -0.02 | -0.04 -0.57 1.06 | -1.52 0.90 0.47 | -0.13 1.05 0.67 | -0.36 -0.05 -1.55 | 0.15 -0.38 -0.05 |
| I16 | 1.32 0.80 -0.85 | 0.10 -1.80 -0.12 | -0.13 0.34 -0.65 | 0.11 0.08 -0.15 | -0.82 0.17 -0.32 | 0.58 0.32 -0.01 |
| I17 | 2.52 1.10 0.52 | 0.01 -2.09 1.20 | -0.06 0.58 0.08 | 0.03 0.97 -0.20 | -0.32 0.11 0.33 | 0.63 -0.06 -0.26 |
| I18 | 0.63 0.48 -0.66 | 0.47 0.69 0.32 | -0.54 0.42 -0.42 | -0.20 -0.01 0.60 | -0.93 -0.12 -0.58 | 0.81 0.30 -0.24 |
| I19 | -0.73 -0.17 0.02 | -1.49 -2.01 0.57 | -0.57 0.73 0.98 | 0.22 1.53 0.32 | 0.46 0.11 -0.28 | 0.29 -1.01 -0.02 |
| I20 | -0.26 -0.72 -0.78 | 0.95 -1.09 -1.04 | 0.19 -0.55 -1.94 | -0.10 0.21 0.63 | -0.39 -0.25 -1.04 | 0.03 -0.60 -0.08 |
| I21 | 1.92 -1.07 0.88 | 0.27 -0.01 0.85 | 0.65 -0.30 1.80 | 0.12 0.13 0.76 | -0.02 -0.06 -0.60 | 0.45 0.55 -0.14 |
| I22 | 0.23 1.80 -0.95 | -0.54 1.67 0.01 | 0.18 2.03 0.39 | -0.34 1.09 0.49 | 0.29 -0.59 -0.17 | 0.88 -0.29 -0.14 |
| I23 | 0.09 0.43 0.01 | -1.61 -2.53 1.00 | 0.17 -0.02 0.96 | -0.09 1.07 -1.05 | 1.53 -0.25 1.87 | -0.83 0.24 -0.38 |
| I24 | 0.88 -0.27 -0.65 | 0.32 -1.66 -0.14 | -0.62 -0.46 -1.35 | -0.11 0.13 -0.27 | -0.39 -0.68 -0.20 | 0.07 0.66 0.00 |

They add this to e, in C/m²:

```
-0.316   0.025   0.289   0.064   0.262  -0.187
-0.211   0.402  -0.203  -0.265   0.075   0.033
 0.244  -0.257   0.030  -0.218   0.291   0.083
```

So the whole tensor is:

```
-0.102   0.007   0.094   0.013   0.105  -0.065
-0.078   0.145  -0.078  -0.091   0.032   0.005
 0.085  -0.077   0.008  -0.081   0.107   0.027
```

Its largest entry has a size of 0.15 ± 0.03 C/m². Worked out again, it changes by 0.022 with the Born charges raised by the program's estimate of their error.

The same shifts lower the elastic constants by ΛᵀΦ⁻¹Λ/V, from a mean of 67.0 GPa for C₁₁, C₂₂ and C₃₃ with the atoms held to 35.8. At zero field, in GPa, they are:

```
36.0  14.6  17.9  -1.2  -1.3   2.2
14.6  37.1  17.0  -2.0  -1.2  -0.9
17.9  17.0  34.3   2.4   1.1  -2.9
-1.2  -2.0   2.4   9.1  -2.0  -0.6
-1.3  -1.2   1.1  -2.0  10.5  -0.7
 2.2  -0.9  -2.9  -0.6  -0.7   6.8
```

The response to a stress is d = e C⁻¹, in pC/N:

```
-4.18   0.33   3.88   1.59   9.04  -5.47
-3.46   6.39  -3.10  -7.74   2.30   0.97
 3.37  -3.80   0.84  -7.36   8.86   3.07
```

Over all directions, the largest longitudinal coefficient, the charge on two faces for a force across them, is 8.5 ± 1.3 pC/N, along (0.62, -0.15, 0.77). Worked out again, it changes by 0.04 with every frequency raised by 0.04%, as the tests moved the first frozen mode, with its noise added in quadrature; by 1.25 with the Born charges raised by the program's estimate of their error. In quadrature those give 1.25. The strained cells' mesh, cutoff and step weren't tested, and aren't in these error bars. In Kelvin's form, which doubles the shear constants, the lowest eigenvalue of the elastic constants is 9.4 GPa.

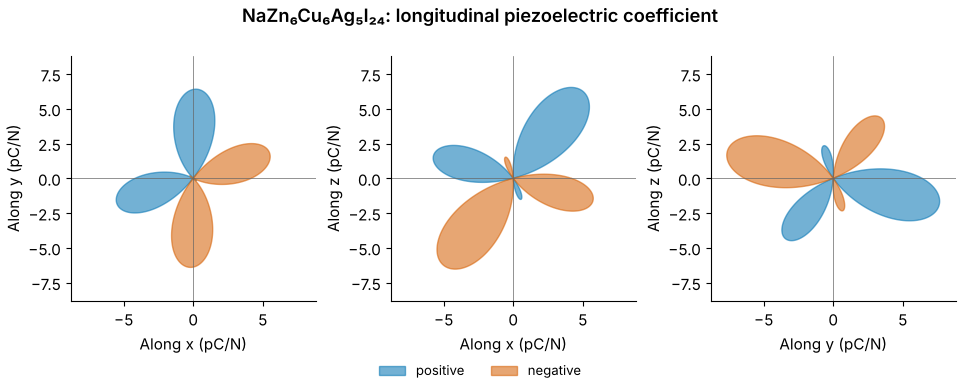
The longitudinal piezoelectric coefficient of ordering F2-199 (P1) in the three Cartesian planes. The distance from the centre is its size along that direction, and the colour its sign. A plane that looks empty has almost none.

#### Polarisation

The point group 1 is polar. A polarisation has a meaning only against a non-polar reference, and no centrosymmetric arrangement was found in this cell, so none is given.

#### Second harmonics

The second-harmonic coefficients weren't calculated, since third-order perturbation theory was stopped at the time limit that had been set for it.

### Ordering F2-1 (P1)

#### Strained cells

The point group 1 has no inversion centre, so a strain can polarise the crystal. The relaxed cell was strained in each of the six ways, in both senses, with the atoms held at their fractional places. Each cell gave its polarisation as a Berry phase, its stress and its forces, in r²SCAN+rVV10 in our DFT code, on a mesh of 3×3×3 k-points. Shears are engineering strains, and a positive stress is a tension. The phases are along the cell's three vectors, in cycles, and only their changes mean anything. For each cell our DFT code printed the axis, the mesh, and the electronic, ionic and total phases, and returned the stress in GPa, as xx, yy, zz, yz, xz and xy, and the forces in eV/Å:

```
strain xx +1%
b1 3×3×3 -0.98385910 359.48506171 358.50120262
b2 3×3×3 -0.49701231 359.02133132 358.52431901
b3 3×3×3 0.02005087 371.71638020 371.73643106
stress 0.6519 0.1288 0.2519 -0.0328 -0.0222 0.0881
Na1 -0.02213 -0.02093 0.01729
Cu1 -0.01953 -0.01530 0.02304
Cu2 -0.01767 -0.01666 0.02299
Cu3 -0.01727 -0.01610 0.02679
Cu4 -0.02767 -0.01413 0.02226
Cu5 -0.02701 -0.01355 0.02019
Cu6 -0.02962 -0.01303 0.02039
Zn1 -0.03988 -0.02908 0.03451
Zn2 -0.03164 -0.02613 0.03567
Zn3 -0.04220 -0.03157 0.03248
Zn4 -0.02918 -0.02038 0.03354
Zn5 -0.03529 -0.02045 0.03406
Zn6 -0.02681 -0.01983 0.03221
Ag1 -0.02487 -0.02411 0.01750
Ag2 -0.02465 -0.02342 0.01783
Ag3 -0.02263 -0.02193 0.02508
Ag4 -0.02613 -0.01911 0.02380
Ag5 -0.02431 -0.02080 0.02367
I1 0.01037 0.00617 0.01104
I2 0.06454 0.04667 -0.04075
I3 -0.05129 0.00406 -0.01737
I4 0.04064 0.00954 -0.02945
I5 0.04132 0.01283 0.00744
I6 0.05573 0.04299 -0.03202
I7 -0.04980 0.00861 -0.02447
I8 0.05575 0.00988 -0.02375
I9 0.04191 0.01480 0.00844
I10 0.05187 0.04519 -0.03197
I11 -0.04596 0.00247 -0.01637
I12 0.04087 0.00925 -0.02981
I13 0.06138 0.01604 0.00526
I14 0.03963 0.02895 -0.03150
I15 -0.05860 0.00128 -0.02296
I16 0.03198 0.00390 -0.03132
I17 0.06408 0.01670 0.00643
I18 0.04057 0.03023 -0.03198
I19 -0.05787 0.00024 -0.02225
I20 0.03059 0.00582 -0.03196
I21 0.06386 0.01527 0.00444
I22 0.04375 0.02842 -0.03413
I23 -0.05749 0.00189 -0.02165
I24 0.03067 0.00532 -0.03263

strain xx -1%
b1 3×3×3 0.99514775 359.48506171 360.48020947
b2 3×3×3 -0.50461003 359.02133132 358.51672129
b3 3×3×3 0.04876389 371.71638020 371.76514408
stress -0.7181 -0.1381 -0.2737 0.0378 0.0258 -0.1026
Na1 0.02480 0.02294 -0.02115
Cu1 0.02580 0.01817 -0.02767
Cu2 0.02316 0.02061 -0.02730
Cu3 0.02233 0.01951 -0.03250
Cu4 0.03447 0.01701 -0.02598
Cu5 0.03537 0.01552 -0.02380
Cu6 0.03836 0.01482 -0.02405
Zn1 0.04822 0.03300 -0.03752
Zn2 0.03840 0.03057 -0.04075
Zn3 0.04798 0.03390 -0.03615
Zn4 0.03633 0.02397 -0.03949
Zn5 0.04224 0.02330 -0.03938
Zn6 0.03431 0.02278 -0.03727
Ag1 0.03210 0.02731 -0.02075
Ag2 0.03195 0.02596 -0.02175
Ag3 0.02828 0.02413 -0.02987
Ag4 0.03292 0.02213 -0.02831
Ag5 0.03012 0.02319 -0.02765
I1 -0.01288 -0.00785 -0.00935
I2 -0.07088 -0.05051 0.04507
I3 0.05173 -0.00449 0.01961
I4 -0.04686 -0.01316 0.03320
I5 -0.04848 -0.01523 -0.00485
I6 -0.06356 -0.04688 0.03524
I7 0.05083 -0.00838 0.02720
I8 -0.06249 -0.01279 0.02742
I9 -0.04939 -0.01741 -0.00542
I10 -0.05914 -0.04941 0.03585
I11 0.04641 -0.00178 0.01856
I12 -0.04692 -0.01327 0.03378
I13 -0.07117 -0.01741 -0.00321
I14 -0.04635 -0.03166 0.03597
I15 0.06063 -0.00146 0.02600
I16 -0.03888 -0.00674 0.03525
I17 -0.07442 -0.01891 -0.00415
I18 -0.04747 -0.03288 0.03707
I19 0.06054 -0.00010 0.02536
I20 -0.03715 -0.00860 0.03539
I21 -0.07322 -0.01869 -0.00257
I22 -0.04975 -0.03162 0.03884
I23 0.05929 -0.00161 0.02456
I24 -0.03758 -0.00796 0.03652

strain yy +1%
b1 3×3×3 -0.99577569 359.48506171 358.48928602
b2 3×3×3 -0.51659160 359.02133132 358.50473972
b3 3×3×3 0.04795461 371.71638020 371.76433480
stress 0.1285 0.6960 0.2079 -0.0579 -0.0387 -0.0166
Na1 0.00260 0.02958 -0.02172
Cu1 -0.00896 0.03315 -0.02164
Cu2 -0.00555 0.03605 -0.02065
Cu3 -0.00567 0.03144 -0.02232
Cu4 0.00442 0.03204 -0.02554
Cu5 0.00356 0.03053 -0.02343
Cu6 0.00291 0.03281 -0.02289
Zn1 -0.00243 0.05298 -0.03127
Zn2 -0.00469 0.05823 -0.03145
Zn3 -0.00514 0.04961 -0.02863
Zn4 0.01023 0.05265 -0.02901
Zn5 0.00940 0.04119 -0.03144
Zn6 0.01208 0.05432 -0.02903
Ag1 0.00405 0.03485 -0.02053
Ag2 0.00405 0.03336 -0.02195
Ag3 0.00043 0.03737 -0.02171
Ag4 0.00098 0.03771 -0.02301
Ag5 -0.00037 0.03774 -0.02172
I1 0.00697 -0.04176 0.04589
I2 0.01091 0.02069 -0.00580
I3 -0.01976 -0.03335 0.02347
I4 0.00494 -0.08725 0.00448
I5 0.00976 -0.03778 0.03653
I6 0.00246 0.03653 0.00500
I7 -0.01779 -0.00156 0.01910
I8 0.00716 -0.10332 0.01075
I9 0.00884 -0.03496 0.03855
I10 0.00648 0.03743 0.00292
I11 -0.01953 -0.02975 0.02509
I12 0.00755 -0.09464 0.00399
I13 0.00111 -0.02671 0.03463
I14 -0.00043 0.05167 0.01451
I15 -0.02229 -0.04951 0.02338
I16 0.01233 -0.09270 0.01065
I17 0.00015 -0.02554 0.03531
I18 0.00061 0.05219 0.01271
I19 -0.02139 -0.04771 0.02208
I20 0.01150 -0.09311 0.00590
I21 0.00147 -0.02750 0.03446
I22 -0.00002 0.05434 0.01468
I23 -0.02349 -0.04813 0.02207
I24 0.01058 -0.09316 0.00759

strain yy -1%
b1 3×3×3 -0.99308495 359.48506171 358.49197676
b2 3×3×3 -0.48538945 359.02133132 358.53594187
b3 3×3×3 0.02172409 371.71638020 371.73810429
stress -0.1384 -0.7728 -0.2251 0.0690 0.0420 0.0193
Na1 -0.00403 -0.03409 0.02196
Cu1 0.01061 -0.04188 0.02461
Cu2 0.00626 -0.04439 0.02375
Cu3 0.00644 -0.03963 0.02450
Cu4 -0.00635 -0.04003 0.03075
Cu5 -0.00390 -0.03936 0.02835
Cu6 -0.00310 -0.04213 0.02769
Zn1 0.00544 -0.06458 0.03719
Zn2 0.00700 -0.06959 0.03536
Zn3 0.00599 -0.06304 0.03333
Zn4 -0.01097 -0.06446 0.03221
Zn5 -0.01097 -0.05299 0.03554
Zn6 -0.01284 -0.06683 0.03283
Ag1 -0.00365 -0.04304 0.02457
Ag2 -0.00356 -0.04180 0.02558
Ag3 -0.00099 -0.04686 0.02459
Ag4 -0.00115 -0.04580 0.02608
Ag5 -0.00014 -0.04688 0.02514
I1 -0.00846 0.05076 -0.04975
I2 -0.01084 -0.01875 0.00610
I3 0.01976 0.04141 -0.02700
I4 -0.00432 0.09898 -0.00697
I5 -0.01109 0.04712 -0.03989
I6 -0.00319 -0.03669 -0.00677
I7 0.01825 0.00501 -0.02124
I8 -0.00592 0.11667 -0.01248
I9 -0.01041 0.04404 -0.04145
I10 -0.00752 -0.03777 -0.00394
I11 0.01986 0.03842 -0.02873
I12 -0.00676 0.10673 -0.00614
I13 -0.00146 0.03608 -0.03850
I14 0.00151 -0.05286 -0.01600
I15 0.02314 0.05888 -0.02732
I16 -0.01391 0.10422 -0.01422
I17 -0.00058 0.03377 -0.03906
I18 0.00005 -0.05310 -0.01368
I19 0.02275 0.05741 -0.02577
I20 -0.01324 0.10510 -0.00947
I21 -0.00149 0.03485 -0.03869
I22 0.00208 -0.05609 -0.01614
I23 0.02422 0.05818 -0.02576
I24 -0.01253 0.10500 -0.01114

strain zz +1%
b1 3×3×3 0.99623584 359.48506171 360.48129756
b2 3×3×3 -0.48870579 359.02133132 358.53262553
b3 3×3×3 0.03586732 371.71638020 371.75224751
stress 0.2517 0.2081 0.5584 0.0916 0.0641 -0.0707
Na1 0.02282 -0.01450 0.00140
Cu1 0.02239 -0.01453 -0.00460
Cu2 0.02254 -0.01414 -0.00792
Cu3 0.01950 -0.01515 -0.00308
Cu4 0.02337 -0.01403 0.00453
Cu5 0.02269 -0.01382 0.00368
Cu6 0.02242 -0.01317 0.00405
Zn1 0.03166 -0.02940 -0.00234
Zn2 0.03435 -0.02590 0.00210
Zn3 0.03251 -0.03037 -0.00184
Zn4 0.03388 -0.03247 -0.00415
Zn5 0.03088 -0.03493 -0.00788
Zn6 0.03447 -0.03481 -0.00781
Ag1 0.02830 -0.01826 0.00214
Ag2 0.02765 -0.01827 0.00203
Ag3 0.02847 -0.02434 -0.00470
Ag4 0.02999 -0.02084 -0.00271
Ag5 0.02901 -0.02302 -0.00200
I1 -0.01003 0.02796 0.07529
I2 -0.01359 0.02344 -0.03292
I3 -0.04872 0.01673 -0.00251
I4 -0.00771 -0.00282 -0.03632
I5 -0.00375 0.02694 0.07553
I6 -0.01895 0.03173 -0.01586
I7 -0.05567 0.02053 -0.00274
I8 0.00525 -0.00178 -0.01586
I9 -0.00456 0.02420 0.07203
I10 -0.01895 0.03270 -0.01625
I11 -0.04890 0.01674 -0.00328
I12 -0.00735 -0.00291 -0.03717
I13 -0.00626 0.02530 0.05793
I14 -0.01863 0.02940 -0.01390
I15 -0.04723 0.01252 -0.00517
I16 -0.01829 -0.00933 -0.05150
I17 -0.00766 0.02395 0.06156
I18 -0.01796 0.03073 -0.01233
I19 -0.04614 0.01320 -0.00581
I20 -0.01674 -0.00793 -0.04919
I21 -0.00525 0.02451 0.05876
I22 -0.01671 0.03008 -0.01398
I23 -0.04638 0.01432 -0.00761
I24 -0.01672 -0.00825 -0.04960

strain zz -1%
b1 3×3×3 -0.98551220 359.48506171 358.49954951
b2 3×3×3 -0.51272219 359.02133132 358.50860912
b3 3×3×3 0.03338847 371.71638020 371.74976866
stress -0.2740 -0.2248 -0.6034 -0.1049 -0.0740 0.0787
Na1 -0.02570 0.01619 -0.00392
Cu1 -0.02652 0.01766 0.00507
Cu2 -0.02726 0.01832 0.00933
Cu3 -0.02386 0.01907 0.00242
Cu4 -0.02892 0.01759 -0.00538
Cu5 -0.02678 0.01658 -0.00449
Cu6 -0.02650 0.01575 -0.00489
Zn1 -0.03475 0.03304 0.00507
Zn2 -0.03800 0.02969 -0.00138
Zn3 -0.03801 0.03220 0.00336
Zn4 -0.03817 0.03634 0.00492
Zn5 -0.03541 0.03799 0.00933
Zn6 -0.03851 0.03830 0.00970
Ag1 -0.03098 0.02112 -0.00266
Ag2 -0.03031 0.02061 -0.00316
Ag3 -0.03244 0.02674 0.00470
Ag4 -0.03363 0.02408 0.00238
Ag5 -0.03313 0.02552 0.00212
I1 0.01077 -0.03168 -0.07906
I2 0.01708 -0.02427 0.03484
I3 0.05276 -0.01997 0.00171
I4 0.01027 0.00148 0.03863
I5 0.00472 -0.03048 -0.07984
I6 0.02173 -0.03406 0.01535
I7 0.06056 -0.02300 0.00135
I8 -0.00362 0.00100 0.01669
I9 0.00525 -0.02747 -0.07513
I10 0.02155 -0.03527 0.01643
I11 0.05330 -0.01900 0.00283
I12 0.01035 0.00101 0.03976
I13 0.00783 -0.02776 -0.06209
I14 0.02318 -0.03192 0.01473
I15 0.05124 -0.01473 0.00520
I16 0.02135 0.00841 0.05616
I17 0.00912 -0.02714 -0.06565
I18 0.02211 -0.03325 0.01335
I19 0.05080 -0.01514 0.00574
I20 0.01957 0.00707 0.05307
I21 0.00726 -0.02892 -0.06351
I22 0.02212 -0.03306 0.01522
I23 0.05028 -0.01606 0.00773
I24 0.01929 0.00745 0.05397

strain yz +2%
b1 3×3×3 -0.98759058 359.48506171 358.49747113
b2 3×3×3 -0.46813447 359.02133132 358.55319685
b3 3×3×3 0.05637437 371.71638020 371.77275456
stress -0.0776 -0.1463 0.1791 0.4125 -0.1483 -0.0752
Na1 0.00816 -0.04664 -0.03499
Cu1 0.01932 -0.03506 -0.03399
Cu2 0.01557 -0.02963 -0.03482
Cu3 0.01743 -0.03408 -0.03719
Cu4 0.01106 -0.05359 -0.03407
Cu5 0.01104 -0.04982 -0.03364
Cu6 0.01062 -0.05103 -0.03505
Zn1 0.02705 -0.06742 -0.05012
Zn2 0.03124 -0.06886 -0.04485
Zn3 0.02967 -0.06465 -0.05171
Zn4 0.01150 -0.07000 -0.05791
Zn5 0.00938 -0.07369 -0.06075
Zn6 0.00899 -0.07092 -0.06137
Ag1 0.01064 -0.05050 -0.03137
Ag2 0.01260 -0.05097 -0.03152
Ag3 0.01434 -0.04911 -0.04271
Ag4 0.01415 -0.04936 -0.03746
Ag5 0.01641 -0.04992 -0.03907
I1 -0.02058 0.09855 0.05425
I2 -0.01298 -0.00780 0.03704
I3 -0.00518 0.04545 0.03959
I4 -0.00587 0.01925 -0.01020
I5 -0.02133 0.08154 0.05198
I6 -0.01921 0.01057 0.05168
I7 -0.01061 0.03134 0.04810
I8 -0.00835 0.02834 -0.00454
I9 -0.02024 0.08464 0.04649
I10 -0.02180 0.00727 0.05280
I11 -0.00532 0.04870 0.03830
I12 -0.00552 0.01623 -0.01002
I13 -0.02341 0.07123 0.05208
I14 -0.01402 0.02355 0.05951
I15 0.00334 0.05144 0.02345
I16 -0.00746 0.02962 -0.02201
I17 -0.02329 0.07279 0.05071
I18 -0.01322 0.02111 0.06407
I19 0.00311 0.04759 0.02465
I20 -0.00639 0.01880 -0.01824
I21 -0.02434 0.07076 0.05205
I22 -0.01400 0.02371 0.06266
I23 0.00362 0.04820 0.02644
I24 -0.00613 0.02235 -0.01829

strain yz -2%
b1 3×3×3 0.99808033 359.48506171 360.48314204
b2 3×3×3 -0.53423417 359.02133132 358.48709715
b3 3×3×3 0.01297349 371.71638020 371.72935369
stress 0.0631 0.1066 -0.2137 -0.4199 0.1516 0.0862
Na1 -0.01104 0.04797 0.03601
Cu1 -0.02086 0.03349 0.03856
Cu2 -0.01756 0.02828 0.03885
Cu3 -0.01931 0.03315 0.04120
Cu4 -0.01572 0.05440 0.04093
Cu5 -0.01419 0.04997 0.04021
Cu6 -0.01348 0.05106 0.04169
Zn1 -0.02785 0.06836 0.06007
Zn2 -0.03269 0.07101 0.05259
Zn3 -0.03288 0.06445 0.06051
Zn4 -0.01496 0.07398 0.06563
Zn5 -0.01319 0.07698 0.06987
Zn6 -0.01215 0.07418 0.06997
Ag1 -0.01319 0.05133 0.03599
Ag2 -0.01508 0.05092 0.03562
Ag3 -0.01809 0.04901 0.04695
Ag4 -0.01724 0.04943 0.04171
Ag5 -0.02014 0.05007 0.04383
I1 0.02234 -0.10126 -0.06355
I2 0.01581 0.00739 -0.04004
I3 0.00724 -0.04556 -0.04457
I4 0.00615 -0.01690 0.01008
I5 0.02332 -0.08311 -0.06050
I6 0.02149 -0.01271 -0.05713
I7 0.01301 -0.03302 -0.05111
I8 0.00777 -0.02527 0.00425
I9 0.02229 -0.08634 -0.05468
I10 0.02380 -0.00990 -0.05780
I11 0.00770 -0.04787 -0.04368
I12 0.00591 -0.01485 0.01042
I13 0.02647 -0.07277 -0.05913
I14 0.01775 -0.02693 -0.06535
I15 0.00017 -0.05074 -0.02983
I16 0.00717 -0.02751 0.02315
I17 0.02629 -0.07434 -0.05790
I18 0.01660 -0.02453 -0.06969
I19 0.00083 -0.04659 -0.03052
I20 0.00606 -0.01647 0.01876
I21 0.02760 -0.07401 -0.05948
I22 0.01866 -0.02775 -0.06837
I23 -0.00023 -0.04758 -0.03250
I24 0.00540 -0.01942 0.01897

strain xz +2%
b1 3×3×3 0.96656744 359.48506171 360.45162915
b2 3×3×3 -0.51988882 359.02133132 358.50144250
b3 3×3×3 0.00561099 371.71638020 371.72199119
stress -0.0743 -0.0878 0.1145 -0.1497 0.5051 -0.0689
Na1 0.03880 0.01513 0.04485
Cu1 0.04398 0.01442 0.04555
Cu2 0.04054 0.01167 0.04725
Cu3 0.04492 0.01459 0.04363
Cu4 0.04066 0.01251 0.04744
Cu5 0.03860 0.01062 0.04634
Cu6 0.04044 0.01165 0.04865
Zn1 0.07180 0.03825 0.07892
Zn2 0.07511 0.04410 0.07845
Zn3 0.06629 0.03941 0.07965
Zn4 0.08091 0.02591 0.07256
Zn5 0.08302 0.02417 0.06727
Zn6 0.07949 0.02052 0.07472
Ag1 0.04461 0.01742 0.04495
Ag2 0.04436 0.01504 0.04449
Ag3 0.05335 0.00813 0.04533
Ag4 0.05300 0.00936 0.04782
Ag5 0.05155 0.01046 0.04681
I1 0.01513 -0.02284 -0.02780
I2 -0.08513 -0.01644 -0.02320
I3 -0.03625 -0.01027 -0.10094
I4 -0.05350 -0.01002 -0.00818
I5 0.00886 -0.02296 -0.01373
I6 -0.07335 -0.02203 -0.03039
I7 -0.04986 -0.01572 -0.11410
I8 -0.04284 -0.01197 0.01032
I9 0.01067 -0.02512 -0.01466
I10 -0.07493 -0.02479 -0.02880
I11 -0.03435 -0.00810 -0.10019
I12 -0.05394 -0.01062 -0.00787
I13 0.01179 -0.02435 -0.01966
I14 -0.06738 -0.01766 -0.03843
I15 -0.05318 0.00472 -0.09383
I16 -0.06372 -0.00957 -0.03270
I17 0.01472 -0.02551 -0.02230
I18 -0.06945 -0.01748 -0.03653
I19 -0.05112 0.00377 -0.09219
I20 -0.06378 -0.00771 -0.03133
I21 0.01063 -0.02749 -0.01913
I22 -0.07237 -0.01957 -0.03472
I23 -0.05195 0.00591 -0.09186
I24 -0.06616 -0.00752 -0.03247

strain xz -2%
b1 3×3×3 -0.95495883 359.48506171 358.53010288
b2 3×3×3 -0.48121795 359.02133132 358.54011337
b3 3×3×3 0.06368648 371.71638020 371.78006667
stress 0.0212 0.0734 -0.1619 0.1502 -0.5169 0.0744
Na1 -0.04263 -0.01256 -0.05009
Cu1 -0.04713 -0.00986 -0.05140
Cu2 -0.04387 -0.00586 -0.05228
Cu3 -0.04700 -0.00911 -0.05106
Cu4 -0.04386 -0.00814 -0.05344
Cu5 -0.04058 -0.00726 -0.05214
Cu6 -0.04219 -0.00875 -0.05461
Zn1 -0.07522 -0.03361 -0.08528
Zn2 -0.07983 -0.03920 -0.08711
Zn3 -0.07219 -0.03650 -0.08676
Zn4 -0.08737 -0.02107 -0.08138
Zn5 -0.09013 -0.02070 -0.07571
Zn6 -0.08601 -0.01640 -0.08270
Ag1 -0.04742 -0.01294 -0.04965
Ag2 -0.04679 -0.01103 -0.04976
Ag3 -0.05685 -0.00368 -0.05059
Ag4 -0.05657 -0.00455 -0.05330
Ag5 -0.05530 -0.00611 -0.05163
I1 -0.01396 0.02170 0.02479
I2 0.08715 0.01260 0.03052
I3 0.04369 0.00650 0.10809
I4 0.05560 0.00596 0.01593
I5 -0.01053 0.02146 0.01156
I6 0.07535 0.01718 0.03595
I7 0.05866 0.01304 0.12164
I8 0.04228 0.00913 -0.00377
I9 -0.01244 0.02343 0.01287
I10 0.07635 0.01927 0.03497
I11 0.04152 0.00571 0.10753
I12 0.05624 0.00627 0.01541
I13 -0.01438 0.02285 0.01731
I14 0.07249 0.01401 0.04500
I15 0.06196 -0.00837 0.10156
I16 0.06615 0.00687 0.03992
I17 -0.01746 0.02333 0.02015
I18 0.07351 0.01371 0.04330
I19 0.06053 -0.00707 0.09983
I20 0.06587 0.00481 0.03828
I21 -0.01328 0.02404 0.01677
I22 0.07756 0.01544 0.04139
I23 0.06048 -0.00929 0.09971
I24 0.06759 0.00477 0.04018

strain xy +2%
b1 3×3×3 -0.97702279 359.48506171 358.50803892
b2 3×3×3 -0.50450516 359.02133132 358.51682615
b3 3×3×3 0.02684832 371.71638020 371.74322851
stress 0.1815 -0.0425 -0.1553 -0.0774 -0.0684 0.2428
Na1 -0.03939 0.00922 0.01224
Cu1 -0.03476 -0.00948 0.02039
Cu2 -0.03433 -0.00798 0.01796
Cu3 -0.03245 -0.00559 0.02057
Cu4 -0.02982 0.01327 0.01443
Cu5 -0.02765 0.01149 0.01314
Cu6 -0.02756 0.01057 0.01283
Zn1 -0.05980 -0.01676 0.02932
Zn2 -0.05697 -0.02062 0.03234
Zn3 -0.06399 -0.02047 0.03028
Zn4 -0.05196 0.00884 0.00570
Zn5 -0.05229 0.00917 0.00625
Zn6 -0.05043 0.01227 0.00299
Ag1 -0.04113 0.00884 0.01525
Ag2 -0.03913 0.00870 0.01519
Ag3 -0.04271 0.00806 0.01315
Ag4 -0.04067 0.00787 0.01244
Ag5 -0.04258 0.00720 0.01329
I1 0.01595 0.00906 -0.01924
I2 0.08804 0.02615 -0.01249
I3 0.00940 -0.03853 -0.00810
I4 0.02322 0.01234 -0.00325
I5 0.02517 0.01680 -0.01882
I6 0.07863 0.01158 -0.02139
I7 0.01907 -0.03097 -0.01363
I8 0.02092 0.01652 -0.00881
I9 0.02935 0.01548 -0.02001
I10 0.08520 0.01677 -0.02218
I11 0.00695 -0.03769 -0.00759
I12 0.02041 0.01812 -0.00341
I13 0.03348 -0.00151 -0.02286
I14 0.06210 0.00122 -0.01727
I15 0.00568 -0.04499 0.00490
I16 0.00945 0.02363 -0.00828
I17 0.03586 -0.00323 -0.02278
I18 0.06537 0.00407 -0.01565
I19 0.00480 -0.04365 0.00405
I20 0.01323 0.02277 -0.00656
I21 0.03401 -0.00194 -0.02439
I22 0.06318 0.00138 -0.01916
I23 0.00709 -0.04772 0.00596
I24 0.01105 0.01973 -0.00679

strain xy -2%
b1 3×3×3 0.98829969 359.48506171 360.47336140
b2 3×3×3 -0.49787548 359.02133132 358.52345584
b3 3×3×3 0.04243352 371.71638020 371.75881372
stress -0.1991 0.0287 0.1431 0.0840 0.0750 -0.2518
Na1 0.04005 -0.00769 -0.01415
Cu1 0.03761 0.00915 -0.02098
Cu2 0.03716 0.00872 -0.01886
Cu3 0.03501 0.00611 -0.02250
Cu4 0.03105 -0.01282 -0.01339
Cu5 0.03005 -0.01189 -0.01220
Cu6 0.03014 -0.01118 -0.01202
Zn1 0.06713 0.01787 -0.02888
Zn2 0.06385 0.02288 -0.03366
Zn3 0.06963 0.02030 -0.03065
Zn4 0.05514 -0.00848 -0.00696
Zn5 0.05488 -0.01016 -0.00723
Zn6 0.05386 -0.01264 -0.00364
Ag1 0.04553 -0.00815 -0.01491
Ag2 0.04333 -0.00857 -0.01537
Ag3 0.04448 -0.00870 -0.01413
Ag4 0.04308 -0.00771 -0.01306
Ag5 0.04449 -0.00754 -0.01344
I1 -0.01825 -0.00647 0.01886
I2 -0.09257 -0.02766 0.01394
I3 -0.01083 0.03765 0.00838
I4 -0.02528 -0.01323 0.00399
I5 -0.02902 -0.01513 0.01914
I6 -0.08373 -0.01277 0.02105
I7 -0.02086 0.02877 0.01502
I8 -0.02222 -0.01664 0.01011
I9 -0.03370 -0.01422 0.02070
I10 -0.09102 -0.01889 0.02311
I11 -0.00812 0.03776 0.00809
I12 -0.02178 -0.01927 0.00433
I13 -0.03629 0.00166 0.02297
I14 -0.06453 -0.00159 0.01758
I15 -0.00593 0.04506 -0.00549
I16 -0.01217 -0.02294 0.00836
I17 -0.03888 0.00258 0.02319
I18 -0.06824 -0.00422 0.01672
I19 -0.00442 0.04428 -0.00450
I20 -0.01590 -0.02194 0.00620
I21 -0.03661 0.00038 0.02445
I22 -0.06492 -0.00217 0.01964
I23 -0.00721 0.04838 -0.00662
I24 -0.01402 -0.01890 0.00681
```

A change of one cycle is a polarisation of one electron's charge times that vector over the volume. For the strain yy the phases change by -0.00269, -0.03120, 0.02623 over 2%. Multiplying by the unstrained vectors, dividing by 1368.69 Å³ and by the strain, and taking 1 e/Å² as 16.022 C/m² gives -0.007, -0.268, 0.166 C/m² along x, y and z. Here and below a 3×6 matrix has the polarisation along x, y and z as rows and the strains xx, yy, zz, yz, xz and xy as columns. With the atoms held, and averaged over the symmetry, the piezoelectric tensor e in C/m² is:

```
 0.180  -0.007  -0.173  -0.057  -0.171   0.137
 0.122  -0.268   0.149   0.158  -0.051  -0.001
-0.182   0.166   0.016   0.138  -0.184  -0.049
```

Real atoms don't stay put. The strain's forces on them, Λ, shift them by Φ⁻¹Λ, where Φ is the force constants, and the Born charges turn those shifts into a polarisation. The shifts, in Å for a strain of 1, are the following for one atom of each site, along x, y and z:

| Site | xx | yy | zz | yz | xz | xy |
| --- | --- | --- | --- | --- | --- | --- |
| Na1 | -1.95 -1.72 1.88 | 0.34 2.24 -1.62 | 2.25 -1.05 -0.30 | 0.66 -2.29 -2.56 | 2.06 1.49 3.12 | -1.61 0.35 0.54 |
| Cu1 | -0.72 -0.15 0.24 | -0.28 -0.06 0.06 | 0.41 0.33 -0.24 | -0.10 0.42 -0.13 | 0.82 0.66 -0.03 | -0.32 -0.60 0.12 |
| Cu2 | -0.13 -0.57 -0.10 | -0.38 0.77 0.08 | 0.07 0.26 -0.04 | -0.27 0.21 0.48 | 0.58 0.37 -0.05 | 0.02 -0.31 -0.22 |
| Cu3 | 0.32 -0.24 0.14 | -0.48 0.35 -0.08 | 0.02 -0.07 0.09 | -0.32 0.20 -0.11 | 0.97 0.36 0.22 | -0.17 -0.20 0.02 |
| Cu4 | -0.25 -0.06 0.79 | -0.18 1.03 -0.24 | 0.06 -0.88 -0.49 | 0.06 -0.64 -0.24 | 0.30 0.01 -0.13 | -0.41 0.02 0.17 |
| Cu5 | -0.23 -0.18 0.18 | -0.03 0.62 0.17 | 0.05 -0.72 -0.32 | 0.08 -0.34 -0.19 | 0.01 -0.18 -0.05 | -0.18 -0.14 0.03 |
| Cu6 | -0.22 -0.28 0.16 | 0.12 0.95 0.11 | 0.41 -0.75 -0.36 | 0.63 -0.04 -0.37 | -0.18 -0.57 0.25 | -0.39 -0.13 0.02 |
| Zn1 | -0.38 -0.17 0.09 | -0.03 0.26 -0.40 | 0.23 -0.24 0.30 | 0.07 -0.39 0.19 | 0.03 0.09 0.31 | -0.18 -0.12 0.09 |
| Zn2 | 0.36 -0.02 0.01 | -0.20 1.05 -0.43 | 0.05 -0.18 0.28 | 0.32 -0.71 0.62 | -0.64 0.27 -0.17 | 0.30 0.12 0.13 |
| Zn3 | 0.21 0.17 -0.09 | -0.04 -0.13 -0.16 | 0.61 -0.28 0.03 | 0.61 -0.51 -0.14 | -0.64 0.07 0.48 | -0.15 0.07 0.15 |
| Zn4 | -0.76 -0.09 0.13 | 0.31 -0.23 -0.50 | 0.13 0.01 0.10 | 0.04 -0.13 -0.39 | 0.06 0.07 0.17 | -0.07 0.42 -0.03 |
| Zn5 | -1.22 0.29 0.32 | 0.56 -0.69 -0.41 | 0.22 0.14 0.27 | -0.15 0.13 -0.04 | 0.39 -0.30 -0.33 | -0.27 0.28 -0.07 |
| Zn6 | -0.51 0.16 -0.03 | 0.25 -0.33 -0.22 | 0.22 0.01 0.62 | -0.11 0.33 -0.27 | 0.32 -0.58 0.46 | -0.13 0.58 -0.24 |
| Ag1 | -0.59 -0.80 1.15 | -0.08 1.08 -0.63 | 1.16 -0.40 0.22 | 0.45 -0.53 -0.77 | 1.10 0.54 1.41 | -0.61 -0.17 0.28 |
| Ag2 | -0.81 -1.01 1.16 | -0.17 1.28 -0.78 | 1.25 -0.41 0.18 | 0.36 -0.66 -0.71 | 1.33 0.69 1.25 | -0.80 -0.13 0.25 |
| Ag3 | -0.71 -0.88 1.11 | 0.44 1.93 -0.73 | 0.49 -0.87 -0.84 | 0.17 -1.27 -1.49 | 0.86 0.29 1.25 | -0.83 -0.03 0.44 |
| Ag4 | -0.62 -0.76 0.78 | 0.06 1.68 -0.94 | 0.85 -0.87 -0.41 | 0.03 -0.83 -1.17 | 1.16 -0.18 1.01 | -0.73 -0.06 0.35 |
| Ag5 | -0.50 -0.92 0.94 | -0.07 1.69 -0.56 | 0.63 -0.90 -0.54 | 0.04 -1.05 -1.07 | 0.66 0.12 0.86 | -0.37 -0.09 0.52 |
| I1 | -1.33 0.14 0.15 | 1.16 -1.60 1.11 | 0.74 1.07 1.38 | -0.12 1.33 0.53 | 0.77 0.18 -1.16 | -0.31 -0.30 -0.02 |
| I2 | 1.19 1.75 -0.80 | -0.09 0.15 -0.14 | -0.21 0.23 -1.46 | 0.49 -1.41 -0.98 | -1.36 0.50 1.04 | 0.50 0.85 0.18 |
| I3 | -1.23 -0.12 -0.10 | -0.74 -0.89 0.61 | -1.23 0.36 0.36 | -0.26 0.67 0.79 | -0.28 -0.08 -1.00 | 0.28 -0.47 -0.18 |
| I4 | 1.01 0.32 -0.72 | 0.33 -2.64 -0.65 | -0.17 0.27 -0.28 | -0.49 0.65 0.47 | -0.06 -0.10 0.10 | 0.49 0.17 -0.25 |
| I5 | 0.68 0.02 0.06 | 0.41 -1.01 0.97 | 0.43 0.97 1.67 | -0.12 0.88 0.58 | 0.41 0.11 -0.44 | 0.12 0.01 -0.19 |
| I6 | 0.61 1.17 -0.64 | -0.24 1.10 -0.16 | -0.66 0.92 -0.29 | -0.45 0.13 0.27 | -0.49 -0.29 0.19 | 0.56 0.12 -0.16 |
| I7 | -0.63 -0.92 -0.18 | -0.37 1.07 0.10 | -1.78 0.33 0.57 | -0.60 -0.20 1.60 | -0.94 0.17 -1.52 | 0.97 -0.19 -0.34 |
| I8 | 1.58 0.24 -0.75 | -0.03 -2.50 -0.75 | 0.07 0.26 0.67 | -0.76 0.86 -0.14 | 0.77 -0.43 1.37 | 0.14 0.46 -0.45 |
| I9 | 0.95 0.24 0.13 | 0.45 -1.25 0.87 | 0.33 0.59 1.37 | -0.13 1.01 0.15 | 0.18 -0.02 -0.33 | 0.38 0.08 -0.08 |
| I10 | 1.11 1.65 -0.73 | 0.01 1.01 -0.09 | -0.86 1.07 -0.41 | -0.46 0.06 0.36 | -0.97 -0.17 0.01 | 1.11 0.21 -0.12 |
| I11 | -0.82 -0.44 -0.23 | -0.48 -0.56 0.69 | -1.37 0.35 0.53 | -0.24 0.53 0.83 | -0.45 0.10 -1.04 | 0.28 -0.41 -0.15 |
| I12 | 0.70 0.02 -0.59 | 0.07 -2.28 -0.63 | 0.15 0.15 -0.53 | -0.16 0.42 0.22 | 0.09 0.12 0.00 | 0.09 0.34 -0.05 |
| I13 | 1.84 -0.25 0.53 | 0.02 -0.12 0.74 | -0.09 0.01 1.50 | 0.05 0.24 1.09 | -0.48 -0.21 -0.42 | 0.45 -0.07 -0.14 |
| I14 | 0.53 1.26 -1.10 | -0.10 1.08 0.49 | -0.52 0.81 -0.54 | -0.24 0.60 0.52 | -0.56 -0.47 -0.68 | 0.67 0.02 -0.28 |
| I15 | -1.55 0.09 -0.24 | -0.90 -0.70 0.91 | -1.20 -0.33 -0.09 | 0.34 0.01 -0.36 | -0.92 0.07 -0.56 | -0.08 -0.25 0.18 |
| I16 | 1.03 0.20 -0.66 | 0.37 -0.94 -0.38 | -0.02 -0.48 -1.82 | 0.07 -0.38 -0.04 | -0.47 0.10 -1.03 | -0.08 0.26 0.10 |
| I17 | 1.84 -0.16 0.53 | 0.27 -0.35 0.52 | 0.30 -0.06 1.27 | 0.53 0.54 0.44 | -0.69 -0.42 0.07 | 0.26 -0.16 -0.04 |
| I18 | 0.46 0.80 -0.87 | -0.08 1.40 0.29 | -0.48 0.85 -0.65 | -0.01 0.41 0.73 | -0.68 -0.40 -0.75 | 0.66 0.06 -0.25 |
| I19 | -1.54 0.11 -0.58 | -0.76 -1.11 1.18 | -1.12 -0.16 0.14 | 0.13 0.32 -0.02 | -0.67 -0.23 -0.90 | -0.18 -0.36 0.04 |
| I20 | 0.94 0.27 -1.13 | 0.55 -2.00 0.00 | -0.15 -0.41 -1.51 | -0.11 -0.02 0.16 | -0.73 -0.22 -0.96 | 0.23 0.18 -0.09 |
| I21 | 1.77 -0.23 0.73 | 0.06 -0.44 0.44 | -0.03 0.00 1.49 | -0.10 0.37 0.83 | -0.13 -0.24 -0.12 | 0.27 -0.19 -0.15 |
| I22 | 0.26 1.05 -0.30 | -0.06 1.47 0.18 | -0.34 0.68 -0.68 | -0.35 0.27 0.43 | -0.18 -0.40 -0.63 | 0.43 0.12 -0.11 |
| I23 | -1.40 -0.02 -0.36 | -0.93 -0.78 1.19 | -0.81 -0.21 0.17 | 0.32 0.64 -0.26 | -0.67 -0.61 -0.33 | -0.21 -0.36 0.01 |
| I24 | 0.75 0.01 -1.01 | 0.90 -1.62 -0.19 | -0.09 -0.39 -1.41 | 0.13 0.17 0.15 | -0.66 -0.30 -0.89 | -0.11 0.00 -0.02 |

They add this to e, in C/m²:

```
-0.282   0.020   0.273   0.087   0.253  -0.207
-0.188   0.393  -0.219  -0.248   0.074   0.014
 0.266  -0.252  -0.014  -0.220   0.292   0.074
```

So the whole tensor is:

```
-0.102   0.013   0.100   0.031   0.082  -0.070
-0.066   0.125  -0.070  -0.090   0.024   0.012
 0.084  -0.086   0.002  -0.082   0.108   0.025
```

Its largest entry has a size of 0.12 ± 0.03 C/m². Worked out again, it changes by 0.021 with the Born charges raised by the program's estimate of their error.

The same shifts lower the elastic constants by ΛᵀΦ⁻¹Λ/V, from a mean of 66.7 GPa for C₁₁, C₂₂ and C₃₃ with the atoms held to 36.8. At zero field, in GPa, they are:

```
38.0  14.5  18.1  -1.0  -2.0   2.0
14.5  37.9  17.0  -2.8  -0.9  -0.6
18.1  17.0  34.4   2.1   2.1  -2.8
-1.0  -2.8   2.1  10.1  -2.7  -0.7
-2.0  -0.9   2.1  -2.7  11.4  -0.7
 2.0  -0.6  -2.8  -0.7  -0.7   7.1
```

The response to a stress is d = e C⁻¹, in pC/N:

```
-3.80   0.51   3.54   3.32   6.34  -6.37
-2.55   5.03  -2.72  -6.90   0.98   1.16
 3.84  -4.00   0.08  -6.44   8.42   2.35
```

Over all directions, the largest longitudinal coefficient, the charge on two faces for a force across them, is 7.6 ± 1.2 pC/N, along (0.33, -0.58, -0.75). Worked out again, it changes by 0.03 with every frequency raised by 0.03%, as the tests moved the first frozen mode, with its noise added in quadrature; by 1.12 with the Born charges raised by the program's estimate of their error. In quadrature those give 1.12. The strained cells' mesh, cutoff and step weren't tested, and aren't in these error bars. In Kelvin's form, which doubles the shear constants, the lowest eigenvalue of the elastic constants is 9.6 GPa.

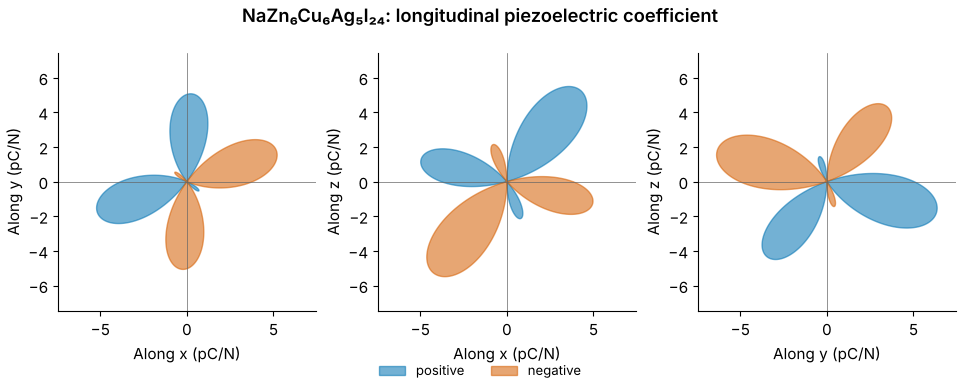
The longitudinal piezoelectric coefficient of ordering F2-1 (P1) in the three Cartesian planes. The distance from the centre is its size along that direction, and the colour its sign. A plane that looks empty has almost none.

#### Polarisation

The point group 1 is polar. A polarisation has a meaning only against a non-polar reference, and no centrosymmetric arrangement was found in this cell, so none is given.

#### Second harmonics

The second-harmonic coefficients weren't calculated, since third-order perturbation theory was stopped at the time limit that had been set for it.

These values belong to single orderings and aren't averaged. A disordered crystal that holds each ordering and its inverse equally has no net piezoelectricity, polarisation or second harmonic.

The error bars are numerical, and rounded up. They leave out the functional's own error, which is usually the larger, and all effects of temperature.


```
Our DFT code, r²SCAN+rVV10, the stress and forces of a strained cell: 42 atoms (P1 at rest), 3×3×3 k-points, 500 eV, 46 s (median of 12 runs) on one NVIDIA GB200 GPU
Our DFT code, r²SCAN+rVV10, the stress and forces of a strained cell: 42 atoms (P1 at rest), 3×3×3 k-points, 500 eV, 90 s (median of 12 runs) on one NVIDIA GB200 GPU
Our DFT code, r²SCAN+rVV10, the stress and forces of a strained cell: 42 atoms (P1 at rest), 3×3×3 k-points, 500 eV, 45 s (median of 12 runs) on one NVIDIA GB200 GPU
```

### Limits

All values are at 0 K, for a single domain.

## Infrared spectrum and reflectivity: polymorph F2 of NaZn6Cu6Ag5I24

Polymorph F2 of NaZn6Cu6Ag5I24 has several orderings, and each that is calculated stands for those nearest to it. At 300 K, ordering F2-51 (P1) stands for 48%, ordering F2-199 (P1) stands for 31% and ordering F2-1 (P1) stands for 15% of the polymorph. Orderings that stand for the other 6% weren't taken further.

### Ordering F2-51 (P1)

#### The lines

A vibration absorbs infrared light if it moves charge. Its dipole p is the sum over the atoms of the Born charge times the mass-weighted eigenvector over the root of the mass. The modes are from r²SCAN+rVV10 and the Born charges from r²SCAN, both in our DFT code. A line's strength, averaged over directions, is 974.88 |p|² in km/mol of cells, with p in e/√amu. For the strongest, at 166 cm⁻¹ (A), that is 974.88 × 0.32012 = 312.1 km/mol, and the cell holds one formula unit.

| cm⁻¹ | µm | Symmetry | Strength (km/mol per formula unit) | Share of all (%) | Share along x, y, z (%) | Kinetic energy and motion |
| --- | --- | --- | --- | --- | --- | --- |
| 23.7 | 421.9 | A | 0.190 | 0.0 | 40 58 3 | I 58%, Ag 32% |
| 24.3 | 410.9 | A | 0.511 | 0.0 | 30 70 0 | I 52%, Ag 41% |
| 25.5 | 391.9 | A | 0.179 | 0.0 | 35 41 24 | I 51%, Ag 44% |
| 26.4 | 378.4 | A | 0.0787 | 0.0 | 21 43 36 | I 52%, Ag 41% |
| 27.3 | 365.9 | A | 0.317 | 0.0 | 0 58 42 | I 58%, Ag 27% |
| 28.1 | 355.8 | A | 0.229 | 0.0 | 0 99 0 | I 55%, Ag 32% |
| 28.6 | 349.3 | A | 0.481 | 0.0 | 0 3 97 | I 58%, Ag 31% |
| 29.3 | 341.3 | A | 0.104 | 0.0 | 12 4 85 | I 55%, Ag 35% |
| 29.5 | 338.5 | A | 0.301 | 0.0 | 23 58 20 | I 53%, Ag 37% |
| 29.9 | 334.8 | A | 0.0961 | 0.0 | 71 26 3 | I 55%, Ag 37% |
| 31.0 | 322.1 | A | 0.348 | 0.0 | 55 39 6 | I 57%, Ag 31% |
| 31.7 | 315.6 | A | 0.253 | 0.0 | 11 4 85 | I 60%, Ag 21% |
| 32.6 | 306.3 | A | 0.627 | 0.0 | 24 76 0 | I 62%, Ag 25% |
| 33.4 | 299.7 | A | 0.335 | 0.0 | 62 37 0 | I 55%, Ag 33% |
| 34.9 | 286.6 | A | 1.80 | 0.1 | 32 56 12 | I 51%, Ag 35% |
| 35.6 | 281.2 | A | 0.552 | 0.0 | 27 10 62 | I 62%, Ag 17% |
| 37.3 | 267.9 | A | 1.07 | 0.0 | 39 39 22 | I 57%, Ag 28% |
| 38.3 | 261.1 | A | 0.468 | 0.0 | 76 9 15 | I 63%, Ag 16% |
| 38.6 | 258.9 | A | 0.355 | 0.0 | 95 1 4 | I 66% |
| 39.0 | 256.2 | A | 2.42 | 0.1 | 2 3 95 | I 60%, Ag 16% |
| 39.5 | 252.9 | A | 2.09 | 0.1 | 97 2 0 | I 63%, Cu 16% |
| 40.7 | 245.5 | A | 0.290 | 0.0 | 25 55 19 | I 61%, Cu 20% |
| 41.6 | 240.3 | A | 0.968 | 0.0 | 5 72 23 | I 61%, Cu 18% |
| 43.1 | 232.2 | A | 1.54 | 0.1 | 20 3 77 | I 65%, Cu 16% |
| 43.2 | 231.5 | A | 0.430 | 0.0 | 12 42 45 | I 62%, Cu 21% |
| 45.4 | 220.2 | A | 1.19 | 0.0 | 21 1 78 | I 68%, Cu 19% |
| 45.9 | 218.1 | A | 0.169 | 0.0 | 34 13 54 | I 66% |
| 48.2 | 207.5 | A | 1.52 | 0.1 | 61 0 39 | I 63%, Cu 20% |
| 48.5 | 206.2 | A | 0.484 | 0.0 | 58 8 33 | I 59%, Cu 23% |
| 49.3 | 202.9 | A | 1.72 | 0.1 | 5 82 13 | I 68% |
| 49.5 | 201.9 | A | 0.164 | 0.0 | 0 0 100 | I 63%, Cu 16% |
| 50.5 | 198.2 | A | 0.685 | 0.0 | 13 76 12 | I 59%, Cu 21% |
| 51.6 | 193.9 | A | 0.278 | 0.0 | 1 99 0 | I 64%, Cu 16% |
| 52.0 | 192.3 | A | 1.12 | 0.0 | 43 46 12 | I 66%, Cu 19% |
| 53.3 | 187.6 | A | 1.41 | 0.1 | 72 18 10 | I 62%, Zn 17% |
| 53.8 | 185.8 | A | 0.197 | 0.0 | 25 58 17 | I 64%, Zn 17% |
| 54.5 | 183.4 | A | 13.8 | 0.5 | 26 68 5 | I 60%, Cu 21% |
| 55.7 | 179.6 | A | 2.21 | 0.1 | 51 42 7 | I 70% |
| 55.7 | 179.5 | A | 1.59 | 0.1 | 11 58 31 | I 68%, Cu 15% |
| 56.7 | 176.2 | A | 2.91 | 0.1 | 41 16 43 | I 69%, Zn 15% |
| 58.3 | 171.5 | A | 9.72 | 0.4 | 5 16 78 | I 65%, Zn 16% |
| 58.7 | 170.3 | A | 8.27 | 0.3 | 97 0 2 | I 63%, Zn 17% |
| 59.4 | 168.4 | A | 0.0439 | 0.0 | 46 1 53 | I 66%, Zn 18% |
| 59.7 | 167.6 | A | 5.80 | 0.2 | 3 42 55 | I 63%, Zn 21% |
| 61.5 | 162.6 | A | 5.02 | 0.2 | 26 69 5 | I 66%, Zn 17% |
| 61.8 | 161.9 | A | 0.947 | 0.0 | 52 42 6 | I 70%, Zn 20% |
| 62.3 | 160.6 | A | 2.14 | 0.1 | 38 61 1 | I 70%, Zn 17% |
| 63.9 | 156.4 | A | 1.65 | 0.1 | 24 71 5 | I 59%, Cu 22%, Zn 16% |
| 64.7 | 154.5 | A | 1.66 | 0.1 | 2 63 35 | I 62%, Zn 18% |
| 69.9 | 143.0 | A | 3.68 | 0.1 | 19 38 42 | I 66%, Cu 20% |
| 70.3 | 142.3 | A | 2.40 | 0.1 | 33 57 10 | I 68%, Cu 18% |
| 79.8 | 125.3 | A | 0.0364 | 0.0 | 1 72 28 | I 93% |
| 87.0 | 115.0 | A | 0.0701 | 0.0 | 8 91 1 | I 98% |
| 90.5 | 110.5 | A | 1.37 | 0.1 | 83 13 4 | I 86% |
| 92.9 | 107.6 | A | 0.0994 | 0.0 | 61 1 38 | I 86% |
| 96.9 | 103.2 | A | 1.89 | 0.1 | 24 26 50 | I 83% |
| 98.0 | 102.0 | A | 1.56 | 0.1 | 43 7 50 | I 82% |
| 99.6 | 100.4 | A | 3.46 | 0.1 | 83 2 16 | I 82% |
| 100.9 | 99.1 | A | 0.864 | 0.0 | 60 2 38 | I 71%, Ag 18% |
| 101.5 | 98.5 | A | 6.60 | 0.3 | 6 92 2 | I 73%, Ag 16% |
| 102.4 | 97.6 | A | 3.45 | 0.1 | 79 1 21 | I 66%, Ag 24% |
| 104.4 | 95.8 | A | 19.0 | 0.7 | 31 53 16 | I 66%, Ag 22% |
| 105.4 | 94.9 | A | 15.9 | 0.6 | 71 16 13 | I 63%, Ag 32% |
| 106.6 | 93.8 | A | 1.99 | 0.1 | 13 6 81 | I 66%, Ag 26% |
| 107.2 | 93.3 | A | 44.9 | 1.8 | 1 37 62 | I 58%, Ag 34% |
| 108.3 | 92.4 | A | 29.0 | 1.1 | 76 9 14 | I 66%, Ag 28% |
| 110.0 | 90.9 | A | 24.7 | 1.0 | 92 6 2 | I 70%, Ag 23% |
| 111.2 | 89.9 | A | 11.6 | 0.5 | 44 56 0 | I 67%, Ag 26% |
| 111.8 | 89.4 | A | 47.4 | 1.9 | 41 57 2 | I 62%, Ag 27% |
| 113.5 | 88.1 | A | 10.0 | 0.4 | 70 22 8 | I 65%, Ag 26% |
| 114.0 | 87.7 | A | 9.37 | 0.4 | 18 0 82 | I 63%, Ag 22% |
| 116.2 | 86.0 | A | 22.0 | 0.9 | 34 4 63 | I 63%, Ag 31% |
| 117.5 | 85.1 | A | 21.6 | 0.8 | 0 99 1 | I 64%, Ag 27% |
| 118.3 | 84.5 | A | 33.8 | 1.3 | 0 18 82 | I 65%, Ag 18%, Cu 16% |
| 118.7 | 84.2 | A | 22.8 | 0.9 | 21 12 68 | I 61%, Ag 29% |
| 119.7 | 83.5 | A | 23.0 | 0.9 | 0 9 91 | I 72%, Ag 17% |
| 120.6 | 82.9 | A | 13.1 | 0.5 | 93 2 5 | I 62%, Ag 24% |
| 122.1 | 81.9 | A | 8.01 | 0.3 | 61 26 14 | I 71%, Cu 15% |
| 124.4 | 80.4 | A | 21.2 | 0.8 | 30 23 47 | I 61%, Cu 29% |
| 125.1 | 80.0 | A | 57.6 | 2.3 | 11 33 56 | I 58%, Cu 20%, Ag 20% |
| 126.1 | 79.3 | A | 6.03 | 0.2 | 11 40 49 | I 56%, Cu 29%; stretches Cu–I |
| 126.7 | 78.9 | A | 18.2 | 0.7 | 1 28 71 | I 59%, Cu 21%, Ag 18% |
| 128.1 | 78.1 | A | 16.9 | 0.7 | 18 11 71 | I 69%, Cu 21% |
| 129.1 | 77.5 | A | 17.2 | 0.7 | 16 41 43 | I 62%, Cu 21%, Ag 16% |
| 129.9 | 77.0 | A | 2.75 | 0.1 | 84 13 3 | I 68%, Cu 25%; stretches Cu–I |
| 130.4 | 76.7 | A | 16.7 | 0.7 | 95 1 4 | I 74%, Cu 21% |
| 131.3 | 76.1 | A | 12.6 | 0.5 | 59 0 41 | I 62%, Cu 33%; stretches Cu–I |
| 132.9 | 75.2 | A | 6.10 | 0.2 | 30 69 1 | I 56%, Cu 23%, Ag 21% |
| 133.8 | 74.7 | A | 21.6 | 0.8 | 47 36 17 | Cu 50%, I 46%; stretches Cu–I |
| 135.4 | 73.8 | A | 24.8 | 1.0 | 70 4 26 | Cu 52%, I 45%; stretches Cu–I |
| 135.9 | 73.6 | A | 18.9 | 0.7 | 4 22 73 | Cu 50%, I 47%; stretches Cu–I |
| 136.3 | 73.3 | A | 64.2 | 2.5 | 12 72 16 | Cu 53%, I 45%; stretches Cu–I |
| 137.2 | 72.9 | A | 31.3 | 1.2 | 84 6 10 | Cu 49%, I 49%; stretches Cu–I |
| 137.8 | 72.6 | A | 19.6 | 0.8 | 37 42 21 | Cu 50%, I 48%; stretches Cu–I |
| 138.1 | 72.4 | A | 3.73 | 0.1 | 53 46 0 | Cu 51%, I 48%; stretches Cu–I |
| 138.6 | 72.2 | A | 3.16 | 0.1 | 90 6 4 | I 50%, Cu 48%; stretches Cu–I |
| 139.1 | 71.9 | A | 8.48 | 0.3 | 5 87 7 | Cu 52%, I 46%; stretches Cu–I |
| 139.4 | 71.8 | A | 16.3 | 0.6 | 4 80 16 | I 50%, Cu 49%; stretches Cu–I |
| 140.3 | 71.3 | A | 12.9 | 0.5 | 78 20 2 | I 51%, Cu 47%; stretches Cu–I |
| 140.6 | 71.1 | A | 25.0 | 1.0 | 3 37 61 | Cu 51%, I 48%; stretches Cu–I |
| 141.4 | 70.7 | A | 3.87 | 0.2 | 40 57 3 | I 50%, Cu 48%; stretches Cu–I |
| 142.8 | 70.0 | A | 13.8 | 0.5 | 74 9 17 | Cu 50%, I 49%; stretches Cu–I |
| 164.5 | 60.8 | A | 206 | 8.1 | 20 0 79 | Zn 66%, I 33%; stretches Zn–I |
| 166.0 | 60.3 | A | 312 | 12.3 | 13 47 40 | Zn 62%, I 33%; stretches Zn–I |
| 166.5 | 60.0 | A | 308 | 12.1 | 76 12 12 | Zn 62%, I 34%; stretches Zn–I |
| 168.6 | 59.3 | A | 52.9 | 2.1 | 45 52 2 | Zn 58%, I 32%; stretches Zn–I |
| 169.4 | 59.0 | A | 32.1 | 1.3 | 27 53 20 | Zn 39%, Na 31%, I 29%; stretches Zn–I |
| 170.1 | 58.8 | A | 12.7 | 0.5 | 35 54 11 | Zn 62%, I 32%; stretches Zn–I |
| 170.6 | 58.6 | A | 2.68 | 0.1 | 36 64 0 | Zn 47%, I 29%, Na 24%; stretches Zn–I |
| 171.8 | 58.2 | A | 41.3 | 1.6 | 77 11 11 | Zn 46%, I 28%, Na 25%; stretches Zn–I |
| 172.4 | 58.0 | A | 30.2 | 1.2 | 30 64 6 | Zn 53%, I 29%, Na 17%; stretches Zn–I |
| 173.0 | 57.8 | A | 20.1 | 0.8 | 21 11 67 | Zn 64%, I 32%; stretches Zn–I |
| 173.8 | 57.5 | A | 39.5 | 1.6 | 0 1 99 | Zn 60%, I 33%; stretches Zn–I |
| 175.7 | 56.9 | A | 50.1 | 2.0 | 4 20 77 | Zn 60%, I 31%; stretches Zn–I |
| 176.7 | 56.6 | A | 25.9 | 1.0 | 23 2 75 | Zn 56%, I 28%, Na 15%; stretches Zn–I |
| 177.1 | 56.4 | A | 10.2 | 0.4 | 38 60 2 | Zn 65%, I 31%; stretches Zn–I |
| 179.9 | 55.6 | A | 239 | 9.4 | 32 60 8 | Zn 66%, I 32%; stretches Zn–I |
| 181.9 | 55.0 | A | 63.3 | 2.5 | 19 48 34 | Zn 66%, I 31%; stretches Zn–I |
| 183.6 | 54.5 | A | 14.5 | 0.6 | 9 5 86 | Zn 68%, I 30%; stretches Zn–I |
| 184.4 | 54.2 | A | 73.2 | 2.9 | 34 44 22 | Zn 65%, I 29%; stretches Zn–I |
| 185.2 | 54.0 | A | 38.8 | 1.5 | 19 35 46 | Zn 61%, I 29%; stretches Zn–I |
| 186.2 | 53.7 | A | 22.7 | 0.9 | 20 80 0 | Zn 66%, I 30%; stretches Zn–I |
| 190.1 | 52.6 | A | 39.6 | 1.6 | 7 38 54 | Na 71% |

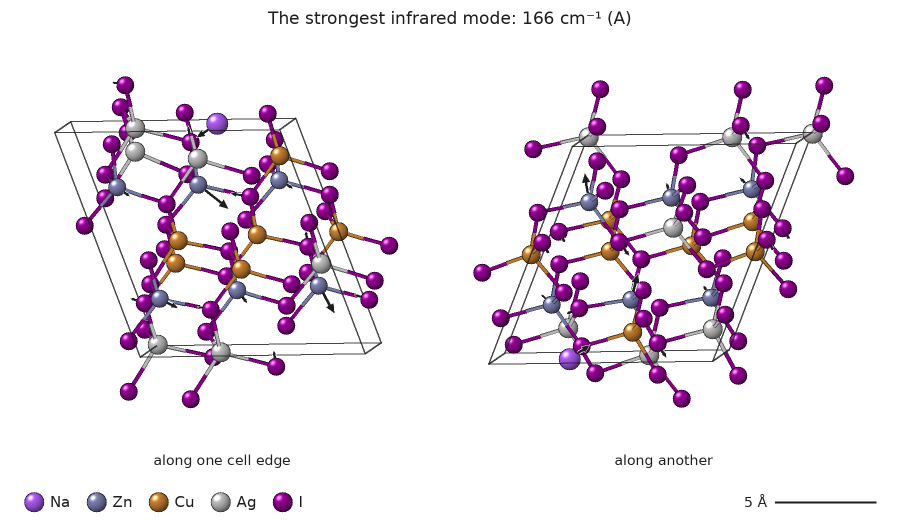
The strongest infrared mode of ordering F2-51 (P1), at 166 cm⁻¹ (A). Its kinetic energy and motion: Zn 62%, I 33%; stretches Zn–I. The arrows give the atoms' displacements, much enlarged and seen along two edges of the cell. Those under 15% of the largest are left out.

#### The spectrum

A line's oscillator tensor is S(αβ) = 4π(e²/4πε₀) p(α) p(β)/V, with e²/4πε₀ = 14.400 eV Å and V = 1370.39 Å³, times 521.47² to put it in cm⁻². With ε∞, from the permittivity's run, in the last row:

| cm⁻¹ | S xx | yy | zz | yz | xz | xy |
| --- | --- | --- | --- | --- | --- | --- |
| 23.7 | 3 | 4 | 0 | -1 | 1 | -3 |
| 24.3 | 6 | 13 | 0 | 0 | 0 | -9 |
| 25.5 | 2 | 3 | 2 | -2 | -2 | 2 |
| 26.4 | 1 | 1 | 1 | -1 | -1 | 1 |
| 27.3 | 0 | 7 | 5 | 6 | 0 | 0 |
| 28.1 | 0 | 8 | 0 | 1 | 0 | 0 |
| 28.6 | 0 | 1 | 17 | 3 | 1 | 0 |
| 29.3 | 0 | 0 | 3 | 1 | 1 | 0 |
| 29.5 | 3 | 6 | 2 | 4 | 2 | 4 |
| 29.9 | 3 | 1 | 0 | 0 | -1 | -2 |
| 31.0 | 7 | 5 | 1 | 2 | 2 | 6 |
| 31.7 | 1 | 0 | 8 | -2 | -3 | 1 |
| 32.6 | 6 | 18 | 0 | 0 | 0 | -10 |
| 33.4 | 8 | 5 | 0 | 0 | -1 | -6 |
| 34.9 | 21 | 37 | 8 | -17 | -13 | 28 |
| 35.6 | 6 | 2 | 13 | 5 | 8 | 3 |
| 37.3 | 15 | 16 | 9 | -12 | 11 | -15 |
| 38.3 | 13 | 1 | 3 | 2 | -6 | -4 |
| 38.6 | 12 | 0 | 0 | 0 | 2 | 2 |
| 39.0 | 2 | 3 | 84 | 16 | -11 | -2 |
| 39.5 | 75 | 2 | 0 | 0 | -3 | -12 |
| 40.7 | 3 | 6 | 2 | -4 | -2 | 4 |
| 41.6 | 2 | 26 | 8 | -15 | 4 | -6 |
| 43.1 | 12 | 2 | 43 | 9 | 22 | 4 |
| 43.2 | 2 | 7 | 7 | 7 | -4 | -4 |
| 45.4 | 9 | 1 | 34 | 4 | 18 | 2 |
| 45.9 | 2 | 1 | 3 | 2 | 3 | 1 |
| 48.2 | 34 | 0 | 22 | 2 | -27 | -3 |
| 48.5 | 10 | 1 | 6 | 3 | 8 | 4 |
| 49.3 | 3 | 52 | 8 | 21 | 5 | 13 |
| 49.5 | 0 | 0 | 6 | 0 | 0 | 0 |
| 50.5 | 3 | 19 | 3 | 7 | 3 | 8 |
| 51.6 | 0 | 10 | 0 | 1 | 0 | 1 |
| 52.0 | 18 | 19 | 5 | 10 | -9 | -18 |
| 53.3 | 37 | 9 | 5 | 7 | -14 | -19 |
| 53.8 | 2 | 4 | 1 | -2 | 1 | -3 |
| 54.5 | 134 | 346 | 28 | 98 | 61 | 215 |
| 55.7 | 42 | 34 | 6 | -14 | -16 | 38 |
| 55.7 | 6 | 34 | 18 | -25 | 11 | -15 |
| 56.7 | 44 | 17 | 46 | 28 | 45 | 28 |
| 58.3 | 19 | 59 | 280 | 128 | 73 | 34 |
| 58.7 | 296 | 1 | 7 | 3 | 46 | 18 |
| 59.4 | 1 | 0 | 1 | 0 | 1 | 0 |
| 59.7 | 6 | 90 | 117 | -103 | -27 | 24 |
| 61.5 | 48 | 127 | 10 | 35 | -22 | -78 |
| 61.8 | 18 | 15 | 2 | 5 | 6 | 16 |
| 62.3 | 30 | 48 | 1 | 6 | 5 | 38 |
| 63.9 | 15 | 43 | 3 | -11 | -7 | 25 |
| 64.7 | 1 | 39 | 21 | 29 | 5 | 6 |
| 69.9 | 26 | 52 | 57 | 54 | 39 | 37 |
| 70.3 | 29 | 50 | 9 | 21 | 16 | 38 |
| 79.8 | 0 | 1 | 0 | 1 | 0 | 0 |
| 87.0 | 0 | 2 | 0 | 0 | 0 | 1 |
| 90.5 | 42 | 6 | 2 | 4 | -9 | -16 |
| 92.9 | 2 | 0 | 1 | 0 | -2 | 0 |
| 96.9 | 17 | 18 | 35 | -25 | -24 | 17 |
| 98.0 | 25 | 4 | 29 | -11 | -27 | 10 |
| 99.6 | 106 | 2 | 20 | 6 | -46 | -14 |
| 100.9 | 19 | 1 | 12 | 3 | 15 | 3 |
| 101.5 | 14 | 224 | 6 | 35 | -9 | -56 |
| 102.4 | 100 | 1 | 27 | -4 | -52 | 8 |
| 104.4 | 217 | 370 | 113 | 204 | -157 | -283 |
| 105.4 | 414 | 96 | 75 | 84 | 176 | 199 |
| 106.6 | 10 | 4 | 59 | -16 | -24 | 7 |
| 107.2 | 14 | 611 | 1028 | -793 | 122 | -94 |
| 108.3 | 816 | 99 | 154 | -124 | -354 | 285 |
| 110.0 | 840 | 51 | 19 | 31 | -128 | -207 |
| 111.2 | 188 | 239 | 2 | 22 | 19 | 212 |
| 111.8 | 718 | 1000 | 27 | 165 | -140 | -848 |
| 113.5 | 258 | 80 | 30 | -49 | 88 | -144 |
| 114.0 | 61 | 1 | 283 | 12 | -132 | -6 |
| 116.2 | 272 | 31 | 508 | -126 | 372 | -92 |
| 117.5 | 0 | 789 | 6 | 68 | 0 | -2 |
| 118.3 | 0 | 222 | 1023 | -476 | 7 | -3 |
| 118.7 | 175 | 97 | 567 | 234 | -315 | -130 |
| 119.7 | 1 | 77 | 768 | 244 | -27 | -8 |
| 120.6 | 451 | 9 | 23 | 14 | -102 | -63 |
| 122.1 | 179 | 76 | 40 | -55 | -84 | 117 |
| 124.4 | 233 | 180 | 368 | -257 | 293 | -205 |
| 125.1 | 238 | 693 | 1192 | -909 | -532 | 406 |
| 126.1 | 24 | 88 | 110 | 98 | 52 | 46 |
| 126.7 | 5 | 186 | 478 | 298 | 49 | 30 |
| 128.1 | 110 | 68 | 443 | 174 | 221 | 87 |
| 129.1 | 102 | 262 | 271 | 266 | -166 | -163 |
| 129.9 | 85 | 13 | 3 | 7 | 17 | 33 |
| 130.4 | 583 | 9 | 22 | 14 | 113 | 71 |
| 131.3 | 273 | 1 | 190 | -11 | -228 | 14 |
| 132.9 | 67 | 155 | 3 | -20 | 13 | -102 |
| 133.8 | 370 | 287 | 137 | -199 | 225 | -326 |
| 135.4 | 643 | 36 | 233 | 92 | 387 | 152 |
| 135.9 | 29 | 156 | 513 | 283 | -121 | -67 |
| 136.3 | 285 | 1709 | 370 | 796 | 325 | 697 |
| 137.2 | 966 | 72 | 115 | -91 | 333 | -263 |
| 137.8 | 266 | 302 | 153 | 215 | -202 | -284 |
| 138.1 | 73 | 64 | 0 | -5 | 6 | -68 |
| 138.6 | 105 | 8 | 4 | -6 | 21 | -28 |
| 139.1 | 17 | 273 | 22 | 78 | -19 | -68 |
| 139.4 | 24 | 483 | 93 | -212 | -47 | 108 |
| 140.3 | 370 | 96 | 9 | -30 | 59 | -188 |
| 140.6 | 25 | 337 | 559 | -434 | -119 | 93 |
| 141.4 | 58 | 81 | 4 | 19 | 16 | 68 |
| 142.8 | 376 | 46 | 86 | -63 | -180 | 131 |
| 164.5 | 1552 | 22 | 6006 | -366 | -3053 | 186 |
| 166.0 | 1506 | 5427 | 4562 | -4976 | 2621 | -2859 |
| 166.5 | 8602 | 1385 | 1357 | 1371 | -3417 | -3452 |
| 168.6 | 884 | 1023 | 43 | -210 | 195 | -951 |
| 169.4 | 322 | 629 | 231 | -381 | 273 | -450 |
| 170.1 | 162 | 252 | 53 | -115 | 92 | -202 |
| 170.6 | 35 | 63 | 0 | 2 | -2 | -47 |
| 171.8 | 1172 | 174 | 174 | -174 | -451 | 451 |
| 172.4 | 339 | 709 | 65 | -215 | -149 | 490 |
| 173.0 | 159 | 85 | 497 | 205 | 281 | 116 |
| 173.8 | 0 | 16 | 1438 | -154 | -4 | 0 |
| 175.7 | 66 | 367 | 1413 | 720 | -306 | -156 |
| 176.7 | 223 | 20 | 710 | -119 | 398 | -67 |
| 177.1 | 143 | 225 | 8 | 42 | 34 | 180 |
| 179.9 | 2777 | 5309 | 702 | 1931 | 1396 | 3840 |
| 181.9 | 437 | 1109 | 786 | 934 | 586 | 696 |
| 183.6 | 49 | 27 | 456 | 111 | 150 | 37 |
| 184.4 | 919 | 1176 | 603 | 842 | 744 | 1040 |
| 185.2 | 268 | 499 | 663 | 575 | 422 | 366 |
| 186.2 | 164 | 670 | 1 | -29 | -14 | 332 |
| 190.1 | 107 | 559 | 792 | -665 | -291 | 244 |
| ε∞ | 4.731 | 4.735 | 4.739 | 0.003 | 0.005 | -0.013 |

Each line is a damped oscillator, which adds S/(ω₀² − ω² − iγω) to ε∞. A harmonic calculation gives no γ, so for drawing and tabulating the curves it is set to 3 cm⁻¹ plus 2% of ω₀, which is a setting and not a result. The peaks' heights rest on that, and their areas don't. With the complex index N = √ε, the reflectivity at normal incidence is |(N − 1)/(N + 1)|² and the absorption coefficient is 4πω Im N, with ω in cm⁻¹. Where a line is strong enough for its longitudinal frequency to lie well above it compared with the damping, the real part of the permittivity along its polarisation is negative over much of the range between the two, so light of that polarisation is strongly reflected there (a reststrahlen band), with a peak reflectivity that depends on the assumed damping. The permittivity has off-diagonal entries, which mix the polarisations, so these curves from its diagonal are approximate.

| cm⁻¹ | ε xx (real, imaginary) | ε yy (real, imaginary) | ε zz (real, imaginary) | Reflectivity along x, y, z (%) | Mean absorption (cm⁻¹) |
| --- | --- | --- | --- | --- | --- |
| 4 | 6.53, 0.01 | 6.52, 0.01 | 6.51, 0.00 | 19.1 19.1 19.1 | 0.0510 |
| 8 | 6.54, 0.01 | 6.54, 0.01 | 6.53, 0.01 | 19.2 19.2 19.1 | 0.216 |
| 12 | 6.57, 0.02 | 6.57, 0.02 | 6.55, 0.02 | 19.2 19.2 19.2 | 0.538 |
| 16 | 6.61, 0.03 | 6.62, 0.04 | 6.59, 0.03 | 19.4 19.4 19.3 | 1.16 |
| 20 | 6.68, 0.05 | 6.72, 0.08 | 6.65, 0.04 | 19.5 19.6 19.5 | 2.76 |
| 24 | 6.73, 0.17 | 6.78, 0.31 | 6.76, 0.10 | 19.7 19.8 19.8 | 11.1 |
| 28 | 6.80, 0.16 | 6.70, 0.34 | 6.79, 0.32 | 19.9 19.6 19.9 | 18.4 |
| 32 | 6.89, 0.32 | 6.75, 0.41 | 6.74, 0.27 | 20.1 19.8 19.7 | 25.8 |
| 36 | 6.88, 0.52 | 6.54, 0.46 | 6.90, 0.46 | 20.2 19.2 20.2 | 41.8 |
| 40 | 6.46, 0.78 | 6.67, 0.36 | 6.53, 0.73 | 19.2 19.6 19.3 | 61.3 |
| 44 | 6.60, 0.38 | 6.75, 0.32 | 6.48, 0.61 | 19.4 19.8 19.1 | 47.0 |
| 48 | 6.85, 0.53 | 7.19, 0.55 | 6.55, 0.48 | 20.1 21.0 19.3 | 59.9 |
| 52 | 7.15, 0.80 | 7.37, 1.18 | 6.80, 0.46 | 21.0 21.7 19.9 | 98.7 |
| 56 | 6.69, 1.46 | 5.96, 1.80 | 7.06, 1.12 | 20.3 18.8 20.9 | 201 |
| 60 | 5.59, 1.42 | 5.92, 1.36 | 5.61, 1.38 | 17.4 18.2 17.3 | 217 |
| 64 | 5.63, 0.55 | 5.48, 0.91 | 5.84, 0.44 | 16.7 16.5 17.3 | 107 |
| 68 | 6.05, 0.30 | 5.81, 0.47 | 6.16, 0.31 | 17.8 17.2 18.2 | 62.8 |
| 72 | 6.14, 0.25 | 5.81, 0.35 | 6.19, 0.24 | 18.1 17.2 18.2 | 51.3 |
| 76 | 6.39, 0.15 | 6.10, 0.17 | 6.42, 0.14 | 18.8 18.0 18.8 | 29.4 |
| 80 | 6.62, 0.15 | 6.34, 0.15 | 6.62, 0.13 | 19.4 18.6 19.4 | 27.8 |
| 84 | 6.85, 0.17 | 6.57, 0.15 | 6.83, 0.14 | 20.0 19.3 19.9 | 31.7 |
| 88 | 7.13, 0.25 | 6.81, 0.19 | 7.06, 0.18 | 20.7 19.9 20.5 | 42.8 |
| 92 | 7.38, 0.36 | 7.11, 0.26 | 7.36, 0.25 | 21.4 20.7 21.3 | 61.9 |
| 96 | 7.87, 0.55 | 7.53, 0.43 | 7.74, 0.44 | 22.6 21.7 22.2 | 102 |
| 100 | 8.35, 1.11 | 8.07, 0.96 | 8.15, 0.72 | 23.9 23.2 23.3 | 204 |
| 104 | 8.77, 2.24 | 8.12, 1.98 | 8.79, 1.60 | 25.5 24.0 25.1 | 431 |
| 108 | 8.10, 3.86 | 7.37, 2.64 | 7.48, 2.80 | 26.1 23.1 23.5 | 743 |
| 112 | 5.61, 3.88 | 6.49, 3.20 | 8.01, 1.98 | 22.1 22.2 23.7 | 815 |
| 116 | 5.50, 2.23 | 6.45, 2.47 | 8.55, 3.60 | 18.4 20.9 26.5 | 752 |
| 120 | 6.05, 2.12 | 5.76, 2.19 | 6.05, 4.54 | 19.5 18.9 24.3 | 877 |
| 124 | 6.16, 2.02 | 6.39, 2.36 | 6.20, 4.10 | 19.6 20.6 23.5 | 855 |
| 128 | 6.67, 2.17 | 5.91, 2.15 | 4.48, 3.54 | 21.0 19.2 19.6 | 876 |
| 132 | 6.45, 2.92 | 6.71, 2.25 | 4.92, 2.28 | 21.7 21.2 17.1 | 825 |
| 136 | 5.75, 3.85 | 6.12, 4.15 | 5.06, 2.78 | 22.3 23.5 18.5 | 1230 |
| 140 | 4.29, 2.74 | 3.91, 3.17 | 4.60, 2.08 | 16.9 17.6 15.9 | 1088 |
| 144 | 4.56, 1.52 | 4.16, 1.34 | 4.92, 1.15 | 14.6 13.1 15.1 | 563 |
| 148 | 5.55, 0.91 | 5.18, 0.79 | 5.89, 0.83 | 16.7 15.5 17.6 | 333 |
| 152 | 6.61, 0.93 | 6.09, 0.76 | 6.93, 0.95 | 19.6 18.2 20.5 | 328 |
| 156 | 7.88, 1.37 | 7.11, 1.03 | 8.26, 1.53 | 23.0 21.0 23.9 | 458 |
| 160 | 9.73, 2.85 | 8.50, 1.98 | 10.22, 3.51 | 27.7 24.7 29.1 | 892 |
| 164 | 10.66, 8.39 | 9.54, 5.62 | 9.10, 10.22 | 35.3 30.6 37.0 | 2469 |
| 168 | 1.56, 10.46 | 4.04, 7.25 | 0.96, 7.92 | 40.3 30.4 36.0 | 3840 |
| 172 | 0.24, 5.38 | 3.30, 4.46 | 2.03, 4.95 | 31.1 21.8 24.6 | 2848 |
| 176 | 1.50, 3.50 | 4.54, 4.23 | 1.26, 4.66 | 19.2 21.7 25.1 | 2449 |
| 180 | 1.39, 4.10 | 3.01, 6.67 | 1.28, 3.35 | 22.3 29.3 19.1 | 2830 |
| 184 | 0.53, 2.84 | 0.46, 4.66 | 1.04, 2.96 | 19.6 27.8 17.8 | 2747 |
| 188 | 0.68, 1.44 | 0.16, 2.53 | 0.98, 1.82 | 9.8 20.7 10.8 | 1971 |
| 192 | 1.38, 0.73 | 0.77, 1.30 | 1.21, 1.12 | 2.7 8.0 5.1 | 1107 |
| 196 | 1.95, 0.43 | 1.52, 0.65 | 1.76, 0.55 | 3.2 2.6 2.9 | 505 |
| 200 | 2.35, 0.29 | 2.07, 0.40 | 2.23, 0.34 | 4.6 3.6 4.2 | 290 |
| 204 | 2.65, 0.21 | 2.46, 0.28 | 2.57, 0.24 | 5.8 5.0 5.5 | 196 |
| 208 | 2.88, 0.17 | 2.74, 0.21 | 2.82, 0.18 | 6.7 6.2 6.5 | 144 |
| 212 | 3.07, 0.13 | 2.96, 0.16 | 3.02, 0.14 | 7.5 7.1 7.3 | 112 |
| 216 | 3.22, 0.11 | 3.14, 0.13 | 3.18, 0.12 | 8.1 7.8 7.9 | 90.7 |
| 220 | 3.35, 0.09 | 3.28, 0.11 | 3.31, 0.10 | 8.6 8.4 8.5 | 75.4 |
| 224 | 3.46, 0.08 | 3.41, 0.09 | 3.43, 0.08 | 9.0 8.8 8.9 | 64.0 |
| 228 | 3.55, 0.07 | 3.51, 0.08 | 3.52, 0.07 | 9.4 9.2 9.3 | 55.2 |

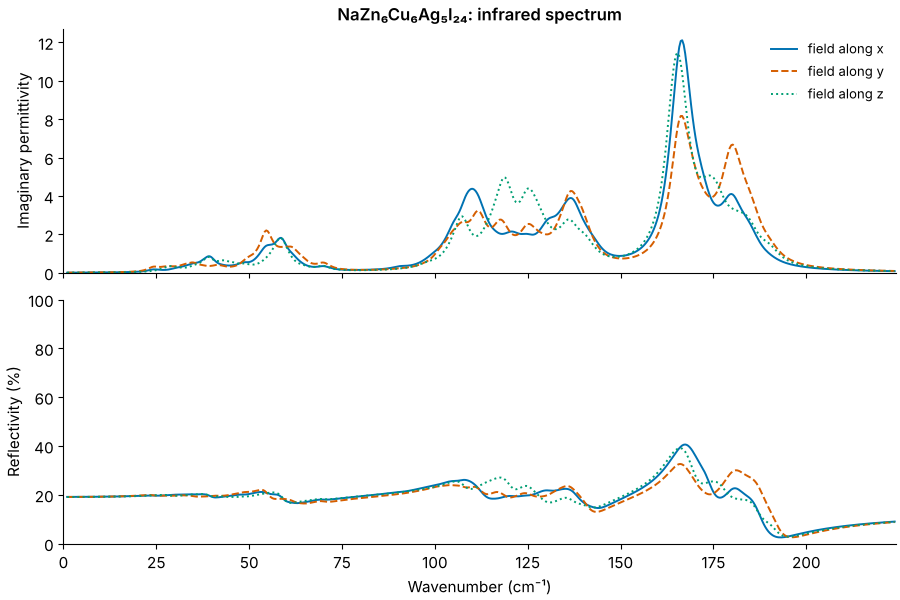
The imaginary permittivity (top) and the reflectivity at normal incidence (bottom) of ordering F2-51 (P1), for light polarised along each Cartesian axis. Each line has an assumed width of 3 cm⁻¹ plus 2% of its frequency.

Without damping, the widest bands of negative permittivity are 167–171 cm⁻¹ along x; 185–189 cm⁻¹ along y; 166–169 cm⁻¹ along z.

#### Error bars

The whole strength is 2541 ± 285 km/mol per formula unit. Worked out again, it changes by 284.6 with the Born charges raised by the program's estimate of their error.

The error bars are numerical, and rounded up. They leave out the functional's own error, which is usually the larger, and all effects of temperature.

### Ordering F2-199 (P1)

#### The lines

A vibration absorbs infrared light if it moves charge. Its dipole p is the sum over the atoms of the Born charge times the mass-weighted eigenvector over the root of the mass. The modes are from r²SCAN+rVV10 and the Born charges from r²SCAN, both in our DFT code. A line's strength, averaged over directions, is 974.88 |p|² in km/mol of cells, with p in e/√amu. For the strongest, at 165 cm⁻¹ (A), that is 974.88 × 0.31474 = 306.8 km/mol, and the cell holds one formula unit.

| cm⁻¹ | µm | Symmetry | Strength (km/mol per formula unit) | Share of all (%) | Share along x, y, z (%) | Kinetic energy and motion |
| --- | --- | --- | --- | --- | --- | --- |
| 23.1 | 432.2 | A | 0.150 | 0.0 | 30 28 42 | I 57%, Ag 37% |
| 24.8 | 402.6 | A | 0.233 | 0.0 | 52 13 34 | I 56%, Ag 40% |
| 25.5 | 392.3 | A | 0.0954 | 0.0 | 1 0 99 | I 55%, Ag 34% |
| 26.9 | 372.2 | A | 0.584 | 0.0 | 55 40 5 | I 49%, Ag 44% |
| 27.5 | 363.2 | A | 0.149 | 0.0 | 20 45 35 | I 51%, Ag 40% |
| 27.6 | 361.8 | A | 0.0641 | 0.0 | 8 4 88 | I 64%, Ag 23% |
| 28.1 | 356.4 | A | 0.565 | 0.0 | 63 18 20 | I 53%, Ag 38% |
| 28.8 | 346.6 | A | 0.0986 | 0.0 | 0 100 0 | I 55%, Ag 35% |
| 29.7 | 336.4 | A | 0.370 | 0.0 | 18 10 72 | I 56%, Ag 30% |
| 30.9 | 324.1 | A | 0.488 | 0.0 | 100 0 0 | I 55%, Ag 33% |
| 31.1 | 321.9 | A | 1.37 | 0.1 | 0 41 59 | I 53%, Ag 35% |
| 32.0 | 312.8 | A | 0.427 | 0.0 | 47 47 6 | I 58%, Ag 29% |
| 33.1 | 301.7 | A | 0.446 | 0.0 | 0 97 3 | I 54%, Ag 30% |
| 33.4 | 299.1 | A | 0.945 | 0.0 | 21 67 12 | I 59%, Ag 25% |
| 34.7 | 287.8 | A | 0.166 | 0.0 | 58 9 33 | I 59%, Ag 22% |
| 36.3 | 275.7 | A | 0.0855 | 0.0 | 1 11 88 | I 61%, Ag 22% |
| 36.6 | 273.2 | A | 1.98 | 0.1 | 0 28 72 | I 55%, Ag 30% |
| 37.4 | 267.6 | A | 0.0215 | 0.0 | 14 85 1 | I 64% |
| 37.7 | 265.5 | A | 0.382 | 0.0 | 5 11 85 | I 68% |
| 38.6 | 259.1 | A | 1.17 | 0.0 | 48 52 0 | I 55%, Ag 28% |
| 40.8 | 245.0 | A | 0.594 | 0.0 | 36 38 26 | I 60%, Ag 19% |
| 41.8 | 239.0 | A | 0.326 | 0.0 | 7 8 85 | I 62%, Ag 17% |
| 42.5 | 235.4 | A | 0.200 | 0.0 | 3 96 1 | I 66% |
| 43.4 | 230.5 | A | 1.71 | 0.1 | 87 13 0 | I 66%, Cu 17% |
| 44.3 | 225.5 | A | 2.08 | 0.1 | 22 11 67 | I 67%, Cu 22% |
| 44.7 | 223.7 | A | 0.268 | 0.0 | 25 62 13 | I 63%, Cu 20% |
| 45.2 | 221.4 | A | 1.08 | 0.0 | 49 2 50 | I 67%, Cu 19% |
| 45.6 | 219.3 | A | 0.414 | 0.0 | 91 8 0 | I 65%, Cu 24% |
| 47.8 | 209.2 | A | 2.56 | 0.1 | 10 49 40 | I 67% |
| 48.5 | 206.3 | A | 2.51 | 0.1 | 30 30 40 | I 62%, Cu 17% |
| 50.6 | 197.7 | A | 2.16 | 0.1 | 92 7 1 | I 65%, Cu 15% |
| 51.0 | 196.0 | A | 1.81 | 0.1 | 16 80 4 | I 61%, Zn 20% |
| 51.9 | 192.8 | A | 1.05 | 0.0 | 76 9 15 | I 63%, Cu 16% |
| 52.6 | 190.2 | A | 1.78 | 0.1 | 17 66 17 | I 66%, Cu 24% |
| 53.1 | 188.4 | A | 3.13 | 0.1 | 1 13 86 | I 63%, Cu 16% |
| 53.7 | 186.2 | A | 2.76 | 0.1 | 6 90 3 | I 65%, Cu 17% |
| 54.5 | 183.4 | A | 1.61 | 0.1 | 16 33 51 | I 61%, Cu 20% |
| 55.8 | 179.2 | A | 2.41 | 0.1 | 1 77 22 | I 70% |
| 55.9 | 178.9 | A | 1.70 | 0.1 | 28 25 47 | I 62%, Cu 17% |
| 56.2 | 177.9 | A | 3.29 | 0.1 | 16 77 7 | I 67% |
| 57.5 | 173.9 | A | 2.06 | 0.1 | 24 3 73 | I 66%, Cu 15% |
| 58.6 | 170.5 | A | 4.00 | 0.2 | 47 50 3 | I 70%, Zn 15% |
| 59.4 | 168.3 | A | 6.34 | 0.2 | 14 7 79 | I 63%, Zn 17%, Cu 17% |
| 59.9 | 166.8 | A | 10.4 | 0.4 | 69 10 21 | I 62%, Zn 18% |
| 61.4 | 162.9 | A | 4.63 | 0.2 | 27 70 2 | I 68%, Zn 15% |
| 61.6 | 162.3 | A | 2.67 | 0.1 | 5 94 1 | I 63%, Zn 17%, Cu 16% |
| 63.3 | 158.0 | A | 0.965 | 0.0 | 0 3 96 | I 65%, Zn 20% |
| 64.0 | 156.3 | A | 4.75 | 0.2 | 88 12 0 | I 62%, Zn 21% |
| 65.3 | 153.1 | A | 3.55 | 0.1 | 1 99 0 | I 66%, Zn 18% |
| 68.3 | 146.5 | A | 4.19 | 0.2 | 15 63 23 | I 65%, Cu 20% |
| 71.9 | 139.0 | A | 0.754 | 0.0 | 24 0 75 | I 69%, Cu 16% |
| 80.9 | 123.6 | A | 0.0768 | 0.0 | 88 0 12 | I 93% |
| 86.5 | 115.6 | A | 0.0326 | 0.0 | 41 1 58 | I 98% |
| 90.8 | 110.1 | A | 0.102 | 0.0 | 62 17 20 | I 87% |
| 93.2 | 107.3 | A | 0.348 | 0.0 | 2 3 95 | I 83% |
| 96.8 | 103.3 | A | 3.30 | 0.1 | 40 8 52 | I 83% |
| 97.5 | 102.6 | A | 1.28 | 0.1 | 43 22 36 | I 84% |
| 99.1 | 101.0 | A | 6.28 | 0.2 | 65 0 35 | I 78% |
| 100.4 | 99.6 | A | 3.78 | 0.1 | 10 21 69 | I 73%, Ag 18% |
| 101.6 | 98.4 | A | 1.20 | 0.0 | 94 1 5 | I 76% |
| 103.4 | 96.7 | A | 7.71 | 0.3 | 24 50 26 | I 75% |
| 104.6 | 95.6 | A | 30.5 | 1.2 | 37 27 35 | I 58%, Ag 34% |
| 105.0 | 95.2 | A | 7.15 | 0.3 | 48 33 20 | I 63%, Ag 26% |
| 107.0 | 93.5 | A | 19.3 | 0.8 | 29 0 71 | I 65%, Ag 30% |
| 109.0 | 91.7 | A | 9.91 | 0.4 | 90 8 2 | I 68%, Ag 24% |
| 109.8 | 91.1 | A | 21.7 | 0.9 | 1 6 93 | I 68%, Ag 20% |
| 110.5 | 90.5 | A | 11.8 | 0.5 | 64 1 35 | I 60%, Ag 34% |
| 111.1 | 90.0 | A | 25.0 | 1.0 | 56 15 29 | I 62%, Ag 29% |
| 112.0 | 89.3 | A | 33.2 | 1.3 | 62 32 6 | I 63%, Ag 26% |
| 114.5 | 87.3 | A | 13.0 | 0.5 | 4 16 79 | I 68%, Ag 22% |
| 114.8 | 87.1 | A | 46.9 | 1.8 | 0 88 12 | I 57%, Ag 33% |
| 116.5 | 85.8 | A | 28.7 | 1.1 | 56 26 17 | I 64%, Ag 24% |
| 116.7 | 85.7 | A | 25.0 | 1.0 | 21 17 63 | I 64%, Ag 26% |
| 117.7 | 85.0 | A | 25.5 | 1.0 | 0 1 99 | I 61%, Ag 29% |
| 119.3 | 83.8 | A | 8.61 | 0.3 | 18 0 81 | I 79% |
| 120.7 | 82.8 | A | 5.49 | 0.2 | 46 41 13 | I 71%, Ag 17% |
| 121.7 | 82.1 | A | 43.9 | 1.7 | 72 26 2 | I 58%, Cu 25%, Ag 17% |
| 123.0 | 81.3 | A | 1.51 | 0.1 | 6 50 43 | I 67%, Ag 22% |
| 125.0 | 80.0 | A | 31.4 | 1.2 | 9 90 2 | I 59%, Cu 21%, Ag 19% |
| 125.8 | 79.5 | A | 37.3 | 1.5 | 35 52 14 | I 58%, Ag 24%, Cu 17% |
| 126.4 | 79.1 | A | 13.1 | 0.5 | 11 24 65 | I 57%, Cu 26%, Ag 16% |
| 127.3 | 78.6 | A | 11.0 | 0.4 | 88 4 8 | I 57%, Cu 23%, Ag 20% |
| 127.8 | 78.2 | A | 17.7 | 0.7 | 82 2 16 | I 62%, Cu 19%, Ag 19% |
| 128.5 | 77.8 | A | 18.8 | 0.7 | 16 60 23 | I 48%, Cu 39%; stretches Cu–I |
| 129.8 | 77.1 | A | 3.19 | 0.1 | 2 40 58 | I 92% |
| 130.5 | 76.6 | A | 30.3 | 1.2 | 16 6 78 | I 53%, Cu 38%; stretches Cu–I |
| 131.1 | 76.3 | A | 13.6 | 0.5 | 15 81 3 | I 54%, Cu 38%; stretches Cu–I |
| 131.6 | 76.0 | A | 18.5 | 0.7 | 40 2 58 | I 54%, Cu 40%; stretches Cu–I |
| 133.2 | 75.1 | A | 23.3 | 0.9 | 0 85 15 | I 57%, Cu 40%; stretches Cu–I |
| 133.3 | 75.0 | A | 37.0 | 1.5 | 63 19 19 | I 53%, Cu 42%; stretches Cu–I |
| 134.3 | 74.5 | A | 21.5 | 0.8 | 7 93 0 | I 51%, Cu 47%; stretches Cu–I |
| 134.5 | 74.4 | A | 17.3 | 0.7 | 26 14 60 | Cu 51%, I 48%; stretches Cu–I |
| 136.0 | 73.5 | A | 2.40 | 0.1 | 9 9 82 | I 53%, Cu 45%; stretches Cu–I |
| 136.5 | 73.3 | A | 31.9 | 1.3 | 13 29 57 | I 49%, Cu 48%; stretches Cu–I |
| 136.9 | 73.0 | A | 1.67 | 0.1 | 72 15 13 | Cu 50%, I 49%; stretches Cu–I |
| 137.4 | 72.8 | A | 8.88 | 0.3 | 24 56 20 | Cu 49%, I 48%; stretches Cu–I |
| 138.4 | 72.3 | A | 5.34 | 0.2 | 56 0 44 | I 51%, Cu 47%; stretches Cu–I |
| 138.7 | 72.1 | A | 11.2 | 0.4 | 36 10 55 | I 52%, Cu 46%; stretches Cu–I |
| 139.2 | 71.8 | A | 15.7 | 0.6 | 0 49 51 | I 51%, Cu 47%; stretches Cu–I |
| 140.2 | 71.3 | A | 11.4 | 0.5 | 22 48 29 | I 50%, Cu 49%; stretches Cu–I |
| 141.3 | 70.8 | A | 31.7 | 1.2 | 85 3 12 | Cu 52%, I 47%; stretches Cu–I |
| 143.5 | 69.7 | A | 18.9 | 0.7 | 19 11 70 | Cu 54%, I 45%; stretches Cu–I |
| 163.0 | 61.3 | A | 149 | 5.9 | 4 11 85 | Zn 65%, I 34%; stretches Zn–I |
| 164.5 | 60.8 | A | 307 | 12.1 | 73 15 13 | Zn 63%, I 34%; stretches Zn–I |
| 165.5 | 60.4 | A | 261 | 10.3 | 18 48 35 | Zn 66%, I 33%; stretches Zn–I |
| 167.9 | 59.6 | A | 55.8 | 2.2 | 14 0 86 | Zn 65%, I 34%; stretches Zn–I |
| 169.6 | 59.0 | A | 13.1 | 0.5 | 2 50 48 | Zn 40%, Na 31%, I 29%; stretches Zn–I |
| 170.5 | 58.6 | A | 71.1 | 2.8 | 1 60 39 | Zn 62%, I 32%; stretches Zn–I |
| 171.3 | 58.4 | A | 29.8 | 1.2 | 11 36 53 | Zn 64%, I 34%; stretches Zn–I |
| 171.7 | 58.2 | A | 79.5 | 3.1 | 95 5 0 | Zn 50%, I 29%, Na 20%; stretches Zn–I |
| 172.4 | 58.0 | A | 29.4 | 1.2 | 40 1 60 | Zn 65%, I 32%; stretches Zn–I |
| 172.9 | 57.8 | A | 72.7 | 2.9 | 10 14 76 | Zn 53%, I 28%, Na 19%; stretches Zn–I |
| 173.3 | 57.7 | A | 6.43 | 0.3 | 47 37 16 | Zn 65%, I 32%; stretches Zn–I |
| 176.4 | 56.7 | A | 5.16 | 0.2 | 15 18 68 | Zn 64%, I 33%; stretches Zn–I |
| 177.8 | 56.2 | A | 51.3 | 2.0 | 61 28 12 | Zn 62%, I 32%; stretches Zn–I |
| 178.4 | 56.1 | A | 43.7 | 1.7 | 3 93 4 | Zn 67%, I 31%; stretches Zn–I |
| 181.1 | 55.2 | A | 104 | 4.1 | 9 65 26 | Zn 64%, I 32%; stretches Zn–I |
| 183.3 | 54.6 | A | 179 | 7.0 | 52 28 20 | Zn 59%, I 27%; stretches Zn–I |
| 184.3 | 54.3 | A | 11.5 | 0.5 | 1 85 15 | Zn 63%, I 30%; stretches Zn–I |
| 185.4 | 53.9 | A | 15.8 | 0.6 | 12 5 83 | Na 53%, Zn 26%, I 21% |
| 186.0 | 53.8 | A | 52.8 | 2.1 | 7 69 24 | Zn 60%, I 26%; stretches Zn–I |
| 187.8 | 53.3 | A | 69.9 | 2.8 | 4 94 2 | Zn 50%, Na 25%, I 25%; stretches Zn–I |
| 189.3 | 52.8 | A | 29.7 | 1.2 | 45 1 54 | Na 46%, Zn 33%, I 21%; stretches Zn–I |

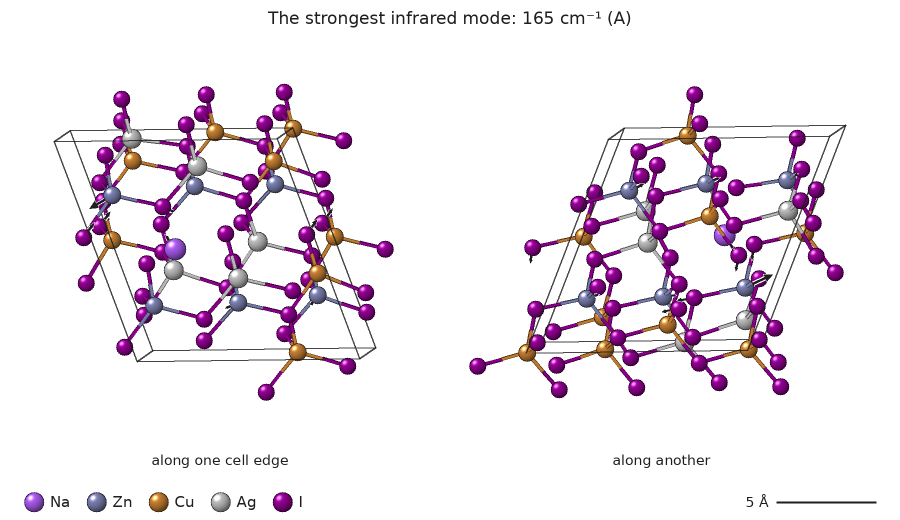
The strongest infrared mode of ordering F2-199 (P1), at 165 cm⁻¹ (A). Its kinetic energy and motion: Zn 63%, I 34%; stretches Zn–I. The arrows give the atoms' displacements, much enlarged and seen along two edges of the cell. Those under 15% of the largest are left out.

#### The spectrum

A line's oscillator tensor is S(αβ) = 4π(e²/4πε₀) p(α) p(β)/V, with e²/4πε₀ = 14.400 eV Å and V = 1370.55 Å³, times 521.47² to put it in cm⁻². With ε∞, from the permittivity's run, in the last row:

| cm⁻¹ | S xx | yy | zz | yz | xz | xy |
| --- | --- | --- | --- | --- | --- | --- |
| 23.1 | 2 | 2 | 2 | 2 | -2 | -2 |
| 24.8 | 4 | 1 | 3 | -2 | -4 | 2 |
| 25.5 | 0 | 0 | 3 | 0 | 0 | 0 |
| 26.9 | 12 | 9 | 1 | -3 | 3 | -10 |
| 27.5 | 1 | 2 | 2 | 2 | -1 | -2 |
| 27.6 | 0 | 0 | 2 | 0 | -1 | 0 |
| 28.1 | 13 | 4 | 4 | 4 | 7 | 7 |
| 28.8 | 0 | 4 | 0 | 0 | 0 | 0 |
| 29.7 | 2 | 1 | 10 | 4 | -5 | -2 |
| 30.9 | 18 | 0 | 0 | 0 | 0 | -1 |
| 31.1 | 0 | 21 | 30 | -25 | 2 | -2 |
| 32.0 | 7 | 7 | 1 | 3 | 3 | 7 |
| 33.1 | 0 | 16 | 1 | 3 | 0 | -1 |
| 33.4 | 7 | 23 | 4 | 10 | 5 | 13 |
| 34.7 | 4 | 1 | 2 | 1 | 3 | 1 |
| 36.3 | 0 | 0 | 3 | -1 | 0 | 0 |
| 36.6 | 0 | 20 | 52 | 33 | 0 | 0 |
| 37.4 | 0 | 1 | 0 | 0 | 0 | 0 |
| 37.7 | 1 | 2 | 12 | -4 | -3 | 1 |
| 38.6 | 21 | 22 | 0 | -2 | -2 | 21 |
| 40.8 | 8 | 8 | 6 | 7 | -7 | -8 |
| 41.8 | 1 | 1 | 10 | -3 | -3 | 1 |
| 42.5 | 0 | 7 | 0 | -1 | 0 | 1 |
| 43.4 | 55 | 8 | 0 | 0 | -1 | -21 |
| 44.3 | 17 | 8 | 52 | -21 | 29 | -12 |
| 44.7 | 2 | 6 | 1 | 3 | 2 | 4 |
| 45.2 | 19 | 1 | 20 | -4 | -20 | 4 |
| 45.6 | 14 | 1 | 0 | 0 | -1 | -4 |
| 47.8 | 10 | 47 | 38 | 42 | 19 | 21 |
| 48.5 | 28 | 27 | 37 | 32 | 32 | 28 |
| 50.6 | 73 | 5 | 1 | 2 | 8 | 20 |
| 51.0 | 10 | 53 | 3 | -12 | -5 | 24 |
| 51.9 | 29 | 3 | 6 | 5 | 13 | 10 |
| 52.6 | 11 | 43 | 11 | 22 | -11 | -22 |
| 53.1 | 1 | 15 | 99 | -39 | -9 | 3 |
| 53.7 | 7 | 92 | 4 | -18 | -5 | 24 |
| 54.5 | 10 | 19 | 30 | 24 | 17 | 14 |
| 55.8 | 1 | 69 | 19 | -36 | 4 | -8 |
| 55.9 | 18 | 16 | 29 | 21 | 23 | 17 |
| 56.2 | 20 | 93 | 8 | 28 | 13 | 43 |
| 57.5 | 18 | 2 | 55 | -11 | 32 | -7 |
| 58.6 | 69 | 74 | 5 | 19 | -18 | -71 |
| 59.4 | 33 | 16 | 185 | 54 | -78 | -23 |
| 59.9 | 263 | 37 | 81 | 55 | 146 | 99 |
| 61.4 | 46 | 120 | 4 | 22 | 14 | 74 |
| 61.6 | 5 | 93 | 1 | 8 | 2 | 21 |
| 63.3 | 0 | 1 | 34 | 7 | -2 | 0 |
| 64.0 | 155 | 20 | 0 | 2 | 5 | 56 |
| 65.3 | 1 | 130 | 0 | 3 | 0 | 10 |
| 68.3 | 22 | 97 | 35 | 58 | 28 | 47 |
| 71.9 | 7 | 0 | 21 | 2 | 12 | 1 |
| 80.9 | 2 | 0 | 0 | 0 | -1 | 0 |
| 86.5 | 0 | 0 | 1 | 0 | -1 | 0 |
| 90.8 | 2 | 1 | 1 | 1 | -1 | -1 |
| 93.2 | 0 | 0 | 12 | 2 | 2 | 0 |
| 96.8 | 49 | 10 | 63 | -25 | -56 | 22 |
| 97.5 | 20 | 10 | 17 | 13 | -18 | -14 |
| 99.1 | 150 | 0 | 81 | -3 | -110 | 4 |
| 100.4 | 14 | 29 | 97 | -53 | 37 | -20 |
| 101.6 | 42 | 0 | 2 | 1 | -10 | -3 |
| 103.4 | 67 | 143 | 73 | -103 | 70 | -98 |
| 104.6 | 420 | 308 | 397 | -350 | 408 | -360 |
| 105.0 | 125 | 86 | 52 | 67 | 81 | 104 |
| 107.0 | 207 | 2 | 503 | -32 | -322 | 20 |
| 109.0 | 329 | 30 | 6 | 13 | 44 | 99 |
| 109.8 | 9 | 47 | 744 | -186 | -83 | 21 |
| 110.5 | 279 | 4 | 151 | -24 | -205 | 33 |
| 111.1 | 514 | 137 | 270 | -192 | -372 | 265 |
| 112.0 | 760 | 387 | 75 | -171 | 239 | -543 |
| 114.5 | 21 | 79 | 380 | 173 | 89 | 41 |
| 114.8 | 4 | 1515 | 210 | -565 | 28 | -74 |
| 116.5 | 597 | 280 | 181 | 225 | -329 | -409 |
| 116.7 | 190 | 152 | 580 | 297 | 332 | 170 |
| 117.7 | 2 | 10 | 928 | -96 | -42 | 4 |
| 119.3 | 58 | 1 | 258 | 14 | -122 | -6 |
| 120.7 | 93 | 83 | 26 | 46 | -49 | -88 |
| 121.7 | 1161 | 419 | 37 | 124 | -207 | -697 |
| 123.0 | 4 | 28 | 24 | -26 | -9 | 10 |
| 125.0 | 99 | 1039 | 19 | 139 | -43 | -320 |
| 125.8 | 478 | 711 | 186 | -363 | -298 | 583 |
| 126.4 | 54 | 115 | 315 | 190 | 131 | 79 |
| 127.3 | 357 | 15 | 34 | 22 | -110 | -72 |
| 127.8 | 533 | 15 | 103 | -40 | -234 | 90 |
| 128.5 | 114 | 415 | 162 | 259 | -136 | -217 |
| 129.8 | 2 | 47 | 68 | -57 | -13 | 11 |
| 130.5 | 182 | 68 | 865 | 242 | 396 | 111 |
| 131.1 | 76 | 408 | 17 | -83 | -36 | 176 |
| 131.6 | 274 | 13 | 394 | 71 | 329 | 59 |
| 133.2 | 0 | 724 | 132 | -310 | -1 | 3 |
| 133.3 | 855 | 257 | 252 | 254 | 464 | 468 |
| 134.3 | 53 | 738 | 0 | 4 | -1 | -198 |
| 134.5 | 166 | 92 | 379 | 186 | -251 | -123 |
| 136.0 | 8 | 8 | 73 | -24 | 24 | -8 |
| 136.5 | 156 | 344 | 675 | 482 | 325 | 232 |
| 136.9 | 44 | 9 | 8 | 9 | 19 | 20 |
| 137.4 | 79 | 184 | 64 | -109 | -71 | 120 |
| 138.4 | 110 | 1 | 86 | 7 | -97 | -8 |
| 138.7 | 148 | 40 | 226 | 96 | -183 | -77 |
| 139.2 | 0 | 283 | 295 | -289 | 3 | -3 |
| 140.2 | 93 | 204 | 124 | -159 | 108 | -138 |
| 141.3 | 990 | 35 | 143 | -71 | -376 | 187 |
| 143.5 | 131 | 78 | 485 | -195 | 252 | -101 |
| 163.0 | 246 | 599 | 4658 | -1671 | -1070 | 384 |
| 164.5 | 8219 | 1640 | 1441 | 1537 | -3441 | -3671 |
| 165.5 | 1721 | 4563 | 3319 | -3891 | 2390 | -2802 |
| 167.9 | 285 | 1 | 1768 | 41 | -710 | -16 |
| 169.6 | 8 | 242 | 232 | -237 | 44 | -45 |
| 170.5 | 20 | 1571 | 1026 | -1270 | -144 | 178 |
| 171.3 | 118 | 395 | 586 | -481 | -263 | 216 |
| 171.7 | 2773 | 144 | 12 | 41 | 179 | 632 |
| 172.4 | 431 | 5 | 645 | -59 | 527 | -48 |
| 172.9 | 254 | 387 | 2034 | 887 | -719 | -314 |
| 173.3 | 111 | 88 | 37 | -57 | -65 | 99 |
| 176.4 | 28 | 34 | 129 | 66 | 60 | 31 |
| 177.8 | 1145 | 523 | 221 | 340 | 503 | 774 |
| 178.4 | 49 | 1500 | 58 | 296 | -54 | -272 |
| 181.1 | 326 | 2502 | 998 | 1580 | 570 | 903 |
| 183.3 | 3434 | 1825 | 1334 | 1561 | 2140 | 2504 |
| 184.3 | 3 | 360 | 62 | -149 | -13 | 31 |
| 185.4 | 67 | 30 | 484 | -120 | -180 | 44 |
| 186.0 | 133 | 1347 | 463 | 789 | 248 | 424 |
| 187.8 | 102 | 2410 | 61 | 382 | 79 | 495 |
| 189.3 | 490 | 11 | 594 | 80 | -540 | -73 |
| ε∞ | 4.727 | 4.736 | 4.737 | 0.005 | -0.001 | 0.001 |

Each line is a damped oscillator, which adds S/(ω₀² − ω² − iγω) to ε∞. A harmonic calculation gives no γ, so for drawing and tabulating the curves it is set to 3 cm⁻¹ plus 2% of ω₀, which is a setting and not a result. The peaks' heights rest on that, and their areas don't. With the complex index N = √ε, the reflectivity at normal incidence is |(N − 1)/(N + 1)|² and the absorption coefficient is 4πω Im N, with ω in cm⁻¹. Where a line is strong enough for its longitudinal frequency to lie well above it compared with the damping, the real part of the permittivity along its polarisation is negative over much of the range between the two, so light of that polarisation is strongly reflected there (a reststrahlen band), with a peak reflectivity that depends on the assumed damping. The permittivity has off-diagonal entries, which mix the polarisations, so these curves from its diagonal are approximate.

| cm⁻¹ | ε xx (real, imaginary) | ε yy (real, imaginary) | ε zz (real, imaginary) | Reflectivity along x, y, z (%) | Mean absorption (cm⁻¹) |
| --- | --- | --- | --- | --- | --- |
| 4 | 6.51, 0.01 | 6.51, 0.01 | 6.53, 0.01 | 19.1 19.1 19.1 | 0.0508 |
| 8 | 6.52, 0.01 | 6.52, 0.01 | 6.54, 0.01 | 19.1 19.1 19.2 | 0.214 |
| 12 | 6.55, 0.02 | 6.55, 0.02 | 6.57, 0.02 | 19.2 19.2 19.2 | 0.534 |
| 16 | 6.59, 0.03 | 6.59, 0.03 | 6.61, 0.03 | 19.3 19.3 19.4 | 1.14 |
| 20 | 6.67, 0.06 | 6.67, 0.05 | 6.69, 0.05 | 19.5 19.5 19.6 | 2.63 |
| 24 | 6.77, 0.17 | 6.77, 0.13 | 6.78, 0.15 | 19.8 19.8 19.8 | 8.71 |
| 28 | 6.68, 0.36 | 6.81, 0.31 | 6.82, 0.29 | 19.6 19.9 19.9 | 21.7 |
| 32 | 6.58, 0.34 | 6.75, 0.54 | 6.65, 0.41 | 19.3 19.8 19.5 | 33.6 |
| 36 | 6.70, 0.23 | 6.61, 0.43 | 6.76, 0.57 | 19.6 19.4 19.9 | 35.8 |
| 40 | 6.84, 0.36 | 6.63, 0.36 | 6.65, 0.36 | 20.0 19.4 19.5 | 35.0 |
| 44 | 6.79, 0.72 | 6.83, 0.42 | 6.81, 0.63 | 20.0 20.0 20.0 | 62.5 |
| 48 | 6.79, 0.65 | 7.00, 0.75 | 6.68, 0.70 | 20.0 20.6 19.7 | 80.7 |
| 52 | 6.59, 0.80 | 7.00, 1.16 | 6.85, 0.84 | 19.5 20.8 20.2 | 116 |
| 56 | 6.90, 0.86 | 6.38, 1.50 | 6.56, 1.04 | 20.4 19.5 19.6 | 155 |
| 60 | 6.24, 1.80 | 6.15, 1.38 | 5.84, 1.35 | 19.5 18.8 17.9 | 228 |
| 64 | 5.64, 1.03 | 5.71, 1.04 | 5.80, 0.47 | 17.1 17.3 17.2 | 142 |
| 68 | 5.80, 0.39 | 5.58, 0.72 | 6.11, 0.31 | 17.1 16.6 18.0 | 84.3 |
| 72 | 6.09, 0.21 | 5.77, 0.26 | 6.26, 0.22 | 17.9 17.0 18.4 | 42.7 |
| 76 | 6.34, 0.15 | 6.07, 0.16 | 6.45, 0.14 | 18.6 17.9 18.9 | 28.5 |
| 80 | 6.56, 0.15 | 6.30, 0.13 | 6.66, 0.14 | 19.2 18.5 19.5 | 27.5 |
| 84 | 6.78, 0.16 | 6.50, 0.14 | 6.89, 0.16 | 19.8 19.1 20.1 | 30.9 |
| 88 | 7.04, 0.20 | 6.73, 0.16 | 7.15, 0.21 | 20.5 19.7 20.8 | 39.5 |
| 92 | 7.38, 0.30 | 6.99, 0.21 | 7.49, 0.32 | 21.4 20.4 21.6 | 59.0 |
| 96 | 7.83, 0.61 | 7.33, 0.33 | 7.91, 0.62 | 22.5 21.2 22.7 | 113 |
| 100 | 8.06, 1.08 | 7.77, 0.62 | 8.21, 1.09 | 23.2 22.4 23.6 | 206 |
| 104 | 8.35, 2.02 | 7.88, 1.43 | 8.57, 2.06 | 24.5 23.0 24.9 | 414 |
| 108 | 8.12, 2.64 | 8.05, 1.37 | 8.02, 2.93 | 24.6 23.4 24.7 | 546 |
| 112 | 6.65, 3.62 | 8.48, 2.82 | 7.04, 3.12 | 23.3 25.5 23.2 | 812 |
| 116 | 6.50, 2.79 | 6.30, 3.70 | 6.67, 3.96 | 21.6 22.9 24.0 | 964 |
| 120 | 6.72, 2.83 | 6.69, 2.39 | 5.00, 2.63 | 22.1 21.4 18.1 | 785 |
| 124 | 6.09, 2.97 | 6.97, 3.58 | 6.20, 1.88 | 21.0 23.8 19.5 | 839 |
| 128 | 5.54, 3.25 | 5.50, 3.37 | 6.58, 2.68 | 20.5 20.7 21.5 | 1000 |
| 132 | 5.37, 2.97 | 5.51, 3.59 | 5.73, 3.32 | 19.6 21.3 21.1 | 1115 |
| 136 | 4.92, 2.37 | 4.01, 3.03 | 5.17, 3.02 | 17.3 17.3 19.3 | 1067 |
| 140 | 5.12, 2.34 | 3.99, 1.85 | 4.70, 2.32 | 17.7 13.7 16.7 | 866 |
| 144 | 4.73, 1.51 | 4.61, 0.98 | 4.94, 1.60 | 15.1 13.9 15.8 | 558 |
| 148 | 5.68, 0.91 | 5.44, 0.69 | 5.77, 0.99 | 17.1 16.2 17.4 | 337 |
| 152 | 6.75, 0.98 | 6.29, 0.75 | 6.91, 1.06 | 20.0 18.7 20.5 | 342 |
| 156 | 8.10, 1.55 | 7.31, 1.12 | 8.36, 1.74 | 23.6 21.5 24.3 | 508 |
| 160 | 10.00, 3.65 | 8.72, 2.42 | 10.23, 4.35 | 28.9 25.5 29.9 | 1099 |
| 164 | 7.83, 10.18 | 8.19, 6.51 | 6.91, 9.62 | 36.6 30.5 35.4 | 2899 |
| 168 | 1.87, 6.59 | 4.00, 5.48 | 2.35, 7.52 | 30.6 25.3 32.5 | 3111 |
| 172 | 1.71, 5.50 | 3.58, 4.28 | 1.13, 6.03 | 27.2 21.2 30.4 | 2886 |
| 176 | 1.74, 3.48 | 4.58, 3.74 | 0.69, 3.38 | 18.6 20.3 21.5 | 2232 |
| 180 | 2.33, 3.40 | 4.08, 5.28 | 1.84, 2.88 | 17.5 24.6 15.3 | 2241 |
| 184 | 0.99, 3.85 | 2.02, 5.35 | 1.31, 2.99 | 22.5 26.1 17.0 | 2753 |
| 188 | 0.67, 1.94 | 0.20, 4.14 | 0.95, 1.92 | 13.4 27.1 11.6 | 2369 |
| 192 | 1.17, 0.98 | 0.28, 1.68 | 1.26, 0.97 | 4.2 15.1 4.1 | 1344 |
| 196 | 1.81, 0.51 | 1.25, 0.79 | 1.86, 0.50 | 2.9 3.0 3.1 | 582 |
| 200 | 2.27, 0.33 | 1.89, 0.47 | 2.30, 0.32 | 4.3 3.1 4.4 | 320 |
| 204 | 2.59, 0.23 | 2.33, 0.32 | 2.62, 0.23 | 5.6 4.6 5.7 | 210 |
| 208 | 2.84, 0.18 | 2.65, 0.23 | 2.86, 0.17 | 6.6 5.8 6.7 | 152 |
| 212 | 3.04, 0.14 | 2.89, 0.18 | 3.05, 0.14 | 7.4 6.8 7.4 | 117 |
| 216 | 3.19, 0.12 | 3.08, 0.14 | 3.21, 0.11 | 8.0 7.5 8.1 | 94.0 |
| 220 | 3.33, 0.10 | 3.24, 0.11 | 3.34, 0.09 | 8.5 8.2 8.6 | 77.6 |
| 224 | 3.44, 0.08 | 3.37, 0.10 | 3.45, 0.08 | 9.0 8.7 9.0 | 65.6 |
| 228 | 3.53, 0.07 | 3.48, 0.08 | 3.54, 0.07 | 9.3 9.1 9.4 | 56.4 |

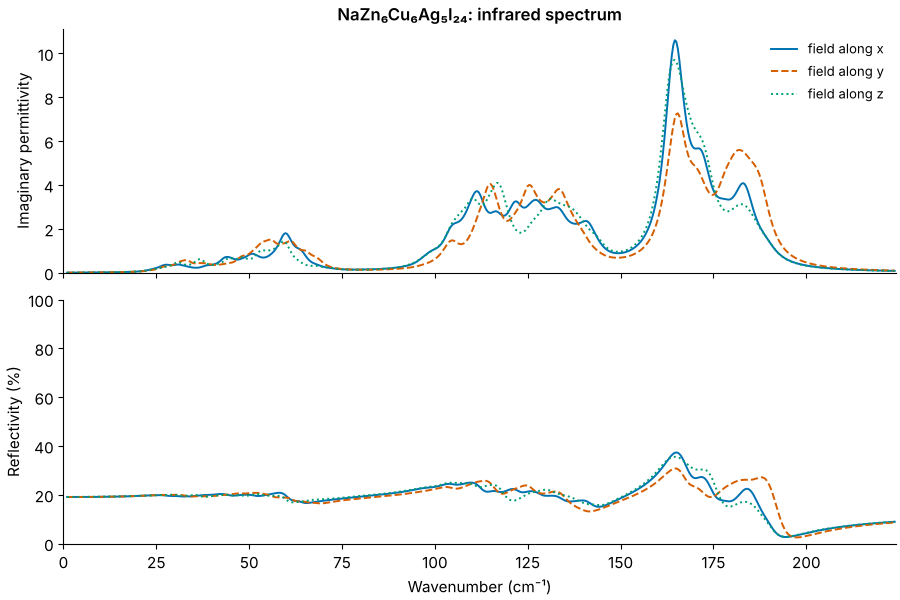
The imaginary permittivity (top) and the reflectivity at normal incidence (bottom) of ordering F2-199 (P1), for light polarised along each Cartesian axis. Each line has an assumed width of 3 cm⁻¹ plus 2% of its frequency.

Without damping, the widest bands of negative permittivity are 184–187 cm⁻¹ along x; 188–193 cm⁻¹ along y; 173–176 cm⁻¹ along z.

#### Error bars

The whole strength is 2540 ± 284 km/mol per formula unit. Worked out again, it changes by 283.1 with the Born charges raised by the program's estimate of their error.

The error bars are numerical, and rounded up. They leave out the functional's own error, which is usually the larger, and all effects of temperature.

### Ordering F2-1 (P1)

#### The lines

A vibration absorbs infrared light if it moves charge. Its dipole p is the sum over the atoms of the Born charge times the mass-weighted eigenvector over the root of the mass. The modes are from r²SCAN+rVV10 and the Born charges from r²SCAN, both in our DFT code. A line's strength, averaged over directions, is 974.88 |p|² in km/mol of cells, with p in e/√amu. For the strongest, at 167 cm⁻¹ (A), that is 974.88 × 0.39095 = 381.1 km/mol, and the cell holds one formula unit.

| cm⁻¹ | µm | Symmetry | Strength (km/mol per formula unit) | Share of all (%) | Share along x, y, z (%) | Kinetic energy and motion |
| --- | --- | --- | --- | --- | --- | --- |
| 24.9 | 401.9 | A | 0.0462 | 0.0 | 1 12 87 | I 63%, Ag 24% |
| 26.0 | 384.5 | A | 0.0396 | 0.0 | 79 6 15 | I 56%, Ag 33% |
| 27.0 | 369.9 | A | 0.473 | 0.0 | 46 10 44 | I 59%, Ag 27% |
| 27.5 | 363.5 | A | 0.0449 | 0.0 | 89 7 4 | I 57%, Ag 32% |
| 27.8 | 360.1 | A | 0.0768 | 0.0 | 31 56 14 | I 50%, Ag 42% |
| 28.2 | 355.0 | A | 0.0111 | 0.0 | 94 0 5 | I 56%, Ag 35% |
| 28.9 | 346.0 | A | 0.343 | 0.0 | 46 14 41 | I 55%, Ag 36% |
| 29.4 | 340.0 | A | 0.269 | 0.0 | 24 53 23 | I 56%, Ag 34% |
| 30.5 | 327.5 | A | 0.208 | 0.0 | 18 81 1 | I 57%, Ag 31% |
| 30.7 | 326.0 | A | 0.0245 | 0.0 | 29 69 2 | I 56%, Ag 33% |
| 31.9 | 313.1 | A | 0.0605 | 0.0 | 4 61 35 | I 50%, Ag 39% |
| 32.2 | 310.8 | A | 1.91 | 0.1 | 0 67 33 | I 49%, Ag 42% |
| 32.3 | 309.8 | A | 0.504 | 0.0 | 2 70 28 | I 50%, Ag 40% |
| 33.1 | 301.9 | A | 0.152 | 0.0 | 29 37 34 | I 58%, Ag 27% |
| 33.3 | 299.9 | A | 0.193 | 0.0 | 7 49 44 | I 62%, Ag 23% |
| 37.1 | 269.7 | A | 2.54 | 0.1 | 1 2 98 | I 58%, Ag 25% |
| 37.5 | 266.7 | A | 0.968 | 0.0 | 0 5 95 | I 61%, Ag 20% |
| 38.4 | 260.2 | A | 0.159 | 0.0 | 32 20 48 | I 64% |
| 39.1 | 255.8 | A | 0.343 | 0.0 | 21 0 79 | I 64%, Cu 21% |
| 39.7 | 252.0 | A | 0.198 | 0.0 | 70 3 27 | I 65%, Cu 23% |
| 40.4 | 247.4 | A | 0.362 | 0.0 | 5 0 95 | I 59%, Cu 16% |
| 40.9 | 244.8 | A | 1.92 | 0.1 | 94 3 3 | I 58%, Cu 17%, Ag 15% |
| 41.4 | 241.5 | A | 2.52 | 0.1 | 58 0 42 | I 64% |
| 41.8 | 239.0 | A | 3.06 | 0.1 | 87 0 13 | I 62%, Cu 15%, Ag 15% |
| 43.9 | 228.0 | A | 0.0324 | 0.0 | 5 29 66 | I 62%, Cu 22% |
| 44.5 | 224.5 | A | 0.529 | 0.0 | 73 0 27 | I 66%, Cu 22% |
| 46.2 | 216.6 | A | 0.0124 | 0.0 | 17 21 61 | I 66% |
| 47.9 | 208.9 | A | 3.75 | 0.1 | 18 9 73 | I 61%, Cu 23% |
| 48.4 | 206.7 | A | 0.326 | 0.0 | 48 44 8 | I 70% |
| 49.2 | 203.2 | A | 0.746 | 0.0 | 0 96 4 | I 64%, Cu 20% |
| 50.1 | 199.8 | A | 0.633 | 0.0 | 0 68 32 | I 65%, Cu 23% |
| 50.4 | 198.6 | A | 5.20 | 0.2 | 0 99 1 | I 59%, Cu 16%, Ag 15% |
| 51.8 | 193.2 | A | 0.0386 | 0.0 | 97 3 0 | I 64% |
| 52.0 | 192.4 | A | 0.474 | 0.0 | 3 92 5 | I 64%, Cu 17% |
| 52.6 | 190.1 | A | 0.633 | 0.0 | 8 77 15 | I 66%, Zn 16% |
| 53.4 | 187.4 | A | 1.82 | 0.1 | 2 79 19 | I 65% |
| 53.6 | 186.7 | A | 1.09 | 0.0 | 4 78 17 | I 61%, Cu 18% |
| 55.1 | 181.5 | A | 4.66 | 0.2 | 40 50 11 | I 60%, Cu 22% |
| 56.1 | 178.2 | A | 0.0287 | 0.0 | 16 65 19 | I 67%, Cu 18% |
| 56.5 | 177.1 | A | 2.11 | 0.1 | 48 38 14 | I 64%, Cu 19% |
| 57.6 | 173.7 | A | 13.8 | 0.5 | 33 58 9 | I 62%, Zn 16% |
| 58.5 | 170.8 | A | 0.0670 | 0.0 | 13 87 0 | I 67%, Zn 22% |
| 59.5 | 168.1 | A | 7.98 | 0.3 | 86 8 6 | I 66%, Zn 18% |
| 60.8 | 164.5 | A | 8.67 | 0.3 | 2 0 98 | I 64%, Zn 18% |
| 60.9 | 164.1 | A | 4.40 | 0.2 | 67 29 5 | I 66%, Zn 18% |
| 61.6 | 162.3 | A | 3.07 | 0.1 | 19 22 59 | I 70%, Zn 19% |
| 61.7 | 162.0 | A | 0.540 | 0.0 | 4 64 32 | I 70%, Zn 20% |
| 62.8 | 159.2 | A | 1.66 | 0.1 | 49 31 20 | I 68%, Zn 20% |
| 64.1 | 156.0 | A | 9.12 | 0.4 | 5 67 28 | I 59%, Cu 20%, Zn 16% |
| 68.6 | 145.7 | A | 0.0094 | 0.0 | 53 30 18 | I 67%, Cu 16% |
| 69.1 | 144.7 | A | 0.0368 | 0.0 | 26 7 67 | I 67%, Cu 15% |
| 80.5 | 124.3 | A | 0.0492 | 0.0 | 66 0 34 | I 92% |
| 85.6 | 116.8 | A | 0.0128 | 0.0 | 49 7 44 | I 97% |
| 91.1 | 109.8 | A | 0.0824 | 0.0 | 76 6 18 | I 87% |
| 92.9 | 107.6 | A | 0.0607 | 0.0 | 20 55 26 | I 84% |
| 97.5 | 102.6 | A | 0.551 | 0.0 | 78 22 0 | I 78%, Ag 16% |
| 98.5 | 101.6 | A | 0.547 | 0.0 | 18 81 1 | I 81% |
| 98.7 | 101.3 | A | 0.701 | 0.0 | 13 12 75 | I 82% |
| 99.7 | 100.3 | A | 1.25 | 0.0 | 66 1 33 | I 74%, Ag 17% |
| 101.3 | 98.8 | A | 3.93 | 0.2 | 50 33 17 | I 74%, Ag 17% |
| 102.5 | 97.5 | A | 2.37 | 0.1 | 17 2 81 | I 70%, Ag 20% |
| 103.3 | 96.8 | A | 0.990 | 0.0 | 54 4 43 | I 69%, Ag 21% |
| 103.7 | 96.5 | A | 2.40 | 0.1 | 10 87 4 | I 65%, Ag 27% |
| 105.3 | 95.0 | A | 63.6 | 2.5 | 2 1 98 | I 60%, Ag 30% |
| 109.9 | 91.0 | A | 9.93 | 0.4 | 16 68 16 | I 61%, Ag 30% |
| 110.1 | 90.8 | A | 45.5 | 1.8 | 37 4 58 | I 59%, Ag 30% |
| 110.7 | 90.3 | A | 43.4 | 1.7 | 60 25 15 | I 60%, Ag 31% |
| 112.0 | 89.3 | A | 15.2 | 0.6 | 66 31 3 | I 58%, Ag 34% |
| 112.9 | 88.5 | A | 23.5 | 0.9 | 45 10 44 | I 59%, Ag 35% |
| 113.8 | 87.9 | A | 14.9 | 0.6 | 39 20 41 | I 70%, Ag 20% |
| 114.6 | 87.2 | A | 43.3 | 1.7 | 48 19 33 | I 56%, Ag 33% |
| 114.7 | 87.2 | A | 42.7 | 1.7 | 3 83 14 | I 57%, Ag 33% |
| 116.0 | 86.2 | A | 10.1 | 0.4 | 22 62 16 | I 62%, Ag 30% |
| 117.2 | 85.4 | A | 4.28 | 0.2 | 75 3 21 | I 67%, Ag 25% |
| 117.9 | 84.8 | A | 1.36 | 0.1 | 70 29 1 | I 76%, Ag 19% |
| 120.1 | 83.3 | A | 31.8 | 1.2 | 68 8 25 | I 81% |
| 120.7 | 82.8 | A | 11.1 | 0.4 | 8 61 31 | I 68%, Ag 23% |
| 121.6 | 82.3 | A | 3.71 | 0.1 | 27 57 16 | I 67%, Ag 24% |
| 123.3 | 81.1 | A | 0.682 | 0.0 | 20 29 50 | I 74% |
| 124.3 | 80.4 | A | 68.6 | 2.7 | 28 72 0 | I 70%, Ag 19% |
| 124.6 | 80.3 | A | 3.35 | 0.1 | 5 94 0 | I 78% |
| 127.1 | 78.7 | A | 0.534 | 0.0 | 84 15 0 | I 70%, Ag 16% |
| 128.0 | 78.1 | A | 9.69 | 0.4 | 16 70 14 | I 69%, Cu 18% |
| 128.3 | 78.0 | A | 67.5 | 2.7 | 68 23 9 | I 57%, Cu 39%; stretches Cu–I |
| 130.3 | 76.8 | A | 5.11 | 0.2 | 14 59 27 | I 84% |
| 130.6 | 76.6 | A | 1.09 | 0.0 | 13 73 15 | I 55%, Cu 42%; stretches Cu–I |
| 130.8 | 76.5 | A | 5.96 | 0.2 | 0 86 13 | I 64%, Cu 34%; stretches Cu–I |
| 135.3 | 73.9 | A | 37.3 | 1.5 | 7 82 11 | Cu 56%, I 42%; stretches Cu–I |
| 135.9 | 73.6 | A | 37.3 | 1.5 | 96 3 1 | Cu 52%, I 45%; stretches Cu–I |
| 136.5 | 73.3 | A | 14.9 | 0.6 | 3 85 12 | Cu 57%, I 42%; stretches Cu–I |
| 137.7 | 72.6 | A | 36.7 | 1.4 | 29 63 8 | Cu 51%, I 47%; stretches Cu–I |
| 138.2 | 72.4 | A | 5.58 | 0.2 | 45 51 4 | I 51%, Cu 48%; stretches Cu–I |
| 138.6 | 72.1 | A | 3.71 | 0.1 | 0 23 77 | Cu 55%, I 44%; stretches Cu–I |
| 138.8 | 72.0 | A | 5.23 | 0.2 | 60 0 40 | Cu 50%, I 48%; stretches Cu–I |
| 139.2 | 71.8 | A | 11.8 | 0.5 | 12 14 74 | I 49%, Cu 48%; stretches Cu–I |
| 139.8 | 71.5 | A | 19.5 | 0.8 | 0 3 97 | Cu 52%, I 47%; stretches Cu–I |
| 140.4 | 71.2 | A | 3.87 | 0.2 | 44 42 14 | Cu 51%, I 48%; stretches Cu–I |
| 141.4 | 70.7 | A | 9.99 | 0.4 | 71 15 14 | I 49%, Cu 49%; stretches Cu–I |
| 142.4 | 70.2 | A | 2.03 | 0.1 | 2 22 76 | Cu 56%, I 44%; stretches Cu–I |
| 143.0 | 69.9 | A | 56.1 | 2.2 | 0 8 92 | Cu 54%, I 45%; stretches Cu–I |
| 145.2 | 68.9 | A | 23.1 | 0.9 | 36 0 64 | Cu 57%, I 42%; stretches Cu–I |
| 145.8 | 68.6 | A | 17.0 | 0.7 | 9 0 91 | Cu 57%, I 42%; stretches Cu–I |
| 162.3 | 61.6 | A | 288 | 11.3 | 6 17 77 | Zn 64%, I 34%; stretches Zn–I |
| 163.7 | 61.1 | A | 148 | 5.8 | 40 0 60 | Zn 61%, I 34%; stretches Zn–I |
| 164.5 | 60.8 | A | 2.97 | 0.1 | 7 3 90 | Zn 64%, I 34%; stretches Zn–I |
| 165.1 | 60.6 | A | 101 | 4.0 | 58 32 10 | Na 45%, Zn 28%, I 26%; stretches Zn–I |
| 167.0 | 59.9 | A | 381 | 15.0 | 58 39 4 | Zn 57%, I 31%; stretches Zn–I |
| 169.9 | 58.9 | A | 16.6 | 0.7 | 62 37 1 | Zn 55%, I 30%; stretches Zn–I |
| 171.0 | 58.5 | A | 3.19 | 0.1 | 31 17 52 | Zn 65%, I 32%; stretches Zn–I |
| 171.4 | 58.3 | A | 20.0 | 0.8 | 40 60 0 | Zn 60%, I 32%; stretches Zn–I |
| 172.6 | 57.9 | A | 32.6 | 1.3 | 28 2 69 | Zn 63%, I 33%; stretches Zn–I |
| 173.5 | 57.6 | A | 3.66 | 0.1 | 1 20 78 | Zn 66%, I 32%; stretches Zn–I |
| 174.0 | 57.5 | A | 28.3 | 1.1 | 11 1 88 | Zn 55%, I 31%; stretches Zn–I |
| 174.2 | 57.4 | A | 18.3 | 0.7 | 8 79 13 | Zn 50%, I 29%, Na 20%; stretches Zn–I |
| 176.7 | 56.6 | A | 97.0 | 3.8 | 2 4 94 | Zn 66%, I 33%; stretches Zn–I |
| 178.8 | 55.9 | A | 54.4 | 2.1 | 52 48 0 | Zn 66%, I 30%; stretches Zn–I |
| 180.4 | 55.4 | A | 15.3 | 0.6 | 8 70 22 | Zn 43%, Na 32%, I 25%; stretches Zn–I |
| 182.1 | 54.9 | A | 229 | 9.0 | 22 70 8 | Zn 56%, I 27%, Na 16%; stretches Zn–I |
| 183.4 | 54.5 | A | 69.6 | 2.7 | 57 22 21 | Zn 52%, I 27%, Na 21%; stretches Zn–I |
| 183.7 | 54.4 | A | 9.94 | 0.4 | 80 19 1 | Zn 67%, I 30%; stretches Zn–I |
| 185.6 | 53.9 | A | 74.6 | 2.9 | 43 54 3 | Zn 59%, I 27%; stretches Zn–I |
| 186.7 | 53.6 | A | 1.19 | 0.0 | 5 43 52 | Zn 68%, I 31%; stretches Zn–I |
| 188.7 | 53.0 | A | 35.5 | 1.4 | 13 86 2 | Zn 39%, Na 38%, I 22%; stretches Zn–I |

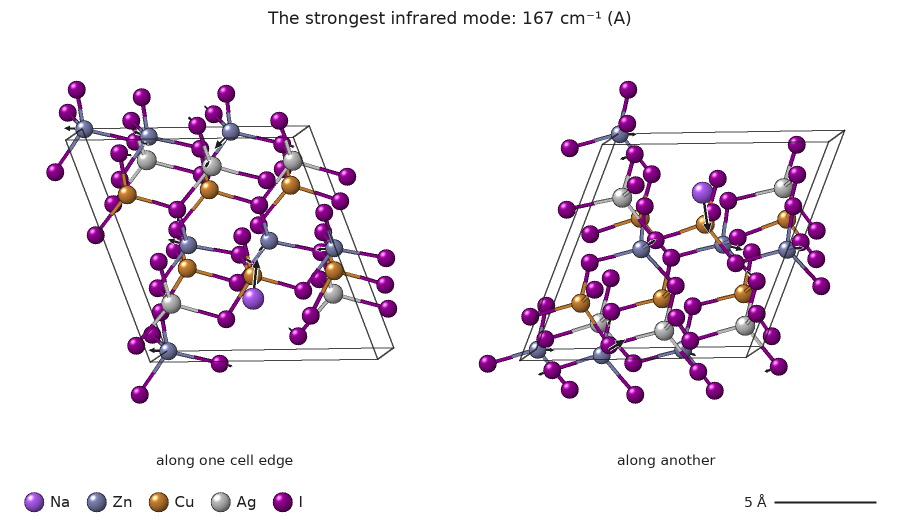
The strongest infrared mode of ordering F2-1 (P1), at 167 cm⁻¹ (A). Its kinetic energy and motion: Zn 57%, I 31%; stretches Zn–I. The arrows give the atoms' displacements, much enlarged and seen along two edges of the cell. Those under 15% of the largest are left out.

#### The spectrum

A line's oscillator tensor is S(αβ) = 4π(e²/4πε₀) p(α) p(β)/V, with e²/4πε₀ = 14.400 eV Å and V = 1368.69 Å³, times 521.47² to put it in cm⁻². With ε∞, from the permittivity's run, in the last row:

| cm⁻¹ | S xx | yy | zz | yz | xz | xy |
| --- | --- | --- | --- | --- | --- | --- |
| 24.9 | 0 | 0 | 1 | -1 | 0 | 0 |
| 26.0 | 1 | 0 | 0 | 0 | -1 | 0 |
| 27.0 | 8 | 2 | 8 | 4 | -8 | -4 |
| 27.5 | 1 | 0 | 0 | 0 | 0 | 0 |
| 27.8 | 1 | 2 | 0 | 1 | -1 | -1 |
| 28.2 | 0 | 0 | 0 | 0 | 0 | 0 |
| 28.9 | 6 | 2 | 5 | 3 | -5 | -3 |
| 29.4 | 2 | 5 | 2 | 3 | -2 | -4 |
| 30.5 | 1 | 6 | 0 | -1 | 0 | -3 |
| 30.7 | 0 | 1 | 0 | 0 | 0 | 0 |
| 31.9 | 0 | 1 | 1 | -1 | 0 | 0 |
| 32.2 | 0 | 47 | 23 | -33 | -1 | 2 |
| 32.3 | 0 | 13 | 5 | -8 | -1 | 2 |
| 33.1 | 2 | 2 | 2 | -2 | 2 | -2 |
| 33.3 | 0 | 4 | 3 | -3 | -1 | 1 |
| 37.1 | 1 | 2 | 91 | 12 | -7 | -1 |
| 37.5 | 0 | 2 | 34 | 8 | 0 | 0 |
| 38.4 | 2 | 1 | 3 | 2 | -2 | -2 |
| 39.1 | 3 | 0 | 10 | 1 | 5 | 0 |
| 39.7 | 5 | 0 | 2 | 1 | -3 | -1 |
| 40.4 | 1 | 0 | 13 | 0 | 3 | 0 |
| 40.9 | 67 | 2 | 2 | -2 | 11 | -12 |
| 41.4 | 54 | 0 | 39 | -3 | -46 | 3 |
| 41.8 | 99 | 0 | 14 | 0 | 38 | 1 |
| 43.9 | 0 | 0 | 1 | 1 | 0 | 0 |
| 44.5 | 14 | 0 | 5 | 0 | 9 | 1 |
| 46.2 | 0 | 0 | 0 | 0 | 0 | 0 |
| 47.9 | 25 | 12 | 102 | 35 | 50 | 17 |
| 48.4 | 6 | 5 | 1 | 2 | 2 | 6 |
| 49.2 | 0 | 26 | 1 | 5 | 0 | -2 |
| 50.1 | 0 | 16 | 7 | -11 | 1 | -1 |
| 50.4 | 0 | 191 | 1 | -14 | 0 | -6 |
| 51.8 | 1 | 0 | 0 | 0 | 0 | 0 |
| 52.0 | 1 | 16 | 1 | -4 | -1 | 3 |
| 52.6 | 2 | 18 | 4 | 8 | 3 | 6 |
| 53.4 | 1 | 53 | 13 | 26 | 4 | 8 |
| 53.6 | 2 | 32 | 7 | 15 | 4 | 8 |
| 55.1 | 68 | 85 | 18 | 39 | 35 | 76 |
| 56.1 | 0 | 1 | 0 | 0 | 0 | 0 |
| 56.5 | 37 | 30 | 11 | 18 | 20 | 33 |
| 57.6 | 169 | 296 | 43 | 113 | 85 | 223 |
| 58.5 | 0 | 2 | 0 | 0 | 0 | -1 |
| 59.5 | 254 | 23 | 17 | -20 | -65 | 77 |
| 60.8 | 8 | 0 | 312 | 5 | 49 | 1 |
| 60.9 | 108 | 47 | 7 | -19 | 28 | -71 |
| 61.6 | 21 | 25 | 67 | 41 | -38 | -23 |
| 61.7 | 1 | 13 | 6 | 9 | -2 | -3 |
| 62.8 | 30 | 19 | 12 | -15 | 19 | -24 |
| 64.1 | 16 | 226 | 95 | 146 | 38 | 59 |
| 68.6 | 0 | 0 | 0 | 0 | 0 | 0 |
| 69.1 | 0 | 0 | 1 | 0 | 1 | 0 |
| 80.5 | 1 | 0 | 1 | 0 | 1 | 0 |
| 85.6 | 0 | 0 | 0 | 0 | 0 | 0 |
| 91.1 | 2 | 0 | 1 | 0 | 1 | 1 |
| 92.9 | 0 | 1 | 1 | -1 | 1 | -1 |
| 97.5 | 16 | 4 | 0 | 0 | -1 | -8 |
| 98.5 | 4 | 16 | 0 | 2 | -1 | -8 |
| 98.7 | 3 | 3 | 19 | -8 | 8 | -3 |
| 99.7 | 31 | 0 | 15 | 3 | -21 | -4 |
| 101.3 | 72 | 48 | 25 | -34 | 42 | -59 |
| 102.5 | 15 | 1 | 71 | -10 | -33 | 5 |
| 103.3 | 20 | 1 | 16 | -4 | 17 | -5 |
| 103.7 | 9 | 77 | 3 | -16 | 5 | -26 |
| 105.3 | 37 | 20 | 2290 | 216 | -291 | -27 |
| 109.9 | 57 | 250 | 59 | 122 | 58 | 119 |
| 110.1 | 629 | 71 | 979 | 264 | -785 | -211 |
| 110.7 | 965 | 394 | 241 | -308 | 483 | -617 |
| 112.0 | 371 | 173 | 18 | -55 | 81 | -253 |
| 112.9 | 391 | 91 | 384 | -187 | -388 | 188 |
| 113.8 | 215 | 112 | 224 | -159 | 219 | -155 |
| 114.6 | 767 | 298 | 534 | -399 | -640 | 478 |
| 114.7 | 49 | 1302 | 222 | -537 | -104 | 253 |
| 116.0 | 80 | 231 | 60 | -117 | 69 | -136 |
| 117.2 | 119 | 5 | 34 | 14 | 63 | 25 |
| 117.9 | 35 | 15 | 0 | 2 | 4 | 23 |
| 120.1 | 793 | 88 | 290 | -160 | 480 | -265 |
| 120.7 | 34 | 248 | 126 | 177 | -66 | -92 |
| 121.6 | 37 | 79 | 21 | 41 | 28 | 54 |
| 123.3 | 5 | 7 | 13 | 10 | 8 | 6 |
| 124.3 | 711 | 1819 | 0 | -17 | 11 | -1137 |
| 124.6 | 7 | 116 | 1 | 8 | -2 | -28 |
| 127.1 | 17 | 3 | 0 | 0 | -1 | -7 |
| 128.0 | 58 | 251 | 49 | 111 | 53 | 120 |
| 128.3 | 1691 | 570 | 226 | 359 | 619 | 982 |
| 130.3 | 26 | 112 | 51 | 75 | -36 | -54 |
| 130.6 | 5 | 29 | 6 | -13 | -5 | 12 |
| 130.8 | 1 | 190 | 29 | 74 | 5 | 13 |
| 135.3 | 95 | 1127 | 153 | 415 | 121 | 328 |
| 135.9 | 1322 | 41 | 14 | 24 | 136 | 233 |
| 136.5 | 15 | 468 | 67 | 178 | 32 | 85 |
| 137.7 | 391 | 853 | 111 | -307 | 208 | -577 |
| 138.2 | 93 | 105 | 8 | -28 | -27 | 99 |
| 138.6 | 0 | 32 | 105 | 58 | 0 | 0 |
| 138.8 | 116 | 1 | 76 | -8 | -94 | 10 |
| 139.2 | 52 | 59 | 322 | -137 | -130 | 55 |
| 139.8 | 3 | 19 | 698 | 116 | -44 | -7 |
| 140.4 | 63 | 60 | 20 | 34 | 35 | 61 |
| 141.4 | 261 | 56 | 51 | 53 | -116 | -121 |
| 142.4 | 2 | 17 | 57 | 31 | 10 | 5 |
| 143.0 | 0 | 171 | 1898 | -569 | -17 | 5 |
| 145.2 | 303 | 0 | 549 | 8 | -408 | -6 |
| 145.8 | 58 | 0 | 570 | 13 | -181 | -4 |
| 162.3 | 663 | 1768 | 8193 | -3806 | -2331 | 1083 |
| 163.7 | 2191 | 3 | 3271 | 97 | -2677 | -79 |
| 164.5 | 8 | 3 | 98 | -18 | -28 | 5 |
| 165.1 | 2153 | 1181 | 385 | 674 | -910 | -1594 |
| 167.0 | 8093 | 5434 | 528 | -1694 | 2067 | -6632 |
| 169.9 | 376 | 228 | 6 | 38 | -49 | -293 |
| 171.0 | 37 | 20 | 61 | 35 | 47 | 27 |
| 171.4 | 292 | 441 | 3 | -36 | 29 | -359 |
| 172.6 | 342 | 29 | 833 | 156 | 534 | 100 |
| 173.5 | 2 | 27 | 106 | -54 | 15 | -7 |
| 174.0 | 116 | 7 | 920 | 79 | 326 | 28 |
| 174.2 | 52 | 534 | 90 | 219 | 68 | 167 |
| 176.7 | 68 | 153 | 3355 | 717 | 477 | 102 |
| 178.8 | 1040 | 965 | 0 | 21 | 22 | 1002 |
| 180.4 | 43 | 397 | 124 | 222 | -74 | -131 |
| 182.1 | 1851 | 5926 | 686 | 2016 | 1127 | 3312 |
| 183.4 | 1466 | 568 | 534 | 551 | 885 | 913 |
| 183.7 | 292 | 70 | 4 | 17 | 35 | 143 |
| 185.6 | 1172 | 1494 | 86 | 358 | 317 | 1323 |
| 186.7 | 2 | 19 | 23 | -21 | -7 | 6 |
| 188.7 | 169 | 1121 | 20 | 150 | 58 | 435 |
| ε∞ | 4.759 | 4.752 | 4.725 | -0.002 | 0.007 | -0.004 |

Each line is a damped oscillator, which adds S/(ω₀² − ω² − iγω) to ε∞. A harmonic calculation gives no γ, so for drawing and tabulating the curves it is set to 3 cm⁻¹ plus 2% of ω₀, which is a setting and not a result. The peaks' heights rest on that, and their areas don't. With the complex index N = √ε, the reflectivity at normal incidence is |(N − 1)/(N + 1)|² and the absorption coefficient is 4πω Im N, with ω in cm⁻¹. Where a line is strong enough for its longitudinal frequency to lie well above it compared with the damping, the real part of the permittivity along its polarisation is negative over much of the range between the two, so light of that polarisation is strongly reflected there (a reststrahlen band), with a peak reflectivity that depends on the assumed damping. The permittivity has off-diagonal entries, which mix the polarisations, so these curves from its diagonal are approximate.

| cm⁻¹ | ε xx (real, imaginary) | ε yy (real, imaginary) | ε zz (real, imaginary) | Reflectivity along x, y, z (%) | Mean absorption (cm⁻¹) |
| --- | --- | --- | --- | --- | --- |
| 4 | 6.53, 0.00 | 6.50, 0.00 | 6.56, 0.01 | 19.1 19.1 19.2 | 0.0480 |
| 8 | 6.54, 0.01 | 6.52, 0.01 | 6.57, 0.01 | 19.2 19.1 19.3 | 0.200 |
| 12 | 6.57, 0.02 | 6.54, 0.02 | 6.60, 0.02 | 19.2 19.2 19.3 | 0.489 |
| 16 | 6.60, 0.02 | 6.58, 0.02 | 6.64, 0.03 | 19.3 19.3 19.4 | 0.997 |
| 20 | 6.66, 0.04 | 6.64, 0.04 | 6.71, 0.05 | 19.5 19.4 19.6 | 1.99 |
| 24 | 6.75, 0.08 | 6.74, 0.08 | 6.82, 0.10 | 19.7 19.7 19.9 | 5.03 |
| 28 | 6.74, 0.22 | 6.87, 0.23 | 6.89, 0.24 | 19.7 20.1 20.1 | 15.4 |
| 32 | 6.81, 0.16 | 6.68, 0.67 | 6.98, 0.47 | 19.9 19.7 20.4 | 33.3 |
| 36 | 7.07, 0.24 | 6.54, 0.22 | 7.10, 0.86 | 20.6 19.2 20.9 | 37.4 |
| 40 | 7.32, 1.06 | 6.78, 0.18 | 6.43, 0.75 | 21.5 19.8 19.1 | 63.2 |
| 44 | 6.18, 0.70 | 7.10, 0.26 | 6.44, 0.45 | 18.4 20.7 19.0 | 51.2 |
| 48 | 6.54, 0.44 | 7.58, 0.86 | 6.49, 0.75 | 19.2 22.0 19.2 | 78.0 |
| 52 | 6.96, 0.46 | 6.77, 1.46 | 6.60, 0.43 | 20.3 20.5 19.4 | 97.4 |
| 56 | 7.18, 1.31 | 6.57, 1.72 | 6.90, 0.64 | 21.3 20.2 20.3 | 164 |
| 60 | 5.85, 1.89 | 5.68, 1.28 | 6.85, 1.62 | 18.7 17.4 20.8 | 241 |
| 64 | 5.44, 0.65 | 5.51, 1.25 | 5.61, 0.98 | 16.2 16.9 16.9 | 163 |
| 68 | 5.87, 0.24 | 5.50, 0.37 | 5.90, 0.30 | 17.3 16.2 17.4 | 54.0 |
| 72 | 6.17, 0.15 | 5.88, 0.18 | 6.24, 0.17 | 18.1 17.3 18.3 | 30.6 |
| 76 | 6.38, 0.13 | 6.13, 0.13 | 6.49, 0.14 | 18.7 18.0 19.0 | 25.5 |
| 80 | 6.58, 0.13 | 6.33, 0.12 | 6.71, 0.15 | 19.3 18.6 19.6 | 26.2 |
| 84 | 6.78, 0.14 | 6.52, 0.13 | 6.95, 0.17 | 19.8 19.1 20.3 | 29.8 |
| 88 | 7.00, 0.17 | 6.73, 0.15 | 7.24, 0.22 | 20.4 19.7 21.0 | 37.6 |
| 92 | 7.28, 0.23 | 6.97, 0.19 | 7.63, 0.32 | 21.1 20.3 22.0 | 52.7 |
| 96 | 7.65, 0.36 | 7.28, 0.28 | 8.22, 0.56 | 22.0 21.1 23.4 | 86.4 |
| 100 | 8.06, 0.66 | 7.64, 0.49 | 9.12, 1.30 | 23.0 22.0 25.6 | 176 |
| 104 | 8.60, 1.01 | 8.03, 0.79 | 9.50, 4.19 | 24.4 23.0 28.7 | 425 |
| 108 | 9.67, 2.46 | 8.82, 1.53 | 6.44, 3.89 | 27.3 25.1 23.5 | 627 |
| 112 | 7.36, 4.74 | 8.42, 3.23 | 5.44, 3.78 | 26.4 25.8 21.6 | 1010 |
| 116 | 5.64, 3.34 | 6.11, 3.65 | 4.35, 2.59 | 20.9 22.4 16.6 | 964 |
| 120 | 6.07, 2.87 | 6.82, 2.56 | 4.99, 1.61 | 20.8 21.9 16.0 | 706 |
| 124 | 6.27, 2.83 | 6.47, 4.09 | 5.55, 0.97 | 21.2 23.9 16.8 | 793 |
| 128 | 5.67, 3.60 | 5.23, 3.13 | 6.27, 1.11 | 21.6 19.7 18.9 | 859 |
| 132 | 5.35, 2.22 | 5.58, 2.45 | 6.84, 1.11 | 18.0 19.0 20.3 | 657 |
| 136 | 5.38, 3.15 | 5.18, 3.63 | 7.73, 1.89 | 20.0 20.9 23.0 | 995 |
| 140 | 4.61, 2.06 | 3.88, 2.19 | 7.47, 3.50 | 15.8 14.4 24.5 | 955 |
| 144 | 5.18, 1.39 | 4.54, 1.14 | 5.65, 4.11 | 16.2 13.9 22.7 | 835 |
| 148 | 5.77, 1.01 | 5.42, 0.75 | 5.16, 2.19 | 17.4 16.2 17.5 | 523 |
| 152 | 6.83, 1.00 | 6.32, 0.79 | 6.77, 1.64 | 20.2 18.8 20.6 | 419 |
| 156 | 8.17, 1.54 | 7.38, 1.19 | 8.78, 2.61 | 23.7 21.7 25.8 | 602 |
| 160 | 10.01, 3.53 | 8.66, 2.70 | 10.50, 7.28 | 28.8 25.7 33.8 | 1387 |
| 164 | 9.17, 8.93 | 8.07, 5.60 | 1.80, 10.57 | 35.1 28.8 40.2 | 3019 |
| 168 | 1.17, 9.82 | 3.73, 6.68 | 0.63, 4.66 | 39.7 28.9 27.2 | 3458 |
| 172 | 0.40, 4.37 | 3.50, 3.67 | 2.46, 4.01 | 27.0 18.9 20.2 | 2420 |
| 176 | 2.10, 2.92 | 4.87, 3.48 | 1.54, 4.84 | 15.3 20.0 25.1 | 2170 |
| 180 | 2.78, 3.69 | 5.16, 5.90 | 0.37, 2.98 | 18.7 26.8 21.3 | 2462 |
| 184 | 1.04, 4.12 | 0.79, 6.26 | 0.54, 1.92 | 23.5 31.9 14.2 | 2913 |
| 188 | 0.35, 2.05 | -0.14, 3.41 | 1.10, 0.91 | 16.6 26.6 3.8 | 2100 |
| 192 | 1.12, 0.90 | 0.37, 1.53 | 1.74, 0.50 | 3.8 13.2 2.7 | 1094 |
| 196 | 1.80, 0.50 | 1.29, 0.75 | 2.20, 0.33 | 2.9 2.7 4.0 | 501 |
| 200 | 2.26, 0.33 | 1.92, 0.45 | 2.53, 0.24 | 4.3 3.2 5.3 | 289 |
| 204 | 2.59, 0.24 | 2.35, 0.31 | 2.79, 0.18 | 5.6 4.6 6.3 | 195 |
| 208 | 2.84, 0.18 | 2.66, 0.23 | 2.99, 0.14 | 6.6 5.8 7.1 | 143 |
| 212 | 3.04, 0.14 | 2.90, 0.17 | 3.15, 0.12 | 7.4 6.8 7.8 | 112 |
| 216 | 3.20, 0.12 | 3.09, 0.14 | 3.28, 0.10 | 8.0 7.6 8.4 | 90.1 |
| 220 | 3.34, 0.10 | 3.25, 0.11 | 3.40, 0.08 | 8.6 8.2 8.8 | 74.9 |
| 224 | 3.45, 0.08 | 3.38, 0.10 | 3.50, 0.07 | 9.0 8.7 9.2 | 63.6 |
| 228 | 3.55, 0.07 | 3.48, 0.08 | 3.58, 0.06 | 9.4 9.1 9.5 | 54.9 |

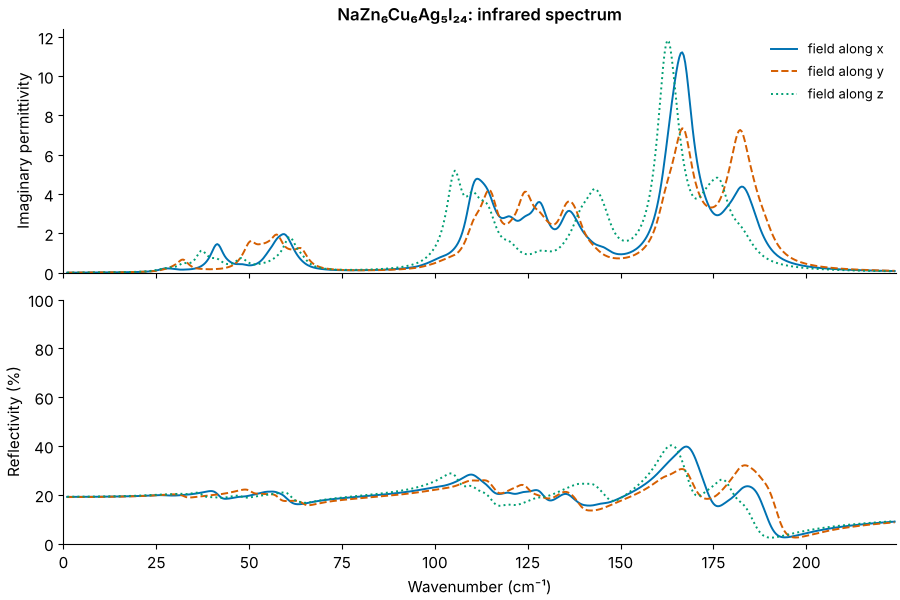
The imaginary permittivity (top) and the reflectivity at normal incidence (bottom) of ordering F2-1 (P1), for light polarised along each Cartesian axis. Each line has an assumed width of 3 cm⁻¹ plus 2% of its frequency.

Without damping, the widest bands of negative permittivity are 186–190 cm⁻¹ along x; 189–193 cm⁻¹ along y; 177–180 cm⁻¹ along z.

#### Error bars

The whole strength is 2543 ± 281 km/mol per formula unit. Worked out again, it changes by 280.2 with the Born charges raised by the program's estimate of their error.

The error bars are numerical, and rounded up. They leave out the functional's own error, which is usually the larger, and all effects of temperature.

### The polymorph's average

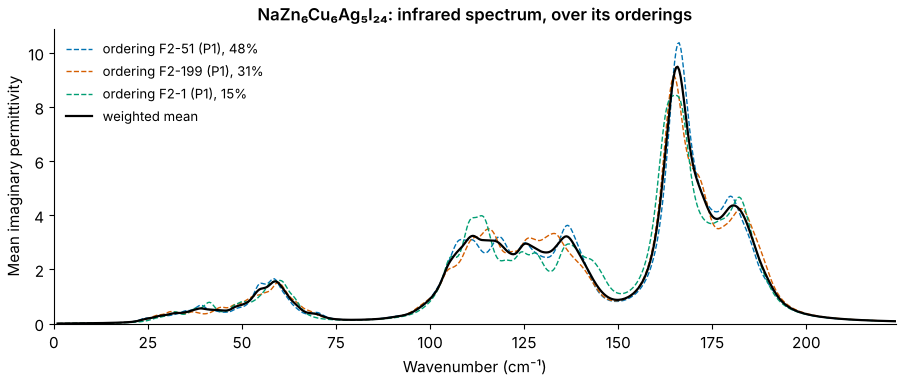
The infrared spectrum of each ordering that was calculated, with the share of the polymorph that it stands for at 300 K, and their mean, weighted by those shares alone. Real disorder would also widen the lines.

### Limits

Widths are assumed. Overtones, combinations, free carriers and the shifts that a powder's grains cause are left out.

## Raman spectrum: polymorph F2 of NaZn6Cu6Ag5I24

Polymorph F2 of NaZn6Cu6Ag5I24 has several orderings, and each that is calculated stands for those nearest to it. At 300 K, ordering F2-51 (P1) stands for 48%, ordering F2-199 (P1) stands for 31% and ordering F2-1 (P1) stands for 15% of the polymorph. Orderings that stand for the other 6% weren't taken further.

### Ordering F2-51 (P1)

#### The Raman tensors

A vibration scatters light if it changes the polarisability. The modes are from r²SCAN+rVV10. Each allowed mode was frozen in, by 0.03 Å for the atom that moves most and in both senses, and ε∞ was calculated for both in r²SCAN, in our DFT code, on a mesh of 2×2×2 k-points. The slope of the polarisability is V/4π times that of ε∞, and was averaged over the symmetry. This took the place of third-order perturbation theory, which was stopped at the time limit that had been set for it.

Our DFT code returned these values of ε∞, as xx, yy, zz, yz, xz and xy, with the normal coordinate Q in Å √amu:

| cm⁻¹ | Symmetry | Q | At +Q | At −Q |
| --- | --- | --- | --- | --- |
| 23.7 | A | 0.9254 | 4.658809 4.666109 4.683616 0.006103 0.007795 -0.010478 | 4.661540 4.663886 4.685223 0.007614 0.007632 -0.010451 |
| 24.3 | A | 0.7201 | 4.660564 4.663916 4.684991 0.006724 0.008202 -0.010519 | 4.659726 4.665975 4.683779 0.007035 0.007199 -0.010424 |
| 25.5 | A | 0.7707 | 4.659889 4.665671 4.684255 0.007264 0.008040 -0.010998 | 4.660371 4.664316 4.684493 0.006452 0.007392 -0.009933 |
| 26.4 | A | 0.6753 | 4.660888 4.664638 4.684455 0.006633 0.007203 -0.009930 | 4.659374 4.665231 4.684266 0.007095 0.008233 -0.010991 |
| 27.3 | A | 1.0688 | 4.660827 4.665678 4.683233 0.006186 0.008896 -0.010315 | 4.659640 4.664411 4.685694 0.007517 0.006575 -0.010614 |
| 28.1 | A | 1.1037 | 4.659692 4.665254 4.685567 0.006748 0.008314 -0.010354 | 4.660819 4.664825 4.683430 0.006995 0.007146 -0.010570 |
| 28.6 | A | 0.8384 | 4.658993 4.665524 4.685326 0.007055 0.008243 -0.010586 | 4.661321 4.664498 4.683534 0.006663 0.007195 -0.010356 |
| 29.3 | A | 0.8316 | 4.659415 4.665350 4.684688 0.006264 0.008414 -0.010374 | 4.660919 4.664667 4.684172 0.007517 0.006986 -0.010544 |
| 29.5 | A | 0.8518 | 4.660515 4.664495 4.684584 0.007811 0.007035 -0.010560 | 4.659884 4.665495 4.684210 0.005908 0.008414 -0.010360 |
| 29.9 | A | 0.8660 | 4.660925 4.664583 4.684645 0.007619 0.007566 -0.010259 | 4.659450 4.665371 4.684190 0.006156 0.007843 -0.010659 |
| 31.0 | A | 0.9479 | 4.660681 4.663690 4.685534 0.007649 0.006469 -0.009866 | 4.659704 4.666432 4.683387 0.006133 0.008966 -0.011112 |
| 31.7 | A | 0.8180 | 4.658761 4.664854 4.685366 0.007972 0.007513 -0.011335 | 4.661636 4.665141 4.683495 0.005781 0.007883 -0.009592 |
| 32.6 | A | 0.8836 | 4.660183 4.667454 4.684250 0.005364 0.008486 -0.010605 | 4.660260 4.662585 4.684660 0.008391 0.006912 -0.010295 |
| 33.4 | A | 0.8694 | 4.660332 4.665352 4.683676 0.006404 0.006472 -0.009948 | 4.660047 4.664617 4.685159 0.007345 0.008939 -0.010964 |
| 34.9 | A | 0.9541 | 4.656791 4.667722 4.685174 0.006310 0.008597 -0.010908 | 4.663652 4.662354 4.683783 0.007393 0.006915 -0.010045 |
| 35.6 | A | 1.0994 | 4.659891 4.664792 4.684192 0.007664 0.006163 -0.009900 | 4.660669 4.665318 4.684897 0.006136 0.009201 -0.011101 |
| 37.3 | A | 1.0774 | 4.659214 4.667916 4.682498 0.006799 0.006301 -0.010562 | 4.661350 4.662298 4.686498 0.006875 0.009140 -0.010418 |
| 38.3 | A | 0.9723 | 4.661460 4.665515 4.683162 0.005545 0.007383 -0.010023 | 4.658992 4.664630 4.685822 0.008202 0.008017 -0.010913 |
| 38.6 | A | 0.9681 | 4.660945 4.666122 4.683476 0.006712 0.006093 -0.010054 | 4.659599 4.663958 4.685514 0.007037 0.009356 -0.010910 |
| 39.0 | A | 0.8382 | 4.658898 4.665828 4.684919 0.008931 0.005833 -0.011334 | 4.661542 4.664249 4.684037 0.004825 0.009656 -0.009636 |
| 39.5 | A | 0.9809 | 4.658785 4.663377 4.687600 0.007193 0.010288 -0.011941 | 4.661797 4.666785 4.681451 0.006599 0.005143 -0.008978 |
| 40.7 | A | 0.9798 | 4.661196 4.663542 4.684384 0.005997 0.008179 -0.010126 | 4.659325 4.666659 4.684632 0.007734 0.007259 -0.010846 |
| 41.6 | A | 1.0520 | 4.658394 4.668156 4.683275 0.006441 0.006284 -0.010694 | 4.662272 4.662058 4.685783 0.007307 0.009071 -0.010226 |
| 43.1 | A | 0.9153 | 4.660868 4.663662 4.683946 0.005980 0.009645 -0.010112 | 4.659634 4.666556 4.685001 0.007744 0.005782 -0.010808 |
| 43.2 | A | 0.9190 | 4.659148 4.664424 4.685085 0.007945 0.007557 -0.010789 | 4.661396 4.665697 4.683939 0.005764 0.007960 -0.010180 |
| 45.4 | A | 0.9177 | 4.658737 4.665621 4.684000 0.007618 0.005740 -0.010227 | 4.661892 4.664542 4.685003 0.006149 0.009762 -0.010732 |
| 45.9 | A | 0.9024 | 4.659729 4.665051 4.684233 0.007393 0.008712 -0.011362 | 4.660838 4.665166 4.684885 0.006334 0.006694 -0.009582 |
| 48.2 | A | 0.9899 | 4.658210 4.666016 4.685151 0.008958 0.008115 -0.012534 | 4.662468 4.664284 4.684115 0.004783 0.007317 -0.008424 |
| 48.5 | A | 0.7906 | 4.658985 4.664735 4.684393 0.006809 0.008784 -0.010847 | 4.661483 4.665367 4.684644 0.006933 0.006641 -0.010106 |
| 49.3 | A | 1.2823 | 4.662689 4.663591 4.685088 0.008905 0.006214 -0.010877 | 4.658511 4.666918 4.684510 0.004814 0.009273 -0.010014 |
| 49.5 | A | 1.0088 | 4.660806 4.663406 4.683657 0.006361 0.008633 -0.010763 | 4.659990 4.667071 4.685572 0.007342 0.006747 -0.010157 |
| 50.5 | A | 1.0261 | 4.662039 4.664970 4.684816 0.008391 0.007716 -0.011160 | 4.658841 4.665314 4.684457 0.005407 0.007705 -0.009782 |
| 51.6 | A | 1.0097 | 4.659907 4.664936 4.683450 0.006536 0.008270 -0.011066 | 4.660833 4.665324 4.685763 0.007272 0.007140 -0.009874 |
| 52.0 | A | 1.0484 | 4.660786 4.662867 4.689294 0.009142 0.007908 -0.010969 | 4.659971 4.667597 4.680086 0.004643 0.007524 -0.009959 |
| 53.3 | A | 1.0147 | 4.657317 4.665383 4.687232 0.008009 0.007543 -0.011825 | 4.663520 4.665208 4.682194 0.005759 0.007901 -0.009220 |
| 53.8 | A | 1.0337 | 4.662145 4.666143 4.681197 0.005348 0.007999 -0.009890 | 4.658840 4.664346 4.688343 0.008408 0.007527 -0.011058 |
| 54.5 | A | 0.9465 | 4.663813 4.660962 4.682981 0.009851 0.005936 -0.010068 | 4.656915 4.669312 4.686233 0.003880 0.009534 -0.010910 |
| 55.7 | A | 0.9830 | 4.663819 4.663062 4.684789 0.006683 0.007911 -0.009608 | 4.656975 4.667473 4.684590 0.007067 0.007499 -0.011414 |
| 55.7 | A | 0.8957 | 4.660174 4.668820 4.680196 0.005463 0.006974 -0.009993 | 4.660423 4.661506 4.689037 0.008333 0.008542 -0.010974 |
| 56.7 | A | 1.0970 | 4.660249 4.666078 4.684200 0.009185 0.004257 -0.011750 | 4.660794 4.664701 4.685355 0.004573 0.011060 -0.009290 |
| 58.3 | A | 1.0155 | 4.655187 4.667200 4.687738 0.011215 0.003038 -0.011805 | 4.665895 4.663376 4.681868 0.002553 0.012524 -0.009075 |
| 58.7 | A | 0.9392 | 4.662894 4.666401 4.680087 0.003773 0.002671 -0.004898 | 4.658093 4.664246 4.689198 0.009890 0.012746 -0.015860 |
| 59.4 | A | 0.9705 | 4.659269 4.664131 4.683857 0.007246 0.006848 -0.009883 | 4.661641 4.666574 4.685569 0.006440 0.008590 -0.010890 |
| 59.7 | A | 0.9818 | 4.666834 4.655430 4.686064 0.006009 0.010375 -0.008808 | 4.654197 4.675407 4.683397 0.007886 0.005039 -0.012144 |
| 61.5 | A | 0.8078 | 4.662225 4.668971 4.680019 0.003550 0.006692 -0.009230 | 4.658321 4.661409 4.689311 0.010242 0.008820 -0.011672 |
| 61.8 | A | 0.9966 | 4.660225 4.665690 4.684990 0.007354 0.005834 -0.009447 | 4.660888 4.665138 4.684562 0.006463 0.009716 -0.011592 |
| 62.3 | A | 0.9494 | 4.657234 4.667348 4.684711 0.006895 0.009489 -0.012168 | 4.663781 4.663283 4.684657 0.006927 0.005994 -0.008812 |
| 63.9 | A | 1.0715 | 4.664117 4.662147 4.685759 0.005951 0.008567 -0.009420 | 4.657205 4.668695 4.683647 0.007709 0.006801 -0.011247 |
| 64.7 | A | 0.9642 | 4.661194 4.664770 4.682083 0.004993 0.010284 -0.010726 | 4.659978 4.665734 4.687362 0.008809 0.005300 -0.010183 |
| 69.9 | A | 0.6582 | 4.660702 4.664369 4.685256 0.008025 0.006015 -0.010031 | 4.659863 4.665812 4.683765 0.005746 0.009438 -0.010870 |
| 70.3 | A | 0.8415 | 4.661758 4.662958 4.685174 0.006713 0.006671 -0.009058 | 4.659033 4.667561 4.684160 0.007080 0.008826 -0.011847 |
| 79.8 | A | 0.6568 | 4.657653 4.661716 4.681027 0.006002 0.007648 -0.010775 | 4.662694 4.668316 4.687858 0.007789 0.007755 -0.010175 |
| 87.0 | A | 1.3457 | 4.642140 4.647060 4.666520 0.008279 0.008358 -0.009037 | 4.680066 4.684764 4.704173 0.005386 0.007039 -0.011986 |
| 90.5 | A | 1.1497 | 4.663776 4.663453 4.684957 0.004653 0.007628 -0.009225 | 4.657045 4.667152 4.684794 0.009323 0.007798 -0.011680 |
| 92.9 | A | 1.1025 | 4.660418 4.664687 4.683898 0.007031 0.007954 -0.010885 | 4.660733 4.665949 4.685571 0.006772 0.007497 -0.010184 |
| 96.9 | A | 1.0106 | 4.663485 4.664533 4.685950 0.006444 0.007622 -0.011841 | 4.657404 4.666115 4.683462 0.007287 0.007886 -0.009011 |
| 98.0 | A | 0.8817 | 4.659816 4.661902 4.682520 0.007498 0.008507 -0.009359 | 4.660910 4.668523 4.686785 0.006268 0.006961 -0.011550 |
| 99.6 | A | 0.9188 | 4.657568 4.666664 4.685622 0.006159 0.006330 -0.011352 | 4.663219 4.663621 4.683594 0.007539 0.009213 -0.009474 |
| 100.9 | A | 1.1957 | 4.660255 4.664140 4.681438 0.006408 0.007121 -0.010428 | 4.660861 4.666729 4.688088 0.007264 0.008339 -0.010482 |
| 101.5 | A | 1.0461 | 4.660720 4.663785 4.685000 0.010215 0.007866 -0.012151 | 4.660261 4.666637 4.684252 0.003422 0.007532 -0.008733 |
| 102.4 | A | 1.0615 | 4.656942 4.667059 4.683779 0.008061 0.005736 -0.010694 | 4.663618 4.663344 4.685545 0.005739 0.009755 -0.010293 |
| 104.4 | A | 1.0346 | 4.659222 4.665446 4.687571 0.012943 0.005268 -0.012905 | 4.661628 4.665030 4.681943 0.000776 0.010225 -0.008076 |
| 105.4 | A | 0.6307 | 4.656933 4.665043 4.686923 0.005132 0.010258 -0.009834 | 4.663347 4.664946 4.681948 0.008642 0.005055 -0.011120 |
| 106.6 | A | 0.8586 | 4.660134 4.669812 4.686655 0.003784 0.009460 -0.011872 | 4.660361 4.660369 4.682458 0.009850 0.005989 -0.009097 |
| 107.2 | A | 0.8335 | 4.661215 4.660151 4.691025 0.009351 0.010883 -0.011980 | 4.659223 4.669965 4.677911 0.004425 0.004627 -0.008939 |
| 108.3 | A | 0.8521 | 4.663951 4.663337 4.682803 0.005749 0.010110 -0.009941 | 4.656481 4.666618 4.686151 0.008076 0.005396 -0.011114 |
| 110.0 | A | 0.8528 | 4.666593 4.663157 4.681102 0.005054 0.006821 -0.008642 | 4.653844 4.667043 4.688030 0.008716 0.008708 -0.012396 |
| 111.2 | A | 0.9205 | 4.665719 4.663545 4.682721 0.008281 0.005094 -0.009393 | 4.654859 4.666513 4.686427 0.005526 0.010341 -0.011471 |
| 111.8 | A | 0.7826 | 4.662907 4.665635 4.680313 0.003233 0.006862 -0.006599 | 4.657483 4.664215 4.688631 0.010497 0.008546 -0.014204 |
| 113.5 | A | 0.9533 | 4.666809 4.664480 4.682394 0.005393 0.002260 -0.010524 | 4.653876 4.665649 4.686698 0.008381 0.013111 -0.010463 |
| 114.0 | A | 0.9951 | 4.658089 4.669688 4.683126 0.007199 0.007049 -0.011942 | 4.662468 4.660584 4.685974 0.006481 0.008351 -0.008877 |
| 116.2 | A | 0.8414 | 4.660847 4.669319 4.676588 0.007980 0.005700 -0.006245 | 4.659731 4.660888 4.692273 0.005580 0.009748 -0.014633 |
| 117.5 | A | 0.8291 | 4.660240 4.665279 4.685277 0.003906 0.005323 -0.009532 | 4.660247 4.664848 4.683658 0.009730 0.010203 -0.011391 |
| 118.3 | A | 1.0535 | 4.665454 4.658992 4.688219 0.007792 0.010450 -0.010793 | 4.655453 4.671401 4.680786 0.005867 0.005114 -0.009966 |
| 118.7 | A | 0.8811 | 4.663303 4.664599 4.684529 0.003236 0.009098 -0.008887 | 4.657143 4.665470 4.684296 0.010577 0.006185 -0.011959 |
| 119.7 | A | 0.7816 | 4.661303 4.662205 4.682360 0.009300 0.010066 -0.004948 | 4.659219 4.668050 4.686714 0.004393 0.005331 -0.016056 |
| 120.6 | A | 0.8556 | 4.662892 4.663235 4.681437 0.004184 0.010281 -0.009249 | 4.657562 4.666837 4.687677 0.009747 0.005091 -0.011743 |
| 122.1 | A | 1.0055 | 4.658166 4.670671 4.685648 0.004571 0.002512 -0.013362 | 4.662766 4.659790 4.683711 0.009176 0.012978 -0.007473 |
| 124.4 | A | 0.6565 | 4.659566 4.669343 4.680825 0.005164 0.005832 -0.010818 | 4.660723 4.660583 4.688013 0.008643 0.009567 -0.010138 |
| 125.1 | A | 0.8551 | 4.667130 4.654030 4.685226 0.003041 0.010874 -0.011475 | 4.653285 4.676135 4.683629 0.010799 0.004668 -0.009457 |
| 126.1 | A | 0.5120 | 4.660305 4.666574 4.683834 0.008099 0.008763 -0.010078 | 4.659891 4.663195 4.684821 0.005634 0.006632 -0.010858 |
| 126.7 | A | 0.5686 | 4.662828 4.663299 4.685469 0.006843 0.007791 -0.010036 | 4.657453 4.666654 4.683242 0.006891 0.007639 -0.010947 |
| 128.1 | A | 0.8131 | 4.669036 4.669047 4.692986 0.007040 0.009667 -0.006935 | 4.651623 4.661319 4.676102 0.006624 0.005740 -0.013988 |
| 129.1 | A | 0.7828 | 4.660273 4.667831 4.687599 0.010480 0.005858 -0.012844 | 4.660289 4.662271 4.681365 0.003245 0.009587 -0.007977 |
| 129.9 | A | 0.5720 | 4.669895 4.673966 4.694546 0.008395 0.009503 -0.009358 | 4.650545 4.656200 4.674393 0.005369 0.005946 -0.011617 |
| 130.4 | A | 0.8913 | 4.642417 4.643889 4.670353 0.006047 0.005947 -0.013466 | 4.678585 4.687152 4.699082 0.007587 0.009501 -0.007618 |
| 131.3 | A | 0.6186 | 4.656653 4.656993 4.678684 0.003923 0.009755 -0.010725 | 4.663942 4.673172 4.690229 0.009809 0.005705 -0.010219 |
| 132.9 | A | 0.7268 | 4.659653 4.666512 4.681976 0.004631 0.007818 -0.008151 | 4.660761 4.663716 4.686827 0.009177 0.007594 -0.012865 |
| 133.8 | A | 0.6520 | 4.663275 4.666565 4.681354 0.003855 0.007955 -0.008276 | 4.656872 4.663194 4.687246 0.009915 0.007500 -0.012666 |
| 135.4 | A | 0.4790 | 4.655907 4.667801 4.688662 0.003541 0.013214 -0.011460 | 4.664243 4.662057 4.679938 0.010100 0.002167 -0.009540 |
| 135.9 | A | 0.6436 | 4.657935 4.668674 4.682980 0.009250 0.005149 -0.011575 | 4.662458 4.660956 4.685627 0.004541 0.010390 -0.009385 |
| 136.3 | A | 0.5276 | 4.665633 4.660571 4.685169 0.012808 0.004061 -0.011928 | 4.654661 4.669160 4.683487 0.000880 0.011230 -0.008998 |
| 137.2 | A | 0.6134 | 4.656847 4.664122 4.688618 0.006246 0.012458 -0.011663 | 4.663312 4.665903 4.680271 0.007543 0.002945 -0.009248 |
| 137.8 | A | 0.5822 | 4.658763 4.664028 4.689223 0.012033 0.006811 -0.012392 | 4.661358 4.665880 4.679707 0.001792 0.008611 -0.008530 |
| 138.1 | A | 0.5772 | 4.658569 4.663718 4.681298 0.006012 0.006511 -0.010492 | 4.661667 4.665884 4.687459 0.007759 0.008852 -0.010283 |
| 138.6 | A | 0.6317 | 4.658383 4.664611 4.685640 0.007276 0.009262 -0.010579 | 4.662011 4.665611 4.683156 0.006224 0.006173 -0.010493 |
| 139.1 | A | 0.4974 | 4.660968 4.661675 4.684601 0.007754 0.007636 -0.010589 | 4.659287 4.668222 4.684188 0.006056 0.007723 -0.010301 |
| 139.4 | A | 0.5380 | 4.662685 4.661222 4.684534 0.008866 0.007575 -0.010273 | 4.657360 4.668593 4.684287 0.004943 0.007796 -0.010732 |
| 140.3 | A | 0.6500 | 4.660709 4.663359 4.685356 0.006784 0.009144 -0.009994 | 4.659562 4.666490 4.683424 0.007005 0.006197 -0.010877 |
| 140.6 | A | 0.5303 | 4.665152 4.662025 4.685710 0.006165 0.009409 -0.010245 | 4.655179 4.667851 4.682899 0.007496 0.006120 -0.010713 |
| 141.4 | A | 0.5948 | 4.660540 4.665460 4.682849 0.008029 0.005384 -0.009464 | 4.659742 4.664435 4.685943 0.005627 0.010313 -0.011512 |
| 142.8 | A | 0.3616 | 4.662865 4.664120 4.683140 0.007117 0.006184 -0.009666 | 4.657383 4.665639 4.685612 0.006638 0.009277 -0.011347 |
| 164.5 | A | 0.3313 | 4.659616 4.664398 4.685389 0.006949 0.008123 -0.010836 | 4.660472 4.665342 4.683214 0.006706 0.007307 -0.010107 |
| 166.0 | A | 0.4491 | 4.659253 4.665438 4.684832 0.007470 0.007302 -0.011145 | 4.660851 4.664161 4.683783 0.006251 0.008027 -0.009808 |
| 166.5 | A | 0.5095 | 4.659197 4.666369 4.684630 0.006603 0.007179 -0.010375 | 4.660889 4.663329 4.683851 0.007098 0.008247 -0.010704 |
| 168.6 | A | 0.4718 | 4.658915 4.665295 4.684471 0.007206 0.007859 -0.010751 | 4.661167 4.664369 4.684166 0.006482 0.007570 -0.010246 |
| 169.4 | A | 0.2580 | 4.660087 4.665263 4.683850 0.006747 0.007534 -0.010252 | 4.660058 4.664499 4.684756 0.006987 0.007890 -0.010722 |
| 170.1 | A | 0.5273 | 4.660434 4.664467 4.684912 0.006536 0.007509 -0.010142 | 4.659727 4.665235 4.683683 0.007203 0.007828 -0.010863 |
| 170.6 | A | 0.2964 | 4.660129 4.665043 4.684942 0.006576 0.007666 -0.010299 | 4.660030 4.664721 4.683675 0.007169 0.007762 -0.010676 |
| 171.8 | A | 0.2851 | 4.660245 4.665110 4.683826 0.007121 0.007261 -0.010785 | 4.659918 4.664677 4.684796 0.006624 0.008166 -0.010176 |
| 172.4 | A | 0.3508 | 4.660797 4.664705 4.684268 0.006790 0.007473 -0.010555 | 4.659392 4.665072 4.684371 0.006955 0.007942 -0.010401 |
| 173.0 | A | 0.4414 | 4.659755 4.663991 4.684306 0.006867 0.007679 -0.010433 | 4.660353 4.665794 4.684392 0.006842 0.007718 -0.010552 |
| 173.8 | A | 0.5832 | 4.659639 4.664151 4.682710 0.006303 0.007313 -0.009948 | 4.660671 4.665708 4.686055 0.007385 0.008109 -0.011104 |
| 175.7 | A | 0.4812 | 4.660961 4.664240 4.684974 0.007293 0.008130 -0.010105 | 4.659267 4.665607 4.683724 0.006397 0.007318 -0.010897 |
| 176.7 | A | 0.3666 | 4.659908 4.664444 4.683973 0.007243 0.007523 -0.010324 | 4.660301 4.665375 4.684646 0.006492 0.007919 -0.010642 |
| 177.1 | A | 0.5304 | 4.660766 4.664684 4.683583 0.006579 0.007778 -0.010662 | 4.659495 4.665165 4.685270 0.007155 0.007616 -0.010325 |
| 179.9 | A | 0.4374 | 4.660779 4.665743 4.681701 0.007364 0.008549 -0.012105 | 4.659381 4.664061 4.686966 0.006431 0.006933 -0.008756 |
| 181.9 | A | 0.4057 | 4.658980 4.664452 4.684408 0.006820 0.006282 -0.009637 | 4.661235 4.665458 4.684354 0.006914 0.009164 -0.011267 |
| 183.6 | A | 0.4427 | 4.660362 4.664987 4.684478 0.006611 0.007905 -0.010856 | 4.659859 4.664908 4.684264 0.007182 0.007565 -0.010020 |
| 184.4 | A | 0.5576 | 4.658693 4.664228 4.684285 0.006724 0.007127 -0.009576 | 4.661682 4.665835 4.684617 0.007136 0.008381 -0.011285 |
| 185.2 | A | 0.4255 | 4.659843 4.664005 4.684893 0.006562 0.007516 -0.009954 | 4.660382 4.665878 4.683817 0.007209 0.007947 -0.010925 |
| 186.2 | A | 0.4613 | 4.660814 4.665554 4.685709 0.006798 0.007513 -0.010749 | 4.659485 4.664364 4.683080 0.006971 0.007965 -0.010101 |
| 190.1 | A | 0.1712 | 4.660058 4.665107 4.684354 0.006984 0.007682 -0.010445 | 4.660094 4.664672 4.684296 0.006750 0.007745 -0.010499 |

The mean of a mode's two senses misses the relaxed cell's ε∞ by up to 0.071, mostly because these runs sample the k-points differently. What the two senses share cancels in their difference.

So the Raman tensors, in Å²/√amu, are as follows, with one for each partner of a degenerate mode.

| cm⁻¹ | Symmetry | xx | yy | zz | yz | xz | xy |
| --- | --- | --- | --- | --- | --- | --- | --- |
| 23.7 | A | -0.161 | 0.131 | -0.095 | -0.089 | 0.010 | -0.002 |
| 24.3 | A | 0.063 | -0.156 | 0.092 | -0.024 | 0.076 | -0.007 |
| 25.5 | A | -0.034 | 0.096 | -0.017 | 0.057 | 0.046 | -0.075 |
| 26.4 | A | 0.122 | -0.048 | 0.015 | -0.037 | -0.083 | 0.086 |
| 27.3 | A | 0.061 | 0.065 | -0.126 | -0.068 | 0.118 | 0.015 |
| 28.1 | A | -0.056 | 0.021 | 0.106 | -0.012 | 0.058 | 0.011 |
| 28.6 | A | -0.151 | 0.067 | 0.117 | 0.025 | 0.068 | -0.015 |
| 29.3 | A | -0.099 | 0.045 | 0.034 | -0.082 | 0.094 | 0.011 |
| 29.5 | A | 0.040 | -0.064 | 0.024 | 0.122 | -0.088 | -0.013 |
| 29.9 | A | 0.093 | -0.050 | 0.029 | 0.092 | -0.017 | 0.025 |
| 31.0 | A | 0.056 | -0.158 | 0.123 | 0.087 | -0.144 | 0.072 |
| 31.7 | A | -0.192 | -0.019 | 0.125 | 0.146 | -0.025 | -0.116 |
| 32.6 | A | -0.005 | 0.300 | -0.025 | -0.187 | 0.097 | -0.019 |
| 33.4 | A | 0.018 | 0.046 | -0.093 | -0.059 | -0.155 | 0.064 |
| 34.9 | A | -0.392 | 0.307 | 0.079 | -0.062 | 0.096 | -0.049 |
| 35.6 | A | -0.039 | -0.026 | -0.035 | 0.076 | -0.151 | 0.060 |
| 37.3 | A | -0.108 | 0.284 | -0.202 | -0.004 | -0.144 | -0.007 |
| 38.3 | A | 0.138 | 0.050 | -0.149 | -0.149 | -0.036 | 0.050 |
| 38.6 | A | 0.076 | 0.122 | -0.115 | -0.018 | -0.184 | 0.048 |
| 39.0 | A | -0.172 | 0.103 | 0.057 | 0.267 | -0.249 | -0.110 |
| 39.5 | A | -0.167 | -0.189 | 0.342 | 0.033 | 0.286 | -0.165 |
| 40.7 | A | 0.104 | -0.173 | -0.014 | -0.097 | 0.051 | 0.040 |
| 41.6 | A | -0.201 | 0.316 | -0.130 | -0.045 | -0.144 | -0.024 |
| 43.1 | A | 0.074 | -0.172 | -0.063 | -0.105 | 0.230 | 0.041 |
| 43.2 | A | -0.133 | -0.076 | 0.068 | 0.129 | -0.024 | -0.036 |
| 45.4 | A | -0.187 | 0.064 | -0.060 | 0.087 | -0.239 | 0.030 |
| 45.9 | A | -0.067 | -0.007 | -0.039 | 0.064 | 0.122 | -0.108 |
| 48.2 | A | -0.235 | 0.095 | 0.057 | 0.230 | 0.044 | -0.226 |
| 48.5 | A | -0.172 | -0.044 | -0.017 | -0.009 | 0.148 | -0.051 |
| 49.3 | A | 0.178 | -0.141 | 0.025 | 0.174 | -0.130 | -0.037 |
| 49.5 | A | 0.044 | -0.198 | -0.104 | -0.053 | 0.102 | -0.033 |
| 50.5 | A | 0.170 | -0.018 | 0.019 | 0.159 | 0.001 | -0.073 |
| 51.6 | A | -0.050 | -0.021 | -0.125 | -0.040 | 0.061 | -0.064 |
| 52.0 | A | 0.042 | -0.246 | 0.479 | 0.234 | 0.020 | -0.053 |
| 53.3 | A | -0.333 | 0.009 | 0.271 | 0.121 | -0.019 | -0.140 |
| 53.8 | A | 0.174 | 0.095 | -0.377 | -0.161 | 0.025 | 0.062 |
| 54.5 | A | 0.397 | -0.481 | -0.187 | 0.344 | -0.207 | 0.049 |
| 55.7 | A | 0.380 | -0.245 | 0.011 | -0.021 | 0.023 | 0.100 |
| 55.7 | A | -0.015 | 0.445 | -0.538 | -0.175 | -0.095 | 0.060 |
| 56.7 | A | -0.027 | 0.068 | -0.057 | 0.229 | -0.338 | -0.122 |
| 58.3 | A | -0.575 | 0.205 | 0.315 | 0.465 | -0.509 | -0.147 |
| 58.7 | A | 0.279 | 0.125 | -0.529 | -0.355 | -0.585 | 0.636 |
| 59.4 | A | -0.133 | -0.137 | -0.096 | 0.045 | -0.098 | 0.057 |
| 59.7 | A | 0.702 | -1.109 | 0.148 | -0.104 | 0.296 | 0.185 |
| 61.5 | A | 0.264 | 0.510 | -0.627 | -0.452 | -0.144 | 0.165 |
| 61.8 | A | -0.036 | 0.030 | 0.023 | 0.049 | -0.212 | 0.117 |
| 62.3 | A | -0.376 | 0.233 | 0.003 | -0.002 | 0.201 | -0.193 |
| 63.9 | A | 0.352 | -0.333 | 0.107 | -0.089 | 0.090 | 0.093 |
| 64.7 | A | 0.069 | -0.055 | -0.299 | -0.216 | 0.282 | -0.031 |
| 69.9 | A | 0.070 | -0.120 | 0.124 | 0.189 | -0.284 | 0.070 |
| 70.3 | A | 0.177 | -0.298 | 0.066 | -0.024 | -0.140 | 0.181 |
| 79.8 | A | -0.418 | -0.548 | -0.567 | -0.148 | -0.009 | -0.050 |
| 87.0 | A | -1.537 | -1.528 | -1.526 | 0.117 | 0.053 | 0.119 |
| 90.5 | A | 0.319 | -0.175 | 0.008 | -0.221 | -0.008 | 0.116 |
| 92.9 | A | -0.016 | -0.062 | -0.083 | 0.013 | 0.023 | -0.035 |
| 96.9 | A | 0.328 | -0.085 | 0.134 | -0.045 | -0.014 | -0.153 |
| 98.0 | A | -0.068 | -0.409 | -0.264 | 0.076 | 0.096 | 0.135 |
| 99.6 | A | -0.335 | 0.181 | 0.120 | -0.082 | -0.171 | -0.111 |
| 100.9 | A | -0.028 | -0.118 | -0.303 | -0.039 | -0.056 | 0.002 |
| 101.5 | A | 0.024 | -0.149 | 0.039 | 0.354 | 0.017 | -0.178 |
| 102.4 | A | -0.343 | 0.191 | -0.091 | 0.119 | -0.206 | -0.021 |
| 104.4 | A | -0.127 | 0.022 | 0.297 | 0.641 | -0.261 | -0.255 |
| 105.4 | A | -0.554 | 0.008 | 0.430 | -0.303 | 0.450 | 0.111 |
| 106.6 | A | -0.014 | 0.600 | 0.267 | -0.385 | 0.220 | -0.176 |
| 107.2 | A | 0.130 | -0.642 | 0.858 | 0.322 | 0.409 | -0.199 |
| 108.3 | A | 0.478 | -0.210 | -0.214 | -0.149 | 0.302 | 0.075 |
| 110.0 | A | 0.815 | -0.248 | -0.443 | -0.234 | -0.121 | 0.240 |
| 111.2 | A | 0.643 | -0.176 | -0.220 | 0.163 | -0.311 | 0.123 |
| 111.8 | A | 0.378 | 0.099 | -0.580 | -0.506 | -0.117 | 0.530 |
| 113.5 | A | 0.740 | -0.067 | -0.246 | -0.171 | -0.621 | -0.003 |
| 114.0 | A | -0.240 | 0.499 | -0.156 | 0.039 | -0.071 | -0.168 |
| 116.2 | A | 0.072 | 0.546 | -1.016 | 0.156 | -0.262 | 0.544 |
| 117.5 | A | 0.000 | 0.028 | 0.106 | -0.383 | -0.321 | 0.122 |
| 118.3 | A | 0.518 | -0.642 | 0.385 | 0.100 | 0.276 | -0.043 |
| 118.7 | A | 0.381 | -0.054 | 0.014 | -0.454 | 0.180 | 0.190 |
| 119.7 | A | 0.145 | -0.408 | -0.304 | 0.342 | 0.330 | 0.775 |
| 120.6 | A | 0.340 | -0.230 | -0.398 | -0.355 | 0.331 | 0.159 |
| 122.1 | A | -0.249 | 0.590 | 0.105 | -0.250 | -0.568 | -0.319 |
| 124.4 | A | -0.096 | 0.728 | -0.597 | -0.289 | -0.310 | -0.056 |
| 125.1 | A | 0.883 | -1.410 | 0.102 | -0.495 | 0.396 | -0.129 |
| 126.1 | A | 0.044 | 0.360 | -0.105 | 0.263 | 0.227 | 0.083 |
| 126.7 | A | 0.515 | -0.322 | 0.214 | -0.005 | 0.015 | 0.087 |
| 128.1 | A | 1.168 | 0.518 | 1.132 | 0.028 | 0.263 | 0.473 |
| 129.1 | A | -0.001 | 0.387 | 0.434 | 0.504 | -0.260 | -0.339 |
| 129.9 | A | 1.845 | 1.694 | 1.921 | 0.288 | 0.339 | 0.215 |
| 130.4 | A | -2.213 | -2.647 | -1.757 | -0.094 | -0.217 | -0.358 |
| 131.3 | A | -0.642 | -1.426 | -1.018 | -0.519 | 0.357 | -0.045 |
| 132.9 | A | -0.083 | 0.210 | -0.364 | -0.341 | 0.017 | 0.354 |
| 133.8 | A | 0.535 | 0.282 | -0.493 | -0.507 | 0.038 | 0.367 |
| 135.4 | A | -0.949 | 0.654 | 0.993 | -0.747 | 1.258 | -0.219 |
| 135.9 | A | -0.383 | 0.654 | -0.224 | 0.399 | -0.444 | -0.186 |
| 136.3 | A | 1.134 | -0.888 | 0.174 | 1.233 | -0.741 | -0.303 |
| 137.2 | A | -0.575 | -0.158 | 0.742 | -0.115 | 0.846 | -0.215 |
| 137.8 | A | -0.243 | -0.173 | 0.891 | 0.959 | -0.169 | -0.362 |
| 138.1 | A | -0.293 | -0.205 | -0.582 | -0.165 | -0.221 | -0.020 |
| 138.6 | A | -0.313 | -0.086 | 0.214 | 0.091 | 0.267 | -0.007 |
| 139.1 | A | 0.184 | -0.718 | 0.045 | 0.186 | -0.010 | -0.032 |
| 139.4 | A | 0.540 | -0.747 | 0.025 | 0.398 | -0.022 | 0.047 |
| 140.3 | A | 0.096 | -0.263 | 0.162 | -0.019 | 0.247 | 0.074 |
| 140.6 | A | 1.025 | -0.599 | 0.289 | -0.137 | 0.338 | 0.048 |
| 141.4 | A | 0.073 | 0.094 | -0.284 | 0.220 | -0.452 | 0.188 |
| 142.8 | A | 0.827 | -0.229 | -0.373 | 0.072 | -0.466 | 0.253 |
| 164.5 | A | -0.141 | -0.155 | 0.358 | 0.040 | 0.134 | -0.120 |
| 166.0 | A | -0.194 | 0.155 | 0.127 | 0.148 | -0.088 | -0.162 |
| 166.5 | A | -0.181 | 0.325 | 0.083 | -0.053 | -0.114 | 0.035 |
| 168.6 | A | -0.260 | 0.107 | 0.035 | 0.084 | 0.033 | -0.058 |
| 169.4 | A | 0.006 | 0.161 | -0.192 | -0.051 | -0.075 | 0.099 |
| 170.1 | A | 0.073 | -0.079 | 0.127 | -0.069 | -0.033 | 0.075 |
| 170.6 | A | 0.018 | 0.059 | 0.233 | -0.109 | -0.018 | 0.069 |
| 171.8 | A | 0.063 | 0.083 | -0.186 | 0.095 | -0.173 | -0.116 |
| 172.4 | A | 0.218 | -0.057 | -0.016 | -0.026 | -0.073 | -0.024 |
| 173.0 | A | -0.074 | -0.223 | -0.011 | 0.003 | -0.005 | 0.015 |
| 173.8 | A | -0.096 | -0.146 | -0.313 | -0.101 | -0.074 | 0.108 |
| 175.7 | A | 0.192 | -0.155 | 0.142 | 0.101 | 0.092 | 0.090 |
| 176.7 | A | -0.058 | -0.138 | -0.100 | 0.112 | -0.059 | 0.047 |
| 177.1 | A | 0.131 | -0.049 | -0.173 | -0.059 | 0.017 | -0.035 |
| 179.9 | A | 0.174 | 0.210 | -0.656 | 0.116 | 0.201 | -0.417 |
| 181.9 | A | -0.303 | -0.135 | 0.007 | -0.013 | -0.387 | 0.219 |
| 183.6 | A | 0.062 | 0.010 | 0.026 | -0.070 | 0.042 | -0.103 |
| 184.4 | A | -0.292 | -0.157 | -0.032 | -0.040 | -0.123 | 0.167 |
| 185.2 | A | -0.069 | -0.240 | 0.138 | -0.083 | -0.055 | 0.124 |
| 186.2 | A | 0.157 | 0.141 | 0.311 | -0.020 | -0.053 | -0.077 |
| 190.1 | A | -0.011 | 0.139 | 0.018 | 0.075 | -0.020 | 0.017 |

#### The lines of a powder

A powder sees only a tensor's mean a and its anisotropy γ, summed in squares over any partners. The activity, here for each primitive cell, is 45a² + 7γ², and the depolarisation ratio is 3γ²/(45a² + 4γ²), which is 0.75 unless the mode keeps the whole symmetry. For the strongest line, at 87 cm⁻¹ (A), a² = 2.3411 and γ² = 0.0927 Å⁴/amu, so 45a² + 7γ² = 106.00. A line's area is the activity times (ν₀ − ν)⁴ (n + 1)/ν, where ν₀ is the laser's 18,797 cm⁻¹ and n is the mode's occupation, here 1.932 at 300 K. These modes include polar ones. Light that is sent straight back makes a wave along its own path, whose field mixes those modes and moves some of their scattering to other frequencies. So the waves were found for 300 directions, and each one's scattering was shared among the modes that it is made of, with a weight of 1/(1 + (Δ/15 cm⁻¹)⁴) for its distance Δ from each. That usually lowers a polar line's activity, and mixing can raise it. The depolarisation ratios are those of the plain tensors. For this line the activity that is seen becomes 105.98. As the share of the light that is sent straight back, this line's is 187 × 10⁻⁹ per cm and steradian.

| cm⁻¹ | Symmetry | a² | γ² | Activity (Å⁴/amu) | Activity seen | Depolarisation | Area (strongest = 100) | Kinetic energy and motion |
| --- | --- | --- | --- | --- | --- | --- | --- | --- |
| 23.7 | A | 0.0017 | 0.0943 | 0.738 | 0.709 | 0.62 | 7.9 | I 58%, Ag 32% |
| 24.3 | A | 0 | 0.0743 | 0.520 | 0.509 | 0.75 | 5.4 | I 52%, Ag 41% |
| 25.5 | A | 0.0002 | 0.0482 | 0.347 | 0.331 | 0.71 | 3.2 | I 51%, Ag 44% |
| 26.4 | A | 0.0009 | 0.0691 | 0.524 | 0.514 | 0.65 | 4.6 | I 52%, Ag 41% |
| 27.3 | A | 0 | 0.0920 | 0.644 | 0.608 | 0.75 | 5.1 | I 58%, Ag 27% |
| 28.1 | A | 0.0006 | 0.0303 | 0.237 | 0.243 | 0.62 | 1.9 | I 55%, Ag 32% |
| 28.6 | A | 0.0001 | 0.0775 | 0.548 | 0.568 | 0.74 | 4.4 | I 58%, Ag 31% |
| 29.3 | A | 0 | 0.0660 | 0.464 | 0.422 | 0.74 | 3.1 | I 55%, Ag 35% |
| 29.5 | A | 0 | 0.0778 | 0.545 | 0.516 | 0.75 | 3.7 | I 53%, Ag 37% |
| 29.9 | A | 0.0006 | 0.0436 | 0.331 | 0.325 | 0.65 | 2.3 | I 55%, Ag 37% |
| 31.0 | A | 0.0001 | 0.165 | 1.16 | 1.13 | 0.75 | 7.5 | I 57%, Ag 31% |
| 31.7 | A | 0.0008 | 0.182 | 1.31 | 1.26 | 0.71 | 8.0 | I 60%, Ag 21% |
| 32.6 | A | 0.0081 | 0.234 | 2.00 | 1.94 | 0.54 | 11.6 | I 62%, Ag 25% |
| 33.4 | A | 0.0001 | 0.111 | 0.779 | 0.750 | 0.74 | 4.3 | I 55%, Ag 33% |
| 34.9 | A | 0 | 0.428 | 2.99 | 2.80 | 0.75 | 14.7 | I 51%, Ag 35% |
| 35.6 | A | 0.0011 | 0.0961 | 0.722 | 0.707 | 0.66 | 3.6 | I 62%, Ag 17% |
| 37.3 | A | 0.0001 | 0.262 | 1.84 | 1.67 | 0.75 | 7.7 | I 57%, Ag 28% |
| 38.3 | A | 0.0002 | 0.143 | 1.01 | 0.898 | 0.74 | 4.0 | I 63%, Ag 16% |
| 38.6 | A | 0.0008 | 0.157 | 1.13 | 1.08 | 0.71 | 4.7 | I 66% |
| 39.0 | A | 0 | 0.501 | 3.51 | 3.43 | 0.75 | 14.6 | I 60%, Ag 16% |
| 39.5 | A | 0 | 0.601 | 4.21 | 3.96 | 0.75 | 16.4 | I 63%, Cu 16% |
| 40.7 | A | 0.0008 | 0.0989 | 0.727 | 0.691 | 0.69 | 2.7 | I 61%, Cu 20% |
| 41.6 | A | 0 | 0.306 | 2.14 | 2.09 | 0.75 | 7.9 | I 61%, Cu 18% |
| 43.1 | A | 0.0029 | 0.243 | 1.83 | 1.71 | 0.66 | 6.0 | I 65%, Cu 16% |
| 43.2 | A | 0.0022 | 0.0881 | 0.716 | 0.721 | 0.59 | 2.5 | I 62%, Cu 21% |
| 45.4 | A | 0.0037 | 0.244 | 1.88 | 1.80 | 0.64 | 5.7 | I 68%, Cu 19% |
| 45.9 | A | 0.0014 | 0.0943 | 0.724 | 0.718 | 0.64 | 2.2 | I 66% |
| 48.2 | A | 0.0007 | 0.416 | 2.94 | 2.85 | 0.74 | 8.1 | I 63%, Cu 20% |
| 48.5 | A | 0.0060 | 0.0942 | 0.931 | 0.841 | 0.44 | 2.4 | I 59%, Cu 23% |
| 49.3 | A | 0.0004 | 0.222 | 1.57 | 1.39 | 0.73 | 3.8 | I 68% |
| 49.5 | A | 0.0074 | 0.0875 | 0.944 | 0.920 | 0.39 | 2.5 | I 63%, Cu 16% |
| 50.5 | A | 0.0032 | 0.121 | 0.995 | 0.959 | 0.58 | 2.5 | I 59%, Cu 21% |
| 51.6 | A | 0.0043 | 0.0370 | 0.451 | 0.427 | 0.33 | 1.1 | I 64%, Cu 16% |
| 52.0 | A | 0.0084 | 0.573 | 4.39 | 4.20 | 0.64 | 10.3 | I 66%, Cu 19% |
| 53.3 | A | 0.0003 | 0.379 | 2.67 | 2.59 | 0.74 | 6.1 | I 62%, Zn 17% |
| 53.8 | A | 0.0013 | 0.358 | 2.56 | 2.65 | 0.72 | 6.1 | I 64%, Zn 17% |
| 54.5 | A | 0.0082 | 1.09 | 8.00 | 6.98 | 0.69 | 15.7 | I 60%, Cu 21% |
| 55.7 | A | 0.0024 | 0.329 | 2.41 | 3.32 | 0.69 | 7.2 | I 70% |
| 55.7 | A | 0.0013 | 0.856 | 6.05 | 4.83 | 0.74 | 10.4 | I 68%, Cu 15% |
| 56.7 | A | 0 | 0.558 | 3.91 | 3.77 | 0.75 | 7.9 | I 69%, Zn 15% |
| 58.3 | A | 0.0003 | 2.20 | 15.4 | 18.0 | 0.75 | 35.6 | I 65%, Zn 16% |
| 58.7 | A | 0.0017 | 3.17 | 22.3 | 18.6 | 0.75 | 36.4 | I 63%, Zn 17% |
| 59.4 | A | 0.0149 | 0.0460 | 0.995 | 1.21 | 0.16 | 2.3 | I 66%, Zn 18% |
| 59.7 | A | 0.0075 | 2.98 | 21.2 | 20.7 | 0.73 | 39.2 | I 63%, Zn 21% |
| 61.5 | A | 0.0024 | 1.83 | 12.9 | 12.6 | 0.74 | 22.6 | I 66%, Zn 17% |
| 61.8 | A | 0 | 0.188 | 1.32 | 1.97 | 0.75 | 3.5 | I 70%, Zn 20% |
| 62.3 | A | 0.0022 | 0.516 | 3.71 | 3.77 | 0.72 | 6.6 | I 70%, Zn 17% |
| 63.9 | A | 0.0018 | 0.436 | 3.13 | 3.27 | 0.72 | 5.4 | I 59%, Cu 22%, Zn 16% |
| 64.7 | A | 0.0090 | 0.486 | 3.80 | 3.90 | 0.62 | 6.4 | I 62%, Zn 18% |
| 69.9 | A | 0.0006 | 0.412 | 2.91 | 2.48 | 0.74 | 3.5 | I 66%, Cu 20% |
| 70.3 | A | 0.0003 | 0.343 | 2.42 | 3.10 | 0.74 | 4.3 | I 68%, Cu 18% |
| 79.8 | A | 0.261 | 0.0933 | 12.4 | 12.4 | 0.02 | 13.7 | I 93% |
| 87.0 | A | 2.34 | 0.0927 | 106 | 106 | 0.00 | 100.0 | I 98% |
| 90.5 | A | 0.0026 | 0.376 | 2.74 | 2.62 | 0.70 | 2.3 | I 86% |
| 92.9 | A | 0.0029 | 0.0092 | 0.194 | 0.192 | 0.17 | 0.2 | I 86% |
| 96.9 | A | 0.0158 | 0.205 | 2.15 | 2.08 | 0.40 | 1.6 | I 83% |
| 98.0 | A | 0.0610 | 0.188 | 4.06 | 3.93 | 0.16 | 3.0 | I 82% |
| 99.6 | A | 0.0001 | 0.384 | 2.69 | 2.56 | 0.75 | 1.9 | I 82% |
| 100.9 | A | 0.0224 | 0.0731 | 1.52 | 1.46 | 0.17 | 1.1 | I 71%, Ag 18% |
| 101.5 | A | 0.0008 | 0.505 | 3.57 | 3.08 | 0.74 | 2.2 | I 73%, Ag 16% |
| 102.4 | A | 0.0066 | 0.386 | 2.99 | 2.77 | 0.63 | 1.9 | I 66%, Ag 24% |
| 104.4 | A | 0.0041 | 1.77 | 12.6 | 11.4 | 0.73 | 7.7 | I 66%, Ag 22% |
| 105.4 | A | 0.0015 | 1.65 | 11.6 | 11.9 | 0.74 | 7.9 | I 63%, Ag 32% |
| 106.6 | A | 0.0806 | 0.968 | 10.4 | 10.2 | 0.39 | 6.6 | I 66%, Ag 26% |
| 107.2 | A | 0.0133 | 2.62 | 18.9 | 14.8 | 0.71 | 9.6 | I 58%, Ag 34% |
| 108.3 | A | 0.0003 | 0.833 | 5.84 | 5.14 | 0.75 | 3.3 | I 66%, Ag 28% |
| 110.0 | A | 0.0017 | 1.76 | 12.4 | 10.2 | 0.74 | 6.3 | I 70%, Ag 23% |
| 111.2 | A | 0.0068 | 1.12 | 8.17 | 9.05 | 0.70 | 5.5 | I 67%, Ag 26% |
| 111.8 | A | 0.0012 | 2.38 | 16.7 | 13.0 | 0.75 | 7.8 | I 62%, Ag 27% |
| 113.5 | A | 0.0202 | 2.07 | 15.4 | 16.7 | 0.68 | 9.7 | I 65%, Ag 26% |
| 114.0 | A | 0.0012 | 0.595 | 4.22 | 4.22 | 0.73 | 2.4 | I 63%, Ag 22% |
| 116.2 | A | 0.0176 | 3.09 | 22.4 | 22.0 | 0.70 | 12.3 | I 63%, Ag 31% |
| 117.5 | A | 0.0020 | 0.803 | 5.71 | 6.49 | 0.73 | 3.6 | I 64%, Ag 27% |
| 118.3 | A | 0.0075 | 1.47 | 10.6 | 9.05 | 0.71 | 4.9 | I 65%, Ag 18%, Cu 16% |
| 118.7 | A | 0.0130 | 0.989 | 7.51 | 8.96 | 0.65 | 4.8 | I 61%, Ag 29% |
| 119.7 | A | 0.0356 | 2.74 | 20.8 | 15.5 | 0.65 | 8.3 | I 72%, Ag 17% |
| 120.6 | A | 0.0092 | 1.23 | 9.02 | 10.4 | 0.69 | 5.4 | I 62%, Ag 24% |
| 122.1 | A | 0.0221 | 1.99 | 14.9 | 15.0 | 0.67 | 7.7 | I 71%, Cu 15% |
| 124.4 | A | 0.0001 | 1.89 | 13.2 | 14.3 | 0.75 | 7.1 | I 61%, Cu 29% |
| 125.1 | A | 0.0201 | 5.33 | 38.2 | 29.6 | 0.72 | 14.6 | I 58%, Cu 20%, Ag 20% |
| 126.1 | A | 0.0099 | 0.551 | 4.30 | 8.72 | 0.62 | 4.2 | I 56%, Cu 29%; stretches Cu–I |
| 126.7 | A | 0.0184 | 0.563 | 4.77 | 10.9 | 0.55 | 5.2 | I 59%, Cu 21%, Ag 18% |
| 128.1 | A | 0.882 | 1.28 | 48.7 | 51.7 | 0.09 | 24.4 | I 69%, Cu 21% |
| 129.1 | A | 0.0748 | 1.48 | 13.7 | 19.0 | 0.48 | 8.8 | I 62%, Cu 21%, Ag 16% |
| 129.9 | A | 3.31 | 0.774 | 154 | 181 | 0.02 | 83.3 | I 68%, Cu 25%; stretches Cu–I |
| 130.4 | A | 4.86 | 1.15 | 227 | 202 | 0.02 | 92.3 | I 74%, Cu 21% |
| 131.3 | A | 1.06 | 1.66 | 59.2 | 55.7 | 0.09 | 25.2 | I 62%, Cu 33%; stretches Cu–I |
| 132.9 | A | 0.0063 | 0.972 | 7.08 | 6.02 | 0.70 | 2.7 | I 56%, Cu 23%, Ag 21% |
| 133.8 | A | 0.0117 | 2.04 | 14.8 | 18.1 | 0.70 | 7.9 | Cu 50%, I 46%; stretches Cu–I |
| 135.4 | A | 0.0541 | 9.79 | 71.0 | 50.9 | 0.71 | 21.8 | Cu 52%, I 45%; stretches Cu–I |
| 135.9 | A | 0.0002 | 2.11 | 14.8 | 20.5 | 0.75 | 8.7 | Cu 50%, I 47%; stretches Cu–I |
| 136.3 | A | 0.0196 | 9.55 | 67.7 | 42.7 | 0.73 | 18.1 | Cu 53%, I 45%; stretches Cu–I |
| 137.2 | A | 0 | 3.68 | 25.8 | 26.3 | 0.75 | 11.0 | Cu 49%, I 49%; stretches Cu–I |
| 137.8 | A | 0.0250 | 4.45 | 32.3 | 29.7 | 0.71 | 12.4 | Cu 50%, I 48%; stretches Cu–I |
| 138.1 | A | 0.129 | 0.347 | 8.25 | 14.8 | 0.14 | 6.1 | Cu 51%, I 48%; stretches Cu–I |
| 138.6 | A | 0.0038 | 0.448 | 3.31 | 12.6 | 0.68 | 5.2 | I 50%, Cu 48%; stretches Cu–I |
| 139.1 | A | 0.0265 | 0.815 | 6.89 | 13.2 | 0.55 | 5.4 | Cu 52%, I 46%; stretches Cu–I |
| 139.4 | A | 0.0037 | 1.74 | 12.3 | 17.5 | 0.73 | 7.1 | I 50%, Cu 49%; stretches Cu–I |
| 140.3 | A | 0 | 0.358 | 2.50 | 8.94 | 0.75 | 3.6 | I 51%, Cu 47%; stretches Cu–I |
| 140.6 | A | 0.0569 | 2.39 | 19.3 | 18.2 | 0.59 | 7.3 | Cu 51%, I 48%; stretches Cu–I |
| 141.4 | A | 0.0015 | 0.999 | 7.06 | 11.4 | 0.74 | 4.5 | I 50%, Cu 48%; stretches Cu–I |
| 142.8 | A | 0.0056 | 2.15 | 15.3 | 21.8 | 0.73 | 8.5 | Cu 50%, I 49%; stretches Cu–I |
| 164.5 | A | 0.0004 | 0.358 | 2.53 | 2.25 | 0.74 | 0.7 | Zn 66%, I 33%; stretches Zn–I |
| 166.0 | A | 0.0009 | 0.281 | 2.01 | 1.68 | 0.72 | 0.5 | Zn 62%, I 33%; stretches Zn–I |
| 166.5 | A | 0.0058 | 0.244 | 1.97 | 1.96 | 0.59 | 0.6 | Zn 62%, I 34%; stretches Zn–I |
| 168.6 | A | 0.0015 | 0.148 | 1.11 | 1.38 | 0.67 | 0.4 | Zn 58%, I 32%; stretches Zn–I |
| 169.4 | A | 0.0001 | 0.148 | 1.04 | 1.50 | 0.75 | 0.4 | Zn 39%, Na 31%, I 29%; stretches Zn–I |
| 170.1 | A | 0.0016 | 0.0686 | 0.553 | 0.842 | 0.59 | 0.2 | Zn 62%, I 32%; stretches Zn–I |
| 170.6 | A | 0.0107 | 0.0901 | 1.11 | 1.18 | 0.32 | 0.3 | Zn 47%, I 29%, Na 24%; stretches Zn–I |
| 171.8 | A | 0.0002 | 0.225 | 1.58 | 1.58 | 0.74 | 0.5 | Zn 46%, I 28%, Na 25%; stretches Zn–I |
| 172.4 | A | 0.0023 | 0.0859 | 0.707 | 1.48 | 0.57 | 0.4 | Zn 53%, I 29%, Na 17%; stretches Zn–I |
| 173.0 | A | 0.0105 | 0.0363 | 0.726 | 1.34 | 0.18 | 0.4 | Zn 64%, I 32%; stretches Zn–I |
| 173.8 | A | 0.0342 | 0.121 | 2.39 | 2.90 | 0.18 | 0.8 | Zn 60%, I 33%; stretches Zn–I |
| 175.7 | A | 0.0035 | 0.186 | 1.46 | 2.45 | 0.62 | 0.7 | Zn 60%, I 31%; stretches Zn–I |
| 176.7 | A | 0.0098 | 0.0593 | 0.856 | 2.07 | 0.26 | 0.6 | Zn 56%, I 28%, Na 15%; stretches Zn–I |
| 177.1 | A | 0.0009 | 0.0851 | 0.638 | 1.10 | 0.67 | 0.3 | Zn 65%, I 31%; stretches Zn–I |
| 179.9 | A | 0.0082 | 1.41 | 10.2 | 4.27 | 0.70 | 1.1 | Zn 66%, I 32%; stretches Zn–I |
| 181.9 | A | 0.0206 | 0.667 | 5.60 | 3.55 | 0.56 | 0.9 | Zn 66%, I 31%; stretches Zn–I |
| 183.6 | A | 0.0011 | 0.0541 | 0.426 | 1.04 | 0.61 | 0.3 | Zn 68%, I 30%; stretches Zn–I |
| 184.4 | A | 0.0258 | 0.184 | 2.45 | 2.71 | 0.29 | 0.7 | Zn 65%, I 29%; stretches Zn–I |
| 185.2 | A | 0.0033 | 0.184 | 1.43 | 2.05 | 0.63 | 0.5 | Zn 61%, I 29%; stretches Zn–I |
| 186.2 | A | 0.0411 | 0.0538 | 2.23 | 3.17 | 0.08 | 0.8 | Zn 66%, I 30%; stretches Zn–I |
| 190.1 | A | 0.0024 | 0.0377 | 0.370 | 2.36 | 0.44 | 0.6 | Na 71% |

The Raman tensors are static ones, which hold for a laser well below the crystal's electronic transitions. On its k-mesh, r²SCAN+rVV10 gives 2.11 eV for both the gap and the smallest direct gap. The r²SCAN run for the field gives a gap of 2.16 eV on its own mesh. The laser's 2.33 eV is above every gap calculated here, so the crystal is likely to absorb the light and scatter it resonantly.

These gaps are only a guide to where absorption starts, since semilocal functionals tend to make gaps too small, a k-mesh can miss the band edges, and excitons are left out. The modes' frequencies and symmetries don't depend on the laser, but the strengths are those of scattering far from resonance, and a spectrum measured with this laser may have different ones.

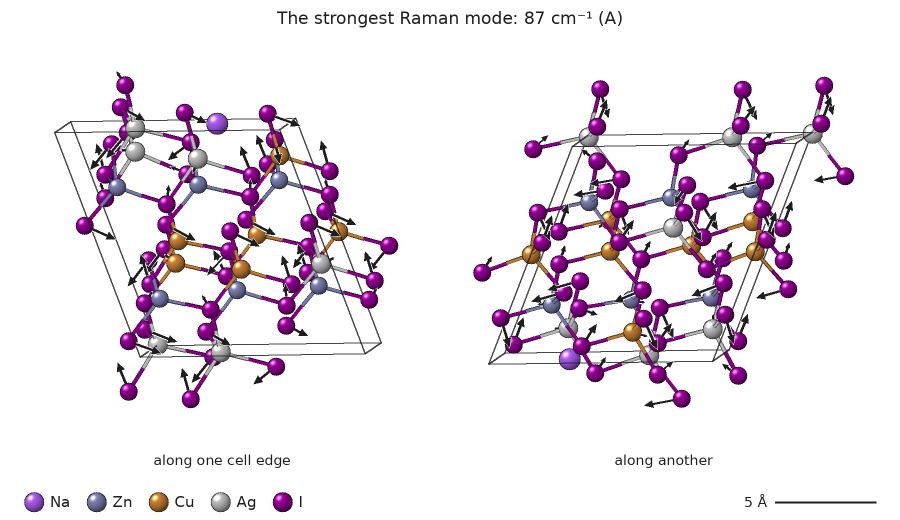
The strongest Raman mode of ordering F2-51 (P1), at 87 cm⁻¹ (A). Its kinetic energy and motion: I 98%. The arrows give the atoms' displacements, much enlarged and seen along two edges of the cell. Those under 15% of the largest are left out.

With each line a Lorentzian of 6 cm⁻¹, an assumed width, the spectrum's peaks are as follows, in % of the tallest.

| cm⁻¹ | Height |
| --- | --- |
| 39 | 30.3 |
| 59 | 62.2 |
| 87 | 42.8 |
| 107 | 20.7 |
| 130 | 100.0 |
| 166 | 2.7 |
| 172 | 2.7 |

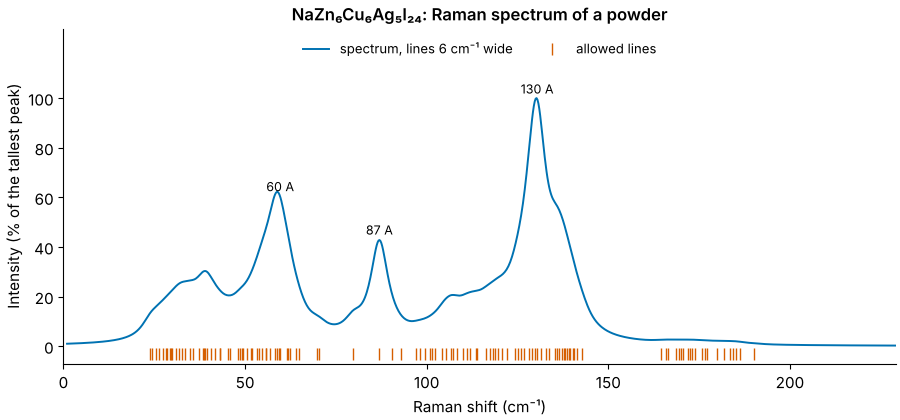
The Stokes Raman spectrum of a powder of ordering F2-51 (P1), for a laser at 532 nm and 300 K, with resonance left out, with an assumed width of 6 cm⁻¹. The ticks mark every real line that symmetry allows.

#### Error bars

Strong modes were repeated from a mesh of 3×3×3, which returned:

| cm⁻¹ | Symmetry | Q | At +Q | At −Q |
| --- | --- | --- | --- | --- |
| 130.4 | A | 0.8913 | 4.701388 4.702327 4.716006 0.002723 0.003525 -0.015420 | 4.740692 4.748970 4.746801 0.004403 0.007294 -0.009365 |
| 135.4 | A | 0.4790 | 4.716130 4.728112 4.735522 0.000116 0.011153 -0.013388 | 4.724961 4.721859 4.726369 0.007011 -0.000412 -0.011311 |

For the mode at 130 cm⁻¹ (A), the tensor above, which is averaged over the symmetry, has a summed square of 15.36 Å⁴/amu. Times (8πQ/V)², with V = 1370.39 Å³, that is 0.004104 for the change in ε∞. The repeat gives 0.004776, which differs by 17%, rounded up. For the mode at 135 cm⁻¹ (A), the tensor above, which is averaged over the symmetry, has a summed square of 6.688 Å⁴/amu. Times (8πQ/V)², with V = 1370.39 Å³, that is 0.0005161 for the change in ε∞. The repeat gives 0.0005721, which differs by 11%, rounded up. So the strengths aren't converged with the k-points, and may be off by more than this. The order of the strongest lines isn't certain.

The error bars are numerical, and rounded up. They leave out the functional's own error, which is usually the larger, and all effects of temperature.

### Ordering F2-199 (P1)

#### The Raman tensors

A vibration scatters light if it changes the polarisability. The modes are from r²SCAN+rVV10. They, the Born charges and ε∞ were calculated in our DFT code.

Third-order perturbation theory was stopped at the time limit that had been set for it. The Raman tensors come from another program, by finite fields. A field E changes the energy by −αE²/2, so it adds to each atom's force, besides its Born charge times E, half of E² times the slope of the polarisability α against that atom's shift. The forces in a few fields therefore give every atom's slopes at once. They were calculated in VASP, in r²SCAN, on the same structure, with plane waves up to 500 eV and a mesh of 2×2×2 k-points through Γ. Without a field VASP found a gap of 2.16 eV. The field acts through the Berry phase of the filled bands, which has a steady state only while the field times the length that the k-mesh repeats over is less than about the gap. So the field was kept to about half of that limit, or less.

VASP puts its field along its own x, y and z in turn, and a symmetric tensor needs six directions. So the crystal was turned by 45° about each of its Cartesian axes, which gives nine, each with both signs of the field. In each field the orbitals took 68 steps of damped dynamics, which cut the squared gradient over 1,000,000-fold. Where both signs take the same steps, what is left of the linear response cancels between them. VASP prints the change of each force over the field as a Born charge, in the turned axes, with a row for each direction of the field. Its ions are, in order, Na1, Cu1, Cu2, Cu3, Cu4, Cu5, Cu6, Zn1, Zn2, Zn3, Zn4, Zn5, Zn6, Ag1, Ag2, Ag3, Ag4, Ag5, I1, I2, I3, I4, I5, I6, I7, I8, I9, I10, I11, I12, I13, I14, I15, I16, I17, I18, I19, I20, I21, I22, I23, I24.

Turned about x, in +0.044 V/Å:

```
 BORN EFFECTIVE CHARGES (including local field effects) (in |e|, cummulative output)
 ---------------------------------------------------------------------------------
 ion    1
    1     1.13043     0.03023    -0.11522
    2    -0.09466     1.18605     0.02451
    3    -0.09369    -0.06387     1.06945
 ion    2
    1     0.98553    -0.00056     0.11375
    2     0.04703     0.99475    -0.05673
    3     0.06986    -0.05163     0.97523
 ion    3
    1     0.98569     0.05870    -0.06754
    2    -0.05949     1.01150     0.01681
    3    -0.01069    -0.04187     0.90246
 ion    4
    1     0.95218     0.07087    -0.06513
    2    -0.04834     1.04180     0.05709
    3    -0.04541    -0.03434     0.95043
 ion    5
    1     1.01793     0.03834    -0.09955
    2    -0.07738     1.06058    -0.01041
    3    -0.05085    -0.11244     0.92641
 ion    6
    1     0.93755    -0.02162     0.09811
    2     0.08856     0.92282     0.03511
    3     0.08898     0.08939     1.09505
 ion    7
    1     1.01817    -0.03422     0.12742
    2     0.05804     0.91864     0.00815
    3     0.07536     0.06464     0.99495
 ion    8
    1     2.03866    -0.19573     0.04649
    2     0.34385     1.99802    -0.02540
    3    -0.02451     0.09644     2.19464
 ion    9
    1     2.20661    -0.39733    -0.08057
    2     0.09226     2.16299    -0.11754
    3    -0.20371     0.21123     2.00308
 ion   10
    1     2.04840    -0.19910     0.24577
    2     0.27602     2.12829    -0.05154
    3    -0.07566     0.19589     2.08018
 ion   11
    1     2.13791    -0.07159     0.11226
    2     0.26254     2.04624    -0.32041
    3    -0.04195     0.15837     2.16385
 ion   12
    1     2.20848    -0.28175    -0.08490
    2     0.15153     2.14758    -0.14363
    3    -0.18692     0.09186     1.97117
 ion   13
    1     1.95548    -0.22125     0.01627
    2     0.23819     2.19993    -0.22687
    3     0.14646     0.17493     2.12273
 ion   14
    1     0.98780     0.08945     0.03451
    2     0.03998     1.21197    -0.01036
    3     0.11015    -0.01645     1.23616
 ion   15
    1     1.16514    -0.02126     0.05553
    2    -0.09512     1.04233     0.05381
    3     0.03312     0.02185     1.26967
 ion   16
    1     1.21448    -0.00195    -0.13499
    2    -0.14847     1.13939     0.07330
    3    -0.09576    -0.03299     1.11035
 ion   17
    1     1.11540     0.09343    -0.08843
    2    -0.06961     1.27903     0.01095
    3    -0.06832    -0.12483     1.08689
 ion   18
    1     1.19977     0.01922     0.00651
    2    -0.00130     1.06634     0.13482
    3     0.07826     0.10520     1.20076
 ion   19
    1    -1.32172    -0.41974     0.16207
    2    -0.52559    -0.99603    -0.10459
    3     0.17442    -0.11803    -1.04306
 ion   20
    1    -1.10749    -0.02188     0.18951
    2    -0.13629    -0.68236     0.27955
    3     0.17722     0.17237    -1.46936
 ion   21
    1    -0.63151     0.29049     0.05117
    2     0.17984    -1.36520    -0.19837
    3    -0.00854    -0.16431    -1.07765
 ion   22
    1    -1.16835     0.31555    -0.31496
    2     0.25441    -1.28646     0.05241
    3    -0.23946    -0.01539    -0.71528
 ion   23
    1    -1.37734    -0.32683     0.06549
    2    -0.45653    -0.94151    -0.11156
    3    -0.02565    -0.16865    -0.86747
 ion   24
    1    -1.01028    -0.07327     0.17750
    2    -0.09955    -0.64163     0.33692
    3     0.10678     0.19531    -1.29299
 ion   25
    1    -0.59800     0.23564    -0.01980
    2     0.10822    -1.25289    -0.23996
    3    -0.07739    -0.18461    -1.03819
 ion   26
    1    -1.31201     0.35177    -0.34059
    2     0.24098    -1.17919     0.14054
    3    -0.28862     0.15874    -0.80110
 ion   27
    1    -1.41073    -0.38172     0.14827
    2    -0.47218    -0.89981    -0.09999
    3     0.23531    -0.04615    -0.93015
 ion   28
    1    -1.07805    -0.05165     0.22574
    2    -0.06664    -0.70335     0.27071
    3     0.19422     0.21388    -1.39313
 ion   29
    1    -0.65372     0.31747     0.02830
    2     0.19484    -1.44784    -0.26097
    3    -0.03452    -0.36074    -1.25747
 ion   30
    1    -1.09317     0.26962    -0.28075
    2     0.27431    -1.35328     0.18552
    3    -0.26985     0.05124    -0.74916
 ion   31
    1    -1.18445    -0.30599     0.06644
    2    -0.43365    -0.81804    -0.16333
    3     0.15628    -0.11610    -0.95468
 ion   32
    1    -0.92391    -0.00190     0.08067
    2    -0.06414    -0.81712     0.33180
    3     0.22352     0.31143    -1.57234
 ion   33
    1    -0.62627     0.32335     0.06273
    2     0.22162    -1.32688    -0.22409
    3     0.00235    -0.22833    -1.04873
 ion   34
    1    -1.16540     0.34810    -0.27975
    2     0.29555    -1.24343     0.02982
    3    -0.19600    -0.02673    -0.61923
 ion   35
    1    -1.39777    -0.37267     0.08330
    2    -0.51308    -0.88268    -0.05638
    3     0.14187    -0.09008    -0.97096
 ion   36
    1    -1.05908    -0.08147     0.14721
    2    -0.15630    -0.70578     0.43286
    3     0.15086     0.31629    -1.33014
 ion   37
    1    -0.64483     0.25265    -0.03088
    2     0.10044    -1.46800    -0.21829
    3    -0.06642    -0.26553    -1.07075
 ion   38
    1    -1.27994     0.30716    -0.34903
    2     0.27699    -1.30746     0.03338
    3    -0.23691    -0.00126    -0.70915
 ion   39
    1    -1.33373    -0.32719     0.12113
    2    -0.49116    -0.92399    -0.12446
    3     0.15918    -0.10879    -0.91756
 ion   40
    1    -1.15459    -0.05682     0.16049
    2    -0.09299    -0.76379     0.40341
    3     0.19822     0.24871    -1.49814
 ion   41
    1    -0.66944     0.18360     0.07040
    2     0.13349    -1.32882    -0.29893
    3     0.04463    -0.47002    -1.28913
 ion   42
    1    -1.07055     0.26248    -0.34579
    2     0.22924    -1.17973     0.13369
    3    -0.22929     0.00461    -0.70397
```

Turned about x, in −0.044 V/Å:

```
 BORN EFFECTIVE CHARGES (including local field effects) (in |e|, cummulative output)
 ---------------------------------------------------------------------------------
 ion    1
    1     1.13014     0.02969    -0.11539
    2    -0.09400     1.18463     0.02448
    3    -0.09186    -0.06492     1.06789
 ion    2
    1     1.00270     0.01307     0.10311
    2     0.04790     0.98593    -0.06294
    3     0.05301    -0.05300     0.98913
 ion    3
    1     0.99930     0.06733    -0.05971
    2    -0.07195     1.00435    -0.00218
    3    -0.01594    -0.04312     0.91529
 ion    4
    1     0.96751     0.07914    -0.06017
    2    -0.05896     1.02917     0.03715
    3    -0.04693    -0.03428     0.96494
 ion    5
    1     1.03146     0.04448    -0.08775
    2    -0.08841     1.05328    -0.03433
    3    -0.05472    -0.11483     0.93992
 ion    6
    1     0.94998    -0.00951     0.09236
    2     0.09019     0.91479     0.02884
    3     0.07355     0.08269     1.10837
 ion    7
    1     1.03372    -0.02096     0.11896
    2     0.06020     0.90840     0.00341
    3     0.06022     0.05950     1.00794
 ion    8
    1     2.04300    -0.18882     0.04424
    2     0.34548     2.00158    -0.02497
    3    -0.03110     0.09818     2.20270
 ion    9
    1     2.21080    -0.39085    -0.08193
    2     0.08763     2.15895    -0.12007
    3    -0.20650     0.20550     2.01328
 ion   10
    1     2.04635    -0.19469     0.24356
    2     0.27571     2.12403    -0.05551
    3    -0.08314     0.19378     2.08600
 ion   11
    1     2.14763    -0.06874     0.11010
    2     0.26753     2.04192    -0.32237
    3    -0.04658     0.15265     2.16810
 ion   12
    1     2.21445    -0.27375    -0.08582
    2     0.15087     2.14522    -0.14923
    3    -0.18699     0.09208     1.97842
 ion   13
    1     1.95859    -0.22109     0.01173
    2     0.23736     2.19375    -0.23448
    3     0.14157     0.17182     2.12156
 ion   14
    1     0.99797     0.09692     0.03239
    2     0.03790     1.20405    -0.02243
    3     0.09632    -0.02018     1.24707
 ion   15
    1     1.17869    -0.01086     0.05158
    2    -0.09878     1.03843     0.04631
    3     0.01953     0.01670     1.28545
 ion   16
    1     1.22698     0.00795    -0.13049
    2    -0.15725     1.13333     0.05614
    3    -0.10067    -0.03575     1.12288
 ion   17
    1     1.12955     0.10173    -0.08530
    2    -0.07777     1.27242    -0.00711
    3    -0.07277    -0.12773     1.10196
 ion   18
    1     1.21392     0.03287     0.00289
    2    -0.00126     1.05454     0.12856
    3     0.06741     0.09841     1.21484
 ion   19
    1    -1.29123    -0.42206     0.16814
    2    -0.51096    -0.99924    -0.09263
    3     0.19704    -0.11138    -1.04327
 ion   20
    1    -1.12038    -0.02854     0.20881
    2    -0.13330    -0.66073     0.30347
    3     0.18110     0.16950    -1.43293
 ion   21
    1    -0.65937     0.26881     0.04727
    2     0.18418    -1.40500    -0.19743
    3    -0.00576    -0.17961    -1.09418
 ion   22
    1    -1.19800     0.31113    -0.32656
    2     0.24121    -1.25949     0.04644
    3    -0.24101    -0.00360    -0.75883
 ion   23
    1    -1.33859    -0.32521     0.07512
    2    -0.43842    -0.93483    -0.09607
    3    -0.00960    -0.16859    -0.85835
 ion   24
    1    -1.02883    -0.08341     0.19449
    2    -0.10038    -0.62281     0.35781
    3     0.10921     0.19057    -1.25508
 ion   25
    1    -0.62338     0.21682    -0.02010
    2     0.11062    -1.28499    -0.24741
    3    -0.07508    -0.19689    -1.07342
 ion   26
    1    -1.32877     0.35252    -0.35045
    2     0.23641    -1.15760     0.12495
    3    -0.29071     0.16932    -0.84006
 ion   27
    1    -1.37194    -0.37557     0.14057
    2    -0.45469    -0.90304    -0.08895
    3     0.25909    -0.03875    -0.93740
 ion   28
    1    -1.10313    -0.06334     0.24670
    2    -0.07000    -0.67613     0.29340
    3     0.19104     0.21126    -1.36395
 ion   29
    1    -0.68753     0.29936     0.02298
    2     0.19574    -1.47660    -0.26367
    3    -0.03302    -0.37064    -1.27916
 ion   30
    1    -1.10801     0.27432    -0.29372
    2     0.26557    -1.31574     0.18592
    3    -0.27194     0.06790    -0.79055
 ion   31
    1    -1.14963    -0.30320     0.06946
    2    -0.41730    -0.81539    -0.14828
    3     0.17934    -0.10440    -0.95642
 ion   32
    1    -0.93539     0.00459     0.09543
    2    -0.06260    -0.79723     0.35193
    3     0.22454     0.31579    -1.53698
 ion   33
    1    -0.64980     0.30517     0.05644
    2     0.22882    -1.37147    -0.22793
    3     0.00720    -0.23854    -1.08018
 ion   34
    1    -1.19454     0.34826    -0.29460
    2     0.28110    -1.20177     0.02887
    3    -0.20080    -0.01614    -0.65094
 ion   35
    1    -1.36160    -0.36873     0.08586
    2    -0.49636    -0.87466    -0.03694
    3     0.16506    -0.08222    -0.96364
 ion   36
    1    -1.07897    -0.09424     0.16700
    2    -0.15621    -0.68917     0.45298
    3     0.15399     0.30945    -1.28939
 ion   37
    1    -0.67639     0.23241    -0.03681
    2     0.09911    -1.49938    -0.22188
    3    -0.06342    -0.27722    -1.10343
 ion   38
    1    -1.29458     0.30828    -0.36129
    2     0.26992    -1.28398     0.03100
    3    -0.23811     0.01019    -0.75133
 ion   39
    1    -1.29147    -0.32630     0.12202
    2    -0.47162    -0.92637    -0.11162
    3     0.18052    -0.10242    -0.92537
 ion   40
    1    -1.17127    -0.06476     0.17742
    2    -0.09090    -0.73788     0.42863
    3     0.19937     0.25150    -1.46683
 ion   41
    1    -0.69228     0.16620     0.06251
    2     0.12205    -1.36119    -0.31178
    3     0.04288    -0.47861    -1.30861
 ion   42
    1    -1.09516     0.26338    -0.36151
    2     0.21713    -1.14976     0.13237
    3    -0.23691     0.02253    -0.74308
```

Turned about y, in +0.044 V/Å:

```
 BORN EFFECTIVE CHARGES (including local field effects) (in |e|, cummulative output)
 ---------------------------------------------------------------------------------
 ion    1
    1     1.08665    -0.11489    -0.04375
    2    -0.10370     1.10749     0.08446
    3     0.06061    -0.02915     1.18942
 ion    2
    1     1.06995     0.05061     0.05957
    2     0.04418     0.93461    -0.06481
    3    -0.00942    -0.05695     0.98071
 ion    3
    1     0.96774    -0.05188    -0.07035
    2    -0.05507     0.94708     0.01909
    3     0.04689    -0.06178     1.01117
 ion    4
    1     0.93718    -0.04760    -0.03478
    2    -0.04786     1.00986     0.04750
    3     0.05756    -0.07163     1.02446
 ion    5
    1     1.01667    -0.09935    -0.03687
    2    -0.07704     0.93429     0.05433
    3     0.06711    -0.06071     1.07980
 ion    6
    1     0.99199     0.11707     0.04987
    2     0.12539     1.07671    -0.04461
    3    -0.03941     0.04216     0.91142
 ion    7
    1     1.04013     0.09291     0.00391
    2     0.06862     0.99725    -0.05820
    3    -0.10355     0.00280     0.92082
 ion    8
    1     2.00883     0.03638     0.22790
    2     0.18541     2.13556    -0.13227
    3    -0.20651     0.18370     2.10117
 ion    9
    1     2.13432    -0.17611     0.13149
    2    -0.22794     2.13141    -0.11613
    3    -0.30280     0.29559     2.11793
 ion   10
    1     2.07620     0.09393     0.27483
    2    -0.00560     2.17935    -0.20340
    3    -0.28879     0.04741     2.00907
 ion   11
    1     2.12230     0.23139     0.19589
    2    -0.01773     2.02674    -0.23535
    3    -0.15484     0.18964     2.21229
 ion   12
    1     2.10254    -0.15740     0.12807
    2    -0.16355     2.03550    -0.12791
    3    -0.25286     0.19965     2.20315
 ion   13
    1     2.12766     0.01292     0.23244
    2     0.02145     2.13783    -0.36064
    3    -0.00278     0.22052     2.02292
 ion   14
    1     1.12708     0.07031     0.08312
    2     0.08095     1.21554    -0.06115
    3     0.16782    -0.05492     1.11520
 ion   15
    1     1.22512     0.08671    -0.03771
    2     0.05662     1.19817     0.12401
    3    -0.00750     0.05144     1.07981
 ion   16
    1     1.14640    -0.10750    -0.12018
    2    -0.09618     1.14856     0.15170
    3     0.00564     0.01481     1.19591
 ion   17
    1     1.12946    -0.10456    -0.00208
    2    -0.09033     1.12920     0.05176
    3     0.12111    -0.12178     1.25048
 ion   18
    1     1.13834     0.05302    -0.12464
    2     0.09300     1.25705     0.02084
    3    -0.06390     0.02265     1.09541
 ion   19
    1    -0.67609    -0.15000     0.15892
    2    -0.18127    -1.13461     0.16373
    3     0.23625     0.10733    -1.55839
 ion   20
    1    -1.02626    -0.23501    -0.12738
    2    -0.21223    -0.85474    -0.25878
    3    -0.05780    -0.40977    -1.40271
 ion   21
    1    -1.00604     0.28801    -0.22245
    2     0.18321    -1.40599     0.00529
    3    -0.18451    -0.03781    -0.71240
 ion   22
    1    -1.48278     0.16696     0.02686
    2     0.22295    -0.98444     0.21118
    3     0.14412     0.17933    -0.70348
 ion   23
    1    -0.79018    -0.12434     0.28850
    2    -0.18750    -1.04474     0.28752
    3     0.30183     0.12445    -1.34296
 ion   24
    1    -0.96646    -0.23324    -0.08896
    2    -0.16976    -0.70293    -0.18056
    3    -0.12044    -0.33814    -1.30115
 ion   25
    1    -0.93553     0.20686    -0.19099
    2     0.07531    -1.36039     0.04301
    3    -0.14069    -0.00009    -0.63831
 ion   26
    1    -1.64894     0.14147     0.02908
    2     0.09398    -0.84302     0.14229
    3     0.15823     0.13474    -0.78714
 ion   27
    1    -0.70520    -0.11161     0.20860
    2    -0.14156    -0.99207     0.08629
    3     0.33706     0.12932    -1.53574
 ion   28
    1    -0.99812    -0.18579    -0.09081
    2    -0.15594    -0.80760    -0.28213
    3    -0.10353    -0.36032    -1.40068
 ion   29
    1    -1.04454     0.20812    -0.21559
    2     0.18762    -1.66648     0.02510
    3    -0.16588    -0.12614    -0.69272
 ion   30
    1    -1.51066     0.14617    -0.04150
    2     0.25418    -0.93478     0.24979
    3    -0.01936     0.16750    -0.73683
 ion   31
    1    -0.63781    -0.15218     0.13271
    2    -0.19777    -1.03048     0.07415
    3     0.28157     0.08584    -1.28917
 ion   32
    1    -1.08900    -0.23348    -0.36327
    2    -0.17439    -0.87673    -0.33869
    3    -0.22253    -0.32776    -1.35785
 ion   33
    1    -0.98419     0.29623    -0.18614
    2     0.21893    -1.41683    -0.01125
    3    -0.15328    -0.07855    -0.64768
 ion   34
    1    -1.43196     0.21917     0.06979
    2     0.28157    -0.93042     0.18499
    3     0.18681     0.16419    -0.65510
 ion   35
    1    -0.74824    -0.18915     0.19442
    2    -0.19513    -1.00339     0.16697
    3     0.32961     0.09508    -1.50037
 ion   36
    1    -1.04422    -0.23258    -0.18650
    2    -0.17352    -0.64449    -0.17330
    3    -0.13312    -0.30135    -1.43556
 ion   37
    1    -1.00715     0.23583    -0.23363
    2     0.17813    -1.51396     0.14318
    3    -0.14572     0.02882    -0.70790
 ion   38
    1    -1.56198     0.16897     0.07399
    2     0.23780    -0.99513     0.19732
    3     0.19106     0.21919    -0.73444
 ion   39
    1    -0.69777    -0.09807     0.18524
    2    -0.16220    -1.04157     0.16239
    3     0.32013     0.11212    -1.43725
 ion   40
    1    -1.13146    -0.26850    -0.17197
    2    -0.14728    -0.80884    -0.25523
    3    -0.12044    -0.37478    -1.49971
 ion   41
    1    -0.87392     0.08488    -0.13842
    2     0.16625    -1.69490    -0.00945
    3    -0.11391    -0.15362    -0.75210
 ion   42
    1    -1.40989     0.07009    -0.02492
    2     0.20360    -0.87527     0.20617
    3     0.10189     0.16461    -0.66250
```

Turned about y, in −0.044 V/Å:

```
 BORN EFFECTIVE CHARGES (including local field effects) (in |e|, cummulative output)
 ---------------------------------------------------------------------------------
 ion    1
    1     1.08902    -0.11580    -0.04335
    2    -0.10311     1.10671     0.08303
    3     0.05987    -0.03086     1.18947
 ion    2
    1     1.04952     0.06318     0.05098
    2     0.05644     0.92487    -0.05401
    3    -0.00367    -0.05793     0.97381
 ion    3
    1     0.94919    -0.05455    -0.07314
    2    -0.05642     0.93370     0.02653
    3     0.06454    -0.04282     1.00929
 ion    4
    1     0.92162    -0.05315    -0.03773
    2    -0.04714     0.99529     0.05649
    3     0.07658    -0.05325     1.01731
 ion    5
    1     0.99785    -0.10553    -0.04194
    2    -0.07911     0.91896     0.06009
    3     0.08940    -0.03914     1.08173
 ion    6
    1     0.97645     0.12974     0.04167
    2     0.13872     1.06072    -0.03376
    3    -0.03617     0.04631     0.91109
 ion    7
    1     1.02299     0.10422    -0.00589
    2     0.08328     0.98478    -0.04522
    3    -0.09840     0.00396     0.91609
 ion    8
    1     2.00006     0.04397     0.22585
    2     0.18637     2.13450    -0.12988
    3    -0.20206     0.19076     2.09816
 ion    9
    1     2.12710    -0.17629     0.12946
    2    -0.22552     2.12676    -0.10742
    3    -0.29551     0.30315     2.11811
 ion   10
    1     2.06644     0.09878     0.27531
    2    -0.00295     2.17077    -0.19860
    3    -0.28781     0.05006     2.01137
 ion   11
    1     2.11837     0.23308     0.19617
    2    -0.01135     2.01715    -0.23583
    3    -0.14641     0.19306     2.20885
 ion   12
    1     2.09395    -0.15881     0.12324
    2    -0.16111     2.03094    -0.12562
    3    -0.24557     0.21086     2.19928
 ion   13
    1     2.11784     0.01267     0.23121
    2     0.02288     2.12345    -0.35909
    3     0.00176     0.21985     2.02225
 ion   14
    1     1.11228     0.07800     0.07831
    2     0.08926     1.19789    -0.05389
    3     0.17060    -0.04855     1.11660
 ion   15
    1     1.20873     0.09612    -0.04814
    2     0.06509     1.18781     0.13748
    3    -0.00082     0.05784     1.08029
 ion   16
    1     1.12960    -0.10703    -0.12424
    2    -0.09575     1.13380     0.15759
    3     0.02098     0.03145     1.19328
 ion   17
    1     1.11329    -0.10429    -0.00591
    2    -0.08862     1.11542     0.05724
    3     0.13771    -0.10739     1.24718
 ion   18
    1     1.12439     0.06008    -0.13265
    2     0.10646     1.24338     0.03422
    3    -0.05663     0.03042     1.09146
 ion   19
    1    -0.63254    -0.14945     0.15038
    2    -0.17236    -1.11940     0.14821
    3     0.23998     0.10529    -1.57382
 ion   20
    1    -0.99959    -0.22805    -0.11457
    2    -0.20967    -0.80567    -0.25187
    3    -0.05753    -0.40104    -1.38441
 ion   21
    1    -0.98664     0.27118    -0.21223
    2     0.18534    -1.43441     0.01306
    3    -0.19222    -0.06074    -0.68692
 ion   22
    1    -1.51783     0.16313     0.02812
    2     0.20510    -0.98583     0.20191
    3     0.11789     0.16571    -0.71198
 ion   23
    1    -0.74834    -0.12417     0.28151
    2    -0.17887    -1.02901     0.27687
    3     0.31582     0.13902    -1.36400
 ion   24
    1    -0.94226    -0.22238    -0.07489
    2    -0.16718    -0.66312    -0.17254
    3    -0.12325    -0.33269    -1.27535
 ion   25
    1    -0.92554     0.18751    -0.18649
    2     0.07155    -1.39820     0.03732
    3    -0.15154    -0.01814    -0.61223
 ion   26
    1    -1.68063     0.13343     0.02892
    2     0.07907    -0.84918     0.13245
    3     0.13959     0.12674    -0.80946
 ion   27
    1    -0.66344    -0.10878     0.20142
    2    -0.13446    -0.97999     0.07056
    3     0.33767     0.11914    -1.57648
 ion   28
    1    -0.98159    -0.17205    -0.07725
    2    -0.15765    -0.76628    -0.28035
    3    -0.11067    -0.35496    -1.36369
 ion   29
    1    -1.03903     0.18989    -0.20349
    2     0.18454    -1.69136     0.02355
    3    -0.17704    -0.14417    -0.66722
 ion   30
    1    -1.54218     0.14879    -0.04557
    2     0.23363    -0.92473     0.23963
    3    -0.04194     0.15850    -0.76105
 ion   31
    1    -0.59988    -0.15060     0.12530
    2    -0.19058    -1.00758     0.05327
    3     0.28854     0.08522    -1.31365
 ion   32
    1    -1.08457    -0.22619    -0.35793
    2    -0.17322    -0.83005    -0.33065
    3    -0.21470    -0.31038    -1.34519
 ion   33
    1    -0.96691     0.27408    -0.17743
    2     0.21814    -1.45534    -0.01202
    3    -0.16232    -0.09906    -0.63163
 ion   34
    1    -1.47336     0.22152     0.07230
    2     0.25968    -0.91993     0.17649
    3     0.16589     0.15502    -0.66508
 ion   35
    1    -0.70115    -0.18782     0.18540
    2    -0.19130    -0.97546     0.14981
    3     0.33717     0.10077    -1.52319
 ion   36
    1    -1.01465    -0.22349    -0.17116
    2    -0.17168    -0.60725    -0.16435
    3    -0.13448    -0.29301    -1.40624
 ion   37
    1    -1.00470     0.21729    -0.22475
    2     0.17397    -1.54793     0.13891
    3    -0.15468     0.00675    -0.68066
 ion   38
    1    -1.58602     0.16404     0.07475
    2     0.21750    -0.99435     0.18618
    3     0.17277     0.20889    -0.75446
 ion   39
    1    -0.64942    -0.09575     0.17277
    2    -0.15561    -1.02867     0.14330
    3     0.32445     0.10481    -1.46388
 ion   40
    1    -1.11308    -0.25846    -0.15811
    2    -0.14584    -0.75880    -0.25195
    3    -0.12344    -0.36832    -1.48106
 ion   41
    1    -0.87523     0.06951    -0.13055
    2     0.15750    -1.72789    -0.00993
    3    -0.12019    -0.17484    -0.72479
 ion   42
    1    -1.44854     0.06694    -0.02309
    2     0.18316    -0.86687     0.20024
    3     0.07712     0.15434    -0.67977
```

Turned about z, in +0.044 V/Å:

```
 BORN EFFECTIVE CHARGES (including local field effects) (in |e|, cummulative output)
 ---------------------------------------------------------------------------------
 ion    1
    1     1.21422     0.04733    -0.06295
    2    -0.02447     1.02267    -0.08216
    3     0.07231    -0.07155     1.14635
 ion    2
    1     0.88264     0.03285     0.05531
    2     0.02172     1.03885     0.04742
    3     0.01671     0.01103     1.04480
 ion    3
    1     0.99575     0.05493    -0.04760
    2    -0.00556     0.93531    -0.08103
    3     0.08489    -0.02238     0.97800
 ion    4
    1     1.01225     0.01897    -0.07222
    2    -0.06585     0.94829    -0.06776
    3     0.06371    -0.04999     0.99177
 ion    5
    1     1.04282     0.07998    -0.05844
    2     0.01558     0.90606    -0.07999
    3     0.09572    -0.05702     1.06533
 ion    6
    1     0.91850    -0.09284     0.00566
    2    -0.03965     1.09211     0.10310
    3    -0.07799     0.08262     0.95275
 ion    7
    1     0.93047     0.00657     0.06122
    2     0.01929     1.08450     0.08760
    3    -0.03830     0.05889     0.92561
 ion    8
    1     2.02962    -0.21034     0.09155
    2     0.11493     2.14535     0.14819
    3    -0.29446    -0.07453     2.06346
 ion    9
    1     2.37846    -0.08455     0.32499
    2     0.16626     1.95767    -0.01316
    3    -0.20659    -0.08557     2.03789
 ion   10
    1     2.02608    -0.11283     0.32371
    2    -0.01335     2.19778     0.11774
    3    -0.24583    -0.10435     2.03398
 ion   11
    1     1.98772    -0.00223     0.21546
    2     0.11807     2.17229    -0.03426
    3    -0.36298     0.05769     2.18586
 ion   12
    1     2.26354    -0.02587     0.24172
    2     0.20292     1.97838    -0.04790
    3    -0.19054    -0.14623     2.08838
 ion   13
    1     1.97984    -0.29061     0.28726
    2     0.11675     2.10630    -0.05132
    3    -0.16047     0.07139     2.18920
 ion   14
    1     1.00573    -0.10994    -0.04558
    2    -0.11040     1.19343    -0.01616
    3     0.03064     0.04743     1.24458
 ion   15
    1     1.19515     0.02763    -0.06282
    2    -0.05454     1.16951     0.12984
    3    -0.00218     0.13728     1.12665
 ion   16
    1     1.31601     0.08378    -0.09738
    2    -0.00743     1.04407    -0.03879
    3     0.07574    -0.01165     1.11295
 ion   17
    1     1.16933     0.05538    -0.07496
    2    -0.05980     1.07287    -0.11022
    3     0.11722    -0.10472     1.24831
 ion   18
    1     1.19306    -0.03517    -0.07846
    2    -0.01455     1.26114     0.05372
    3     0.00247     0.08173     1.01817
 ion   19
    1    -1.01939    -0.06998     0.30322
    2    -0.11692    -1.44046     0.28209
    3     0.36494     0.32477    -0.91928
 ion   20
    1    -1.03251    -0.10050     0.33987
    2    -0.17826    -0.90556    -0.12811
    3     0.47450    -0.16719    -1.30375
 ion   21
    1    -1.21414     0.44951    -0.21657
    2     0.33129    -0.83444    -0.02353
    3    -0.22118     0.02422    -1.06111
 ion   22
    1    -1.08554    -0.09859    -0.51906
    2    -0.08446    -1.07291    -0.10283
    3    -0.41166    -0.06971    -1.00324
 ion   23
    1    -0.95520    -0.09578     0.14501
    2    -0.23228    -1.46988     0.24913
    3     0.20609     0.20922    -0.77157
 ion   24
    1    -0.87787    -0.13557     0.29912
    2    -0.19428    -0.81608    -0.04808
    3     0.38796    -0.18344    -1.23510
 ion   25
    1    -1.08481     0.45342    -0.18062
    2     0.31884    -0.89150    -0.06883
    3    -0.19644     0.00835    -0.94905
 ion   26
    1    -1.06735    -0.21096    -0.45381
    2    -0.25524    -1.09332    -0.23131
    3    -0.40040    -0.12534    -1.12082
 ion   27
    1    -1.04325    -0.21753     0.29746
    2    -0.19810    -1.36255     0.23357
    3     0.33698     0.35558    -0.85233
 ion   28
    1    -1.02903    -0.13384     0.36014
    2    -0.16129    -0.83785    -0.07796
    3     0.40488    -0.14055    -1.29108
 ion   29
    1    -1.35238     0.57044    -0.24794
    2     0.44346    -0.97770    -0.03780
    3    -0.15456    -0.07681    -1.05797
 ion   30
    1    -1.00819    -0.09124    -0.51453
    2    -0.07241    -1.01396    -0.02754
    3    -0.42462    -0.11357    -1.15201
 ion   31
    1    -0.92916    -0.07507     0.25466
    2    -0.08057    -1.28809     0.12254
    3     0.32134     0.25787    -0.75785
 ion   32
    1    -0.95982    -0.07058     0.29389
    2    -0.00529    -0.81199    -0.21339
    3     0.41906    -0.13661    -1.51619
 ion   33
    1    -1.25868     0.45890    -0.23217
    2     0.34524    -0.80440    -0.02609
    3    -0.22147    -0.00752    -0.98458
 ion   34
    1    -1.10224    -0.13546    -0.53263
    2    -0.10741    -0.98811    -0.08662
    3    -0.42856    -0.05095    -0.91361
 ion   35
    1    -0.97024    -0.18161     0.24669
    2    -0.21385    -1.42980     0.21365
    3     0.36621     0.27425    -0.86538
 ion   36
    1    -0.85631    -0.19854     0.28712
    2    -0.23811    -0.82796    -0.05751
    3     0.41862    -0.11534    -1.39526
 ion   37
    1    -1.18672     0.50400    -0.29531
    2     0.37138    -0.98721     0.01681
    3    -0.21278     0.04703    -1.04499
 ion   38
    1    -1.13915    -0.17459    -0.53266
    2    -0.10980    -1.13650    -0.11434
    3    -0.44767    -0.06168    -1.01431
 ion   39
    1    -1.00397    -0.11170     0.23096
    2    -0.17997    -1.37221     0.22175
    3     0.30938     0.32557    -0.81659
 ion   40
    1    -1.03378    -0.19456     0.30901
    2    -0.17927    -0.90565    -0.08964
    3     0.46495    -0.17709    -1.45765
 ion   41
    1    -1.34742     0.54792    -0.12761
    2     0.48834    -1.03003     0.01891
    3    -0.00245    -0.07635    -0.93851
 ion   42
    1    -0.93994    -0.13400    -0.49843
    2    -0.06737    -1.00015    -0.10296
    3    -0.33986    -0.10959    -0.99573
```

Turned about z, in −0.044 V/Å:

```
 BORN EFFECTIVE CHARGES (including local field effects) (in |e|, cummulative output)
 ---------------------------------------------------------------------------------
 ion    1
    1     1.21578     0.04786    -0.06263
    2    -0.02433     1.02204    -0.08281
    3     0.07458    -0.07227     1.14757
 ion    2
    1     0.88372     0.03623     0.05723
    2     0.03914     1.04282     0.04449
    3    -0.00112     0.00464     1.04061
 ion    3
    1     0.99431     0.05330    -0.04505
    2     0.00260     0.94080    -0.07995
    3     0.07451    -0.02827     0.97478
 ion    4
    1     1.01289     0.01825    -0.06877
    2    -0.05583     0.95192    -0.06677
    3     0.05788    -0.05303     0.98947
 ion    5
    1     1.04234     0.07779    -0.05445
    2     0.02384     0.91194    -0.07752
    3     0.08821    -0.06275     1.06164
 ion    6
    1     0.91771    -0.09579     0.01349
    2    -0.02044     1.09680     0.09960
    3    -0.09663     0.07919     0.95057
 ion    7
    1     0.92979     0.00699     0.06649
    2     0.03849     1.08940     0.08641
    3    -0.05372     0.05414     0.92224
 ion    8
    1     2.02653    -0.21149     0.09175
    2     0.11885     2.15039     0.14383
    3    -0.30497    -0.06970     2.06323
 ion    9
    1     2.37709    -0.09024     0.32687
    2     0.16825     1.96243    -0.01283
    3    -0.21101    -0.08544     2.04218
 ion   10
    1     2.02420    -0.11973     0.32369
    2    -0.00898     2.19715     0.11823
    3    -0.25415    -0.10499     2.03440
 ion   11
    1     1.99238    -0.00354     0.21654
    2     0.13020     2.17744    -0.03480
    3    -0.36912     0.05740     2.19028
 ion   12
    1     2.26345    -0.02696     0.24012
    2     0.20703     1.98403    -0.04934
    3    -0.19420    -0.14386     2.08757
 ion   13
    1     1.98487    -0.29917     0.28628
    2     0.12627     2.10464    -0.05164
    3    -0.16567     0.06851     2.18735
 ion   14
    1     1.00481    -0.11429    -0.04013
    2    -0.09183     1.19555    -0.01761
    3     0.01269     0.04188     1.24049
 ion   15
    1     1.19403     0.02833    -0.05766
    2    -0.04215     1.17162     0.12985
    3    -0.01895     0.13459     1.12292
 ion   16
    1     1.31606     0.08247    -0.09536
    2     0.00212     1.04800    -0.04025
    3     0.06517    -0.01480     1.11091
 ion   17
    1     1.17092     0.05525    -0.07277
    2    -0.04914     1.07686    -0.11114
    3     0.10680    -0.10813     1.24729
 ion   18
    1     1.19258    -0.03627    -0.06900
    2     0.00078     1.26755     0.05095
    3    -0.00960     0.07842     1.01737
 ion   19
    1    -0.99840    -0.05520     0.30347
    2    -0.11676    -1.40888     0.28301
    3     0.38222     0.33582    -0.90874
 ion   20
    1    -1.06579    -0.09191     0.35079
    2    -0.19733    -0.88440    -0.11397
    3     0.47665    -0.15535    -1.28106
 ion   21
    1    -1.20775     0.43460    -0.20703
    2     0.33530    -0.87495    -0.01352
    3    -0.19810     0.01673    -1.04027
 ion   22
    1    -1.08296    -0.11015    -0.53563
    2    -0.10326    -1.09558    -0.11046
    3    -0.41339    -0.08016    -1.04646
 ion   23
    1    -0.93005    -0.07743     0.15221
    2    -0.23711    -1.43446     0.24608
    3     0.21604     0.22839    -0.75750
 ion   24
    1    -0.90649    -0.13077     0.31025
    2    -0.21311    -0.80508    -0.03255
    3     0.38356    -0.17136    -1.21099
 ion   25
    1    -1.07471     0.43788    -0.17874
    2     0.32804    -0.92928    -0.06428
    3    -0.17730    -0.00618    -0.94124
 ion   26
    1    -1.06795    -0.22280    -0.46768
    2    -0.26011    -1.10471    -0.24241
    3    -0.39574    -0.13435    -1.16464
 ion   27
    1    -1.01580    -0.20049     0.28524
    2    -0.19448    -1.33302     0.22986
    3     0.35934     0.36880    -0.84649
 ion   28
    1    -1.06258    -0.13151     0.37172
    2    -0.18106    -0.82571    -0.06643
    3     0.39301    -0.13446    -1.27186
 ion   29
    1    -1.34777     0.56029    -0.24501
    2     0.44358    -1.02157    -0.03496
    3    -0.13823    -0.08836    -1.04466
 ion   30
    1    -1.01086    -0.09000    -0.53328
    2    -0.08840    -1.02789    -0.04295
    3    -0.42662    -0.11653    -1.19760
 ion   31
    1    -0.90786    -0.05812     0.24823
    2    -0.08235    -1.24732     0.11942
    3     0.33756     0.26937    -0.74884
 ion   32
    1    -0.99975    -0.05632     0.30153
    2    -0.02058    -0.79417    -0.20869
    3     0.41743    -0.12457    -1.50067
 ion   33
    1    -1.24264     0.44125    -0.22899
    2     0.35205    -0.84288    -0.02195
    3    -0.19515    -0.01689    -0.96978
 ion   34
    1    -1.10967    -0.14018    -0.55406
    2    -0.12729    -1.01058    -0.09722
    3    -0.43785    -0.05539    -0.95214
 ion   35
    1    -0.94828    -0.16261     0.24331
    2    -0.22270    -1.38978     0.20658
    3     0.38235     0.29362    -0.84828
 ion   36
    1    -0.88480    -0.19325     0.29932
    2    -0.25709    -0.82096    -0.03902
    3     0.41547    -0.10060    -1.36679
 ion   37
    1    -1.17728     0.48967    -0.29786
    2     0.37678    -1.03227     0.02354
    3    -0.19605     0.03247    -1.03429
 ion   38
    1    -1.13481    -0.17709    -0.54957
    2    -0.12407    -1.15390    -0.12904
    3    -0.44359    -0.06828    -1.04827
 ion   39
    1    -0.97862    -0.09062     0.22341
    2    -0.17263    -1.34059     0.22042
    3     0.33008     0.33706    -0.80700
 ion   40
    1    -1.06476    -0.18389     0.32106
    2    -0.20091    -0.88909    -0.08078
    3     0.46091    -0.16669    -1.44136
 ion   41
    1    -1.33692     0.53234    -0.13300
    2     0.49361    -1.07076     0.02447
    3     0.00566    -0.09486    -0.92592
 ion   42
    1    -0.94299    -0.13530    -0.51477
    2    -0.08751    -1.02495    -0.11695
    3    -0.34438    -0.11841    -1.03953
```

The mean of two signs is the Born charge. Their difference, over the field's size and times e²/4πε₀ = 14.40 eV Å, is the slope of the polarisability along the field. For a shift of I15 along y and a field along y, in the turned axes, the first two tables give (-1.32688 less -1.37147) × 14.40/0.044 = 14.6 Å². Turned back, and fitted to all nine directions by least squares, the slopes in Å² are as follows. They were then made to sum to zero over the atoms, and averaged over the symmetry.

| Atom | Shift | xx | yy | zz | yz | xz | xy |
| --- | --- | --- | --- | --- | --- | --- | --- |
| Zn1 | x | -1.434 | 0.333 | 1.296 | 1.346 | 1.642 | -1.526 |
| Zn1 | y | -1.113 | 0.373 | -3.587 | -0.672 | -0.087 | 0.093 |
| Zn1 | z | 2.124 | -0.777 | 0.059 | -1.093 | 1.419 | 0.746 |
| Zn2 | x | -1.386 | 1.456 | 0.975 | -0.303 | 1.424 | -1.598 |
| Zn2 | y | -1.223 | 1.551 | -1.093 | -1.278 | 1.267 | -0.821 |
| Zn2 | z | 1.828 | -2.579 | -1.419 | -1.668 | 1.935 | 0.256 |
| Zn3 | x | 0.656 | 0.502 | 2.054 | 1.173 | 1.033 | -1.449 |
| Zn3 | y | -0.544 | 2.835 | -1.813 | -1.381 | -0.358 | -0.002 |
| Zn3 | z | 1.545 | -1.724 | -0.153 | -0.884 | 1.453 | -0.084 |
| Zn4 | x | -3.198 | -1.583 | 1.466 | 1.576 | 1.862 | -1.612 |
| Zn4 | y | -0.193 | 3.163 | -1.389 | -0.557 | 0.283 | 0.115 |
| Zn4 | z | 1.166 | -1.366 | -1.464 | -0.881 | 0.998 | 0.265 |
| Zn5 | x | -1.962 | -0.035 | 0.281 | -0.097 | 1.727 | -1.265 |
| Zn5 | y | -1.674 | 1.521 | -1.432 | -1.785 | 2.066 | -0.294 |
| Zn5 | z | 2.071 | -1.098 | 0.248 | -1.189 | 1.949 | -0.026 |
| Zn6 | x | -1.034 | 0.028 | 1.850 | 0.663 | 1.598 | -1.317 |
| Zn6 | y | 0.977 | 4.734 | -0.575 | -1.101 | -0.071 | -0.278 |
| Zn6 | z | 1.089 | -0.686 | 0.587 | -0.390 | 1.727 | -0.107 |
| Ag1 | x | -3.356 | -0.229 | 5.416 | 1.922 | 1.315 | -3.004 |
| Ag1 | y | -1.340 | 5.858 | -2.974 | -3.143 | -0.216 | 1.506 |
| Ag1 | z | 2.257 | -3.624 | 1.296 | -2.173 | 2.754 | 1.129 |
| Ag2 | x | -4.456 | 1.172 | 4.471 | 1.626 | 1.408 | -1.725 |
| Ag2 | y | -1.580 | 3.461 | -3.349 | -2.550 | -0.493 | 1.401 |
| Ag2 | z | 3.356 | -5.098 | 1.182 | -2.838 | 3.932 | 0.844 |
| Ag3 | x | -4.162 | 1.307 | 3.119 | -0.633 | 3.553 | -1.704 |
| Ag3 | y | -3.428 | 4.917 | -1.850 | -3.817 | 2.645 | 0.492 |
| Ag3 | z | 1.270 | -1.493 | 0.619 | -3.054 | 3.884 | 0.570 |
| Ag4 | x | -4.698 | 0.926 | 3.137 | -0.608 | 3.730 | -1.526 |
| Ag4 | y | -2.746 | 4.588 | -1.750 | -4.263 | 2.311 | 0.572 |
| Ag4 | z | 1.231 | -1.694 | 0.292 | -3.404 | 3.853 | 0.507 |
| Ag5 | x | -4.667 | -0.007 | 3.527 | 1.783 | 1.986 | -2.698 |
| Ag5 | y | -2.428 | 4.551 | -2.134 | -2.932 | 0.118 | 0.962 |
| Ag5 | z | 4.033 | -6.249 | 0.236 | -1.774 | 2.925 | 2.002 |
| Cu1 | x | -5.659 | -0.333 | 5.560 | 2.900 | 2.834 | -1.959 |
| Cu1 | y | -0.776 | 3.264 | -2.751 | -3.187 | -2.216 | 1.824 |
| Cu1 | z | 5.646 | -5.362 | 1.325 | -1.465 | 3.226 | 0.794 |
| Cu2 | x | -4.500 | 2.047 | 3.728 | -1.178 | 4.084 | -1.934 |
| Cu2 | y | -3.900 | 4.460 | -1.153 | -4.364 | 3.541 | 0.287 |
| Cu2 | z | 0.223 | -1.444 | 1.024 | -2.999 | 4.293 | 0.239 |
| Cu3 | x | -5.063 | 1.927 | 2.019 | -1.490 | 4.488 | -1.589 |
| Cu3 | y | -3.158 | 4.852 | -0.756 | -5.453 | 3.916 | 0.581 |
| Cu3 | z | 0.794 | -2.278 | 0.719 | -2.518 | 3.516 | 0.402 |
| Cu4 | x | -4.474 | 1.822 | 3.032 | -1.170 | 3.949 | -1.945 |
| Cu4 | y | -4.243 | 5.098 | -0.517 | -4.899 | 4.539 | 0.078 |
| Cu4 | z | -1.272 | -0.888 | 1.167 | -3.763 | 5.567 | 0.248 |
| Cu5 | x | -4.107 | -0.564 | 5.068 | 2.791 | 1.261 | -3.197 |
| Cu5 | y | -1.571 | 5.325 | -3.630 | -2.421 | -1.395 | 1.429 |
| Cu5 | z | 4.155 | -5.618 | 0.668 | -2.112 | 3.085 | 1.854 |
| Cu6 | x | -5.130 | -0.386 | 4.628 | 2.831 | 1.993 | -2.819 |
| Cu6 | y | -1.206 | 4.163 | -2.582 | -2.639 | -1.661 | 1.782 |
| Cu6 | z | 5.055 | -6.430 | 1.063 | -1.461 | 3.163 | 1.057 |
| Na1 | x | 0.092 | -0.465 | -0.358 | -0.191 | -0.321 | 0.297 |
| Na1 | y | 0.166 | 0.254 | 0.689 | 0.135 | -0.130 | -0.031 |
| Na1 | z | -0.084 | 0.194 | -0.400 | 0.220 | -0.401 | 0.158 |
| I1 | x | -9.968 | -5.653 | -6.542 | -1.307 | -3.813 | 0.467 |
| I1 | y | -0.887 | -4.961 | 1.427 | 0.266 | -0.426 | -4.355 |
| I1 | z | -1.934 | 1.535 | -3.455 | 2.550 | -5.403 | -0.110 |
| I2 | x | 4.220 | 1.005 | -3.246 | -0.146 | -3.691 | -3.100 |
| I2 | y | -2.921 | -16.066 | -2.237 | 1.387 | 0.291 | 0.192 |
| I2 | z | -6.008 | -2.193 | -7.429 | -4.283 | -2.420 | -0.527 |
| I3 | x | 9.129 | 1.293 | -3.604 | 0.255 | -4.902 | 3.237 |
| I3 | y | 5.928 | 9.297 | 7.074 | -0.812 | -0.997 | 2.686 |
| I3 | z | -4.117 | -2.293 | -6.835 | 4.855 | -1.369 | -0.078 |
| I4 | x | 9.694 | 1.988 | 2.822 | -1.907 | 2.149 | 3.759 |
| I4 | y | 3.703 | 0.461 | 2.017 | 6.105 | -1.602 | -1.189 |
| I4 | z | 1.667 | 6.271 | 14.158 | 2.591 | -0.109 | -1.462 |
| I5 | x | -12.680 | -4.459 | -6.733 | 0.336 | -1.597 | 1.495 |
| I5 | y | -2.623 | -5.130 | -2.149 | 1.502 | 2.358 | -5.442 |
| I5 | z | -1.843 | 0.471 | -4.599 | -0.028 | -4.847 | 1.679 |
| I6 | x | 6.066 | 1.258 | -1.782 | -0.535 | -4.481 | -1.850 |
| I6 | y | -1.574 | -13.045 | -3.804 | 0.756 | -0.884 | 0.416 |
| I6 | z | -6.277 | -2.451 | -7.895 | -4.696 | -1.768 | -0.720 |
| I7 | x | 8.321 | -0.453 | -1.067 | 0.014 | -4.907 | 2.675 |
| I7 | y | 4.433 | 12.369 | 7.793 | 0.921 | 0.213 | 2.469 |
| I7 | z | -4.293 | 2.184 | -2.570 | 5.508 | 0.085 | -0.437 |
| I8 | x | 5.470 | 1.174 | 0.998 | -0.406 | 4.074 | 0.442 |
| I8 | y | 2.099 | 2.014 | 3.161 | 3.976 | 0.007 | -0.546 |
| I8 | z | 2.465 | 5.721 | 14.353 | 1.430 | -1.056 | -0.453 |
| I9 | x | -12.686 | -5.282 | -8.225 | -1.030 | -0.878 | 1.312 |
| I9 | y | 0.345 | -3.945 | 2.099 | 0.886 | -2.129 | -4.203 |
| I9 | z | 3.204 | 2.000 | -1.913 | 3.346 | -8.645 | -1.392 |
| I10 | x | 8.197 | 0.803 | 1.335 | -0.028 | -5.450 | -2.728 |
| I10 | y | -2.136 | -13.536 | -4.147 | 2.701 | -1.372 | 0.460 |
| I10 | z | -7.558 | -0.011 | -6.299 | -4.203 | -0.027 | 0.007 |
| I11 | x | 11.077 | 0.337 | -1.103 | -0.097 | -3.478 | 4.420 |
| I11 | y | 5.429 | 8.149 | 6.445 | 0.015 | 0.033 | 3.383 |
| I11 | z | -2.975 | 1.076 | -4.376 | 4.378 | -0.379 | 0.015 |
| I12 | x | 4.849 | 2.406 | 1.140 | -1.089 | 3.367 | 3.297 |
| I12 | y | 1.900 | -3.283 | 0.214 | 7.252 | -1.901 | 0.213 |
| I12 | z | 4.098 | 7.096 | 14.936 | 2.421 | -1.297 | -0.546 |
| I13 | x | -11.385 | -6.495 | -6.404 | -1.096 | -1.606 | -0.087 |
| I13 | y | -1.358 | -7.486 | 1.078 | 0.895 | -0.362 | -5.425 |
| I13 | z | -0.054 | 3.175 | -2.946 | 2.991 | -5.558 | -0.543 |
| I14 | x | 3.756 | 1.589 | -2.418 | 0.084 | -0.454 | -3.263 |
| I14 | y | -4.915 | -15.281 | -3.163 | 0.034 | 1.651 | 2.440 |
| I14 | z | -1.912 | -2.134 | -5.088 | -3.560 | 1.241 | 0.483 |
| I15 | x | 7.711 | -0.007 | -3.917 | 0.386 | -3.894 | 3.479 |
| I15 | y | 5.674 | 12.599 | 8.264 | -0.782 | 0.270 | 1.341 |
| I15 | z | -2.760 | 0.358 | -4.859 | 7.171 | -2.196 | -0.156 |
| I16 | x | 9.523 | 3.102 | 3.181 | -1.578 | 3.815 | 3.494 |
| I16 | y | 3.388 | -3.422 | -1.128 | 7.153 | -1.884 | 0.611 |
| I16 | z | 3.480 | 7.021 | 12.627 | -0.035 | 0.926 | -1.774 |
| I17 | x | -11.831 | -4.857 | -8.206 | -1.058 | -2.979 | 1.131 |
| I17 | y | -1.511 | -9.125 | -0.756 | 1.421 | 0.714 | -5.997 |
| I17 | z | 0.322 | 3.088 | -5.599 | 1.385 | -6.170 | 0.602 |
| I18 | x | 6.505 | 1.640 | -2.688 | -0.497 | -5.197 | -1.300 |
| I18 | y | -1.613 | -12.202 | -4.128 | 0.327 | -0.123 | 0.902 |
| I18 | z | -7.537 | -2.501 | -9.321 | -5.100 | -1.962 | -1.028 |
| I19 | x | 10.340 | -0.032 | -0.500 | -0.708 | -3.443 | 4.023 |
| I19 | y | 6.055 | 11.120 | 7.240 | 1.085 | -0.579 | 3.089 |
| I19 | z | -3.318 | 1.948 | -3.514 | 5.645 | 0.804 | -1.518 |
| I20 | x | 4.779 | 2.124 | 0.577 | -0.961 | 3.071 | 3.877 |
| I20 | y | 2.557 | -0.249 | 2.460 | 5.996 | -0.879 | -0.429 |
| I20 | z | 3.098 | 7.265 | 11.128 | 3.213 | -1.740 | -0.361 |
| I21 | x | -13.820 | -5.941 | -7.439 | -0.295 | -3.458 | 0.864 |
| I21 | y | -0.432 | -4.212 | 2.113 | 1.377 | -1.576 | -3.303 |
| I21 | z | 0.000 | 2.898 | -3.139 | 3.401 | -6.734 | -1.018 |
| I22 | x | 5.453 | 0.423 | -1.480 | 0.153 | -3.028 | -1.762 |
| I22 | y | -2.079 | -16.385 | -3.336 | 1.970 | -0.586 | 0.399 |
| I22 | z | -5.753 | -1.094 | -5.334 | -3.380 | -1.920 | 0.523 |
| I23 | x | 7.479 | 1.908 | 2.408 | -1.586 | -2.826 | 3.514 |
| I23 | y | 5.852 | 10.807 | 6.149 | -1.985 | -0.957 | 2.306 |
| I23 | z | -2.209 | 2.142 | -4.138 | 3.519 | 1.673 | -1.793 |
| I24 | x | 8.044 | 3.362 | 3.082 | -0.737 | 3.815 | 4.697 |
| I24 | y | 3.417 | -2.741 | 0.994 | 5.767 | -1.164 | 0.741 |
| I24 | z | 3.856 | 6.091 | 14.352 | 2.979 | -0.604 | -0.386 |

Summing over the atoms with a mode's eigenvector, over the roots of the masses, gives its Raman tensor, in Å²/√amu. A degenerate mode has one for each partner.

| cm⁻¹ | Symmetry | xx | yy | zz | yz | xz | xy |
| --- | --- | --- | --- | --- | --- | --- | --- |
| 23.1 | A | -0.013 | -0.044 | 0.133 | 0.034 | -0.034 | 0.023 |
| 24.8 | A | 0.024 | 0.082 | 0.063 | 0.190 | -0.023 | -0.114 |
| 25.5 | A | -0.117 | 0.132 | 0.004 | -0.013 | -0.003 | -0.025 |
| 26.9 | A | 0.076 | -0.161 | 0.127 | -0.020 | 0.129 | -0.032 |
| 27.5 | A | -0.068 | -0.068 | 0.197 | 0.073 | 0.131 | -0.061 |
| 27.6 | A | -0.203 | 0.006 | 0.053 | -0.036 | 0.083 | -0.017 |
| 28.1 | A | -0.083 | 0.039 | 0.068 | -0.013 | 0.083 | -0.062 |
| 28.8 | A | 0.020 | 0.134 | -0.040 | 0.008 | 0.085 | -0.015 |
| 29.7 | A | 0.070 | -0.084 | -0.011 | -0.106 | -0.006 | 0.020 |
| 30.9 | A | -0.109 | -0.090 | 0.074 | 0.125 | 0.007 | -0.090 |
| 31.1 | A | -0.348 | 0.373 | 0.114 | -0.048 | -0.044 | -0.086 |
| 32.0 | A | -0.061 | 0.066 | 0.106 | -0.117 | 0.200 | -0.087 |
| 33.1 | A | 0.030 | 0.134 | -0.144 | -0.165 | 0.012 | 0.035 |
| 33.4 | A | 0.049 | -0.239 | 0.063 | 0.112 | -0.131 | 0.028 |
| 34.7 | A | -0.018 | -0.047 | 0.144 | -0.076 | 0.074 | 0.010 |
| 36.3 | A | -0.089 | -0.098 | -0.009 | 0.024 | -0.017 | 0.008 |
| 36.6 | A | -0.135 | -0.243 | 0.085 | 0.272 | -0.210 | -0.083 |
| 37.4 | A | -0.037 | -0.081 | -0.189 | 0.002 | -0.015 | -0.015 |
| 37.7 | A | -0.082 | 0.145 | 0.075 | 0.091 | -0.132 | -0.120 |
| 38.6 | A | -0.281 | 0.093 | 0.008 | -0.033 | 0.186 | -0.110 |
| 40.8 | A | -0.062 | 0.223 | -0.213 | -0.084 | -0.069 | 0.103 |
| 41.8 | A | 0.170 | -0.026 | -0.108 | -0.075 | 0.067 | -0.017 |
| 42.5 | A | 0.163 | -0.115 | 0.077 | 0.021 | -0.106 | 0.025 |
| 43.4 | A | 0.094 | 0.254 | -0.342 | -0.161 | -0.249 | 0.163 |
| 44.3 | A | -0.082 | 0.335 | -0.119 | 0.144 | -0.262 | -0.067 |
| 44.7 | A | -0.206 | -0.011 | -0.093 | -0.069 | 0.154 | 0.008 |
| 45.2 | A | -0.291 | 0.037 | 0.181 | 0.111 | 0.076 | -0.152 |
| 45.6 | A | 0.167 | 0.148 | -0.086 | 0.002 | -0.129 | 0.012 |
| 47.8 | A | -0.128 | -0.066 | -0.048 | -0.239 | 0.258 | -0.026 |
| 48.5 | A | -0.176 | 0.015 | -0.032 | -0.185 | 0.250 | 0.005 |
| 50.6 | A | -0.198 | -0.089 | 0.122 | 0.153 | 0.265 | -0.172 |
| 51.0 | A | -0.203 | 0.391 | -0.013 | 0.075 | -0.103 | -0.147 |
| 51.9 | A | -0.215 | 0.203 | 0.068 | -0.022 | 0.151 | -0.102 |
| 52.6 | A | 0.108 | 0.043 | -0.239 | -0.223 | 0.038 | 0.097 |
| 53.1 | A | 0.375 | -0.541 | 0.071 | -0.023 | 0.306 | 0.010 |
| 53.7 | A | -0.225 | 0.445 | -0.084 | -0.158 | -0.134 | 0.212 |
| 54.5 | A | -0.059 | -0.212 | 0.316 | -0.166 | 0.022 | 0.202 |
| 55.8 | A | -0.367 | 0.309 | -0.239 | -0.134 | -0.170 | -0.011 |
| 55.9 | A | -0.007 | -0.059 | -0.497 | -0.242 | 0.182 | -0.049 |
| 56.2 | A | -0.149 | 0.320 | 0.003 | -0.305 | 0.125 | 0.090 |
| 57.5 | A | -0.117 | 0.789 | -0.408 | -0.088 | -0.329 | 0.026 |
| 58.6 | A | 0.269 | 0.264 | -0.609 | -0.451 | -0.200 | 0.182 |
| 59.4 | A | 0.996 | -0.253 | -0.503 | -0.590 | 0.294 | 0.412 |
| 59.9 | A | 0.119 | -0.085 | -0.449 | -0.004 | -0.613 | 0.398 |
| 61.4 | A | -0.334 | 0.309 | -0.184 | -0.115 | 0.211 | -0.205 |
| 61.6 | A | 0.372 | -0.577 | 0.325 | 0.102 | -0.031 | 0.073 |
| 63.3 | A | -0.092 | 0.141 | 0.026 | 0.177 | -0.272 | -0.080 |
| 64.0 | A | 0.195 | 0.037 | -0.209 | -0.109 | -0.488 | 0.335 |
| 65.3 | A | -0.127 | 0.613 | -0.274 | -0.214 | 0.072 | -0.067 |
| 68.3 | A | -0.174 | 0.321 | -0.198 | -0.220 | 0.244 | -0.076 |
| 71.9 | A | 0.066 | -0.063 | -0.015 | -0.138 | 0.142 | -0.021 |
| 80.9 | A | -0.387 | -0.579 | -0.608 | -0.128 | 0.018 | -0.090 |
| 86.5 | A | -1.564 | -1.469 | -1.577 | 0.148 | 0.046 | 0.127 |
| 90.8 | A | -0.302 | -0.063 | -0.403 | 0.008 | 0.036 | -0.085 |
| 93.2 | A | -0.043 | -0.311 | 0.058 | -0.034 | 0.000 | -0.004 |
| 96.8 | A | -0.285 | 0.353 | 0.149 | -0.043 | -0.124 | 0.114 |
| 97.5 | A | -0.371 | -0.012 | -0.021 | 0.110 | 0.032 | -0.061 |
| 99.1 | A | 0.482 | -0.170 | 0.037 | -0.212 | 0.077 | 0.122 |
| 100.4 | A | 0.053 | -0.257 | 0.342 | 0.160 | 0.204 | -0.076 |
| 101.6 | A | -0.260 | 0.107 | -0.083 | -0.155 | 0.113 | 0.057 |
| 103.4 | A | 0.073 | -0.061 | -0.595 | -0.243 | -0.119 | 0.221 |
| 104.6 | A | 0.378 | 0.341 | -0.668 | -0.177 | -0.392 | 0.278 |
| 105.0 | A | 0.395 | -0.272 | -0.282 | 0.402 | -0.221 | -0.024 |
| 107.0 | A | 0.545 | -0.589 | 0.372 | -0.243 | 0.147 | 0.002 |
| 109.0 | A | -0.384 | 0.030 | 0.433 | 0.181 | -0.032 | 0.000 |
| 109.8 | A | 0.091 | -0.631 | 0.129 | 0.093 | 0.291 | 0.210 |
| 110.5 | A | 0.507 | -0.537 | -0.218 | -0.042 | 0.203 | 0.240 |
| 111.1 | A | -0.250 | 0.465 | 0.211 | 0.156 | -0.661 | -0.145 |
| 112.0 | A | -0.400 | -0.520 | 0.692 | 0.250 | 0.316 | -0.298 |
| 114.5 | A | 0.222 | -0.542 | 0.513 | -0.191 | 0.134 | 0.055 |
| 114.8 | A | -0.503 | 1.064 | -0.433 | -0.767 | 0.126 | 0.341 |
| 116.5 | A | -0.506 | 0.483 | 0.533 | 0.456 | -0.114 | -0.346 |
| 116.7 | A | -0.133 | -0.559 | -0.038 | 0.202 | 0.096 | 0.356 |
| 117.7 | A | -0.386 | 0.544 | -0.173 | 0.369 | -0.612 | -0.139 |
| 119.3 | A | -0.425 | 0.315 | -0.309 | 0.587 | 0.370 | 0.636 |
| 120.7 | A | 0.193 | 0.011 | 0.798 | -0.247 | -0.131 | -0.548 |
| 121.7 | A | -0.961 | 0.254 | 0.550 | 0.250 | 0.431 | -0.615 |
| 123.0 | A | 0.185 | -0.100 | 0.199 | -0.140 | -0.094 | -0.275 |
| 125.0 | A | 0.203 | 0.290 | -0.460 | -0.498 | -0.277 | 0.327 |
| 125.8 | A | -0.262 | 0.912 | 0.346 | 0.181 | -0.433 | 0.081 |
| 126.4 | A | -0.240 | -0.081 | 0.639 | -0.343 | 0.637 | 0.050 |
| 127.3 | A | -0.520 | 0.174 | 0.205 | -0.107 | 0.029 | -0.152 |
| 127.8 | A | 0.961 | 0.306 | -0.021 | -0.263 | 0.168 | 0.343 |
| 128.5 | A | -0.274 | 0.479 | 0.051 | -0.703 | 0.705 | 0.155 |
| 129.8 | A | -3.239 | -2.939 | -2.973 | -0.562 | -0.253 | -0.527 |
| 130.5 | A | -0.260 | -0.829 | 0.360 | -0.213 | 0.353 | 0.063 |
| 131.1 | A | -0.319 | -0.187 | 0.047 | 0.182 | 0.100 | -0.277 |
| 131.6 | A | 0.554 | 0.697 | 0.142 | -0.224 | 0.267 | 0.008 |
| 133.2 | A | 0.068 | 1.271 | 0.552 | -0.487 | 0.032 | 0.153 |
| 133.3 | A | -0.286 | 1.103 | 1.221 | -0.754 | 1.150 | 0.145 |
| 134.3 | A | -0.558 | 0.679 | -0.590 | -0.732 | 0.120 | 0.327 |
| 134.5 | A | -0.474 | 0.159 | 0.417 | 0.502 | -0.071 | -0.517 |
| 136.0 | A | -0.225 | 0.284 | 0.332 | 0.171 | 0.407 | -0.040 |
| 136.5 | A | -1.059 | -0.176 | 0.159 | -0.856 | 1.195 | -0.116 |
| 136.9 | A | -0.398 | 0.097 | 0.136 | -0.581 | 0.664 | 0.106 |
| 137.4 | A | 0.799 | -1.320 | 0.168 | 0.557 | -0.051 | 0.031 |
| 138.4 | A | -0.774 | 0.029 | -0.009 | 0.120 | 0.310 | -0.189 |
| 138.7 | A | -0.377 | 0.446 | 0.549 | 0.721 | -0.006 | -0.094 |
| 139.2 | A | -0.645 | 0.550 | -0.086 | 0.128 | -0.356 | -0.193 |
| 140.2 | A | -0.047 | 0.424 | -0.356 | -0.259 | -0.224 | 0.146 |
| 141.3 | A | -0.962 | 0.315 | 0.746 | 0.169 | 0.578 | -0.364 |
| 143.5 | A | 0.359 | -0.818 | 0.347 | -0.078 | 0.597 | -0.147 |
| 163.0 | A | -0.097 | -0.082 | 0.285 | 0.138 | 0.091 | -0.129 |
| 164.5 | A | 0.011 | -0.443 | 0.046 | 0.022 | 0.216 | -0.061 |
| 165.5 | A | -0.237 | 0.279 | 0.198 | 0.188 | -0.040 | -0.162 |
| 167.9 | A | 0.066 | 0.102 | -0.162 | -0.132 | -0.101 | -0.004 |
| 169.6 | A | -0.178 | -0.076 | 0.030 | -0.139 | -0.095 | 0.190 |
| 170.5 | A | 0.199 | 0.138 | 0.050 | 0.070 | -0.088 | 0.022 |
| 171.3 | A | -0.191 | 0.160 | -0.168 | -0.013 | -0.050 | 0.049 |
| 171.7 | A | 0.222 | 0.236 | 0.112 | -0.071 | 0.138 | 0.032 |
| 172.4 | A | -0.223 | -0.166 | 0.175 | 0.096 | -0.005 | 0.088 |
| 172.9 | A | -0.260 | 0.148 | -0.085 | -0.151 | 0.025 | -0.043 |
| 173.3 | A | -0.061 | -0.056 | -0.215 | -0.119 | -0.028 | -0.016 |
| 176.4 | A | 0.040 | -0.119 | -0.025 | -0.068 | -0.068 | 0.015 |
| 177.8 | A | 0.055 | 0.156 | -0.310 | -0.103 | 0.112 | -0.193 |
| 178.4 | A | -0.118 | -0.103 | -0.168 | 0.036 | 0.143 | -0.207 |
| 181.1 | A | 0.054 | -0.002 | -0.439 | 0.031 | 0.439 | -0.300 |
| 183.3 | A | 0.264 | 0.270 | -0.348 | 0.145 | 0.093 | -0.290 |
| 184.3 | A | -0.250 | -0.204 | -0.120 | 0.056 | -0.014 | 0.015 |
| 185.4 | A | -0.065 | -0.049 | -0.283 | 0.133 | -0.085 | -0.034 |
| 186.0 | A | 0.004 | 0.005 | 0.182 | -0.109 | -0.130 | 0.004 |
| 187.8 | A | -0.232 | -0.227 | -0.069 | 0.012 | -0.028 | 0.124 |
| 189.3 | A | -0.004 | -0.145 | -0.328 | -0.078 | -0.063 | 0.035 |

#### The lines of a powder

A powder sees only a tensor's mean a and its anisotropy γ, summed in squares over any partners. The activity, here for each primitive cell, is 45a² + 7γ², and the depolarisation ratio is 3γ²/(45a² + 4γ²), which is 0.75 unless the mode keeps the whole symmetry. For the strongest line, at 130 cm⁻¹ (A), a² = 9.3067 and γ² = 2.0524 Å⁴/amu, so 45a² + 7γ² = 433.17. A line's area is the activity times (ν₀ − ν)⁴ (n + 1)/ν, where ν₀ is the laser's 18,797 cm⁻¹ and n is the mode's occupation, here 1.158 at 300 K. These modes include polar ones. Light that is sent straight back makes a wave along its own path, whose field mixes those modes and moves some of their scattering to other frequencies. So the waves were found for 300 directions, and each one's scattering was shared among the modes that it is made of, with a weight of 1/(1 + (Δ/15 cm⁻¹)⁴) for its distance Δ from each. That usually lowers a polar line's activity, and mixing can raise it. The depolarisation ratios are those of the plain tensors. For this line the activity that is seen becomes 432.87. As the share of the light that is sent straight back, this line's is 372 × 10⁻⁹ per cm and steradian.

| cm⁻¹ | Symmetry | a² | γ² | Activity (Å⁴/amu) | Activity seen | Depolarisation | Area (strongest = 100) | Kinetic energy and motion |
| --- | --- | --- | --- | --- | --- | --- | --- | --- |
| 23.1 | A | 0.0007 | 0.0351 | 0.275 | 0.265 | 0.62 | 1.6 | I 57%, Ag 37% |
| 24.8 | A | 0.0032 | 0.151 | 1.20 | 1.18 | 0.61 | 6.0 | I 56%, Ag 40% |
| 25.5 | A | 0 | 0.0488 | 0.343 | 0.337 | 0.74 | 1.6 | I 55%, Ag 34% |
| 26.9 | A | 0.0002 | 0.125 | 0.881 | 0.818 | 0.74 | 3.6 | I 49%, Ag 44% |
| 27.5 | A | 0.0004 | 0.149 | 1.06 | 1.05 | 0.73 | 4.4 | I 51%, Ag 40% |
| 27.6 | A | 0.0023 | 0.0810 | 0.672 | 0.702 | 0.57 | 2.9 | I 64%, Ag 23% |
| 28.1 | A | 0.0001 | 0.0520 | 0.367 | 0.318 | 0.74 | 1.3 | I 53%, Ag 38% |
| 28.8 | A | 0.0014 | 0.0458 | 0.386 | 0.375 | 0.55 | 1.4 | I 55%, Ag 35% |
| 29.7 | A | 0.0001 | 0.0527 | 0.372 | 0.340 | 0.74 | 1.2 | I 56%, Ag 30% |
| 30.9 | A | 0.0017 | 0.101 | 0.787 | 0.812 | 0.63 | 2.7 | I 55%, Ag 33% |
| 31.1 | A | 0.0022 | 0.435 | 3.14 | 3.04 | 0.71 | 10.0 | I 53%, Ag 35% |
| 32.0 | A | 0.0014 | 0.206 | 1.51 | 1.37 | 0.70 | 4.3 | I 58%, Ag 29% |
| 33.1 | A | 0 | 0.145 | 1.01 | 0.905 | 0.75 | 2.6 | I 54%, Ag 30% |
| 33.4 | A | 0.0018 | 0.179 | 1.33 | 1.27 | 0.67 | 3.6 | I 59%, Ag 25% |
| 34.7 | A | 0.0007 | 0.0661 | 0.493 | 0.476 | 0.67 | 1.3 | I 59%, Ag 22% |
| 36.3 | A | 0.0043 | 0.0101 | 0.263 | 0.246 | 0.13 | 0.6 | I 61%, Ag 22% |
| 36.6 | A | 0.0096 | 0.458 | 3.64 | 3.50 | 0.61 | 8.4 | I 55%, Ag 30% |
| 37.4 | A | 0.0105 | 0.0197 | 0.610 | 0.606 | 0.11 | 1.4 | I 64% |
| 37.7 | A | 0.0021 | 0.161 | 1.22 | 1.19 | 0.65 | 2.7 | I 68% |
| 38.6 | A | 0.0036 | 0.259 | 1.97 | 1.89 | 0.65 | 4.1 | I 55%, Ag 28% |
| 40.8 | A | 0.0003 | 0.214 | 1.51 | 1.43 | 0.74 | 2.8 | I 60%, Ag 19% |
| 41.8 | A | 0.0001 | 0.0925 | 0.654 | 0.627 | 0.74 | 1.2 | I 62%, Ag 17% |
| 42.5 | A | 0.0017 | 0.0977 | 0.761 | 0.751 | 0.63 | 1.4 | I 66% |
| 43.4 | A | 0 | 0.629 | 4.40 | 4.15 | 0.75 | 7.2 | I 66%, Cu 17% |
| 44.3 | A | 0.0020 | 0.472 | 3.39 | 3.13 | 0.72 | 5.2 | I 67%, Cu 22% |
| 44.7 | A | 0.0106 | 0.115 | 1.28 | 1.25 | 0.37 | 2.0 | I 63%, Cu 20% |
| 45.2 | A | 0.0006 | 0.299 | 2.12 | 2.08 | 0.73 | 3.3 | I 67%, Cu 19% |
| 45.6 | A | 0.0058 | 0.109 | 1.03 | 1.05 | 0.47 | 1.7 | I 65%, Cu 24% |
| 47.8 | A | 0.0065 | 0.378 | 2.94 | 2.41 | 0.63 | 3.5 | I 67% |
| 48.5 | A | 0.0042 | 0.319 | 2.42 | 2.57 | 0.65 | 3.6 | I 62%, Cu 17% |
| 50.6 | A | 0.0030 | 0.449 | 3.28 | 3.20 | 0.70 | 4.2 | I 65%, Cu 15% |
| 51.0 | A | 0.0034 | 0.390 | 2.88 | 2.58 | 0.68 | 3.3 | I 61%, Zn 20% |
| 51.9 | A | 0.0003 | 0.237 | 1.68 | 1.69 | 0.74 | 2.1 | I 63%, Cu 16% |
| 52.6 | A | 0.0009 | 0.284 | 2.03 | 1.97 | 0.72 | 2.4 | I 66%, Cu 24% |
| 53.1 | A | 0.0010 | 0.935 | 6.59 | 5.77 | 0.74 | 6.8 | I 63%, Cu 16% |
| 53.7 | A | 0.0021 | 0.637 | 4.55 | 4.50 | 0.72 | 5.2 | I 65%, Cu 17% |
| 54.5 | A | 0.0002 | 0.429 | 3.01 | 3.06 | 0.75 | 3.4 | I 61%, Cu 20% |
| 55.8 | A | 0.0098 | 0.528 | 4.14 | 4.29 | 0.62 | 4.6 | I 70% |
| 55.9 | A | 0.0353 | 0.500 | 5.09 | 4.38 | 0.42 | 4.7 | I 62%, Cu 17% |
| 56.2 | A | 0.0033 | 0.523 | 3.81 | 4.10 | 0.70 | 4.4 | I 67% |
| 57.5 | A | 0.0077 | 1.52 | 11.0 | 10.6 | 0.71 | 10.8 | I 66%, Cu 15% |
| 58.6 | A | 0.0007 | 1.60 | 11.2 | 10.2 | 0.75 | 10.0 | I 70%, Zn 15% |
| 59.4 | A | 0.0064 | 3.75 | 26.5 | 27.3 | 0.74 | 26.1 | I 63%, Zn 17%, Cu 17% |
| 59.9 | A | 0.0191 | 1.85 | 13.8 | 12.4 | 0.67 | 11.7 | I 62%, Zn 18% |
| 61.4 | A | 0.0048 | 0.640 | 4.70 | 3.52 | 0.69 | 3.2 | I 68%, Zn 15% |
| 61.6 | A | 0.0016 | 0.908 | 6.43 | 7.45 | 0.74 | 6.7 | I 63%, Zn 17%, Cu 16% |
| 63.3 | A | 0.0006 | 0.377 | 2.67 | 2.80 | 0.74 | 2.4 | I 65%, Zn 20% |
| 64.0 | A | 0.0001 | 1.21 | 8.48 | 8.76 | 0.75 | 7.3 | I 62%, Zn 21% |
| 65.3 | A | 0.0050 | 0.844 | 6.14 | 6.52 | 0.70 | 5.2 | I 66%, Zn 18% |
| 68.3 | A | 0.0003 | 0.600 | 4.21 | 4.68 | 0.75 | 3.5 | I 65%, Cu 20% |
| 71.9 | A | 0 | 0.132 | 0.925 | 0.956 | 0.75 | 0.6 | I 69%, Cu 16% |
| 80.9 | A | 0.275 | 0.117 | 13.2 | 13.2 | 0.03 | 7.1 | I 93% |
| 86.5 | A | 2.36 | 0.131 | 107 | 107 | 0.00 | 51.1 | I 98% |
| 90.8 | A | 0.0655 | 0.117 | 3.77 | 3.77 | 0.10 | 1.6 | I 87% |
| 93.2 | A | 0.0097 | 0.112 | 1.22 | 1.19 | 0.38 | 0.5 | I 83% |
| 96.8 | A | 0.0052 | 0.410 | 3.10 | 2.83 | 0.66 | 1.1 | I 83% |
| 97.5 | A | 0.0182 | 0.176 | 2.05 | 1.91 | 0.35 | 0.7 | I 84% |
| 99.1 | A | 0.0135 | 0.530 | 4.32 | 3.95 | 0.58 | 1.5 | I 78% |
| 100.4 | A | 0.0021 | 0.489 | 3.52 | 3.09 | 0.72 | 1.1 | I 73%, Ag 18% |
| 101.6 | A | 0.0062 | 0.221 | 1.83 | 1.86 | 0.57 | 0.7 | I 76% |
| 103.4 | A | 0.0378 | 0.740 | 6.88 | 5.63 | 0.48 | 1.9 | I 75% |
| 104.6 | A | 0.0003 | 1.84 | 12.9 | 12.0 | 0.75 | 4.1 | I 58%, Ag 34% |
| 105.0 | A | 0.0028 | 1.08 | 7.72 | 8.03 | 0.73 | 2.7 | I 63%, Ag 26% |
| 107.0 | A | 0.0119 | 1.36 | 10.1 | 7.67 | 0.68 | 2.5 | I 65%, Ag 30% |
| 109.0 | A | 0.0007 | 0.603 | 4.25 | 3.88 | 0.74 | 1.2 | I 68%, Ag 24% |
| 109.8 | A | 0.0187 | 0.961 | 7.57 | 5.01 | 0.62 | 1.6 | I 68%, Ag 20% |
| 110.5 | A | 0.0068 | 1.16 | 8.42 | 6.80 | 0.70 | 2.1 | I 60%, Ag 34% |
| 111.1 | A | 0.0202 | 1.84 | 13.8 | 16.6 | 0.67 | 5.0 | I 62%, Ag 29% |
| 112.0 | A | 0.0058 | 2.09 | 14.9 | 11.6 | 0.73 | 3.5 | I 63%, Ag 26% |
| 114.5 | A | 0.0041 | 1.06 | 7.63 | 9.76 | 0.72 | 2.8 | I 68%, Ag 22% |
| 114.8 | A | 0.0018 | 4.51 | 31.7 | 26.1 | 0.75 | 7.5 | I 57%, Ag 33% |
| 116.5 | A | 0.0288 | 2.05 | 15.7 | 14.0 | 0.65 | 3.9 | I 64%, Ag 24% |
| 116.7 | A | 0.0592 | 0.761 | 7.99 | 9.57 | 0.40 | 2.7 | I 64%, Ag 26% |
| 117.7 | A | 0 | 2.30 | 16.1 | 17.1 | 0.75 | 4.7 | I 61%, Ag 29% |
| 119.3 | A | 0.0195 | 3.13 | 22.8 | 24.6 | 0.70 | 6.6 | I 79% |
| 120.7 | A | 0.112 | 1.65 | 16.5 | 14.9 | 0.43 | 3.9 | I 71%, Ag 17% |
| 121.7 | A | 0.0027 | 3.80 | 26.8 | 25.5 | 0.74 | 6.6 | I 58%, Cu 25%, Ag 17% |
| 123.0 | A | 0.0090 | 0.398 | 3.19 | 3.38 | 0.60 | 0.9 | I 67%, Ag 22% |
| 125.0 | A | 0.0001 | 1.80 | 12.6 | 15.7 | 0.75 | 3.9 | I 59%, Cu 21%, Ag 19% |
| 125.8 | A | 0.110 | 1.71 | 17.0 | 19.2 | 0.44 | 4.7 | I 58%, Ag 24%, Cu 17% |
| 126.4 | A | 0.0112 | 2.24 | 16.2 | 13.3 | 0.71 | 3.2 | I 57%, Cu 26%, Ag 16% |
| 127.3 | A | 0.0022 | 0.611 | 4.38 | 6.24 | 0.72 | 1.5 | I 57%, Cu 23%, Ag 20% |
| 127.8 | A | 0.173 | 1.40 | 17.5 | 18.9 | 0.31 | 4.5 | I 62%, Cu 19%, Ag 19% |
| 128.5 | A | 0.0073 | 3.48 | 24.7 | 21.6 | 0.73 | 5.1 | I 48%, Cu 39%; stretches Cu–I |
| 129.8 | A | 9.31 | 2.05 | 433 | 433 | 0.01 | 100.0 | I 92% |
| 130.5 | A | 0.0591 | 1.58 | 13.7 | 13.6 | 0.53 | 3.1 | I 53%, Cu 38%; stretches Cu–I |
| 131.1 | A | 0.0234 | 0.464 | 4.30 | 6.70 | 0.48 | 1.5 | I 54%, Cu 38%; stretches Cu–I |
| 131.6 | A | 0.216 | 0.613 | 14.0 | 20.0 | 0.15 | 4.5 | I 54%, Cu 40%; stretches Cu–I |
| 133.2 | A | 0.397 | 1.88 | 31.1 | 36.0 | 0.22 | 8.0 | I 57%, Cu 40%; stretches Cu–I |
| 133.3 | A | 0.461 | 7.84 | 75.6 | 45.7 | 0.45 | 10.1 | I 53%, Cu 42%; stretches Cu–I |
| 134.3 | A | 0.0245 | 3.54 | 25.9 | 25.8 | 0.70 | 5.6 | I 51%, Cu 47%; stretches Cu–I |
| 134.5 | A | 0.0012 | 2.20 | 15.5 | 21.8 | 0.75 | 4.7 | Cu 51%, I 48%; stretches Cu–I |
| 136.0 | A | 0.0169 | 0.873 | 6.87 | 7.85 | 0.62 | 1.7 | I 53%, Cu 45%; stretches Cu–I |
| 136.5 | A | 0.129 | 7.71 | 59.8 | 49.8 | 0.63 | 10.5 | I 49%, Cu 48%; stretches Cu–I |
| 136.9 | A | 0.0030 | 2.63 | 18.6 | 20.9 | 0.74 | 4.4 | Cu 50%, I 49%; stretches Cu–I |
| 137.4 | A | 0.0138 | 4.49 | 32.1 | 41.6 | 0.72 | 8.7 | Cu 49%, I 48%; stretches Cu–I |
| 138.4 | A | 0.0630 | 1.05 | 10.2 | 10.6 | 0.45 | 2.2 | I 51%, Cu 47%; stretches Cu–I |
| 138.7 | A | 0.0424 | 2.36 | 18.4 | 20.0 | 0.62 | 4.1 | I 52%, Cu 46%; stretches Cu–I |
| 139.2 | A | 0.0036 | 1.61 | 11.5 | 13.2 | 0.73 | 2.7 | I 51%, Cu 47%; stretches Cu–I |
| 140.2 | A | 0 | 0.878 | 6.15 | 7.85 | 0.75 | 1.6 | I 50%, Cu 49%; stretches Cu–I |
| 141.3 | A | 0.0011 | 3.85 | 27.0 | 34.4 | 0.75 | 6.9 | Cu 52%, I 47%; stretches Cu–I |
| 143.5 | A | 0.0014 | 2.52 | 17.7 | 22.8 | 0.75 | 4.4 | Cu 54%, I 45%; stretches Cu–I |
| 163.0 | A | 0.0013 | 0.273 | 1.97 | 1.62 | 0.71 | 0.3 | Zn 65%, I 34%; stretches Zn–I |
| 164.5 | A | 0.0166 | 0.377 | 3.38 | 2.86 | 0.50 | 0.4 | Zn 63%, I 34%; stretches Zn–I |
| 165.5 | A | 0.0064 | 0.420 | 3.23 | 3.07 | 0.64 | 0.5 | Zn 66%, I 33%; stretches Zn–I |
| 167.9 | A | 0 | 0.144 | 1.01 | 2.12 | 0.75 | 0.3 | Zn 65%, I 34%; stretches Zn–I |
| 169.6 | A | 0.0056 | 0.226 | 1.84 | 2.64 | 0.59 | 0.4 | Zn 40%, Na 31%, I 29%; stretches Zn–I |
| 170.5 | A | 0.0167 | 0.0559 | 1.14 | 1.82 | 0.17 | 0.3 | Zn 62%, I 32%; stretches Zn–I |
| 171.3 | A | 0.0044 | 0.131 | 1.11 | 1.39 | 0.55 | 0.2 | Zn 64%, I 34%; stretches Zn–I |
| 171.7 | A | 0.0362 | 0.0894 | 2.25 | 2.13 | 0.14 | 0.3 | Zn 50%, I 29%, Na 20%; stretches Zn–I |
| 172.4 | A | 0.0051 | 0.190 | 1.56 | 1.69 | 0.58 | 0.2 | Zn 65%, I 32%; stretches Zn–I |
| 172.9 | A | 0.0043 | 0.201 | 1.60 | 2.54 | 0.60 | 0.4 | Zn 53%, I 28%, Na 19%; stretches Zn–I |
| 173.3 | A | 0.0122 | 0.0702 | 1.04 | 1.52 | 0.25 | 0.2 | Zn 65%, I 32%; stretches Zn–I |
| 176.4 | A | 0.0012 | 0.0479 | 0.389 | 0.851 | 0.59 | 0.1 | Zn 64%, I 33%; stretches Zn–I |
| 177.8 | A | 0.0011 | 0.361 | 2.58 | 1.83 | 0.73 | 0.2 | Zn 62%, I 32%; stretches Zn–I |
| 178.4 | A | 0.0168 | 0.198 | 2.14 | 1.83 | 0.38 | 0.2 | Zn 67%, I 31%; stretches Zn–I |
| 181.1 | A | 0.0166 | 1.07 | 8.22 | 4.39 | 0.64 | 0.6 | Zn 64%, I 32%; stretches Zn–I |
| 183.3 | A | 0.0038 | 0.719 | 5.21 | 4.03 | 0.71 | 0.5 | Zn 59%, I 27%; stretches Zn–I |
| 184.3 | A | 0.0366 | 0.0239 | 1.81 | 2.58 | 0.04 | 0.3 | Zn 63%, I 30%; stretches Zn–I |
| 185.4 | A | 0.0175 | 0.130 | 1.70 | 1.79 | 0.30 | 0.2 | Na 53%, Zn 26%, I 21% |
| 186.0 | A | 0.0041 | 0.118 | 1.01 | 2.39 | 0.54 | 0.3 | Zn 60%, I 26%; stretches Zn–I |
| 187.8 | A | 0.0310 | 0.0743 | 1.92 | 3.50 | 0.13 | 0.4 | Zn 50%, Na 25%, I 25%; stretches Zn–I |
| 189.3 | A | 0.0253 | 0.113 | 1.93 | 2.33 | 0.21 | 0.3 | Na 46%, Zn 33%, I 21%; stretches Zn–I |

The Raman tensors are static ones, which hold for a laser well below the crystal's electronic transitions. On its k-mesh, r²SCAN+rVV10 gives 2.12 eV for both the gap and the smallest direct gap. The r²SCAN run for the field gives a gap of 2.17 eV on its own mesh. VASP's runs for the Raman tensors give 2.16 eV. The laser's 2.33 eV is above every gap calculated here, so the crystal is likely to absorb the light and scatter it resonantly.

These gaps are only a guide to where absorption starts, since semilocal functionals tend to make gaps too small, a k-mesh can miss the band edges, and excitons are left out. The modes' frequencies and symmetries don't depend on the laser, but the strengths are those of scattering far from resonance, and a spectrum measured with this laser may have different ones.

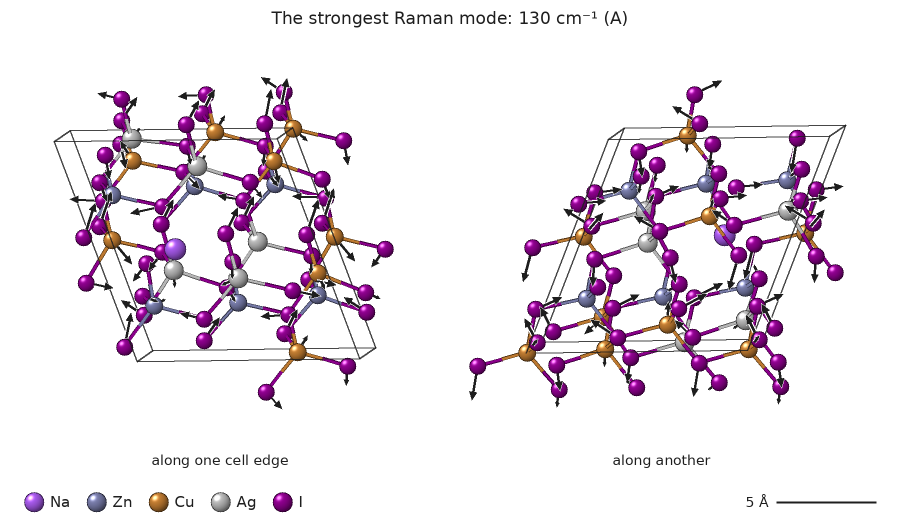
The strongest Raman mode of ordering F2-199 (P1), at 130 cm⁻¹ (A). Its kinetic energy and motion: I 92%. The arrows give the atoms' displacements, much enlarged and seen along two edges of the cell. Those under 15% of the largest are left out.

With each line a Lorentzian of 6 cm⁻¹, an assumed width, the spectrum's peaks are as follows, in % of the tallest.

| cm⁻¹ | Height |
| --- | --- |
| 32 | 26.3 |
| 37 | 23.8 |
| 44 | 26.1 |
| 59 | 57.1 |
| 86 | 40.9 |
| 130 | 100.0 |
| 165 | 2.8 |
| 171 | 2.8 |
| 183 | 2.2 |

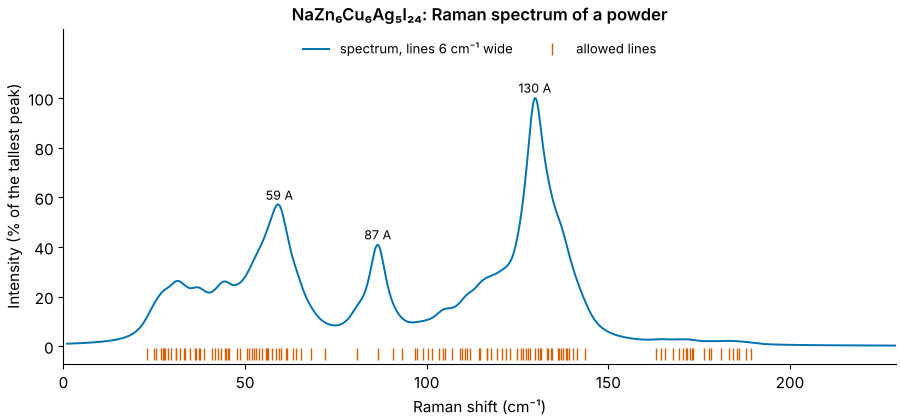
The Stokes Raman spectrum of a powder of ordering F2-199 (P1), for a laser at 532 nm and 300 K, with resonance left out, with an assumed width of 6 cm⁻¹. The ticks mark every real line that symmetry allows.

#### Error bars

The slopes' root mean square is 3.504 Å². Nine directions fix only six entries, and their misfit puts the noise of a slope at 0.056 Å². The sum rule and the symmetry moved the slopes by 0.025 Å² in root mean square, and the larger of the two is taken as the noise. The Born charges from the first pair of runs differ from those of r²SCAN in our DFT code by 0.003 e in root mean square.

The first pair was repeated on a mesh of 3×3×2 k-points, in the weaker field that it allows. An axis whose count stays the same isn't tested by that.

In +0.031 V/Å:

```
 BORN EFFECTIVE CHARGES (including local field effects) (in |e|, cummulative output)
 ---------------------------------------------------------------------------------
 ion    1
    1     1.13071     0.02979    -0.11512
    2    -0.09458     1.18586     0.02474
    3    -0.09355    -0.06401     1.06952
 ion    2
    1     0.98753     0.00055     0.11244
    2     0.04714     0.99326    -0.05728
    3     0.06741    -0.05099     0.97710
 ion    3
    1     0.98704     0.05899    -0.06588
    2    -0.06123     1.01089     0.01416
    3    -0.01108    -0.04097     0.90369
 ion    4
    1     0.95377     0.07138    -0.06400
    2    -0.04978     1.04044     0.05412
    3    -0.04548    -0.03341     0.95180
 ion    5
    1     1.01929     0.03825    -0.09769
    2    -0.07883     1.05973    -0.01342
    3    -0.05123    -0.11177     0.92781
 ion    6
    1     0.93919    -0.02057     0.09772
    2     0.08882     0.92168     0.03386
    3     0.08690     0.08976     1.09643
 ion    7
    1     1.01992    -0.03326     0.12632
    2     0.05828     0.91701     0.00772
    3     0.07312     0.06500     0.99680
 ion    8
    1     2.03912    -0.19422     0.04642
    2     0.34407     1.99810    -0.02516
    3    -0.02509     0.09607     2.19587
 ion    9
    1     2.20749    -0.39781    -0.08069
    2     0.09170     2.16380    -0.11797
    3    -0.20411     0.21131     2.00431
 ion   10
    1     2.04780    -0.19851     0.24640
    2     0.27657     2.12783    -0.05235
    3    -0.07609     0.19585     2.08098
 ion   11
    1     2.13864    -0.07093     0.11306
    2     0.26340     2.04609    -0.32085
    3    -0.04227     0.15815     2.16431
 ion   12
    1     2.20972    -0.28144    -0.08466
    2     0.15154     2.14781    -0.14413
    3    -0.18701     0.09188     1.97256
 ion   13
    1     1.95558    -0.22025     0.01589
    2     0.23849     2.19912    -0.22772
    3     0.14627     0.17471     2.12287
 ion   14
    1     0.98939     0.09002     0.03431
    2     0.03958     1.21041    -0.01227
    3     0.10819    -0.01579     1.23771
 ion   15
    1     1.16715    -0.02042     0.05516
    2    -0.09542     1.04200     0.05244
    3     0.03129     0.02266     1.27152
 ion   16
    1     1.21605    -0.00088    -0.13400
    2    -0.14944     1.13863     0.07092
    3    -0.09605    -0.03209     1.11173
 ion   17
    1     1.11742     0.09440    -0.08751
    2    -0.07082     1.27769     0.00850
    3    -0.06896    -0.12405     1.08875
 ion   18
    1     1.20130     0.01998     0.00632
    2    -0.00115     1.06494     0.13346
    3     0.07684     0.10593     1.20235
 ion   19
    1    -1.31674    -0.42084     0.16350
    2    -0.52258    -0.99628    -0.10321
    3     0.17746    -0.11681    -1.04298
 ion   20
    1    -1.10886    -0.02357     0.19169
    2    -0.13638    -0.67835     0.28357
    3     0.17730     0.17259    -1.46329
 ion   21
    1    -0.63677     0.28853     0.04997
    2     0.17996    -1.37169    -0.19778
    3    -0.00823    -0.16712    -1.07925
 ion   22
    1    -1.16988     0.31642    -0.31722
    2     0.25222    -1.28261     0.05134
    3    -0.23939    -0.01369    -0.72202
 ion   23
    1    -1.36990    -0.32766     0.06743
    2    -0.45376    -0.94016    -0.10918
    3    -0.02373    -0.16837    -0.86631
 ion   24
    1    -1.01219    -0.07467     0.18015
    2    -0.09924    -0.63836     0.33889
    3     0.10754     0.19526    -1.28855
 ion   25
    1    -0.60328     0.23326    -0.02024
    2     0.10801    -1.25798    -0.24106
    3    -0.07704    -0.18685    -1.04302
 ion   26
    1    -1.31371     0.35255    -0.34192
    2     0.24031    -1.17607     0.13741
    3    -0.28872     0.15998    -0.80712
 ion   27
    1    -1.40640    -0.38146     0.14744
    2    -0.46879    -0.90123    -0.09875
    3     0.23805    -0.04548    -0.93065
 ion   28
    1    -1.08086    -0.05283     0.22835
    2    -0.06677    -0.69895     0.27375
    3     0.19374     0.21408    -1.38907
 ion   29
    1    -0.65904     0.31477     0.02643
    2     0.19389    -1.45231    -0.26000
    3    -0.03493    -0.36301    -1.25899
 ion   30
    1    -1.09538     0.27145    -0.28238
    2     0.27319    -1.34796     0.18523
    3    -0.26979     0.05326    -0.75599
 ion   31
    1    -1.18100    -0.30582     0.06631
    2    -0.43096    -0.81812    -0.16063
    3     0.15884    -0.11428    -0.95392
 ion   32
    1    -0.92539    -0.00126     0.08175
    2    -0.06422    -0.81344     0.33531
    3     0.22350     0.31265    -1.56692
 ion   33
    1    -0.63140     0.32211     0.06112
    2     0.22119    -1.33475    -0.22331
    3     0.00242    -0.23123    -1.05123
 ion   34
    1    -1.16711     0.35018    -0.28205
    2     0.29369    -1.23823     0.02926
    3    -0.19568    -0.02577    -0.62526
 ion   35
    1    -1.39190    -0.37281     0.08336
    2    -0.51020    -0.88188    -0.05348
    3     0.14413    -0.08914    -0.96974
 ion   36
    1    -1.06071    -0.08302     0.15043
    2    -0.15563    -0.70332     0.43473
    3     0.15174     0.31552    -1.32551
 ion   37
    1    -0.65008     0.25036    -0.03212
    2     0.09925    -1.47276    -0.21817
    3    -0.06660    -0.26804    -1.07432
 ion   38
    1    -1.27945     0.30840    -0.35056
    2     0.27577    -1.30400     0.03259
    3    -0.23682     0.00003    -0.71542
 ion   39
    1    -1.32828    -0.32726     0.12133
    2    -0.48766    -0.92523    -0.12244
    3     0.16120    -0.10851    -0.91768
 ion   40
    1    -1.15736    -0.05804     0.16273
    2    -0.09238    -0.75946     0.40655
    3     0.19863     0.24980    -1.49389
 ion   41
    1    -0.67299     0.18152     0.06783
    2     0.13088    -1.33340    -0.29857
    3     0.04348    -0.47129    -1.28987
 ion   42
    1    -1.07305     0.26422    -0.34803
    2     0.22793    -1.17573     0.13293
    3    -0.22950     0.00649    -0.71045
```

In −0.031 V/Å:

```
 BORN EFFECTIVE CHARGES (including local field effects) (in |e|, cummulative output)
 ---------------------------------------------------------------------------------
 ion    1
    1     1.13057     0.02930    -0.11522
    2    -0.09413     1.18486     0.02471
    3    -0.09223    -0.06467     1.06839
 ion    2
    1     1.00005     0.01079     0.10458
    2     0.04881     0.98703    -0.06154
    3     0.05537    -0.05153     0.98702
 ion    3
    1     0.99695     0.06585    -0.06046
    2    -0.06901     1.00571     0.00079
    3    -0.01500    -0.04159     0.91309
 ion    4
    1     0.96504     0.07773    -0.06077
    2    -0.05621     1.03132     0.04009
    3    -0.04666    -0.03317     0.96235
 ion    5
    1     1.02912     0.04321    -0.08937
    2    -0.08558     1.05449    -0.03024
    3    -0.05420    -0.11323     0.93764
 ion    6
    1     0.94806    -0.01146     0.09341
    2     0.09099     0.91597     0.02956
    3     0.07572     0.08518     1.10620
 ion    7
    1     1.03129    -0.02331     0.12003
    2     0.06085     0.90963     0.00446
    3     0.06223     0.06160     1.00615
 ion    8
    1     2.04210    -0.18865     0.04471
    2     0.34568     2.00073    -0.02488
    3    -0.02979     0.09743     2.20167
 ion    9
    1     2.21031    -0.39259    -0.08162
    2     0.08882     2.16086    -0.11961
    3    -0.20623     0.20693     2.01189
 ion   10
    1     2.04598    -0.19491     0.24475
    2     0.27663     2.12476    -0.05511
    3    -0.08167     0.19422     2.08522
 ion   11
    1     2.14572    -0.06873     0.11142
    2     0.26742     2.04294    -0.32224
    3    -0.04546     0.15373     2.16726
 ion   12
    1     2.21385    -0.27505    -0.08558
    2     0.15147     2.14616    -0.14814
    3    -0.18721     0.09206     1.97769
 ion   13
    1     1.95790    -0.21982     0.01234
    2     0.23829     2.19468    -0.23317
    3     0.14281     0.17222     2.12193
 ion   14
    1     0.99671     0.09557     0.03260
    2     0.03963     1.20480    -0.02089
    3     0.09826    -0.01794     1.24552
 ion   15
    1     1.17695    -0.01270     0.05215
    2    -0.09627     1.03915     0.04704
    3     0.02139     0.01943     1.28288
 ion   16
    1     1.22508     0.00658    -0.13095
    2    -0.15378     1.13416     0.05876
    3    -0.09947    -0.03356     1.12059
 ion   17
    1     1.12766     0.10071    -0.08549
    2    -0.07468     1.27278    -0.00423
    3    -0.07192    -0.12561     1.09950
 ion   18
    1     1.21154     0.03014     0.00358
    2     0.00067     1.05671     0.12912
    3     0.06896     0.10151     1.21264
 ion   19
    1    -1.29374    -0.42257     0.16826
    2    -0.51231    -0.99852    -0.09481
    3     0.19369    -0.11175    -1.04331
 ion   20
    1    -1.11824    -0.02895     0.20597
    2    -0.13429    -0.66292     0.30085
    3     0.17985     0.17091    -1.43675
 ion   21
    1    -0.65675     0.27203     0.04715
    2     0.18309    -1.39986    -0.19727
    3    -0.00615    -0.17818    -1.09140
 ion   22
    1    -1.19235     0.31327    -0.32531
    2     0.24277    -1.26334     0.04699
    3    -0.24039    -0.00517    -0.75332
 ion   23
    1    -1.34099    -0.32675     0.07452
    2    -0.44101    -0.93546    -0.09818
    3    -0.01221    -0.16804    -0.85985
 ion   24
    1    -1.02609    -0.08268     0.19286
    2    -0.09994    -0.62499     0.35413
    3     0.10909     0.19229    -1.26067
 ion   25
    1    -0.62153     0.21902    -0.02075
    2     0.10982    -1.28078    -0.24660
    3    -0.07537    -0.19567    -1.06843
 ion   26
    1    -1.32609     0.35311    -0.34876
    2     0.23710    -1.16057     0.12618
    3    -0.29018     0.16742    -0.83509
 ion   27
    1    -1.37721    -0.37712     0.14228
    2    -0.45649    -0.90356    -0.09105
    3     0.25535    -0.03991    -0.93627
 ion   28
    1    -1.09935    -0.06170     0.24382
    2    -0.06921    -0.67967     0.29021
    3     0.19136     0.21263    -1.36770
 ion   29
    1    -0.68362     0.30130     0.02242
    2     0.19475    -1.47270    -0.26207
    3    -0.03357    -0.36996    -1.27484
 ion   30
    1    -1.10650     0.27491    -0.29181
    2     0.26703    -1.32118     0.18543
    3    -0.27130     0.06558    -0.78573
 ion   31
    1    -1.15519    -0.30373     0.06882
    2    -0.41929    -0.81623    -0.15028
    3     0.17557    -0.10546    -0.95561
 ion   32
    1    -0.93374     0.00329     0.09243
    2    -0.06308    -0.79942     0.34968
    3     0.22391     0.31594    -1.54112
 ion   33
    1    -0.64823     0.30830     0.05634
    2     0.22657    -1.36620    -0.22645
    3     0.00633    -0.23876    -1.07476
 ion   34
    1    -1.18929     0.35026    -0.29259
    2     0.28326    -1.20849     0.02856
    3    -0.19930    -0.01760    -0.64798
 ion   35
    1    -1.36475    -0.37001     0.08539
    2    -0.49852    -0.87609    -0.03968
    3     0.16071    -0.08304    -0.96460
 ion   36
    1    -1.07546    -0.09295     0.16490
    2    -0.15567    -0.69156     0.44918
    3     0.15382     0.31078    -1.29589
 ion   37
    1    -0.67303     0.23528    -0.03673
    2     0.09859    -1.49504    -0.22095
    3    -0.06419    -0.27636    -1.09796
 ion   38
    1    -1.29065     0.30899    -0.35917
    2     0.27070    -1.28722     0.03057
    3    -0.23768     0.00839    -0.74581
 ion   39
    1    -1.29642    -0.32653     0.12236
    2    -0.47391    -0.92682    -0.11356
    3     0.17685    -0.10352    -0.92378
 ion   40
    1    -1.16966    -0.06412     0.17509
    2    -0.09089    -0.74101     0.42475
    3     0.19919     0.25236    -1.47046
 ion   41
    1    -0.68951     0.16895     0.06191
    2     0.12311    -1.35628    -0.30795
    3     0.04260    -0.47716    -1.30407
 ion   42
    1    -1.09155     0.26486    -0.35945
    2     0.21922    -1.15435     0.13183
    3    -0.23505     0.01973    -0.73847
```

The largest of that pair's slopes, in Å² and in the crystal's own axes, change as follows.

| Atom | Shift | Field along | 2×2×2 | 3×3×2 |
| --- | --- | --- | --- | --- |
| I21 | x | x | -13.831 | -14.800 |
| I12 | z | y + z | 13.434 | 13.811 |
| I24 | z | y + z | 13.199 | 13.553 |
| I4 | z | y + z | 12.806 | 13.079 |
| I9 | x | x | -12.694 | -13.556 |
| I5 | x | x | -12.679 | -13.429 |
| I20 | z | y + z | 12.409 | 12.727 |
| I17 | x | x | -11.837 | -12.614 |

Over all of them the root mean square change, which has the repeat's own noise in it, is 4.7% of their size. That share of the slopes, with the noise in quadrature, gives 0.174 Å². An activity goes as a slope's square, so that of an average line is uncertain by about 10%, and a weak line's by more. So the strengths aren't converged with the k-points, and may be off by more than this.

The error bars are numerical, and rounded up. They leave out the functional's own error, which is usually the larger, and all effects of temperature.

### Ordering F2-1 (P1)

#### The Raman tensors

A vibration scatters light if it changes the polarisability. The modes are from r²SCAN+rVV10. Each allowed mode was frozen in, by 0.03 Å for the atom that moves most and in both senses, and ε∞ was calculated for both in r²SCAN, in our DFT code, on a mesh of 2×2×2 k-points. The slope of the polarisability is V/4π times that of ε∞, and was averaged over the symmetry. This took the place of third-order perturbation theory, which was stopped at the time limit that had been set for it.

Our DFT code returned these values of ε∞, as xx, yy, zz, yz, xz and xy, with the normal coordinate Q in Å √amu:

| cm⁻¹ | Symmetry | Q | At +Q | At −Q |
| --- | --- | --- | --- | --- |
| 24.9 | A | 0.8731 | 4.689328 4.685670 4.668799 0.002754 0.010796 -0.002316 | 4.689503 4.684697 4.668970 0.004529 0.009387 -0.002878 |
| 26.0 | A | 0.8879 | 4.689567 4.685417 4.668176 0.003541 0.010721 -0.002999 | 4.689263 4.684929 4.669595 0.003746 0.009448 -0.002193 |
| 27.0 | A | 1.0306 | 4.687664 4.686721 4.670199 0.003941 0.010004 -0.002598 | 4.691233 4.683678 4.667616 0.003312 0.010186 -0.002561 |
| 27.5 | A | 0.7960 | 4.689549 4.685019 4.668987 0.004297 0.009467 -0.002277 | 4.689201 4.685297 4.668754 0.002963 0.010766 -0.002940 |
| 27.8 | A | 0.6591 | 4.689407 4.685286 4.669169 0.003778 0.010060 -0.002831 | 4.689281 4.684953 4.668524 0.003473 0.010181 -0.002406 |
| 28.2 | A | 1.0549 | 4.689706 4.685396 4.668000 0.003166 0.010747 -0.002694 | 4.689181 4.685097 4.669868 0.004065 0.009452 -0.002503 |
| 28.9 | A | 0.7159 | 4.689728 4.685110 4.668455 0.002538 0.010930 -0.002502 | 4.688994 4.685181 4.669252 0.004749 0.009287 -0.002697 |
| 29.4 | A | 0.8996 | 4.689965 4.684668 4.668895 0.002816 0.010228 -0.001850 | 4.688850 4.685757 4.668920 0.004426 0.009992 -0.003338 |
| 30.5 | A | 0.8088 | 4.689875 4.685369 4.668509 0.003058 0.009705 -0.002153 | 4.688921 4.685020 4.669243 0.004184 0.010504 -0.003041 |
| 30.7 | A | 0.7618 | 4.689961 4.684890 4.669171 0.003614 0.009739 -0.002523 | 4.688823 4.685462 4.668533 0.003632 0.010448 -0.002671 |
| 31.9 | A | 0.7980 | 4.688791 4.685627 4.669175 0.003602 0.010281 -0.002895 | 4.690000 4.684712 4.668586 0.003710 0.009947 -0.002325 |
| 32.2 | A | 0.7181 | 4.690448 4.682538 4.669832 0.004484 0.010096 -0.002663 | 4.688320 4.687772 4.667901 0.002820 0.010109 -0.002564 |
| 32.3 | A | 0.7229 | 4.689739 4.684206 4.668966 0.003724 0.009852 -0.002483 | 4.689007 4.686087 4.668726 0.003560 0.010359 -0.002739 |
| 33.1 | A | 0.8669 | 4.689068 4.686440 4.668244 0.003487 0.009365 -0.002291 | 4.689754 4.683954 4.669504 0.003785 0.010840 -0.002904 |
| 33.3 | A | 0.8379 | 4.689669 4.684444 4.669595 0.004394 0.009421 -0.002947 | 4.689230 4.685939 4.668199 0.002946 0.010781 -0.002264 |
| 37.1 | A | 0.8891 | 4.691026 4.682847 4.669384 0.001933 0.012674 -0.001770 | 4.687860 4.687563 4.668471 0.005411 0.007492 -0.003473 |
| 37.5 | A | 0.9555 | 4.687227 4.686920 4.668926 0.004332 0.009257 -0.003230 | 4.691743 4.683518 4.668930 0.002958 0.010986 -0.001969 |
| 38.4 | A | 1.0949 | 4.689317 4.685590 4.669882 0.003249 0.010682 -0.003107 | 4.689782 4.684917 4.668088 0.004025 0.009560 -0.002107 |
| 39.1 | A | 0.8311 | 4.689168 4.684667 4.669626 0.003053 0.010652 -0.002513 | 4.689669 4.685768 4.668307 0.004232 0.009593 -0.002742 |
| 39.7 | A | 0.9148 | 4.688343 4.685342 4.669850 0.004067 0.010259 -0.003033 | 4.690564 4.685185 4.668164 0.003209 0.010023 -0.002211 |
| 40.4 | A | 1.0922 | 4.690726 4.684027 4.669574 0.003318 0.010911 -0.002407 | 4.688378 4.686674 4.668421 0.003964 0.009194 -0.002759 |
| 40.9 | A | 1.1193 | 4.692189 4.686343 4.667084 0.002225 0.007805 -0.001045 | 4.686893 4.684474 4.670985 0.005092 0.012344 -0.004097 |
| 41.4 | A | 0.9903 | 4.692978 4.683474 4.668454 0.002213 0.010775 -0.001092 | 4.686036 4.687103 4.669469 0.005060 0.009459 -0.004083 |
| 41.8 | A | 1.1028 | 4.692268 4.684834 4.666509 0.003753 0.007265 -0.000774 | 4.686854 4.685888 4.671534 0.003498 0.012944 -0.004429 |
| 43.9 | A | 0.8963 | 4.688935 4.684764 4.668668 0.003770 0.009965 -0.002553 | 4.690031 4.685825 4.669234 0.003505 0.010197 -0.002731 |
| 44.5 | A | 0.9722 | 4.689419 4.686119 4.667720 0.003232 0.009261 -0.001850 | 4.689624 4.684502 4.670256 0.004095 0.010910 -0.003439 |
| 46.2 | A | 1.1038 | 4.690246 4.685623 4.669003 0.002564 0.010410 -0.002690 | 4.688784 4.685256 4.669334 0.004762 0.009836 -0.002621 |
| 47.9 | A | 0.7553 | 4.689124 4.685956 4.668661 0.004738 0.007602 -0.002706 | 4.689806 4.684542 4.669147 0.002515 0.012606 -0.002516 |
| 48.4 | A | 1.0756 | 4.690845 4.685654 4.669065 0.003958 0.009587 -0.002387 | 4.688248 4.685231 4.669195 0.003383 0.010575 -0.002892 |
| 49.2 | A | 0.9948 | 4.689360 4.682948 4.670818 0.005870 0.010017 -0.003950 | 4.689776 4.687897 4.667292 0.001329 0.010171 -0.001200 |
| 50.1 | A | 0.9784 | 4.691243 4.683230 4.669725 0.004101 0.011116 -0.003010 | 4.687855 4.687599 4.668336 0.003136 0.009084 -0.002159 |
| 50.4 | A | 1.0347 | 4.692300 4.677915 4.672792 0.006193 0.011452 -0.003417 | 4.686997 4.692862 4.665449 0.001094 0.008774 -0.001721 |
| 51.8 | A | 1.0350 | 4.689709 4.685184 4.669750 0.002378 0.010010 -0.001658 | 4.689620 4.685603 4.668582 0.004928 0.010250 -0.003536 |
| 52.0 | A | 1.0197 | 4.690096 4.684311 4.670062 0.003168 0.010346 -0.001406 | 4.689101 4.686479 4.668085 0.004017 0.010026 -0.003864 |
| 52.6 | A | 1.2114 | 4.689714 4.684428 4.670110 0.005655 0.010231 -0.004105 | 4.689952 4.686695 4.668344 0.001642 0.010075 -0.001177 |
| 53.4 | A | 1.0172 | 4.686705 4.684253 4.671497 0.006229 0.009389 -0.004679 | 4.692646 4.686584 4.666860 0.001025 0.010830 -0.000622 |
| 53.6 | A | 0.8399 | 4.688943 4.686863 4.668043 0.003053 0.010823 -0.003234 | 4.690156 4.683773 4.670060 0.004229 0.009376 -0.002000 |
| 55.1 | A | 0.9160 | 4.688909 4.684071 4.669141 0.003647 0.008065 -0.000513 | 4.690219 4.686595 4.668959 0.003564 0.012160 -0.004707 |
| 56.1 | A | 0.8759 | 4.690149 4.685792 4.668876 0.003796 0.010002 -0.002287 | 4.689102 4.684824 4.669209 0.003455 0.010118 -0.002952 |
| 56.5 | A | 0.8103 | 4.689459 4.685289 4.668593 0.003786 0.012539 -0.003907 | 4.689712 4.685234 4.669435 0.003497 0.007561 -0.001318 |
| 57.6 | A | 0.9537 | 4.696152 4.681130 4.667126 0.007620 0.007552 -0.001628 | 4.683242 4.689452 4.671186 -0.000255 0.012714 -0.003537 |
| 58.5 | A | 0.9096 | 4.690290 4.684873 4.670505 0.004358 0.010113 -0.002806 | 4.688985 4.686135 4.667988 0.002972 0.010109 -0.002229 |
| 59.5 | A | 0.9784 | 4.681058 4.688399 4.674379 0.006249 0.011953 -0.005065 | 4.698366 4.682666 4.664022 0.001094 0.008425 -0.000152 |
| 60.8 | A | 1.1306 | 4.696898 4.676407 4.672018 -0.000091 0.016981 -0.000599 | 4.682921 4.695045 4.666823 0.007626 0.003314 -0.004731 |
| 60.9 | A | 0.8511 | 4.688663 4.681447 4.674163 0.006354 0.013304 -0.004633 | 4.690601 4.689337 4.664174 0.001030 0.006874 -0.000453 |
| 61.6 | A | 0.9980 | 4.685811 4.686215 4.672994 0.007891 0.009175 -0.004775 | 4.693741 4.685114 4.665533 -0.000500 0.011091 -0.000432 |
| 61.7 | A | 0.9646 | 4.689805 4.684973 4.670159 0.004890 0.010233 -0.003834 | 4.689759 4.686123 4.668128 0.002474 0.009983 -0.001377 |
| 62.8 | A | 0.8489 | 4.688210 4.683384 4.673891 0.005212 0.012372 -0.003955 | 4.690969 4.687684 4.664493 0.002212 0.007896 -0.001249 |
| 64.1 | A | 0.9606 | 4.686859 4.688303 4.668838 -0.001532 0.012935 -0.000145 | 4.692427 4.682891 4.669307 0.008767 0.007247 -0.004880 |
| 68.6 | A | 0.8445 | 4.689389 4.685981 4.669311 0.003713 0.010465 -0.003023 | 4.689910 4.684930 4.668951 0.003605 0.009801 -0.002106 |
| 69.1 | A | 0.9476 | 4.690177 4.685635 4.669417 0.003973 0.010207 -0.002442 | 4.689330 4.685450 4.669054 0.003384 0.010079 -0.002674 |
| 80.5 | A | 0.6988 | 4.692901 4.688885 4.672106 0.003918 0.010348 -0.002018 | 4.686001 4.681503 4.665680 0.003340 0.009904 -0.003199 |
| 85.6 | A | 1.2219 | 4.672480 4.669473 4.651446 0.005067 0.011120 -0.001260 | 4.707643 4.702297 4.687730 0.002230 0.009094 -0.003976 |
| 91.1 | A | 1.0427 | 4.684265 4.682739 4.667025 0.003460 0.009956 -0.003087 | 4.695105 4.687957 4.671408 0.003841 0.010459 -0.002168 |
| 92.9 | A | 1.2033 | 4.689554 4.685885 4.668702 0.003348 0.009981 -0.002862 | 4.690042 4.685279 4.669644 0.003910 0.010350 -0.002494 |
| 97.5 | A | 1.1918 | 4.695009 4.684153 4.672788 0.003343 0.008840 -0.002678 | 4.684493 4.687117 4.665608 0.004051 0.011273 -0.002410 |
| 98.5 | A | 1.2176 | 4.689527 4.684361 4.671393 0.004034 0.009972 -0.001159 | 4.690196 4.686916 4.667060 0.003525 0.010152 -0.003855 |
| 98.7 | A | 0.9225 | 4.691274 4.684914 4.669418 0.003186 0.011099 -0.003015 | 4.688140 4.685910 4.668832 0.004215 0.009138 -0.002115 |
| 99.7 | A | 1.2380 | 4.688904 4.686627 4.667017 0.002313 0.010127 -0.001576 | 4.690700 4.684737 4.671564 0.004935 0.009935 -0.003644 |
| 101.3 | A | 1.0866 | 4.686568 4.688134 4.668053 0.003588 0.009148 -0.002398 | 4.692845 4.683058 4.670247 0.003470 0.011150 -0.002833 |
| 102.5 | A | 1.1255 | 4.692432 4.684289 4.666790 0.002219 0.008998 -0.000862 | 4.687229 4.686725 4.671606 0.005090 0.011116 -0.004159 |
| 103.3 | A | 0.8713 | 4.688764 4.685207 4.668489 0.004261 0.008633 -0.002100 | 4.690411 4.685460 4.669410 0.002983 0.011476 -0.003056 |
| 103.7 | A | 1.0486 | 4.688355 4.688907 4.667332 0.002735 0.010110 -0.003273 | 4.690891 4.681867 4.670905 0.004588 0.010110 -0.001926 |
| 105.3 | A | 0.8421 | 4.682875 4.684263 4.673832 0.009008 0.005890 -0.004111 | 4.696087 4.686245 4.663759 -0.001848 0.014280 -0.001031 |
| 109.9 | A | 0.8945 | 4.689118 4.683688 4.666000 0.003844 0.012266 -0.003525 | 4.689880 4.686877 4.671921 0.003393 0.008004 -0.001625 |
| 110.1 | A | 0.7219 | 4.685728 4.686162 4.673191 0.005840 0.011480 -0.005361 | 4.693131 4.684191 4.664508 0.001337 0.008907 0.000205 |
| 110.7 | A | 0.8388 | 4.692205 4.675863 4.671017 0.005152 0.013741 -0.002195 | 4.686655 4.694701 4.666779 0.002061 0.006563 -0.002981 |
| 112.0 | A | 0.9556 | 4.689536 4.681792 4.670220 0.005568 0.011514 -0.002553 | 4.689429 4.688644 4.667503 0.001680 0.008813 -0.002631 |
| 112.9 | A | 0.8941 | 4.694018 4.680423 4.665932 0.003490 0.006793 0.001621 | 4.684776 4.690050 4.671905 0.003722 0.013488 -0.006860 |
| 113.8 | A | 1.1507 | 4.690062 4.688386 4.669225 0.000838 0.007767 -0.003922 | 4.689361 4.682870 4.669100 0.006584 0.012402 -0.001284 |
| 114.6 | A | 0.6760 | 4.684449 4.686554 4.669562 0.006481 0.010667 -0.004700 | 4.694172 4.683834 4.668152 0.000850 0.009559 -0.000561 |
| 114.7 | A | 0.7115 | 4.693641 4.680079 4.669491 0.002437 0.011286 -0.000897 | 4.685037 4.690201 4.668222 0.004887 0.008944 -0.004346 |
| 116.0 | A | 0.7381 | 4.691631 4.684068 4.670557 0.002988 0.013362 -0.004039 | 4.687115 4.686301 4.667152 0.004304 0.006824 -0.001193 |
| 117.2 | A | 0.7885 | 4.688459 4.686291 4.669846 0.003085 0.012541 -0.003135 | 4.690500 4.684080 4.668171 0.004305 0.007692 -0.002166 |
| 117.9 | A | 0.9860 | 4.691666 4.683780 4.669768 0.000500 0.003575 -0.005559 | 4.688016 4.686697 4.668834 0.006910 0.016567 0.000288 |
| 120.1 | A | 1.0650 | 4.695455 4.677760 4.676367 -0.000418 0.011635 -0.011070 | 4.684074 4.693591 4.662221 0.007594 0.008357 0.005780 |
| 120.7 | A | 1.2122 | 4.692357 4.688112 4.669555 0.003571 0.010361 -0.004209 | 4.687101 4.682806 4.668865 0.003905 0.009776 -0.000944 |
| 121.6 | A | 1.2252 | 4.687464 4.687875 4.668147 0.004981 0.008614 0.001348 | 4.691953 4.683009 4.670321 0.002567 0.011683 -0.006561 |
| 123.3 | A | 1.2385 | 4.690596 4.686883 4.669946 0.003060 0.009050 -0.001975 | 4.689098 4.684283 4.668920 0.004571 0.011082 -0.003261 |
| 124.3 | A | 1.1393 | 4.693259 4.696726 4.662893 -0.000028 0.003899 0.000340 | 4.686411 4.674407 4.675718 0.007328 0.016434 -0.005208 |
| 124.6 | A | 0.9835 | 4.686511 4.680736 4.667872 0.003269 0.010404 -0.002852 | 4.693132 4.690091 4.670612 0.004110 0.009638 -0.002410 |
| 127.1 | A | 0.9775 | 4.689357 4.684376 4.669871 0.003039 0.009431 -0.003150 | 4.689879 4.686617 4.668506 0.004197 0.010899 -0.001933 |
| 128.0 | A | 1.1319 | 4.690039 4.685008 4.665334 0.005809 0.009142 -0.003762 | 4.689215 4.686286 4.673394 0.001365 0.011327 -0.001387 |
| 128.3 | A | 0.6273 | 4.692715 4.688521 4.669357 0.007185 0.011502 -0.004299 | 4.685829 4.681685 4.668191 0.000181 0.008655 -0.001041 |
| 130.3 | A | 0.8467 | 4.710747 4.704893 4.693095 0.008253 0.011922 0.000674 | 4.669117 4.666258 4.645994 -0.000873 0.008239 -0.005970 |
| 130.6 | A | 0.4621 | 4.691067 4.686867 4.671114 0.004004 0.010300 -0.002702 | 4.687500 4.683284 4.666495 0.003287 0.009914 -0.002556 |
| 130.8 | A | 0.5030 | 4.696288 4.691064 4.676676 0.005348 0.010767 -0.000934 | 4.682431 4.679170 4.661136 0.001953 0.009459 -0.004315 |
| 135.3 | A | 0.4779 | 4.688717 4.693300 4.666766 -0.001615 0.014892 -0.003776 | 4.689865 4.676989 4.670875 0.008806 0.005270 -0.001482 |
| 135.9 | A | 0.5645 | 4.693986 4.689157 4.667452 0.004388 0.002022 0.001135 | 4.684608 4.681155 4.670303 0.002898 0.018096 -0.006348 |
| 136.5 | A | 0.4212 | 4.688777 4.679673 4.670138 0.006389 0.007010 -0.002399 | 4.689780 4.690607 4.667473 0.000822 0.013176 -0.002790 |
| 137.7 | A | 0.5396 | 4.689709 4.690914 4.668946 0.002886 0.009191 -0.003071 | 4.688814 4.679208 4.668627 0.004401 0.011053 -0.002129 |
| 138.2 | A | 0.5213 | 4.690882 4.683616 4.668958 0.004736 0.008026 -0.001526 | 4.687750 4.686789 4.668764 0.002493 0.012110 -0.003723 |
| 138.6 | A | 0.4967 | 4.688583 4.683656 4.669101 0.005376 0.008324 -0.002487 | 4.689998 4.686544 4.668462 0.001942 0.011846 -0.002775 |
| 138.8 | A | 0.5096 | 4.691991 4.685867 4.666988 0.002721 0.009305 -0.000887 | 4.686641 4.684382 4.670559 0.004488 0.010872 -0.004324 |
| 139.2 | A | 0.4725 | 4.686966 4.685534 4.668248 0.003807 0.010206 -0.003332 | 4.691807 4.684732 4.669376 0.003387 0.009966 -0.001894 |
| 139.8 | A | 0.3892 | 4.690967 4.685016 4.668821 0.002086 0.012201 -0.002604 | 4.687642 4.685133 4.668673 0.005181 0.008015 -0.002591 |
| 140.4 | A | 0.4157 | 4.687246 4.684887 4.670028 0.003726 0.011776 -0.004180 | 4.691395 4.685219 4.667556 0.003551 0.008476 -0.001023 |
| 141.4 | A | 0.4751 | 4.691554 4.686100 4.666778 0.002057 0.009716 -0.001005 | 4.687192 4.684277 4.670951 0.005083 0.010541 -0.004175 |
| 142.4 | A | 0.3733 | 4.687741 4.686773 4.669378 0.004476 0.008779 -0.003674 | 4.691000 4.683414 4.668074 0.002876 0.011383 -0.001539 |
| 143.0 | A | 0.4507 | 4.692943 4.681227 4.670164 0.002668 0.013251 -0.001905 | 4.685713 4.688960 4.667338 0.004673 0.006912 -0.003284 |
| 145.2 | A | 0.3503 | 4.692441 4.684268 4.666204 0.002282 0.010464 -0.000991 | 4.686291 4.685954 4.671323 0.005051 0.009808 -0.004251 |
| 145.8 | A | 0.3334 | 4.691515 4.683849 4.668020 0.002197 0.010837 -0.001308 | 4.687187 4.686403 4.669457 0.005124 0.009400 -0.003929 |
| 162.3 | A | 0.3609 | 4.688840 4.683992 4.669723 0.004218 0.010706 -0.003052 | 4.689671 4.686058 4.667872 0.003036 0.009452 -0.002175 |
| 163.7 | A | 0.3833 | 4.689618 4.685300 4.669136 0.003678 0.010402 -0.002783 | 4.688869 4.684784 4.668455 0.003545 0.009770 -0.002443 |
| 164.5 | A | 0.3675 | 4.689409 4.684894 4.669003 0.003662 0.010230 -0.002498 | 4.689110 4.685208 4.668594 0.003561 0.009937 -0.002711 |
| 165.1 | A | 0.2140 | 4.689160 4.685042 4.668193 0.003582 0.010218 -0.002681 | 4.689420 4.685105 4.669343 0.003685 0.009987 -0.002547 |
| 167.0 | A | 0.4208 | 4.687868 4.686198 4.668602 0.004141 0.009785 -0.003264 | 4.690720 4.683918 4.668831 0.003120 0.010434 -0.002050 |
| 169.9 | A | 0.3893 | 4.689323 4.685135 4.667576 0.003508 0.010444 -0.002649 | 4.689272 4.685005 4.669932 0.003740 0.009784 -0.002627 |
| 171.0 | A | 0.5587 | 4.689270 4.685237 4.668879 0.003730 0.009897 -0.002774 | 4.689474 4.684959 4.668553 0.003508 0.010306 -0.002600 |
| 171.4 | A | 0.4670 | 4.689832 4.685049 4.668929 0.003625 0.009983 -0.003160 | 4.688783 4.685075 4.668573 0.003621 0.010129 -0.002085 |
| 172.6 | A | 0.5274 | 4.688670 4.685564 4.669606 0.003817 0.009407 -0.002638 | 4.690038 4.684645 4.668019 0.003396 0.010830 -0.002658 |
| 173.5 | A | 0.5238 | 4.689053 4.685413 4.668622 0.004090 0.010134 -0.002369 | 4.689641 4.684808 4.668926 0.003125 0.010035 -0.002939 |
| 174.0 | A | 0.3955 | 4.688694 4.684902 4.669222 0.003683 0.009799 -0.002580 | 4.689992 4.685286 4.668328 0.003575 0.010385 -0.002704 |
| 174.2 | A | 0.3236 | 4.689423 4.685586 4.668530 0.003531 0.010087 -0.002678 | 4.689222 4.684601 4.669028 0.003732 0.010134 -0.002571 |
| 176.7 | A | 0.5162 | 4.688382 4.684776 4.670935 0.003687 0.010194 -0.002258 | 4.690340 4.685445 4.666880 0.003496 0.009977 -0.002959 |
| 178.8 | A | 0.4425 | 4.690317 4.684527 4.667609 0.004407 0.010252 -0.002595 | 4.688256 4.685645 4.669903 0.002954 0.009996 -0.002546 |
| 180.4 | A | 0.2559 | 4.688527 4.685041 4.669078 0.003503 0.009913 -0.002365 | 4.690101 4.685147 4.668478 0.003778 0.010300 -0.002858 |
| 182.1 | A | 0.3602 | 4.688158 4.685001 4.670087 0.002683 0.010523 -0.001549 | 4.690445 4.685177 4.667469 0.004637 0.009717 -0.003621 |
| 183.4 | A | 0.3143 | 4.689057 4.685182 4.669563 0.002922 0.009872 -0.001722 | 4.689559 4.685015 4.668022 0.004372 0.010338 -0.003466 |
| 183.7 | A | 0.5212 | 4.689638 4.684998 4.668017 0.003928 0.009987 -0.003231 | 4.689059 4.685389 4.669692 0.003462 0.010262 -0.001882 |
| 185.6 | A | 0.3898 | 4.689963 4.685558 4.669024 0.003891 0.009720 -0.003177 | 4.688784 4.684739 4.668667 0.003428 0.010523 -0.001994 |
| 186.7 | A | 0.4390 | 4.690385 4.685370 4.668996 0.003629 0.010243 -0.002606 | 4.688326 4.684965 4.668707 0.003703 0.010000 -0.002534 |
| 188.7 | A | 0.2320 | 4.689343 4.684859 4.668495 0.003572 0.009988 -0.002282 | 4.689311 4.685375 4.669107 0.003707 0.010224 -0.002915 |

The mean of a mode's two senses misses the relaxed cell's ε∞ by up to 0.070, mostly because these runs sample the k-points differently. What the two senses share cancels in their difference.

So the Raman tensors, in Å²/√amu, are as follows, with one for each partner of a degenerate mode.

| cm⁻¹ | Symmetry | xx | yy | zz | yz | xz | xy |
| --- | --- | --- | --- | --- | --- | --- | --- |
| 24.9 | A | -0.011 | 0.061 | -0.011 | -0.111 | 0.088 | 0.035 |
| 26.0 | A | 0.019 | 0.030 | -0.087 | -0.013 | 0.078 | -0.049 |
| 27.0 | A | -0.189 | 0.161 | 0.136 | 0.033 | -0.010 | -0.002 |
| 27.5 | A | 0.024 | -0.019 | 0.016 | 0.091 | -0.089 | 0.045 |
| 27.8 | A | 0.010 | 0.028 | 0.053 | 0.025 | -0.010 | -0.035 |
| 28.2 | A | 0.027 | 0.015 | -0.096 | -0.046 | 0.067 | -0.010 |
| 28.9 | A | 0.056 | -0.005 | -0.061 | -0.168 | 0.125 | 0.015 |
| 29.4 | A | 0.068 | -0.066 | -0.002 | -0.097 | 0.014 | 0.090 |
| 30.5 | A | 0.064 | 0.023 | -0.049 | -0.076 | -0.054 | 0.060 |
| 30.7 | A | 0.081 | -0.041 | 0.046 | -0.001 | -0.051 | 0.011 |
| 31.9 | A | -0.083 | 0.062 | 0.040 | -0.007 | 0.023 | -0.039 |
| 32.2 | A | 0.161 | -0.397 | 0.146 | 0.126 | -0.001 | -0.008 |
| 32.3 | A | 0.055 | -0.142 | 0.018 | 0.012 | -0.038 | 0.019 |
| 33.1 | A | -0.043 | 0.156 | -0.079 | -0.019 | -0.093 | 0.039 |
| 33.3 | A | 0.029 | -0.097 | 0.091 | 0.094 | -0.088 | -0.044 |
| 37.1 | A | 0.194 | -0.289 | 0.056 | -0.213 | 0.317 | 0.104 |
| 37.5 | A | -0.257 | 0.194 | 0.000 | 0.078 | -0.099 | -0.072 |
| 38.4 | A | -0.023 | 0.033 | 0.089 | -0.039 | 0.056 | -0.050 |
| 39.1 | A | -0.033 | -0.072 | 0.086 | -0.077 | 0.069 | 0.015 |
| 39.7 | A | -0.132 | 0.009 | 0.100 | 0.051 | 0.014 | -0.049 |
| 40.4 | A | 0.117 | -0.132 | 0.057 | -0.032 | 0.086 | 0.018 |
| 40.9 | A | 0.258 | 0.091 | -0.190 | -0.139 | -0.221 | 0.148 |
| 41.4 | A | 0.382 | -0.200 | -0.056 | -0.157 | 0.072 | 0.164 |
| 41.8 | A | 0.267 | -0.052 | -0.248 | 0.013 | -0.280 | 0.180 |
| 43.9 | A | -0.067 | -0.064 | -0.034 | 0.016 | -0.014 | 0.011 |
| 44.5 | A | -0.011 | 0.091 | -0.142 | -0.048 | -0.092 | 0.089 |
| 46.2 | A | 0.072 | 0.018 | -0.016 | -0.108 | 0.028 | -0.003 |
| 47.9 | A | -0.049 | 0.102 | -0.035 | 0.160 | -0.361 | -0.014 |
| 48.4 | A | 0.131 | 0.021 | -0.007 | 0.029 | -0.050 | 0.026 |
| 49.2 | A | -0.023 | -0.271 | 0.193 | 0.249 | -0.008 | -0.151 |
| 50.1 | A | 0.189 | -0.243 | 0.077 | 0.054 | 0.113 | -0.047 |
| 50.4 | A | 0.279 | -0.787 | 0.386 | 0.268 | 0.141 | -0.089 |
| 51.8 | A | 0.005 | -0.022 | 0.061 | -0.134 | -0.013 | 0.099 |
| 52.0 | A | 0.053 | -0.116 | 0.106 | -0.045 | 0.017 | 0.131 |
| 52.6 | A | -0.011 | -0.102 | 0.079 | 0.180 | 0.007 | -0.132 |
| 53.4 | A | -0.318 | -0.125 | 0.248 | 0.279 | -0.077 | -0.217 |
| 53.6 | A | -0.079 | 0.200 | -0.131 | -0.076 | 0.094 | -0.080 |
| 55.1 | A | -0.078 | -0.150 | 0.011 | 0.005 | -0.243 | 0.249 |
| 56.1 | A | 0.065 | 0.060 | -0.021 | 0.021 | -0.007 | 0.041 |
| 56.5 | A | -0.017 | 0.004 | -0.057 | 0.019 | 0.335 | -0.174 |
| 57.6 | A | 0.737 | -0.475 | -0.232 | 0.450 | -0.295 | 0.109 |
| 58.5 | A | 0.078 | -0.076 | 0.151 | 0.083 | 0.000 | -0.035 |
| 59.5 | A | -0.963 | 0.319 | 0.576 | 0.287 | 0.196 | -0.273 |
| 60.8 | A | 0.673 | -0.898 | 0.250 | -0.372 | 0.658 | 0.199 |
| 60.9 | A | -0.124 | -0.505 | 0.639 | 0.341 | 0.411 | -0.267 |
| 61.6 | A | -0.433 | 0.060 | 0.407 | 0.458 | -0.105 | -0.237 |
| 61.7 | A | 0.003 | -0.065 | 0.115 | 0.136 | 0.014 | -0.139 |
| 62.8 | A | -0.177 | -0.276 | 0.603 | 0.192 | 0.287 | -0.174 |
| 64.1 | A | -0.316 | 0.307 | -0.027 | -0.584 | 0.322 | 0.268 |
| 68.6 | A | -0.034 | 0.068 | 0.023 | 0.007 | 0.043 | -0.059 |
| 69.1 | A | 0.049 | 0.011 | 0.021 | 0.034 | 0.007 | 0.013 |
| 80.5 | A | 0.538 | 0.575 | 0.501 | 0.045 | 0.035 | 0.092 |
| 85.6 | A | -1.567 | -1.463 | -1.617 | 0.126 | 0.090 | 0.121 |
| 91.1 | A | -0.566 | -0.273 | -0.229 | -0.020 | -0.026 | -0.048 |
| 92.9 | A | -0.022 | 0.027 | -0.043 | -0.025 | -0.017 | -0.017 |
| 97.5 | A | 0.481 | -0.135 | 0.328 | -0.032 | -0.111 | -0.012 |
| 98.5 | A | -0.030 | -0.114 | 0.194 | 0.023 | -0.008 | 0.121 |
| 98.7 | A | 0.185 | -0.059 | 0.035 | -0.061 | 0.116 | -0.053 |
| 99.7 | A | -0.079 | 0.083 | -0.200 | -0.115 | 0.008 | 0.091 |
| 101.3 | A | -0.315 | 0.254 | -0.110 | 0.006 | -0.100 | 0.022 |
| 102.5 | A | 0.252 | -0.118 | -0.233 | -0.139 | -0.102 | 0.160 |
| 103.3 | A | -0.103 | -0.016 | -0.058 | 0.080 | -0.178 | 0.060 |
| 103.7 | A | -0.132 | 0.366 | -0.186 | -0.096 | 0.000 | -0.070 |
| 105.3 | A | -0.854 | -0.128 | 0.651 | 0.702 | -0.543 | -0.199 |
| 109.9 | A | -0.046 | -0.194 | -0.360 | 0.027 | 0.259 | -0.116 |
| 110.1 | A | -0.558 | 0.149 | 0.655 | 0.340 | 0.194 | -0.420 |
| 110.7 | A | 0.360 | -1.223 | 0.275 | 0.201 | 0.466 | 0.051 |
| 112.0 | A | 0.006 | -0.391 | 0.155 | 0.222 | 0.154 | 0.004 |
| 112.9 | A | 0.563 | -0.586 | -0.364 | -0.014 | -0.408 | 0.517 |
| 113.8 | A | 0.033 | 0.261 | 0.006 | -0.272 | -0.219 | -0.125 |
| 114.6 | A | -0.783 | 0.219 | 0.114 | 0.454 | 0.089 | -0.333 |
| 114.7 | A | 0.659 | -0.775 | 0.097 | -0.188 | 0.179 | 0.264 |
| 116.0 | A | 0.333 | -0.165 | 0.251 | -0.097 | 0.482 | -0.210 |
| 117.2 | A | -0.141 | 0.153 | 0.116 | -0.084 | 0.335 | -0.067 |
| 117.9 | A | 0.202 | -0.161 | 0.052 | -0.354 | -0.718 | -0.323 |
| 120.1 | A | 0.582 | -0.810 | 0.723 | -0.410 | 0.168 | -0.862 |
| 120.7 | A | 0.236 | 0.238 | 0.031 | -0.015 | 0.026 | -0.147 |
| 121.6 | A | -0.200 | 0.216 | -0.097 | 0.107 | -0.136 | 0.352 |
| 123.3 | A | 0.066 | 0.114 | 0.045 | -0.066 | -0.089 | 0.057 |
| 124.3 | A | 0.327 | 1.067 | -0.613 | -0.352 | -0.599 | 0.265 |
| 124.6 | A | -0.367 | -0.518 | -0.152 | -0.047 | 0.042 | -0.024 |
| 127.1 | A | -0.029 | -0.125 | 0.076 | -0.065 | -0.082 | -0.068 |
| 128.0 | A | 0.040 | -0.061 | -0.388 | 0.214 | -0.105 | -0.114 |
| 128.3 | A | 0.598 | 0.593 | 0.101 | 0.608 | 0.247 | -0.283 |
| 130.3 | A | 2.678 | 2.485 | 3.029 | 0.587 | 0.237 | 0.427 |
| 130.6 | A | 0.420 | 0.422 | 0.544 | 0.084 | 0.045 | -0.017 |
| 130.8 | A | 1.500 | 1.288 | 1.682 | 0.368 | 0.142 | 0.366 |
| 135.3 | A | -0.131 | 1.859 | -0.468 | -1.187 | 1.096 | -0.261 |
| 135.9 | A | 0.905 | 0.772 | -0.275 | 0.144 | -1.551 | 0.722 |
| 136.5 | A | -0.130 | -1.414 | 0.345 | 0.720 | -0.797 | 0.051 |
| 137.7 | A | 0.090 | 1.181 | 0.032 | -0.153 | -0.188 | -0.095 |
| 138.2 | A | 0.327 | -0.331 | 0.020 | 0.234 | -0.427 | 0.230 |
| 138.6 | A | -0.155 | -0.317 | 0.070 | 0.377 | -0.386 | 0.032 |
| 138.8 | A | 0.572 | 0.159 | -0.382 | -0.189 | -0.167 | 0.367 |
| 139.2 | A | -0.558 | 0.092 | -0.130 | 0.048 | 0.028 | -0.166 |
| 139.8 | A | 0.465 | -0.016 | 0.021 | -0.433 | 0.586 | -0.002 |
| 140.4 | A | -0.544 | -0.043 | 0.324 | 0.023 | 0.432 | -0.414 |
| 141.4 | A | 0.500 | 0.209 | -0.478 | -0.347 | -0.095 | 0.363 |
| 142.4 | A | -0.475 | 0.490 | 0.190 | 0.233 | -0.380 | -0.312 |
| 143.0 | A | 0.874 | -0.934 | 0.341 | -0.242 | 0.766 | 0.167 |
| 145.2 | A | 0.956 | -0.262 | -0.796 | -0.431 | 0.102 | 0.507 |
| 145.8 | A | 0.707 | -0.417 | -0.235 | -0.478 | 0.235 | 0.428 |
| 162.3 | A | -0.125 | -0.312 | 0.279 | 0.178 | 0.189 | -0.132 |
| 163.7 | A | 0.106 | 0.073 | 0.097 | 0.019 | 0.090 | -0.048 |
| 164.5 | A | 0.044 | -0.047 | 0.061 | 0.015 | 0.043 | 0.032 |
| 165.1 | A | -0.066 | -0.016 | -0.293 | -0.026 | 0.059 | -0.034 |
| 167.0 | A | -0.369 | 0.295 | -0.030 | 0.132 | -0.084 | -0.157 |
| 169.9 | A | 0.007 | 0.018 | -0.330 | -0.032 | 0.092 | -0.003 |
| 171.0 | A | -0.020 | 0.027 | 0.032 | 0.022 | -0.040 | -0.017 |
| 171.4 | A | 0.122 | -0.003 | 0.042 | 0.000 | -0.017 | -0.125 |
| 172.6 | A | -0.141 | 0.095 | 0.164 | 0.043 | -0.147 | 0.002 |
| 173.5 | A | -0.061 | 0.063 | -0.032 | 0.100 | 0.010 | 0.059 |
| 174.0 | A | -0.179 | -0.053 | 0.123 | 0.015 | -0.081 | 0.017 |
| 174.2 | A | 0.034 | 0.166 | -0.084 | -0.034 | -0.008 | -0.018 |
| 176.7 | A | -0.207 | -0.071 | 0.428 | 0.020 | 0.023 | 0.074 |
| 178.8 | A | 0.254 | -0.138 | -0.282 | 0.179 | 0.032 | -0.006 |
| 180.4 | A | -0.335 | -0.023 | 0.128 | -0.059 | -0.082 | 0.105 |
| 182.1 | A | -0.346 | -0.027 | 0.396 | -0.295 | 0.122 | 0.313 |
| 183.4 | A | -0.087 | 0.029 | 0.267 | -0.251 | -0.081 | 0.302 |
| 183.7 | A | 0.061 | -0.041 | -0.175 | 0.049 | -0.029 | -0.141 |
| 185.6 | A | 0.165 | 0.114 | 0.050 | 0.065 | -0.112 | -0.165 |
| 186.7 | A | 0.255 | 0.050 | 0.036 | -0.009 | 0.030 | -0.009 |
| 188.7 | A | 0.008 | -0.121 | -0.144 | -0.032 | -0.055 | 0.149 |

#### The lines of a powder

A powder sees only a tensor's mean a and its anisotropy γ, summed in squares over any partners. The activity, here for each primitive cell, is 45a² + 7γ², and the depolarisation ratio is 3γ²/(45a² + 4γ²), which is 0.75 unless the mode keeps the whole symmetry. For the strongest line, at 130 cm⁻¹ (A), a² = 7.4564 and γ² = 1.9785 Å⁴/amu, so 45a² + 7γ² = 349.39. A line's area is the activity times (ν₀ − ν)⁴ (n + 1)/ν, where ν₀ is the laser's 18,797 cm⁻¹ and n is the mode's occupation, here 1.152 at 300 K. These modes include polar ones. Light that is sent straight back makes a wave along its own path, whose field mixes those modes and moves some of their scattering to other frequencies. So the waves were found for 300 directions, and each one's scattering was shared among the modes that it is made of, with a weight of 1/(1 + (Δ/15 cm⁻¹)⁴) for its distance Δ from each. That usually lowers a polar line's activity, and mixing can raise it. The depolarisation ratios are those of the plain tensors. For this line the activity that is seen becomes 306.65. As the share of the light that is sent straight back, this line's is 262 × 10⁻⁹ per cm and steradian.

| cm⁻¹ | Symmetry | a² | γ² | Activity (Å⁴/amu) | Activity seen | Depolarisation | Area (strongest = 100) | Kinetic energy and motion |
| --- | --- | --- | --- | --- | --- | --- | --- | --- |
| 24.9 | A | 0.0002 | 0.0687 | 0.489 | 0.493 | 0.73 | 3.6 | I 63%, Ag 24% |
| 26.0 | A | 0.0002 | 0.0386 | 0.277 | 0.275 | 0.72 | 1.8 | I 56%, Ag 33% |
| 27.0 | A | 0.0013 | 0.118 | 0.884 | 0.839 | 0.67 | 5.2 | I 59%, Ag 27% |
| 27.5 | A | 0 | 0.0564 | 0.397 | 0.396 | 0.74 | 2.3 | I 57%, Ag 32% |
| 27.8 | A | 0.0009 | 0.0073 | 0.0927 | 0.0898 | 0.31 | 0.5 | I 50%, Ag 42% |
| 28.2 | A | 0.0003 | 0.0341 | 0.253 | 0.252 | 0.68 | 1.4 | I 56%, Ag 35% |
| 28.9 | A | 0 | 0.143 | 0.999 | 0.957 | 0.75 | 5.2 | I 55%, Ag 36% |
| 29.4 | A | 0 | 0.0668 | 0.468 | 0.451 | 0.75 | 2.4 | I 56%, Ag 34% |
| 30.5 | A | 0.0002 | 0.0466 | 0.333 | 0.318 | 0.72 | 1.5 | I 57%, Ag 31% |
| 30.7 | A | 0.0008 | 0.0199 | 0.176 | 0.184 | 0.51 | 0.9 | I 56%, Ag 33% |
| 31.9 | A | 0 | 0.0245 | 0.174 | 0.155 | 0.73 | 0.7 | I 50%, Ag 39% |
| 32.2 | A | 0.0009 | 0.352 | 2.50 | 1.99 | 0.73 | 8.7 | I 49%, Ag 42% |
| 32.3 | A | 0.0005 | 0.0388 | 0.295 | 0.594 | 0.65 | 2.6 | I 50%, Ag 40% |
| 33.1 | A | 0.0001 | 0.0795 | 0.562 | 0.551 | 0.74 | 2.3 | I 58%, Ag 27% |
| 33.3 | A | 0.0001 | 0.0834 | 0.586 | 0.602 | 0.74 | 2.5 | I 62%, Ag 23% |
| 37.1 | A | 0.0002 | 0.656 | 4.60 | 3.89 | 0.75 | 13.0 | I 58%, Ag 25% |
| 37.5 | A | 0.0005 | 0.217 | 1.54 | 1.91 | 0.73 | 6.2 | I 61%, Ag 20% |
| 38.4 | A | 0.0011 | 0.0307 | 0.264 | 0.257 | 0.53 | 0.8 | I 64% |
| 39.1 | A | 0 | 0.0535 | 0.376 | 0.368 | 0.74 | 1.1 | I 64%, Cu 21% |
| 39.7 | A | 0.0001 | 0.0568 | 0.400 | 0.362 | 0.74 | 1.1 | I 65%, Cu 23% |
| 40.4 | A | 0.0002 | 0.0768 | 0.546 | 0.555 | 0.73 | 1.6 | I 59%, Cu 16% |
| 40.9 | A | 0.0028 | 0.424 | 3.10 | 2.65 | 0.70 | 7.3 | I 58%, Cu 17%, Ag 15% |
| 41.4 | A | 0.0018 | 0.445 | 3.20 | 3.28 | 0.72 | 8.8 | I 64% |
| 41.8 | A | 0.0001 | 0.537 | 3.77 | 3.51 | 0.75 | 9.3 | I 62%, Cu 15%, Ag 15% |
| 43.9 | A | 0.0030 | 0.0027 | 0.156 | 0.154 | 0.05 | 0.4 | I 62%, Cu 22% |
| 44.5 | A | 0.0004 | 0.0972 | 0.700 | 0.690 | 0.71 | 1.6 | I 66%, Cu 22% |
| 46.2 | A | 0.0006 | 0.0437 | 0.333 | 0.328 | 0.65 | 0.7 | I 66% |
| 47.9 | A | 0 | 0.489 | 3.42 | 3.12 | 0.75 | 6.4 | I 61%, Cu 23% |
| 48.4 | A | 0.0024 | 0.0280 | 0.303 | 0.328 | 0.38 | 0.7 | I 70% |
| 49.2 | A | 0.0011 | 0.415 | 2.96 | 2.69 | 0.73 | 5.2 | I 64%, Cu 20% |
| 50.1 | A | 0.0001 | 0.205 | 1.43 | 1.20 | 0.75 | 2.3 | I 65%, Cu 23% |
| 50.4 | A | 0.0016 | 1.56 | 11.0 | 10.7 | 0.74 | 19.8 | I 59%, Cu 16%, Ag 15% |
| 51.8 | A | 0.0002 | 0.0892 | 0.634 | 0.639 | 0.73 | 1.1 | I 64% |
| 52.0 | A | 0.0002 | 0.0989 | 0.701 | 0.725 | 0.73 | 1.3 | I 64%, Cu 17% |
| 52.6 | A | 0.0001 | 0.174 | 1.23 | 1.16 | 0.74 | 2.0 | I 66%, Zn 16% |
| 53.4 | A | 0.0042 | 0.641 | 4.68 | 4.50 | 0.70 | 7.5 | I 65% |
| 53.6 | A | 0 | 0.158 | 1.11 | 1.18 | 0.75 | 2.0 | I 61%, Cu 18% |
| 55.1 | A | 0.0052 | 0.384 | 2.92 | 2.64 | 0.65 | 4.1 | I 60%, Cu 22% |
| 56.1 | A | 0.0012 | 0.0136 | 0.150 | 0.145 | 0.37 | 0.2 | I 67%, Cu 18% |
| 56.5 | A | 0.0005 | 0.431 | 3.04 | 2.97 | 0.74 | 4.4 | I 64%, Cu 19% |
| 57.6 | A | 0.0001 | 2.14 | 15.0 | 14.4 | 0.75 | 20.8 | I 62%, Zn 16% |
| 58.5 | A | 0.0026 | 0.0643 | 0.567 | 0.599 | 0.51 | 0.8 | I 67%, Zn 22% |
| 59.5 | A | 0.0005 | 2.63 | 18.4 | 17.4 | 0.75 | 23.6 | I 66%, Zn 18% |
| 60.8 | A | 0.0001 | 3.82 | 26.7 | 23.1 | 0.75 | 30.2 | I 64%, Zn 18% |
| 60.9 | A | 0 | 2.09 | 14.6 | 14.4 | 0.75 | 18.6 | I 66%, Zn 18% |
| 61.6 | A | 0.0001 | 1.36 | 9.56 | 10.2 | 0.75 | 13.0 | I 70%, Zn 19% |
| 61.7 | A | 0.0003 | 0.139 | 0.986 | 2.92 | 0.73 | 3.7 | I 70%, Zn 20% |
| 62.8 | A | 0.0025 | 1.14 | 8.12 | 8.98 | 0.73 | 11.0 | I 68%, Zn 20% |
| 64.1 | A | 0.0001 | 1.84 | 12.9 | 13.6 | 0.75 | 16.0 | I 59%, Cu 20%, Zn 16% |
| 68.6 | A | 0.0004 | 0.0239 | 0.184 | 0.184 | 0.64 | 0.2 | I 67%, Cu 16% |
| 69.1 | A | 0.0007 | 0.0053 | 0.0692 | 0.0709 | 0.30 | 0.1 | I 67%, Cu 15% |
| 80.5 | A | 0.289 | 0.0393 | 13.3 | 13.3 | 0.01 | 10.3 | I 92% |
| 85.6 | A | 2.40 | 0.135 | 109 | 109 | 0.00 | 75.3 | I 97% |
| 91.1 | A | 0.127 | 0.111 | 6.48 | 6.48 | 0.05 | 4.0 | I 87% |
| 92.9 | A | 0.0002 | 0.0075 | 0.0595 | 0.0560 | 0.61 | 0.0 | I 84% |
| 97.5 | A | 0.0503 | 0.349 | 4.71 | 4.68 | 0.29 | 2.6 | I 78%, Ag 16% |
| 98.5 | A | 0.0003 | 0.121 | 0.862 | 0.834 | 0.73 | 0.4 | I 81% |
| 98.7 | A | 0.0029 | 0.105 | 0.865 | 0.790 | 0.57 | 0.4 | I 82% |
| 99.7 | A | 0.0043 | 0.126 | 1.07 | 0.998 | 0.54 | 0.5 | I 74%, Ag 17% |
| 101.3 | A | 0.0032 | 0.281 | 2.11 | 1.87 | 0.66 | 1.0 | I 74%, Ag 17% |
| 102.5 | A | 0.0011 | 0.358 | 2.56 | 2.23 | 0.73 | 1.1 | I 70%, Ag 20% |
| 103.3 | A | 0.0035 | 0.130 | 1.07 | 0.987 | 0.58 | 0.5 | I 69%, Ag 21% |
| 103.7 | A | 0.0003 | 0.319 | 2.25 | 2.13 | 0.74 | 1.0 | I 65%, Ag 27% |
| 105.3 | A | 0.0122 | 4.18 | 29.8 | 26.7 | 0.73 | 12.7 | I 60%, Ag 30% |
| 109.9 | A | 0.0401 | 0.318 | 4.04 | 5.97 | 0.31 | 2.6 | I 61%, Ag 30% |
| 110.1 | A | 0.0067 | 2.10 | 15.0 | 13.1 | 0.72 | 5.8 | I 59%, Ag 30% |
| 110.7 | A | 0.0384 | 3.16 | 23.8 | 15.1 | 0.66 | 6.6 | I 60%, Ag 31% |
| 112.0 | A | 0.0059 | 0.457 | 3.46 | 5.63 | 0.66 | 2.4 | I 58%, Ag 34% |
| 112.9 | A | 0.0167 | 2.41 | 17.7 | 15.5 | 0.70 | 6.5 | I 59%, Ag 35% |
| 113.8 | A | 0.0100 | 0.472 | 3.75 | 4.91 | 0.61 | 2.0 | I 70%, Ag 20% |
| 114.6 | A | 0.0226 | 1.88 | 14.2 | 14.7 | 0.66 | 6.0 | I 56%, Ag 33% |
| 114.7 | A | 0 | 1.98 | 13.8 | 12.4 | 0.75 | 5.1 | I 57%, Ag 33% |
| 116.0 | A | 0.0196 | 1.07 | 8.39 | 11.8 | 0.62 | 4.7 | I 62%, Ag 30% |
| 117.2 | A | 0.0018 | 0.448 | 3.22 | 3.54 | 0.72 | 1.4 | I 67%, Ag 25% |
| 117.9 | A | 0.0009 | 2.33 | 16.4 | 16.7 | 0.75 | 6.5 | I 76%, Ag 19% |
| 120.1 | A | 0.0273 | 4.97 | 36.0 | 29.7 | 0.71 | 11.2 | I 81% |
| 120.7 | A | 0.0284 | 0.110 | 2.05 | 5.96 | 0.19 | 2.2 | I 68%, Ag 23% |
| 121.6 | A | 0.0007 | 0.602 | 4.24 | 4.95 | 0.74 | 1.8 | I 67%, Ag 24% |
| 123.3 | A | 0.0056 | 0.0506 | 0.608 | 0.657 | 0.33 | 0.2 | I 74% |
| 124.3 | A | 0.0678 | 3.79 | 29.6 | 30.4 | 0.62 | 10.8 | I 70%, Ag 19% |
| 124.6 | A | 0.119 | 0.115 | 6.18 | 8.10 | 0.06 | 2.9 | I 78% |
| 127.1 | A | 0.0007 | 0.0766 | 0.567 | 0.547 | 0.68 | 0.2 | I 70%, Ag 16% |
| 128.0 | A | 0.0186 | 0.359 | 3.35 | 5.63 | 0.47 | 1.9 | I 69%, Cu 18% |
| 128.3 | A | 0.186 | 1.78 | 20.8 | 32.0 | 0.34 | 10.7 | I 57%, Cu 39%; stretches Cu–I |
| 130.3 | A | 7.46 | 1.98 | 349 | 307 | 0.02 | 100.0 | I 84% |
| 130.6 | A | 0.214 | 0.0437 | 9.92 | 10.0 | 0.01 | 3.3 | I 55%, Cu 42%; stretches Cu–I |
| 130.8 | A | 2.22 | 0.984 | 107 | 140 | 0.03 | 45.3 | I 64%, Cu 34%; stretches Cu–I |
| 135.3 | A | 0.176 | 12.8 | 97.4 | 70.6 | 0.65 | 21.6 | Cu 56%, I 42%; stretches Cu–I |
| 135.9 | A | 0.218 | 10.1 | 80.5 | 69.4 | 0.60 | 21.0 | Cu 52%, I 45%; stretches Cu–I |
| 136.5 | A | 0.160 | 5.95 | 48.8 | 56.2 | 0.58 | 16.9 | Cu 57%, I 42%; stretches Cu–I |
| 137.7 | A | 0.189 | 1.46 | 18.7 | 23.2 | 0.31 | 6.9 | Cu 51%, I 47%; stretches Cu–I |
| 138.2 | A | 0 | 1.19 | 8.37 | 14.1 | 0.75 | 4.2 | I 51%, Cu 48%; stretches Cu–I |
| 138.6 | A | 0.0179 | 0.989 | 7.73 | 11.3 | 0.62 | 3.3 | Cu 55%, I 44%; stretches Cu–I |
| 138.8 | A | 0.0135 | 1.28 | 9.58 | 12.7 | 0.67 | 3.7 | Cu 50%, I 48%; stretches Cu–I |
| 139.2 | A | 0.0394 | 0.420 | 4.71 | 5.90 | 0.36 | 1.7 | I 49%, Cu 48%; stretches Cu–I |
| 139.8 | A | 0.0245 | 1.81 | 13.8 | 14.4 | 0.65 | 4.1 | Cu 52%, I 47%; stretches Cu–I |
| 140.4 | A | 0.0077 | 1.64 | 11.9 | 18.1 | 0.71 | 5.2 | Cu 51%, I 48%; stretches Cu–I |
| 141.4 | A | 0.0059 | 1.54 | 11.1 | 13.2 | 0.72 | 3.7 | I 49%, Cu 49%; stretches Cu–I |
| 142.4 | A | 0.0047 | 1.62 | 11.5 | 10.6 | 0.73 | 3.0 | Cu 56%, I 44%; stretches Cu–I |
| 143.0 | A | 0.0088 | 4.61 | 32.7 | 27.0 | 0.73 | 7.5 | Cu 54%, I 45%; stretches Cu–I |
| 145.2 | A | 0.0012 | 3.78 | 26.5 | 23.7 | 0.75 | 6.4 | Cu 57%, I 42%; stretches Cu–I |
| 145.8 | A | 0.0003 | 2.49 | 17.5 | 31.0 | 0.75 | 8.3 | Cu 57%, I 42%; stretches Cu–I |
| 162.3 | A | 0.0028 | 0.529 | 3.83 | 3.40 | 0.71 | 0.8 | Zn 64%, I 34%; stretches Zn–I |
| 163.7 | A | 0.0085 | 0.0331 | 0.614 | 1.42 | 0.19 | 0.3 | Zn 61%, I 34%; stretches Zn–I |
| 164.5 | A | 0.0004 | 0.0193 | 0.152 | 0.272 | 0.61 | 0.1 | Zn 64%, I 34%; stretches Zn–I |
| 165.1 | A | 0.0156 | 0.0811 | 1.27 | 1.88 | 0.24 | 0.4 | Na 45%, Zn 28%, I 26%; stretches Zn–I |
| 167.0 | A | 0.0012 | 0.479 | 3.40 | 3.16 | 0.73 | 0.7 | Zn 57%, I 31%; stretches Zn–I |
| 169.9 | A | 0.0103 | 0.146 | 1.48 | 2.09 | 0.42 | 0.4 | Zn 55%, I 30%; stretches Zn–I |
| 171.0 | A | 0.0002 | 0.0095 | 0.0740 | 0.342 | 0.62 | 0.1 | Zn 65%, I 32%; stretches Zn–I |
| 171.4 | A | 0.0029 | 0.0601 | 0.550 | 1.19 | 0.49 | 0.2 | Zn 60%, I 32%; stretches Zn–I |
| 172.6 | A | 0.0015 | 0.147 | 1.10 | 1.13 | 0.67 | 0.2 | Zn 63%, I 33%; stretches Zn–I |
| 173.5 | A | 0.0001 | 0.0536 | 0.380 | 0.530 | 0.73 | 0.1 | Zn 66%, I 32%; stretches Zn–I |
| 174.0 | A | 0.0013 | 0.0900 | 0.689 | 0.814 | 0.64 | 0.2 | Zn 55%, I 31%; stretches Zn–I |
| 174.2 | A | 0.0015 | 0.0514 | 0.427 | 0.989 | 0.57 | 0.2 | Zn 50%, I 29%, Na 20%; stretches Zn–I |
| 176.7 | A | 0.0025 | 0.354 | 2.59 | 2.89 | 0.69 | 0.6 | Zn 66%, I 33%; stretches Zn–I |
| 178.8 | A | 0.0031 | 0.330 | 2.45 | 2.12 | 0.68 | 0.4 | Zn 66%, I 30%; stretches Zn–I |
| 180.4 | A | 0.0059 | 0.231 | 1.88 | 2.00 | 0.58 | 0.4 | Zn 43%, Na 32%, I 25%; stretches Zn–I |
| 182.1 | A | 0.0001 | 1.02 | 7.11 | 3.31 | 0.75 | 0.6 | Zn 56%, I 27%, Na 16%; stretches Zn–I |
| 183.4 | A | 0.0049 | 0.581 | 4.28 | 2.39 | 0.69 | 0.4 | Zn 52%, I 27%, Na 21%; stretches Zn–I |
| 183.7 | A | 0.0027 | 0.111 | 0.898 | 0.704 | 0.59 | 0.1 | Zn 67%, I 30%; stretches Zn–I |
| 185.6 | A | 0.0120 | 0.142 | 1.54 | 3.51 | 0.38 | 0.6 | Zn 59%, I 27%; stretches Zn–I |
| 186.7 | A | 0.0130 | 0.0485 | 0.922 | 1.19 | 0.19 | 0.2 | Zn 68%, I 31%; stretches Zn–I |
| 188.7 | A | 0.0074 | 0.0984 | 1.02 | 3.73 | 0.41 | 0.6 | Zn 39%, Na 38%, I 22%; stretches Zn–I |

The Raman tensors are static ones, which hold for a laser well below the crystal's electronic transitions. On its k-mesh, r²SCAN+rVV10 gives 2.17 eV for both the gap and the smallest direct gap. The r²SCAN run for the field gives a gap of 2.22 eV on its own mesh. The laser's 2.33 eV is above every gap calculated here, so the crystal is likely to absorb the light and scatter it resonantly.

These gaps are only a guide to where absorption starts, since semilocal functionals tend to make gaps too small, a k-mesh can miss the band edges, and excitons are left out. The modes' frequencies and symmetries don't depend on the laser, but the strengths are those of scattering far from resonance, and a spectrum measured with this laser may have different ones.

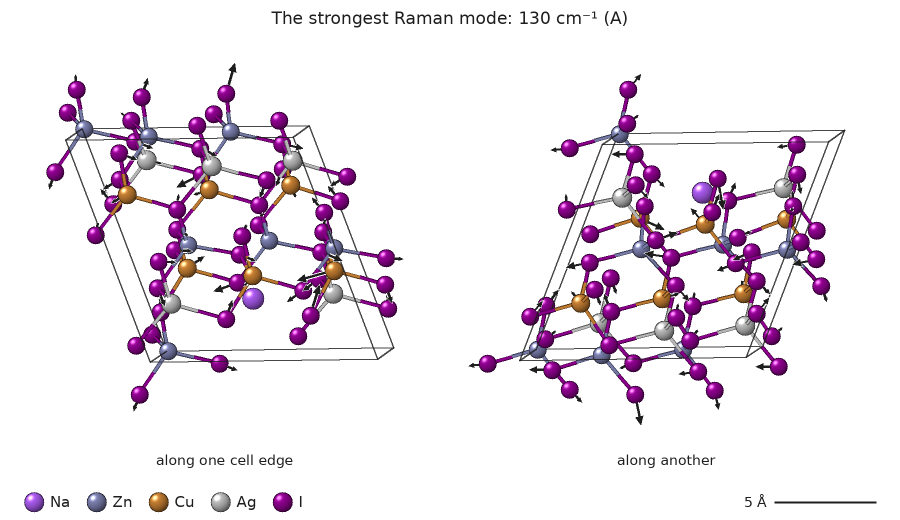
The strongest Raman mode of ordering F2-1 (P1), at 130 cm⁻¹ (A). Its kinetic energy and motion: I 84%. The arrows give the atoms' displacements, much enlarged and seen along two edges of the cell. Those under 15% of the largest are left out.

With each line a Lorentzian of 6 cm⁻¹, an assumed width, the spectrum's peaks are as follows, in % of the tallest.

| cm⁻¹ | Height |
| --- | --- |
| 32 | 20.5 |
| 41 | 26.9 |
| 51 | 32.8 |
| 61 | 65.7 |
| 86 | 46.3 |
| 106 | 16.6 |
| 115 | 26.0 |
| 130 | 100.0 |
| 182 | 2.1 |

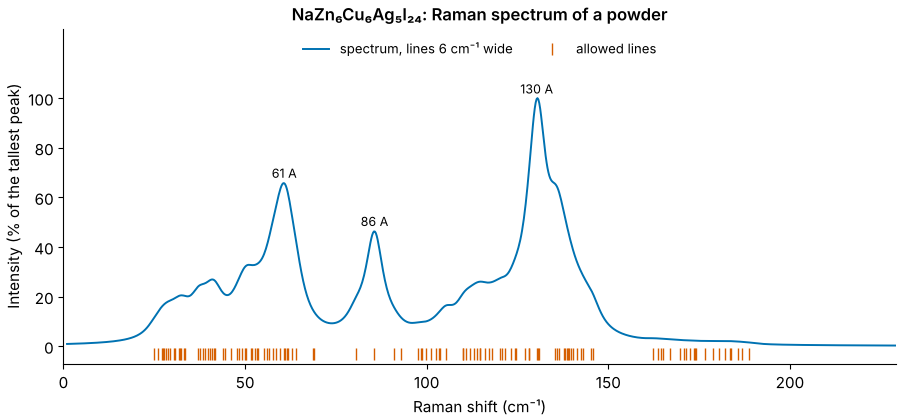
The Stokes Raman spectrum of a powder of ordering F2-1 (P1), for a laser at 532 nm and 300 K, with resonance left out, with an assumed width of 6 cm⁻¹. The ticks mark every real line that symmetry allows.

#### Error bars

Strong modes were repeated from a mesh of 3×3×3, which returned:

| cm⁻¹ | Symmetry | Q | At +Q | At −Q |
| --- | --- | --- | --- | --- |
| 130.3 | A | 0.8467 | 4.772366 4.763932 4.742461 0.003832 0.009137 -0.000438 | 4.727309 4.722378 4.692289 -0.005691 0.005327 -0.007314 |
| 60.8 | A | 1.1306 | 4.757435 4.733318 4.720041 -0.004950 0.014584 -0.001643 | 4.742154 4.753268 4.714400 0.003251 0.000014 -0.006144 |

For the mode at 130 cm⁻¹ (A), the tensor above, which is averaged over the symmetry, has a summed square of 23.69 Å⁴/amu. Times (8πQ/V)², with V = 1368.69 Å³, that is 0.005726 for the change in ε∞. The repeat gives 0.006579, which differs by 15%, rounded up. For the mode at 61 cm⁻¹ (A), the tensor above, which is averaged over the symmetry, has a summed square of 2.544 Å⁴/amu. Times (8πQ/V)², with V = 1368.69 Å³, that is 0.001097 for the change in ε∞. The repeat gives 0.001263, which differs by 16%, rounded up. So the strengths aren't converged with the k-points, and may be off by more than this. The order of the strongest lines isn't certain.

The error bars are numerical, and rounded up. They leave out the functional's own error, which is usually the larger, and all effects of temperature.

### The polymorph's average

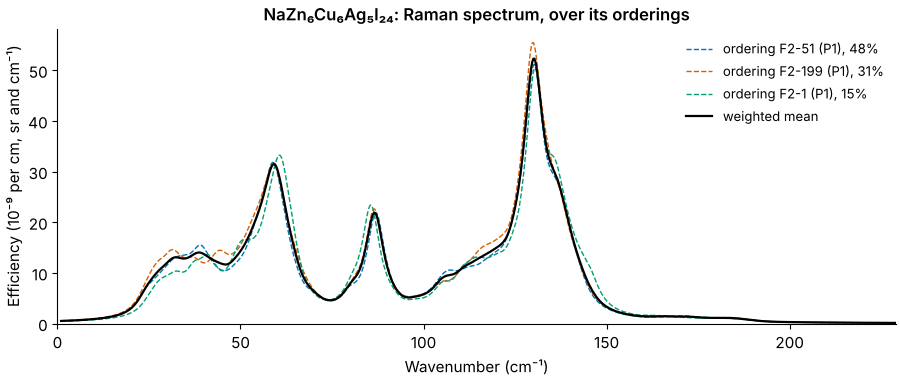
The Raman spectrum of each ordering that was calculated, with the share of the polymorph that it stands for at 300 K, and their mean, weighted by those shares alone. Real disorder would also widen the lines. The Raman tensors of ordering F2-199 (P1) are from finite fields in VASP, and those of ordering F2-51 (P1) and ordering F2-1 (P1) from our DFT code. The heights can differ for that reason too.


```
Our DFT code, r²SCAN, ε∞ of a frozen mode: 42 atoms (P1 at rest), 2×2×2 k-points, 500 eV, 127 s (median of 246 runs) on one NVIDIA GB200 GPU
Our DFT code, r²SCAN, ε∞ of a frozen mode, from a finer mesh: 42 atoms (P1 at rest), 3×3×3 k-points, 500 eV, 4.4 min (median of 4 runs) on one NVIDIA GB200 GPU
Our DFT code, r²SCAN, ε∞ of a frozen mode: 42 atoms (P1 at rest), 2×2×2 k-points, 500 eV, 121 s (median of 150 runs) on one NVIDIA GB200 GPU
Our DFT code, r²SCAN, ε∞ of a frozen mode, from a finer mesh: 42 atoms (P1 at rest), 3×3×3 k-points, 500 eV, 4.0 min (median of 4 runs) on one NVIDIA GB200 GPU
```

### Limits

The polarisability is the static one. Widths are assumed, and overtones and longitudinal lines are left out.

Further known sources of error: the PAW files or their frozen cores; a numerical error that none of the above covers; the mesh of k-points or wave vectors.

## The vibrations under pressure: polymorph F2 of NaZn6Cu6Ag5I24

### Ordering F2-51 (P1)

It stands for 48% of the polymorph at 300 K. Its modes are its own, so what follows isn't averaged with other orderings.

The modes are from r²SCAN+rVV10, in our DFT code.

Pressure shortens bonds and usually raises their frequencies, and a mode that falls instead may point to a coming distortion. The elastic constants and the atoms' shifts under strain, from strained cells, gave the cell and the atoms for a small pressure of each sign. Each of those cells then had its force constants calculated as the relaxed one had, by displacements of 0.015 Å in r²SCAN+rVV10, in our DFT code.

### The squeezed cell

Its vectors, as rows in Å, are:

```
11.3559  -0.0070  -0.0102
-3.2499  10.9003  -0.0113
-3.2625  -4.4198  10.9493
```

It returned this stress in GPa, positive in tension:

```
-0.2855  -0.0001   0.0012
-0.0001  -0.2846   0.0001
 0.0012   0.0001  -0.2858
```

So its pressure is +0.2859 GPa from the relaxed cell's -0.0006, at a volume -1.20% from it. The largest force left on an atom is 2.4 meV/Å. Its displaced cells returned these forces in eV/Å, with the shifts in Å:

```
at rest
Zn1 0.00101 0.00014 -0.00025
Zn2 -0.00038 0.00126 -0.00059
Zn3 -0.00035 0.00024 0.00008
Zn4 0.00002 -0.00004 -0.00097
Zn5 -0.00084 0.00104 0.00009
Zn6 -0.00042 0.00117 0.00033
Cu1 -0.00004 0.00050 -0.00027
Cu2 0.00054 -0.00042 0.00006
Cu3 -0.00007 0.00016 0.00065
Cu4 0.00035 0.00038 0.00032
Cu5 0.00062 0.00059 -0.00002
Cu6 -0.00042 0.00004 -0.00009
Ag1 -0.00011 -0.00010 0.00051
Ag2 -0.00009 -0.00009 -0.00064
Ag3 -0.00033 0.00036 0.00000
Ag4 0.00032 0.00117 -0.00053
Ag5 0.00067 0.00049 -0.00102
Na1 -0.00014 0.00018 -0.00033
I1 0.00024 -0.00074 0.00062
I2 -0.00009 0.00184 0.00025
I3 -0.00045 -0.00107 0.00044
I4 -0.00054 -0.00066 -0.00086
I5 0.00034 -0.00039 0.00084
I6 0.00035 0.00041 -0.00026
I7 -0.00083 -0.00089 0.00082
I8 -0.00037 -0.00060 -0.00085
I9 0.00051 -0.00034 0.00044
I10 0.00092 0.00043 0.00042
I11 -0.00105 -0.00133 0.00073
I12 0.00018 0.00013 -0.00088
I13 0.00201 -0.00085 0.00043
I14 0.00001 0.00015 -0.00016
I15 -0.00124 -0.00039 -0.00022
I16 0.00058 -0.00043 -0.00048
I17 0.00083 -0.00020 0.00045
I18 0.00008 0.00117 -0.00034
I19 -0.00119 -0.00046 0.00021
I20 0.00014 -0.00045 -0.00056
I21 0.00126 -0.00162 0.00126
I22 -0.00032 0.00032 -0.00005
I23 -0.00092 -0.00094 0.00044
I24 -0.00079 -0.00015 -0.00006

Zn1 moved by 0.01500 -0.00001 -0.00001
Zn1 -0.07563 -0.00621 -0.00329
Zn2 -0.00008 0.00059 -0.00148
Zn3 -0.00031 0.00069 -0.00076
Zn4 0.00004 -0.00075 -0.00025
Zn5 0.00060 0.00133 -0.00017
Zn6 0.00114 0.00085 0.00086
Cu1 -0.00042 0.00571 -0.00164
Cu2 0.00381 0.00033 -0.00020
Cu3 -0.00026 0.00095 0.00041
Cu4 0.00213 -0.00256 -0.00370
Cu5 0.00023 -0.00283 0.00075
Cu6 0.00002 -0.00015 -0.00029
Ag1 -0.00062 -0.00047 0.00126
Ag2 -0.00014 0.00008 -0.00007
Ag3 0.00088 0.00029 -0.00048
Ag4 -0.00100 0.00190 -0.00188
Ag5 0.00093 0.00040 -0.00028
Na1 -0.00056 -0.00045 -0.00031
I1 0.04734 0.01047 -0.00752
I2 0.00568 -0.00797 -0.00990
I3 -0.00098 -0.00195 0.00056
I4 -0.00084 0.00000 -0.00090
I5 -0.00024 -0.00016 0.00084
I6 0.00021 0.00068 -0.00013
I7 0.00078 0.00658 -0.00160
I8 0.02086 -0.00257 0.02606
I9 -0.00023 -0.00067 0.00074
I10 0.00067 0.00034 -0.00002
I11 -0.00208 -0.00078 0.00058
I12 -0.00103 -0.00142 -0.00081
I13 0.00196 -0.00094 0.00062
I14 0.00083 -0.00002 0.00052
I15 -0.00113 -0.00015 0.00047
I16 0.00048 -0.00016 -0.00025
I17 0.00086 -0.00019 0.00034
I18 -0.00010 0.00112 -0.00046
I19 -0.00145 -0.00043 0.00123
I20 0.00016 -0.00077 -0.00019
I21 0.00091 -0.00186 0.00073
I22 -0.00168 0.00100 0.00114
I23 -0.00098 0.00004 -0.00029
I24 -0.00077 0.00013 -0.00024

Zn1 moved by -0.01500 0.00001 0.00001
Zn1 0.08069 0.00816 0.00038
Zn2 -0.00068 0.00193 0.00030
Zn3 -0.00039 -0.00021 0.00093
Zn4 0.00001 0.00066 -0.00169
Zn5 -0.00228 0.00076 0.00035
Zn6 -0.00198 0.00149 -0.00019
Cu1 0.00034 -0.00475 0.00110
Cu2 -0.00271 -0.00117 0.00033
Cu3 0.00013 -0.00062 0.00089
Cu4 -0.00144 0.00333 0.00437
Cu5 0.00102 0.00399 -0.00079
Cu6 -0.00086 0.00023 0.00012
Ag1 0.00040 0.00026 -0.00024
Ag2 -0.00005 -0.00026 -0.00121
Ag3 -0.00155 0.00044 0.00048
Ag4 0.00165 0.00045 0.00083
Ag5 0.00042 0.00057 -0.00176
Na1 0.00028 0.00081 -0.00034
I1 -0.05028 -0.01306 0.00970
I2 -0.00604 0.01169 0.01044
I3 0.00009 -0.00019 0.00033
I4 -0.00024 -0.00133 -0.00082
I5 0.00092 -0.00061 0.00085
I6 0.00049 0.00014 -0.00039
I7 -0.00256 -0.00880 0.00336
I8 -0.02093 0.00122 -0.02647
I9 0.00125 -0.00001 0.00014
I10 0.00117 0.00051 0.00086
I11 -0.00002 -0.00187 0.00088
I12 0.00137 0.00169 -0.00095
I13 0.00207 -0.00075 0.00024
I14 -0.00081 0.00034 -0.00085
I15 -0.00134 -0.00062 -0.00092
I16 0.00068 -0.00070 -0.00072
I17 0.00080 -0.00021 0.00056
I18 0.00025 0.00123 -0.00021
I19 -0.00094 -0.00050 -0.00083
I20 0.00011 -0.00013 -0.00094
I21 0.00160 -0.00138 0.00180
I22 0.00104 -0.00035 -0.00123
I23 -0.00086 -0.00192 0.00118
I24 -0.00082 -0.00043 0.00012

Zn1 moved by -0.00429 0.01437 -0.00001
Zn1 0.01576 -0.08190 0.00015
Zn2 -0.00057 0.00132 -0.00091
Zn3 -0.00040 0.00006 -0.00042
Zn4 -0.00078 0.00040 0.00016
Zn5 -0.00110 0.00227 -0.00054
Zn6 -0.00064 0.00246 0.00041
Cu1 0.00075 -0.00018 -0.00001
Cu2 -0.00088 -0.00104 0.00068
Cu3 0.00040 0.00018 0.00101
Cu4 -0.00024 -0.00017 0.00025
Cu5 0.00009 0.00176 -0.00043
Cu6 -0.00071 0.00026 -0.00044
Ag1 -0.00174 0.00356 0.00420
Ag2 0.00057 0.00005 -0.00094
Ag3 -0.00346 -0.00113 0.00089
Ag4 0.00279 0.00026 0.00224
Ag5 0.00072 0.00078 -0.00147
Na1 -0.00253 0.00105 -0.00363
I1 -0.00103 0.00169 0.00104
I2 -0.01023 0.02611 0.02537
I3 -0.00029 -0.00141 0.00057
I4 0.00026 -0.00079 -0.00111
I5 0.00040 -0.00165 0.00034
I6 -0.00014 -0.00018 -0.00012
I7 0.00752 0.05075 -0.01553
I8 -0.00802 0.00159 -0.01194
I9 0.00089 -0.00051 0.00049
I10 0.00164 0.00018 0.00073
I11 -0.00049 -0.00187 0.00091
I12 0.00074 0.00068 -0.00103
I13 0.00187 -0.00035 0.00079
I14 -0.00021 0.00021 0.00008
I15 -0.00148 -0.00094 -0.00140
I16 0.00093 -0.00106 0.00006
I17 0.00159 -0.00038 -0.00005
I18 0.00035 0.00033 -0.00154
I19 -0.00111 -0.00035 0.00024
I20 0.00035 -0.00001 -0.00066
I21 0.00111 -0.00148 0.00187
I22 -0.00010 0.00061 0.00021
I23 -0.00109 -0.00076 0.00027
I24 -0.00150 -0.00040 -0.00080

Zn1 moved by 0.00429 -0.01437 0.00001
Zn1 -0.01502 0.07915 0.00199
Zn2 -0.00018 0.00120 -0.00026
Zn3 -0.00030 0.00043 0.00058
Zn4 0.00082 -0.00048 -0.00209
Zn5 -0.00058 -0.00018 0.00072
Zn6 -0.00020 -0.00012 0.00025
Cu1 -0.00082 0.00119 -0.00053
Cu2 0.00195 0.00019 -0.00055
Cu3 -0.00053 0.00014 0.00028
Cu4 0.00096 0.00092 0.00039
Cu5 0.00116 -0.00059 0.00039
Cu6 -0.00013 -0.00018 0.00027
Ag1 0.00151 -0.00375 -0.00316
Ag2 -0.00076 -0.00023 -0.00034
Ag3 0.00280 0.00186 -0.00089
Ag4 -0.00216 0.00208 -0.00331
Ag5 0.00063 0.00019 -0.00057
Na1 0.00224 -0.00067 0.00297
I1 0.00190 -0.00306 0.00011
I2 0.01041 -0.02305 -0.02623
I3 -0.00060 -0.00074 0.00032
I4 -0.00134 -0.00054 -0.00061
I5 0.00028 0.00088 0.00135
I6 0.00085 0.00100 -0.00039
I7 -0.00860 -0.04915 0.01597
I8 0.00722 -0.00261 0.01025
I9 0.00012 -0.00018 0.00040
I10 0.00021 0.00067 0.00011
I11 -0.00160 -0.00079 0.00055
I12 -0.00039 -0.00042 -0.00074
I13 0.00216 -0.00135 0.00008
I14 0.00023 0.00009 -0.00039
I15 -0.00099 0.00017 0.00095
I16 0.00024 0.00018 -0.00104
I17 0.00007 -0.00002 0.00094
I18 -0.00020 0.00201 0.00085
I19 -0.00127 -0.00058 0.00017
I20 -0.00009 -0.00091 -0.00046
I21 0.00140 -0.00177 0.00066
I22 -0.00055 0.00004 -0.00030
I23 -0.00075 -0.00113 0.00062
I24 -0.00009 0.00011 0.00067

Zn1 moved by -0.00399 -0.00541 0.01341
Zn1 0.02264 0.03143 -0.06948
Zn2 0.00026 0.00263 0.00118
Zn3 -0.00101 -0.00035 0.00221
Zn4 -0.00031 -0.00117 -0.00050
Zn5 -0.00094 0.00061 0.00020
Zn6 -0.00119 0.00041 -0.00028
Cu1 -0.00037 -0.00225 0.00036
Cu2 0.00342 0.00094 -0.00171
Cu3 0.00010 -0.00028 0.00093
Cu4 -0.00031 0.00210 0.00220
Cu5 0.00090 -0.00232 0.00039
Cu6 -0.00095 0.00052 0.00058
Ag1 0.00155 -0.00201 -0.00283
Ag2 -0.00051 0.00017 -0.00055
Ag3 -0.00335 -0.00029 0.00064
Ag4 0.00185 0.00084 0.00201
Ag5 0.00011 0.00033 -0.00067
Na1 0.00154 -0.00045 0.00160
I1 -0.02621 -0.00776 0.00617
I2 -0.00789 0.02075 0.02223
I3 -0.00018 -0.00068 0.00037
I4 -0.00080 -0.00114 -0.00049
I5 0.00024 0.00134 0.00141
I6 0.00064 0.00062 -0.00029
I7 -0.00688 -0.03671 0.01416
I8 0.01708 -0.00367 0.02540
I9 -0.00017 -0.00046 0.00017
I10 0.00049 0.00066 0.00055
I11 -0.00031 -0.00112 0.00189
I12 0.00048 0.00057 -0.00082
I13 0.00251 -0.00049 -0.00065
I14 0.00022 0.00044 -0.00111
I15 -0.00148 -0.00063 -0.00070
I16 0.00049 -0.00120 -0.00172
I17 0.00127 -0.00008 0.00017
I18 0.00030 0.00188 0.00021
I19 -0.00129 -0.00045 -0.00087
I20 0.00028 0.00016 -0.00143
I21 0.00151 -0.00186 0.00085
I22 -0.00162 -0.00069 -0.00123
I23 -0.00084 -0.00022 -0.00004
I24 -0.00127 -0.00008 -0.00053

Zn1 moved by 0.00399 0.00541 -0.01341
Zn1 -0.02079 -0.03170 0.06913
Zn2 -0.00102 -0.00010 -0.00236
Zn3 0.00032 0.00083 -0.00204
Zn4 0.00035 0.00109 -0.00144
Zn5 -0.00073 0.00148 -0.00002
Zn6 0.00035 0.00194 0.00095
Cu1 0.00028 0.00325 -0.00091
Cu2 -0.00232 -0.00177 0.00182
Cu3 -0.00023 0.00061 0.00037
Cu4 0.00102 -0.00134 -0.00156
Cu5 0.00035 0.00349 -0.00042
Cu6 0.00010 -0.00043 -0.00075
Ag1 -0.00178 0.00181 0.00387
Ag2 0.00032 -0.00035 -0.00073
Ag3 0.00268 0.00101 -0.00065
Ag4 -0.00120 0.00150 -0.00306
Ag5 0.00123 0.00065 -0.00137
Na1 -0.00182 0.00083 -0.00225
I1 0.02572 0.00610 -0.00498
I2 0.00794 -0.01792 -0.02235
I3 -0.00071 -0.00146 0.00051
I4 -0.00029 -0.00018 -0.00123
I5 0.00045 -0.00212 0.00028
I6 0.00007 0.00020 -0.00023
I7 0.00527 0.03652 -0.01265
I8 -0.01696 0.00247 -0.02644
I9 0.00119 -0.00023 0.00071
I10 0.00135 0.00020 0.00029
I11 -0.00178 -0.00154 -0.00042
I12 -0.00014 -0.00031 -0.00095
I13 0.00151 -0.00121 0.00152
I14 -0.00020 -0.00013 0.00079
I15 -0.00099 -0.00014 0.00024
I16 0.00068 0.00034 0.00075
I17 0.00039 -0.00032 0.00072
I18 -0.00014 0.00046 -0.00090
I19 -0.00110 -0.00048 0.00128
I20 -0.00002 -0.00107 0.00031
I21 0.00100 -0.00138 0.00168
I22 0.00096 0.00134 0.00114
I23 -0.00100 -0.00167 0.00093
I24 -0.00031 -0.00021 0.00040

Zn2 moved by 0.01500 -0.00001 -0.00001
Zn1 0.00131 0.00003 0.00050
Zn2 -0.07567 -0.00343 -0.00500
Zn3 0.00091 -0.00025 0.00072
Zn4 0.00169 0.00019 -0.00132
Zn5 -0.00076 0.00120 -0.00103
Zn6 -0.00032 0.00054 -0.00014
Cu1 0.00025 0.00036 -0.00035
Cu2 -0.00098 0.00026 -0.00121
Cu3 -0.00069 -0.00056 0.00039
Cu4 0.00171 0.00018 -0.00008
Cu5 0.00056 0.00083 0.00045
Cu6 0.00290 0.00052 -0.00016
Ag1 0.00042 -0.00018 0.00108
Ag2 0.00179 -0.00268 -0.00499
Ag3 -0.00054 0.00117 -0.00026
Ag4 -0.00007 0.00072 -0.00027
Ag5 0.00070 0.00564 -0.00235
Na1 -0.00067 -0.00242 0.00032
I1 0.00042 -0.00082 0.00034
I2 -0.00015 0.00175 -0.00010
I3 -0.00054 -0.00121 0.00146
I4 -0.00045 -0.00095 -0.00057
I5 0.00018 -0.00055 0.00037
I6 -0.00100 0.00065 0.00060
I7 -0.00095 -0.00070 0.00046
I8 -0.00055 -0.00039 -0.00070
I9 0.00059 -0.00047 0.00067
I10 0.00140 0.00030 0.00141
I11 -0.00071 -0.00096 0.00192
I12 0.00047 -0.00003 -0.00059
I13 0.00153 -0.00071 0.00045
I14 0.00009 0.00048 -0.00011
I15 -0.00002 0.00318 -0.00076
I16 0.01983 -0.00020 0.02613
I17 -0.00019 -0.00053 0.00078
I18 -0.00006 0.00095 -0.00041
I19 -0.00209 0.00010 0.00013
I20 -0.00121 -0.00168 -0.00049
I21 0.04754 0.01039 -0.00735
I22 0.00587 -0.00943 -0.01003
I23 -0.00134 -0.00205 0.00026
I24 -0.00118 0.00073 -0.00017

Zn2 moved by -0.01500 0.00001 0.00001
Zn1 0.00071 0.00025 -0.00101
Zn2 0.07787 0.00764 0.00142
Zn3 -0.00160 0.00073 -0.00055
Zn4 -0.00164 -0.00028 -0.00061
Zn5 -0.00092 0.00089 0.00121
Zn6 -0.00052 0.00181 0.00081
Cu1 -0.00032 0.00064 -0.00020
Cu2 0.00206 -0.00110 0.00134
Cu3 0.00056 0.00089 0.00090
Cu4 -0.00100 0.00057 0.00072
Cu5 0.00068 0.00034 -0.00049
Cu6 -0.00373 -0.00044 0.00000
Ag1 -0.00064 -0.00003 -0.00006
Ag2 -0.00199 0.00251 0.00372
Ag3 -0.00013 -0.00044 0.00026
Ag4 0.00072 0.00162 -0.00078
Ag5 0.00064 -0.00470 0.00032
Na1 0.00039 0.00278 -0.00097
I1 0.00006 -0.00066 0.00089
I2 -0.00003 0.00192 0.00060
I3 -0.00035 -0.00094 -0.00058
I4 -0.00063 -0.00038 -0.00115
I5 0.00050 -0.00023 0.00132
I6 0.00171 0.00017 -0.00111
I7 -0.00071 -0.00109 0.00118
I8 -0.00018 -0.00081 -0.00099
I9 0.00043 -0.00021 0.00021
I10 0.00044 0.00056 -0.00057
I11 -0.00138 -0.00170 -0.00045
I12 -0.00012 0.00029 -0.00117
I13 0.00250 -0.00098 0.00041
I14 -0.00006 -0.00017 -0.00021
I15 -0.00248 -0.00440 0.00044
I16 -0.01814 -0.00071 -0.02589
I17 0.00185 0.00013 0.00012
I18 0.00021 0.00139 -0.00027
I19 -0.00030 -0.00103 0.00028
I20 0.00148 0.00077 -0.00063
I21 -0.04833 -0.01481 0.01095
I22 -0.00668 0.01007 0.00993
I23 -0.00051 0.00017 0.00063
I24 -0.00041 -0.00102 0.00004

Zn2 moved by -0.00429 0.01437 -0.00001
Zn1 0.00028 0.00004 0.00075
Zn2 0.01571 -0.08052 -0.00197
Zn3 -0.00029 0.00157 0.00005
Zn4 -0.00069 0.00114 -0.00104
Zn5 -0.00044 0.00101 -0.00031
Zn6 -0.00119 0.00169 -0.00087
Cu1 0.00008 0.00088 -0.00067
Cu2 0.00316 -0.00134 0.00285
Cu3 -0.00336 0.00079 -0.00335
Cu4 -0.00303 -0.00101 0.00108
Cu5 0.00120 0.00072 -0.00025
Cu6 -0.00166 -0.00028 0.00024
Ag1 -0.00040 0.00017 -0.00001
Ag2 -0.00049 -0.00071 -0.00094
Ag3 0.00015 0.00025 0.00049
Ag4 -0.00096 0.00450 0.00307
Ag5 0.00122 -0.00004 -0.00089
Na1 -0.00075 0.00141 -0.00115
I1 0.00120 -0.00090 0.00007
I2 0.00016 0.00122 -0.00080
I3 -0.00045 -0.00097 0.00049
I4 -0.00010 -0.00019 -0.00116
I5 0.00030 -0.00034 0.00116
I6 0.00050 0.00054 0.00010
I7 -0.00081 -0.00068 0.00089
I8 -0.00082 -0.00074 -0.00158
I9 0.00027 0.00029 0.00087
I10 0.00068 0.00040 0.00074
I11 -0.00137 -0.00240 -0.00074
I12 0.00103 -0.00055 0.00060
I13 0.00210 -0.00274 0.00017
I14 -0.00046 -0.00030 -0.00004
I15 0.00308 0.05210 -0.01611
I16 -0.00498 0.00055 -0.00914
I17 0.00144 -0.00022 0.00030
I18 0.00112 0.00076 -0.00012
I19 -0.00081 -0.00094 0.00030
I20 0.00060 -0.00021 -0.00067
I21 0.00110 0.00061 0.00150
I22 -0.01139 0.02581 0.02590
I23 -0.00080 -0.00118 0.00058
I24 -0.00011 -0.00019 -0.00042

Zn2 moved by 0.00429 -0.01437 0.00001
Zn1 0.00174 0.00024 -0.00125
Zn2 -0.01745 0.08008 0.00373
Zn3 -0.00039 -0.00109 0.00012
Zn4 0.00074 -0.00123 -0.00090
Zn5 -0.00124 0.00108 0.00049
Zn6 0.00035 0.00065 0.00155
Cu1 -0.00016 0.00012 0.00012
Cu2 -0.00210 0.00050 -0.00274
Cu3 0.00320 -0.00045 0.00462
Cu4 0.00376 0.00176 -0.00044
Cu5 0.00005 0.00045 0.00021
Cu6 0.00081 0.00035 -0.00041
Ag1 0.00017 -0.00037 0.00104
Ag2 0.00030 0.00052 -0.00035
Ag3 -0.00081 0.00048 -0.00049
Ag4 0.00160 -0.00214 -0.00412
Ag5 0.00013 0.00102 -0.00114
Na1 0.00047 -0.00104 0.00051
I1 -0.00072 -0.00059 0.00116
I2 -0.00034 0.00245 0.00129
I3 -0.00044 -0.00118 0.00041
I4 -0.00099 -0.00114 -0.00055
I5 0.00038 -0.00044 0.00053
I6 0.00020 0.00028 -0.00061
I7 -0.00085 -0.00111 0.00074
I8 0.00009 -0.00045 -0.00011
I9 0.00075 -0.00098 0.00002
I10 0.00117 0.00045 0.00010
I11 -0.00072 -0.00026 0.00221
I12 -0.00068 0.00082 -0.00237
I13 0.00192 0.00106 0.00070
I14 0.00048 0.00061 -0.00028
I15 -0.00524 -0.04935 0.01448
I16 0.00596 -0.00129 0.00799
I17 0.00022 -0.00018 0.00060
I18 -0.00096 0.00158 -0.00056
I19 -0.00158 0.00001 0.00011
I20 -0.00033 -0.00070 -0.00046
I21 0.00183 -0.00373 0.00092
I22 0.01121 -0.02600 -0.02747
I23 -0.00104 -0.00070 0.00030
I24 -0.00148 -0.00011 0.00029

Zn2 moved by -0.00399 -0.00541 0.01341
Zn1 0.00038 -0.00032 0.00040
Zn2 0.01918 0.02972 -0.07046
Zn3 -0.00144 -0.00071 -0.00041
Zn4 0.00047 -0.00047 -0.00125
Zn5 -0.00169 0.00024 0.00216
Zn6 0.00032 0.00261 0.00235
Cu1 -0.00051 0.00091 0.00021
Cu2 0.00209 -0.00036 0.00222
Cu3 0.00204 -0.00010 0.00286
Cu4 -0.00240 -0.00002 0.00071
Cu5 0.00016 0.00083 0.00010
Cu6 0.00318 0.00098 -0.00177
Ag1 -0.00074 -0.00043 0.00085
Ag2 -0.00078 0.00162 0.00168
Ag3 -0.00012 0.00014 0.00040
Ag4 0.00163 -0.00027 -0.00356
Ag5 0.00033 -0.00253 -0.00014
Na1 0.00046 -0.00240 0.00039
I1 0.00080 -0.00060 0.00043
I2 0.00009 0.00229 0.00038
I3 -0.00055 -0.00079 -0.00070
I4 -0.00037 -0.00013 -0.00145
I5 0.00059 -0.00055 0.00058
I6 -0.00109 -0.00045 -0.00189
I7 -0.00070 -0.00069 0.00039
I8 -0.00043 -0.00064 -0.00131
I9 0.00082 -0.00003 -0.00052
I10 0.00130 0.00069 -0.00088
I11 -0.00146 -0.00154 0.00012
I12 -0.00036 -0.00008 -0.00186
I13 0.00203 0.00126 0.00100
I14 0.00023 0.00019 -0.00020
I15 -0.00418 -0.03320 0.01149
I16 0.01862 -0.00172 0.02949
I17 -0.00019 -0.00053 0.00041
I18 -0.00057 0.00152 -0.00021
I19 -0.00073 -0.00012 0.00104
I20 0.00073 0.00003 -0.00051
I21 -0.02762 -0.00973 0.00754
I22 -0.00770 0.01675 0.01891
I23 -0.00078 -0.00053 0.00059
I24 -0.00103 -0.00083 0.00040

Zn2 moved by 0.00399 0.00541 -0.01341
Zn1 0.00165 0.00060 -0.00090
Zn2 -0.01983 -0.02768 0.06899
Zn3 0.00075 0.00119 0.00058
Zn4 -0.00042 0.00038 -0.00068
Zn5 0.00001 0.00185 -0.00199
Zn6 -0.00116 -0.00026 -0.00168
Cu1 0.00043 0.00009 -0.00076
Cu2 -0.00101 -0.00049 -0.00210
Cu3 -0.00218 0.00044 -0.00157
Cu4 0.00311 0.00077 -0.00007
Cu5 0.00109 0.00034 -0.00014
Cu6 -0.00400 -0.00089 0.00159
Ag1 0.00051 0.00023 0.00017
Ag2 0.00058 -0.00181 -0.00296
Ag3 -0.00054 0.00059 -0.00040
Ag4 -0.00099 0.00261 0.00251
Ag5 0.00101 0.00350 -0.00189
Na1 -0.00074 0.00276 -0.00103
I1 -0.00032 -0.00088 0.00080
I2 -0.00027 0.00138 0.00012
I3 -0.00034 -0.00136 0.00158
I4 -0.00071 -0.00119 -0.00027
I5 0.00009 -0.00022 0.00111
I6 0.00178 0.00127 0.00137
I7 -0.00096 -0.00109 0.00125
I8 -0.00030 -0.00055 -0.00038
I9 0.00020 -0.00066 0.00140
I10 0.00054 0.00017 0.00172
I11 -0.00064 -0.00112 0.00134
I12 0.00070 0.00034 0.00009
I13 0.00199 -0.00296 -0.00013
I14 -0.00020 0.00012 -0.00011
I15 0.00164 0.03381 -0.01202
I16 -0.01653 0.00093 -0.02966
I17 0.00185 0.00012 0.00049
I18 0.00073 0.00082 -0.00047
I19 -0.00165 -0.00081 -0.00063
I20 -0.00046 -0.00094 -0.00061
I21 0.02898 0.00623 -0.00499
I22 0.00723 -0.01681 -0.01941
I23 -0.00106 -0.00135 0.00030
I24 -0.00056 0.00054 -0.00053

Zn3 moved by 0.01500 -0.00001 -0.00001
Zn1 0.00105 0.00010 -0.00100
Zn2 0.00088 0.00169 -0.00127
Zn3 -0.08067 -0.00228 -0.00519
Zn4 0.00138 -0.00004 -0.00043
Zn5 -0.00083 0.00043 -0.00019
Zn6 0.00015 0.00069 0.00099
Cu1 -0.00171 0.00122 -0.00166
Cu2 0.00112 -0.00041 0.00066
Cu3 -0.00005 0.00045 0.00111
Cu4 -0.00009 -0.00035 0.00026
Cu5 0.00218 0.00029 -0.00021
Cu6 -0.00056 -0.00039 0.00044
Ag1 0.00012 -0.00014 0.00061
Ag2 -0.00031 0.00067 -0.00094
Ag3 -0.00045 -0.00279 0.00069
Ag4 0.00026 0.00673 -0.00243
Ag5 0.00358 0.00088 -0.00124
Na1 0.00109 -0.00182 -0.00389
I1 0.00043 -0.00092 0.00084
I2 0.00057 0.00193 0.00084
I3 -0.00010 -0.00067 0.00168
I4 -0.00020 -0.00074 -0.00061
I5 0.00040 -0.00048 0.00060
I6 0.00015 0.00032 -0.00049
I7 -0.00065 -0.00103 0.00135
I8 -0.00052 -0.00081 -0.00063
I9 0.00041 -0.00044 -0.00002
I10 0.00026 0.00064 0.00093
I11 -0.00130 -0.00075 0.00024
I12 -0.00025 0.00044 -0.00081
I13 0.05526 0.01190 -0.00393
I14 0.00755 -0.01031 -0.01177
I15 -0.00159 -0.00175 -0.00042
I16 0.00045 0.00030 -0.00051
I17 0.00025 -0.00010 0.00045
I18 0.00013 0.00137 -0.00046
I19 0.00000 0.00166 -0.00038
I20 0.01583 -0.00162 0.02502
I21 0.00043 -0.00198 0.00166
I22 -0.00056 0.00002 -0.00023
I23 -0.00201 -0.00045 0.00022
I24 -0.00210 -0.00145 0.00013

Zn3 moved by -0.01500 0.00001 0.00001
Zn1 0.00097 0.00018 0.00050
Zn2 -0.00163 0.00084 0.00009
Zn3 0.08368 0.00467 0.00368
Zn4 -0.00133 -0.00005 -0.00151
Zn5 -0.00085 0.00165 0.00036
Zn6 -0.00100 0.00165 -0.00032
Cu1 0.00164 -0.00021 0.00112
Cu2 -0.00004 -0.00044 -0.00054
Cu3 -0.00009 -0.00012 0.00018
Cu4 0.00081 0.00110 0.00038
Cu5 -0.00093 0.00088 0.00017
Cu6 -0.00027 0.00047 -0.00062
Ag1 -0.00035 -0.00007 0.00042
Ag2 0.00012 -0.00085 -0.00034
Ag3 -0.00021 0.00352 -0.00069
Ag4 0.00039 -0.00442 0.00138
Ag5 -0.00222 0.00009 -0.00078
Na1 -0.00139 0.00218 0.00325
I1 0.00005 -0.00056 0.00039
I2 -0.00075 0.00175 -0.00035
I3 -0.00080 -0.00147 -0.00079
I4 -0.00089 -0.00059 -0.00111
I5 0.00029 -0.00030 0.00108
I6 0.00055 0.00049 -0.00002
I7 -0.00100 -0.00075 0.00028
I8 -0.00021 -0.00038 -0.00106
I9 0.00061 -0.00025 0.00091
I10 0.00158 0.00022 -0.00009
I11 -0.00079 -0.00191 0.00123
I12 0.00060 -0.00018 -0.00094
I13 -0.05508 -0.01489 0.00552
I14 -0.00766 0.01053 0.01134
I15 -0.00089 0.00099 -0.00003
I16 0.00071 -0.00116 -0.00046
I17 0.00141 -0.00030 0.00045
I18 0.00002 0.00098 -0.00022
I19 -0.00240 -0.00300 0.00089
I20 -0.01529 0.00060 -0.02518
I21 0.00208 -0.00126 0.00087
I22 -0.00009 0.00063 0.00014
I23 0.00016 -0.00143 0.00066
I24 0.00051 0.00116 -0.00025

Zn3 moved by -0.00429 0.01437 -0.00001
Zn1 0.00143 0.00009 -0.00057
Zn2 -0.00121 0.00233 -0.00107
Zn3 0.01924 -0.07524 -0.00234
Zn4 0.00013 0.00135 -0.00111
Zn5 -0.00158 0.00147 -0.00119
Zn6 -0.00139 0.00129 0.00153
Cu1 0.00249 -0.00041 0.00250
Cu2 0.00026 -0.00012 -0.00039
Cu3 0.00053 0.00024 0.00034
Cu4 -0.00268 0.00105 -0.00390
Cu5 -0.00280 -0.00077 0.00064
Cu6 -0.00173 0.00338 0.00354
Ag1 0.00001 0.00036 0.00003
Ag2 0.00039 -0.00017 -0.00021
Ag3 -0.00089 0.00153 -0.00030
Ag4 0.00099 0.00082 -0.00039
Ag5 -0.00069 -0.00006 -0.00074
Na1 -0.00080 -0.00040 -0.00007
I1 -0.00008 0.00001 0.00104
I2 -0.00036 0.00173 0.00060
I3 -0.00079 -0.00204 -0.00087
I4 0.00032 -0.00144 0.00073
I5 0.00155 -0.00055 0.00015
I6 0.00075 -0.00050 -0.00135
I7 -0.00087 -0.00078 0.00094
I8 0.00018 -0.00032 -0.00108
I9 0.00058 -0.00024 0.00077
I10 0.00126 0.00055 0.00076
I11 -0.00110 -0.00117 0.00062
I12 -0.00018 0.00006 -0.00164
I13 0.00060 0.00072 0.00063
I14 -0.01208 0.02415 0.02509
I15 -0.00114 -0.00061 -0.00003
I16 0.00151 -0.00082 -0.00080
I17 0.00094 -0.00201 -0.00021
I18 -0.00043 0.00071 -0.00014
I19 0.00234 0.04738 -0.01162
I20 -0.00596 0.00164 -0.01184
I21 0.00175 -0.00161 0.00116
I22 0.00045 -0.00008 0.00038
I23 -0.00054 -0.00156 0.00057
I24 -0.00042 0.00003 -0.00018

Zn3 moved by 0.00429 -0.01437 0.00001
Zn1 0.00060 0.00019 0.00006
Zn2 0.00045 0.00019 -0.00011
Zn3 -0.02097 0.07275 0.00497
Zn4 -0.00008 -0.00143 -0.00083
Zn5 -0.00009 0.00062 0.00137
Zn6 0.00055 0.00105 -0.00086
Cu1 -0.00258 0.00141 -0.00306
Cu2 0.00083 -0.00072 0.00051
Cu3 -0.00067 0.00009 0.00095
Cu4 0.00337 -0.00028 0.00451
Cu5 0.00406 0.00194 -0.00068
Cu6 0.00088 -0.00328 -0.00369
Ag1 -0.00024 -0.00057 0.00100
Ag2 -0.00058 -0.00001 -0.00107
Ag3 0.00023 -0.00080 0.00031
Ag4 -0.00035 0.00152 -0.00066
Ag5 0.00203 0.00103 -0.00129
Na1 0.00051 0.00075 -0.00058
I1 0.00056 -0.00150 0.00021
I2 0.00018 0.00195 -0.00010
I3 -0.00011 -0.00010 0.00176
I4 -0.00141 0.00011 -0.00245
I5 -0.00087 -0.00023 0.00154
I6 -0.00005 0.00131 0.00082
I7 -0.00079 -0.00101 0.00070
I8 -0.00092 -0.00087 -0.00061
I9 0.00044 -0.00045 0.00011
I10 0.00059 0.00031 0.00008
I11 -0.00098 -0.00149 0.00085
I12 0.00053 0.00020 -0.00012
I13 0.00389 -0.00230 0.00017
I14 0.01260 -0.02458 -0.02679
I15 -0.00133 -0.00016 -0.00042
I16 -0.00034 -0.00005 -0.00017
I17 0.00071 0.00162 0.00111
I18 0.00058 0.00164 -0.00054
I19 -0.00450 -0.04491 0.01112
I20 0.00611 -0.00240 0.01062
I21 0.00076 -0.00163 0.00136
I22 -0.00110 0.00073 -0.00046
I23 -0.00131 -0.00032 0.00031
I24 -0.00117 -0.00032 0.00005

Zn3 moved by -0.00399 -0.00541 0.01341
Zn1 0.00009 -0.00052 0.00176
Zn2 0.00003 0.00084 -0.00042
Zn3 0.01849 0.02466 -0.06837
Zn4 -0.00067 -0.00082 -0.00136
Zn5 -0.00007 0.00242 0.00177
Zn6 -0.00104 0.00022 0.00079
Cu1 0.00158 0.00048 0.00202
Cu2 -0.00012 -0.00069 0.00045
Cu3 -0.00050 0.00041 0.00078
Cu4 0.00215 0.00020 0.00238
Cu5 -0.00212 0.00017 0.00041
Cu6 0.00089 -0.00168 -0.00321
Ag1 -0.00063 0.00026 0.00099
Ag2 0.00008 -0.00035 -0.00025
Ag3 0.00010 -0.00326 0.00062
Ag4 -0.00017 -0.00154 0.00033
Ag5 0.00414 0.00149 -0.00231
Na1 -0.00117 0.00155 0.00146
I1 0.00062 -0.00041 -0.00033
I2 0.00037 0.00215 -0.00095
I3 -0.00083 -0.00130 -0.00021
I4 -0.00104 -0.00100 -0.00177
I5 0.00093 -0.00020 0.00066
I6 0.00041 0.00101 -0.00009
I7 -0.00084 -0.00061 -0.00021
I8 -0.00006 -0.00013 -0.00147
I9 0.00066 -0.00054 0.00021
I10 -0.00021 -0.00021 -0.00115
I11 -0.00101 -0.00070 0.00019
I12 0.00014 0.00019 -0.00128
I13 -0.02471 -0.00800 0.00330
I14 -0.00880 0.01599 0.01911
I15 -0.00108 0.00014 -0.00020
I16 0.00018 -0.00073 -0.00017
I17 0.00051 0.00221 0.00129
I18 0.00023 0.00120 -0.00033
I19 -0.00392 -0.02779 0.00970
I20 0.01837 -0.00334 0.03339
I21 0.00047 -0.00201 0.00121
I22 -0.00078 0.00065 -0.00013
I23 -0.00026 -0.00060 0.00143
I24 -0.00041 0.00019 0.00000

Zn3 moved by 0.00399 0.00541 -0.01341
Zn1 0.00194 0.00080 -0.00227
Zn2 -0.00079 0.00169 -0.00076
Zn3 -0.01973 -0.02429 0.06800
Zn4 0.00073 0.00073 -0.00058
Zn5 -0.00161 -0.00033 -0.00158
Zn6 0.00020 0.00213 -0.00012
Cu1 -0.00166 0.00052 -0.00257
Cu2 0.00121 -0.00015 -0.00033
Cu3 0.00037 -0.00008 0.00052
Cu4 -0.00144 0.00056 -0.00174
Cu5 0.00337 0.00100 -0.00045
Cu6 -0.00174 0.00177 0.00306
Ag1 0.00040 -0.00047 0.00004
Ag2 -0.00027 0.00018 -0.00103
Ag3 -0.00076 0.00399 -0.00061
Ag4 0.00080 0.00388 -0.00139
Ag5 -0.00279 -0.00052 0.00027
Na1 0.00086 -0.00119 -0.00211
I1 -0.00014 -0.00108 0.00157
I2 -0.00055 0.00153 0.00145
I3 -0.00007 -0.00085 0.00109
I4 -0.00005 -0.00032 0.00005
I5 -0.00024 -0.00058 0.00102
I6 0.00030 -0.00020 -0.00043
I7 -0.00082 -0.00117 0.00185
I8 -0.00068 -0.00106 -0.00022
I9 0.00036 -0.00015 0.00068
I10 0.00204 0.00107 0.00199
I11 -0.00108 -0.00196 0.00128
I12 0.00021 0.00008 -0.00048
I13 0.02797 0.00618 -0.00260
I14 0.00909 -0.01644 -0.01992
I15 -0.00139 -0.00091 -0.00025
I16 0.00099 -0.00013 -0.00080
I17 0.00114 -0.00261 -0.00039
I18 -0.00007 0.00115 -0.00035
I19 0.00146 0.02790 -0.00929
I20 -0.01698 0.00237 -0.03330
I21 0.00204 -0.00123 0.00132
I22 0.00013 0.00000 0.00004
I23 -0.00158 -0.00128 -0.00054
I24 -0.00118 -0.00049 -0.00013

Zn4 moved by 0.01500 -0.00001 -0.00001
Zn1 0.00103 -0.00069 -0.00095
Zn2 0.00128 0.00101 0.00031
Zn3 0.00101 0.00076 -0.00009
Zn4 -0.07658 -0.00307 -0.00262
Zn5 -0.00044 0.00075 0.00083
Zn6 -0.00036 0.00135 -0.00058
Cu1 0.00040 0.00048 0.00024
Cu2 0.00088 -0.00054 0.00004
Cu3 0.00161 0.00001 0.00021
Cu4 0.00035 0.00060 0.00076
Cu5 -0.00010 -0.00013 -0.00050
Cu6 -0.00054 0.00527 -0.00169
Ag1 -0.00174 0.00049 -0.00084
Ag2 -0.00034 -0.00323 0.00000
Ag3 0.00137 -0.00235 -0.00429
Ag4 0.00342 0.00168 -0.00066
Ag5 0.00026 -0.00004 -0.00073
Na1 -0.00018 0.00100 -0.00060
I1 0.00001 -0.00085 0.00019
I2 -0.00110 0.00220 0.00117
I3 -0.00059 -0.00059 -0.00004
I4 -0.00080 -0.00033 -0.00086
I5 0.00038 -0.00054 0.00105
I6 0.00111 0.00041 0.00050
I7 -0.00064 -0.00044 0.00191
I8 0.00003 -0.00073 -0.00041
I9 0.00048 -0.00042 0.00021
I10 0.00095 0.00037 0.00006
I11 -0.00105 -0.00148 0.00163
I12 0.00010 -0.00019 -0.00050
I13 0.00109 -0.00127 0.00072
I14 -0.00017 -0.00018 -0.00036
I15 -0.00210 0.00015 -0.00044
I16 -0.00133 -0.00213 -0.00028
I17 0.05026 0.01305 -0.00573
I18 0.00883 -0.01153 -0.01379
I19 -0.00170 -0.00162 0.00028
I20 -0.00016 0.00045 -0.00065
I21 0.00057 -0.00136 0.00138
I22 -0.00033 0.00058 -0.00003
I23 0.00072 0.00324 -0.00017
I24 0.01413 -0.00012 0.02536

Zn4 moved by -0.01500 0.00001 0.00001
Zn1 0.00100 0.00097 0.00045
Zn2 -0.00204 0.00151 -0.00148
Zn3 -0.00170 -0.00027 0.00026
Zn4 0.08007 0.00487 -0.00105
Zn5 -0.00124 0.00133 -0.00065
Zn6 -0.00048 0.00099 0.00125
Cu1 -0.00047 0.00053 -0.00079
Cu2 0.00020 -0.00030 0.00008
Cu3 -0.00174 0.00031 0.00108
Cu4 0.00036 0.00016 -0.00011
Cu5 0.00135 0.00130 0.00046
Cu6 -0.00031 -0.00523 0.00152
Ag1 0.00152 -0.00069 0.00187
Ag2 0.00015 0.00306 -0.00128
Ag3 -0.00206 0.00309 0.00431
Ag4 -0.00277 0.00066 -0.00038
Ag5 0.00110 0.00101 -0.00131
Na1 -0.00011 -0.00063 -0.00005
I1 0.00047 -0.00063 0.00105
I2 0.00092 0.00148 -0.00067
I3 -0.00030 -0.00155 0.00093
I4 -0.00028 -0.00100 -0.00085
I5 0.00031 -0.00024 0.00063
I6 -0.00041 0.00041 -0.00102
I7 -0.00102 -0.00134 -0.00027
I8 -0.00077 -0.00046 -0.00128
I9 0.00055 -0.00027 0.00067
I10 0.00089 0.00049 0.00079
I11 -0.00104 -0.00118 -0.00017
I12 0.00026 0.00045 -0.00127
I13 0.00293 -0.00043 0.00015
I14 0.00019 0.00049 0.00004
I15 -0.00038 -0.00092 -0.00001
I16 0.00249 0.00127 -0.00069
I17 -0.05215 -0.01469 0.00746
I18 -0.00879 0.01373 0.01292
I19 -0.00069 0.00070 0.00013
I20 0.00043 -0.00136 -0.00047
I21 0.00194 -0.00188 0.00115
I22 -0.00032 0.00007 -0.00006
I23 -0.00261 -0.00554 0.00121
I24 -0.01547 -0.00023 -0.02455

Zn4 moved by -0.00429 0.01437 -0.00001
Zn1 0.00034 0.00061 -0.00137
Zn2 -0.00062 0.00259 -0.00073
Zn3 -0.00073 0.00149 -0.00013
Zn4 0.01795 -0.07761 -0.00185
Zn5 -0.00181 0.00100 0.00101
Zn6 0.00017 0.00118 -0.00009
Cu1 -0.00035 0.00079 -0.00084
Cu2 0.00065 0.00001 -0.00038
Cu3 -0.00374 -0.00135 0.00167
Cu4 0.00091 0.00049 0.00015
Cu5 -0.00259 0.00153 -0.00399
Cu6 0.00029 -0.00050 0.00018
Ag1 0.00225 -0.00100 0.00326
Ag2 -0.00058 0.00083 -0.00110
Ag3 -0.00075 -0.00023 -0.00015
Ag4 -0.00082 0.00053 -0.00027
Ag5 -0.00067 0.00390 0.00254
Na1 0.00026 0.00004 0.00015
I1 0.00030 -0.00066 0.00094
I2 0.00002 0.00195 0.00057
I3 -0.00054 -0.00082 0.00037
I4 -0.00103 -0.00086 -0.00150
I5 0.00010 0.00024 0.00148
I6 0.00007 0.00037 0.00011
I7 -0.00088 -0.00197 -0.00022
I8 0.00045 -0.00143 0.00065
I9 0.00174 -0.00056 -0.00033
I10 0.00129 -0.00029 -0.00075
I11 -0.00110 -0.00124 0.00078
I12 0.00061 0.00035 -0.00114
I13 0.00223 -0.00080 0.00047
I14 0.00079 -0.00030 0.00033
I15 -0.00079 -0.00088 -0.00007
I16 0.00140 0.00005 -0.00068
I17 0.00005 0.00200 0.00081
I18 -0.01358 0.02737 0.02587
I19 -0.00103 -0.00076 0.00025
I20 0.00088 -0.00054 -0.00088
I21 0.00134 -0.00307 0.00084
I22 -0.00075 -0.00014 -0.00001
I23 0.00408 0.04620 -0.01633
I24 -0.00580 0.00154 -0.00962

Zn4 moved by 0.00429 -0.01437 0.00001
Zn1 0.00169 -0.00034 0.00087
Zn2 -0.00013 -0.00006 -0.00045
Zn3 0.00003 -0.00100 0.00030
Zn4 -0.01910 0.07493 0.00295
Zn5 0.00013 0.00110 -0.00083
Zn6 -0.00101 0.00117 0.00076
Cu1 0.00027 0.00022 0.00029
Cu2 0.00043 -0.00085 0.00050
Cu3 0.00363 0.00168 -0.00037
Cu4 -0.00020 0.00027 0.00049
Cu5 0.00382 -0.00034 0.00393
Cu6 -0.00113 0.00058 -0.00035
Ag1 -0.00248 0.00079 -0.00223
Ag2 0.00040 -0.00101 -0.00017
Ag3 0.00008 0.00095 0.00015
Ag4 0.00146 0.00181 -0.00078
Ag5 0.00201 -0.00291 -0.00456
Na1 -0.00054 0.00033 -0.00081
I1 0.00017 -0.00082 0.00030
I2 -0.00020 0.00173 -0.00007
I3 -0.00035 -0.00133 0.00052
I4 -0.00005 -0.00046 -0.00022
I5 0.00059 -0.00102 0.00022
I6 0.00063 0.00044 -0.00062
I7 -0.00078 0.00019 0.00185
I8 -0.00119 0.00024 -0.00235
I9 -0.00072 -0.00013 0.00121
I10 0.00056 0.00114 0.00158
I11 -0.00099 -0.00142 0.00069
I12 -0.00027 -0.00009 -0.00062
I13 0.00179 -0.00089 0.00039
I14 -0.00076 0.00061 -0.00064
I15 -0.00168 0.00011 -0.00038
I16 -0.00023 -0.00091 -0.00029
I17 0.00203 -0.00227 0.00001
I18 0.01435 -0.02586 -0.02806
I19 -0.00135 -0.00017 0.00016
I20 -0.00061 -0.00037 -0.00024
I21 0.00117 -0.00017 0.00169
I22 0.00011 0.00079 -0.00008
I23 -0.00559 -0.04494 0.01595
I24 0.00405 -0.00170 0.00931

Zn4 moved by -0.00399 -0.00541 0.01341
Zn1 0.00191 0.00152 0.00160
Zn2 -0.00122 0.00069 -0.00132
Zn3 -0.00023 -0.00040 -0.00001
Zn4 0.02133 0.02730 -0.07524
Zn5 -0.00153 0.00026 0.00070
Zn6 -0.00133 0.00056 0.00248
Cu1 -0.00056 0.00024 0.00022
Cu2 0.00002 -0.00003 0.00061
Cu3 -0.00261 -0.00032 0.00136
Cu4 -0.00014 0.00060 0.00043
Cu5 0.00273 0.00028 0.00248
Cu6 -0.00085 -0.00254 0.00069
Ag1 0.00154 -0.00006 0.00282
Ag2 0.00040 -0.00361 -0.00012
Ag3 -0.00113 0.00196 0.00204
Ag4 0.00361 0.00213 -0.00200
Ag5 0.00206 -0.00116 -0.00416
Na1 -0.00013 0.00012 -0.00020
I1 0.00041 -0.00092 0.00031
I2 -0.00120 0.00118 -0.00127
I3 -0.00034 -0.00052 -0.00010
I4 -0.00073 -0.00060 -0.00127
I5 0.00078 -0.00005 -0.00026
I6 0.00086 0.00075 -0.00145
I7 -0.00114 -0.00120 0.00010
I8 -0.00095 -0.00074 -0.00199
I9 0.00109 -0.00015 0.00024
I10 0.00114 0.00079 0.00068
I11 -0.00117 -0.00119 -0.00029
I12 0.00040 0.00062 -0.00154
I13 0.00133 -0.00122 0.00054
I14 -0.00061 0.00059 -0.00032
I15 -0.00055 -0.00016 0.00080
I16 0.00112 0.00000 -0.00034
I17 -0.02647 -0.00816 0.00448
I18 -0.01043 0.01920 0.01930
I19 -0.00097 0.00006 0.00009
I20 -0.00015 -0.00101 -0.00012
I21 0.00108 0.00023 0.00201
I22 -0.00009 0.00037 -0.00004
I23 -0.00461 -0.03384 0.01385
I24 0.01734 -0.00154 0.03420

Zn4 moved by 0.00399 0.00541 -0.01341
Zn1 0.00012 -0.00124 -0.00210
Zn2 0.00047 0.00183 0.00014
Zn3 -0.00047 0.00089 0.00018
Zn4 -0.02171 -0.02801 0.07291
Zn5 -0.00015 0.00183 -0.00052
Zn6 0.00050 0.00178 -0.00181
Cu1 0.00049 0.00076 -0.00077
Cu2 0.00106 -0.00081 -0.00049
Cu3 0.00248 0.00064 -0.00007
Cu4 0.00085 0.00015 0.00021
Cu5 -0.00148 0.00091 -0.00252
Cu6 0.00000 0.00262 -0.00086
Ag1 -0.00176 -0.00016 -0.00180
Ag2 -0.00059 0.00343 -0.00115
Ag3 0.00045 -0.00124 -0.00204
Ag4 -0.00295 0.00021 0.00095
Ag5 -0.00072 0.00214 0.00214
Na1 -0.00016 0.00025 -0.00045
I1 0.00007 -0.00055 0.00094
I2 0.00101 0.00250 0.00176
I3 -0.00055 -0.00163 0.00099
I4 -0.00036 -0.00072 -0.00045
I5 -0.00010 -0.00073 0.00195
I6 -0.00016 0.00006 0.00094
I7 -0.00052 -0.00059 0.00153
I8 0.00021 -0.00044 0.00029
I9 -0.00006 -0.00054 0.00064
I10 0.00070 0.00006 0.00016
I11 -0.00092 -0.00147 0.00175
I12 -0.00005 -0.00036 -0.00023
I13 0.00269 -0.00048 0.00033
I14 0.00063 -0.00028 0.00001
I15 -0.00192 -0.00061 -0.00125
I16 0.00003 -0.00087 -0.00062
I17 0.02724 0.00758 -0.00370
I18 0.01087 -0.01761 -0.02042
I19 -0.00141 -0.00099 0.00032
I20 0.00042 0.00010 -0.00101
I21 0.00142 -0.00348 0.00052
I22 -0.00055 0.00028 -0.00005
I23 0.00272 0.03351 -0.01319
I24 -0.01784 0.00127 -0.03314

Zn5 moved by 0.01500 -0.00001 -0.00001
Zn1 0.00245 0.00030 0.00012
Zn2 -0.00030 0.00170 -0.00133
Zn3 -0.00034 -0.00053 0.00063
Zn4 0.00042 -0.00094 -0.00198
Zn5 -0.08247 -0.00306 -0.00229
Zn6 0.00094 0.00151 0.00026
Cu1 -0.00054 0.00015 0.00064
Cu2 0.00003 0.00487 -0.00143
Cu3 0.00138 -0.00279 -0.00338
Cu4 0.00010 -0.00309 0.00113
Cu5 0.00048 0.00135 -0.00019
Cu6 -0.00022 0.00002 0.00054
Ag1 0.00317 0.00046 0.00018
Ag2 -0.00079 -0.00070 -0.00102
Ag3 -0.00042 0.00052 0.00055
Ag4 0.00074 0.00105 -0.00072
Ag5 -0.00074 0.00130 -0.00259
Na1 0.00125 -0.00001 -0.00114
I1 -0.00022 -0.00071 0.00045
I2 -0.00009 0.00208 0.00025
I3 0.00178 0.00569 -0.00141
I4 0.01939 -0.00373 0.02652
I5 -0.00039 -0.00073 0.00113
I6 0.00028 0.00020 -0.00068
I7 -0.00238 -0.00051 0.00067
I8 -0.00142 -0.00215 -0.00066
I9 0.05263 0.01248 -0.00721
I10 0.00752 -0.01126 -0.01095
I11 -0.00157 -0.00224 0.00082
I12 -0.00007 0.00083 -0.00097
I13 0.00206 -0.00079 0.00048
I14 -0.00020 0.00005 -0.00029
I15 -0.00140 -0.00044 0.00078
I16 0.00059 -0.00067 -0.00008
I17 0.00044 -0.00037 0.00001
I18 -0.00111 0.00197 0.00086
I19 -0.00141 0.00055 -0.00053
I20 0.00018 -0.00014 -0.00066
I21 0.00122 -0.00176 0.00150
I22 0.00051 0.00025 0.00049
I23 -0.00079 -0.00069 0.00116
I24 -0.00073 0.00000 0.00036

Zn5 moved by -0.01500 0.00001 0.00001
Zn1 -0.00043 -0.00002 -0.00063
Zn2 -0.00046 0.00082 0.00016
Zn3 -0.00036 0.00101 -0.00047
Zn4 -0.00037 0.00085 0.00005
Zn5 0.08416 0.00703 0.00026
Zn6 -0.00178 0.00084 0.00041
Cu1 0.00047 0.00085 -0.00119
Cu2 0.00105 -0.00575 0.00156
Cu3 -0.00153 0.00313 0.00469
Cu4 0.00062 0.00384 -0.00049
Cu5 0.00077 -0.00018 0.00015
Cu6 -0.00063 0.00006 -0.00071
Ag1 -0.00339 -0.00067 0.00085
Ag2 0.00060 0.00052 -0.00026
Ag3 -0.00025 0.00021 -0.00055
Ag4 -0.00010 0.00130 -0.00033
Ag5 0.00209 -0.00032 0.00056
Na1 -0.00154 0.00037 0.00047
I1 0.00070 -0.00077 0.00079
I2 -0.00009 0.00160 0.00024
I3 -0.00278 -0.00824 0.00241
I4 -0.01991 0.00218 -0.02703
I5 0.00107 -0.00005 0.00056
I6 0.00042 0.00062 0.00017
I7 0.00070 -0.00127 0.00096
I8 0.00068 0.00096 -0.00103
I9 -0.05526 -0.01441 0.00900
I10 -0.00586 0.01212 0.01178
I11 -0.00052 -0.00041 0.00065
I12 0.00042 -0.00057 -0.00079
I13 0.00197 -0.00090 0.00039
I14 0.00022 0.00026 -0.00002
I15 -0.00107 -0.00033 -0.00124
I16 0.00057 -0.00019 -0.00089
I17 0.00121 -0.00003 0.00089
I18 0.00127 0.00038 -0.00153
I19 -0.00098 -0.00148 0.00094
I20 0.00010 -0.00077 -0.00046
I21 0.00129 -0.00148 0.00102
I22 -0.00116 0.00041 -0.00059
I23 -0.00105 -0.00119 -0.00027
I24 -0.00086 -0.00030 -0.00048

Zn5 moved by -0.00429 0.01437 -0.00001
Zn1 0.00088 0.00140 -0.00021
Zn2 -0.00025 0.00115 -0.00119
Zn3 -0.00093 0.00072 0.00133
Zn4 -0.00037 0.00007 -0.00166
Zn5 0.01736 -0.07871 -0.00232
Zn6 -0.00107 0.00254 -0.00023
Cu1 -0.00155 0.00378 0.00326
Cu2 0.00139 -0.00097 0.00027
Cu3 -0.00059 -0.00041 0.00060
Cu4 -0.00029 0.00163 -0.00004
Cu5 0.00109 0.00055 0.00028
Cu6 -0.00040 0.00036 -0.00055
Ag1 -0.00176 -0.00080 0.00112
Ag2 -0.00310 0.00097 -0.00483
Ag3 0.00044 0.00053 -0.00033
Ag4 0.00017 0.00141 -0.00094
Ag5 0.00328 -0.00068 0.00228
Na1 -0.00241 -0.00114 0.00034
I1 0.00037 -0.00204 -0.00007
I2 -0.00076 0.00120 0.00051
I3 0.00705 0.04556 -0.01231
I4 -0.00922 0.00245 -0.01458
I5 0.00072 -0.00050 0.00078
I6 0.00116 0.00005 0.00012
I7 -0.00035 -0.00164 0.00100
I8 0.00007 -0.00014 -0.00102
I9 -0.00010 0.00195 0.00056
I10 -0.01152 0.02760 0.02715
I11 -0.00080 -0.00172 0.00078
I12 0.00112 -0.00005 -0.00103
I13 0.00243 -0.00100 0.00008
I14 0.00037 -0.00075 -0.00108
I15 -0.00117 -0.00026 0.00000
I16 0.00073 -0.00026 -0.00035
I17 0.00076 -0.00007 0.00109
I18 0.00025 0.00142 -0.00001
I19 -0.00132 -0.00035 -0.00001
I20 -0.00063 -0.00065 -0.00145
I21 0.00101 -0.00090 0.00182
I22 -0.00065 0.00034 0.00032
I23 -0.00117 -0.00155 -0.00063
I24 -0.00023 -0.00105 0.00113

Zn5 moved by 0.00429 -0.01437 0.00001
Zn1 0.00115 -0.00112 -0.00030
Zn2 -0.00051 0.00138 0.00001
Zn3 0.00024 -0.00023 -0.00116
Zn4 0.00042 -0.00017 -0.00027
Zn5 -0.02046 0.07812 0.00502
Zn6 0.00022 -0.00020 0.00090
Cu1 0.00147 -0.00276 -0.00379
Cu2 -0.00030 0.00013 -0.00015
Cu3 0.00046 0.00073 0.00068
Cu4 0.00100 -0.00087 0.00068
Cu5 0.00016 0.00063 -0.00031
Cu6 -0.00044 -0.00027 0.00038
Ag1 0.00153 0.00059 -0.00009
Ag2 0.00290 -0.00114 0.00353
Ag3 -0.00111 0.00020 0.00033
Ag4 0.00048 0.00093 -0.00011
Ag5 -0.00195 0.00165 -0.00432
Na1 0.00212 0.00150 -0.00099
I1 0.00010 0.00058 0.00131
I2 0.00058 0.00248 -0.00001
I3 -0.00743 -0.04453 0.01219
I4 0.00813 -0.00361 0.01295
I5 -0.00004 -0.00028 0.00091
I6 -0.00046 0.00076 -0.00064
I7 -0.00131 -0.00015 0.00064
I8 -0.00080 -0.00105 -0.00067
I9 0.00156 -0.00252 0.00023
I10 0.01384 -0.02756 -0.02783
I11 -0.00129 -0.00094 0.00068
I12 -0.00076 0.00032 -0.00074
I13 0.00160 -0.00070 0.00079
I14 -0.00035 0.00106 0.00076
I15 -0.00130 -0.00051 -0.00044
I16 0.00043 -0.00060 -0.00062
I17 0.00089 -0.00034 -0.00019
I18 -0.00010 0.00093 -0.00066
I19 -0.00106 -0.00058 0.00042
I20 0.00090 -0.00026 0.00033
I21 0.00151 -0.00235 0.00071
I22 0.00000 0.00031 -0.00040
I23 -0.00067 -0.00033 0.00152
I24 -0.00136 0.00075 -0.00126

Zn5 moved by -0.00399 -0.00541 0.01341
Zn1 0.00029 -0.00105 -0.00064
Zn2 -0.00145 0.00047 0.00143
Zn3 -0.00038 -0.00091 0.00050
Zn4 0.00069 0.00130 0.00091
Zn5 0.02183 0.02848 -0.06749
Zn6 -0.00042 0.00083 0.00027
Cu1 0.00168 -0.00121 -0.00366
Cu2 0.00027 -0.00311 0.00071
Cu3 -0.00087 0.00189 0.00253
Cu4 0.00067 -0.00277 0.00087
Cu5 0.00075 0.00018 0.00026
Cu6 -0.00082 -0.00008 0.00030
Ag1 0.00277 0.00130 -0.00091
Ag2 0.00184 -0.00034 0.00165
Ag3 -0.00071 0.00065 0.00015
Ag4 -0.00032 0.00155 0.00026
Ag5 0.00216 0.00020 0.00159
Na1 -0.00273 -0.00012 0.00048
I1 0.00004 0.00120 0.00128
I2 0.00022 0.00206 0.00019
I3 -0.00608 -0.03166 0.01167
I4 0.01756 -0.00516 0.02736
I5 -0.00035 -0.00071 0.00074
I6 -0.00030 0.00062 -0.00022
I7 0.00024 -0.00027 0.00187
I8 -0.00018 -0.00016 -0.00081
I9 -0.02819 -0.00830 0.00523
I10 -0.00731 0.01908 0.02075
I11 -0.00075 -0.00096 0.00067
I12 -0.00018 -0.00023 -0.00051
I13 0.00226 -0.00080 0.00013
I14 0.00005 0.00093 0.00029
I15 -0.00132 -0.00022 -0.00128
I16 0.00073 0.00005 -0.00130
I17 0.00101 -0.00046 0.00000
I18 -0.00073 0.00028 -0.00155
I19 -0.00127 0.00039 -0.00030
I20 -0.00041 -0.00036 -0.00108
I21 0.00194 -0.00125 0.00005
I22 -0.00001 0.00067 -0.00098
I23 -0.00117 -0.00117 -0.00007
I24 -0.00108 -0.00081 -0.00135

Zn5 moved by 0.00399 0.00541 -0.01341
Zn1 0.00174 0.00133 0.00013
Zn2 0.00070 0.00205 -0.00260
Zn3 -0.00032 0.00140 -0.00033
Zn4 -0.00064 -0.00139 -0.00284
Zn5 -0.02379 -0.02666 0.06752
Zn6 -0.00042 0.00152 0.00040
Cu1 -0.00177 0.00222 0.00313
Cu2 0.00081 0.00226 -0.00059
Cu3 0.00073 -0.00156 -0.00124
Cu4 0.00004 0.00352 -0.00022
Cu5 0.00050 0.00100 -0.00029
Cu6 -0.00002 0.00016 -0.00047
Ag1 -0.00299 -0.00150 0.00193
Ag2 -0.00203 0.00017 -0.00293
Ag3 0.00004 0.00007 -0.00015
Ag4 0.00096 0.00080 -0.00130
Ag5 -0.00081 0.00076 -0.00363
Na1 0.00244 0.00048 -0.00113
I1 0.00044 -0.00268 -0.00004
I2 -0.00039 0.00163 0.00030
I3 0.00522 0.03085 -0.01087
I4 -0.01767 0.00373 -0.02828
I5 0.00102 -0.00007 0.00095
I6 0.00100 0.00020 -0.00029
I7 -0.00191 -0.00151 -0.00023
I8 -0.00056 -0.00103 -0.00088
I9 0.02826 0.00742 -0.00445
I10 0.00936 -0.01899 -0.02039
I11 -0.00134 -0.00170 0.00080
I12 0.00053 0.00049 -0.00126
I13 0.00177 -0.00089 0.00073
I14 -0.00003 -0.00063 -0.00062
I15 -0.00115 -0.00055 0.00084
I16 0.00043 -0.00091 0.00033
I17 0.00065 0.00006 0.00091
I18 0.00088 0.00207 0.00088
I19 -0.00111 -0.00133 0.00072
I20 0.00068 -0.00055 -0.00005
I21 0.00057 -0.00200 0.00248
I22 -0.00064 -0.00002 0.00088
I23 -0.00067 -0.00071 0.00095
I24 -0.00051 0.00052 0.00122

Zn6 moved by 0.01500 -0.00001 -0.00001
Zn1 0.00257 0.00038 -0.00055
Zn2 -0.00028 0.00049 -0.00005
Zn3 0.00023 -0.00060 -0.00078
Zn4 0.00008 0.00058 -0.00172
Zn5 0.00052 0.00078 0.00039
Zn6 -0.07751 -0.00182 -0.00375
Cu1 0.00313 0.00113 -0.00046
Cu2 0.00018 -0.00079 0.00093
Cu3 -0.00037 -0.00338 0.00146
Cu4 0.00014 0.00098 0.00015
Cu5 0.00216 -0.00220 -0.00439
Cu6 -0.00174 0.00096 -0.00147
Ag1 -0.00040 0.00489 -0.00111
Ag2 0.00113 -0.00024 -0.00102
Ag3 -0.00088 -0.00022 -0.00010
Ag4 0.00067 0.00109 0.00027
Ag5 0.00104 0.00028 -0.00121
Na1 -0.00031 0.00036 0.00027
I1 -0.00064 -0.00100 0.00094
I2 -0.00020 0.00169 -0.00016
I3 -0.00164 -0.00054 0.00033
I4 -0.00156 -0.00178 -0.00078
I5 0.04923 0.01032 -0.00767
I6 0.00534 -0.00746 -0.00844
I7 -0.00112 -0.00190 0.00085
I8 -0.00069 0.00011 -0.00083
I9 0.00007 -0.00023 0.00022
I10 0.00094 0.00089 0.00044
I11 0.00003 0.00235 -0.00026
I12 0.02098 -0.00300 0.02489
I13 0.00139 -0.00104 -0.00015
I14 -0.00140 0.00090 0.00109
I15 -0.00143 0.00075 -0.00103
I16 0.00049 -0.00016 -0.00065
I17 0.00091 -0.00029 0.00056
I18 0.00079 0.00112 0.00019
I19 -0.00098 -0.00017 0.00109
I20 0.00015 -0.00042 -0.00034
I21 0.00143 -0.00158 0.00114
I22 -0.00052 0.00029 -0.00011
I23 -0.00115 -0.00107 0.00156
I24 -0.00082 -0.00044 0.00030

Zn6 moved by -0.01500 0.00001 0.00001
Zn1 -0.00055 -0.00010 0.00005
Zn2 -0.00048 0.00203 -0.00113
Zn3 -0.00092 0.00108 0.00095
Zn4 -0.00004 -0.00067 -0.00021
Zn5 -0.00220 0.00131 -0.00021
Zn6 0.07972 0.00584 0.00196
Cu1 -0.00320 -0.00013 -0.00007
Cu2 0.00091 -0.00006 -0.00081
Cu3 0.00024 0.00369 -0.00017
Cu4 0.00057 -0.00022 0.00050
Cu5 -0.00094 0.00340 0.00438
Cu6 0.00090 -0.00087 0.00130
Ag1 0.00017 -0.00513 0.00214
Ag2 -0.00132 0.00006 -0.00026
Ag3 0.00022 0.00095 0.00010
Ag4 -0.00003 0.00125 -0.00132
Ag5 0.00031 0.00069 -0.00082
Na1 0.00002 0.00000 -0.00092
I1 0.00111 -0.00049 0.00030
I2 0.00002 0.00198 0.00066
I3 0.00074 -0.00161 0.00056
I4 0.00047 0.00046 -0.00094
I5 -0.05207 -0.01215 0.01038
I6 -0.00481 0.00835 0.00802
I7 -0.00054 0.00012 0.00079
I8 -0.00005 -0.00130 -0.00086
I9 0.00095 -0.00045 0.00066
I10 0.00090 -0.00003 0.00040
I11 -0.00219 -0.00546 0.00182
I12 -0.01994 0.00302 -0.02542
I13 0.00264 -0.00066 0.00102
I14 0.00142 -0.00059 -0.00140
I15 -0.00104 -0.00152 0.00058
I16 0.00068 -0.00070 -0.00031
I17 0.00075 -0.00011 0.00034
I18 -0.00064 0.00123 -0.00088
I19 -0.00141 -0.00076 -0.00068
I20 0.00012 -0.00049 -0.00078
I21 0.00108 -0.00166 0.00139
I22 -0.00013 0.00036 0.00002
I23 -0.00070 -0.00082 -0.00068
I24 -0.00077 0.00015 -0.00043

Zn6 moved by -0.00429 0.01437 -0.00001
Zn1 0.00026 0.00127 -0.00059
Zn2 -0.00101 0.00182 0.00075
Zn3 -0.00097 0.00046 -0.00084
Zn4 0.00018 -0.00016 -0.00134
Zn5 -0.00091 0.00259 0.00032
Zn6 0.01778 -0.07825 -0.00065
Cu1 -0.00189 -0.00011 0.00049
Cu2 -0.00105 0.00287 0.00387
Cu3 -0.00064 0.00154 0.00040
Cu4 0.00094 0.00035 0.00066
Cu5 0.00001 0.00010 -0.00011
Cu6 0.00226 -0.00112 0.00295
Ag1 0.00059 -0.00063 0.00072
Ag2 -0.00307 -0.00140 0.00007
Ag3 -0.00351 0.00110 -0.00424
Ag4 0.00025 0.00150 -0.00103
Ag5 0.00056 0.00084 -0.00156
Na1 0.00045 0.00044 -0.00060
I1 0.00087 -0.00086 0.00046
I2 0.00097 0.00156 0.00041
I3 0.00014 -0.00175 0.00061
I4 -0.00021 -0.00041 -0.00097
I5 -0.00218 0.00103 0.00166
I6 -0.00847 0.02251 0.02319
I7 -0.00073 -0.00129 0.00098
I8 0.00049 -0.00071 -0.00115
I9 0.00064 -0.00195 -0.00024
I10 0.00034 -0.00061 0.00070
I11 0.00510 0.05088 -0.01072
I12 -0.00848 0.00331 -0.01409
I13 0.00210 -0.00070 0.00123
I14 0.00038 0.00045 0.00017
I15 -0.00136 -0.00034 -0.00044
I16 0.00001 -0.00049 -0.00150
I17 0.00052 0.00040 0.00090
I18 -0.00023 0.00110 -0.00001
I19 -0.00161 -0.00121 -0.00119
I20 0.00078 -0.00115 0.00076
I21 0.00193 -0.00183 0.00078
I22 0.00010 -0.00064 -0.00110
I23 -0.00084 -0.00080 0.00054
I24 -0.00047 0.00032 -0.00023

Zn6 moved by 0.00429 -0.01437 0.00001
Zn1 0.00176 -0.00099 0.00009
Zn2 0.00026 0.00070 -0.00192
Zn3 0.00028 0.00002 0.00101
Zn4 -0.00013 0.00008 -0.00060
Zn5 -0.00077 -0.00050 -0.00015
Zn6 -0.01970 0.07728 0.00339
Cu1 0.00181 0.00110 -0.00104
Cu2 0.00213 -0.00369 -0.00373
Cu3 0.00052 -0.00121 0.00090
Cu4 -0.00023 0.00041 -0.00002
Cu5 0.00124 0.00107 0.00007
Cu6 -0.00312 0.00121 -0.00314
Ag1 -0.00082 0.00043 0.00031
Ag2 0.00288 0.00122 -0.00135
Ag3 0.00283 -0.00036 0.00422
Ag4 0.00040 0.00084 -0.00002
Ag5 0.00078 0.00013 -0.00047
Na1 -0.00074 -0.00007 -0.00005
I1 -0.00040 -0.00062 0.00078
I2 -0.00115 0.00211 0.00009
I3 -0.00103 -0.00040 0.00027
I4 -0.00088 -0.00092 -0.00074
I5 0.00328 -0.00173 -0.00006
I6 0.00945 -0.02225 -0.02493
I7 -0.00093 -0.00049 0.00066
I8 -0.00122 -0.00048 -0.00055
I9 0.00038 0.00128 0.00113
I10 0.00151 0.00148 0.00014
I11 -0.00682 -0.04994 0.01133
I12 0.00886 -0.00289 0.01244
I13 0.00193 -0.00100 -0.00036
I14 -0.00036 -0.00014 -0.00048
I15 -0.00111 -0.00044 -0.00001
I16 0.00115 -0.00037 0.00053
I17 0.00114 -0.00081 0.00000
I18 0.00038 0.00124 -0.00067
I19 -0.00077 0.00028 0.00160
I20 -0.00051 0.00023 -0.00188
I21 0.00058 -0.00141 0.00174
I22 -0.00075 0.00129 0.00099
I23 -0.00100 -0.00108 0.00035
I24 -0.00112 -0.00061 0.00011

Zn6 moved by -0.00399 -0.00541 0.01341
Zn1 0.00118 -0.00016 -0.00040
Zn2 -0.00060 0.00009 0.00008
Zn3 0.00026 0.00177 0.00191
Zn4 -0.00087 -0.00087 0.00109
Zn5 -0.00139 0.00001 -0.00042
Zn6 0.01930 0.02914 -0.06266
Cu1 0.00323 0.00206 -0.00209
Cu2 0.00219 -0.00212 -0.00326
Cu3 0.00008 -0.00268 0.00127
Cu4 0.00049 0.00006 0.00076
Cu5 -0.00006 0.00215 0.00210
Cu6 0.00097 -0.00029 0.00233
Ag1 -0.00043 -0.00292 0.00129
Ag2 -0.00334 -0.00069 -0.00030
Ag3 0.00152 0.00015 0.00195
Ag4 -0.00027 0.00095 -0.00018
Ag5 0.00012 0.00096 -0.00033
Na1 -0.00012 0.00038 -0.00047
I1 -0.00054 -0.00093 0.00041
I2 -0.00071 0.00200 0.00056
I3 0.00020 -0.00072 0.00157
I4 -0.00023 -0.00029 -0.00085
I5 -0.02714 -0.00676 0.00649
I6 -0.00554 0.01631 0.02008
I7 -0.00073 -0.00051 0.00100
I8 -0.00061 -0.00106 -0.00051
I9 0.00028 0.00177 0.00110
I10 0.00111 0.00076 0.00042
I11 -0.00503 -0.03080 0.01011
I12 0.01678 -0.00489 0.02458
I13 0.00213 -0.00109 -0.00006
I14 -0.00100 -0.00091 -0.00128
I15 -0.00119 0.00042 -0.00076
I16 0.00008 -0.00028 -0.00106
I17 0.00135 0.00006 -0.00061
I18 0.00032 0.00146 -0.00136
I19 -0.00153 -0.00079 -0.00042
I20 -0.00011 -0.00109 -0.00161
I21 0.00167 -0.00151 0.00097
I22 -0.00026 0.00106 0.00026
I23 -0.00102 -0.00069 -0.00076
I24 -0.00054 0.00052 -0.00092

Zn6 moved by 0.00399 0.00541 -0.01341
Zn1 0.00084 0.00044 -0.00010
Zn2 -0.00016 0.00244 -0.00126
Zn3 -0.00096 -0.00128 -0.00174
Zn4 0.00092 0.00078 -0.00303
Zn5 -0.00028 0.00207 0.00059
Zn6 -0.02013 -0.02682 0.06326
Cu1 -0.00329 -0.00104 0.00154
Cu2 -0.00111 0.00129 0.00340
Cu3 -0.00021 0.00301 0.00003
Cu4 0.00022 0.00070 -0.00011
Cu5 0.00130 -0.00098 -0.00214
Cu6 -0.00181 0.00036 -0.00251
Ag1 0.00019 0.00271 -0.00027
Ag2 0.00315 0.00051 -0.00098
Ag3 -0.00219 0.00059 -0.00194
Ag4 0.00092 0.00139 -0.00087
Ag5 0.00122 0.00002 -0.00170
Na1 -0.00017 -0.00002 -0.00018
I1 0.00102 -0.00056 0.00083
I2 0.00053 0.00168 -0.00006
I3 -0.00109 -0.00142 -0.00068
I4 -0.00086 -0.00104 -0.00086
I5 0.02682 0.00583 -0.00483
I6 0.00641 -0.01627 -0.02121
I7 -0.00093 -0.00127 0.00064
I8 -0.00013 -0.00014 -0.00118
I9 0.00074 -0.00246 -0.00021
I10 0.00073 0.00011 0.00042
I11 0.00290 0.02919 -0.00858
I12 -0.01557 0.00506 -0.02571
I13 0.00189 -0.00060 0.00094
I14 0.00101 0.00122 0.00097
I15 -0.00127 -0.00120 0.00032
I16 0.00109 -0.00058 0.00009
I17 0.00031 -0.00047 0.00151
I18 -0.00017 0.00089 0.00068
I19 -0.00086 -0.00015 0.00082
I20 0.00039 0.00019 0.00049
I21 0.00084 -0.00173 0.00156
I22 -0.00039 -0.00042 -0.00036
I23 -0.00082 -0.00119 0.00164
I24 -0.00105 -0.00081 0.00080

Cu1 moved by 0.01500 -0.00001 -0.00001
Zn1 0.00065 0.00085 -0.00045
Zn2 -0.00009 0.00147 -0.00094
Zn3 -0.00201 0.00239 0.00226
Zn4 0.00046 -0.00024 -0.00151
Zn5 -0.00134 -0.00069 0.00119
Zn6 0.00275 0.00018 0.00455
Cu1 -0.04288 0.00343 -0.00097
Cu2 0.00081 -0.00032 -0.00017
Cu3 -0.00042 0.00258 0.00000
Cu4 0.00034 0.00016 0.00050
Cu5 0.00219 0.00086 -0.00037
Cu6 -0.00033 -0.00012 0.00021
Ag1 0.00021 0.00003 0.00063
Ag2 -0.00078 0.00012 -0.00122
Ag3 -0.00012 0.00027 0.00034
Ag4 0.00034 0.00113 -0.00066
Ag5 0.00077 0.00035 -0.00127
Na1 0.00003 0.00018 -0.00033
I1 0.00085 -0.00228 0.00043
I2 -0.00017 0.00187 0.00035
I3 0.00353 -0.00617 -0.00897
I4 -0.00064 -0.00044 -0.00101
I5 -0.00120 -0.00053 0.00074
I6 0.00013 0.00031 -0.00097
I7 -0.00070 -0.00085 0.00075
I8 -0.00080 -0.00088 -0.00074
I9 0.00074 -0.00065 0.00039
I10 0.00091 0.00090 0.00062
I11 -0.00161 -0.00095 0.00022
I12 0.02490 0.00702 -0.01082
I13 0.00239 -0.00084 0.00023
I14 0.01439 -0.00514 0.01548
I15 -0.00141 -0.00074 0.00000
I16 0.00058 -0.00050 -0.00033
I17 0.00060 -0.00007 0.00039
I18 -0.00057 0.00075 0.00014
I19 -0.00107 -0.00074 -0.00009
I20 -0.00005 -0.00065 -0.00120
I21 0.00113 -0.00156 0.00165
I22 -0.00045 0.00036 0.00015
I23 -0.00132 -0.00075 0.00067
I24 -0.00074 -0.00010 0.00011

Cu1 moved by -0.01500 0.00001 0.00001
Zn1 0.00141 -0.00056 -0.00007
Zn2 -0.00066 0.00105 -0.00023
Zn3 0.00132 -0.00190 -0.00209
Zn4 -0.00041 0.00015 -0.00044
Zn5 -0.00034 0.00276 -0.00099
Zn6 -0.00359 0.00215 -0.00383
Cu1 0.04475 -0.00108 -0.00107
Cu2 0.00027 -0.00052 0.00029
Cu3 0.00029 -0.00225 0.00129
Cu4 0.00036 0.00060 0.00015
Cu5 -0.00093 0.00031 0.00034
Cu6 -0.00051 0.00020 -0.00038
Ag1 -0.00043 -0.00023 0.00040
Ag2 0.00058 -0.00030 -0.00007
Ag3 -0.00055 0.00046 -0.00033
Ag4 0.00031 0.00122 -0.00039
Ag5 0.00057 0.00062 -0.00077
Na1 -0.00032 0.00019 -0.00032
I1 -0.00035 0.00061 0.00083
I2 0.00000 0.00181 0.00015
I3 -0.00444 0.00390 0.00961
I4 -0.00045 -0.00089 -0.00071
I5 0.00187 -0.00025 0.00094
I6 0.00057 0.00050 0.00044
I7 -0.00096 -0.00094 0.00089
I8 0.00006 -0.00031 -0.00096
I9 0.00028 -0.00004 0.00049
I10 0.00092 -0.00003 0.00023
I11 -0.00049 -0.00170 0.00124
I12 -0.02717 -0.00760 0.00969
I13 0.00163 -0.00085 0.00065
I14 -0.01371 0.00526 -0.01478
I15 -0.00107 -0.00004 -0.00044
I16 0.00058 -0.00036 -0.00063
I17 0.00105 -0.00033 0.00051
I18 0.00071 0.00159 -0.00082
I19 -0.00132 -0.00018 0.00049
I20 0.00032 -0.00026 0.00008
I21 0.00138 -0.00168 0.00088
I22 -0.00020 0.00029 -0.00025
I23 -0.00051 -0.00113 0.00022
I24 -0.00085 -0.00019 -0.00023

Cu1 moved by -0.00429 0.01437 -0.00001
Zn1 0.00612 0.00075 -0.00132
Zn2 -0.00059 0.00154 0.00005
Zn3 0.00081 -0.00107 -0.00063
Zn4 -0.00012 0.00029 -0.00099
Zn5 -0.00102 0.00470 -0.00089
Zn6 -0.00073 0.00104 0.00079
Cu1 0.01427 -0.04275 0.00048
Cu2 0.00052 -0.00016 -0.00011
Cu3 0.00026 -0.00005 0.00070
Cu4 -0.00038 0.00178 0.00219
Cu5 -0.00008 0.00030 0.00034
Cu6 -0.00069 0.00015 0.00015
Ag1 -0.00012 0.00024 0.00061
Ag2 0.00098 -0.00049 0.00057
Ag3 -0.00030 0.00052 -0.00021
Ag4 0.00028 0.00116 -0.00064
Ag5 0.00057 0.00054 -0.00123
Na1 -0.00035 0.00047 -0.00047
I1 -0.00411 0.02925 -0.00856
I2 -0.00053 0.00183 0.00077
I3 -0.00844 0.00864 0.01588
I4 -0.00005 -0.00192 -0.00059
I5 0.00055 -0.00038 0.00070
I6 0.00011 0.00042 -0.00039
I7 -0.00142 -0.00168 0.00110
I8 -0.00093 -0.00066 -0.00099
I9 0.00029 -0.00094 0.00057
I10 0.00122 -0.00029 0.00051
I11 -0.00086 -0.00132 0.00087
I12 0.00000 0.00012 -0.00179
I13 0.00191 -0.00072 0.00070
I14 -0.00680 0.00263 -0.00753
I15 -0.00119 -0.00041 -0.00022
I16 0.00076 -0.00038 -0.00072
I17 0.00087 -0.00018 0.00047
I18 0.00030 0.00131 -0.00048
I19 -0.00115 -0.00065 -0.00029
I20 0.00014 -0.00032 -0.00012
I21 0.00145 -0.00184 0.00074
I22 -0.00016 -0.00018 -0.00051
I23 -0.00063 -0.00103 0.00068
I24 -0.00075 -0.00022 -0.00018

Cu1 moved by 0.00429 -0.01437 0.00001
Zn1 -0.00412 -0.00047 0.00082
Zn2 -0.00016 0.00098 -0.00123
Zn3 -0.00152 0.00157 0.00082
Zn4 0.00017 -0.00038 -0.00094
Zn5 -0.00064 -0.00262 0.00104
Zn6 -0.00012 0.00132 -0.00016
Cu1 -0.01504 0.04153 0.00068
Cu2 0.00057 -0.00068 0.00023
Cu3 -0.00039 0.00036 0.00060
Cu4 0.00109 -0.00102 -0.00156
Cu5 0.00134 0.00087 -0.00038
Cu6 -0.00015 -0.00007 -0.00033
Ag1 -0.00011 -0.00045 0.00042
Ag2 -0.00117 0.00031 -0.00185
Ag3 -0.00037 0.00021 0.00021
Ag4 0.00037 0.00118 -0.00041
Ag5 0.00077 0.00044 -0.00080
Na1 0.00006 -0.00010 -0.00017
I1 0.00460 -0.02798 0.00900
I2 0.00036 0.00184 -0.00028
I3 0.00797 -0.01140 -0.01601
I4 -0.00104 0.00060 -0.00113
I5 0.00014 -0.00039 0.00099
I6 0.00059 0.00039 -0.00012
I7 -0.00024 -0.00009 0.00053
I8 0.00020 -0.00054 -0.00069
I9 0.00073 0.00025 0.00032
I10 0.00062 0.00113 0.00032
I11 -0.00122 -0.00135 0.00060
I12 0.00052 0.00018 0.00002
I13 0.00211 -0.00098 0.00016
I14 0.00690 -0.00227 0.00736
I15 -0.00129 -0.00037 -0.00022
I16 0.00040 -0.00048 -0.00024
I17 0.00079 -0.00022 0.00043
I18 -0.00014 0.00104 -0.00021
I19 -0.00123 -0.00028 0.00071
I20 0.00012 -0.00059 -0.00101
I21 0.00106 -0.00140 0.00180
I22 -0.00049 0.00084 0.00042
I23 -0.00122 -0.00085 0.00021
I24 -0.00084 -0.00007 0.00005

Cu1 moved by -0.00399 -0.00541 0.01341
Zn1 -0.00200 -0.00047 0.00044
Zn2 -0.00047 0.00069 -0.00038
Zn3 -0.00140 0.00216 0.00237
Zn4 0.00038 -0.00048 -0.00028
Zn5 0.00023 0.00384 -0.00168
Zn6 -0.00167 0.00226 -0.00302
Cu1 0.01078 0.01535 -0.03608
Cu2 0.00060 -0.00045 0.00015
Cu3 -0.00005 -0.00116 0.00102
Cu4 0.00095 -0.00019 -0.00132
Cu5 0.00198 0.00130 -0.00088
Cu6 -0.00061 -0.00020 -0.00002
Ag1 -0.00042 -0.00053 0.00038
Ag2 0.00085 -0.00030 0.00040
Ag3 -0.00060 0.00020 0.00021
Ag4 0.00023 0.00100 -0.00022
Ag5 0.00095 0.00083 -0.00040
Na1 -0.00042 0.00027 0.00005
I1 0.00206 -0.01671 0.00627
I2 0.00044 0.00194 -0.00022
I3 -0.00773 0.00589 0.01433
I4 -0.00062 -0.00004 -0.00064
I5 0.00100 -0.00034 0.00106
I6 0.00015 0.00048 -0.00002
I7 -0.00051 -0.00048 0.00066
I8 -0.00015 -0.00064 -0.00056
I9 0.00022 -0.00035 0.00063
I10 0.00080 -0.00041 -0.00011
I11 -0.00087 -0.00148 0.00092
I12 -0.01436 -0.00478 0.00658
I13 0.00234 -0.00097 -0.00005
I14 0.01020 -0.00412 0.01252
I15 -0.00124 0.00008 -0.00045
I16 0.00066 -0.00031 -0.00073
I17 0.00090 -0.00006 0.00028
I18 0.00025 0.00138 -0.00053
I19 -0.00113 -0.00082 0.00032
I20 0.00002 -0.00056 -0.00117
I21 0.00131 -0.00160 0.00097
I22 -0.00027 0.00059 0.00007
I23 -0.00172 -0.00082 -0.00022
I24 -0.00107 0.00002 -0.00063

Cu1 moved by 0.00399 0.00541 -0.01341
Zn1 0.00402 0.00076 -0.00095
Zn2 -0.00029 0.00183 -0.00079
Zn3 0.00071 -0.00168 -0.00219
Zn4 -0.00033 0.00039 -0.00165
Zn5 -0.00192 -0.00176 0.00187
Zn6 0.00083 0.00010 0.00367
Cu1 -0.01095 -0.01443 0.03551
Cu2 0.00049 -0.00039 -0.00003
Cu3 -0.00008 0.00148 0.00027
Cu4 -0.00024 0.00094 0.00198
Cu5 -0.00073 -0.00013 0.00084
Cu6 -0.00023 0.00028 -0.00015
Ag1 0.00019 0.00032 0.00064
Ag2 -0.00104 0.00012 -0.00168
Ag3 -0.00007 0.00053 -0.00021
Ag4 0.00041 0.00135 -0.00083
Ag5 0.00039 0.00015 -0.00163
Na1 0.00013 0.00010 -0.00070
I1 -0.00164 0.01619 -0.00513
I2 -0.00062 0.00174 0.00072
I3 0.00715 -0.00865 -0.01401
I4 -0.00046 -0.00130 -0.00108
I5 -0.00030 -0.00044 0.00063
I6 0.00055 0.00033 -0.00050
I7 -0.00115 -0.00130 0.00098
I8 -0.00058 -0.00055 -0.00113
I9 0.00079 -0.00035 0.00025
I10 0.00103 0.00128 0.00095
I11 -0.00123 -0.00118 0.00054
I12 0.01389 0.00484 -0.00828
I13 0.00168 -0.00073 0.00093
I14 -0.00951 0.00436 -0.01223
I15 -0.00123 -0.00086 0.00001
I16 0.00051 -0.00055 -0.00024
I17 0.00076 -0.00034 0.00061
I18 -0.00010 0.00097 -0.00015
I19 -0.00125 -0.00011 0.00010
I20 0.00025 -0.00034 0.00005
I21 0.00120 -0.00164 0.00156
I22 -0.00038 0.00006 -0.00016
I23 -0.00013 -0.00106 0.00111
I24 -0.00052 -0.00031 0.00050

Cu2 moved by 0.01500 -0.00001 -0.00001
Zn1 0.00428 -0.00037 0.00375
Zn2 -0.00189 0.00356 0.00162
Zn3 0.00023 0.00012 -0.00054
Zn4 0.00037 0.00017 -0.00137
Zn5 -0.00133 0.00178 -0.00008
Zn6 -0.00078 -0.00061 0.00137
Cu1 0.00023 0.00056 -0.00011
Cu2 -0.04328 0.00338 0.00192
Cu3 -0.00011 -0.00003 0.00076
Cu4 0.00190 0.00070 0.00000
Cu5 0.00034 0.00304 -0.00042
Cu6 -0.00032 -0.00013 -0.00033
Ag1 0.00017 -0.00006 0.00032
Ag2 0.00008 -0.00010 -0.00063
Ag3 -0.00104 0.00055 -0.00055
Ag4 0.00039 0.00099 -0.00023
Ag5 0.00068 0.00043 -0.00118
Na1 -0.00002 0.00009 -0.00002
I1 -0.00108 -0.00089 0.00051
I2 -0.00024 0.00173 -0.00050
I3 -0.00029 -0.00099 0.00041
I4 -0.00090 -0.00096 -0.00076
I5 0.00061 -0.00070 0.00071
I6 0.00031 0.00087 -0.00007
I7 -0.00130 -0.00042 0.00028
I8 0.02415 0.00625 -0.01214
I9 0.00180 -0.00223 0.00080
I10 0.00089 0.00045 0.00052
I11 0.00382 -0.00690 -0.00968
I12 0.00006 0.00035 -0.00102
I13 0.00167 -0.00060 0.00032
I14 -0.00075 -0.00039 0.00025
I15 -0.00111 -0.00075 -0.00049
I16 0.00036 -0.00070 -0.00103
I17 0.00070 -0.00012 0.00079
I18 -0.00007 0.00120 -0.00012
I19 -0.00162 -0.00026 0.00040
I20 0.00018 -0.00041 -0.00041
I21 0.00154 -0.00160 0.00106
I22 0.01329 -0.00550 0.01512
I23 -0.00109 -0.00130 0.00067
I24 -0.00080 -0.00019 0.00007

Cu2 moved by -0.01500 0.00001 0.00001
Zn1 -0.00225 0.00064 -0.00421
Zn2 0.00114 -0.00103 -0.00280
Zn3 -0.00093 0.00037 0.00070
Zn4 -0.00031 -0.00026 -0.00057
Zn5 -0.00031 0.00032 0.00024
Zn6 -0.00006 0.00293 -0.00068
Cu1 -0.00031 0.00045 -0.00044
Cu2 0.04620 -0.00282 -0.00346
Cu3 -0.00003 0.00036 0.00055
Cu4 -0.00118 0.00005 0.00065
Cu5 0.00090 -0.00186 0.00038
Cu6 -0.00052 0.00021 0.00015
Ag1 -0.00039 -0.00014 0.00071
Ag2 -0.00027 -0.00007 -0.00065
Ag3 0.00037 0.00018 0.00054
Ag4 0.00026 0.00136 -0.00082
Ag5 0.00067 0.00054 -0.00086
Na1 -0.00027 0.00027 -0.00063
I1 0.00154 -0.00060 0.00072
I2 0.00005 0.00195 0.00099
I3 -0.00060 -0.00117 0.00049
I4 -0.00018 -0.00035 -0.00096
I5 0.00008 -0.00008 0.00097
I6 0.00039 -0.00005 -0.00043
I7 -0.00037 -0.00135 0.00134
I8 -0.02736 -0.00831 0.01133
I9 -0.00075 0.00136 0.00011
I10 0.00096 0.00042 0.00032
I11 -0.00592 0.00409 0.01086
I12 0.00029 -0.00009 -0.00075
I13 0.00236 -0.00110 0.00055
I14 0.00077 0.00069 -0.00057
I15 -0.00136 -0.00002 0.00004
I16 0.00080 -0.00016 0.00007
I17 0.00096 -0.00028 0.00011
I18 0.00022 0.00114 -0.00056
I19 -0.00076 -0.00067 0.00002
I20 0.00009 -0.00050 -0.00072
I21 0.00097 -0.00164 0.00148
I22 -0.01331 0.00593 -0.01422
I23 -0.00075 -0.00059 0.00022
I24 -0.00079 -0.00010 -0.00020

Cu2 moved by -0.00429 0.01437 -0.00001
Zn1 0.00080 -0.00011 0.00010
Zn2 0.00070 -0.00012 -0.00125
Zn3 -0.00050 0.00058 0.00011
Zn4 -0.00018 0.00029 -0.00031
Zn5 0.00438 0.00180 -0.00084
Zn6 -0.00065 0.00485 -0.00062
Cu1 -0.00002 0.00077 -0.00021
Cu2 0.01592 -0.04284 0.00344
Cu3 -0.00062 0.00166 0.00249
Cu4 -0.00030 0.00009 0.00067
Cu5 0.00095 0.00039 -0.00003
Cu6 -0.00055 0.00005 -0.00030
Ag1 -0.00014 0.00019 0.00038
Ag2 -0.00026 0.00014 -0.00089
Ag3 0.00084 0.00004 0.00119
Ag4 0.00006 0.00123 -0.00027
Ag5 0.00063 0.00048 -0.00114
Na1 -0.00010 0.00033 -0.00049
I1 0.00045 -0.00072 0.00047
I2 -0.00045 0.00186 0.00014
I3 -0.00099 -0.00182 0.00071
I4 -0.00120 -0.00070 -0.00106
I5 0.00007 -0.00100 0.00095
I6 0.00060 -0.00022 -0.00027
I7 -0.00064 -0.00079 0.00091
I8 0.00004 -0.00029 -0.00152
I9 -0.00441 0.02866 -0.00939
I10 0.00041 0.00053 0.00097
I11 -0.00923 0.00731 0.01576
I12 0.00065 -0.00117 -0.00065
I13 0.00206 -0.00084 0.00040
I14 0.00033 0.00034 -0.00028
I15 -0.00123 -0.00050 -0.00076
I16 0.00058 -0.00027 -0.00009
I17 0.00102 -0.00043 0.00002
I18 0.00029 0.00066 -0.00084
I19 -0.00095 -0.00051 0.00042
I20 0.00017 -0.00053 -0.00069
I21 0.00119 -0.00151 0.00147
I22 -0.00835 0.00335 -0.00881
I23 -0.00088 -0.00103 0.00051
I24 -0.00050 -0.00016 -0.00038

Cu2 moved by 0.00429 -0.01437 0.00001
Zn1 0.00122 0.00040 -0.00064
Zn2 -0.00147 0.00266 0.00009
Zn3 -0.00019 -0.00010 0.00007
Zn4 0.00023 -0.00038 -0.00162
Zn5 -0.00609 0.00029 0.00102
Zn6 -0.00016 -0.00251 0.00126
Cu1 -0.00006 0.00023 -0.00035
Cu2 -0.01554 0.03976 -0.00156
Cu3 0.00049 -0.00133 -0.00121
Cu4 0.00102 0.00068 -0.00004
Cu5 0.00030 0.00076 0.00000
Cu6 -0.00028 0.00003 0.00014
Ag1 -0.00009 -0.00040 0.00065
Ag2 0.00007 -0.00032 -0.00038
Ag3 -0.00150 0.00069 -0.00119
Ag4 0.00058 0.00111 -0.00078
Ag5 0.00072 0.00049 -0.00088
Na1 -0.00019 0.00003 -0.00016
I1 0.00004 -0.00076 0.00077
I2 0.00027 0.00182 0.00037
I3 0.00010 -0.00031 0.00017
I4 0.00013 -0.00063 -0.00065
I5 0.00061 0.00022 0.00074
I6 0.00009 0.00103 -0.00025
I7 -0.00103 -0.00100 0.00073
I8 -0.00059 -0.00084 -0.00019
I9 0.00541 -0.02663 0.00937
I10 0.00144 0.00033 -0.00015
I11 0.00756 -0.01056 -0.01528
I12 -0.00030 0.00144 -0.00111
I13 0.00197 -0.00086 0.00047
I14 -0.00031 -0.00003 -0.00004
I15 -0.00124 -0.00027 0.00032
I16 0.00058 -0.00059 -0.00089
I17 0.00064 0.00003 0.00088
I18 -0.00015 0.00170 0.00017
I19 -0.00144 -0.00042 -0.00001
I20 0.00010 -0.00037 -0.00043
I21 0.00132 -0.00173 0.00106
I22 0.00781 -0.00264 0.00891
I23 -0.00096 -0.00085 0.00038
I24 -0.00109 -0.00013 0.00025

Cu2 moved by -0.00399 -0.00541 0.01341
Zn1 -0.00036 0.00093 -0.00351
Zn2 -0.00135 0.00319 0.00158
Zn3 0.00003 -0.00010 0.00076
Zn4 -0.00004 -0.00067 -0.00069
Zn5 -0.00396 0.00029 0.00067
Zn6 0.00058 0.00421 -0.00126
Cu1 -0.00035 0.00016 -0.00042
Cu2 0.01378 0.01694 -0.04018
Cu3 0.00040 -0.00048 -0.00094
Cu4 0.00166 0.00112 -0.00054
Cu5 0.00064 -0.00089 0.00026
Cu6 -0.00018 0.00038 0.00043
Ag1 -0.00007 -0.00011 0.00057
Ag2 -0.00037 0.00005 -0.00025
Ag3 0.00058 0.00024 0.00100
Ag4 0.00012 0.00089 -0.00045
Ag5 0.00062 0.00036 -0.00067
Na1 -0.00029 0.00006 -0.00011
I1 0.00073 -0.00069 0.00085
I2 -0.00025 0.00189 0.00057
I3 -0.00013 -0.00062 0.00024
I4 -0.00029 -0.00078 -0.00054
I5 0.00004 -0.00042 0.00106
I6 0.00036 -0.00036 -0.00077
I7 -0.00060 -0.00118 0.00113
I8 -0.01881 -0.00630 0.00851
I9 0.00284 -0.01731 0.00680
I10 0.00145 0.00056 -0.00008
I11 -0.00887 0.00551 0.01538
I12 0.00009 0.00081 -0.00067
I13 0.00201 -0.00059 0.00022
I14 0.00030 0.00046 -0.00039
I15 -0.00121 -0.00073 -0.00006
I16 0.00048 -0.00060 -0.00106
I17 0.00087 -0.00019 0.00016
I18 0.00009 0.00147 -0.00021
I19 -0.00181 -0.00046 -0.00036
I20 -0.00015 -0.00028 -0.00111
I21 0.00164 -0.00179 0.00066
I22 0.01139 -0.00449 0.01360
I23 -0.00090 -0.00045 0.00015
I24 -0.00069 -0.00003 -0.00033

Cu2 moved by 0.00399 0.00541 -0.01341
Zn1 0.00239 -0.00064 0.00300
Zn2 0.00060 -0.00068 -0.00275
Zn3 -0.00072 0.00058 -0.00059
Zn4 0.00009 0.00058 -0.00124
Zn5 0.00228 0.00181 -0.00050
Zn6 -0.00143 -0.00188 0.00194
Cu1 0.00028 0.00085 -0.00013
Cu2 -0.01256 -0.01783 0.04021
Cu3 -0.00053 0.00080 0.00225
Cu4 -0.00094 -0.00035 0.00117
Cu5 0.00061 0.00206 -0.00029
Cu6 -0.00066 -0.00030 -0.00061
Ag1 -0.00016 -0.00010 0.00046
Ag2 0.00018 -0.00023 -0.00103
Ag3 -0.00125 0.00049 -0.00100
Ag4 0.00052 0.00145 -0.00060
Ag5 0.00073 0.00061 -0.00136
Na1 0.00000 0.00031 -0.00054
I1 -0.00024 -0.00079 0.00039
I2 0.00006 0.00178 -0.00008
I3 -0.00076 -0.00152 0.00065
I4 -0.00079 -0.00054 -0.00118
I5 0.00064 -0.00037 0.00063
I6 0.00034 0.00118 0.00026
I7 -0.00106 -0.00059 0.00050
I8 0.01695 0.00482 -0.01000
I9 -0.00190 0.01769 -0.00607
I10 0.00039 0.00030 0.00091
I11 0.00712 -0.00880 -0.01451
I12 0.00026 -0.00057 -0.00109
I13 0.00202 -0.00111 0.00065
I14 -0.00028 -0.00015 0.00007
I15 -0.00126 -0.00004 -0.00038
I16 0.00068 -0.00026 0.00010
I17 0.00079 -0.00022 0.00074
I18 0.00006 0.00088 -0.00047
I19 -0.00058 -0.00046 0.00077
I20 0.00043 -0.00062 -0.00001
I21 0.00087 -0.00146 0.00188
I22 -0.01132 0.00505 -0.01306
I23 -0.00095 -0.00144 0.00074
I24 -0.00090 -0.00027 0.00020

Cu3 moved by 0.01500 -0.00001 -0.00001
Zn1 0.00082 0.00057 0.00004
Zn2 -0.00100 -0.00234 0.00013
Zn3 -0.00033 0.00088 -0.00014
Zn4 0.00169 -0.00341 -0.00468
Zn5 0.00064 0.00093 -0.00042
Zn6 -0.00074 0.00047 0.00011
Cu1 -0.00039 0.00074 -0.00027
Cu2 0.00050 -0.00102 0.00033
Cu3 -0.04425 -0.00190 -0.00024
Cu4 0.00061 0.00037 0.00037
Cu5 0.00087 0.00059 -0.00006
Cu6 -0.00012 0.00010 -0.00028
Ag1 0.00141 -0.00029 0.00220
Ag2 -0.00013 0.00000 -0.00075
Ag3 -0.00024 0.00022 -0.00030
Ag4 -0.00047 0.00220 0.00075
Ag5 0.00082 0.00044 -0.00126
Na1 -0.00013 0.00004 -0.00017
I1 0.00050 -0.00050 0.00051
I2 -0.00015 0.00160 -0.00023
I3 -0.00058 -0.00123 0.00063
I4 -0.00136 -0.00068 -0.00117
I5 0.00016 -0.00006 0.00054
I6 0.00034 0.00040 -0.00033
I7 -0.00098 -0.00114 0.00039
I8 -0.00045 -0.00066 -0.00090
I9 0.00198 -0.00502 -0.00672
I10 0.00094 0.00045 0.00044
I11 -0.00094 -0.00113 0.00089
I12 0.00112 0.00027 -0.00022
I13 0.00186 -0.00135 0.00029
I14 -0.00017 0.00005 -0.00019
I15 0.01584 -0.00145 0.01689
I16 0.00013 0.00032 -0.00111
I17 -0.00017 0.00003 0.00135
I18 0.02407 0.01389 -0.00866
I19 -0.00120 -0.00094 0.00031
I20 0.00023 -0.00049 -0.00041
I21 0.00158 -0.00130 0.00110
I22 -0.00047 0.00080 -0.00004
I23 -0.00131 -0.00036 0.00081
I24 -0.00054 -0.00007 0.00047

Cu3 moved by -0.01500 0.00001 0.00001
Zn1 0.00121 -0.00029 -0.00055
Zn2 0.00025 0.00487 -0.00131
Zn3 -0.00037 -0.00039 0.00031
Zn4 -0.00165 0.00329 0.00272
Zn5 -0.00228 0.00116 0.00059
Zn6 -0.00013 0.00187 0.00053
Cu1 0.00033 0.00027 -0.00028
Cu2 0.00058 0.00017 -0.00020
Cu3 0.04564 0.00359 -0.00061
Cu4 0.00010 0.00038 0.00027
Cu5 0.00038 0.00058 0.00003
Cu6 -0.00072 -0.00001 0.00010
Ag1 -0.00163 0.00009 -0.00116
Ag2 -0.00006 -0.00017 -0.00053
Ag3 -0.00043 0.00051 0.00029
Ag4 0.00111 0.00014 -0.00181
Ag5 0.00053 0.00054 -0.00078
Na1 -0.00016 0.00033 -0.00048
I1 -0.00002 -0.00098 0.00073
I2 -0.00004 0.00207 0.00073
I3 -0.00030 -0.00091 0.00025
I4 0.00027 -0.00065 -0.00056
I5 0.00052 -0.00071 0.00115
I6 0.00036 0.00042 -0.00018
I7 -0.00069 -0.00065 0.00124
I8 -0.00029 -0.00053 -0.00079
I9 -0.00105 0.00430 0.00752
I10 0.00090 0.00041 0.00041
I11 -0.00115 -0.00154 0.00058
I12 -0.00075 -0.00020 -0.00149
I13 0.00217 -0.00034 0.00057
I14 0.00020 0.00026 -0.00013
I15 -0.01748 0.00050 -0.01615
I16 0.00103 -0.00118 0.00015
I17 0.00182 -0.00043 -0.00044
I18 -0.02620 -0.01251 0.00901
I19 -0.00118 0.00000 0.00010
I20 0.00004 -0.00042 -0.00071
I21 0.00093 -0.00194 0.00143
I22 -0.00017 -0.00015 -0.00006
I23 -0.00054 -0.00151 0.00008
I24 -0.00104 -0.00022 -0.00058

Cu3 moved by -0.00429 0.01437 -0.00001
Zn1 0.00181 0.00026 -0.00049
Zn2 -0.00088 0.00269 -0.00112
Zn3 -0.00008 0.00022 0.00056
Zn4 -0.00060 -0.00063 -0.00108
Zn5 -0.00409 -0.00034 0.00067
Zn6 -0.00371 0.00174 -0.00350
Cu1 0.00237 0.00092 -0.00081
Cu2 0.00037 0.00119 -0.00018
Cu3 0.00979 -0.04460 0.00254
Cu4 0.00021 0.00062 0.00043
Cu5 0.00061 0.00084 -0.00008
Cu6 -0.00056 0.00019 -0.00017
Ag1 -0.00029 -0.00031 0.00059
Ag2 -0.00002 -0.00007 -0.00081
Ag3 -0.00054 0.00039 -0.00027
Ag4 0.00074 0.00059 -0.00109
Ag5 0.00061 0.00068 -0.00068
Na1 -0.00026 0.00013 -0.00023
I1 -0.00063 -0.00133 0.00084
I2 -0.00011 0.00197 0.00057
I3 -0.00057 -0.00053 0.00058
I4 0.00007 -0.00068 -0.00086
I5 0.00090 -0.00045 0.00102
I6 0.00051 0.00033 0.00035
I7 -0.00104 -0.00111 0.00078
I8 -0.00053 -0.00097 -0.00083
I9 -0.00227 0.01080 0.01604
I10 0.00157 0.00038 -0.00001
I11 -0.00046 -0.00245 0.00159
I12 0.00114 0.03221 -0.00667
I13 0.00199 -0.00079 0.00027
I14 -0.00031 -0.00017 -0.00023
I15 -0.00918 0.00054 -0.00786
I16 0.00068 -0.00054 -0.00042
I17 0.00076 -0.00005 0.00065
I18 0.00374 0.00259 -0.00086
I19 -0.00116 -0.00035 0.00020
I20 -0.00005 -0.00046 -0.00080
I21 0.00108 -0.00194 0.00145
I22 0.00005 -0.00026 -0.00009
I23 -0.00085 -0.00114 0.00017
I24 -0.00083 -0.00011 -0.00018

Cu3 moved by 0.00429 -0.01437 0.00001
Zn1 0.00020 0.00002 -0.00001
Zn2 0.00014 -0.00020 -0.00005
Zn3 -0.00061 0.00026 -0.00039
Zn4 0.00064 0.00057 -0.00082
Zn5 0.00241 0.00242 -0.00049
Zn6 0.00290 0.00062 0.00420
Cu1 -0.00246 0.00008 0.00026
Cu2 0.00072 -0.00204 0.00029
Cu3 -0.01057 0.04258 0.00058
Cu4 0.00050 0.00014 0.00021
Cu5 0.00064 0.00033 0.00004
Cu6 -0.00028 -0.00011 0.00000
Ag1 0.00005 0.00011 0.00042
Ag2 -0.00017 -0.00011 -0.00046
Ag3 -0.00013 0.00034 0.00028
Ag4 -0.00010 0.00176 0.00004
Ag5 0.00073 0.00029 -0.00135
Na1 -0.00003 0.00024 -0.00042
I1 0.00112 -0.00015 0.00040
I2 -0.00007 0.00170 -0.00008
I3 -0.00032 -0.00162 0.00030
I4 -0.00114 -0.00065 -0.00086
I5 -0.00023 -0.00033 0.00067
I6 0.00019 0.00048 -0.00088
I7 -0.00061 -0.00067 0.00086
I8 -0.00021 -0.00023 -0.00087
I9 0.00355 -0.01207 -0.01618
I10 0.00027 0.00048 0.00085
I11 -0.00164 -0.00020 -0.00014
I12 -0.00068 -0.02916 0.00402
I13 0.00204 -0.00090 0.00060
I14 0.00034 0.00048 -0.00009
I15 0.00678 -0.00123 0.00755
I16 0.00048 -0.00032 -0.00055
I17 0.00091 -0.00035 0.00024
I18 -0.00340 -0.00020 0.00011
I19 -0.00123 -0.00058 0.00021
I20 0.00033 -0.00045 -0.00033
I21 0.00143 -0.00130 0.00108
I22 -0.00070 0.00091 0.00000
I23 -0.00099 -0.00075 0.00072
I24 -0.00076 -0.00019 0.00005

Cu3 moved by -0.00399 -0.00541 0.01341
Zn1 0.00057 0.00021 0.00005
Zn2 -0.00018 -0.00172 -0.00003
Zn3 -0.00004 -0.00014 0.00018
Zn4 -0.00076 0.00226 0.00140
Zn5 -0.00376 0.00050 0.00041
Zn6 0.00167 0.00121 0.00269
Cu1 -0.00139 0.00013 0.00007
Cu2 0.00071 0.00094 -0.00081
Cu3 0.01327 0.01852 -0.04079
Cu4 0.00024 0.00019 0.00016
Cu5 0.00054 0.00059 -0.00005
Cu6 -0.00018 -0.00019 0.00028
Ag1 -0.00104 0.00019 -0.00092
Ag2 -0.00016 -0.00029 -0.00018
Ag3 -0.00010 0.00064 0.00061
Ag4 0.00003 0.00192 0.00044
Ag5 0.00064 0.00017 -0.00072
Na1 -0.00026 0.00004 -0.00023
I1 0.00063 -0.00054 0.00052
I2 -0.00002 0.00168 -0.00007
I3 0.00003 -0.00089 0.00002
I4 0.00020 -0.00067 -0.00041
I5 -0.00010 -0.00061 0.00099
I6 0.00015 0.00037 -0.00105
I7 -0.00069 -0.00066 0.00109
I8 -0.00035 -0.00079 -0.00091
I9 -0.00288 0.01028 0.01588
I10 0.00142 0.00046 -0.00008
I11 -0.00134 -0.00170 0.00014
I12 -0.00018 -0.01878 0.00222
I13 0.00199 -0.00099 0.00049
I14 0.00009 0.00033 -0.00009
I15 0.01278 -0.00093 0.01220
I16 0.00047 0.00002 -0.00084
I17 0.00117 -0.00046 -0.00014
I18 -0.02149 -0.00874 0.00697
I19 -0.00127 -0.00020 0.00012
I20 0.00005 -0.00036 -0.00072
I21 0.00143 -0.00102 0.00088
I22 -0.00046 0.00070 0.00054
I23 -0.00074 -0.00142 0.00040
I24 -0.00070 -0.00023 -0.00075

Cu3 moved by 0.00399 0.00541 -0.01341
Zn1 0.00146 0.00007 -0.00056
Zn2 -0.00057 0.00423 -0.00113
Zn3 -0.00065 0.00063 -0.00001
Zn4 0.00080 -0.00237 -0.00333
Zn5 0.00209 0.00159 -0.00025
Zn6 -0.00250 0.00115 -0.00203
Cu1 0.00132 0.00087 -0.00062
Cu2 0.00037 -0.00179 0.00094
Cu3 -0.01292 -0.01817 0.04204
Cu4 0.00047 0.00056 0.00048
Cu5 0.00070 0.00058 0.00001
Cu6 -0.00066 0.00027 -0.00046
Ag1 0.00082 -0.00040 0.00195
Ag2 -0.00003 0.00011 -0.00110
Ag3 -0.00057 0.00009 -0.00061
Ag4 0.00061 0.00043 -0.00149
Ag5 0.00070 0.00080 -0.00131
Na1 -0.00003 0.00032 -0.00042
I1 -0.00015 -0.00094 0.00072
I2 -0.00016 0.00200 0.00057
I3 -0.00092 -0.00126 0.00087
I4 -0.00128 -0.00065 -0.00131
I5 0.00078 -0.00017 0.00069
I6 0.00055 0.00045 0.00054
I7 -0.00097 -0.00113 0.00054
I8 -0.00040 -0.00041 -0.00079
I9 0.00412 -0.01166 -0.01561
I10 0.00043 0.00040 0.00092
I11 -0.00076 -0.00095 0.00132
I12 0.00046 0.02013 -0.00409
I13 0.00203 -0.00070 0.00037
I14 -0.00007 -0.00002 -0.00022
I15 -0.01455 0.00014 -0.01218
I16 0.00069 -0.00089 -0.00013
I17 0.00048 0.00006 0.00104
I18 0.02029 0.01069 -0.00736
I19 -0.00112 -0.00073 0.00029
I20 0.00022 -0.00055 -0.00040
I21 0.00108 -0.00221 0.00164
I22 -0.00018 -0.00005 -0.00063
I23 -0.00111 -0.00046 0.00050
I24 -0.00088 -0.00006 0.00062

Cu4 moved by 0.01500 -0.00001 -0.00001
Zn1 0.00282 0.00005 -0.00051
Zn2 0.00097 -0.00189 -0.00455
Zn3 -0.00079 -0.00305 0.00063
Zn4 0.00002 0.00053 -0.00129
Zn5 -0.00111 0.00029 0.00005
Zn6 -0.00064 0.00172 0.00064
Cu1 -0.00005 -0.00028 0.00008
Cu2 0.00209 -0.00064 0.00189
Cu3 0.00019 0.00009 0.00056
Cu4 -0.04377 0.00138 -0.00165
Cu5 0.00085 0.00067 0.00000
Cu6 -0.00125 0.00114 0.00109
Ag1 -0.00037 0.00002 0.00057
Ag2 0.00007 -0.00024 -0.00098
Ag3 -0.00019 0.00015 0.00025
Ag4 0.00046 0.00111 -0.00076
Ag5 0.00095 0.00060 -0.00123
Na1 -0.00027 0.00026 -0.00045
I1 0.00225 -0.00560 -0.00755
I2 -0.00020 0.00188 0.00030
I3 -0.00040 -0.00071 0.00053
I4 -0.00043 -0.00308 0.00025
I5 0.00047 -0.00032 0.00077
I6 0.00032 0.00002 -0.00091
I7 -0.00099 -0.00108 0.00095
I8 -0.00152 -0.00065 -0.00137
I9 0.00027 0.00005 0.00008
I10 0.00099 0.00041 0.00042
I11 -0.00135 -0.00153 0.00032
I12 0.00011 0.00011 -0.00097
I13 0.00237 -0.00050 0.00030
I14 -0.00018 0.00063 -0.00014
I15 -0.00160 0.00026 0.00016
I16 0.00093 -0.00038 0.00007
I17 0.00073 -0.00054 0.00021
I18 -0.00006 0.00105 -0.00032
I19 0.01449 -0.00094 0.01646
I20 -0.00019 0.00012 -0.00098
I21 0.00035 -0.00140 0.00224
I22 0.02528 0.01178 -0.00590
I23 -0.00090 -0.00134 0.00061
I24 -0.00069 -0.00018 0.00011

Cu4 moved by -0.01500 0.00001 0.00001
Zn1 -0.00076 0.00023 -0.00001
Zn2 -0.00173 0.00439 0.00335
Zn3 0.00010 0.00353 -0.00047
Zn4 0.00003 -0.00062 -0.00065
Zn5 -0.00059 0.00179 0.00011
Zn6 -0.00020 0.00063 0.00002
Cu1 -0.00003 0.00127 -0.00062
Cu2 -0.00100 -0.00020 -0.00176
Cu3 -0.00032 0.00023 0.00073
Cu4 0.04640 0.00064 0.00059
Cu5 0.00039 0.00050 -0.00004
Cu6 0.00040 -0.00105 -0.00126
Ag1 0.00015 -0.00023 0.00046
Ag2 -0.00026 0.00006 -0.00031
Ag3 -0.00048 0.00057 -0.00024
Ag4 0.00019 0.00123 -0.00029
Ag5 0.00040 0.00037 -0.00080
Na1 -0.00002 0.00011 -0.00021
I1 -0.00183 0.00404 0.00862
I2 0.00002 0.00180 0.00020
I3 -0.00049 -0.00144 0.00037
I4 -0.00059 0.00157 -0.00193
I5 0.00021 -0.00047 0.00092
I6 0.00038 0.00079 0.00040
I7 -0.00066 -0.00070 0.00068
I8 0.00076 -0.00054 -0.00033
I9 0.00076 -0.00074 0.00080
I10 0.00085 0.00046 0.00042
I11 -0.00075 -0.00114 0.00114
I12 0.00024 0.00015 -0.00080
I13 0.00165 -0.00120 0.00057
I14 0.00020 -0.00033 -0.00018
I15 -0.00087 -0.00102 -0.00061
I16 0.00024 -0.00048 -0.00102
I17 0.00092 0.00014 0.00069
I18 0.00022 0.00129 -0.00036
I19 -0.01614 -0.00009 -0.01495
I20 0.00046 -0.00103 -0.00014
I21 0.00215 -0.00184 0.00031
I22 -0.02857 -0.01201 0.00657
I23 -0.00094 -0.00055 0.00028
I24 -0.00089 -0.00011 -0.00024

Cu4 moved by -0.00429 0.01437 -0.00001
Zn1 -0.00231 -0.00122 0.00026
Zn2 -0.00095 0.00073 -0.00051
Zn3 -0.00091 0.00163 -0.00029
Zn4 0.00024 -0.00004 -0.00050
Zn5 -0.00408 0.00152 -0.00414
Zn6 0.00021 0.00115 0.00013
Cu1 -0.00024 0.00206 -0.00051
Cu2 0.00041 -0.00055 0.00034
Cu3 -0.00014 0.00042 0.00057
Cu4 0.01332 -0.04320 -0.00075
Cu5 0.00055 0.00078 0.00006
Cu6 0.00009 -0.00053 -0.00056
Ag1 0.00219 0.00039 -0.00012
Ag2 -0.00035 -0.00005 -0.00091
Ag3 -0.00057 0.00037 0.00019
Ag4 0.00027 0.00140 -0.00017
Ag5 0.00051 0.00061 -0.00113
Na1 -0.00001 0.00016 -0.00050
I1 -0.00278 0.01008 0.01531
I2 0.00060 0.00179 -0.00028
I3 0.00011 -0.00219 0.00138
I4 -0.00064 0.03174 -0.00485
I5 -0.00023 -0.00077 0.00102
I6 0.00031 0.00062 0.00017
I7 -0.00089 -0.00026 0.00096
I8 -0.00004 -0.00062 -0.00093
I9 0.00113 -0.00042 0.00064
I10 0.00105 0.00042 0.00116
I11 -0.00118 -0.00144 0.00064
I12 0.00005 -0.00019 -0.00084
I13 0.00188 -0.00106 0.00048
I14 0.00047 -0.00047 -0.00027
I15 -0.00112 -0.00060 -0.00058
I16 0.00050 -0.00034 -0.00050
I17 0.00088 -0.00029 0.00028
I18 -0.00023 0.00089 -0.00052
I19 -0.00726 0.00035 -0.00601
I20 0.00025 -0.00053 -0.00053
I21 0.00122 -0.00150 0.00143
I22 -0.00044 0.00016 0.00026
I23 -0.00093 -0.00084 0.00042
I24 -0.00095 -0.00015 -0.00029

Cu4 moved by 0.00429 -0.01437 0.00001
Zn1 0.00434 0.00149 -0.00076
Zn2 0.00019 0.00182 -0.00064
Zn3 0.00023 -0.00117 0.00046
Zn4 -0.00019 -0.00005 -0.00143
Zn5 0.00242 0.00058 0.00436
Zn6 -0.00106 0.00119 0.00054
Cu1 0.00017 -0.00106 -0.00005
Cu2 0.00066 -0.00028 -0.00023
Cu3 0.00001 -0.00010 0.00072
Cu4 -0.01311 0.04155 0.00305
Cu5 0.00070 0.00039 -0.00010
Cu6 -0.00094 0.00062 0.00039
Ag1 -0.00243 -0.00060 0.00115
Ag2 0.00016 -0.00012 -0.00036
Ag3 -0.00010 0.00036 -0.00019
Ag4 0.00038 0.00094 -0.00088
Ag5 0.00084 0.00036 -0.00090
Na1 -0.00028 0.00021 -0.00015
I1 0.00357 -0.01210 -0.01506
I2 -0.00078 0.00189 0.00078
I3 -0.00101 0.00005 -0.00050
I4 -0.00049 -0.03017 0.00239
I5 0.00092 -0.00001 0.00067
I6 0.00039 0.00019 -0.00069
I7 -0.00076 -0.00153 0.00067
I8 -0.00069 -0.00058 -0.00075
I9 -0.00012 -0.00027 0.00025
I10 0.00078 0.00044 -0.00034
I11 -0.00091 -0.00122 0.00083
I12 0.00029 0.00045 -0.00092
I13 0.00215 -0.00064 0.00039
I14 -0.00045 0.00077 -0.00004
I15 -0.00135 -0.00018 0.00014
I16 0.00066 -0.00052 -0.00046
I17 0.00078 -0.00011 0.00062
I18 0.00039 0.00146 -0.00016
I19 0.00490 -0.00121 0.00651
I20 0.00001 -0.00038 -0.00060
I21 0.00130 -0.00175 0.00109
I22 -0.00003 0.00049 -0.00039
I23 -0.00092 -0.00104 0.00047
I24 -0.00064 -0.00014 0.00016

Cu4 moved by -0.00399 -0.00541 0.01341
Zn1 -0.00201 -0.00045 -0.00001
Zn2 -0.00103 0.00324 0.00139
Zn3 -0.00001 -0.00300 0.00048
Zn4 0.00033 -0.00030 -0.00081
Zn5 0.00121 0.00104 0.00241
Zn6 -0.00073 0.00124 0.00079
Cu1 0.00020 0.00200 -0.00119
Cu2 -0.00028 -0.00004 -0.00157
Cu3 -0.00009 0.00021 0.00061
Cu4 0.01124 0.01410 -0.03427
Cu5 0.00048 0.00039 -0.00010
Cu6 -0.00081 0.00083 0.00095
Ag1 -0.00143 -0.00050 0.00080
Ag2 0.00018 0.00017 -0.00006
Ag3 -0.00056 0.00011 0.00012
Ag4 0.00029 0.00084 -0.00028
Ag5 0.00094 0.00023 -0.00060
Na1 -0.00027 -0.00004 0.00016
I1 -0.00364 0.00847 0.01529
I2 0.00047 0.00189 -0.00025
I3 -0.00074 -0.00147 -0.00008
I4 -0.00010 -0.01606 0.00056
I5 0.00060 -0.00025 0.00074
I6 0.00040 0.00016 -0.00065
I7 -0.00039 -0.00080 0.00045
I8 0.00081 -0.00056 -0.00023
I9 0.00006 -0.00049 0.00057
I10 0.00068 0.00038 -0.00046
I11 -0.00083 -0.00117 0.00086
I12 0.00012 -0.00010 -0.00100
I13 0.00216 -0.00029 0.00015
I14 -0.00017 0.00056 0.00050
I15 -0.00110 -0.00083 -0.00023
I16 0.00073 -0.00065 -0.00112
I17 0.00077 -0.00030 0.00038
I18 0.00015 0.00131 -0.00021
I19 0.00967 -0.00047 0.01119
I20 0.00000 -0.00003 -0.00086
I21 0.00141 -0.00182 0.00082
I22 -0.01684 -0.00661 0.00466
I23 -0.00098 -0.00081 0.00036
I24 -0.00089 -0.00009 -0.00024

Cu4 moved by 0.00399 0.00541 -0.01341
Zn1 0.00403 0.00073 -0.00051
Zn2 0.00026 -0.00073 -0.00256
Zn3 -0.00067 0.00347 -0.00030
Zn4 -0.00028 0.00021 -0.00112
Zn5 -0.00289 0.00107 -0.00224
Zn6 -0.00011 0.00110 -0.00012
Cu1 -0.00028 -0.00100 0.00065
Cu2 0.00136 -0.00080 0.00168
Cu3 -0.00004 0.00012 0.00069
Cu4 -0.01043 -0.01328 0.03500
Cu5 0.00077 0.00078 0.00006
Cu6 -0.00003 -0.00075 -0.00112
Ag1 0.00121 0.00030 0.00022
Ag2 -0.00037 -0.00035 -0.00122
Ag3 -0.00011 0.00062 -0.00012
Ag4 0.00035 0.00150 -0.00077
Ag5 0.00040 0.00075 -0.00143
Na1 -0.00002 0.00041 -0.00081
I1 0.00442 -0.01063 -0.01470
I2 -0.00064 0.00178 0.00075
I3 -0.00016 -0.00067 0.00097
I4 -0.00109 0.01556 -0.00229
I5 0.00008 -0.00053 0.00095
I6 0.00030 0.00065 0.00013
I7 -0.00127 -0.00099 0.00119
I8 -0.00153 -0.00063 -0.00146
I9 0.00096 -0.00019 0.00031
I10 0.00115 0.00048 0.00130
I11 -0.00127 -0.00149 0.00060
I12 0.00023 0.00036 -0.00077
I13 0.00186 -0.00141 0.00072
I14 0.00019 -0.00026 -0.00081
I15 -0.00138 0.00006 -0.00021
I16 0.00043 -0.00021 0.00016
I17 0.00089 -0.00010 0.00052
I18 0.00001 0.00103 -0.00047
I19 -0.01141 -0.00047 -0.01029
I20 0.00027 -0.00089 -0.00027
I21 0.00110 -0.00142 0.00171
I22 0.01527 0.00706 -0.00467
I23 -0.00086 -0.00107 0.00053
I24 -0.00070 -0.00020 0.00011

Cu5 moved by 0.01500 -0.00001 -0.00001
Zn1 0.00061 -0.00054 -0.00034
Zn2 -0.00044 0.00185 -0.00089
Zn3 0.00120 -0.00289 -0.00379
Zn4 -0.00070 -0.00360 -0.00027
Zn5 -0.00098 0.00148 0.00036
Zn6 0.00115 0.00099 -0.00004
Cu1 0.00153 0.00023 0.00161
Cu2 0.00027 -0.00016 0.00010
Cu3 0.00018 0.00022 0.00065
Cu4 0.00058 0.00037 0.00022
Cu5 -0.04397 0.00067 -0.00103
Cu6 -0.00027 -0.00002 -0.00030
Ag1 -0.00024 -0.00077 0.00073
Ag2 0.00002 -0.00035 -0.00042
Ag3 -0.00038 0.00046 -0.00010
Ag4 0.00062 0.00131 -0.00079
Ag5 -0.00007 0.00141 0.00020
Na1 -0.00004 0.00006 -0.00053
I1 0.00003 -0.00034 0.00026
I2 -0.00002 0.00182 0.00029
I3 -0.00077 -0.00123 0.00002
I4 -0.00058 -0.00072 -0.00092
I5 0.00213 -0.00481 -0.00738
I6 0.00029 0.00046 -0.00023
I7 -0.00074 -0.00071 0.00095
I8 0.00012 -0.00151 -0.00019
I9 0.00069 -0.00019 0.00034
I10 0.00096 0.00017 -0.00006
I11 -0.00120 -0.00150 0.00094
I12 -0.00082 0.00013 -0.00132
I13 0.00083 -0.00062 0.00143
I14 0.02551 0.01203 -0.00677
I15 -0.00121 -0.00085 -0.00009
I16 0.00074 -0.00046 -0.00028
I17 0.00104 0.00008 0.00034
I18 -0.00010 0.00157 -0.00036
I19 -0.00154 0.00005 0.00058
I20 0.00045 -0.00039 0.00000
I21 0.00113 -0.00202 0.00108
I22 -0.00048 0.00020 -0.00007
I23 0.01567 -0.00242 0.01676
I24 -0.00119 0.00055 -0.00067

Cu5 moved by -0.01500 0.00001 0.00001
Zn1 0.00139 0.00081 -0.00019
Zn2 -0.00032 0.00068 -0.00028
Zn3 -0.00190 0.00335 0.00393
Zn4 0.00075 0.00351 -0.00167
Zn5 -0.00069 0.00061 -0.00018
Zn6 -0.00196 0.00135 0.00070
Cu1 -0.00160 0.00077 -0.00214
Cu2 0.00083 -0.00068 0.00002
Cu3 -0.00031 0.00010 0.00064
Cu4 0.00013 0.00039 0.00042
Cu5 0.04707 0.00191 -0.00084
Cu6 -0.00057 0.00010 0.00013
Ag1 0.00001 0.00055 0.00030
Ag2 -0.00021 0.00017 -0.00086
Ag3 -0.00029 0.00027 0.00009
Ag4 0.00002 0.00104 -0.00027
Ag5 0.00142 -0.00044 -0.00223
Na1 -0.00025 0.00030 -0.00013
I1 0.00045 -0.00113 0.00098
I2 -0.00016 0.00186 0.00021
I3 -0.00014 -0.00092 0.00086
I4 -0.00050 -0.00060 -0.00080
I5 -0.00153 0.00400 0.00894
I6 0.00041 0.00036 -0.00028
I7 -0.00092 -0.00108 0.00070
I8 -0.00081 0.00011 -0.00146
I9 0.00033 -0.00050 0.00055
I10 0.00087 0.00069 0.00090
I11 -0.00089 -0.00116 0.00052
I12 0.00115 0.00013 -0.00045
I13 0.00318 -0.00108 -0.00055
I14 -0.02807 -0.01265 0.00729
I15 -0.00126 0.00008 -0.00036
I16 0.00043 -0.00040 -0.00069
I17 0.00062 -0.00049 0.00057
I18 0.00025 0.00077 -0.00033
I19 -0.00085 -0.00097 -0.00016
I20 -0.00018 -0.00051 -0.00111
I21 0.00138 -0.00122 0.00145
I22 -0.00017 0.00045 -0.00003
I23 -0.01672 0.00032 -0.01473
I24 -0.00040 -0.00084 0.00054

Cu5 moved by -0.00429 0.01437 -0.00001
Zn1 -0.00213 0.00053 -0.00423
Zn2 -0.00013 0.00130 -0.00008
Zn3 -0.00107 -0.00030 0.00009
Zn4 -0.00045 0.00170 -0.00141
Zn5 -0.00007 0.00109 -0.00014
Zn6 -0.00354 -0.00006 0.00080
Cu1 -0.00022 0.00037 -0.00005
Cu2 0.00297 0.00002 -0.00062
Cu3 -0.00013 0.00040 0.00075
Cu4 0.00037 0.00060 0.00026
Cu5 0.01267 -0.04480 -0.00009
Cu6 -0.00049 0.00027 0.00021
Ag1 -0.00025 0.00142 0.00025
Ag2 -0.00031 -0.00004 -0.00048
Ag3 -0.00027 0.00038 -0.00018
Ag4 0.00016 0.00133 -0.00060
Ag5 0.00114 -0.00013 -0.00169
Na1 -0.00032 0.00027 -0.00048
I1 0.00090 -0.00076 0.00082
I2 0.00003 0.00182 0.00098
I3 -0.00061 -0.00126 0.00036
I4 -0.00068 -0.00095 -0.00082
I5 -0.00224 0.00899 0.01646
I6 0.00098 0.00032 -0.00069
I7 -0.00030 -0.00189 0.00170
I8 0.00024 0.03379 -0.00490
I9 -0.00026 -0.00089 0.00067
I10 0.00085 0.00061 0.00078
I11 -0.00118 -0.00083 0.00090
I12 0.00058 0.00013 -0.00094
I13 0.00205 -0.00071 0.00060
I14 0.00146 0.00056 -0.00017
I15 -0.00124 -0.00025 -0.00028
I16 0.00034 -0.00041 -0.00081
I17 0.00070 -0.00054 0.00063
I18 0.00052 0.00058 -0.00051
I19 -0.00111 -0.00067 -0.00010
I20 0.00005 -0.00040 -0.00058
I21 0.00135 -0.00165 0.00110
I22 -0.00068 -0.00001 -0.00014
I23 -0.00900 0.00043 -0.00744
I24 -0.00066 -0.00037 0.00007

Cu5 moved by 0.00429 -0.01437 0.00001
Zn1 0.00418 -0.00024 0.00376
Zn2 -0.00063 0.00122 -0.00110
Zn3 0.00038 0.00080 0.00011
Zn4 0.00051 -0.00181 -0.00051
Zn5 -0.00162 0.00099 0.00032
Zn6 0.00271 0.00240 -0.00013
Cu1 0.00014 0.00063 -0.00051
Cu2 -0.00189 -0.00086 0.00074
Cu3 0.00000 -0.00007 0.00054
Cu4 0.00034 0.00015 0.00038
Cu5 -0.01209 0.04327 0.00145
Cu6 -0.00035 -0.00019 -0.00038
Ag1 0.00003 -0.00163 0.00078
Ag2 0.00012 -0.00014 -0.00080
Ag3 -0.00040 0.00034 0.00018
Ag4 0.00048 0.00101 -0.00045
Ag5 0.00020 0.00111 -0.00034
Na1 0.00003 0.00010 -0.00017
I1 -0.00044 -0.00073 0.00042
I2 -0.00022 0.00185 -0.00050
I3 -0.00028 -0.00088 0.00053
I4 -0.00041 -0.00038 -0.00090
I5 0.00314 -0.01014 -0.01568
I6 -0.00028 0.00050 0.00018
I7 -0.00137 0.00012 -0.00008
I8 -0.00088 -0.03198 0.00251
I9 0.00129 0.00020 0.00021
I10 0.00099 0.00025 0.00006
I11 -0.00091 -0.00183 0.00056
I12 -0.00022 0.00013 -0.00081
I13 0.00199 -0.00099 0.00025
I14 -0.00125 -0.00024 -0.00020
I15 -0.00123 -0.00052 -0.00017
I16 0.00082 -0.00045 -0.00016
I17 0.00097 0.00013 0.00027
I18 -0.00037 0.00177 -0.00016
I19 -0.00127 -0.00027 0.00051
I20 0.00021 -0.00051 -0.00054
I21 0.00116 -0.00159 0.00143
I22 0.00004 0.00067 0.00006
I23 0.00730 -0.00226 0.00854
I24 -0.00093 0.00008 -0.00020

Cu5 moved by -0.00399 -0.00541 0.01341
Zn1 0.00304 0.00008 0.00181
Zn2 -0.00003 0.00094 -0.00045
Zn3 -0.00082 0.00218 0.00214
Zn4 0.00005 -0.00319 -0.00022
Zn5 -0.00123 0.00109 0.00040
Zn6 -0.00374 0.00045 0.00074
Cu1 -0.00087 0.00089 -0.00192
Cu2 -0.00062 -0.00080 0.00042
Cu3 -0.00017 -0.00001 0.00054
Cu4 0.00028 0.00038 0.00034
Cu5 0.01291 0.01671 -0.03781
Cu6 -0.00048 -0.00025 0.00018
Ag1 0.00004 0.00128 -0.00023
Ag2 -0.00033 -0.00037 -0.00054
Ag3 -0.00042 0.00014 0.00046
Ag4 0.00060 0.00086 -0.00010
Ag5 0.00028 0.00130 0.00005
Na1 0.00009 0.00049 0.00021
I1 -0.00016 -0.00094 0.00076
I2 -0.00031 0.00179 -0.00059
I3 -0.00024 -0.00089 0.00059
I4 -0.00064 -0.00086 -0.00092
I5 -0.00337 0.01021 0.01769
I6 0.00101 0.00044 -0.00079
I7 -0.00102 -0.00119 0.00044
I8 -0.00062 -0.01795 0.00075
I9 0.00080 -0.00023 0.00037
I10 0.00100 0.00025 0.00006
I11 -0.00058 -0.00113 0.00030
I12 0.00117 0.00012 -0.00038
I13 0.00210 -0.00105 -0.00002
I14 -0.01853 -0.00768 0.00556
I15 -0.00132 -0.00017 -0.00030
I16 0.00047 -0.00034 -0.00074
I17 0.00099 0.00034 0.00007
I18 -0.00008 0.00165 0.00036
I19 -0.00103 -0.00090 0.00009
I20 0.00023 -0.00054 -0.00124
I21 0.00123 -0.00177 0.00122
I22 -0.00024 0.00048 -0.00001
I23 0.01148 -0.00210 0.01118
I24 -0.00092 0.00033 -0.00043

Cu5 moved by 0.00399 0.00541 -0.01341
Zn1 -0.00101 0.00021 -0.00233
Zn2 -0.00073 0.00158 -0.00072
Zn3 0.00012 -0.00170 -0.00197
Zn4 0.00000 0.00310 -0.00170
Zn5 -0.00045 0.00100 -0.00022
Zn6 0.00290 0.00189 -0.00008
Cu1 0.00080 0.00011 0.00137
Cu2 0.00171 -0.00004 -0.00030
Cu3 0.00004 0.00034 0.00076
Cu4 0.00043 0.00038 0.00030
Cu5 -0.01155 -0.01530 0.03801
Cu6 -0.00036 0.00033 -0.00035
Ag1 -0.00026 -0.00148 0.00125
Ag2 0.00014 0.00019 -0.00073
Ag3 -0.00025 0.00059 -0.00045
Ag4 0.00005 0.00148 -0.00095
Ag5 0.00107 -0.00033 -0.00208
Na1 -0.00038 -0.00012 -0.00086
I1 0.00063 -0.00053 0.00047
I2 0.00012 0.00189 0.00109
I3 -0.00065 -0.00127 0.00029
I4 -0.00045 -0.00047 -0.00080
I5 0.00437 -0.01176 -0.01684
I6 -0.00030 0.00038 0.00027
I7 -0.00065 -0.00059 0.00120
I8 -0.00018 0.01762 -0.00241
I9 0.00023 -0.00046 0.00051
I10 0.00084 0.00060 0.00078
I11 -0.00151 -0.00153 0.00117
I12 -0.00081 0.00015 -0.00139
I13 0.00192 -0.00064 0.00089
I14 0.01750 0.00773 -0.00575
I15 -0.00115 -0.00060 -0.00015
I16 0.00069 -0.00052 -0.00023
I17 0.00067 -0.00074 0.00082
I18 0.00023 0.00069 -0.00104
I19 -0.00136 -0.00002 0.00032
I20 0.00005 -0.00037 0.00011
I21 0.00129 -0.00147 0.00131
I22 -0.00040 0.00017 -0.00009
I23 -0.01265 0.00014 -0.00982
I24 -0.00066 -0.00063 0.00031

Cu6 moved by 0.01500 -0.00001 -0.00001
Zn1 0.00146 -0.00003 -0.00078
Zn2 0.00294 0.00096 0.00432
Zn3 -0.00049 -0.00117 0.00096
Zn4 -0.00008 0.00067 -0.00120
Zn5 -0.00064 0.00113 -0.00026
Zn6 -0.00174 0.00360 0.00247
Cu1 0.00005 0.00024 -0.00057
Cu2 0.00064 -0.00053 0.00031
Cu3 0.00024 0.00011 0.00099
Cu4 -0.00048 0.00067 -0.00025
Cu5 0.00077 0.00056 -0.00005
Cu6 -0.04175 0.00572 0.00252
Ag1 -0.00012 -0.00010 0.00046
Ag2 0.00136 0.00013 -0.00104
Ag3 -0.00053 0.00022 0.00024
Ag4 0.00060 0.00106 -0.00061
Ag5 0.00089 0.00073 -0.00101
Na1 -0.00051 0.00217 -0.00085
I1 0.00012 -0.00053 0.00136
I2 -0.00024 0.00194 0.00057
I3 -0.00072 -0.00093 0.00070
I4 -0.00041 -0.00064 -0.00067
I5 0.00050 -0.00039 0.00072
I6 0.00975 -0.00556 0.01191
I7 -0.00088 -0.00090 0.00102
I8 -0.00035 -0.00057 -0.00080
I9 0.00037 -0.00030 0.00039
I10 0.00061 0.00025 0.00066
I11 -0.00096 -0.00155 0.00038
I12 -0.00024 -0.00003 -0.00159
I13 0.00230 -0.00103 0.00013
I14 0.00001 0.00042 0.00003
I15 -0.00185 0.00012 -0.00085
I16 0.02776 0.00362 -0.01171
I17 0.00137 -0.00238 0.00105
I18 -0.00011 0.00118 -0.00020
I19 0.00326 -0.00554 -0.00882
I20 0.00001 -0.00018 -0.00066
I21 -0.00037 -0.00193 0.00109
I22 -0.00064 0.00009 -0.00079
I23 -0.00081 -0.00094 0.00049
I24 -0.00112 -0.00035 -0.00004

Cu6 moved by -0.01500 0.00001 0.00001
Zn1 0.00057 0.00031 0.00027
Zn2 -0.00369 0.00155 -0.00544
Zn3 -0.00020 0.00164 -0.00078
Zn4 0.00015 -0.00074 -0.00075
Zn5 -0.00105 0.00096 0.00044
Zn6 0.00090 -0.00123 -0.00180
Cu1 -0.00013 0.00076 0.00001
Cu2 0.00044 -0.00031 -0.00019
Cu3 -0.00037 0.00022 0.00031
Cu4 0.00117 0.00009 0.00088
Cu5 0.00048 0.00062 0.00001
Cu6 0.04343 -0.00467 -0.00411
Ag1 -0.00011 -0.00010 0.00057
Ag2 -0.00155 -0.00032 -0.00024
Ag3 -0.00014 0.00051 -0.00023
Ag4 0.00005 0.00128 -0.00044
Ag5 0.00045 0.00024 -0.00102
Na1 0.00022 -0.00179 0.00020
I1 0.00035 -0.00095 -0.00011
I2 0.00005 0.00174 -0.00007
I3 -0.00017 -0.00122 0.00019
I4 -0.00068 -0.00068 -0.00105
I5 0.00018 -0.00039 0.00097
I6 -0.00874 0.00618 -0.01170
I7 -0.00078 -0.00089 0.00062
I8 -0.00038 -0.00062 -0.00089
I9 0.00065 -0.00039 0.00050
I10 0.00123 0.00061 0.00019
I11 -0.00113 -0.00111 0.00109
I12 0.00058 0.00029 -0.00018
I13 0.00173 -0.00067 0.00073
I14 0.00000 -0.00010 -0.00034
I15 -0.00063 -0.00088 0.00040
I16 -0.02944 -0.00501 0.01158
I17 0.00033 0.00178 -0.00012
I18 0.00026 0.00117 -0.00048
I19 -0.00566 0.00451 0.00903
I20 0.00026 -0.00074 -0.00046
I21 0.00286 -0.00132 0.00144
I22 -0.00001 0.00056 0.00068
I23 -0.00103 -0.00094 0.00040
I24 -0.00047 0.00006 -0.00008

Cu6 moved by -0.00429 0.01437 -0.00001
Zn1 0.00071 0.00035 0.00042
Zn2 -0.00087 0.00117 -0.00093
Zn3 -0.00071 0.00384 -0.00085
Zn4 0.00507 0.00071 -0.00178
Zn5 -0.00092 0.00133 0.00018
Zn6 0.00082 -0.00042 -0.00072
Cu1 -0.00021 0.00064 -0.00046
Cu2 0.00035 -0.00043 0.00029
Cu3 -0.00010 0.00034 0.00039
Cu4 0.00164 0.00003 0.00153
Cu5 0.00053 0.00081 -0.00024
Cu6 0.01633 -0.04193 0.00339
Ag1 -0.00016 -0.00014 0.00039
Ag2 -0.00074 -0.00045 -0.00038
Ag3 -0.00099 0.00173 0.00183
Ag4 0.00039 0.00143 -0.00063
Ag5 0.00063 0.00072 -0.00091
Na1 0.00015 -0.00004 -0.00034
I1 0.00036 -0.00114 -0.00013
I2 0.00013 0.00150 -0.00027
I3 -0.00026 -0.00114 0.00050
I4 -0.00056 -0.00077 -0.00108
I5 0.00036 -0.00032 0.00094
I6 -0.00672 0.00479 -0.00861
I7 -0.00083 -0.00095 0.00086
I8 -0.00017 -0.00063 -0.00101
I9 0.00049 -0.00032 0.00049
I10 0.00099 0.00042 0.00040
I11 -0.00106 -0.00146 0.00031
I12 0.00030 0.00030 -0.00026
I13 0.00169 -0.00140 0.00070
I14 0.00040 -0.00049 -0.00015
I15 -0.00103 -0.00042 -0.00003
I16 -0.00384 -0.00190 0.00110
I17 -0.00232 0.02984 -0.01063
I18 -0.00031 0.00115 0.00010
I19 -0.00833 0.00788 0.01435
I20 0.00060 -0.00152 -0.00017
I21 0.00167 -0.00159 0.00119
I22 -0.00051 0.00043 -0.00022
I23 -0.00148 -0.00176 0.00072
I24 -0.00148 -0.00019 -0.00028

Cu6 moved by 0.00429 -0.01437 0.00001
Zn1 0.00132 -0.00008 -0.00092
Zn2 0.00010 0.00136 -0.00028
Zn3 0.00003 -0.00336 0.00099
Zn4 -0.00506 -0.00080 -0.00015
Zn5 -0.00076 0.00076 0.00000
Zn6 -0.00168 0.00278 0.00142
Cu1 0.00014 0.00037 -0.00008
Cu2 0.00073 -0.00041 -0.00017
Cu3 -0.00004 -0.00002 0.00091
Cu4 -0.00093 0.00073 -0.00089
Cu5 0.00072 0.00036 0.00021
Cu6 -0.01789 0.04001 -0.00182
Ag1 -0.00007 -0.00007 0.00064
Ag2 0.00056 0.00028 -0.00090
Ag3 0.00033 -0.00100 -0.00184
Ag4 0.00026 0.00092 -0.00042
Ag5 0.00071 0.00025 -0.00113
Na1 -0.00044 0.00039 -0.00030
I1 0.00012 -0.00033 0.00137
I2 -0.00031 0.00218 0.00077
I3 -0.00064 -0.00100 0.00038
I4 -0.00053 -0.00056 -0.00065
I5 0.00033 -0.00046 0.00075
I6 0.00752 -0.00395 0.00831
I7 -0.00083 -0.00084 0.00078
I8 -0.00057 -0.00056 -0.00069
I9 0.00053 -0.00037 0.00039
I10 0.00085 0.00044 0.00044
I11 -0.00102 -0.00120 0.00116
I12 0.00004 -0.00003 -0.00152
I13 0.00234 -0.00030 0.00016
I14 -0.00038 0.00078 -0.00017
I15 -0.00144 -0.00036 -0.00041
I16 0.00517 0.00097 -0.00206
I17 0.00408 -0.02763 0.01057
I18 0.00047 0.00119 -0.00079
I19 0.00630 -0.00937 -0.01490
I20 -0.00032 0.00061 -0.00096
I21 0.00086 -0.00165 0.00134
I22 -0.00015 0.00022 0.00013
I23 -0.00036 -0.00011 0.00016
I24 -0.00009 -0.00011 0.00017

Cu6 moved by -0.00399 -0.00541 0.01341
Zn1 0.00078 -0.00026 0.00015
Zn2 -0.00151 0.00169 -0.00389
Zn3 0.00032 0.00292 -0.00146
Zn4 -0.00327 -0.00077 -0.00031
Zn5 -0.00033 0.00064 0.00063
Zn6 -0.00163 0.00333 0.00299
Cu1 0.00026 0.00085 0.00017
Cu2 0.00036 -0.00064 0.00023
Cu3 -0.00034 -0.00001 0.00088
Cu4 0.00123 0.00027 0.00137
Cu5 0.00041 0.00073 0.00037
Cu6 0.01182 0.01668 -0.04293
Ag1 -0.00022 -0.00025 0.00079
Ag2 0.00129 0.00068 -0.00112
Ag3 0.00019 -0.00029 -0.00144
Ag4 0.00028 0.00126 -0.00053
Ag5 0.00050 0.00011 -0.00112
Na1 -0.00015 -0.00085 -0.00013
I1 0.00028 -0.00074 0.00013
I2 -0.00008 0.00197 0.00029
I3 -0.00087 -0.00096 -0.00002
I4 -0.00091 -0.00047 -0.00134
I5 0.00070 -0.00054 0.00022
I6 0.01291 -0.00618 0.01646
I7 -0.00085 -0.00056 0.00052
I8 -0.00029 -0.00050 -0.00106
I9 0.00053 -0.00021 0.00026
I10 0.00100 0.00051 0.00026
I11 -0.00088 -0.00172 0.00078
I12 0.00001 -0.00005 -0.00172
I13 0.00176 -0.00101 0.00058
I14 -0.00002 -0.00047 -0.00061
I15 -0.00104 -0.00055 -0.00006
I16 -0.01718 -0.00305 0.00673
I17 0.00277 -0.01854 0.00676
I18 0.00060 0.00127 -0.00080
I19 -0.00891 0.00763 0.01620
I20 0.00014 -0.00013 -0.00040
I21 0.00188 -0.00143 0.00157
I22 -0.00050 0.00044 0.00010
I23 -0.00058 -0.00040 0.00016
I24 -0.00048 -0.00040 0.00034

Cu6 moved by 0.00399 0.00541 -0.01341
Zn1 0.00125 0.00054 -0.00065
Zn2 0.00076 0.00084 0.00269
Zn3 -0.00101 -0.00244 0.00164
Zn4 0.00332 0.00069 -0.00164
Zn5 -0.00135 0.00145 -0.00045
Zn6 0.00079 -0.00101 -0.00231
Cu1 -0.00034 0.00015 -0.00072
Cu2 0.00072 -0.00020 -0.00011
Cu3 0.00021 0.00034 0.00041
Cu4 -0.00053 0.00049 -0.00073
Cu5 0.00083 0.00044 -0.00041
Cu6 -0.01295 -0.01679 0.04252
Ag1 0.00000 0.00005 0.00024
Ag2 -0.00149 -0.00086 -0.00016
Ag3 -0.00086 0.00102 0.00144
Ag4 0.00037 0.00108 -0.00052
Ag5 0.00085 0.00086 -0.00091
Na1 -0.00014 0.00121 -0.00051
I1 0.00019 -0.00074 0.00111
I2 -0.00011 0.00170 0.00022
I3 -0.00003 -0.00118 0.00091
I4 -0.00018 -0.00085 -0.00038
I5 -0.00002 -0.00024 0.00147
I6 -0.01132 0.00680 -0.01593
I7 -0.00081 -0.00122 0.00112
I8 -0.00044 -0.00069 -0.00063
I9 0.00049 -0.00048 0.00063
I10 0.00084 0.00034 0.00058
I11 -0.00121 -0.00093 0.00069
I12 0.00034 0.00031 -0.00004
I13 0.00226 -0.00069 0.00028
I14 0.00003 0.00078 0.00030
I15 -0.00143 -0.00022 -0.00039
I16 0.01749 0.00212 -0.00764
I17 -0.00118 0.01929 -0.00604
I18 -0.00045 0.00108 0.00012
I19 0.00684 -0.00925 -0.01647
I20 0.00014 -0.00079 -0.00072
I21 0.00064 -0.00181 0.00096
I22 -0.00015 0.00020 -0.00020
I23 -0.00126 -0.00149 0.00073
I24 -0.00110 0.00011 -0.00046

Ag1 moved by 0.01500 -0.00001 -0.00001
Zn1 0.00050 -0.00172 0.00072
Zn2 0.00015 0.00112 -0.00119
Zn3 -0.00011 0.00044 -0.00034
Zn4 -0.00160 0.00194 0.00119
Zn5 0.00244 0.00031 0.00401
Zn6 -0.00069 0.00183 0.00016
Cu1 0.00028 0.00059 -0.00048
Cu2 0.00082 -0.00036 0.00022
Cu3 0.00146 0.00044 0.00017
Cu4 0.00009 0.00271 -0.00030
Cu5 0.00049 0.00040 0.00004
Cu6 -0.00043 -0.00001 -0.00023
Ag1 -0.04577 0.00413 0.00116
Ag2 0.00016 -0.00018 -0.00025
Ag3 -0.00013 0.00033 -0.00002
Ag4 0.00040 0.00105 -0.00081
Ag5 0.00080 0.00033 -0.00063
Na1 -0.00075 0.00045 -0.00054
I1 0.00053 -0.00099 0.00053
I2 -0.00008 0.00229 0.00052
I3 -0.00101 -0.00061 -0.00012
I4 0.02862 0.00857 -0.01284
I5 -0.00126 -0.00184 0.00127
I6 0.00025 0.00037 -0.00013
I7 0.00315 -0.00883 -0.01117
I8 -0.00051 -0.00026 -0.00105
I9 -0.00086 -0.00054 0.00035
I10 0.00067 0.00027 -0.00055
I11 -0.00092 -0.00126 0.00071
I12 -0.00016 -0.00007 -0.00075
I13 0.00191 -0.00081 0.00065
I14 -0.00008 0.00021 0.00008
I15 -0.00176 -0.00015 0.00009
I16 0.00061 -0.00038 -0.00038
I17 0.00118 -0.00021 0.00023
I18 0.01465 -0.00487 0.01870
I19 -0.00129 -0.00082 0.00045
I20 0.00011 -0.00053 -0.00039
I21 0.00097 -0.00140 0.00113
I22 -0.00106 -0.00018 0.00037
I23 -0.00077 -0.00144 0.00009
I24 -0.00101 -0.00033 -0.00067

Ag1 moved by -0.01500 0.00001 0.00001
Zn1 0.00152 0.00199 -0.00121
Zn2 -0.00091 0.00140 0.00001
Zn3 -0.00058 0.00005 0.00051
Zn4 0.00165 -0.00203 -0.00313
Zn5 -0.00413 0.00177 -0.00380
Zn6 -0.00013 0.00053 0.00050
Cu1 -0.00035 0.00041 -0.00007
Cu2 0.00026 -0.00048 -0.00010
Cu3 -0.00159 -0.00011 0.00112
Cu4 0.00062 -0.00195 0.00094
Cu5 0.00075 0.00077 -0.00007
Cu6 -0.00042 0.00009 0.00006
Ag1 0.04729 -0.00299 -0.00158
Ag2 -0.00035 0.00000 -0.00103
Ag3 -0.00053 0.00039 0.00002
Ag4 0.00025 0.00129 -0.00024
Ag5 0.00055 0.00064 -0.00140
Na1 0.00046 -0.00009 -0.00011
I1 -0.00005 -0.00050 0.00071
I2 -0.00011 0.00139 -0.00002
I3 0.00011 -0.00153 0.00100
I4 -0.03192 -0.01069 0.01183
I5 0.00199 0.00081 0.00048
I6 0.00045 0.00044 -0.00039
I7 -0.00487 0.00692 0.01257
I8 -0.00023 -0.00094 -0.00064
I9 0.00187 -0.00016 0.00053
I10 0.00117 0.00058 0.00138
I11 -0.00117 -0.00140 0.00076
I12 0.00051 0.00034 -0.00101
I13 0.00212 -0.00089 0.00022
I14 0.00010 0.00010 -0.00040
I15 -0.00071 -0.00062 -0.00053
I16 0.00055 -0.00048 -0.00058
I17 0.00048 -0.00019 0.00067
I18 -0.01402 0.00702 -0.01849
I19 -0.00109 -0.00011 -0.00004
I20 0.00016 -0.00038 -0.00073
I21 0.00154 -0.00185 0.00140
I22 0.00041 0.00083 -0.00046
I23 -0.00107 -0.00044 0.00080
I24 -0.00058 0.00004 0.00055

Ag1 moved by -0.00429 0.01437 -0.00001
Zn1 0.00082 0.00421 -0.00125
Zn2 -0.00060 0.00155 -0.00070
Zn3 -0.00045 0.00064 0.00077
Zn4 0.00105 -0.00134 -0.00166
Zn5 -0.00124 0.00072 0.00042
Zn6 0.00445 0.00189 -0.00084
Cu1 0.00000 0.00086 -0.00048
Cu2 0.00050 -0.00014 0.00015
Cu3 -0.00068 -0.00018 0.00094
Cu4 0.00055 0.00024 0.00032
Cu5 0.00003 0.00198 0.00179
Cu6 -0.00042 0.00002 -0.00022
Ag1 0.01619 -0.04429 0.00460
Ag2 -0.00005 0.00007 -0.00089
Ag3 -0.00053 0.00059 -0.00025
Ag4 0.00021 0.00114 -0.00073
Ag5 0.00039 0.00057 -0.00077
Na1 0.00073 -0.00037 0.00052
I1 -0.00004 -0.00138 0.00079
I2 0.00030 0.00097 0.00027
I3 -0.00027 -0.00102 0.00058
I4 0.00062 -0.00269 -0.00132
I5 -0.00282 0.03267 -0.01125
I6 -0.00013 0.00050 0.00032
I7 -0.01049 0.00959 0.01934
I8 0.00012 -0.00179 -0.00055
I9 0.00075 -0.00028 0.00026
I10 0.00064 0.00040 0.00029
I11 -0.00158 -0.00226 0.00104
I12 -0.00052 0.00005 -0.00105
I13 0.00216 -0.00101 0.00009
I14 0.00014 -0.00036 -0.00061
I15 -0.00100 -0.00043 0.00004
I16 0.00069 -0.00051 -0.00045
I17 0.00069 -0.00008 0.00067
I18 -0.00901 0.00248 -0.01099
I19 -0.00116 -0.00054 0.00025
I20 0.00041 -0.00047 -0.00088
I21 0.00127 -0.00160 0.00130
I22 -0.00006 0.00049 -0.00011
I23 -0.00091 -0.00087 -0.00005
I24 -0.00075 0.00000 0.00032

Ag1 moved by 0.00429 -0.01437 0.00001
Zn1 0.00122 -0.00394 0.00073
Zn2 -0.00015 0.00098 -0.00048
Zn3 -0.00025 -0.00016 -0.00060
Zn4 -0.00101 0.00125 -0.00027
Zn5 -0.00044 0.00137 -0.00026
Zn6 -0.00531 0.00046 0.00152
Cu1 -0.00007 0.00014 -0.00007
Cu2 0.00058 -0.00071 -0.00003
Cu3 0.00055 0.00051 0.00035
Cu4 0.00016 0.00051 0.00033
Cu5 0.00122 -0.00081 -0.00184
Cu6 -0.00042 0.00006 0.00005
Ag1 -0.01717 0.04216 -0.00191
Ag2 -0.00014 -0.00025 -0.00039
Ag3 -0.00014 0.00013 0.00026
Ag4 0.00044 0.00121 -0.00032
Ag5 0.00095 0.00040 -0.00126
Na1 -0.00102 0.00074 -0.00117
I1 0.00052 -0.00011 0.00045
I2 -0.00049 0.00270 0.00022
I3 -0.00062 -0.00112 0.00031
I4 -0.00146 0.00142 -0.00043
I5 0.00357 -0.03118 0.01208
I6 0.00083 0.00032 -0.00084
I7 0.00922 -0.01188 -0.01861
I8 -0.00086 0.00061 -0.00115
I9 0.00027 -0.00040 0.00063
I10 0.00120 0.00046 0.00056
I11 -0.00051 -0.00039 0.00042
I12 0.00088 0.00021 -0.00071
I13 0.00186 -0.00068 0.00077
I14 -0.00012 0.00067 0.00030
I15 -0.00148 -0.00034 -0.00049
I16 0.00047 -0.00035 -0.00051
I17 0.00097 -0.00032 0.00023
I18 0.00920 -0.00003 0.01046
I19 -0.00123 -0.00040 0.00017
I20 -0.00014 -0.00044 -0.00024
I21 0.00124 -0.00165 0.00123
I22 -0.00058 0.00016 0.00002
I23 -0.00093 -0.00101 0.00094
I24 -0.00084 -0.00029 -0.00046

Ag1 moved by -0.00399 -0.00541 0.01341
Zn1 0.00195 0.00292 -0.00192
Zn2 0.00002 0.00087 0.00003
Zn3 -0.00031 -0.00041 0.00031
Zn4 -0.00096 0.00191 0.00133
Zn5 -0.00221 0.00192 -0.00282
Zn6 -0.00360 0.00042 0.00109
Cu1 -0.00007 0.00045 -0.00017
Cu2 0.00028 -0.00073 -0.00010
Cu3 0.00110 0.00072 -0.00006
Cu4 0.00042 -0.00102 0.00062
Cu5 0.00109 -0.00006 -0.00148
Cu6 -0.00047 -0.00006 0.00023
Ag1 0.01222 0.01807 -0.03702
Ag2 -0.00042 -0.00026 -0.00041
Ag3 -0.00065 0.00051 0.00048
Ag4 0.00063 0.00148 0.00010
Ag5 0.00043 0.00024 -0.00098
Na1 0.00057 0.00006 0.00057
I1 -0.00016 -0.00085 0.00083
I2 -0.00014 0.00108 -0.00043
I3 -0.00025 -0.00130 0.00068
I4 -0.02102 -0.00631 0.00596
I5 0.00304 -0.02173 0.00688
I6 0.00092 0.00051 -0.00080
I7 -0.00862 0.00925 0.01440
I8 -0.00030 -0.00025 -0.00044
I9 0.00099 -0.00026 0.00065
I10 0.00080 0.00057 0.00086
I11 -0.00069 -0.00078 0.00051
I12 0.00049 0.00002 -0.00057
I13 0.00203 -0.00082 0.00021
I14 0.00000 0.00042 -0.00001
I15 -0.00185 -0.00037 -0.00080
I16 0.00035 -0.00026 -0.00104
I17 0.00123 -0.00037 -0.00012
I18 0.01459 -0.00288 0.01343
I19 -0.00121 0.00003 -0.00004
I20 0.00024 -0.00032 -0.00084
I21 0.00132 -0.00137 0.00105
I22 -0.00005 0.00062 -0.00024
I23 -0.00079 -0.00140 0.00074
I24 -0.00093 -0.00024 -0.00068

Ag1 moved by 0.00399 0.00541 -0.01341
Zn1 0.00007 -0.00265 0.00142
Zn2 -0.00078 0.00165 -0.00121
Zn3 -0.00038 0.00089 -0.00014
Zn4 0.00101 -0.00199 -0.00325
Zn5 0.00054 0.00017 0.00299
Zn6 0.00276 0.00193 -0.00043
Cu1 -0.00001 0.00055 -0.00038
Cu2 0.00081 -0.00011 0.00022
Cu3 -0.00123 -0.00039 0.00135
Cu4 0.00028 0.00178 0.00002
Cu5 0.00016 0.00123 0.00145
Cu6 -0.00037 0.00015 -0.00040
Ag1 -0.01237 -0.01851 0.03799
Ag2 0.00023 0.00008 -0.00087
Ag3 -0.00001 0.00022 -0.00048
Ag4 0.00002 0.00086 -0.00115
Ag5 0.00091 0.00073 -0.00105
Na1 -0.00086 0.00030 -0.00123
I1 0.00063 -0.00064 0.00041
I2 -0.00004 0.00261 0.00093
I3 -0.00064 -0.00084 0.00020
I4 0.01910 0.00481 -0.00766
I5 -0.00244 0.02192 -0.00528
I6 -0.00022 0.00030 0.00029
I7 0.00718 -0.01155 -0.01309
I8 -0.00044 -0.00094 -0.00125
I9 0.00003 -0.00042 0.00023
I10 0.00104 0.00029 -0.00002
I11 -0.00140 -0.00188 0.00096
I12 -0.00014 0.00024 -0.00119
I13 0.00199 -0.00088 0.00066
I14 0.00002 -0.00011 -0.00030
I15 -0.00063 -0.00040 0.00036
I16 0.00081 -0.00060 0.00007
I17 0.00042 -0.00004 0.00102
I18 -0.01382 0.00517 -0.01368
I19 -0.00117 -0.00096 0.00045
I20 0.00003 -0.00059 -0.00029
I21 0.00120 -0.00187 0.00148
I22 -0.00060 0.00003 0.00015
I23 -0.00105 -0.00049 0.00015
I24 -0.00066 -0.00005 0.00056

Ag2 moved by 0.01500 -0.00001 -0.00001
Zn1 0.00097 0.00082 -0.00045
Zn2 0.00152 0.00142 -0.00073
Zn3 -0.00056 0.00068 0.00039
Zn4 -0.00022 -0.00063 -0.00072
Zn5 -0.00153 -0.00229 0.00069
Zn6 0.00080 -0.00158 -0.00404
Cu1 -0.00072 0.00142 0.00095
Cu2 0.00072 -0.00054 -0.00024
Cu3 -0.00010 0.00023 0.00058
Cu4 0.00052 0.00016 0.00059
Cu5 0.00074 0.00039 -0.00033
Cu6 0.00104 -0.00020 0.00181
Ag1 0.00014 0.00002 0.00028
Ag2 -0.03870 0.00301 -0.00295
Ag3 -0.00003 0.00035 -0.00008
Ag4 0.00011 0.00125 -0.00051
Ag5 0.00044 -0.00035 -0.00085
Na1 0.00037 0.00032 -0.00034
I1 0.00016 -0.00102 0.00031
I2 -0.00017 0.00168 0.00034
I3 0.01311 -0.00296 0.01733
I4 -0.00096 -0.00004 -0.00135
I5 -0.00052 -0.00019 0.00184
I6 0.02516 0.01152 -0.00545
I7 -0.00080 -0.00140 0.00104
I8 -0.00020 -0.00063 -0.00060
I9 0.00077 0.00003 0.00033
I10 0.00084 0.00096 0.00043
I11 -0.00143 -0.00062 0.00119
I12 0.00068 0.00015 -0.00032
I13 0.00210 -0.00083 0.00044
I14 -0.00005 -0.00019 -0.00071
I15 -0.00139 -0.00061 -0.00007
I16 -0.00071 -0.00043 -0.00113
I17 0.00070 0.00016 0.00005
I18 0.00019 0.00118 -0.00034
I19 -0.00155 -0.00056 -0.00019
I20 0.00018 -0.00053 -0.00072
I21 0.00192 -0.00650 -0.00810
I22 -0.00051 0.00041 0.00011
I23 -0.00089 -0.00062 0.00048
I24 -0.00213 -0.00345 0.00105

Ag2 moved by -0.01500 0.00001 0.00001
Zn1 0.00106 -0.00054 -0.00005
Zn2 -0.00227 0.00110 -0.00046
Zn3 -0.00013 -0.00020 -0.00022
Zn4 0.00027 0.00054 -0.00122
Zn5 -0.00014 0.00437 -0.00052
Zn6 -0.00165 0.00391 0.00470
Cu1 0.00064 -0.00042 -0.00149
Cu2 0.00037 -0.00030 0.00036
Cu3 -0.00003 0.00010 0.00071
Cu4 0.00019 0.00059 0.00005
Cu5 0.00050 0.00078 0.00029
Cu6 -0.00188 0.00028 -0.00198
Ag1 -0.00037 -0.00023 0.00075
Ag2 0.04005 -0.00208 0.00039
Ag3 -0.00064 0.00038 0.00008
Ag4 0.00054 0.00109 -0.00054
Ag5 0.00091 0.00132 -0.00118
Na1 -0.00066 0.00005 -0.00031
I1 0.00032 -0.00046 0.00093
I2 0.00000 0.00200 0.00016
I3 -0.01355 0.00065 -0.01561
I4 -0.00013 -0.00128 -0.00037
I5 0.00119 -0.00059 -0.00015
I6 -0.02644 -0.01146 0.00548
I7 -0.00085 -0.00038 0.00060
I8 -0.00054 -0.00057 -0.00109
I9 0.00025 -0.00072 0.00056
I10 0.00100 -0.00010 0.00041
I11 -0.00066 -0.00204 0.00028
I12 -0.00032 0.00011 -0.00144
I13 0.00192 -0.00087 0.00043
I14 0.00006 0.00050 0.00039
I15 -0.00108 -0.00016 -0.00037
I16 0.00186 -0.00043 0.00016
I17 0.00096 -0.00057 0.00085
I18 -0.00004 0.00117 -0.00034
I19 -0.00084 -0.00037 0.00060
I20 0.00009 -0.00038 -0.00040
I21 0.00051 0.00325 0.01053
I22 -0.00014 0.00024 -0.00020
I23 -0.00095 -0.00126 0.00041
I24 0.00064 0.00297 -0.00115

Ag2 moved by -0.00429 0.01437 -0.00001
Zn1 0.00119 0.00013 0.00020
Zn2 -0.00340 -0.00013 0.00000
Zn3 0.00044 0.00026 -0.00002
Zn4 -0.00292 0.00014 -0.00570
Zn5 -0.00122 0.00288 -0.00018
Zn6 -0.00091 0.00061 0.00036
Cu1 0.00036 -0.00010 -0.00093
Cu2 0.00048 -0.00016 0.00038
Cu3 0.00003 0.00019 0.00049
Cu4 0.00016 0.00043 0.00047
Cu5 0.00034 0.00062 -0.00032
Cu6 -0.00062 -0.00019 0.00014
Ag1 -0.00027 0.00000 0.00042
Ag2 0.01340 -0.03761 0.00032
Ag3 -0.00040 0.00066 0.00001
Ag4 0.00276 0.00163 -0.00116
Ag5 0.00061 0.00205 -0.00131
Na1 -0.00026 0.00062 -0.00027
I1 0.00033 -0.00084 0.00052
I2 -0.00054 0.00158 -0.00013
I3 -0.00824 -0.00077 -0.00892
I4 -0.00044 -0.00085 -0.00078
I5 0.00037 -0.00024 0.00098
I6 0.00107 -0.00100 0.00018
I7 -0.00085 -0.00082 0.00085
I8 -0.00051 -0.00067 -0.00106
I9 0.00041 -0.00066 0.00060
I10 0.00136 -0.00034 0.00014
I11 -0.00098 -0.00146 0.00043
I12 0.00003 0.00025 -0.00076
I13 0.00128 -0.00123 0.00065
I14 -0.00007 0.00041 0.00033
I15 -0.00127 0.00026 -0.00009
I16 0.00110 -0.00033 -0.00058
I17 0.00171 -0.00012 0.00065
I18 0.00015 0.00126 0.00054
I19 -0.00131 -0.00062 0.00008
I20 -0.00005 -0.00076 -0.00050
I21 -0.00155 0.00584 0.01673
I22 0.00029 0.00018 -0.00055
I23 -0.00035 -0.00194 0.00135
I24 -0.00171 0.03084 -0.00360

Ag2 moved by 0.00429 -0.01437 0.00001
Zn1 0.00084 0.00014 -0.00071
Zn2 0.00265 0.00266 -0.00117
Zn3 -0.00114 0.00023 0.00019
Zn4 0.00297 -0.00022 0.00378
Zn5 -0.00045 -0.00080 0.00036
Zn6 0.00008 0.00174 0.00032
Cu1 -0.00044 0.00111 0.00038
Cu2 0.00061 -0.00068 -0.00026
Cu3 -0.00016 0.00013 0.00081
Cu4 0.00055 0.00032 0.00017
Cu5 0.00091 0.00056 0.00028
Cu6 -0.00022 0.00027 -0.00032
Ag1 0.00005 -0.00020 0.00060
Ag2 -0.01394 0.03529 -0.00051
Ag3 -0.00027 0.00007 -0.00001
Ag4 -0.00212 0.00071 0.00011
Ag5 0.00074 -0.00108 -0.00073
Na1 -0.00003 -0.00025 -0.00038
I1 0.00015 -0.00064 0.00072
I2 0.00036 0.00210 0.00063
I3 0.00740 -0.00131 0.00996
I4 -0.00065 -0.00048 -0.00094
I5 0.00031 -0.00054 0.00071
I6 -0.00018 0.00182 -0.00073
I7 -0.00081 -0.00097 0.00079
I8 -0.00023 -0.00052 -0.00064
I9 0.00061 -0.00003 0.00028
I10 0.00048 0.00120 0.00070
I11 -0.00111 -0.00120 0.00103
I12 0.00032 0.00001 -0.00100
I13 0.00275 -0.00046 0.00021
I14 0.00009 -0.00011 -0.00065
I15 -0.00120 -0.00104 -0.00036
I16 0.00007 -0.00053 -0.00038
I17 -0.00005 -0.00028 0.00025
I18 0.00000 0.00108 -0.00122
I19 -0.00107 -0.00031 0.00033
I20 0.00032 -0.00015 -0.00063
I21 0.00421 -0.00927 -0.01484
I22 -0.00094 0.00047 0.00046
I23 -0.00149 0.00006 -0.00047
I24 0.00006 -0.02887 0.00288

Ag2 moved by -0.00399 -0.00541 0.01341
Zn1 0.00148 -0.00024 -0.00016
Zn2 -0.00384 0.00029 -0.00018
Zn3 -0.00083 0.00040 0.00044
Zn4 0.00180 -0.00015 0.00130
Zn5 -0.00078 -0.00240 0.00054
Zn6 -0.00103 0.00297 0.00243
Cu1 -0.00044 0.00136 0.00080
Cu2 0.00051 -0.00071 0.00036
Cu3 -0.00018 -0.00006 0.00108
Cu4 0.00007 0.00010 0.00052
Cu5 0.00088 0.00086 0.00045
Cu6 -0.00125 0.00035 -0.00142
Ag1 0.00020 -0.00031 0.00091
Ag2 0.00786 0.01269 -0.03546
Ag3 -0.00039 0.00034 -0.00010
Ag4 -0.00101 0.00081 -0.00030
Ag5 0.00095 0.00203 -0.00165
Na1 -0.00039 -0.00013 -0.00058
I1 0.00021 -0.00080 0.00047
I2 0.00000 0.00196 0.00042
I3 0.01339 -0.00232 0.01319
I4 -0.00069 -0.00013 -0.00122
I5 0.00049 -0.00058 0.00037
I6 -0.01560 -0.00537 0.00176
I7 -0.00090 -0.00066 0.00065
I8 -0.00061 -0.00043 -0.00110
I9 0.00069 0.00021 0.00009
I10 0.00064 0.00101 0.00139
I11 -0.00087 -0.00184 0.00062
I12 0.00029 0.00004 -0.00151
I13 0.00239 -0.00070 0.00026
I14 0.00015 -0.00016 -0.00061
I15 -0.00082 -0.00011 -0.00065
I16 0.00182 -0.00048 0.00030
I17 0.00030 -0.00045 0.00059
I18 -0.00011 0.00108 -0.00120
I19 -0.00102 -0.00032 0.00024
I20 -0.00006 -0.00067 -0.00064
I21 -0.00325 0.00987 0.01795
I22 0.00035 0.00028 -0.00066
I23 -0.00120 -0.00115 -0.00005
I24 0.00082 -0.01647 0.00035

Ag2 moved by 0.00399 0.00541 -0.01341
Zn1 0.00055 0.00052 -0.00035
Zn2 0.00308 0.00222 -0.00101
Zn3 0.00014 0.00009 -0.00028
Zn4 -0.00175 0.00007 -0.00324
Zn5 -0.00090 0.00449 -0.00036
Zn6 0.00019 -0.00063 -0.00176
Cu1 0.00037 -0.00035 -0.00134
Cu2 0.00057 -0.00013 -0.00023
Cu3 0.00005 0.00039 0.00021
Cu4 0.00064 0.00066 0.00013
Cu5 0.00036 0.00032 -0.00048
Cu6 0.00041 -0.00027 0.00124
Ag1 -0.00042 0.00011 0.00011
Ag2 -0.00823 -0.01263 0.03437
Ag3 -0.00028 0.00039 0.00010
Ag4 0.00165 0.00153 -0.00076
Ag5 0.00039 -0.00106 -0.00039
Na1 0.00010 0.00049 -0.00007
I1 0.00027 -0.00068 0.00077
I2 -0.00017 0.00171 0.00008
I3 -0.01366 0.00011 -0.01185
I4 -0.00039 -0.00120 -0.00050
I5 0.00019 -0.00020 0.00133
I6 0.01568 0.00606 -0.00231
I7 -0.00076 -0.00113 0.00099
I8 -0.00013 -0.00076 -0.00060
I9 0.00033 -0.00089 0.00079
I10 0.00120 -0.00015 -0.00055
I11 -0.00123 -0.00082 0.00085
I12 0.00006 0.00022 -0.00025
I13 0.00163 -0.00100 0.00061
I14 -0.00013 0.00047 0.00030
I15 -0.00165 -0.00066 0.00020
I16 -0.00065 -0.00038 -0.00126
I17 0.00136 0.00005 0.00030
I18 0.00026 0.00126 0.00052
I19 -0.00137 -0.00061 0.00017
I20 0.00033 -0.00024 -0.00049
I21 0.00606 -0.01376 -0.01608
I22 -0.00099 0.00037 0.00056
I23 -0.00064 -0.00074 0.00093
I24 -0.00253 0.01678 -0.00042

Ag3 moved by 0.01500 -0.00001 -0.00001
Zn1 0.00222 -0.00277 -0.00444
Zn2 -0.00058 0.00170 -0.00024
Zn3 -0.00046 -0.00037 0.00028
Zn4 0.00175 0.00003 -0.00131
Zn5 -0.00092 0.00183 -0.00004
Zn6 -0.00097 -0.00230 0.00084
Cu1 0.00018 0.00061 -0.00046
Cu2 -0.00016 0.00059 0.00128
Cu3 0.00003 -0.00002 0.00086
Cu4 0.00050 0.00018 0.00003
Cu5 0.00058 0.00064 -0.00010
Cu6 -0.00062 -0.00071 0.00015
Ag1 0.00008 -0.00024 0.00016
Ag2 0.00021 -0.00006 -0.00060
Ag3 -0.03505 0.00111 0.00083
Ag4 0.00183 0.00094 0.00140
Ag5 0.00038 0.00055 -0.00101
Na1 0.00009 0.00003 -0.00030
I1 -0.00070 -0.00054 0.00160
I2 0.02198 0.01353 -0.00716
I3 -0.00043 -0.00156 0.00057
I4 -0.00039 -0.00075 -0.00063
I5 0.00071 0.00003 0.00069
I6 0.00023 0.00093 -0.00021
I7 -0.00117 -0.00001 0.00130
I8 0.00007 -0.00056 -0.00025
I9 0.00042 -0.00065 0.00016
I10 0.00089 0.00024 0.00048
I11 0.01064 -0.00205 0.01596
I12 -0.00020 0.00069 -0.00132
I13 0.00196 -0.00050 0.00005
I14 0.00008 0.00019 -0.00020
I15 -0.00149 -0.00049 -0.00061
I16 0.00063 -0.00048 -0.00072
I17 0.00175 -0.00512 -0.00819
I18 -0.00003 0.00123 -0.00016
I19 -0.00115 -0.00011 0.00021
I20 -0.00103 -0.00272 0.00044
I21 0.00139 -0.00157 0.00126
I22 -0.00043 -0.00005 -0.00070
I23 -0.00104 -0.00119 0.00062
I24 -0.00174 -0.00020 -0.00048

Ag3 moved by -0.01500 0.00001 0.00001
Zn1 -0.00020 0.00304 0.00393
Zn2 -0.00017 0.00082 -0.00094
Zn3 -0.00023 0.00086 -0.00012
Zn4 -0.00169 -0.00012 -0.00063
Zn5 -0.00076 0.00026 0.00022
Zn6 0.00013 0.00464 -0.00017
Cu1 -0.00025 0.00040 -0.00009
Cu2 0.00124 -0.00143 -0.00116
Cu3 -0.00017 0.00035 0.00043
Cu4 0.00021 0.00058 0.00061
Cu5 0.00067 0.00053 0.00007
Cu6 -0.00023 0.00079 -0.00031
Ag1 -0.00031 0.00004 0.00087
Ag2 -0.00040 -0.00012 -0.00068
Ag3 0.03569 0.00066 -0.00225
Ag4 -0.00118 0.00140 -0.00245
Ag5 0.00096 0.00042 -0.00102
Na1 -0.00038 0.00033 -0.00035
I1 0.00118 -0.00094 -0.00036
I2 -0.02385 -0.01059 0.00840
I3 -0.00046 -0.00059 0.00032
I4 -0.00070 -0.00058 -0.00109
I5 -0.00003 -0.00081 0.00100
I6 0.00048 -0.00011 -0.00030
I7 -0.00049 -0.00176 0.00034
I8 -0.00081 -0.00063 -0.00143
I9 0.00060 -0.00004 0.00072
I10 0.00096 0.00062 0.00036
I11 -0.01233 -0.00072 -0.01373
I12 0.00055 -0.00042 -0.00044
I13 0.00207 -0.00119 0.00081
I14 -0.00006 0.00012 -0.00011
I15 -0.00098 -0.00029 0.00016
I16 0.00053 -0.00038 -0.00024
I17 -0.00018 0.00471 0.00900
I18 0.00019 0.00111 -0.00052
I19 -0.00123 -0.00082 0.00020
I20 0.00137 0.00162 -0.00153
I21 0.00112 -0.00168 0.00127
I22 -0.00022 0.00070 0.00060
I23 -0.00080 -0.00070 0.00027
I24 0.00016 -0.00009 0.00035

Ag3 moved by -0.00429 0.01437 -0.00001
Zn1 0.00060 -0.00054 -0.00038
Zn2 0.00045 0.00125 -0.00065
Zn3 -0.00334 0.00068 -0.00465
Zn4 -0.00307 -0.00144 -0.00048
Zn5 -0.00066 0.00103 0.00057
Zn6 -0.00082 0.00273 0.00002
Cu1 -0.00019 0.00060 -0.00037
Cu2 0.00092 -0.00098 -0.00048
Cu3 -0.00023 0.00020 0.00083
Cu4 0.00011 0.00038 0.00005
Cu5 0.00073 0.00062 -0.00019
Cu6 -0.00050 0.00157 -0.00037
Ag1 -0.00020 0.00016 0.00085
Ag2 -0.00020 0.00019 -0.00057
Ag3 0.00981 -0.03663 0.00088
Ag4 0.00016 0.00086 -0.00035
Ag5 0.00311 0.00092 -0.00154
Na1 -0.00030 0.00044 -0.00029
I1 0.00019 -0.00059 0.00076
I2 0.00235 0.00131 0.00032
I3 -0.00041 -0.00098 0.00052
I4 -0.00070 -0.00072 -0.00110
I5 0.00019 -0.00065 0.00100
I6 0.00064 -0.00016 -0.00043
I7 -0.00070 -0.00094 0.00048
I8 -0.00046 -0.00048 -0.00083
I9 0.00060 -0.00044 0.00031
I10 0.00049 0.00021 -0.00003
I11 -0.00737 -0.00170 -0.00692
I12 0.00028 0.00001 -0.00081
I13 0.00281 -0.00076 0.00069
I14 0.00012 0.00019 0.00065
I15 -0.00135 -0.00049 -0.00034
I16 0.00037 -0.00067 -0.00047
I17 -0.00189 0.00772 0.01539
I18 0.00064 0.00110 -0.00082
I19 -0.00062 -0.00165 0.00117
I20 -0.00056 0.02946 -0.00485
I21 0.00056 -0.00200 0.00143
I22 -0.00038 0.00056 0.00042
I23 -0.00099 -0.00028 0.00061
I24 -0.00019 -0.00011 -0.00004

Ag3 moved by 0.00429 -0.01437 0.00001
Zn1 0.00143 0.00083 -0.00011
Zn2 -0.00121 0.00128 -0.00052
Zn3 0.00266 -0.00019 0.00483
Zn4 0.00312 0.00134 -0.00145
Zn5 -0.00101 0.00106 -0.00039
Zn6 -0.00001 -0.00039 0.00066
Cu1 0.00012 0.00040 -0.00018
Cu2 0.00016 0.00014 0.00060
Cu3 0.00010 0.00012 0.00046
Cu4 0.00060 0.00038 0.00060
Cu5 0.00052 0.00055 0.00015
Cu6 -0.00033 -0.00150 0.00019
Ag1 -0.00003 -0.00037 0.00018
Ag2 0.00001 -0.00037 -0.00071
Ag3 -0.01079 0.03533 0.00042
Ag4 0.00048 0.00148 -0.00071
Ag5 -0.00177 0.00005 -0.00049
Na1 0.00001 -0.00008 -0.00036
I1 0.00030 -0.00089 0.00047
I2 -0.00235 0.00240 0.00012
I3 -0.00048 -0.00117 0.00037
I4 -0.00039 -0.00061 -0.00062
I5 0.00049 -0.00013 0.00069
I6 0.00006 0.00097 -0.00008
I7 -0.00096 -0.00084 0.00116
I8 -0.00028 -0.00071 -0.00086
I9 0.00042 -0.00025 0.00057
I10 0.00135 0.00065 0.00087
I11 0.00526 -0.00089 0.00845
I12 0.00007 0.00025 -0.00096
I13 0.00121 -0.00094 0.00018
I14 -0.00010 0.00012 -0.00097
I15 -0.00112 -0.00028 -0.00011
I16 0.00079 -0.00020 -0.00050
I17 0.00372 -0.00837 -0.01517
I18 -0.00049 0.00124 0.00014
I19 -0.00177 0.00072 -0.00076
I20 0.00078 -0.02819 0.00308
I21 0.00196 -0.00124 0.00110
I22 -0.00027 0.00009 -0.00051
I23 -0.00085 -0.00161 0.00028
I24 -0.00139 -0.00018 -0.00009

Ag3 moved by -0.00399 -0.00541 0.01341
Zn1 0.00029 0.00218 0.00217
Zn2 -0.00085 0.00149 -0.00020
Zn3 0.00144 0.00022 0.00255
Zn4 -0.00330 -0.00084 -0.00066
Zn5 -0.00038 0.00060 0.00019
Zn6 -0.00015 -0.00209 0.00058
Cu1 0.00024 0.00032 0.00008
Cu2 0.00018 0.00037 0.00105
Cu3 -0.00031 -0.00011 0.00089
Cu4 0.00061 0.00070 0.00082
Cu5 0.00051 0.00036 0.00043
Cu6 -0.00010 0.00152 -0.00072
Ag1 -0.00017 -0.00039 0.00090
Ag2 -0.00024 -0.00022 -0.00081
Ag3 0.01042 0.01451 -0.03809
Ag4 -0.00068 0.00150 -0.00199
Ag5 -0.00074 0.00013 -0.00084
Na1 -0.00015 0.00022 -0.00051
I1 0.00058 -0.00095 0.00004
I2 -0.01921 -0.00617 0.00493
I3 -0.00054 -0.00088 0.00030
I4 -0.00077 -0.00046 -0.00110
I5 0.00056 0.00019 0.00048
I6 0.00019 0.00081 0.00055
I7 -0.00069 -0.00156 0.00075
I8 -0.00029 -0.00067 -0.00161
I9 0.00048 -0.00039 0.00029
I10 0.00104 0.00051 0.00064
I11 0.01301 -0.00175 0.01414
I12 0.00005 0.00060 -0.00120
I13 0.00141 -0.00114 0.00055
I14 -0.00016 0.00003 -0.00101
I15 -0.00107 -0.00023 -0.00013
I16 0.00035 -0.00070 -0.00051
I17 -0.00348 0.01158 0.01676
I18 0.00064 0.00117 -0.00094
I19 -0.00152 -0.00075 -0.00028
I20 0.00172 -0.01739 0.00039
I21 0.00160 -0.00147 0.00112
I22 -0.00018 0.00000 -0.00050
I23 -0.00049 -0.00067 -0.00002
I24 0.00015 -0.00015 0.00056

Ag3 moved by 0.00399 0.00541 -0.01341
Zn1 0.00173 -0.00191 -0.00267
Zn2 0.00009 0.00103 -0.00097
Zn3 -0.00213 0.00028 -0.00239
Zn4 0.00334 0.00074 -0.00129
Zn5 -0.00129 0.00149 -0.00001
Zn6 -0.00068 0.00443 0.00010
Cu1 -0.00032 0.00068 -0.00063
Cu2 0.00091 -0.00122 -0.00093
Cu3 0.00017 0.00044 0.00040
Cu4 0.00010 0.00006 -0.00017
Cu5 0.00073 0.00081 -0.00047
Cu6 -0.00074 -0.00144 0.00055
Ag1 -0.00005 0.00019 0.00013
Ag2 0.00005 0.00004 -0.00047
Ag3 -0.01094 -0.01354 0.03810
Ag4 0.00132 0.00084 0.00094
Ag5 0.00209 0.00084 -0.00119
Na1 -0.00014 0.00015 -0.00014
I1 -0.00011 -0.00053 0.00120
I2 0.01810 0.00961 -0.00433
I3 -0.00035 -0.00127 0.00059
I4 -0.00032 -0.00086 -0.00062
I5 0.00012 -0.00097 0.00121
I6 0.00051 0.00000 -0.00106
I7 -0.00098 -0.00022 0.00089
I8 -0.00045 -0.00052 -0.00009
I9 0.00054 -0.00030 0.00060
I10 0.00080 0.00034 0.00020
I11 -0.01448 -0.00093 -0.01222
I12 0.00030 -0.00034 -0.00056
I13 0.00262 -0.00055 0.00032
I14 0.00018 0.00027 0.00069
I15 -0.00140 -0.00054 -0.00031
I16 0.00081 -0.00016 -0.00045
I17 0.00541 -0.01262 -0.01646
I18 -0.00049 0.00118 0.00026
I19 -0.00087 -0.00017 0.00070
I20 -0.00157 0.01715 -0.00148
I21 0.00091 -0.00177 0.00141
I22 -0.00047 0.00065 0.00041
I23 -0.00135 -0.00121 0.00091
I24 -0.00173 -0.00014 -0.00069

Ag4 moved by 0.01500 -0.00001 -0.00001
Zn1 -0.00031 0.00233 0.00194
Zn2 -0.00077 -0.00020 0.00018
Zn3 -0.00041 0.00093 -0.00021
Zn4 0.00312 -0.00031 0.00353
Zn5 -0.00042 0.00101 -0.00052
Zn6 -0.00007 0.00120 -0.00022
Cu1 -0.00002 0.00046 -0.00039
Cu2 0.00061 -0.00067 -0.00025
Cu3 -0.00086 0.00037 0.00016
Cu4 0.00049 0.00036 0.00032
Cu5 0.00092 0.00051 0.00035
Cu6 -0.00015 0.00019 0.00000
Ag1 -0.00004 -0.00020 0.00083
Ag2 -0.00031 0.00239 -0.00119
Ag3 0.00117 0.00064 -0.00056
Ag4 -0.03651 0.00659 0.00183
Ag5 0.00097 0.00048 -0.00110
Na1 -0.00039 -0.00002 -0.00020
I1 0.00051 -0.00075 0.00043
I2 0.00889 -0.00486 0.01531
I3 -0.00054 -0.00132 0.00073
I4 -0.00049 -0.00071 -0.00077
I5 0.00007 -0.00021 0.00072
I6 -0.00019 0.00009 0.00004
I7 -0.00070 -0.00138 0.00047
I8 -0.00080 -0.00073 -0.00152
I9 0.00044 -0.00016 0.00106
I10 0.00070 0.00059 0.00077
I11 -0.00145 -0.00109 0.00103
I12 0.00029 0.00018 -0.00074
I13 0.00075 -0.00225 0.00105
I14 -0.00014 0.00014 -0.00002
I15 0.00186 -0.00611 -0.01054
I16 0.00041 -0.00011 -0.00062
I17 -0.00060 -0.00045 0.00026
I18 -0.00007 0.00091 -0.00122
I19 -0.00110 -0.00043 0.00026
I20 -0.00014 -0.00062 -0.00048
I21 0.00168 -0.00187 0.00094
I22 -0.00023 0.00055 0.00017
I23 -0.00150 -0.00047 -0.00020
I24 0.02532 0.00505 -0.01162

Ag4 moved by -0.01500 0.00001 0.00001
Zn1 0.00234 -0.00204 -0.00245
Zn2 0.00002 0.00271 -0.00134
Zn3 -0.00027 -0.00043 0.00037
Zn4 -0.00308 0.00021 -0.00545
Zn5 -0.00126 0.00108 0.00070
Zn6 -0.00077 0.00115 0.00089
Cu1 -0.00005 0.00054 -0.00016
Cu2 0.00047 -0.00017 0.00037
Cu3 0.00072 -0.00004 0.00112
Cu4 0.00022 0.00040 0.00032
Cu5 0.00033 0.00067 -0.00039
Cu6 -0.00069 -0.00011 -0.00018
Ag1 -0.00019 0.00000 0.00019
Ag2 0.00012 -0.00257 -0.00009
Ag3 -0.00184 0.00008 0.00055
Ag4 0.03906 -0.00331 -0.00421
Ag5 0.00038 0.00049 -0.00094
Na1 0.00010 0.00039 -0.00045
I1 -0.00003 -0.00074 0.00081
I2 -0.00886 0.00837 -0.01418
I3 -0.00035 -0.00083 0.00016
I4 -0.00060 -0.00062 -0.00095
I5 0.00061 -0.00057 0.00097
I6 0.00089 0.00073 -0.00055
I7 -0.00096 -0.00040 0.00117
I8 0.00006 -0.00046 -0.00017
I9 0.00058 -0.00052 -0.00017
I10 0.00113 0.00027 0.00007
I11 -0.00064 -0.00157 0.00043
I12 0.00006 0.00009 -0.00102
I13 0.00332 0.00033 -0.00011
I14 0.00016 0.00017 -0.00029
I15 -0.00440 0.00531 0.00998
I16 0.00076 -0.00075 -0.00035
I17 0.00225 0.00004 0.00063
I18 0.00022 0.00143 0.00054
I19 -0.00129 -0.00050 0.00016
I20 0.00041 -0.00028 -0.00064
I21 0.00083 -0.00137 0.00159
I22 -0.00042 0.00010 -0.00026
I23 -0.00035 -0.00141 0.00109
I24 -0.02899 -0.00586 0.01223

Ag4 moved by -0.00429 0.01437 -0.00001
Zn1 0.00208 -0.00119 -0.00131
Zn2 -0.00069 0.00486 -0.00120
Zn3 0.00501 0.00129 -0.00064
Zn4 -0.00038 -0.00046 -0.00128
Zn5 -0.00108 0.00126 0.00071
Zn6 -0.00060 0.00147 0.00036
Cu1 -0.00009 0.00049 -0.00045
Cu2 0.00035 -0.00034 -0.00020
Cu3 0.00115 -0.00018 0.00176
Cu4 0.00026 0.00060 0.00004
Cu5 0.00067 0.00081 -0.00034
Cu6 -0.00060 0.00022 0.00004
Ag1 -0.00025 -0.00014 0.00069
Ag2 0.00005 -0.00032 -0.00065
Ag3 -0.00098 -0.00009 0.00030
Ag4 0.01555 -0.03474 0.00866
Ag5 0.00082 0.00080 -0.00108
Na1 -0.00066 0.00133 0.00116
I1 0.00014 -0.00068 0.00077
I2 -0.00880 0.00526 -0.01157
I3 -0.00042 -0.00112 0.00053
I4 -0.00020 -0.00074 -0.00108
I5 0.00029 -0.00033 0.00091
I6 0.00055 0.00050 -0.00024
I7 -0.00093 -0.00079 0.00045
I8 -0.00023 -0.00046 -0.00028
I9 0.00057 -0.00071 -0.00014
I10 0.00114 0.00012 -0.00006
I11 -0.00087 -0.00136 0.00083
I12 0.00019 0.00000 -0.00104
I13 -0.00092 0.02682 -0.01305
I14 -0.00056 0.00023 0.00044
I15 -0.00763 0.00558 0.01424
I16 0.00101 -0.00131 -0.00015
I17 0.00121 -0.00014 0.00035
I18 -0.00027 0.00129 -0.00045
I19 -0.00173 -0.00153 0.00048
I20 -0.00074 -0.00042 -0.00091
I21 0.00091 -0.00211 0.00151
I22 0.00013 -0.00042 -0.00004
I23 -0.00074 -0.00093 0.00065
I24 -0.00271 -0.00240 0.00129

Ag4 moved by 0.00429 -0.01437 0.00001
Zn1 -0.00007 0.00147 0.00081
Zn2 -0.00006 -0.00235 0.00000
Zn3 -0.00572 -0.00080 0.00082
Zn4 0.00042 0.00038 -0.00067
Zn5 -0.00060 0.00083 -0.00053
Zn6 -0.00024 0.00087 0.00032
Cu1 0.00001 0.00052 -0.00010
Cu2 0.00074 -0.00050 0.00032
Cu3 -0.00128 0.00051 -0.00046
Cu4 0.00045 0.00016 0.00061
Cu5 0.00058 0.00036 0.00030
Cu6 -0.00024 -0.00014 -0.00022
Ag1 0.00002 -0.00006 0.00034
Ag2 -0.00023 0.00014 -0.00063
Ag3 0.00032 0.00082 -0.00030
Ag4 -0.01549 0.03545 -0.00824
Ag5 0.00052 0.00017 -0.00096
Na1 0.00037 -0.00096 -0.00181
I1 0.00033 -0.00080 0.00046
I2 0.00867 -0.00151 0.01225
I3 -0.00047 -0.00103 0.00036
I4 -0.00089 -0.00059 -0.00064
I5 0.00039 -0.00045 0.00078
I6 0.00016 0.00032 -0.00028
I7 -0.00073 -0.00099 0.00119
I8 -0.00051 -0.00073 -0.00143
I9 0.00045 0.00003 0.00102
I10 0.00070 0.00074 0.00090
I11 -0.00122 -0.00130 0.00064
I12 0.00016 0.00026 -0.00072
I13 0.00505 -0.02668 0.01297
I14 0.00059 0.00008 -0.00076
I15 0.00537 -0.00662 -0.01535
I16 0.00016 0.00044 -0.00081
I17 0.00045 -0.00026 0.00055
I18 0.00042 0.00106 -0.00023
I19 -0.00065 0.00061 -0.00007
I20 0.00102 -0.00048 -0.00020
I21 0.00159 -0.00113 0.00102
I22 -0.00078 0.00107 -0.00005
I23 -0.00110 -0.00095 0.00024
I24 0.00133 0.00209 -0.00144

Ag4 moved by -0.00399 -0.00541 0.01341
Zn1 -0.00010 0.00205 0.00241
Zn2 0.00012 0.00387 -0.00224
Zn3 -0.00404 -0.00078 0.00066
Zn4 -0.00111 0.00041 -0.00397
Zn5 -0.00108 0.00054 0.00064
Zn6 0.00023 0.00079 0.00099
Cu1 -0.00015 0.00038 0.00005
Cu2 0.00085 -0.00004 0.00056
Cu3 0.00091 0.00004 0.00164
Cu4 0.00013 0.00057 0.00072
Cu5 0.00026 0.00040 0.00026
Cu6 -0.00053 -0.00021 -0.00025
Ag1 -0.00034 -0.00032 0.00077
Ag2 -0.00006 -0.00152 -0.00043
Ag3 0.00107 0.00111 -0.00058
Ag4 0.01112 0.02100 -0.05077
Ag5 0.00055 0.00050 -0.00105
Na1 0.00021 -0.00005 -0.00158
I1 0.00068 -0.00088 -0.00002
I2 0.01639 -0.00516 0.01996
I3 -0.00046 -0.00066 0.00011
I4 -0.00038 -0.00051 -0.00118
I5 0.00035 -0.00014 0.00057
I6 0.00056 0.00056 -0.00048
I7 -0.00064 -0.00149 0.00080
I8 -0.00052 -0.00072 -0.00163
I9 0.00056 -0.00034 -0.00009
I10 0.00102 0.00045 0.00041
I11 -0.00146 -0.00129 0.00024
I12 -0.00023 0.00034 -0.00139
I13 0.00472 -0.02433 0.00947
I14 0.00061 0.00019 -0.00070
I15 -0.00982 0.01113 0.01759
I16 0.00080 -0.00045 -0.00002
I17 0.00128 -0.00006 0.00078
I18 -0.00015 0.00138 0.00000
I19 -0.00081 0.00024 -0.00006
I20 0.00061 -0.00072 -0.00007
I21 0.00081 -0.00181 0.00157
I22 -0.00044 -0.00018 -0.00053
I23 -0.00072 -0.00115 0.00066
I24 -0.02078 -0.00311 0.00617

Ag4 moved by 0.00399 0.00541 -0.01341
Zn1 0.00213 -0.00178 -0.00290
Zn2 -0.00087 -0.00134 0.00106
Zn3 0.00335 0.00128 -0.00050
Zn4 0.00116 -0.00049 0.00203
Zn5 -0.00060 0.00155 -0.00045
Zn6 -0.00107 0.00155 -0.00032
Cu1 0.00007 0.00062 -0.00060
Cu2 0.00023 -0.00080 -0.00043
Cu3 -0.00105 0.00029 -0.00035
Cu4 0.00058 0.00019 -0.00008
Cu5 0.00099 0.00078 -0.00030
Cu6 -0.00031 0.00029 0.00008
Ag1 0.00012 0.00011 0.00026
Ag2 -0.00013 0.00134 -0.00085
Ag3 -0.00173 -0.00038 0.00058
Ag4 -0.01075 -0.01896 0.04975
Ag5 0.00079 0.00047 -0.00098
Na1 -0.00050 0.00042 0.00093
I1 -0.00020 -0.00061 0.00125
I2 -0.01572 0.00866 -0.01864
I3 -0.00043 -0.00149 0.00078
I4 -0.00071 -0.00082 -0.00054
I5 0.00034 -0.00064 0.00112
I6 0.00014 0.00025 -0.00004
I7 -0.00102 -0.00029 0.00084
I8 -0.00021 -0.00047 -0.00006
I9 0.00046 -0.00035 0.00098
I10 0.00082 0.00041 0.00043
I11 -0.00064 -0.00137 0.00123
I12 0.00058 -0.00007 -0.00037
I13 -0.00079 0.02386 -0.00887
I14 -0.00059 0.00011 0.00038
I15 0.00763 -0.01258 -0.01864
I16 0.00037 -0.00042 -0.00094
I17 0.00038 -0.00035 0.00012
I18 0.00030 0.00096 -0.00069
I19 -0.00157 -0.00117 0.00047
I20 -0.00034 -0.00019 -0.00105
I21 0.00170 -0.00143 0.00096
I22 -0.00020 0.00083 0.00043
I23 -0.00112 -0.00073 0.00022
I24 0.01842 0.00275 -0.00629

Ag5 moved by 0.01500 -0.00001 -0.00001
Zn1 0.00127 0.00026 -0.00076
Zn2 -0.00035 0.00184 -0.00073
Zn3 0.00255 -0.00031 0.00461
Zn4 -0.00040 -0.00158 -0.00015
Zn5 -0.00225 0.00336 0.00226
Zn6 -0.00005 0.00117 -0.00017
Cu1 0.00006 0.00043 0.00004
Cu2 0.00055 -0.00047 -0.00002
Cu3 0.00008 0.00015 0.00065
Cu4 0.00063 0.00029 0.00067
Cu5 -0.00013 0.00085 -0.00058
Cu6 -0.00020 0.00006 -0.00020
Ag1 0.00001 -0.00036 0.00018
Ag2 -0.00033 -0.00023 -0.00045
Ag3 -0.00062 0.00283 -0.00068
Ag4 0.00062 0.00142 -0.00047
Ag5 -0.03552 0.00530 0.00094
Na1 0.00143 0.00030 -0.00059
I1 0.00004 -0.00070 0.00057
I2 -0.00054 0.00158 0.00060
I3 -0.00032 -0.00151 0.00003
I4 -0.00100 -0.00083 -0.00170
I5 0.00028 -0.00021 0.00149
I6 0.00028 0.00053 0.00001
I7 -0.00125 -0.00076 0.00134
I8 -0.00021 -0.00059 -0.00064
I9 0.00079 -0.00037 0.00022
I10 0.00875 -0.00525 0.01439
I11 -0.00113 -0.00157 0.00103
I12 0.00020 0.00009 -0.00082
I13 0.00054 -0.00107 0.00020
I14 -0.00018 -0.00012 -0.00102
I15 -0.00117 -0.00041 -0.00021
I16 0.00028 -0.00060 -0.00047
I17 0.00124 -0.00046 0.00018
I18 0.00015 0.00144 -0.00008
I19 -0.00174 -0.00001 -0.00037
I20 0.02721 0.00462 -0.01115
I21 -0.00012 -0.00298 0.00153
I22 -0.00046 0.00032 0.00006
I23 0.00191 -0.00659 -0.00951
I24 -0.00090 0.00014 -0.00022

Ag5 moved by -0.01500 0.00001 0.00001
Zn1 0.00076 0.00002 0.00025
Zn2 -0.00040 0.00069 -0.00045
Zn3 -0.00325 0.00079 -0.00443
Zn4 0.00044 0.00148 -0.00178
Zn5 0.00057 -0.00126 -0.00208
Zn6 -0.00078 0.00118 0.00084
Cu1 -0.00014 0.00058 -0.00059
Cu2 0.00054 -0.00037 0.00014
Cu3 -0.00021 0.00018 0.00065
Cu4 0.00008 0.00047 -0.00003
Cu5 0.00137 0.00033 0.00054
Cu6 -0.00064 0.00002 0.00003
Ag1 -0.00024 0.00015 0.00085
Ag2 0.00014 0.00005 -0.00082
Ag3 -0.00005 -0.00209 0.00068
Ag4 0.00003 0.00092 -0.00058
Ag5 0.03890 -0.00348 -0.00408
Na1 -0.00171 0.00007 -0.00005
I1 0.00044 -0.00078 0.00066
I2 0.00035 0.00210 -0.00010
I3 -0.00057 -0.00063 0.00086
I4 -0.00009 -0.00050 -0.00002
I5 0.00040 -0.00056 0.00021
I6 0.00042 0.00028 -0.00053
I7 -0.00041 -0.00102 0.00030
I8 -0.00053 -0.00060 -0.00105
I9 0.00023 -0.00032 0.00067
I10 -0.00677 0.00599 -0.01304
I11 -0.00096 -0.00109 0.00044
I12 0.00015 0.00018 -0.00094
I13 0.00347 -0.00063 0.00067
I14 0.00020 0.00042 0.00070
I15 -0.00130 -0.00036 -0.00024
I16 0.00089 -0.00026 -0.00050
I17 0.00042 0.00006 0.00072
I18 0.00000 0.00091 -0.00060
I19 -0.00065 -0.00092 0.00078
I20 -0.02910 -0.00602 0.01067
I21 0.00269 -0.00048 0.00104
I22 -0.00019 0.00033 -0.00015
I23 -0.00381 0.00468 0.01029
I24 -0.00069 -0.00044 0.00010

Ag5 moved by -0.00429 0.01437 -0.00001
Zn1 0.00086 0.00037 -0.00019
Zn2 0.00456 0.00204 -0.00192
Zn3 -0.00080 -0.00003 -0.00020
Zn4 -0.00035 0.00363 -0.00181
Zn5 0.00033 -0.00055 -0.00097
Zn6 -0.00072 0.00147 0.00104
Cu1 -0.00020 0.00053 -0.00003
Cu2 0.00049 -0.00043 -0.00008
Cu3 -0.00016 0.00034 0.00037
Cu4 0.00038 0.00056 0.00004
Cu5 0.00172 0.00016 0.00113
Cu6 -0.00025 0.00034 -0.00026
Ag1 -0.00029 0.00001 0.00033
Ag2 -0.00082 0.00128 0.00127
Ag3 -0.00019 0.00012 0.00002
Ag4 0.00023 0.00141 -0.00040
Ag5 0.01520 -0.03770 0.00209
Na1 -0.00056 -0.00020 -0.00002
I1 0.00021 -0.00069 0.00068
I2 0.00003 0.00191 0.00023
I3 -0.00049 -0.00101 -0.00004
I4 -0.00037 -0.00049 -0.00017
I5 0.00044 -0.00072 0.00014
I6 0.00054 0.00000 -0.00079
I7 -0.00071 -0.00094 0.00087
I8 -0.00037 -0.00070 -0.00102
I9 0.00042 -0.00026 0.00060
I10 -0.00585 0.00273 -0.00958
I11 -0.00099 -0.00138 0.00078
I12 0.00038 0.00009 -0.00102
I13 0.00235 -0.00083 0.00032
I14 -0.00026 0.00024 -0.00036
I15 -0.00177 -0.00140 0.00015
I16 -0.00027 -0.00056 -0.00064
I17 0.00051 -0.00067 0.00070
I18 0.00057 0.00039 -0.00027
I19 -0.00102 -0.00046 0.00041
I20 -0.00242 -0.00293 0.00049
I21 -0.00127 0.02836 -0.00964
I22 -0.00083 0.00040 0.00054
I23 -0.00790 0.00673 0.01690
I24 -0.00037 -0.00115 0.00033

Ag5 moved by 0.00429 -0.01437 0.00001
Zn1 0.00117 -0.00010 -0.00031
Zn2 -0.00533 0.00048 0.00075
Zn3 0.00011 0.00052 0.00035
Zn4 0.00041 -0.00373 -0.00014
Zn5 -0.00203 0.00265 0.00117
Zn6 -0.00012 0.00088 -0.00037
Cu1 0.00012 0.00047 -0.00051
Cu2 0.00060 -0.00041 0.00020
Cu3 0.00002 -0.00002 0.00093
Cu4 0.00032 0.00020 0.00061
Cu5 -0.00047 0.00102 -0.00117
Cu6 -0.00059 -0.00026 0.00009
Ag1 0.00007 -0.00022 0.00070
Ag2 0.00064 -0.00146 -0.00255
Ag3 -0.00048 0.00061 -0.00001
Ag4 0.00041 0.00093 -0.00065
Ag5 -0.01443 0.03690 -0.00268
Na1 0.00027 0.00057 -0.00063
I1 0.00027 -0.00079 0.00056
I2 -0.00021 0.00177 0.00027
I3 -0.00040 -0.00114 0.00094
I4 -0.00072 -0.00084 -0.00156
I5 0.00024 -0.00005 0.00155
I6 0.00016 0.00081 0.00027
I7 -0.00095 -0.00084 0.00077
I8 -0.00037 -0.00049 -0.00067
I9 0.00061 -0.00043 0.00028
I10 0.00770 -0.00180 0.01053
I11 -0.00110 -0.00128 0.00069
I12 -0.00003 0.00017 -0.00075
I13 0.00168 -0.00086 0.00054
I14 0.00028 0.00006 0.00004
I15 -0.00070 0.00064 -0.00060
I16 0.00144 -0.00030 -0.00032
I17 0.00114 0.00027 0.00019
I18 -0.00042 0.00195 -0.00042
I19 -0.00137 -0.00047 0.00000
I20 0.00289 0.00199 -0.00162
I21 0.00391 -0.02953 0.01141
I22 0.00018 0.00025 -0.00064
I23 0.00629 -0.00893 -0.01677
I24 -0.00121 0.00085 -0.00045

Ag5 moved by -0.00399 -0.00541 0.01341
Zn1 0.00163 -0.00022 0.00037
Zn2 -0.00344 0.00052 0.00039
Zn3 -0.00147 0.00075 -0.00277
Zn4 0.00058 0.00252 -0.00266
Zn5 -0.00215 0.00344 0.00295
Zn6 -0.00062 0.00050 0.00067
Cu1 -0.00024 0.00025 -0.00004
Cu2 0.00042 -0.00056 0.00038
Cu3 -0.00030 0.00035 0.00108
Cu4 0.00005 0.00018 0.00058
Cu5 0.00157 0.00035 0.00102
Cu6 -0.00056 0.00002 -0.00004
Ag1 0.00025 0.00028 0.00098
Ag2 0.00041 -0.00078 -0.00211
Ag3 -0.00028 -0.00095 0.00023
Ag4 0.00017 0.00091 -0.00069
Ag5 0.01099 0.01571 -0.04697
Na1 0.00062 0.00081 -0.00108
I1 0.00026 -0.00058 0.00042
I2 0.00004 0.00194 0.00005
I3 -0.00021 -0.00166 0.00056
I4 -0.00079 -0.00083 -0.00181
I5 0.00043 -0.00036 0.00034
I6 0.00036 0.00056 -0.00016
I7 -0.00113 -0.00075 0.00028
I8 -0.00074 -0.00043 -0.00136
I9 0.00098 -0.00050 -0.00025
I10 0.01656 -0.00630 0.02147
I11 -0.00113 -0.00086 0.00045
I12 0.00025 0.00029 -0.00109
I13 0.00266 -0.00067 0.00077
I14 -0.00016 0.00038 0.00007
I15 -0.00092 0.00020 -0.00053
I16 0.00103 -0.00056 -0.00019
I17 0.00046 -0.00038 0.00068
I18 0.00002 0.00054 -0.00089
I19 -0.00102 -0.00064 0.00037
I20 -0.01834 -0.00319 0.00449
I21 0.00336 -0.02135 0.00621
I22 0.00022 0.00036 -0.00056
I23 -0.00919 0.01071 0.01809
I24 -0.00068 -0.00001 0.00029

Ag5 moved by 0.00399 0.00541 -0.01341
Zn1 0.00039 0.00050 -0.00087
Zn2 0.00269 0.00201 -0.00157
Zn3 0.00077 -0.00026 0.00294
Zn4 -0.00054 -0.00261 0.00072
Zn5 0.00048 -0.00136 -0.00276
Zn6 -0.00022 0.00184 0.00000
Cu1 0.00016 0.00075 -0.00051
Cu2 0.00067 -0.00028 -0.00026
Cu3 0.00017 -0.00002 0.00021
Cu4 0.00066 0.00058 0.00006
Cu5 -0.00033 0.00083 -0.00106
Cu6 -0.00028 0.00006 -0.00014
Ag1 -0.00048 -0.00049 0.00005
Ag2 -0.00060 0.00060 0.00083
Ag3 -0.00039 0.00168 -0.00023
Ag4 0.00047 0.00143 -0.00037
Ag5 -0.01005 -0.01474 0.04464
Na1 -0.00091 -0.00045 0.00043
I1 0.00022 -0.00090 0.00082
I2 -0.00022 0.00173 0.00044
I3 -0.00068 -0.00049 0.00033
I4 -0.00030 -0.00050 0.00010
I5 0.00026 -0.00042 0.00134
I6 0.00034 0.00025 -0.00036
I7 -0.00053 -0.00104 0.00136
I8 0.00000 -0.00076 -0.00034
I9 0.00004 -0.00019 0.00113
I10 -0.01386 0.00701 -0.01966
I11 -0.00096 -0.00180 0.00102
I12 0.00010 -0.00002 -0.00068
I13 0.00136 -0.00102 0.00010
I14 0.00018 -0.00007 -0.00039
I15 -0.00156 -0.00098 0.00009
I16 0.00013 -0.00030 -0.00078
I17 0.00120 -0.00003 0.00022
I18 0.00013 0.00180 0.00020
I19 -0.00137 -0.00029 0.00004
I20 0.01795 0.00223 -0.00565
I21 -0.00091 0.01899 -0.00373
I22 -0.00087 0.00029 0.00047
I23 0.00762 -0.01326 -0.01778
I24 -0.00091 -0.00029 -0.00041

Na1 moved by 0.01500 -0.00001 -0.00001
Zn1 0.00060 -0.00247 0.00044
Zn2 -0.00090 0.00047 -0.00039
Zn3 0.00089 -0.00007 -0.00082
Zn4 -0.00001 0.00036 -0.00080
Zn5 0.00054 -0.00091 -0.00317
Zn6 -0.00058 0.00175 0.00055
Cu1 0.00014 0.00034 -0.00060
Cu2 0.00067 -0.00033 -0.00003
Cu3 -0.00005 0.00005 0.00048
Cu4 0.00023 0.00048 0.00018
Cu5 0.00072 0.00044 0.00021
Cu6 -0.00079 0.00024 -0.00013
Ag1 -0.00072 0.00063 0.00143
Ag2 0.00042 -0.00005 -0.00074
Ag3 -0.00010 0.00026 0.00003
Ag4 0.00008 0.00056 -0.00045
Ag5 0.00224 0.00052 0.00032
Na1 -0.03314 -0.00022 0.00017
I1 0.00055 -0.00033 0.00051
I2 -0.00014 0.00218 0.00034
I3 -0.00072 -0.00053 0.00073
I4 -0.00006 -0.00063 -0.00029
I5 0.00029 -0.00060 0.00061
I6 0.00030 0.00025 -0.00029
I7 0.01074 -0.00412 0.01484
I8 -0.00073 -0.00020 -0.00128
I9 -0.00008 -0.00028 0.00110
I10 0.02085 0.01042 -0.00720
I11 -0.00096 -0.00160 0.00070
I12 0.00022 0.00012 -0.00080
I13 0.00256 -0.00399 -0.00570
I14 0.00000 0.00024 -0.00002
I15 -0.00114 -0.00019 -0.00011
I16 -0.00025 -0.00047 -0.00009
I17 0.00093 -0.00008 0.00046
I18 -0.00003 0.00097 -0.00076
I19 -0.00117 -0.00060 0.00033
I20 -0.00054 -0.00047 -0.00080
I21 0.00131 -0.00127 0.00104
I22 -0.00026 0.00035 -0.00007
I23 -0.00112 -0.00105 0.00022
I24 -0.00078 -0.00015 -0.00016

Na1 moved by -0.01500 0.00001 0.00001
Zn1 0.00144 0.00275 -0.00095
Zn2 0.00016 0.00206 -0.00078
Zn3 -0.00159 0.00055 0.00097
Zn4 0.00006 -0.00045 -0.00113
Zn5 -0.00224 0.00300 0.00336
Zn6 -0.00026 0.00060 0.00012
Cu1 -0.00021 0.00067 0.00005
Cu2 0.00042 -0.00051 0.00015
Cu3 -0.00008 0.00028 0.00082
Cu4 0.00048 0.00028 0.00046
Cu5 0.00052 0.00074 -0.00025
Cu6 -0.00006 -0.00016 -0.00005
Ag1 0.00049 -0.00083 -0.00040
Ag2 -0.00061 -0.00012 -0.00054
Ag3 -0.00057 0.00046 -0.00002
Ag4 0.00057 0.00179 -0.00061
Ag5 -0.00090 0.00045 -0.00236
Na1 0.03371 0.00138 -0.00185
I1 -0.00007 -0.00115 0.00072
I2 -0.00004 0.00150 0.00016
I3 -0.00017 -0.00162 0.00016
I4 -0.00103 -0.00070 -0.00144
I5 0.00040 -0.00018 0.00108
I6 0.00040 0.00056 -0.00023
I7 -0.01217 0.00218 -0.01269
I8 -0.00001 -0.00099 -0.00041
I9 0.00110 -0.00041 -0.00022
I10 -0.02001 -0.01004 0.00853
I11 -0.00113 -0.00106 0.00077
I12 0.00012 0.00014 -0.00096
I13 0.00140 0.00229 0.00657
I14 0.00003 0.00007 -0.00030
I15 -0.00134 -0.00058 -0.00034
I16 0.00141 -0.00053 -0.00084
I17 0.00073 -0.00032 0.00043
I18 0.00018 0.00137 0.00008
I19 -0.00121 -0.00033 0.00009
I20 0.00081 -0.00044 -0.00032
I21 0.00120 -0.00198 0.00150
I22 -0.00039 0.00030 -0.00003
I23 -0.00072 -0.00083 0.00067
I24 -0.00081 -0.00014 0.00003

Na1 moved by -0.00429 0.01437 -0.00001
Zn1 0.00053 0.00157 -0.00104
Zn2 -0.00272 0.00197 -0.00397
Zn3 -0.00261 -0.00082 0.00078
Zn4 0.00081 -0.00007 -0.00082
Zn5 -0.00142 0.00021 0.00009
Zn6 -0.00020 0.00131 0.00066
Cu1 -0.00009 0.00084 0.00002
Cu2 0.00042 -0.00032 -0.00002
Cu3 -0.00021 0.00010 0.00047
Cu4 0.00046 0.00035 0.00014
Cu5 0.00048 0.00068 0.00023
Cu6 0.00159 0.00034 -0.00047
Ag1 0.00032 -0.00079 0.00000
Ag2 -0.00011 0.00037 -0.00071
Ag3 -0.00054 0.00061 0.00008
Ag4 0.00020 0.00243 -0.00043
Ag5 0.00034 0.00012 -0.00082
Na1 0.00845 -0.03502 0.00350
I1 0.00010 -0.00092 0.00071
I2 0.00015 0.00166 0.00024
I3 -0.00045 -0.00104 0.00026
I4 -0.00059 -0.00057 -0.00081
I5 0.00041 -0.00041 0.00077
I6 0.00005 0.00013 -0.00043
I7 -0.00775 0.00037 -0.00703
I8 -0.00023 -0.00075 -0.00073
I9 0.00042 -0.00019 0.00057
I10 0.00398 0.00064 -0.00025
I11 -0.00099 -0.00130 0.00084
I12 0.00010 0.00007 -0.00102
I13 -0.00042 0.00566 0.01317
I14 0.00040 0.00001 -0.00054
I15 -0.00085 -0.00126 0.00033
I16 0.00097 0.02604 -0.00622
I17 0.00011 -0.00060 0.00058
I18 0.00006 0.00133 -0.00001
I19 -0.00123 0.00020 0.00031
I20 0.00048 -0.00041 -0.00055
I21 0.00189 -0.00155 0.00133
I22 -0.00027 0.00047 0.00057
I23 -0.00100 -0.00106 0.00036
I24 -0.00101 -0.00040 -0.00010

Na1 moved by 0.00429 -0.01437 0.00001
Zn1 0.00150 -0.00128 0.00054
Zn2 0.00196 0.00056 0.00278
Zn3 0.00192 0.00130 -0.00061
Zn4 -0.00077 -0.00001 -0.00112
Zn5 -0.00026 0.00186 0.00009
Zn6 -0.00064 0.00103 0.00001
Cu1 0.00001 0.00017 -0.00057
Cu2 0.00067 -0.00052 0.00015
Cu3 0.00008 0.00023 0.00083
Cu4 0.00025 0.00041 0.00050
Cu5 0.00076 0.00049 -0.00026
Cu6 -0.00242 -0.00025 0.00030
Ag1 -0.00054 0.00058 0.00102
Ag2 -0.00008 -0.00055 -0.00057
Ag3 -0.00012 0.00012 -0.00008
Ag4 0.00045 -0.00009 -0.00063
Ag5 0.00101 0.00084 -0.00120
Na1 -0.00908 0.03397 -0.00341
I1 0.00037 -0.00057 0.00052
I2 -0.00033 0.00201 0.00026
I3 -0.00044 -0.00110 0.00062
I4 -0.00050 -0.00076 -0.00090
I5 0.00027 -0.00037 0.00092
I6 0.00065 0.00069 -0.00009
I7 0.00616 -0.00209 0.00880
I8 -0.00051 -0.00044 -0.00096
I9 0.00060 -0.00050 0.00032
I10 -0.00203 0.00031 0.00104
I11 -0.00110 -0.00137 0.00063
I12 0.00025 0.00019 -0.00075
I13 0.00453 -0.00741 -0.01267
I14 -0.00038 0.00030 0.00022
I15 -0.00162 0.00049 -0.00078
I16 0.00026 -0.02558 0.00482
I17 0.00155 0.00019 0.00032
I18 0.00009 0.00101 -0.00067
I19 -0.00116 -0.00113 0.00011
I20 -0.00021 -0.00050 -0.00057
I21 0.00062 -0.00169 0.00120
I22 -0.00038 0.00018 -0.00066
I23 -0.00084 -0.00082 0.00053
I24 -0.00058 0.00011 -0.00002

Na1 moved by -0.00399 -0.00541 0.01341
Zn1 0.00137 -0.00249 0.00047
Zn2 0.00128 0.00070 0.00125
Zn3 -0.00315 0.00003 0.00070
Zn4 -0.00051 0.00019 -0.00088
Zn5 -0.00187 0.00249 0.00206
Zn6 0.00009 0.00081 0.00010
Cu1 -0.00009 0.00030 0.00005
Cu2 0.00082 -0.00057 0.00039
Cu3 0.00012 0.00036 0.00097
Cu4 0.00025 0.00016 0.00081
Cu5 0.00046 0.00041 0.00020
Cu6 -0.00151 -0.00030 0.00006
Ag1 -0.00024 0.00061 0.00150
Ag2 -0.00029 -0.00023 -0.00081
Ag3 -0.00032 0.00035 -0.00020
Ag4 0.00057 0.00234 -0.00124
Ag5 -0.00003 0.00082 -0.00233
Na1 0.00999 0.01699 -0.03631
I1 0.00042 -0.00050 0.00041
I2 -0.00028 0.00220 0.00089
I3 -0.00023 -0.00156 0.00033
I4 -0.00055 -0.00062 -0.00133
I5 0.00026 -0.00049 0.00076
I6 0.00045 0.00061 -0.00009
I7 0.01064 -0.00316 0.01138
I8 -0.00053 -0.00030 -0.00117
I9 0.00080 -0.00042 0.00003
I10 -0.01538 -0.00664 0.00593
I11 -0.00121 -0.00126 0.00068
I12 0.00009 0.00029 -0.00094
I13 -0.00150 0.00802 0.01485
I14 0.00041 0.00006 -0.00066
I15 -0.00142 -0.00056 -0.00065
I16 0.00101 -0.01592 0.00178
I17 0.00117 -0.00008 0.00037
I18 0.00014 0.00097 -0.00071
I19 -0.00100 -0.00030 -0.00006
I20 0.00102 -0.00051 -0.00004
I21 0.00075 -0.00181 0.00145
I22 -0.00039 0.00016 -0.00050
I23 -0.00077 -0.00084 0.00050
I24 -0.00086 -0.00030 -0.00001

Na1 moved by 0.00399 0.00541 -0.01341
Zn1 0.00066 0.00277 -0.00098
Zn2 -0.00204 0.00184 -0.00242
Zn3 0.00245 0.00044 -0.00054
Zn4 0.00056 -0.00028 -0.00105
Zn5 0.00017 -0.00040 -0.00189
Zn6 -0.00093 0.00154 0.00057
Cu1 0.00001 0.00071 -0.00060
Cu2 0.00026 -0.00028 -0.00028
Cu3 -0.00025 -0.00004 0.00032
Cu4 0.00046 0.00060 -0.00017
Cu5 0.00079 0.00076 -0.00024
Cu6 0.00067 0.00039 -0.00023
Ag1 0.00002 -0.00082 -0.00047
Ag2 0.00010 0.00005 -0.00047
Ag3 -0.00034 0.00038 0.00021
Ag4 0.00007 0.00000 0.00019
Ag5 0.00137 0.00015 0.00029
Na1 -0.01015 -0.01647 0.03573
I1 0.00006 -0.00098 0.00082
I2 0.00010 0.00148 -0.00039
I3 -0.00066 -0.00058 0.00056
I4 -0.00053 -0.00071 -0.00038
I5 0.00042 -0.00029 0.00093
I6 0.00025 0.00020 -0.00043
I7 -0.01193 0.00131 -0.00950
I8 -0.00021 -0.00089 -0.00052
I9 0.00022 -0.00027 0.00085
I10 0.01662 0.00733 -0.00500
I11 -0.00088 -0.00140 0.00079
I12 0.00026 -0.00003 -0.00083
I13 0.00568 -0.01011 -0.01439
I14 -0.00039 0.00025 0.00034
I15 -0.00105 -0.00021 0.00020
I16 0.00010 0.01551 -0.00274
I17 0.00049 -0.00032 0.00052
I18 0.00001 0.00137 0.00003
I19 -0.00138 -0.00063 0.00047
I20 -0.00075 -0.00039 -0.00108
I21 0.00176 -0.00143 0.00108
I22 -0.00026 0.00049 0.00040
I23 -0.00107 -0.00105 0.00039
I24 -0.00073 0.00000 -0.00011

I1 moved by 0.01500 -0.00001 -0.00001
Zn1 0.05151 0.01371 -0.01002
Zn2 -0.00020 0.00231 0.00051
Zn3 -0.00016 -0.00004 0.00046
Zn4 -0.00021 -0.00004 -0.00085
Zn5 -0.00130 0.00104 -0.00027
Zn6 -0.00129 0.00158 -0.00063
Cu1 0.00056 -0.00383 0.00020
Cu2 -0.00077 -0.00060 0.00015
Cu3 0.00019 -0.00067 0.00083
Cu4 0.00243 -0.00227 -0.00460
Cu5 0.00041 0.00122 -0.00027
Cu6 -0.00054 0.00014 -0.00003
Ag1 0.00018 -0.00031 0.00008
Ag2 -0.00017 -0.00002 -0.00067
Ag3 -0.00128 0.00002 -0.00003
Ag4 0.00060 0.00115 0.00004
Ag5 0.00048 0.00040 -0.00108
Na1 0.00016 0.00013 -0.00006
I1 -0.08663 -0.00711 0.02193
I2 0.00621 0.00110 -0.00512
I3 -0.00020 -0.00253 -0.00036
I4 -0.00044 -0.00269 -0.00151
I5 0.00058 -0.00045 0.00091
I6 0.00054 0.00045 -0.00026
I7 0.00148 0.00191 -0.00053
I8 0.00751 0.00040 0.00079
I9 0.00072 -0.00034 0.00041
I10 0.00151 -0.00050 0.00150
I11 0.00319 -0.00133 0.00260
I12 0.00467 0.00518 -0.00236
I13 0.00203 -0.00086 0.00037
I14 0.00114 -0.00171 0.00240
I15 -0.00124 -0.00047 -0.00037
I16 0.00046 -0.00063 -0.00072
I17 0.00124 -0.00027 0.00022
I18 0.00048 0.00145 -0.00049
I19 -0.00078 -0.00065 0.00098
I20 0.00023 -0.00036 -0.00072
I21 0.00185 -0.00171 0.00086
I22 0.00643 -0.00158 -0.00505
I23 -0.00095 -0.00107 0.00046
I24 -0.00064 -0.00015 0.00030

I1 moved by -0.01500 0.00001 0.00001
Zn1 -0.04611 -0.01232 0.00854
Zn2 -0.00056 0.00020 -0.00170
Zn3 -0.00054 0.00052 -0.00028
Zn4 0.00025 -0.00004 -0.00109
Zn5 -0.00038 0.00104 0.00045
Zn6 0.00046 0.00077 0.00131
Cu1 -0.00064 0.00492 -0.00078
Cu2 0.00185 -0.00025 -0.00001
Cu3 -0.00033 0.00100 0.00046
Cu4 -0.00165 0.00319 0.00544
Cu5 0.00084 -0.00005 0.00023
Cu6 -0.00031 -0.00005 -0.00014
Ag1 -0.00041 0.00011 0.00095
Ag2 -0.00002 -0.00016 -0.00062
Ag3 0.00061 0.00070 0.00004
Ag4 0.00005 0.00119 -0.00109
Ag5 0.00087 0.00057 -0.00095
Na1 -0.00045 0.00023 -0.00060
I1 0.08370 0.00427 -0.01981
I2 -0.00628 0.00255 0.00551
I3 -0.00070 0.00041 0.00124
I4 -0.00063 0.00136 -0.00022
I5 0.00010 -0.00033 0.00077
I6 0.00016 0.00036 -0.00026
I7 -0.00311 -0.00368 0.00215
I8 -0.00805 -0.00157 -0.00241
I9 0.00030 -0.00035 0.00048
I10 0.00033 0.00137 -0.00067
I11 -0.00547 -0.00133 -0.00122
I12 -0.00435 -0.00497 0.00061
I13 0.00199 -0.00084 0.00049
I14 -0.00114 0.00203 -0.00274
I15 -0.00124 -0.00030 -0.00008
I16 0.00070 -0.00023 -0.00024
I17 0.00042 -0.00014 0.00067
I18 -0.00033 0.00089 -0.00019
I19 -0.00162 -0.00029 -0.00062
I20 0.00004 -0.00054 -0.00041
I21 0.00065 -0.00153 0.00167
I22 -0.00719 0.00225 0.00506
I23 -0.00090 -0.00082 0.00043
I24 -0.00094 -0.00014 -0.00042

I1 moved by -0.00429 0.01437 -0.00001
Zn1 -0.00180 0.00211 0.00068
Zn2 -0.00050 0.00078 -0.00084
Zn3 -0.00058 0.00103 0.00058
Zn4 -0.00002 0.00000 -0.00121
Zn5 -0.00067 -0.00025 0.00175
Zn6 -0.00042 0.00087 0.00025
Cu1 -0.00159 0.02856 -0.00668
Cu2 0.00077 -0.00040 0.00004
Cu3 0.00009 -0.00012 0.00066
Cu4 -0.00498 0.01110 0.01506
Cu5 0.00106 0.00050 -0.00002
Cu6 -0.00019 -0.00033 -0.00018
Ag1 -0.00043 -0.00075 0.00017
Ag2 -0.00034 -0.00028 -0.00085
Ag3 0.00013 0.00067 -0.00007
Ag4 0.00024 0.00123 -0.00081
Ag5 0.00077 0.00058 -0.00078
Na1 0.00016 0.00014 -0.00005
I1 0.01934 -0.07494 -0.00979
I2 -0.00351 0.00211 0.00361
I3 -0.00155 0.00676 0.00169
I4 -0.00236 0.00809 0.00073
I5 0.00026 -0.00032 0.00092
I6 0.00047 0.00070 0.00000
I7 0.00196 0.00325 -0.00095
I8 -0.00158 -0.00111 -0.00129
I9 0.00041 -0.00027 0.00035
I10 -0.00091 0.00322 -0.00185
I11 -0.00174 -0.00131 0.00046
I12 0.00277 0.00444 -0.00263
I13 0.00203 -0.00094 0.00040
I14 -0.00404 0.00559 -0.00685
I15 -0.00118 -0.00033 -0.00010
I16 0.00061 -0.00031 -0.00051
I17 0.00062 -0.00003 0.00045
I18 0.00033 0.00146 -0.00029
I19 -0.00092 0.00034 0.00354
I20 0.00008 -0.00057 -0.00058
I21 0.00103 -0.00150 0.00136
I22 -0.00241 0.00127 0.00254
I23 -0.00090 -0.00102 0.00049
I24 -0.00049 -0.00001 0.00061

I1 moved by 0.00429 -0.01437 0.00001
Zn1 0.00353 -0.00193 -0.00109
Zn2 -0.00025 0.00174 -0.00033
Zn3 -0.00012 -0.00054 -0.00040
Zn4 0.00006 -0.00009 -0.00072
Zn5 -0.00099 0.00234 -0.00158
Zn6 -0.00043 0.00149 0.00040
Cu1 0.00148 -0.03036 0.00697
Cu2 0.00031 -0.00045 0.00008
Cu3 -0.00022 0.00044 0.00063
Cu4 0.00537 -0.00988 -0.01335
Cu5 0.00019 0.00068 -0.00002
Cu6 -0.00065 0.00042 0.00001
Ag1 0.00020 0.00054 0.00086
Ag2 0.00015 0.00011 -0.00043
Ag3 -0.00080 0.00005 0.00007
Ag4 0.00040 0.00111 -0.00024
Ag5 0.00058 0.00040 -0.00124
Na1 -0.00045 0.00023 -0.00060
I1 -0.01827 0.07594 0.00902
I2 0.00335 0.00158 -0.00315
I3 0.00071 -0.00913 -0.00088
I4 0.00124 -0.00919 -0.00240
I5 0.00043 -0.00046 0.00078
I6 0.00023 0.00012 -0.00051
I7 -0.00359 -0.00499 0.00257
I8 0.00085 -0.00009 -0.00039
I9 0.00061 -0.00042 0.00054
I10 0.00269 -0.00230 0.00259
I11 -0.00035 -0.00135 0.00101
I12 -0.00247 -0.00422 0.00090
I13 0.00200 -0.00075 0.00046
I14 0.00416 -0.00539 0.00669
I15 -0.00130 -0.00044 -0.00035
I16 0.00056 -0.00055 -0.00046
I17 0.00104 -0.00038 0.00044
I18 -0.00018 0.00089 -0.00040
I19 -0.00147 -0.00128 -0.00313
I20 0.00019 -0.00034 -0.00055
I21 0.00148 -0.00174 0.00117
I22 0.00175 -0.00063 -0.00262
I23 -0.00095 -0.00086 0.00038
I24 -0.00110 -0.00028 -0.00072

I1 moved by -0.00399 -0.00541 0.01341
Zn1 -0.02343 -0.00725 0.00544
Zn2 -0.00065 0.00046 -0.00140
Zn3 -0.00013 0.00050 -0.00094
Zn4 -0.00026 0.00012 -0.00127
Zn5 -0.00088 0.00084 -0.00007
Zn6 0.00019 0.00107 0.00057
Cu1 0.00017 -0.01770 0.00447
Cu2 0.00085 -0.00054 0.00017
Cu3 -0.00032 0.00076 0.00051
Cu4 -0.00582 0.00984 0.01488
Cu5 0.00022 0.00047 0.00016
Cu6 0.00020 -0.00036 -0.00057
Ag1 -0.00018 0.00035 0.00105
Ag2 -0.00025 -0.00022 -0.00086
Ag3 0.00072 0.00077 -0.00012
Ag4 0.00008 0.00124 -0.00128
Ag5 0.00067 0.00053 -0.00127
Na1 -0.00046 0.00028 -0.00074
I1 0.04322 0.02659 -0.05354
I2 -0.00653 0.00299 0.00511
I3 -0.00065 -0.00098 0.00128
I4 -0.00052 -0.00083 -0.00042
I5 0.00023 -0.00049 0.00085
I6 0.00023 0.00045 0.00031
I7 -0.00409 -0.00529 0.00228
I8 -0.00060 -0.00069 -0.00062
I9 0.00054 -0.00028 0.00053
I10 0.00240 -0.00145 0.00232
I11 -0.00191 -0.00132 0.00011
I12 -0.00422 -0.00552 0.00080
I13 0.00189 -0.00087 0.00056
I14 0.00426 -0.00469 0.00556
I15 -0.00117 -0.00035 -0.00017
I16 0.00067 -0.00023 -0.00024
I17 0.00060 -0.00029 0.00082
I18 -0.00028 0.00088 -0.00008
I19 0.00063 0.00194 0.00762
I20 0.00010 -0.00055 -0.00035
I21 0.00081 -0.00163 0.00172
I22 -0.00553 0.00236 0.00412
I23 -0.00085 -0.00094 0.00050
I24 0.00007 0.00004 0.00217

I1 moved by 0.00399 0.00541 -0.01341
Zn1 0.02642 0.00770 -0.00589
Zn2 -0.00011 0.00206 0.00022
Zn3 -0.00056 -0.00002 0.00112
Zn4 0.00031 -0.00022 -0.00066
Zn5 -0.00081 0.00123 0.00024
Zn6 -0.00103 0.00127 0.00010
Cu1 -0.00018 0.01765 -0.00493
Cu2 0.00024 -0.00031 -0.00005
Cu3 0.00019 -0.00043 0.00078
Cu4 0.00620 -0.00835 -0.01355
Cu5 0.00103 0.00070 -0.00020
Cu6 -0.00103 0.00044 0.00040
Ag1 -0.00004 -0.00056 -0.00003
Ag2 0.00005 0.00004 -0.00043
Ag3 -0.00139 -0.00005 0.00012
Ag4 0.00056 0.00109 0.00023
Ag5 0.00068 0.00044 -0.00076
Na1 0.00018 0.00009 0.00009
I1 -0.04346 -0.02791 0.05391
I2 0.00647 0.00065 -0.00471
I3 -0.00025 -0.00111 -0.00037
I4 -0.00055 -0.00055 -0.00130
I5 0.00045 -0.00029 0.00084
I6 0.00047 0.00037 -0.00082
I7 0.00250 0.00361 -0.00067
I8 -0.00017 -0.00050 -0.00109
I9 0.00049 -0.00041 0.00035
I10 -0.00061 0.00237 -0.00153
I11 -0.00017 -0.00134 0.00135
I12 0.00447 0.00568 -0.00255
I13 0.00214 -0.00082 0.00030
I14 -0.00415 0.00492 -0.00580
I15 -0.00130 -0.00042 -0.00028
I16 0.00049 -0.00063 -0.00073
I17 0.00106 -0.00011 0.00008
I18 0.00043 0.00146 -0.00060
I19 -0.00296 -0.00282 -0.00710
I20 0.00017 -0.00036 -0.00078
I21 0.00170 -0.00161 0.00082
I22 0.00476 -0.00168 -0.00415
I23 -0.00099 -0.00094 0.00038
I24 -0.00169 -0.00035 -0.00237

I2 moved by 0.01500 -0.00001 -0.00001
Zn1 0.00697 -0.00889 -0.01103
Zn2 -0.00043 0.00150 -0.00030
Zn3 0.00032 0.00016 0.00075
Zn4 -0.00099 -0.00023 -0.00258
Zn5 -0.00084 0.00035 0.00014
Zn6 -0.00053 0.00225 0.00004
Cu1 -0.00013 0.00002 0.00009
Cu2 0.00040 -0.00084 -0.00032
Cu3 -0.00012 0.00012 0.00070
Cu4 0.00024 0.00106 0.00118
Cu5 0.00069 0.00074 -0.00018
Cu6 -0.00057 0.00023 -0.00004
Ag1 -0.00010 0.00032 0.00063
Ag2 -0.00018 -0.00058 -0.00077
Ag3 0.02344 0.01002 -0.01071
Ag4 0.00912 -0.00516 0.01709
Ag5 0.00023 0.00048 -0.00100
Na1 -0.00019 0.00042 -0.00046
I1 0.00643 -0.00246 -0.00543
I2 -0.06823 0.00898 0.00474
I3 0.00078 0.00184 -0.00061
I4 -0.00061 -0.00064 -0.00099
I5 0.00142 -0.00341 0.00322
I6 0.00037 0.00033 -0.00029
I7 -0.00126 -0.00255 -0.00006
I8 0.00029 -0.00034 0.00150
I9 0.00071 -0.00009 0.00042
I10 0.00091 0.00057 0.00053
I11 0.00610 -0.00140 0.00474
I12 0.00028 0.00014 -0.00081
I13 0.00234 -0.00170 0.00173
I14 -0.00007 0.00014 -0.00029
I15 -0.00076 -0.00083 0.00027
I16 0.00077 -0.00253 -0.00151
I17 0.00464 0.00014 -0.00125
I18 0.00045 0.00105 -0.00045
I19 -0.00121 -0.00038 -0.00002
I20 0.00216 0.00304 -0.00243
I21 0.00150 -0.00139 0.00119
I22 0.00016 0.00002 -0.00053
I23 -0.00087 -0.00098 0.00052
I24 0.00638 0.00048 0.00258

I2 moved by -0.01500 0.00001 0.00001
Zn1 -0.00475 0.00925 0.01059
Zn2 -0.00031 0.00101 -0.00087
Zn3 -0.00100 0.00033 -0.00059
Zn4 0.00104 0.00014 0.00065
Zn5 -0.00084 0.00175 0.00003
Zn6 -0.00031 0.00010 0.00063
Cu1 0.00005 0.00099 -0.00065
Cu2 0.00069 0.00000 0.00045
Cu3 -0.00001 0.00020 0.00060
Cu4 0.00047 -0.00032 -0.00055
Cu5 0.00055 0.00043 0.00014
Cu6 -0.00028 -0.00015 -0.00013
Ag1 -0.00013 -0.00052 0.00040
Ag2 -0.00001 0.00040 -0.00051
Ag3 -0.02238 -0.00853 0.00990
Ag4 -0.00863 0.00772 -0.01889
Ag5 0.00112 0.00049 -0.00103
Na1 -0.00010 -0.00005 -0.00020
I1 -0.00606 0.00100 0.00679
I2 0.06634 -0.00631 -0.00289
I3 -0.00168 -0.00405 0.00152
I4 -0.00047 -0.00069 -0.00073
I5 -0.00074 0.00259 -0.00149
I6 0.00033 0.00048 -0.00023
I7 -0.00038 0.00073 0.00168
I8 -0.00104 -0.00086 -0.00321
I9 0.00031 -0.00060 0.00047
I10 0.00093 0.00029 0.00031
I11 -0.00801 -0.00126 -0.00316
I12 0.00007 0.00013 -0.00095
I13 0.00169 0.00001 -0.00088
I14 0.00009 0.00017 -0.00002
I15 -0.00171 0.00007 -0.00070
I16 0.00038 0.00166 0.00054
I17 -0.00294 -0.00055 0.00209
I18 -0.00029 0.00129 -0.00023
I19 -0.00118 -0.00056 0.00043
I20 -0.00187 -0.00389 0.00129
I21 0.00100 -0.00185 0.00133
I22 -0.00082 0.00063 0.00044
I23 -0.00098 -0.00090 0.00037
I24 -0.00813 -0.00079 -0.00276

I2 moved by -0.00429 0.01437 -0.00001
Zn1 -0.01022 0.02479 0.03026
Zn2 -0.00044 0.00055 -0.00046
Zn3 -0.00045 0.00018 0.00022
Zn4 0.00066 0.00022 -0.00103
Zn5 -0.00061 0.00067 0.00014
Zn6 -0.00053 0.00055 0.00043
Cu1 0.00001 0.00064 -0.00026
Cu2 0.00048 -0.00031 0.00020
Cu3 -0.00028 0.00024 0.00042
Cu4 0.00043 0.00015 0.00013
Cu5 0.00058 0.00052 -0.00004
Cu6 -0.00029 -0.00032 -0.00005
Ag1 0.00031 -0.00096 -0.00052
Ag2 -0.00022 -0.00025 -0.00064
Ag3 0.00461 0.00056 -0.00087
Ag4 -0.00865 0.00443 -0.01452
Ag5 0.00055 0.00048 -0.00098
Na1 0.00019 0.00004 0.00016
I1 -0.00224 -0.00019 0.00344
I2 0.02671 -0.05413 -0.01995
I3 0.00075 0.00131 -0.00049
I4 -0.00069 -0.00059 -0.00081
I5 -0.00190 0.00431 -0.00273
I6 0.00048 0.00053 -0.00030
I7 -0.00245 0.00888 0.00454
I8 -0.00062 -0.00033 -0.00008
I9 0.00055 -0.00012 0.00047
I10 0.00086 0.00044 0.00043
I11 -0.00208 -0.00151 -0.00019
I12 0.00010 0.00013 -0.00086
I13 0.00148 0.00150 -0.00165
I14 0.00003 0.00018 -0.00013
I15 -0.00150 0.00069 0.00131
I16 -0.00117 0.00622 0.00275
I17 -0.00091 0.00016 0.00198
I18 -0.00023 0.00138 -0.00006
I19 -0.00126 -0.00034 0.00016
I20 0.00090 0.00190 -0.00155
I21 0.00133 -0.00149 0.00125
I22 -0.00062 0.00058 0.00013
I23 -0.00091 -0.00108 0.00055
I24 -0.00274 -0.00057 -0.00078

I2 moved by 0.00429 -0.01437 0.00001
Zn1 0.01187 -0.02394 -0.02931
Zn2 -0.00031 0.00197 -0.00070
Zn3 -0.00025 0.00030 -0.00005
Zn4 -0.00061 -0.00031 -0.00092
Zn5 -0.00107 0.00142 0.00004
Zn6 -0.00032 0.00179 0.00025
Cu1 -0.00009 0.00036 -0.00029
Cu2 0.00061 -0.00053 -0.00008
Cu3 0.00014 0.00008 0.00087
Cu4 0.00028 0.00061 0.00051
Cu5 0.00067 0.00065 0.00000
Cu6 -0.00056 0.00041 -0.00012
Ag1 -0.00053 0.00076 0.00153
Ag2 0.00003 0.00007 -0.00064
Ag3 -0.00540 0.00007 0.00094
Ag4 0.00915 -0.00223 0.01321
Ag5 0.00080 0.00049 -0.00105
Na1 -0.00048 0.00033 -0.00081
I1 0.00270 -0.00130 -0.00218
I2 -0.02629 0.05761 0.01909
I3 -0.00168 -0.00350 0.00140
I4 -0.00040 -0.00074 -0.00091
I5 0.00266 -0.00520 0.00456
I6 0.00022 0.00029 -0.00021
I7 0.00077 -0.01040 -0.00280
I8 -0.00013 -0.00086 -0.00164
I9 0.00047 -0.00057 0.00042
I10 0.00098 0.00042 0.00041
I11 -0.00003 -0.00115 0.00165
I12 0.00026 0.00013 -0.00091
I13 0.00255 -0.00316 0.00249
I14 -0.00001 0.00013 -0.00019
I15 -0.00097 -0.00145 -0.00173
I16 0.00240 -0.00733 -0.00387
I17 0.00257 -0.00057 -0.00108
I18 0.00038 0.00097 -0.00062
I19 -0.00113 -0.00060 0.00025
I20 -0.00062 -0.00280 0.00042
I21 0.00119 -0.00175 0.00128
I22 -0.00003 0.00007 -0.00022
I23 -0.00093 -0.00080 0.00033
I24 0.00116 0.00027 0.00066

I2 moved by -0.00399 -0.00541 0.01341
Zn1 -0.00619 0.01616 0.02110
Zn2 -0.00065 0.00037 -0.00114
Zn3 -0.00002 0.00078 -0.00107
Zn4 0.00098 0.00046 -0.00140
Zn5 -0.00092 0.00170 0.00009
Zn6 -0.00071 0.00104 0.00063
Cu1 0.00006 0.00115 -0.00065
Cu2 -0.00005 -0.00061 0.00016
Cu3 -0.00040 0.00032 0.00033
Cu4 0.00041 -0.00028 -0.00062
Cu5 0.00065 0.00126 -0.00050
Cu6 -0.00014 -0.00029 -0.00016
Ag1 -0.00004 0.00016 0.00029
Ag2 0.00007 -0.00018 -0.00053
Ag3 -0.01726 -0.00505 0.00590
Ag4 0.01311 -0.00473 0.01788
Ag5 0.00119 0.00057 -0.00111
Na1 -0.00018 0.00016 0.00021
I1 -0.00597 0.00146 0.00608
I2 0.01847 0.00216 -0.07198
I3 -0.00205 -0.00447 0.00168
I4 -0.00053 -0.00071 -0.00076
I5 0.00289 -0.00455 0.00411
I6 0.00040 0.00045 -0.00037
I7 -0.00108 -0.00054 0.00082
I8 0.00160 0.00135 0.00547
I9 0.00043 -0.00039 0.00093
I10 0.00092 0.00030 0.00023
I11 -0.00258 -0.00148 -0.00002
I12 0.00025 0.00007 -0.00089
I13 0.00294 -0.00327 0.00281
I14 -0.00007 0.00016 0.00014
I15 -0.00043 0.00086 0.00370
I16 0.00022 0.00189 0.00035
I17 -0.00218 0.00005 0.00249
I18 -0.00021 0.00106 0.00019
I19 -0.00119 -0.00061 0.00051
I20 -0.00197 -0.00451 0.00122
I21 0.00109 -0.00159 0.00172
I22 -0.00063 0.00068 0.00076
I23 -0.00108 -0.00115 0.00053
I24 0.00084 -0.00017 0.00090

I2 moved by 0.00399 0.00541 -0.01341
Zn1 0.00797 -0.01502 -0.02095
Zn2 -0.00011 0.00215 -0.00004
Zn3 -0.00067 -0.00030 0.00124
Zn4 -0.00094 -0.00056 -0.00055
Zn5 -0.00076 0.00040 0.00008
Zn6 -0.00013 0.00129 0.00004
Cu1 -0.00014 -0.00014 0.00010
Cu2 0.00113 -0.00023 -0.00003
Cu3 0.00027 0.00000 0.00096
Cu4 0.00030 0.00103 0.00125
Cu5 0.00060 -0.00008 0.00046
Cu6 -0.00071 0.00037 -0.00001
Ag1 -0.00019 -0.00036 0.00074
Ag2 -0.00025 -0.00001 -0.00074
Ag3 0.01754 0.00602 -0.00601
Ag4 -0.01333 0.00725 -0.01978
Ag5 0.00015 0.00041 -0.00093
Na1 -0.00011 0.00020 -0.00086
I1 0.00632 -0.00290 -0.00476
I2 -0.01852 0.00034 0.07275
I3 0.00110 0.00222 -0.00076
I4 -0.00055 -0.00061 -0.00095
I5 -0.00213 0.00366 -0.00234
I6 0.00030 0.00037 -0.00015
I7 -0.00057 -0.00131 0.00081
I8 -0.00228 -0.00250 -0.00706
I9 0.00059 -0.00030 -0.00005
I10 0.00093 0.00055 0.00061
I11 0.00046 -0.00117 0.00146
I12 0.00011 0.00019 -0.00087
I13 0.00106 0.00165 -0.00199
I14 0.00009 0.00015 -0.00046
I15 -0.00205 -0.00166 -0.00424
I16 0.00093 -0.00275 -0.00130
I17 0.00391 -0.00048 -0.00165
I18 0.00036 0.00128 -0.00087
I19 -0.00119 -0.00032 -0.00010
I20 0.00227 0.00369 -0.00236
I21 0.00142 -0.00165 0.00081
I22 -0.00002 -0.00003 -0.00085
I23 -0.00076 -0.00074 0.00036
I24 -0.00238 -0.00011 -0.00102

I3 moved by 0.01500 -0.00001 -0.00001
Zn1 0.00048 0.00014 -0.00012
Zn2 -0.00047 0.00123 -0.00074
Zn3 0.00000 0.00000 -0.00034
Zn4 -0.00012 -0.00018 -0.00095
Zn5 0.00153 0.00939 -0.00228
Zn6 -0.00162 0.00142 0.00081
Cu1 0.00399 -0.00680 -0.01029
Cu2 0.00069 -0.00094 0.00024
Cu3 -0.00021 -0.00001 0.00106
Cu4 0.00040 0.00098 0.00026
Cu5 0.00031 0.00032 0.00001
Cu6 -0.00070 0.00016 -0.00059
Ag1 -0.00068 -0.00009 0.00057
Ag2 0.01303 -0.00414 0.01632
Ag3 -0.00032 0.00040 -0.00008
Ag4 0.00023 0.00117 -0.00057
Ag5 0.00080 0.00048 -0.00072
Na1 -0.00042 0.00009 -0.00021
I1 0.00049 -0.00185 0.00002
I2 0.00115 0.00349 -0.00049
I3 -0.04429 0.00207 -0.00479
I4 0.00064 -0.00368 0.00179
I5 0.00585 0.00058 0.00161
I6 0.00564 0.00090 0.00095
I7 -0.00068 -0.00085 0.00079
I8 -0.00007 -0.00030 -0.00092
I9 0.00294 0.00341 -0.00110
I10 0.00062 -0.00135 -0.00056
I11 -0.00091 -0.00128 0.00065
I12 0.00761 -0.00049 -0.00507
I13 0.00192 -0.00084 0.00053
I14 0.00035 0.00056 0.00160
I15 -0.00116 -0.00039 -0.00023
I16 0.00243 -0.00036 -0.00140
I17 0.00089 -0.00014 0.00048
I18 0.00009 0.00118 -0.00047
I19 -0.00103 -0.00074 0.00042
I20 0.00019 -0.00048 -0.00040
I21 0.00159 -0.00146 0.00272
I22 -0.00038 0.00029 -0.00003
I23 -0.00073 -0.00110 0.00031
I24 -0.00007 -0.00079 0.00120

I3 moved by -0.01500 0.00001 0.00001
Zn1 0.00155 0.00014 -0.00039
Zn2 -0.00027 0.00130 -0.00043
Zn3 -0.00070 0.00049 0.00051
Zn4 0.00016 0.00010 -0.00099
Zn5 -0.00303 -0.00703 0.00236
Zn6 0.00076 0.00091 -0.00012
Cu1 -0.00398 0.00801 0.00999
Cu2 0.00039 0.00010 -0.00012
Cu3 0.00007 0.00034 0.00023
Cu4 0.00031 -0.00022 0.00039
Cu5 0.00094 0.00085 -0.00005
Cu6 -0.00015 -0.00008 0.00042
Ag1 0.00045 -0.00012 0.00045
Ag2 -0.01363 0.00419 -0.01851
Ag3 -0.00035 0.00032 0.00008
Ag4 0.00042 0.00117 -0.00048
Ag5 0.00054 0.00049 -0.00131
Na1 0.00013 0.00028 -0.00044
I1 -0.00001 0.00037 0.00121
I2 -0.00131 0.00022 0.00098
I3 0.04358 -0.00495 0.00638
I4 -0.00173 0.00234 -0.00350
I5 -0.00495 -0.00132 0.00013
I6 -0.00507 -0.00011 -0.00149
I7 -0.00098 -0.00093 0.00085
I8 -0.00067 -0.00089 -0.00077
I9 -0.00194 -0.00415 0.00201
I10 0.00121 0.00222 0.00140
I11 -0.00118 -0.00138 0.00082
I12 -0.00736 0.00076 0.00339
I13 0.00210 -0.00085 0.00033
I14 -0.00035 -0.00027 -0.00196
I15 -0.00131 -0.00038 -0.00022
I16 -0.00122 -0.00050 0.00038
I17 0.00078 -0.00026 0.00041
I18 0.00006 0.00117 -0.00021
I19 -0.00136 -0.00019 -0.00001
I20 0.00008 -0.00043 -0.00072
I21 0.00091 -0.00177 -0.00017
I22 -0.00028 0.00035 -0.00006
I23 -0.00111 -0.00079 0.00058
I24 -0.00151 0.00050 -0.00133

I3 moved by -0.00429 0.01437 -0.00001
Zn1 0.00032 -0.00045 -0.00036
Zn2 -0.00048 0.00134 -0.00025
Zn3 -0.00007 -0.00053 -0.00026
Zn4 0.00053 0.00039 -0.00007
Zn5 0.00494 0.04418 -0.01130
Zn6 0.00043 0.00058 0.00051
Cu1 -0.00621 0.01149 0.01299
Cu2 0.00058 -0.00100 0.00022
Cu3 -0.00018 0.00071 0.00088
Cu4 0.00069 -0.00081 -0.00040
Cu5 0.00057 0.00043 0.00004
Cu6 -0.00020 -0.00002 0.00021
Ag1 0.00049 0.00007 0.00045
Ag2 -0.00572 0.00081 -0.00765
Ag3 -0.00081 0.00031 0.00008
Ag4 0.00011 0.00106 -0.00018
Ag5 0.00022 0.00043 -0.00188
Na1 0.00046 0.00039 -0.00065
I1 -0.00126 0.00722 0.00351
I2 0.00242 0.00465 -0.00099
I3 0.01598 -0.08837 0.00447
I4 -0.00314 0.00582 -0.00536
I5 -0.00089 -0.00065 0.00065
I6 -0.00125 0.00021 -0.00102
I7 -0.00077 -0.00070 0.00087
I8 0.00007 -0.00013 -0.00095
I9 0.00236 0.00353 -0.00111
I10 -0.00021 0.00804 0.00335
I11 -0.00106 -0.00113 0.00068
I12 -0.00465 0.00041 0.00231
I13 0.00200 -0.00076 0.00042
I14 -0.00022 0.00137 0.00290
I15 -0.00125 -0.00049 -0.00036
I16 -0.00047 -0.00050 0.00005
I17 0.00077 -0.00033 0.00033
I18 0.00006 0.00096 -0.00049
I19 -0.00152 0.00019 -0.00021
I20 0.00040 -0.00018 -0.00023
I21 0.00078 -0.00161 0.00154
I22 -0.00020 0.00043 -0.00007
I23 -0.00117 -0.00058 0.00037
I24 -0.00247 0.00321 -0.00302

I3 moved by 0.00429 -0.01437 0.00001
Zn1 0.00170 0.00072 -0.00015
Zn2 -0.00027 0.00119 -0.00092
Zn3 -0.00063 0.00103 0.00044
Zn4 -0.00048 -0.00048 -0.00184
Zn5 -0.00716 -0.04519 0.01248
Zn6 -0.00128 0.00177 0.00015
Cu1 0.00568 -0.00989 -0.01242
Cu2 0.00050 0.00016 -0.00010
Cu3 0.00005 -0.00039 0.00041
Cu4 0.00002 0.00158 0.00103
Cu5 0.00068 0.00074 -0.00008
Cu6 -0.00064 0.00010 -0.00038
Ag1 -0.00072 -0.00028 0.00057
Ag2 0.00540 -0.00109 0.00618
Ag3 0.00013 0.00042 -0.00007
Ag4 0.00052 0.00128 -0.00086
Ag5 0.00113 0.00054 -0.00015
Na1 -0.00075 -0.00003 0.00000
I1 0.00169 -0.00847 -0.00220
I2 -0.00252 -0.00091 0.00145
I3 -0.01575 0.08884 -0.00556
I4 0.00210 -0.00725 0.00376
I5 0.00155 -0.00013 0.00104
I6 0.00196 0.00059 0.00051
I7 -0.00089 -0.00108 0.00077
I8 -0.00081 -0.00107 -0.00074
I9 -0.00137 -0.00426 0.00202
I10 0.00207 -0.00741 -0.00261
I11 -0.00103 -0.00153 0.00079
I12 0.00498 -0.00018 -0.00405
I13 0.00203 -0.00093 0.00045
I14 0.00023 -0.00109 -0.00327
I15 -0.00123 -0.00028 -0.00009
I16 0.00163 -0.00035 -0.00102
I17 0.00089 -0.00008 0.00057
I18 0.00010 0.00139 -0.00020
I19 -0.00087 -0.00112 0.00062
I20 -0.00012 -0.00073 -0.00090
I21 0.00172 -0.00162 0.00104
I22 -0.00045 0.00022 -0.00003
I23 -0.00068 -0.00130 0.00051
I24 0.00086 -0.00344 0.00284

I3 moved by -0.00399 -0.00541 0.01341
Zn1 0.00159 0.00050 -0.00025
Zn2 0.00061 0.00155 -0.00139
Zn3 0.00052 -0.00027 -0.00031
Zn4 -0.00055 -0.00035 -0.00206
Zn5 -0.00570 -0.03147 0.01141
Zn6 -0.00040 0.00143 0.00124
Cu1 -0.00774 0.01201 0.01574
Cu2 0.00043 0.00024 -0.00019
Cu3 0.00019 0.00020 0.00010
Cu4 0.00029 0.00151 0.00048
Cu5 0.00039 0.00056 -0.00009
Cu6 -0.00018 0.00014 -0.00035
Ag1 -0.00063 -0.00020 0.00059
Ag2 0.01141 -0.00325 0.01035
Ag3 -0.00005 0.00047 -0.00007
Ag4 0.00069 0.00137 -0.00083
Ag5 0.00043 -0.00005 -0.00103
Na1 -0.00001 0.00005 -0.00032
I1 -0.00001 -0.00232 0.00076
I2 -0.00239 -0.00093 0.00144
I3 0.00546 0.03440 -0.06550
I4 0.00247 -0.00675 0.00331
I5 0.00056 -0.00036 0.00059
I6 0.00150 0.00014 0.00037
I7 -0.00101 -0.00111 0.00076
I8 -0.00065 -0.00103 -0.00063
I9 -0.00228 -0.00515 0.00193
I10 0.00089 0.00113 0.00074
I11 -0.00112 -0.00138 0.00075
I12 -0.00667 0.00114 0.00258
I13 0.00187 -0.00089 0.00045
I14 0.00140 0.00298 0.00745
I15 -0.00124 -0.00047 -0.00005
I16 -0.00089 -0.00049 0.00091
I17 0.00082 -0.00015 0.00055
I18 0.00015 0.00138 -0.00014
I19 -0.00111 -0.00093 0.00067
I20 0.00032 -0.00049 0.00014
I21 0.00112 0.00008 0.00622
I22 -0.00055 0.00025 0.00015
I23 -0.00083 -0.00118 0.00084
I24 0.00092 -0.00229 0.00267

I3 moved by 0.00399 0.00541 -0.01341
Zn1 0.00046 -0.00023 -0.00027
Zn2 -0.00137 0.00096 0.00022
Zn3 -0.00121 0.00075 0.00049
Zn4 0.00060 0.00027 0.00013
Zn5 0.00398 0.03215 -0.01116
Zn6 -0.00044 0.00092 -0.00057
Cu1 0.00732 -0.01029 -0.01566
Cu2 0.00065 -0.00108 0.00031
Cu3 -0.00033 0.00013 0.00119
Cu4 0.00042 -0.00074 0.00017
Cu5 0.00086 0.00062 0.00005
Cu6 -0.00067 -0.00006 0.00018
Ag1 0.00041 -0.00001 0.00043
Ag2 -0.01225 0.00314 -0.01209
Ag3 -0.00062 0.00025 0.00007
Ag4 -0.00004 0.00097 -0.00021
Ag5 0.00091 0.00103 -0.00101
Na1 -0.00028 0.00032 -0.00033
I1 0.00049 0.00079 0.00045
I2 0.00229 0.00471 -0.00097
I3 -0.00536 -0.03593 0.06606
I4 -0.00347 0.00530 -0.00494
I5 0.00010 -0.00043 0.00109
I6 -0.00077 0.00068 -0.00089
I7 -0.00065 -0.00068 0.00087
I8 -0.00009 -0.00016 -0.00107
I9 0.00323 0.00438 -0.00103
I10 0.00093 -0.00023 0.00014
I11 -0.00097 -0.00128 0.00072
I12 0.00691 -0.00086 -0.00431
I13 0.00215 -0.00080 0.00041
I14 -0.00133 -0.00263 -0.00764
I15 -0.00123 -0.00030 -0.00040
I16 0.00212 -0.00037 -0.00193
I17 0.00084 -0.00025 0.00035
I18 0.00001 0.00096 -0.00054
I19 -0.00127 0.00000 -0.00026
I20 -0.00004 -0.00041 -0.00126
I21 0.00139 -0.00337 -0.00378
I22 -0.00010 0.00040 -0.00025
I23 -0.00101 -0.00069 0.00004
I24 -0.00254 0.00206 -0.00283

I4 moved by 0.01500 -0.00001 -0.00001
Zn1 0.00071 0.00088 -0.00033
Zn2 -0.00029 0.00175 -0.00017
Zn3 0.00000 0.00125 0.00004
Zn4 -0.00024 -0.00063 -0.00148
Zn5 0.01854 -0.00200 0.02372
Zn6 -0.00143 0.00122 0.00040
Cu1 -0.00013 0.00099 -0.00020
Cu2 0.00018 -0.00122 -0.00009
Cu3 -0.00088 0.00055 0.00139
Cu4 0.00044 0.00037 0.00086
Cu5 0.00058 0.00043 -0.00019
Cu6 -0.00029 0.00006 -0.00045
Ag1 0.03129 0.01042 -0.00924
Ag2 -0.00051 -0.00010 -0.00094
Ag3 -0.00018 0.00025 -0.00025
Ag4 0.00038 0.00154 -0.00018
Ag5 0.00022 0.00053 -0.00140
Na1 0.00034 0.00028 -0.00015
I1 0.00033 -0.00259 -0.00009
I2 -0.00016 0.00167 0.00017
I3 0.00074 -0.00345 0.00316
I4 -0.08532 -0.00721 -0.01806
I5 0.00355 0.00216 -0.00050
I6 0.00047 0.00041 -0.00016
I7 0.00392 -0.00267 -0.00280
I8 -0.00026 -0.00053 -0.00074
I9 0.00871 0.00057 0.00309
I10 0.00130 0.00048 0.00328
I11 -0.00080 -0.00083 0.00074
I12 0.00031 -0.00003 -0.00090
I13 0.00183 -0.00101 0.00049
I14 0.00016 -0.00030 -0.00037
I15 0.00454 -0.00245 -0.00521
I16 0.00046 -0.00051 -0.00053
I17 0.00109 0.00060 0.00261
I18 0.00537 0.00179 0.00153
I19 0.00046 -0.00388 0.00356
I20 0.00052 -0.00076 -0.00041
I21 0.00125 -0.00168 0.00135
I22 0.00408 0.00449 -0.00232
I23 -0.00086 -0.00068 0.00066
I24 -0.00044 -0.00019 0.00014

I4 moved by -0.01500 0.00001 0.00001
Zn1 0.00131 -0.00061 -0.00018
Zn2 -0.00047 0.00077 -0.00100
Zn3 -0.00069 -0.00076 0.00013
Zn4 0.00028 0.00054 -0.00044
Zn5 -0.02075 0.00433 -0.02480
Zn6 0.00060 0.00113 0.00026
Cu1 0.00006 0.00001 -0.00035
Cu2 0.00090 0.00038 0.00021
Cu3 0.00075 -0.00023 -0.00010
Cu4 0.00027 0.00050 -0.00026
Cu5 0.00066 0.00074 0.00016
Cu6 -0.00055 0.00002 0.00027
Ag1 -0.02925 -0.00978 0.00950
Ag2 0.00032 -0.00007 -0.00034
Ag3 -0.00048 0.00048 0.00025
Ag4 0.00027 0.00079 -0.00089
Ag5 0.00112 0.00044 -0.00063
Na1 -0.00063 0.00008 -0.00050
I1 0.00014 0.00113 0.00132
I2 -0.00002 0.00201 0.00033
I3 -0.00163 0.00131 -0.00228
I4 0.08258 0.00465 0.01828
I5 -0.00285 -0.00291 0.00217
I6 0.00023 0.00040 -0.00035
I7 -0.00549 0.00084 0.00434
I8 -0.00047 -0.00067 -0.00095
I9 -0.00792 -0.00129 -0.00226
I10 0.00055 0.00039 -0.00242
I11 -0.00129 -0.00183 0.00073
I12 0.00003 0.00029 -0.00086
I13 0.00219 -0.00069 0.00038
I14 -0.00014 0.00060 0.00005
I15 -0.00716 0.00175 0.00494
I16 0.00070 -0.00035 -0.00044
I17 0.00056 -0.00100 -0.00170
I18 -0.00506 0.00055 -0.00214
I19 -0.00284 0.00293 -0.00311
I20 -0.00025 -0.00015 -0.00071
I21 0.00126 -0.00156 0.00118
I22 -0.00472 -0.00387 0.00225
I23 -0.00098 -0.00120 0.00023
I24 -0.00115 -0.00010 -0.00027

I4 moved by -0.00429 0.01437 -0.00001
Zn1 0.00174 -0.00001 -0.00054
Zn2 -0.00068 0.00153 -0.00005
Zn3 -0.00051 -0.00085 -0.00062
Zn4 0.00042 0.00002 -0.00070
Zn5 -0.00935 0.00405 -0.01167
Zn6 -0.00121 0.00109 0.00037
Cu1 0.00021 -0.00084 -0.00005
Cu2 0.00035 -0.00031 -0.00017
Cu3 0.00015 0.00003 0.00041
Cu4 -0.00187 0.02920 -0.00484
Cu5 0.00058 0.00033 -0.00032
Cu6 -0.00044 -0.00006 0.00019
Ag1 0.00038 -0.00233 0.00028
Ag2 0.00062 -0.00009 0.00020
Ag3 -0.00046 0.00032 0.00023
Ag4 0.00027 0.00097 -0.00051
Ag5 0.00064 0.00060 -0.00108
Na1 -0.00025 0.00026 -0.00027
I1 -0.00169 0.00773 0.00329
I2 -0.00004 0.00197 0.00026
I3 -0.00370 0.00533 -0.00543
I4 0.01789 -0.06125 0.02176
I5 0.00205 0.00248 -0.00032
I6 0.00032 0.00044 -0.00037
I7 -0.00221 -0.00018 0.00235
I8 -0.00054 -0.00059 -0.00084
I9 -0.00104 -0.00091 -0.00030
I10 0.00096 0.00074 0.00214
I11 -0.00092 -0.00106 0.00063
I12 0.00015 0.00021 -0.00081
I13 0.00202 -0.00088 0.00052
I14 -0.00070 0.00297 0.00142
I15 -0.00410 0.00007 0.00231
I16 0.00056 -0.00039 -0.00057
I17 0.00100 -0.00027 0.00088
I18 -0.00091 0.00098 -0.00107
I19 -0.00370 0.00541 -0.00405
I20 -0.00013 -0.00005 -0.00085
I21 0.00127 -0.00172 0.00108
I22 0.00496 0.00576 -0.00282
I23 -0.00097 -0.00080 0.00044
I24 -0.00112 0.00011 -0.00051

I4 moved by 0.00429 -0.01437 0.00001
Zn1 0.00030 0.00029 0.00002
Zn2 -0.00008 0.00102 -0.00111
Zn3 -0.00017 0.00132 0.00078
Zn4 -0.00037 -0.00011 -0.00123
Zn5 0.00761 -0.00214 0.01173
Zn6 0.00036 0.00125 0.00030
Cu1 -0.00028 0.00184 -0.00052
Cu2 0.00073 -0.00053 0.00028
Cu3 -0.00028 0.00029 0.00088
Cu4 0.00261 -0.03142 0.00628
Cu5 0.00067 0.00084 0.00028
Cu6 -0.00041 0.00015 -0.00036
Ag1 -0.00080 0.00204 0.00081
Ag2 -0.00080 -0.00009 -0.00146
Ag3 -0.00021 0.00041 -0.00023
Ag4 0.00038 0.00136 -0.00054
Ag5 0.00070 0.00037 -0.00096
Na1 -0.00004 0.00011 -0.00037
I1 0.00223 -0.00945 -0.00216
I2 -0.00014 0.00171 0.00024
I3 0.00275 -0.00737 0.00619
I4 -0.01872 0.06332 -0.02421
I5 -0.00136 -0.00325 0.00201
I6 0.00038 0.00037 -0.00015
I7 0.00055 -0.00161 -0.00072
I8 -0.00020 -0.00060 -0.00085
I9 0.00206 0.00021 0.00119
I10 0.00088 0.00012 -0.00127
I11 -0.00117 -0.00159 0.00084
I12 0.00020 0.00005 -0.00096
I13 0.00201 -0.00081 0.00035
I14 0.00069 -0.00253 -0.00167
I15 0.00160 -0.00085 -0.00273
I16 0.00060 -0.00047 -0.00040
I17 0.00066 -0.00014 0.00000
I18 0.00105 0.00137 0.00040
I19 0.00140 -0.00641 0.00458
I20 0.00040 -0.00086 -0.00027
I21 0.00125 -0.00152 0.00144
I22 -0.00570 -0.00519 0.00276
I23 -0.00088 -0.00108 0.00045
I24 -0.00047 -0.00040 0.00038

I4 moved by -0.00399 -0.00541 0.01341
Zn1 0.00082 -0.00033 0.00014
Zn2 -0.00004 0.00077 -0.00154
Zn3 -0.00019 0.00184 0.00015
Zn4 -0.00004 -0.00044 -0.00152
Zn5 0.01842 -0.00454 0.02766
Zn6 0.00033 0.00110 0.00029
Cu1 -0.00022 0.00103 -0.00012
Cu2 0.00084 -0.00033 0.00049
Cu3 -0.00012 -0.00001 0.00079
Cu4 0.00220 -0.01451 0.00267
Cu5 0.00061 0.00077 0.00009
Cu6 -0.00029 -0.00008 -0.00054
Ag1 -0.02219 -0.00664 0.00614
Ag2 -0.00065 -0.00014 -0.00135
Ag3 -0.00013 0.00027 -0.00024
Ag4 0.00040 0.00092 -0.00103
Ag5 0.00011 0.00085 -0.00185
Na1 0.00023 0.00031 -0.00066
I1 0.00036 -0.00198 0.00065
I2 -0.00020 0.00187 0.00035
I3 0.00266 -0.00605 0.00497
I4 0.00774 0.04174 -0.06685
I5 -0.00229 -0.00371 0.00218
I6 0.00036 0.00046 -0.00018
I7 -0.00399 0.00080 0.00326
I8 -0.00038 -0.00055 -0.00094
I9 -0.00010 -0.00048 0.00054
I10 0.00299 0.00208 0.00753
I11 -0.00125 -0.00169 0.00094
I12 0.00022 0.00016 -0.00091
I13 0.00197 -0.00082 0.00049
I14 0.00017 -0.00050 -0.00059
I15 -0.00619 0.00164 0.00397
I16 0.00062 -0.00039 -0.00034
I17 0.00163 0.00126 0.00458
I18 0.00047 0.00114 0.00069
I19 0.00180 -0.00623 0.00443
I20 0.00050 -0.00099 0.00016
I21 0.00116 -0.00162 0.00157
I22 -0.00664 -0.00586 0.00254
I23 -0.00086 -0.00089 0.00091
I24 -0.00082 -0.00020 0.00049

I4 moved by 0.00399 0.00541 -0.01341
Zn1 0.00121 0.00060 -0.00065
Zn2 -0.00072 0.00174 0.00036
Zn3 -0.00050 -0.00134 0.00002
Zn4 0.00008 0.00037 -0.00040
Zn5 -0.02116 0.00674 -0.02831
Zn6 -0.00117 0.00125 0.00038
Cu1 0.00015 -0.00003 -0.00043
Cu2 0.00024 -0.00052 -0.00036
Cu3 -0.00001 0.00034 0.00050
Cu4 -0.00137 0.01441 -0.00204
Cu5 0.00064 0.00041 -0.00013
Cu6 -0.00055 0.00016 0.00037
Ag1 0.02290 0.00664 -0.00512
Ag2 0.00046 -0.00004 0.00008
Ag3 -0.00053 0.00046 0.00024
Ag4 0.00024 0.00142 -0.00003
Ag5 0.00124 0.00012 -0.00018
Na1 -0.00052 0.00005 0.00000
I1 0.00011 0.00053 0.00060
I2 0.00001 0.00181 0.00016
I3 -0.00362 0.00403 -0.00417
I4 -0.00868 -0.04259 0.06594
I5 0.00301 0.00301 -0.00051
I6 0.00034 0.00036 -0.00033
I7 0.00238 -0.00261 -0.00166
I8 -0.00036 -0.00064 -0.00076
I9 0.00117 -0.00020 0.00035
I10 -0.00119 -0.00128 -0.00681
I11 -0.00084 -0.00097 0.00053
I12 0.00013 0.00010 -0.00085
I13 0.00205 -0.00087 0.00037
I14 -0.00015 0.00079 0.00027
I15 0.00358 -0.00234 -0.00433
I16 0.00054 -0.00046 -0.00063
I17 0.00006 -0.00162 -0.00357
I18 -0.00035 0.00119 -0.00140
I19 -0.00410 0.00521 -0.00393
I20 -0.00023 0.00007 -0.00128
I21 0.00135 -0.00162 0.00096
I22 0.00587 0.00641 -0.00262
I23 -0.00098 -0.00100 -0.00003
I24 -0.00077 -0.00009 -0.00063

I5 moved by 0.01500 -0.00001 -0.00001
Zn1 0.00043 0.00003 -0.00059
Zn2 -0.00053 0.00118 -0.00039
Zn3 -0.00029 0.00151 0.00127
Zn4 0.00006 -0.00029 -0.00056
Zn5 -0.00157 0.00123 -0.00082
Zn6 0.05197 0.01394 -0.01037
Cu1 -0.00158 0.00025 -0.00010
Cu2 0.00081 -0.00062 -0.00028
Cu3 -0.00024 0.00070 0.00032
Cu4 0.00049 -0.00018 0.00042
Cu5 0.00250 -0.00164 -0.00466
Cu6 -0.00026 0.00010 0.00039
Ag1 -0.00175 -0.00386 0.00153
Ag2 -0.00095 -0.00032 -0.00081
Ag3 0.00004 0.00032 0.00034
Ag4 0.00005 0.00104 -0.00066
Ag5 0.00061 0.00057 -0.00090
Na1 -0.00020 0.00024 -0.00041
I1 0.00048 -0.00076 0.00056
I2 0.00099 -0.00020 0.00254
I3 0.00484 -0.00075 0.00241
I4 0.00265 0.00206 -0.00176
I5 -0.08529 -0.00708 0.02213
I6 0.00640 -0.00060 -0.00531
I7 -0.00069 -0.00152 0.00024
I8 -0.00041 -0.00282 -0.00160
I9 0.00068 -0.00037 0.00056
I10 0.00116 0.00066 0.00039
I11 0.00199 0.00285 -0.00111
I12 0.00829 0.00107 0.00053
I13 0.00274 -0.00101 0.00007
I14 0.00630 -0.00160 -0.00548
I15 -0.00122 -0.00048 -0.00021
I16 0.00068 -0.00045 -0.00033
I17 0.00091 -0.00021 0.00033
I18 0.00075 0.00049 0.00096
I19 -0.00125 -0.00062 -0.00002
I20 -0.00002 -0.00057 -0.00083
I21 0.00162 -0.00169 0.00102
I22 0.00001 0.00058 -0.00015
I23 -0.00047 -0.00115 0.00150
I24 -0.00072 -0.00004 -0.00015

I5 moved by -0.01500 0.00001 0.00001
Zn1 0.00159 0.00024 0.00008
Zn2 -0.00022 0.00135 -0.00078
Zn3 -0.00040 -0.00105 -0.00112
Zn4 -0.00001 0.00020 -0.00137
Zn5 -0.00011 0.00087 0.00100
Zn6 -0.04932 -0.01054 0.00999
Cu1 0.00149 0.00074 -0.00044
Cu2 0.00027 -0.00022 0.00040
Cu3 0.00011 -0.00037 0.00097
Cu4 0.00022 0.00094 0.00022
Cu5 -0.00117 0.00293 0.00479
Cu6 -0.00058 -0.00002 -0.00056
Ag1 0.00150 0.00380 -0.00056
Ag2 0.00076 0.00013 -0.00046
Ag3 -0.00071 0.00041 -0.00034
Ag4 0.00059 0.00131 -0.00040
Ag5 0.00074 0.00040 -0.00113
Na1 -0.00009 0.00012 -0.00025
I1 0.00000 -0.00072 0.00067
I2 -0.00117 0.00390 -0.00206
I3 -0.00596 -0.00143 -0.00161
I4 -0.00375 -0.00340 0.00005
I5 0.08245 0.00497 -0.01938
I6 -0.00560 0.00138 0.00468
I7 -0.00097 -0.00024 0.00139
I8 -0.00031 0.00160 -0.00010
I9 0.00034 -0.00032 0.00033
I10 0.00068 0.00019 0.00045
I11 -0.00405 -0.00546 0.00256
I12 -0.00773 -0.00079 -0.00223
I13 0.00127 -0.00069 0.00080
I14 -0.00638 0.00192 0.00526
I15 -0.00126 -0.00029 -0.00023
I16 0.00049 -0.00041 -0.00063
I17 0.00075 -0.00019 0.00057
I18 -0.00060 0.00186 -0.00166
I19 -0.00114 -0.00030 0.00043
I20 0.00029 -0.00034 -0.00029
I21 0.00089 -0.00155 0.00150
I22 -0.00065 0.00007 0.00006
I23 -0.00139 -0.00074 -0.00066
I24 -0.00087 -0.00025 0.00002

I5 moved by -0.00429 0.01437 -0.00001
Zn1 0.00140 -0.00103 0.00127
Zn2 -0.00048 0.00129 -0.00086
Zn3 -0.00045 -0.00031 -0.00016
Zn4 -0.00013 0.00061 -0.00052
Zn5 -0.00096 0.00079 -0.00018
Zn6 -0.00427 0.00223 0.00158
Cu1 0.00026 0.00054 -0.00033
Cu2 0.00016 -0.00107 -0.00024
Cu3 0.00030 0.00005 0.00061
Cu4 0.00039 0.00018 0.00032
Cu5 -0.00421 0.00970 0.01568
Cu6 -0.00046 0.00009 -0.00035
Ag1 -0.00096 0.03138 -0.01039
Ag2 0.00034 0.00018 -0.00065
Ag3 -0.00004 0.00024 0.00059
Ag4 0.00057 0.00132 -0.00011
Ag5 0.00086 0.00018 -0.00108
Na1 -0.00033 0.00009 -0.00050
I1 0.00011 -0.00068 0.00053
I2 -0.00333 0.00637 -0.00418
I3 -0.00108 -0.00116 0.00018
I4 0.00096 0.00213 -0.00201
I5 0.01878 -0.07303 -0.00758
I6 -0.00291 0.00070 0.00289
I7 -0.00184 0.00509 0.00178
I8 -0.00206 0.00940 0.00138
I9 0.00055 -0.00029 0.00053
I10 0.00110 0.00079 0.00056
I11 0.00221 0.00370 -0.00115
I12 -0.00133 -0.00035 -0.00129
I13 0.00174 -0.00066 0.00048
I14 -0.00186 0.00096 0.00240
I15 -0.00122 -0.00048 -0.00019
I16 0.00089 -0.00032 0.00032
I17 0.00082 -0.00029 0.00040
I18 -0.00198 0.00407 -0.00390
I19 -0.00112 -0.00035 0.00033
I20 0.00013 -0.00042 -0.00058
I21 0.00101 -0.00138 0.00123
I22 -0.00008 0.00062 0.00001
I23 -0.00057 -0.00056 0.00332
I24 -0.00093 -0.00028 -0.00013

I5 moved by 0.00429 -0.01437 0.00001
Zn1 0.00064 0.00131 -0.00178
Zn2 -0.00027 0.00123 -0.00031
Zn3 -0.00025 0.00079 0.00033
Zn4 0.00018 -0.00070 -0.00140
Zn5 -0.00073 0.00131 0.00034
Zn6 0.00313 0.00004 -0.00083
Cu1 -0.00034 0.00047 -0.00023
Cu2 0.00092 0.00022 0.00036
Cu3 -0.00043 0.00028 0.00068
Cu4 0.00032 0.00057 0.00033
Cu5 0.00522 -0.00822 -0.01473
Cu6 -0.00038 -0.00001 0.00018
Ag1 0.00063 -0.03390 0.01233
Ag2 -0.00053 -0.00036 -0.00062
Ag3 -0.00063 0.00049 -0.00059
Ag4 0.00008 0.00102 -0.00093
Ag5 0.00049 0.00080 -0.00095
Na1 0.00004 0.00028 -0.00015
I1 0.00037 -0.00080 0.00071
I2 0.00305 -0.00259 0.00452
I3 0.00019 -0.00099 0.00071
I4 -0.00207 -0.00349 0.00033
I5 -0.01746 0.07420 0.00738
I6 0.00363 0.00013 -0.00344
I7 0.00022 -0.00704 -0.00020
I8 0.00129 -0.01034 -0.00301
I9 0.00047 -0.00040 0.00036
I10 0.00074 0.00007 0.00028
I11 -0.00426 -0.00632 0.00259
I12 0.00167 0.00061 -0.00046
I13 0.00228 -0.00103 0.00038
I14 0.00187 -0.00067 -0.00270
I15 -0.00125 -0.00029 -0.00027
I16 0.00027 -0.00054 -0.00128
I17 0.00084 -0.00011 0.00049
I18 0.00218 -0.00179 0.00332
I19 -0.00126 -0.00058 0.00008
I20 0.00014 -0.00048 -0.00054
I21 0.00151 -0.00186 0.00130
I22 -0.00057 0.00003 -0.00010
I23 -0.00127 -0.00133 -0.00246
I24 -0.00066 -0.00001 -0.00001

I5 moved by -0.00399 -0.00541 0.01341
Zn1 0.00107 0.00014 -0.00034
Zn2 -0.00070 0.00145 -0.00088
Zn3 -0.00055 -0.00075 -0.00080
Zn4 0.00026 0.00044 -0.00207
Zn5 -0.00026 0.00109 0.00050
Zn6 -0.02550 -0.00534 0.00632
Cu1 0.00033 0.00041 -0.00020
Cu2 0.00047 -0.00004 0.00050
Cu3 -0.00041 0.00009 0.00088
Cu4 0.00023 0.00081 0.00022
Cu5 -0.00572 0.01131 0.01672
Cu6 -0.00058 0.00005 -0.00080
Ag1 0.00119 -0.02224 0.00629
Ag2 0.00095 0.00028 -0.00063
Ag3 -0.00072 0.00053 -0.00071
Ag4 0.00022 0.00119 -0.00093
Ag5 0.00120 0.00008 -0.00156
Na1 -0.00026 0.00007 -0.00043
I1 0.00026 -0.00067 0.00073
I2 0.00276 -0.00180 0.00372
I3 -0.00156 -0.00115 -0.00026
I4 -0.00355 -0.00422 0.00033
I5 0.04298 0.02806 -0.05657
I6 -0.00621 0.00192 0.00464
I7 -0.00099 -0.00169 0.00140
I8 -0.00059 0.00023 -0.00033
I9 0.00038 -0.00046 0.00040
I10 0.00069 0.00019 0.00090
I11 -0.00498 -0.00698 0.00243
I12 -0.00023 -0.00009 -0.00062
I13 0.00151 -0.00087 0.00089
I14 -0.00505 0.00215 0.00451
I15 -0.00117 -0.00042 -0.00016
I16 0.00133 -0.00032 0.00145
I17 0.00070 -0.00024 0.00068
I18 0.00235 -0.00140 0.00301
I19 -0.00109 -0.00037 0.00034
I20 0.00024 -0.00028 -0.00030
I21 0.00102 -0.00171 0.00165
I22 -0.00065 0.00002 0.00020
I23 0.00133 0.00088 0.00861
I24 -0.00071 -0.00035 0.00026

I5 moved by 0.00399 0.00541 -0.01341
Zn1 0.00094 0.00013 -0.00018
Zn2 -0.00005 0.00107 -0.00029
Zn3 -0.00016 0.00122 0.00097
Zn4 -0.00021 -0.00054 0.00014
Zn5 -0.00141 0.00100 -0.00033
Zn6 0.02568 0.00782 -0.00561
Cu1 -0.00040 0.00059 -0.00035
Cu2 0.00062 -0.00081 -0.00039
Cu3 0.00028 0.00024 0.00041
Cu4 0.00048 -0.00005 0.00042
Cu5 0.00663 -0.00932 -0.01589
Cu6 -0.00026 0.00003 0.00063
Ag1 -0.00132 0.02099 -0.00516
Ag2 -0.00114 -0.00047 -0.00065
Ag3 0.00006 0.00020 0.00072
Ag4 0.00043 0.00116 -0.00012
Ag5 0.00015 0.00089 -0.00047
Na1 -0.00003 0.00030 -0.00022
I1 0.00022 -0.00081 0.00050
I2 -0.00303 0.00558 -0.00330
I3 0.00068 -0.00099 0.00114
I4 0.00238 0.00283 -0.00203
I5 -0.04304 -0.02883 0.05721
I6 0.00704 -0.00116 -0.00526
I7 -0.00068 -0.00005 0.00027
I8 -0.00014 -0.00148 -0.00137
I9 0.00064 -0.00022 0.00048
I10 0.00115 0.00067 -0.00005
I11 0.00296 0.00444 -0.00097
I12 0.00055 0.00035 -0.00116
I13 0.00251 -0.00082 -0.00002
I14 0.00494 -0.00181 -0.00475
I15 -0.00130 -0.00034 -0.00028
I16 -0.00019 -0.00055 -0.00248
I17 0.00096 -0.00016 0.00021
I18 -0.00214 0.00370 -0.00363
I19 -0.00129 -0.00056 0.00007
I20 0.00003 -0.00063 -0.00082
I21 0.00150 -0.00154 0.00088
I22 -0.00001 0.00062 -0.00030
I23 -0.00311 -0.00272 -0.00759
I24 -0.00088 0.00006 -0.00039

I6 moved by 0.01500 -0.00001 -0.00001
Zn1 0.00087 -0.00041 -0.00020
Zn2 -0.00173 0.00101 -0.00269
Zn3 -0.00055 0.00060 0.00023
Zn4 0.00078 -0.00011 -0.00021
Zn5 -0.00091 0.00187 -0.00033
Zn6 0.00474 -0.00669 -0.00805
Cu1 -0.00026 0.00019 -0.00069
Cu2 0.00050 -0.00016 0.00017
Cu3 -0.00007 0.00033 0.00049
Cu4 0.00032 0.00033 0.00035
Cu5 0.00057 0.00122 0.00095
Cu6 0.00870 -0.00450 0.01391
Ag1 -0.00021 -0.00063 0.00091
Ag2 0.02671 0.00864 -0.00738
Ag3 -0.00046 0.00063 -0.00011
Ag4 -0.00022 0.00122 -0.00044
Ag5 0.00060 0.00066 -0.00095
Na1 -0.00019 -0.00015 -0.00036
I1 0.00043 -0.00056 0.00061
I2 -0.00007 0.00198 0.00037
I3 0.00498 -0.00115 0.00332
I4 -0.00042 -0.00065 -0.00081
I5 0.00629 -0.00200 -0.00538
I6 -0.07107 0.00423 0.00088
I7 -0.00017 0.00105 0.00003
I8 -0.00042 -0.00061 -0.00097
I9 0.00081 -0.00142 0.00113
I10 0.00089 0.00036 0.00045
I11 -0.00116 -0.00246 0.00006
I12 0.00086 0.00037 0.00162
I13 0.00236 -0.00062 0.00034
I14 0.00053 -0.00021 -0.00064
I15 -0.00113 -0.00053 -0.00006
I16 0.01052 -0.00032 0.00439
I17 0.00135 -0.00241 0.00262
I18 0.00000 0.00114 -0.00048
I19 -0.00086 -0.00101 0.00086
I20 0.00024 -0.00175 -0.00095
I21 0.00597 -0.00130 -0.00086
I22 0.00010 0.00020 -0.00020
I23 -0.00095 -0.00082 0.00020
I24 0.00170 0.00447 -0.00215

I6 moved by -0.01500 0.00001 0.00001
Zn1 0.00115 0.00070 -0.00031
Zn2 0.00098 0.00151 0.00153
Zn3 -0.00014 -0.00013 -0.00006
Zn4 -0.00073 0.00003 -0.00174
Zn5 -0.00077 0.00022 0.00051
Zn6 -0.00540 0.00907 0.00872
Cu1 0.00018 0.00081 0.00014
Cu2 0.00058 -0.00067 -0.00004
Cu3 -0.00006 0.00000 0.00080
Cu4 0.00039 0.00043 0.00029
Cu5 0.00068 -0.00006 -0.00100
Cu6 -0.00978 0.00481 -0.01492
Ag1 -0.00002 0.00043 0.00011
Ag2 -0.02488 -0.00805 0.00552
Ag3 -0.00021 0.00011 0.00011
Ag4 0.00086 0.00113 -0.00062
Ag5 0.00074 0.00031 -0.00108
Na1 -0.00010 0.00051 -0.00029
I1 0.00005 -0.00092 0.00063
I2 -0.00011 0.00169 0.00013
I3 -0.00572 -0.00099 -0.00234
I4 -0.00067 -0.00067 -0.00091
I5 -0.00571 0.00125 0.00719
I6 0.06991 -0.00449 -0.00001
I7 -0.00149 -0.00287 0.00162
I8 -0.00032 -0.00058 -0.00072
I9 0.00021 0.00071 -0.00023
I10 0.00095 0.00050 0.00040
I11 -0.00092 -0.00021 0.00139
I12 -0.00053 -0.00012 -0.00339
I13 0.00167 -0.00108 0.00053
I14 -0.00052 0.00052 0.00033
I15 -0.00134 -0.00024 -0.00039
I16 -0.00959 -0.00055 -0.00546
I17 0.00031 0.00201 -0.00173
I18 0.00016 0.00120 -0.00020
I19 -0.00152 0.00008 -0.00043
I20 0.00002 0.00083 -0.00017
I21 -0.00340 -0.00196 0.00332
I22 -0.00075 0.00045 0.00010
I23 -0.00089 -0.00106 0.00069
I24 -0.00326 -0.00468 0.00200

I6 moved by -0.00429 0.01437 -0.00001
Zn1 0.00131 -0.00021 -0.00018
Zn2 0.00023 0.00153 -0.00076
Zn3 -0.00037 -0.00079 0.00030
Zn4 -0.00019 -0.00006 -0.00083
Zn5 -0.00103 0.00040 0.00021
Zn6 -0.00955 0.02381 0.02671
Cu1 -0.00006 0.00058 -0.00011
Cu2 0.00100 -0.00099 -0.00087
Cu3 -0.00007 0.00004 0.00062
Cu4 -0.00001 0.00049 -0.00002
Cu5 0.00069 0.00033 -0.00028
Cu6 -0.00880 0.00400 -0.01193
Ag1 -0.00012 0.00013 0.00053
Ag2 0.00347 -0.00064 -0.00087
Ag3 0.00020 -0.00012 0.00045
Ag4 0.00017 0.00116 -0.00047
Ag5 0.00081 0.00007 -0.00098
Na1 -0.00028 -0.00005 -0.00027
I1 0.00023 -0.00049 0.00080
I2 -0.00017 0.00190 0.00027
I3 -0.00150 -0.00110 -0.00053
I4 -0.00057 -0.00063 -0.00080
I5 -0.00232 0.00007 0.00402
I6 0.02495 -0.04775 -0.01918
I7 -0.00019 0.00088 0.00008
I8 -0.00044 -0.00052 -0.00086
I9 0.00001 0.00162 -0.00035
I10 0.00105 0.00059 0.00036
I11 -0.00260 0.00536 0.00408
I12 -0.00011 0.00025 -0.00041
I13 0.00211 -0.00066 0.00040
I14 -0.00034 0.00049 0.00005
I15 -0.00122 -0.00056 -0.00008
I16 -0.00188 -0.00098 -0.00155
I17 -0.00053 0.00458 -0.00330
I18 0.00011 0.00119 -0.00033
I19 -0.00106 0.00087 0.00286
I20 -0.00086 0.00438 0.00081
I21 -0.00067 -0.00139 0.00281
I22 -0.00069 0.00054 0.00028
I23 -0.00098 -0.00088 0.00041
I24 0.00026 0.00256 -0.00107

I6 moved by 0.00429 -0.01437 0.00001
Zn1 0.00071 0.00050 -0.00033
Zn2 -0.00100 0.00099 -0.00042
Zn3 -0.00032 0.00127 -0.00013
Zn4 0.00024 -0.00003 -0.00111
Zn5 -0.00066 0.00169 -0.00003
Zn6 0.00841 -0.02094 -0.02471
Cu1 -0.00001 0.00042 -0.00044
Cu2 0.00009 0.00015 0.00097
Cu3 -0.00006 0.00028 0.00067
Cu4 0.00071 0.00026 0.00066
Cu5 0.00056 0.00085 0.00024
Cu6 0.00777 -0.00404 0.01146
Ag1 -0.00011 -0.00033 0.00049
Ag2 -0.00381 0.00038 -0.00036
Ag3 -0.00087 0.00086 -0.00045
Ag4 0.00047 0.00118 -0.00058
Ag5 0.00053 0.00091 -0.00105
Na1 -0.00001 0.00041 -0.00037
I1 0.00025 -0.00099 0.00044
I2 -0.00001 0.00178 0.00022
I3 0.00059 -0.00105 0.00142
I4 -0.00051 -0.00069 -0.00091
I5 0.00299 -0.00086 -0.00231
I6 -0.02360 0.04829 0.01758
I7 -0.00149 -0.00270 0.00158
I8 -0.00029 -0.00068 -0.00084
I9 0.00104 -0.00235 0.00128
I10 0.00079 0.00026 0.00048
I11 0.00049 -0.00784 -0.00253
I12 0.00044 0.00001 -0.00138
I13 0.00191 -0.00104 0.00047
I14 0.00036 -0.00019 -0.00037
I15 -0.00125 -0.00021 -0.00037
I16 0.00305 0.00010 0.00060
I17 0.00218 -0.00493 0.00414
I18 0.00004 0.00115 -0.00035
I19 -0.00132 -0.00179 -0.00242
I20 0.00117 -0.00550 -0.00201
I21 0.00318 -0.00185 -0.00029
I22 0.00004 0.00011 -0.00037
I23 -0.00086 -0.00100 0.00048
I24 -0.00183 -0.00285 0.00094

I6 moved by -0.00399 -0.00541 0.01341
Zn1 0.00107 0.00065 -0.00023
Zn2 0.00065 0.00181 -0.00092
Zn3 -0.00047 -0.00059 -0.00038
Zn4 0.00050 0.00053 -0.00208
Zn5 -0.00113 0.00122 0.00022
Zn6 -0.00634 0.01635 0.02072
Cu1 -0.00058 0.00028 -0.00025
Cu2 0.00055 -0.00026 -0.00008
Cu3 -0.00013 0.00071 0.00012
Cu4 -0.00008 0.00058 -0.00004
Cu5 0.00064 0.00004 -0.00098
Cu6 0.00934 -0.00436 0.01581
Ag1 0.00004 0.00058 0.00008
Ag2 -0.01563 -0.00397 0.00205
Ag3 -0.00045 0.00031 0.00063
Ag4 0.00084 0.00126 -0.00068
Ag5 0.00089 0.00016 -0.00105
Na1 -0.00010 0.00022 -0.00024
I1 0.00017 -0.00066 0.00121
I2 -0.00010 0.00171 0.00005
I3 -0.00098 -0.00142 0.00053
I4 -0.00050 -0.00075 -0.00083
I5 -0.00543 0.00169 0.00632
I6 0.01809 -0.00084 -0.06800
I7 -0.00175 -0.00333 0.00179
I8 -0.00034 -0.00059 -0.00076
I9 0.00119 -0.00175 0.00156
I10 0.00099 0.00042 0.00026
I11 -0.00125 -0.00128 0.00108
I12 0.00214 0.00189 0.00514
I13 0.00187 -0.00083 0.00097
I14 -0.00025 0.00044 0.00059
I15 -0.00138 -0.00061 -0.00011
I16 0.00167 -0.00057 0.00048
I17 0.00276 -0.00549 0.00474
I18 -0.00001 0.00118 -0.00003
I19 0.00016 0.00133 0.00652
I20 0.00005 0.00070 -0.00042
I21 -0.00205 -0.00122 0.00351
I22 -0.00068 0.00026 0.00040
I23 -0.00092 -0.00109 0.00074
I24 -0.00306 -0.00469 0.00157

I6 moved by 0.00399 0.00541 -0.01341
Zn1 0.00095 -0.00036 -0.00027
Zn2 -0.00142 0.00071 -0.00028
Zn3 -0.00022 0.00106 0.00055
Zn4 -0.00045 -0.00062 0.00014
Zn5 -0.00056 0.00086 -0.00004
Zn6 0.00533 -0.01321 -0.01943
Cu1 0.00049 0.00073 -0.00029
Cu2 0.00054 -0.00058 0.00021
Cu3 0.00000 -0.00037 0.00117
Cu4 0.00079 0.00018 0.00068
Cu5 0.00061 0.00113 0.00093
Cu6 -0.01111 0.00463 -0.01706
Ag1 -0.00027 -0.00079 0.00095
Ag2 0.01614 0.00394 -0.00329
Ag3 -0.00022 0.00043 -0.00063
Ag4 -0.00020 0.00109 -0.00037
Ag5 0.00046 0.00081 -0.00098
Na1 -0.00019 0.00014 -0.00041
I1 0.00031 -0.00082 0.00002
I2 -0.00008 0.00196 0.00044
I3 0.00005 -0.00071 0.00032
I4 -0.00059 -0.00057 -0.00089
I5 0.00598 -0.00242 -0.00454
I6 -0.01695 0.00047 0.06795
I7 0.00006 0.00147 -0.00012
I8 -0.00040 -0.00060 -0.00094
I9 -0.00015 0.00101 -0.00065
I10 0.00085 0.00044 0.00058
I11 -0.00083 -0.00142 0.00038
I12 -0.00173 -0.00160 -0.00679
I13 0.00216 -0.00086 -0.00010
I14 0.00027 -0.00012 -0.00090
I15 -0.00109 -0.00017 -0.00033
I16 -0.00045 -0.00028 -0.00142
I17 -0.00115 0.00521 -0.00391
I18 0.00016 0.00116 -0.00065
I19 -0.00256 -0.00232 -0.00625
I20 0.00021 -0.00160 -0.00069
I21 0.00463 -0.00205 -0.00104
I22 0.00003 0.00038 -0.00049
I23 -0.00092 -0.00080 0.00015
I24 0.00150 0.00449 -0.00171

I7 moved by 0.01500 -0.00001 -0.00001
Zn1 0.00278 0.00917 -0.00300
Zn2 -0.00050 0.00125 -0.00048
Zn3 -0.00017 0.00025 0.00013
Zn4 0.00021 -0.00004 -0.00126
Zn5 -0.00239 0.00108 0.00086
Zn6 -0.00070 0.00119 0.00037
Cu1 0.00009 -0.00007 -0.00011
Cu2 0.00008 -0.00036 0.00021
Cu3 -0.00021 -0.00010 0.00065
Cu4 0.00019 0.00026 0.00072
Cu5 0.00072 0.00118 0.00004
Cu6 -0.00047 0.00003 -0.00013
Ag1 0.00395 -0.00913 -0.01072
Ag2 -0.00007 -0.00010 -0.00072
Ag3 -0.00068 0.00040 0.00007
Ag4 0.00045 0.00111 -0.00030
Ag5 0.00025 0.00048 -0.00147
Na1 0.01121 -0.00357 0.01392
I1 0.00253 0.00282 -0.00093
I2 -0.00054 0.00003 -0.00090
I3 -0.00030 -0.00097 0.00033
I4 0.00415 -0.00071 -0.00302
I5 0.00048 -0.00143 0.00029
I6 0.00102 0.00130 -0.00073
I7 -0.03935 0.00369 0.00282
I8 0.00098 -0.00385 0.00224
I9 0.00951 0.00132 0.00216
I10 0.00289 0.00034 0.00083
I11 -0.00102 -0.00132 0.00073
I12 0.00043 0.00042 -0.00097
I13 0.00193 -0.00079 0.00058
I14 -0.00010 0.00015 -0.00020
I15 -0.00109 -0.00045 -0.00045
I16 0.00060 -0.00064 -0.00049
I17 0.00078 -0.00020 0.00056
I18 0.00037 0.00112 0.00023
I19 -0.00115 -0.00046 0.00018
I20 0.00365 -0.00067 -0.00380
I21 0.00134 -0.00158 0.00133
I22 -0.00030 0.00035 -0.00020
I23 -0.00076 -0.00126 0.00062
I24 -0.00077 -0.00021 0.00000

I7 moved by -0.01500 0.00001 0.00001
Zn1 -0.00057 -0.00860 0.00240
Zn2 -0.00026 0.00128 -0.00069
Zn3 -0.00052 0.00023 0.00004
Zn4 -0.00017 -0.00004 -0.00067
Zn5 0.00069 0.00100 -0.00066
Zn6 -0.00013 0.00115 0.00030
Cu1 -0.00017 0.00108 -0.00044
Cu2 0.00101 -0.00049 -0.00008
Cu3 0.00008 0.00043 0.00064
Cu4 0.00052 0.00050 -0.00008
Cu5 0.00053 0.00000 -0.00008
Cu6 -0.00037 0.00005 -0.00004
Ag1 -0.00407 0.00912 0.01198
Ag2 -0.00012 -0.00008 -0.00056
Ag3 0.00001 0.00033 -0.00007
Ag4 0.00019 0.00123 -0.00075
Ag5 0.00109 0.00048 -0.00056
Na1 -0.01170 0.00408 -0.01505
I1 -0.00207 -0.00434 0.00218
I2 0.00034 0.00367 0.00141
I3 -0.00059 -0.00118 0.00055
I4 -0.00527 -0.00062 0.00134
I5 0.00021 0.00065 0.00139
I6 -0.00030 -0.00046 0.00020
I7 0.03734 -0.00617 -0.00085
I8 -0.00173 0.00266 -0.00393
I9 -0.00815 -0.00194 -0.00118
I10 -0.00111 0.00052 -0.00002
I11 -0.00107 -0.00134 0.00074
I12 -0.00008 -0.00016 -0.00079
I13 0.00209 -0.00091 0.00029
I14 0.00012 0.00016 -0.00012
I15 -0.00138 -0.00032 0.00000
I16 0.00056 -0.00022 -0.00048
I17 0.00088 -0.00020 0.00034
I18 -0.00023 0.00122 -0.00095
I19 -0.00123 -0.00047 0.00023
I20 -0.00330 -0.00024 0.00257
I21 0.00118 -0.00166 0.00120
I22 -0.00035 0.00030 0.00010
I23 -0.00108 -0.00062 0.00026
I24 -0.00081 -0.00008 -0.00013

I7 moved by -0.00429 0.01437 -0.00001
Zn1 0.00762 0.04807 -0.01491
Zn2 -0.00015 0.00154 -0.00023
Zn3 -0.00053 0.00032 0.00036
Zn4 0.00040 -0.00099 -0.00146
Zn5 -0.00003 0.00040 0.00038
Zn6 -0.00131 0.00047 0.00016
Cu1 -0.00003 -0.00012 -0.00019
Cu2 0.00112 -0.00020 -0.00007
Cu3 -0.00026 -0.00005 0.00071
Cu4 0.00022 0.00099 0.00049
Cu5 0.00077 -0.00053 -0.00069
Cu6 -0.00041 -0.00001 0.00026
Ag1 -0.00899 0.01123 0.01658
Ag2 -0.00060 -0.00016 -0.00054
Ag3 0.00060 0.00055 -0.00041
Ag4 -0.00019 0.00115 -0.00139
Ag5 0.00092 0.00047 -0.00070
Na1 -0.00649 0.00158 -0.00770
I1 0.00225 0.00314 -0.00092
I2 -0.00151 0.01140 0.00417
I3 -0.00045 -0.00090 0.00034
I4 -0.00357 -0.00044 0.00119
I5 -0.00032 0.00587 0.00232
I6 0.00207 0.00254 -0.00120
I7 0.01534 -0.09063 0.00499
I8 -0.00352 0.00662 -0.00660
I9 -0.00096 -0.00089 0.00015
I10 0.00012 0.00038 0.00017
I11 -0.00105 -0.00108 0.00074
I12 0.00069 0.00058 -0.00093
I13 0.00211 -0.00103 0.00038
I14 0.00010 0.00023 -0.00016
I15 -0.00137 -0.00019 -0.00003
I16 0.00017 0.00045 -0.00091
I17 0.00072 -0.00012 0.00046
I18 0.00018 0.00248 0.00288
I19 -0.00123 -0.00059 0.00010
I20 -0.00161 -0.00071 0.00100
I21 0.00128 -0.00178 0.00110
I22 -0.00037 0.00006 -0.00013
I23 -0.00122 -0.00022 -0.00004
I24 -0.00053 0.00016 0.00025

I7 moved by 0.00429 -0.01437 0.00001
Zn1 -0.00622 -0.05115 0.01562
Zn2 -0.00060 0.00099 -0.00093
Zn3 -0.00016 0.00017 -0.00020
Zn4 -0.00036 0.00091 -0.00046
Zn5 -0.00165 0.00170 -0.00021
Zn6 0.00046 0.00187 0.00050
Cu1 -0.00005 0.00112 -0.00036
Cu2 -0.00004 -0.00065 0.00019
Cu3 0.00013 0.00038 0.00058
Cu4 0.00049 -0.00024 0.00015
Cu5 0.00048 0.00171 0.00065
Cu6 -0.00043 0.00009 -0.00042
Ag1 0.00833 -0.01094 -0.01454
Ag2 0.00040 -0.00002 -0.00074
Ag3 -0.00127 0.00017 0.00041
Ag4 0.00083 0.00119 0.00034
Ag5 0.00043 0.00050 -0.00134
Na1 0.00613 -0.00127 0.00693
I1 -0.00180 -0.00465 0.00217
I2 0.00136 -0.00799 -0.00379
I3 -0.00044 -0.00124 0.00055
I4 0.00246 -0.00089 -0.00288
I5 0.00098 -0.00648 -0.00061
I6 -0.00132 -0.00166 0.00065
I7 -0.01590 0.09193 -0.00550
I8 0.00284 -0.00791 0.00504
I9 0.00194 0.00020 0.00073
I10 0.00172 0.00047 0.00067
I11 -0.00105 -0.00158 0.00073
I12 -0.00033 -0.00031 -0.00084
I13 0.00191 -0.00066 0.00050
I14 -0.00008 0.00008 -0.00016
I15 -0.00110 -0.00058 -0.00042
I16 0.00099 -0.00131 -0.00008
I17 0.00094 -0.00028 0.00044
I18 -0.00003 -0.00015 -0.00356
I19 -0.00116 -0.00034 0.00031
I20 0.00187 -0.00018 -0.00213
I21 0.00123 -0.00146 0.00142
I22 -0.00028 0.00059 0.00003
I23 -0.00062 -0.00166 0.00093
I24 -0.00105 -0.00045 -0.00038

I7 moved by -0.00399 -0.00541 0.01341
Zn1 -0.00447 -0.03804 0.01311
Zn2 -0.00074 0.00114 -0.00129
Zn3 0.00014 0.00046 -0.00082
Zn4 0.00078 -0.00036 -0.00136
Zn5 -0.00070 0.00141 0.00076
Zn6 0.00006 0.00158 0.00063
Cu1 -0.00015 0.00120 -0.00045
Cu2 0.00003 -0.00059 0.00021
Cu3 -0.00032 0.00019 0.00072
Cu4 0.00059 0.00036 -0.00015
Cu5 0.00065 0.00166 0.00022
Cu6 -0.00023 0.00016 -0.00040
Ag1 -0.00907 0.01399 0.01554
Ag2 0.00028 0.00003 -0.00073
Ag3 -0.00013 0.00009 0.00011
Ag4 0.00015 0.00076 -0.00058
Ag5 0.00119 0.00068 -0.00129
Na1 0.01008 -0.00259 0.00951
I1 -0.00262 -0.00558 0.00210
I2 -0.00017 0.00208 0.00026
I3 -0.00052 -0.00114 0.00048
I4 -0.00438 -0.00025 0.00091
I5 0.00002 -0.00158 0.00122
I6 -0.00122 -0.00158 0.00063
I7 0.00949 0.03752 -0.05746
I8 0.00320 -0.00742 0.00429
I9 0.00052 -0.00029 -0.00002
I10 0.00147 0.00028 0.00012
I11 -0.00110 -0.00147 0.00064
I12 -0.00022 -0.00031 -0.00081
I13 0.00175 -0.00047 0.00161
I14 -0.00008 0.00013 0.00001
I15 -0.00123 -0.00047 0.00002
I16 0.00088 -0.00089 0.00025
I17 0.00070 -0.00027 0.00047
I18 0.00131 0.00289 0.00504
I19 -0.00115 -0.00049 0.00035
I20 -0.00409 -0.00007 0.00311
I21 0.00114 -0.00162 0.00140
I22 -0.00023 0.00054 0.00013
I23 -0.00093 -0.00139 0.00104
I24 -0.00070 -0.00024 0.00050

I7 moved by 0.00399 0.00541 -0.01341
Zn1 0.00643 0.03662 -0.01350
Zn2 -0.00001 0.00139 0.00012
Zn3 -0.00083 0.00002 0.00100
Zn4 -0.00073 0.00028 -0.00056
Zn5 -0.00098 0.00068 -0.00059
Zn6 -0.00088 0.00076 0.00002
Cu1 0.00007 -0.00019 -0.00010
Cu2 0.00106 -0.00025 -0.00008
Cu3 0.00019 0.00013 0.00057
Cu4 0.00012 0.00039 0.00080
Cu5 0.00060 -0.00048 -0.00025
Cu6 -0.00062 -0.00008 0.00024
Ag1 0.00857 -0.01357 -0.01413
Ag2 -0.00048 -0.00021 -0.00055
Ag3 -0.00053 0.00064 -0.00011
Ag4 0.00049 0.00158 -0.00048
Ag5 0.00014 0.00029 -0.00074
Na1 -0.01072 0.00301 -0.01039
I1 0.00302 0.00402 -0.00085
I2 -0.00003 0.00164 0.00028
I3 -0.00037 -0.00101 0.00041
I4 0.00323 -0.00108 -0.00260
I5 0.00066 0.00076 0.00047
I6 0.00197 0.00248 -0.00117
I7 -0.01059 -0.03817 0.05873
I8 -0.00385 0.00610 -0.00588
I9 0.00046 -0.00041 0.00090
I10 0.00037 0.00058 0.00073
I11 -0.00099 -0.00119 0.00083
I12 0.00056 0.00058 -0.00095
I13 0.00227 -0.00123 -0.00077
I14 0.00010 0.00018 -0.00033
I15 -0.00124 -0.00030 -0.00046
I16 0.00027 0.00004 -0.00123
I17 0.00096 -0.00014 0.00043
I18 -0.00112 -0.00052 -0.00564
I19 -0.00123 -0.00044 0.00006
I20 0.00450 -0.00086 -0.00434
I21 0.00137 -0.00162 0.00113
I22 -0.00041 0.00011 -0.00023
I23 -0.00091 -0.00050 -0.00015
I24 -0.00088 -0.00005 -0.00063

I8 moved by 0.01500 -0.00001 -0.00001
Zn1 0.02159 -0.00147 0.02366
Zn2 -0.00057 0.00073 -0.00093
Zn3 -0.00050 0.00077 0.00060
Zn4 0.00042 0.00093 -0.00110
Zn5 -0.00188 0.00119 0.00004
Zn6 -0.00074 0.00196 0.00029
Cu1 -0.00047 -0.00021 -0.00045
Cu2 0.02756 0.00804 -0.00954
Cu3 -0.00014 -0.00002 0.00058
Cu4 -0.00078 0.00037 0.00129
Cu5 0.00110 0.00135 0.00014
Cu6 -0.00040 0.00025 0.00008
Ag1 -0.00025 0.00037 0.00074
Ag2 0.00008 -0.00018 -0.00090
Ag3 0.00010 0.00040 0.00023
Ag4 -0.00011 0.00119 -0.00082
Ag5 0.00083 0.00054 -0.00136
Na1 -0.00051 0.00022 -0.00059
I1 0.00790 0.00029 0.00309
I2 0.00057 0.00179 0.00259
I3 -0.00015 -0.00052 0.00044
I4 -0.00044 -0.00081 -0.00090
I5 0.00029 -0.00215 -0.00014
I6 0.00030 0.00032 -0.00027
I7 0.00053 -0.00379 0.00398
I8 -0.08473 -0.00852 -0.01854
I9 0.00450 0.00314 -0.00142
I10 0.00099 0.00040 0.00052
I11 0.00517 -0.00351 -0.00483
I12 0.00033 0.00019 -0.00079
I13 0.00207 -0.00089 0.00045
I14 0.00431 0.00413 -0.00229
I15 -0.00115 -0.00010 -0.00005
I16 0.00077 -0.00039 -0.00044
I17 0.00070 -0.00027 0.00054
I18 0.00019 0.00050 -0.00067
I19 0.00192 -0.00152 -0.00204
I20 0.00001 -0.00053 -0.00061
I21 0.00142 -0.00083 0.00322
I22 0.00910 0.00139 0.00257
I23 0.00044 -0.00430 0.00353
I24 -0.00038 -0.00043 0.00008

I8 moved by -0.01500 0.00001 0.00001
Zn1 -0.02020 0.00191 -0.02547
Zn2 -0.00020 0.00179 -0.00024
Zn3 -0.00019 -0.00028 -0.00043
Zn4 -0.00037 -0.00102 -0.00084
Zn5 0.00022 0.00091 0.00013
Zn6 -0.00010 0.00037 0.00038
Cu1 0.00039 0.00123 -0.00010
Cu2 -0.02395 -0.00796 0.00869
Cu3 0.00001 0.00035 0.00072
Cu4 0.00150 0.00037 -0.00065
Cu5 0.00017 -0.00005 -0.00024
Cu6 -0.00044 -0.00018 -0.00027
Ag1 0.00003 -0.00058 0.00029
Ag2 -0.00026 0.00000 -0.00038
Ag3 -0.00077 0.00033 -0.00024
Ag4 0.00075 0.00115 -0.00023
Ag5 0.00051 0.00044 -0.00067
Na1 0.00022 0.00015 -0.00006
I1 -0.00765 -0.00181 -0.00191
I2 -0.00075 0.00189 -0.00209
I3 -0.00074 -0.00163 0.00045
I4 -0.00065 -0.00051 -0.00082
I5 0.00038 0.00140 0.00183
I6 0.00040 0.00050 -0.00024
I7 -0.00218 0.00202 -0.00236
I8 0.08201 0.00611 0.01917
I9 -0.00347 -0.00378 0.00228
I10 0.00085 0.00045 0.00033
I11 -0.00715 0.00080 0.00614
I12 0.00002 0.00007 -0.00097
I13 0.00195 -0.00081 0.00041
I14 -0.00430 -0.00386 0.00199
I15 -0.00132 -0.00067 -0.00040
I16 0.00038 -0.00047 -0.00053
I17 0.00096 -0.00014 0.00036
I18 -0.00004 0.00183 -0.00001
I19 -0.00438 0.00063 0.00255
I20 0.00026 -0.00038 -0.00051
I21 0.00108 -0.00241 -0.00068
I22 -0.00948 -0.00073 -0.00255
I23 -0.00228 0.00241 -0.00262
I24 -0.00121 0.00014 -0.00021

I8 moved by -0.00429 0.01437 -0.00001
Zn1 -0.00680 0.00209 -0.01053
Zn2 -0.00012 0.00132 -0.00051
Zn3 -0.00051 0.00032 0.00047
Zn4 -0.00021 -0.00121 -0.00149
Zn5 -0.00204 0.00101 0.00013
Zn6 0.00035 0.00103 0.00008
Cu1 -0.00019 0.00057 -0.00042
Cu2 0.00010 -0.00039 -0.00025
Cu3 -0.00011 -0.00017 0.00029
Cu4 0.00062 0.00034 0.00005
Cu5 -0.00033 0.03150 -0.00583
Cu6 -0.00040 -0.00005 -0.00004
Ag1 0.00025 -0.00135 0.00046
Ag2 -0.00017 -0.00015 -0.00044
Ag3 -0.00042 0.00048 -0.00009
Ag4 0.00032 0.00126 -0.00058
Ag5 0.00063 0.00038 -0.00078
Na1 0.00034 0.00013 0.00017
I1 -0.00104 -0.00127 0.00000
I2 -0.00003 0.00220 0.00186
I3 -0.00025 -0.00068 0.00029
I4 -0.00051 -0.00059 -0.00077
I5 -0.00173 0.00923 0.00507
I6 0.00035 0.00051 -0.00022
I7 -0.00437 0.00633 -0.00578
I8 0.01655 -0.06762 0.02094
I9 0.00386 0.00410 -0.00148
I10 0.00093 0.00041 0.00032
I11 -0.00313 -0.00052 0.00310
I12 -0.00001 0.00015 -0.00089
I13 0.00197 -0.00091 0.00034
I14 0.00400 0.00473 -0.00222
I15 -0.00126 -0.00027 -0.00015
I16 0.00044 -0.00035 -0.00065
I17 0.00081 -0.00019 0.00050
I18 -0.00077 0.00445 0.00160
I19 -0.00242 -0.00022 0.00121
I20 0.00013 -0.00041 -0.00059
I21 0.00145 -0.00158 0.00174
I22 -0.00218 -0.00014 -0.00097
I23 -0.00307 0.00527 -0.00361
I24 -0.00104 0.00025 -0.00034

I8 moved by 0.00429 -0.01437 0.00001
Zn1 0.00884 -0.00199 0.01001
Zn2 -0.00063 0.00119 -0.00067
Zn3 -0.00019 0.00019 -0.00029
Zn4 0.00028 0.00110 -0.00045
Zn5 0.00035 0.00108 0.00005
Zn6 -0.00118 0.00132 0.00058
Cu1 0.00011 0.00044 -0.00014
Cu2 0.00085 -0.00054 0.00043
Cu3 -0.00003 0.00050 0.00100
Cu4 0.00008 0.00041 0.00060
Cu5 0.00145 -0.03340 0.00654
Cu6 -0.00044 0.00013 -0.00014
Ag1 -0.00048 0.00113 0.00055
Ag2 -0.00002 -0.00003 -0.00085
Ag3 -0.00024 0.00024 0.00009
Ag4 0.00032 0.00108 -0.00048
Ag5 0.00071 0.00060 -0.00125
Na1 -0.00062 0.00023 -0.00082
I1 0.00152 -0.00022 0.00125
I2 -0.00015 0.00149 -0.00134
I3 -0.00064 -0.00146 0.00061
I4 -0.00058 -0.00074 -0.00095
I5 0.00246 -0.01026 -0.00353
I6 0.00035 0.00031 -0.00029
I7 0.00265 -0.00800 0.00728
I8 -0.01704 0.06988 -0.02333
I9 -0.00280 -0.00477 0.00236
I10 0.00091 0.00044 0.00051
I11 0.00103 -0.00214 -0.00163
I12 0.00036 0.00010 -0.00087
I13 0.00206 -0.00079 0.00052
I14 -0.00405 -0.00448 0.00192
I15 -0.00122 -0.00050 -0.00030
I16 0.00073 -0.00051 -0.00032
I17 0.00085 -0.00021 0.00040
I18 0.00089 -0.00196 -0.00221
I19 0.00002 -0.00071 -0.00078
I20 0.00014 -0.00050 -0.00053
I21 0.00106 -0.00167 0.00077
I22 0.00153 0.00080 0.00088
I23 0.00130 -0.00724 0.00461
I24 -0.00054 -0.00054 0.00022

I8 moved by -0.00399 -0.00541 0.01341
Zn1 0.01916 -0.00330 0.02565
Zn2 -0.00029 0.00079 -0.00117
Zn3 -0.00004 -0.00014 -0.00089
Zn4 0.00036 0.00155 -0.00113
Zn5 0.00017 0.00090 0.00013
Zn6 -0.00057 0.00065 0.00067
Cu1 0.00028 0.00064 0.00012
Cu2 -0.01880 -0.00701 0.00812
Cu3 -0.00007 0.00036 0.00074
Cu4 0.00022 0.00017 0.00044
Cu5 0.00139 -0.01560 0.00264
Cu6 -0.00039 -0.00015 -0.00043
Ag1 -0.00038 0.00041 0.00089
Ag2 0.00010 -0.00016 -0.00086
Ag3 0.00006 0.00048 -0.00059
Ag4 -0.00012 0.00148 -0.00122
Ag5 0.00081 0.00040 -0.00148
Na1 -0.00058 0.00018 -0.00085
I1 -0.00073 -0.00092 0.00058
I2 0.00173 0.00306 0.00616
I3 -0.00069 -0.00155 0.00066
I4 -0.00050 -0.00060 -0.00093
I5 0.00048 -0.00153 0.00067
I6 0.00026 0.00036 -0.00022
I7 0.00270 -0.00703 0.00609
I8 0.00742 0.04376 -0.06637
I9 -0.00377 -0.00540 0.00254
I10 0.00095 0.00050 0.00044
I11 -0.00617 0.00089 0.00500
I12 0.00015 0.00020 -0.00095
I13 0.00194 -0.00085 0.00069
I14 -0.00538 -0.00525 0.00197
I15 -0.00121 -0.00033 0.00019
I16 0.00049 -0.00030 -0.00004
I17 0.00076 -0.00026 0.00051
I18 0.00023 0.00058 -0.00082
I19 -0.00340 0.00050 0.00235
I20 0.00019 -0.00049 -0.00035
I21 0.00190 -0.00018 0.00524
I22 0.00040 0.00051 0.00090
I23 0.00151 -0.00670 0.00428
I24 -0.00055 -0.00061 0.00065

I8 moved by 0.00399 0.00541 -0.01341
Zn1 -0.01807 0.00359 -0.02684
Zn2 -0.00048 0.00174 0.00001
Zn3 -0.00065 0.00063 0.00105
Zn4 -0.00031 -0.00162 -0.00080
Zn5 -0.00185 0.00120 0.00005
Zn6 -0.00026 0.00169 0.00000
Cu1 -0.00035 0.00036 -0.00066
Cu2 0.02111 0.00649 -0.00819
Cu3 -0.00006 -0.00004 0.00056
Cu4 0.00050 0.00059 0.00020
Cu5 -0.00006 0.01591 -0.00272
Cu6 -0.00045 0.00022 0.00025
Ag1 0.00015 -0.00062 0.00014
Ag2 -0.00028 -0.00002 -0.00043
Ag3 -0.00073 0.00025 0.00058
Ag4 0.00077 0.00086 0.00017
Ag5 0.00054 0.00057 -0.00056
Na1 0.00030 0.00019 0.00020
I1 0.00127 -0.00055 0.00066
I2 -0.00194 0.00057 -0.00576
I3 -0.00019 -0.00060 0.00023
I4 -0.00059 -0.00073 -0.00079
I5 0.00019 0.00079 0.00104
I6 0.00044 0.00045 -0.00029
I7 -0.00444 0.00539 -0.00455
I8 -0.00848 -0.04453 0.06565
I9 0.00486 0.00484 -0.00169
I10 0.00088 0.00036 0.00041
I11 0.00417 -0.00360 -0.00360
I12 0.00020 0.00007 -0.00082
I13 0.00208 -0.00084 0.00018
I14 0.00530 0.00546 -0.00226
I15 -0.00126 -0.00045 -0.00064
I16 0.00066 -0.00056 -0.00093
I17 0.00090 -0.00014 0.00039
I18 -0.00008 0.00174 0.00013
I19 0.00093 -0.00140 -0.00188
I20 0.00008 -0.00042 -0.00077
I21 0.00065 -0.00301 -0.00261
I22 -0.00111 0.00013 -0.00102
I23 -0.00329 0.00472 -0.00333
I24 -0.00104 0.00031 -0.00078

I9 moved by 0.01500 -0.00001 -0.00001
Zn1 0.00028 0.00032 -0.00116
Zn2 -0.00030 0.00104 -0.00030
Zn3 -0.00045 0.00029 0.00025
Zn4 -0.00001 0.00122 0.00017
Zn5 0.05491 0.01689 -0.00975
Zn6 -0.00086 0.00117 -0.00005
Cu1 0.00019 0.00034 -0.00059
Cu2 0.00181 -0.00514 0.00116
Cu3 0.00151 -0.00240 -0.00385
Cu4 0.00011 0.00096 -0.00002
Cu5 0.00080 -0.00017 0.00005
Cu6 -0.00056 -0.00002 -0.00013
Ag1 -0.00148 -0.00027 0.00058
Ag2 0.00016 -0.00011 -0.00037
Ag3 -0.00042 0.00043 -0.00004
Ag4 0.00025 0.00121 -0.00047
Ag5 0.00095 0.00047 -0.00041
Na1 -0.00073 -0.00009 -0.00028
I1 0.00045 -0.00078 0.00069
I2 0.00011 0.00194 0.00026
I3 0.00201 0.00161 -0.00084
I4 0.00788 0.00021 0.00129
I5 0.00051 -0.00030 0.00079
I6 0.00065 -0.00004 0.00040
I7 0.00782 0.00020 0.00387
I8 0.00361 0.00405 -0.00259
I9 -0.09575 -0.00958 0.02026
I10 0.00805 -0.00102 -0.00558
I11 -0.00078 -0.00290 -0.00008
I12 0.00000 -0.00197 -0.00144
I13 0.00221 -0.00090 0.00037
I14 0.00042 0.00047 -0.00026
I15 -0.00069 -0.00042 0.00107
I16 0.00062 -0.00033 -0.00059
I17 0.00147 -0.00031 0.00011
I18 0.00598 -0.00072 -0.00576
I19 -0.00118 -0.00062 0.00026
I20 0.00022 -0.00047 -0.00042
I21 0.00133 -0.00161 0.00115
I22 0.00077 -0.00130 0.00237
I23 -0.00092 -0.00104 0.00027
I24 -0.00094 -0.00032 -0.00038

I9 moved by -0.01500 0.00001 0.00001
Zn1 0.00175 -0.00004 0.00065
Zn2 -0.00046 0.00149 -0.00087
Zn3 -0.00025 0.00020 -0.00008
Zn4 0.00006 -0.00133 -0.00212
Zn5 -0.05299 -0.01353 0.00902
Zn6 0.00002 0.00116 0.00073
Cu1 -0.00027 0.00067 0.00004
Cu2 -0.00073 0.00437 -0.00107
Cu3 -0.00153 0.00282 0.00523
Cu4 0.00060 -0.00020 0.00067
Cu5 0.00044 0.00134 -0.00009
Cu6 -0.00028 0.00010 -0.00004
Ag1 0.00125 0.00005 0.00046
Ag2 -0.00036 -0.00006 -0.00091
Ag3 -0.00024 0.00030 0.00003
Ag4 0.00039 0.00113 -0.00058
Ag5 0.00039 0.00050 -0.00162
Na1 0.00044 0.00045 -0.00037
I1 0.00003 -0.00070 0.00054
I2 -0.00029 0.00173 0.00023
I3 -0.00287 -0.00373 0.00171
I4 -0.00875 -0.00152 -0.00293
I5 0.00017 -0.00048 0.00090
I6 0.00005 0.00086 -0.00092
I7 -0.00984 -0.00205 -0.00237
I8 -0.00437 -0.00527 0.00092
I9 0.09322 0.00753 -0.01839
I10 -0.00608 0.00183 0.00630
I11 -0.00132 0.00027 0.00154
I12 0.00036 0.00221 -0.00033
I13 0.00182 -0.00080 0.00050
I14 -0.00040 -0.00017 -0.00005
I15 -0.00180 -0.00037 -0.00156
I16 0.00054 -0.00053 -0.00037
I17 0.00018 -0.00009 0.00079
I18 -0.00591 0.00308 0.00517
I19 -0.00120 -0.00031 0.00015
I20 0.00005 -0.00044 -0.00069
I21 0.00118 -0.00163 0.00138
I22 -0.00144 0.00197 -0.00247
I23 -0.00092 -0.00084 0.00061
I24 -0.00065 0.00003 0.00026

I9 moved by -0.00429 0.01437 -0.00001
Zn1 0.00090 -0.00017 -0.00033
Zn2 -0.00053 0.00192 -0.00012
Zn3 -0.00041 0.00030 -0.00017
Zn4 -0.00004 -0.00064 -0.00119
Zn5 -0.00353 0.00272 0.00067
Zn6 -0.00018 -0.00041 0.00210
Cu1 -0.00040 -0.00014 -0.00055
Cu2 -0.00153 0.02670 -0.00813
Cu3 -0.00507 0.01126 0.01699
Cu4 0.00080 0.00025 0.00038
Cu5 0.00072 0.00030 -0.00007
Cu6 -0.00033 0.00010 0.00011
Ag1 0.00010 -0.00005 0.00053
Ag2 0.00019 -0.00029 -0.00010
Ag3 -0.00060 0.00016 -0.00020
Ag4 0.00051 0.00084 -0.00061
Ag5 0.00057 0.00057 -0.00133
Na1 0.00009 0.00043 -0.00033
I1 0.00018 -0.00066 0.00070
I2 0.00010 0.00210 0.00039
I3 0.00250 0.00316 -0.00122
I4 -0.00203 -0.00121 -0.00146
I5 0.00027 -0.00036 0.00075
I6 -0.00077 0.00224 -0.00159
I7 -0.00179 -0.00129 0.00043
I8 0.00179 0.00347 -0.00264
I9 0.01947 -0.07397 -0.01201
I10 -0.00298 0.00099 0.00413
I11 -0.00256 0.00749 0.00226
I12 -0.00134 0.01064 0.00077
I13 0.00184 -0.00061 0.00029
I14 0.00031 0.00049 -0.00012
I15 -0.00081 0.00041 0.00304
I16 0.00056 -0.00052 -0.00049
I17 0.00060 -0.00007 0.00051
I18 -0.00187 0.00221 0.00239
I19 -0.00118 -0.00050 0.00027
I20 0.00043 -0.00033 0.00005
I21 0.00126 -0.00172 0.00120
I22 -0.00360 0.00510 -0.00574
I23 -0.00085 -0.00086 0.00052
I24 -0.00079 -0.00006 -0.00007

I9 moved by 0.00429 -0.01437 0.00001
Zn1 0.00111 0.00046 -0.00020
Zn2 -0.00023 0.00060 -0.00104
Zn3 -0.00028 0.00018 0.00034
Zn4 0.00008 0.00055 -0.00073
Zn5 0.00152 -0.00073 -0.00040
Zn6 -0.00064 0.00275 -0.00144
Cu1 0.00032 0.00114 0.00000
Cu2 0.00261 -0.03029 0.00920
Cu3 0.00467 -0.01044 -0.01459
Cu4 -0.00009 0.00051 0.00026
Cu5 0.00053 0.00087 0.00004
Cu6 -0.00050 -0.00002 -0.00027
Ag1 -0.00032 -0.00016 0.00049
Ag2 -0.00038 0.00011 -0.00117
Ag3 -0.00007 0.00057 0.00020
Ag4 0.00013 0.00150 -0.00044
Ag5 0.00077 0.00040 -0.00070
Na1 -0.00038 -0.00007 -0.00032
I1 0.00030 -0.00083 0.00054
I2 -0.00027 0.00157 0.00011
I3 -0.00336 -0.00526 0.00209
I4 0.00094 -0.00013 -0.00024
I5 0.00041 -0.00041 0.00094
I6 0.00144 -0.00138 0.00100
I7 0.00014 -0.00050 0.00121
I8 -0.00257 -0.00471 0.00099
I9 -0.01798 0.07566 0.01073
I10 0.00485 -0.00012 -0.00333
I11 0.00053 -0.01040 -0.00088
I12 0.00167 -0.01011 -0.00249
I13 0.00219 -0.00109 0.00058
I14 -0.00028 -0.00018 -0.00020
I15 -0.00167 -0.00119 -0.00350
I16 0.00060 -0.00033 -0.00049
I17 0.00106 -0.00034 0.00039
I18 0.00202 0.00012 -0.00306
I19 -0.00121 -0.00042 0.00014
I20 -0.00015 -0.00058 -0.00117
I21 0.00125 -0.00152 0.00133
I22 0.00304 -0.00454 0.00578
I23 -0.00100 -0.00102 0.00036
I24 -0.00080 -0.00023 -0.00006

I9 moved by -0.00399 -0.00541 0.01341
Zn1 0.00160 0.00032 -0.00003
Zn2 -0.00014 0.00155 -0.00157
Zn3 -0.00070 0.00038 -0.00017
Zn4 -0.00015 -0.00108 -0.00188
Zn5 -0.02681 -0.00720 0.00532
Zn6 -0.00055 0.00106 0.00013
Cu1 -0.00002 0.00091 0.00016
Cu2 0.00120 -0.01858 0.00601
Cu3 -0.00526 0.01057 0.01588
Cu4 -0.00004 0.00030 0.00050
Cu5 0.00042 0.00116 -0.00005
Cu6 -0.00045 0.00007 -0.00033
Ag1 0.00024 -0.00026 0.00059
Ag2 -0.00040 0.00011 -0.00127
Ag3 -0.00045 0.00022 -0.00023
Ag4 0.00083 0.00090 -0.00104
Ag5 0.00041 0.00055 -0.00184
Na1 0.00058 0.00048 -0.00045
I1 0.00015 -0.00086 0.00060
I2 -0.00026 0.00172 0.00068
I3 -0.00382 -0.00547 0.00185
I4 -0.00072 -0.00076 -0.00061
I5 0.00041 -0.00032 0.00094
I6 0.00125 -0.00066 0.00102
I7 -0.00226 -0.00099 -0.00015
I8 -0.00438 -0.00621 0.00121
I9 0.04557 0.02563 -0.05374
I10 -0.00622 0.00228 0.00565
I11 -0.00118 -0.00156 0.00145
I12 0.00023 -0.00019 -0.00057
I13 0.00203 -0.00099 0.00064
I14 -0.00036 -0.00022 0.00005
I15 0.00095 0.00179 0.00713
I16 0.00058 -0.00058 -0.00032
I17 0.00035 -0.00016 0.00089
I18 -0.00509 0.00334 0.00467
I19 -0.00115 -0.00046 0.00022
I20 0.00088 -0.00028 0.00136
I21 0.00108 -0.00168 0.00151
I22 0.00320 -0.00397 0.00498
I23 -0.00085 -0.00090 0.00054
I24 -0.00068 0.00004 0.00028

I9 moved by 0.00399 0.00541 -0.01341
Zn1 0.00043 -0.00003 -0.00048
Zn2 -0.00061 0.00097 0.00041
Zn3 0.00001 0.00010 0.00034
Zn4 0.00019 0.00098 -0.00005
Zn5 0.02608 0.00947 -0.00504
Zn6 -0.00031 0.00126 0.00054
Cu1 -0.00004 0.00010 -0.00072
Cu2 -0.00003 0.01659 -0.00574
Cu3 0.00488 -0.00950 -0.01392
Cu4 0.00076 0.00046 0.00015
Cu5 0.00082 0.00001 0.00001
Cu6 -0.00039 0.00001 0.00016
Ag1 -0.00046 0.00005 0.00043
Ag2 0.00022 -0.00029 0.00000
Ag3 -0.00022 0.00051 0.00022
Ag4 -0.00018 0.00144 -0.00001
Ag5 0.00094 0.00042 -0.00019
Na1 -0.00087 -0.00012 -0.00019
I1 0.00033 -0.00062 0.00064
I2 0.00008 0.00196 -0.00018
I3 0.00299 0.00343 -0.00098
I4 -0.00040 -0.00056 -0.00113
I5 0.00028 -0.00045 0.00075
I6 -0.00058 0.00153 -0.00157
I7 0.00063 -0.00079 0.00178
I8 0.00354 0.00491 -0.00287
I9 -0.04537 -0.02605 0.05361
I10 0.00819 -0.00148 -0.00490
I11 -0.00091 -0.00103 0.00004
I12 0.00013 0.00039 -0.00120
I13 0.00199 -0.00070 0.00023
I14 0.00037 0.00052 -0.00037
I15 -0.00337 -0.00252 -0.00747
I16 0.00058 -0.00028 -0.00065
I17 0.00130 -0.00024 0.00001
I18 0.00511 -0.00097 -0.00527
I19 -0.00124 -0.00047 0.00019
I20 -0.00063 -0.00064 -0.00255
I21 0.00143 -0.00156 0.00101
I22 -0.00376 0.00455 -0.00499
I23 -0.00099 -0.00099 0.00035
I24 -0.00091 -0.00033 -0.00041

I10 moved by 0.01500 -0.00001 -0.00001
Zn1 0.00076 0.00081 -0.00055
Zn2 0.00010 0.00115 -0.00006
Zn3 -0.00102 0.00039 -0.00130
Zn4 0.00005 0.00034 -0.00055
Zn5 0.00595 -0.01018 -0.01176
Zn6 -0.00040 0.00057 0.00031
Cu1 -0.00005 0.00081 -0.00028
Cu2 0.00051 -0.00097 0.00042
Cu3 -0.00004 0.00084 0.00148
Cu4 0.00043 0.00054 0.00015
Cu5 0.00067 0.00053 0.00006
Cu6 -0.00073 0.00003 -0.00009
Ag1 -0.00036 -0.00047 0.00016
Ag2 -0.00017 0.00035 -0.00080
Ag3 -0.00037 -0.00010 -0.00007
Ag4 0.00011 0.00134 -0.00041
Ag5 0.00840 -0.00416 0.01606
Na1 0.02077 0.00964 -0.00866
I1 0.00083 -0.00246 0.00179
I2 -0.00010 0.00177 0.00022
I3 -0.00073 -0.00237 -0.00019
I4 -0.00018 -0.00051 0.00163
I5 0.00058 -0.00013 0.00076
I6 0.00032 0.00053 -0.00014
I7 0.00120 -0.00113 0.00195
I8 -0.00030 -0.00056 -0.00077
I9 0.00751 -0.00232 -0.00626
I10 -0.05447 0.01005 0.00570
I11 0.00068 0.00273 -0.00062
I12 0.00006 0.00014 -0.00096
I13 0.00330 -0.00085 0.00019
I14 0.00022 0.00006 -0.00007
I15 -0.00126 -0.00033 -0.00039
I16 0.00081 0.00020 -0.00107
I17 0.00099 -0.00013 0.00040
I18 0.00061 0.00078 -0.00090
I19 -0.00112 -0.00054 0.00030
I20 0.00668 -0.00002 0.00214
I21 0.00147 -0.00296 0.00256
I22 -0.00041 0.00033 -0.00013
I23 -0.00053 -0.00158 0.00057
I24 -0.00076 -0.00217 -0.00080

I10 moved by -0.01500 0.00001 0.00001
Zn1 0.00127 -0.00053 0.00004
Zn2 -0.00085 0.00138 -0.00112
Zn3 0.00031 0.00009 0.00148
Zn4 0.00000 -0.00044 -0.00138
Zn5 -0.00743 0.01240 0.01208
Zn6 -0.00044 0.00178 0.00036
Cu1 -0.00003 0.00020 -0.00027
Cu2 0.00057 0.00013 -0.00030
Cu3 -0.00009 -0.00053 -0.00020
Cu4 0.00029 0.00022 0.00050
Cu5 0.00058 0.00065 -0.00010
Cu6 -0.00011 0.00006 -0.00008
Ag1 0.00014 0.00026 0.00087
Ag2 -0.00002 -0.00052 -0.00048
Ag3 -0.00030 0.00083 0.00007
Ag4 0.00054 0.00101 -0.00064
Ag5 -0.00713 0.00530 -0.01874
Na1 -0.02009 -0.00881 0.00754
I1 -0.00035 0.00095 -0.00054
I2 -0.00008 0.00190 0.00028
I3 -0.00015 0.00020 0.00106
I4 -0.00093 -0.00082 -0.00338
I5 0.00010 -0.00065 0.00093
I6 0.00038 0.00028 -0.00038
I7 -0.00280 -0.00065 -0.00028
I8 -0.00044 -0.00063 -0.00092
I9 -0.00661 0.00166 0.00727
I10 0.05546 -0.00984 -0.00399
I11 -0.00279 -0.00547 0.00212
I12 0.00029 0.00012 -0.00081
I13 0.00073 -0.00085 0.00067
I14 -0.00020 0.00024 -0.00025
I15 -0.00122 -0.00045 -0.00005
I16 0.00036 -0.00105 0.00009
I17 0.00067 -0.00028 0.00049
I18 -0.00046 0.00157 0.00022
I19 -0.00126 -0.00038 0.00012
I20 -0.00654 -0.00090 -0.00331
I21 0.00105 -0.00029 -0.00004
I22 -0.00024 0.00032 0.00004
I23 -0.00131 -0.00029 0.00033
I24 -0.00085 0.00186 0.00067

I10 moved by -0.00429 0.01437 -0.00001
Zn1 0.00100 -0.00032 -0.00005
Zn2 -0.00064 0.00123 -0.00052
Zn3 0.00004 0.00038 -0.00007
Zn4 -0.00004 -0.00089 -0.00100
Zn5 -0.01415 0.02890 0.03116
Zn6 0.00001 0.00044 0.00045
Cu1 0.00041 -0.00016 -0.00129
Cu2 0.00057 -0.00016 0.00014
Cu3 -0.00006 -0.00007 0.00043
Cu4 0.00031 0.00031 0.00030
Cu5 0.00036 0.00071 -0.00026
Cu6 -0.00050 -0.00001 -0.00007
Ag1 -0.00019 -0.00008 0.00068
Ag2 0.00044 -0.00083 -0.00007
Ag3 -0.00051 0.00022 -0.00006
Ag4 0.00053 0.00086 -0.00060
Ag5 -0.00700 0.00242 -0.01459
Na1 0.00376 0.00058 -0.00131
I1 -0.00080 0.00221 -0.00099
I2 0.00004 0.00191 0.00018
I3 -0.00208 0.00661 0.00379
I4 -0.00062 -0.00039 0.00034
I5 0.00050 -0.00004 0.00085
I6 0.00030 0.00052 -0.00027
I7 -0.00148 -0.00089 0.00029
I8 -0.00041 -0.00063 -0.00081
I9 -0.00288 0.00037 0.00406
I10 0.02646 -0.05334 -0.02205
I11 0.00094 0.00258 -0.00062
I12 0.00004 0.00022 -0.00091
I13 0.00129 -0.00085 0.00069
I14 -0.00029 0.00037 -0.00002
I15 -0.00125 -0.00032 -0.00027
I16 0.00081 -0.00035 -0.00056
I17 0.00088 -0.00005 0.00048
I18 -0.00033 0.00153 -0.00006
I19 -0.00117 -0.00060 0.00031
I20 -0.00149 -0.00082 -0.00116
I21 0.00065 0.00155 -0.00081
I22 -0.00030 0.00031 -0.00002
I23 -0.00118 0.00020 0.00212
I24 -0.00199 0.00638 0.00215

I10 moved by 0.00429 -0.01437 0.00001
Zn1 0.00102 0.00060 -0.00045
Zn2 -0.00012 0.00129 -0.00066
Zn3 -0.00074 0.00010 0.00023
Zn4 0.00009 0.00079 -0.00092
Zn5 0.01197 -0.02603 -0.02935
Zn6 -0.00086 0.00192 0.00022
Cu1 -0.00048 0.00117 0.00072
Cu2 0.00052 -0.00068 -0.00002
Cu3 -0.00008 0.00040 0.00087
Cu4 0.00040 0.00044 0.00034
Cu5 0.00088 0.00046 0.00022
Cu6 -0.00034 0.00009 -0.00010
Ag1 -0.00004 -0.00013 0.00034
Ag2 -0.00062 0.00066 -0.00121
Ag3 -0.00016 0.00051 0.00006
Ag4 0.00011 0.00148 -0.00046
Ag5 0.00825 -0.00160 0.01237
Na1 -0.00418 -0.00032 0.00072
I1 0.00132 -0.00375 0.00230
I2 -0.00023 0.00177 0.00031
I3 0.00116 -0.00855 -0.00282
I4 -0.00049 -0.00094 -0.00209
I5 0.00018 -0.00074 0.00084
I6 0.00040 0.00030 -0.00025
I7 -0.00017 -0.00089 0.00135
I8 -0.00032 -0.00056 -0.00089
I9 0.00387 -0.00107 -0.00314
I10 -0.02390 0.05383 0.02132
I11 -0.00309 -0.00531 0.00212
I12 0.00031 0.00004 -0.00085
I13 0.00274 -0.00084 0.00018
I14 0.00031 -0.00006 -0.00029
I15 -0.00122 -0.00046 -0.00017
I16 0.00036 -0.00050 -0.00041
I17 0.00078 -0.00035 0.00042
I18 0.00048 0.00081 -0.00062
I19 -0.00121 -0.00033 0.00010
I20 0.00178 -0.00010 0.00005
I21 0.00186 -0.00477 0.00332
I22 -0.00035 0.00035 -0.00007
I23 -0.00065 -0.00208 -0.00121
I24 0.00045 -0.00693 -0.00239

I10 moved by -0.00399 -0.00541 0.01341
Zn1 0.00072 0.00023 -0.00014
Zn2 0.00043 0.00188 -0.00161
Zn3 0.00020 0.00058 -0.00060
Zn4 -0.00029 -0.00106 -0.00142
Zn5 -0.00865 0.01796 0.02009
Zn6 -0.00058 0.00195 0.00041
Cu1 -0.00003 0.00078 -0.00031
Cu2 0.00064 0.00024 -0.00035
Cu3 -0.00007 -0.00040 -0.00024
Cu4 0.00035 0.00105 -0.00020
Cu5 0.00027 0.00077 -0.00037
Cu6 -0.00006 0.00012 -0.00016
Ag1 -0.00085 -0.00036 0.00061
Ag2 -0.00026 -0.00022 0.00007
Ag3 -0.00020 0.00018 0.00012
Ag4 0.00063 0.00087 -0.00060
Ag5 0.01247 -0.00412 0.01896
Na1 -0.01601 -0.00604 0.00533
I1 0.00141 -0.00304 0.00231
I2 -0.00004 0.00188 0.00014
I3 -0.00060 -0.00096 0.00048
I4 0.00193 0.00156 0.00669
I5 0.00016 -0.00050 0.00139
I6 0.00041 0.00027 -0.00047
I7 -0.00096 -0.00092 0.00036
I8 -0.00029 -0.00066 -0.00087
I9 -0.00622 0.00205 0.00610
I10 0.01655 -0.00264 -0.06947
I11 -0.00354 -0.00640 0.00227
I12 0.00024 0.00010 -0.00083
I13 0.00149 -0.00073 0.00088
I14 -0.00011 0.00001 0.00018
I15 -0.00131 -0.00057 0.00004
I16 0.00014 -0.00108 0.00000
I17 0.00075 -0.00001 0.00086
I18 -0.00021 0.00148 0.00058
I19 -0.00131 -0.00068 0.00030
I20 0.00196 -0.00049 0.00070
I21 0.00224 -0.00532 0.00408
I22 -0.00043 0.00032 0.00020
I23 -0.00001 0.00030 0.00422
I24 -0.00095 0.00165 0.00029

I10 moved by 0.00399 0.00541 -0.01341
Zn1 0.00131 0.00004 -0.00037
Zn2 -0.00118 0.00064 0.00044
Zn3 -0.00091 -0.00010 0.00076
Zn4 0.00034 0.00096 -0.00051
Zn5 0.00674 -0.01504 -0.01938
Zn6 -0.00027 0.00041 0.00026
Cu1 -0.00005 0.00023 -0.00023
Cu2 0.00044 -0.00108 0.00047
Cu3 -0.00007 0.00072 0.00153
Cu4 0.00037 -0.00028 0.00085
Cu5 0.00098 0.00040 0.00033
Cu6 -0.00078 -0.00003 -0.00001
Ag1 0.00062 0.00015 0.00042
Ag2 0.00007 0.00005 -0.00136
Ag3 -0.00046 0.00054 -0.00012
Ag4 0.00001 0.00147 -0.00045
Ag5 -0.01201 0.00524 -0.02200
Na1 0.01630 0.00658 -0.00605
I1 -0.00089 0.00149 -0.00104
I2 -0.00014 0.00180 0.00036
I3 -0.00029 -0.00124 0.00040
I4 -0.00295 -0.00284 -0.00828
I5 0.00051 -0.00029 0.00030
I6 0.00030 0.00054 -0.00004
I7 -0.00071 -0.00087 0.00127
I8 -0.00044 -0.00053 -0.00082
I9 0.00712 -0.00269 -0.00515
I10 -0.01407 0.00246 0.07074
I11 0.00138 0.00361 -0.00078
I12 0.00011 0.00016 -0.00093
I13 0.00256 -0.00096 -0.00002
I14 0.00013 0.00029 -0.00049
I15 -0.00116 -0.00020 -0.00048
I16 0.00103 0.00023 -0.00097
I17 0.00091 -0.00039 0.00004
I18 0.00036 0.00087 -0.00126
I19 -0.00108 -0.00025 0.00011
I20 -0.00166 -0.00042 -0.00182
I21 0.00025 0.00215 -0.00159
I22 -0.00021 0.00033 -0.00030
I23 -0.00184 -0.00221 -0.00341
I24 -0.00064 -0.00194 -0.00040

I11 moved by 0.01500 -0.00001 -0.00001
Zn1 -0.00003 0.00041 0.00038
Zn2 -0.00005 0.00102 -0.00104
Zn3 -0.00061 0.00010 -0.00001
Zn4 0.00003 -0.00010 -0.00113
Zn5 -0.00137 0.00114 0.00030
Zn6 0.00076 0.00787 -0.00117
Cu1 -0.00060 0.00052 -0.00023
Cu2 0.00545 -0.00764 -0.01028
Cu3 0.00004 0.00082 0.00062
Cu4 0.00005 0.00014 0.00038
Cu5 0.00046 0.00040 0.00038
Cu6 -0.00033 0.00004 0.00013
Ag1 0.00001 -0.00062 0.00073
Ag2 -0.00048 -0.00013 -0.00057
Ag3 0.01098 -0.00270 0.01708
Ag4 -0.00009 0.00123 -0.00108
Ag5 0.00059 0.00052 -0.00112
Na1 -0.00006 0.00027 -0.00045
I1 0.00466 -0.00016 0.00119
I2 0.00688 0.00286 0.00105
I3 -0.00031 -0.00105 0.00041
I4 -0.00029 -0.00046 -0.00093
I5 0.00335 0.00386 -0.00096
I6 0.00023 -0.00124 -0.00120
I7 -0.00080 -0.00089 0.00077
I8 0.00576 -0.00093 -0.00490
I9 0.00079 -0.00188 -0.00025
I10 0.00266 0.00307 -0.00077
I11 -0.04523 0.00173 -0.00252
I12 0.00153 -0.00342 0.00200
I13 0.00214 -0.00081 0.00052
I14 0.00004 0.00017 -0.00026
I15 -0.00108 -0.00070 0.00002
I16 0.00068 -0.00047 -0.00029
I17 0.00124 -0.00009 0.00174
I18 0.00003 0.00117 -0.00037
I19 -0.00101 -0.00065 0.00010
I20 0.00096 -0.00120 0.00087
I21 0.00114 -0.00161 0.00141
I22 -0.00001 0.00072 0.00179
I23 -0.00085 -0.00091 0.00044
I24 0.00273 -0.00039 -0.00278

I11 moved by -0.01500 0.00001 0.00001
Zn1 0.00204 -0.00014 -0.00087
Zn2 -0.00071 0.00151 -0.00013
Zn3 -0.00009 0.00038 0.00017
Zn4 0.00004 0.00001 -0.00080
Zn5 -0.00032 0.00095 -0.00013
Zn6 -0.00146 -0.00518 0.00175
Cu1 0.00052 0.00048 -0.00032
Cu2 -0.00428 0.00704 0.01067
Cu3 -0.00017 -0.00049 0.00067
Cu4 0.00066 0.00061 0.00026
Cu5 0.00078 0.00078 -0.00042
Cu6 -0.00051 0.00003 -0.00030
Ag1 -0.00024 0.00042 0.00029
Ag2 0.00029 -0.00004 -0.00071
Ag3 -0.01200 0.00359 -0.01796
Ag4 0.00072 0.00111 0.00003
Ag5 0.00076 0.00045 -0.00091
Na1 -0.00023 0.00010 -0.00020
I1 -0.00400 -0.00130 0.00009
I2 -0.00722 0.00079 -0.00058
I3 -0.00058 -0.00109 0.00048
I4 -0.00079 -0.00087 -0.00079
I5 -0.00269 -0.00469 0.00267
I6 0.00046 0.00207 0.00068
I7 -0.00085 -0.00090 0.00087
I8 -0.00657 -0.00025 0.00328
I9 0.00024 0.00120 0.00113
I10 -0.00080 -0.00216 0.00159
I11 0.04329 -0.00512 0.00469
I12 -0.00118 0.00367 -0.00374
I13 0.00189 -0.00088 0.00034
I14 -0.00002 0.00014 -0.00006
I15 -0.00140 -0.00007 -0.00047
I16 0.00048 -0.00039 -0.00068
I17 0.00041 -0.00031 -0.00083
I18 0.00011 0.00118 -0.00030
I19 -0.00137 -0.00028 0.00031
I20 -0.00069 0.00030 -0.00200
I21 0.00137 -0.00163 0.00112
I22 -0.00066 -0.00009 -0.00192
I23 -0.00099 -0.00098 0.00045
I24 -0.00423 0.00009 0.00255

I11 moved by -0.00429 0.01437 -0.00001
Zn1 0.00183 -0.00032 -0.00021
Zn2 -0.00013 0.00037 -0.00096
Zn3 0.00029 0.00062 0.00110
Zn4 -0.00012 0.00002 -0.00079
Zn5 -0.00157 0.00036 -0.00010
Zn6 0.00284 0.04907 -0.00909
Cu1 0.00048 0.00062 -0.00029
Cu2 -0.00632 0.00932 0.01267
Cu3 0.00010 -0.00109 -0.00013
Cu4 0.00026 0.00028 0.00036
Cu5 0.00051 0.00109 0.00022
Cu6 -0.00065 -0.00015 -0.00071
Ag1 -0.00008 -0.00087 0.00069
Ag2 0.00069 0.00000 -0.00097
Ag3 -0.00431 0.00062 -0.00595
Ag4 0.00067 0.00119 -0.00024
Ag5 0.00047 0.00036 -0.00060
Na1 -0.00043 0.00012 -0.00031
I1 -0.00100 -0.00088 0.00048
I2 -0.00217 0.00134 -0.00025
I3 -0.00044 -0.00086 0.00050
I4 -0.00014 -0.00031 -0.00091
I5 0.00344 0.00456 -0.00106
I6 -0.00068 0.00706 0.00225
I7 -0.00082 -0.00064 0.00079
I8 -0.00419 -0.00031 0.00220
I9 -0.00110 0.00872 0.00336
I10 0.00441 0.00485 -0.00140
I11 0.01527 -0.09396 0.00232
I12 -0.00251 0.00726 -0.00550
I13 0.00190 -0.00102 0.00025
I14 -0.00003 -0.00007 -0.00035
I15 -0.00154 0.00028 -0.00064
I16 0.00078 -0.00023 -0.00012
I17 0.00035 0.00002 0.00104
I18 0.00014 0.00131 -0.00040
I19 -0.00143 -0.00006 0.00011
I20 -0.00155 0.00267 -0.00365
I21 0.00118 -0.00151 0.00126
I22 -0.00056 0.00147 0.00313
I23 -0.00093 -0.00106 0.00031
I24 -0.00289 -0.00021 0.00159

I11 moved by 0.00429 -0.01437 0.00001
Zn1 0.00019 0.00060 -0.00030
Zn2 -0.00064 0.00216 -0.00020
Zn3 -0.00098 -0.00013 -0.00092
Zn4 0.00017 -0.00011 -0.00114
Zn5 -0.00012 0.00172 0.00028
Zn6 -0.00407 -0.05025 0.01060
Cu1 -0.00056 0.00038 -0.00026
Cu2 0.00694 -0.00959 -0.01144
Cu3 -0.00023 0.00142 0.00141
Cu4 0.00046 0.00048 0.00028
Cu5 0.00074 0.00008 -0.00025
Cu6 -0.00018 0.00023 0.00054
Ag1 -0.00015 0.00067 0.00034
Ag2 -0.00089 -0.00018 -0.00031
Ag3 0.00356 0.00001 0.00584
Ag4 -0.00003 0.00115 -0.00081
Ag5 0.00088 0.00061 -0.00143
Na1 0.00014 0.00025 -0.00034
I1 0.00148 -0.00059 0.00076
I2 0.00201 0.00233 0.00076
I3 -0.00046 -0.00129 0.00038
I4 -0.00095 -0.00101 -0.00080
I5 -0.00281 -0.00539 0.00278
I6 0.00140 -0.00644 -0.00287
I7 -0.00083 -0.00115 0.00085
I8 0.00344 -0.00090 -0.00387
I9 0.00207 -0.00915 -0.00242
I10 -0.00246 -0.00389 0.00219
I11 -0.01648 0.09431 -0.00273
I12 0.00292 -0.00711 0.00386
I13 0.00213 -0.00068 0.00061
I14 0.00005 0.00038 0.00004
I15 -0.00093 -0.00105 0.00020
I16 0.00038 -0.00063 -0.00085
I17 0.00130 -0.00041 -0.00010
I18 0.00001 0.00103 -0.00029
I19 -0.00096 -0.00086 0.00029
I20 0.00180 -0.00352 0.00247
I21 0.00134 -0.00173 0.00127
I22 -0.00009 -0.00085 -0.00327
I23 -0.00091 -0.00082 0.00057
I24 0.00131 -0.00007 -0.00173

I11 moved by -0.00399 -0.00541 0.01341
Zn1 0.00095 0.00034 0.00066
Zn2 0.00046 0.00063 -0.00100
Zn3 -0.00093 -0.00009 -0.00103
Zn4 0.00088 0.00023 -0.00164
Zn5 -0.00029 0.00133 0.00006
Zn6 -0.00304 -0.03108 0.00935
Cu1 -0.00048 0.00044 -0.00023
Cu2 -0.00812 0.01089 0.01672
Cu3 -0.00003 0.00124 0.00074
Cu4 0.00014 0.00031 0.00023
Cu5 0.00091 0.00068 -0.00055
Cu6 -0.00068 -0.00038 -0.00018
Ag1 -0.00020 0.00066 0.00025
Ag2 0.00016 -0.00026 -0.00061
Ag3 0.00982 -0.00176 0.01128
Ag4 0.00060 0.00130 -0.00077
Ag5 0.00104 0.00065 -0.00129
Na1 -0.00010 0.00027 -0.00031
I1 0.00079 -0.00065 0.00045
I2 0.00160 0.00183 0.00052
I3 -0.00058 -0.00124 0.00040
I4 -0.00079 -0.00097 -0.00065
I5 -0.00365 -0.00614 0.00256
I6 0.00019 0.00141 0.00049
I7 -0.00085 -0.00099 0.00075
I8 -0.00618 0.00018 0.00270
I9 0.00028 -0.00191 0.00059
I10 -0.00220 -0.00377 0.00202
I11 0.00665 0.03432 -0.06546
I12 0.00313 -0.00581 0.00292
I13 0.00205 -0.00080 0.00055
I14 0.00011 0.00039 0.00006
I15 -0.00122 -0.00079 0.00026
I16 0.00080 -0.00036 0.00016
I17 0.00087 0.00131 0.00464
I18 -0.00004 0.00108 -0.00012
I19 -0.00108 -0.00069 0.00058
I20 0.00190 -0.00252 0.00225
I21 0.00112 -0.00166 0.00128
I22 0.00112 0.00317 0.00794
I23 -0.00093 -0.00102 0.00062
I24 -0.00419 0.00022 0.00280

I11 moved by 0.00399 0.00541 -0.01341
Zn1 0.00107 -0.00006 -0.00117
Zn2 -0.00121 0.00190 -0.00017
Zn3 0.00025 0.00058 0.00121
Zn4 -0.00083 -0.00032 -0.00029
Zn5 -0.00137 0.00075 0.00011
Zn6 0.00224 0.03227 -0.00876
Cu1 0.00040 0.00056 -0.00031
Cu2 0.00883 -0.01098 -0.01594
Cu3 -0.00010 -0.00090 0.00056
Cu4 0.00057 0.00045 0.00041
Cu5 0.00033 0.00049 0.00051
Cu6 -0.00016 0.00046 0.00000
Ag1 -0.00003 -0.00087 0.00078
Ag2 -0.00034 0.00009 -0.00068
Ag3 -0.01110 0.00251 -0.01172
Ag4 0.00003 0.00103 -0.00029
Ag5 0.00030 0.00033 -0.00074
Na1 -0.00019 0.00010 -0.00034
I1 -0.00033 -0.00083 0.00078
I2 -0.00175 0.00185 -0.00002
I3 -0.00032 -0.00091 0.00049
I4 -0.00030 -0.00036 -0.00107
I5 0.00424 0.00527 -0.00086
I6 0.00050 -0.00056 -0.00098
I7 -0.00081 -0.00080 0.00089
I8 0.00534 -0.00136 -0.00435
I9 0.00074 0.00118 0.00028
I10 0.00413 0.00477 -0.00121
I11 -0.00793 -0.03663 0.06676
I12 -0.00271 0.00596 -0.00461
I13 0.00198 -0.00090 0.00031
I14 -0.00009 -0.00008 -0.00038
I15 -0.00125 0.00001 -0.00070
I16 0.00036 -0.00050 -0.00113
I17 0.00080 -0.00176 -0.00382
I18 0.00019 0.00127 -0.00056
I19 -0.00131 -0.00024 -0.00017
I20 -0.00166 0.00168 -0.00341
I21 0.00139 -0.00158 0.00124
I22 -0.00171 -0.00247 -0.00790
I23 -0.00091 -0.00086 0.00027
I24 0.00272 -0.00054 -0.00301

I12 moved by 0.01500 -0.00001 -0.00001
Zn1 -0.00018 0.00037 -0.00017
Zn2 -0.00009 0.00224 -0.00070
Zn3 -0.00078 -0.00026 -0.00027
Zn4 -0.00006 0.00040 -0.00056
Zn5 -0.00108 0.00195 -0.00001
Zn6 0.01972 -0.00162 0.02270
Cu1 0.02734 0.00844 -0.00566
Cu2 0.00043 0.00004 0.00011
Cu3 0.00089 0.00143 0.00103
Cu4 0.00029 0.00024 0.00018
Cu5 -0.00036 0.00071 0.00085
Cu6 -0.00083 0.00005 -0.00039
Ag1 -0.00045 -0.00093 0.00043
Ag2 0.00041 -0.00009 -0.00037
Ag3 -0.00071 0.00037 -0.00025
Ag4 0.00044 0.00122 -0.00093
Ag5 0.00070 0.00070 -0.00084
Na1 -0.00009 0.00012 -0.00044
I1 0.00476 0.00336 -0.00127
I2 0.00001 0.00179 0.00034
I3 0.00711 -0.00391 -0.00614
I4 -0.00040 -0.00065 -0.00076
I5 0.00823 0.00042 0.00310
I6 0.00105 0.00033 0.00207
I7 -0.00057 -0.00029 0.00071
I8 -0.00022 -0.00075 -0.00089
I9 0.00033 -0.00196 -0.00021
I10 0.00081 0.00026 0.00039
I11 0.00031 -0.00375 0.00342
I12 -0.08367 -0.00630 -0.01930
I13 0.00240 0.00000 0.00272
I14 0.00690 0.00110 0.00152
I15 0.00027 -0.00360 0.00303
I16 0.00096 -0.00073 -0.00021
I17 0.00089 -0.00018 0.00046
I18 0.00352 0.00428 -0.00262
I19 -0.00104 -0.00016 0.00051
I20 0.00040 -0.00056 -0.00042
I21 0.00110 -0.00171 0.00135
I22 -0.00015 -0.00022 -0.00027
I23 0.00232 -0.00191 -0.00213
I24 -0.00091 -0.00023 -0.00011

I12 moved by -0.01500 0.00001 0.00001
Zn1 0.00222 -0.00009 -0.00034
Zn2 -0.00067 0.00029 -0.00048
Zn3 0.00007 0.00074 0.00045
Zn4 0.00010 -0.00048 -0.00138
Zn5 -0.00060 0.00013 0.00019
Zn6 -0.02119 0.00422 -0.02330
Cu1 -0.02474 -0.00653 0.00442
Cu2 0.00066 -0.00088 0.00001
Cu3 -0.00098 -0.00099 0.00020
Cu4 0.00041 0.00052 0.00047
Cu5 0.00161 0.00045 -0.00089
Cu6 -0.00001 0.00003 0.00022
Ag1 0.00022 0.00073 0.00060
Ag2 -0.00060 -0.00008 -0.00092
Ag3 0.00005 0.00036 0.00025
Ag4 0.00021 0.00112 -0.00013
Ag5 0.00065 0.00026 -0.00120
Na1 -0.00019 0.00024 -0.00022
I1 -0.00426 -0.00478 0.00248
I2 -0.00020 0.00189 0.00016
I3 -0.00786 0.00170 0.00686
I4 -0.00068 -0.00068 -0.00096
I5 -0.00779 -0.00122 -0.00146
I6 -0.00034 0.00049 -0.00259
I7 -0.00109 -0.00150 0.00093
I8 -0.00052 -0.00045 -0.00081
I9 0.00068 0.00130 0.00110
I10 0.00103 0.00060 0.00045
I11 -0.00240 0.00111 -0.00196
I12 0.08190 0.00524 0.01959
I13 0.00161 -0.00169 -0.00185
I14 -0.00666 -0.00078 -0.00175
I15 -0.00275 0.00282 -0.00346
I16 0.00021 -0.00013 -0.00076
I17 0.00076 -0.00023 0.00044
I18 -0.00337 -0.00194 0.00195
I19 -0.00135 -0.00076 -0.00010
I20 -0.00014 -0.00035 -0.00070
I21 0.00140 -0.00154 0.00119
I22 -0.00050 0.00087 0.00017
I23 -0.00425 0.00006 0.00312
I24 -0.00068 -0.00007 -0.00002

I12 moved by -0.00429 0.01437 -0.00001
Zn1 -0.00014 0.00018 -0.00021
Zn2 -0.00061 0.00024 -0.00112
Zn3 0.00008 0.00040 0.00034
Zn4 -0.00026 -0.00003 -0.00059
Zn5 -0.00009 0.00080 -0.00007
Zn6 -0.00922 0.00416 -0.01164
Cu1 -0.00053 0.00039 -0.00106
Cu2 0.00079 -0.00180 0.00034
Cu3 -0.00017 0.02914 -0.00738
Cu4 0.00035 0.00009 -0.00002
Cu5 0.00090 0.00055 -0.00028
Cu6 -0.00046 0.00016 -0.00019
Ag1 -0.00022 0.00000 0.00030
Ag2 -0.00022 0.00004 -0.00076
Ag3 0.00031 0.00040 0.00076
Ag4 0.00033 0.00104 -0.00022
Ag5 0.00062 0.00037 -0.00094
Na1 -0.00017 0.00014 -0.00015
I1 0.00383 0.00389 -0.00107
I2 -0.00012 0.00186 0.00016
I3 -0.00318 -0.00015 0.00324
I4 -0.00074 -0.00063 -0.00088
I5 -0.00106 -0.00084 0.00014
I6 0.00039 0.00063 0.00110
I7 -0.00063 -0.00054 0.00067
I8 -0.00035 -0.00051 -0.00073
I9 -0.00141 0.00978 0.00362
I10 0.00096 0.00057 0.00044
I11 -0.00487 0.00560 -0.00493
I12 0.01847 -0.06418 0.02466
I13 0.00216 -0.00089 0.00111
I14 -0.00159 -0.00023 -0.00100
I15 -0.00328 0.00517 -0.00418
I16 0.00028 -0.00008 -0.00082
I17 0.00079 -0.00024 0.00038
I18 0.00309 0.00507 -0.00236
I19 -0.00122 -0.00036 0.00024
I20 -0.00014 -0.00020 -0.00102
I21 0.00124 -0.00161 0.00134
I22 -0.00089 0.00254 0.00136
I23 -0.00223 -0.00077 0.00155
I24 -0.00080 -0.00009 -0.00008

I12 moved by 0.00429 -0.01437 0.00001
Zn1 0.00216 0.00010 -0.00029
Zn2 -0.00013 0.00226 -0.00006
Zn3 -0.00076 0.00008 -0.00018
Zn4 0.00031 -0.00003 -0.00133
Zn5 -0.00157 0.00129 0.00024
Zn6 0.00830 -0.00199 0.01216
Cu1 0.00032 0.00054 0.00056
Cu2 0.00030 0.00095 -0.00023
Cu3 -0.00010 -0.03167 0.00965
Cu4 0.00035 0.00066 0.00066
Cu5 0.00034 0.00062 0.00025
Cu6 -0.00038 -0.00008 0.00001
Ag1 -0.00001 -0.00020 0.00072
Ag2 0.00003 -0.00022 -0.00052
Ag3 -0.00097 0.00033 -0.00074
Ag4 0.00031 0.00131 -0.00082
Ag5 0.00072 0.00060 -0.00110
Na1 -0.00012 0.00023 -0.00050
I1 -0.00332 -0.00535 0.00231
I2 -0.00007 0.00182 0.00033
I3 0.00228 -0.00198 -0.00235
I4 -0.00035 -0.00070 -0.00083
I5 0.00173 0.00006 0.00156
I6 0.00032 0.00020 -0.00160
I7 -0.00103 -0.00124 0.00097
I8 -0.00038 -0.00068 -0.00097
I9 0.00247 -0.01073 -0.00285
I10 0.00088 0.00029 0.00041
I11 0.00270 -0.00813 0.00628
I12 -0.01776 0.06769 -0.02724
I13 0.00186 -0.00081 -0.00026
I14 0.00161 0.00055 0.00069
I15 0.00088 -0.00601 0.00384
I16 0.00089 -0.00078 -0.00014
I17 0.00088 -0.00017 0.00051
I18 -0.00299 -0.00278 0.00170
I19 -0.00117 -0.00056 0.00017
I20 0.00041 -0.00071 -0.00010
I21 0.00127 -0.00163 0.00119
I22 0.00022 -0.00178 -0.00139
I23 0.00038 -0.00112 -0.00065
I24 -0.00079 -0.00020 -0.00005

I12 moved by -0.00399 -0.00541 0.01341
Zn1 0.00196 -0.00008 -0.00026
Zn2 -0.00013 0.00274 -0.00065
Zn3 -0.00029 -0.00032 -0.00053
Zn4 0.00050 -0.00036 -0.00187
Zn5 -0.00110 0.00064 0.00047
Zn6 0.01725 -0.00447 0.02543
Cu1 -0.01829 -0.00572 0.00515
Cu2 0.00037 0.00010 0.00018
Cu3 0.00021 -0.01709 0.00511
Cu4 0.00030 0.00055 0.00037
Cu5 0.00050 0.00038 0.00007
Cu6 -0.00088 0.00039 -0.00080
Ag1 0.00017 0.00005 0.00092
Ag2 0.00027 0.00012 -0.00107
Ag3 -0.00082 0.00031 -0.00064
Ag4 0.00040 0.00109 -0.00101
Ag5 0.00074 0.00034 -0.00135
Na1 -0.00008 0.00011 -0.00043
I1 -0.00409 -0.00599 0.00240
I2 -0.00006 0.00189 0.00027
I3 -0.00595 0.00145 0.00486
I4 -0.00054 -0.00062 -0.00090
I5 -0.00088 -0.00054 0.00089
I6 0.00230 0.00147 0.00539
I7 -0.00108 -0.00131 0.00094
I8 -0.00035 -0.00056 -0.00091
I9 0.00081 -0.00221 0.00020
I10 0.00088 0.00039 0.00044
I11 0.00240 -0.00654 0.00488
I12 0.00685 0.04638 -0.06562
I13 0.00304 0.00090 0.00534
I14 0.00111 0.00044 0.00105
I15 0.00130 -0.00608 0.00381
I16 0.00094 -0.00097 0.00031
I17 0.00072 -0.00019 0.00066
I18 -0.00447 -0.00369 0.00220
I19 -0.00111 -0.00035 0.00078
I20 0.00020 -0.00057 0.00000
I21 0.00123 -0.00168 0.00127
I22 -0.00021 -0.00012 -0.00036
I23 -0.00332 -0.00008 0.00288
I24 -0.00077 -0.00019 0.00012

I12 moved by 0.00399 0.00541 -0.01341
Zn1 0.00007 0.00036 -0.00024
Zn2 -0.00061 -0.00021 -0.00052
Zn3 -0.00041 0.00082 0.00072
Zn4 -0.00046 0.00026 -0.00007
Zn5 -0.00057 0.00145 -0.00029
Zn6 -0.01903 0.00692 -0.02544
Cu1 0.01915 0.00695 -0.00573
Cu2 0.00072 -0.00095 -0.00006
Cu3 -0.00026 0.01632 -0.00374
Cu4 0.00041 0.00020 0.00027
Cu5 0.00075 0.00080 -0.00011
Cu6 0.00004 -0.00031 0.00063
Ag1 -0.00039 -0.00026 0.00011
Ag2 -0.00046 -0.00030 -0.00022
Ag3 0.00016 0.00043 0.00065
Ag4 0.00025 0.00125 -0.00005
Ag5 0.00061 0.00063 -0.00069
Na1 -0.00020 0.00025 -0.00022
I1 0.00464 0.00462 -0.00118
I2 -0.00012 0.00178 0.00022
I3 0.00514 -0.00364 -0.00402
I4 -0.00055 -0.00071 -0.00082
I5 0.00160 -0.00023 0.00080
I6 -0.00164 -0.00069 -0.00601
I7 -0.00058 -0.00047 0.00070
I8 -0.00039 -0.00063 -0.00078
I9 0.00020 0.00156 0.00070
I10 0.00096 0.00047 0.00041
I11 -0.00457 0.00401 -0.00348
I12 -0.00656 -0.04543 0.06439
I13 0.00103 -0.00253 -0.00434
I14 -0.00112 -0.00014 -0.00138
I15 -0.00370 0.00521 -0.00418
I16 0.00023 0.00010 -0.00128
I17 0.00094 -0.00022 0.00024
I18 0.00452 0.00594 -0.00285
I19 -0.00128 -0.00058 -0.00037
I20 0.00007 -0.00034 -0.00113
I21 0.00128 -0.00156 0.00126
I22 -0.00043 0.00076 0.00025
I23 0.00138 -0.00177 -0.00193
I24 -0.00081 -0.00010 -0.00024

I13 moved by 0.01500 -0.00001 -0.00001
Zn1 0.00096 -0.00003 0.00023
Zn2 -0.00086 0.00121 -0.00073
Zn3 0.05674 0.01563 -0.00739
Zn4 -0.00090 -0.00008 -0.00202
Zn5 -0.00079 0.00148 0.00055
Zn6 -0.00105 0.00107 0.00024
Cu1 0.00034 0.00051 0.00022
Cu2 0.00020 -0.00047 -0.00007
Cu3 -0.00022 0.00009 0.00055
Cu4 0.00071 0.00035 0.00058
Cu5 -0.00055 0.00026 -0.00039
Cu6 -0.00014 -0.00021 -0.00038
Ag1 -0.00022 0.00003 0.00056
Ag2 0.00000 -0.00082 -0.00048
Ag3 -0.00039 0.00119 -0.00036
Ag4 -0.00097 -0.00228 0.00072
Ag5 -0.00080 0.00039 -0.00076
Na1 0.00046 -0.00225 -0.00518
I1 0.00026 -0.00072 0.00049
I2 0.00023 0.00138 0.00120
I3 -0.00054 -0.00112 0.00024
I4 -0.00072 -0.00071 -0.00097
I5 0.00108 -0.00045 0.00048
I6 0.00070 0.00061 -0.00024
I7 -0.00091 -0.00081 0.00053
I8 -0.00031 -0.00063 -0.00092
I9 0.00070 -0.00047 0.00048
I10 0.00220 0.00006 0.00006
I11 -0.00092 -0.00141 0.00077
I12 0.00057 0.00041 0.00047
I13 -0.08355 -0.01368 0.01258
I14 0.00820 -0.00091 -0.00571
I15 -0.00124 -0.00119 -0.00075
I16 0.00050 -0.00115 -0.00044
I17 0.00108 -0.00015 0.00054
I18 0.00027 0.00127 -0.00027
I19 0.00196 0.00403 -0.00135
I20 0.00904 0.00052 0.00254
I21 0.00144 -0.00143 0.00116
I22 0.00071 -0.00158 0.00200
I23 0.00389 -0.00067 0.00247
I24 0.00283 0.00275 -0.00125

I13 moved by -0.01500 0.00001 0.00001
Zn1 0.00106 0.00031 -0.00073
Zn2 0.00010 0.00130 -0.00044
Zn3 -0.05359 -0.01383 0.00683
Zn4 0.00095 0.00000 0.00008
Zn5 -0.00089 0.00059 -0.00039
Zn6 0.00020 0.00127 0.00043
Cu1 -0.00042 0.00049 -0.00076
Cu2 0.00089 -0.00037 0.00019
Cu3 0.00009 0.00023 0.00074
Cu4 0.00000 0.00041 0.00006
Cu5 0.00180 0.00090 0.00036
Cu6 -0.00070 0.00030 0.00021
Ag1 -0.00001 -0.00023 0.00047
Ag2 -0.00019 0.00065 -0.00080
Ag3 -0.00028 -0.00046 0.00037
Ag4 0.00160 0.00473 -0.00185
Ag5 0.00214 0.00057 -0.00127
Na1 -0.00069 0.00261 0.00452
I1 0.00022 -0.00076 0.00074
I2 -0.00041 0.00231 -0.00071
I3 -0.00036 -0.00103 0.00065
I4 -0.00036 -0.00061 -0.00074
I5 -0.00039 -0.00033 0.00121
I6 0.00000 0.00020 -0.00028
I7 -0.00075 -0.00097 0.00110
I8 -0.00043 -0.00056 -0.00077
I9 0.00031 -0.00022 0.00041
I10 -0.00037 0.00081 0.00080
I11 -0.00117 -0.00125 0.00069
I12 -0.00021 -0.00014 -0.00222
I13 0.08354 0.01048 -0.01079
I14 -0.00803 0.00118 0.00526
I15 -0.00124 0.00046 0.00031
I16 0.00067 0.00029 -0.00053
I17 0.00058 -0.00025 0.00036
I18 -0.00011 0.00108 -0.00041
I19 -0.00431 -0.00491 0.00174
I20 -0.00857 -0.00140 -0.00356
I21 0.00107 -0.00181 0.00137
I22 -0.00136 0.00225 -0.00211
I23 -0.00595 -0.00124 -0.00167
I24 -0.00444 -0.00306 0.00113

I13 moved by -0.00429 0.01437 -0.00001
Zn1 0.00093 0.00066 0.00017
Zn2 -0.00010 -0.00058 0.00099
Zn3 -0.00343 0.00133 0.00051
Zn4 -0.00012 -0.00010 -0.00122
Zn5 -0.00080 0.00078 -0.00003
Zn6 -0.00042 0.00130 0.00009
Cu1 -0.00014 0.00063 -0.00049
Cu2 0.00089 -0.00032 0.00049
Cu3 -0.00051 0.00009 0.00034
Cu4 0.00058 0.00028 0.00090
Cu5 0.00118 0.00088 0.00002
Cu6 -0.00068 -0.00049 -0.00047
Ag1 -0.00005 -0.00029 0.00048
Ag2 -0.00010 -0.00026 -0.00067
Ag3 0.00001 0.00032 -0.00004
Ag4 -0.00061 0.02760 -0.01592
Ag5 0.00089 0.00046 -0.00098
Na1 -0.00333 0.00654 0.01231
I1 0.00023 -0.00084 0.00058
I2 -0.00099 0.00403 -0.00204
I3 -0.00041 -0.00098 0.00049
I4 -0.00064 -0.00073 -0.00087
I5 -0.00002 -0.00023 0.00093
I6 0.00047 0.00061 -0.00008
I7 -0.00075 -0.00109 0.00125
I8 -0.00042 -0.00065 -0.00087
I9 0.00041 -0.00008 0.00035
I10 0.00055 0.00054 0.00065
I11 -0.00105 -0.00146 0.00072
I12 0.00087 0.00027 0.00089
I13 0.01452 -0.05860 0.00330
I14 -0.00374 0.00030 0.00282
I15 -0.00283 0.00920 0.00261
I16 0.00016 0.00145 -0.00048
I17 0.00093 -0.00013 0.00054
I18 0.00024 0.00130 -0.00034
I19 0.00218 0.00478 -0.00166
I20 -0.00101 -0.00123 -0.00129
I21 0.00123 -0.00156 0.00117
I22 -0.00355 0.00516 -0.00413
I23 -0.00152 -0.00108 0.00017
I24 0.00095 0.00221 -0.00118

I13 moved by 0.00429 -0.01437 0.00001
Zn1 0.00109 -0.00038 -0.00066
Zn2 -0.00064 0.00311 -0.00218
Zn3 0.00242 -0.00093 -0.00028
Zn4 0.00016 0.00002 -0.00073
Zn5 -0.00088 0.00131 0.00021
Zn6 -0.00042 0.00105 0.00059
Cu1 0.00006 0.00038 -0.00006
Cu2 0.00021 -0.00052 -0.00036
Cu3 0.00037 0.00023 0.00095
Cu4 0.00012 0.00048 -0.00026
Cu5 0.00007 0.00029 -0.00005
Cu6 -0.00017 0.00057 0.00029
Ag1 -0.00018 0.00009 0.00054
Ag2 -0.00009 0.00008 -0.00061
Ag3 -0.00068 0.00041 0.00004
Ag4 0.00113 -0.02716 0.01596
Ag5 0.00047 0.00051 -0.00105
Na1 0.00297 -0.00613 -0.01262
I1 0.00025 -0.00064 0.00065
I2 0.00084 -0.00040 0.00260
I3 -0.00048 -0.00117 0.00040
I4 -0.00044 -0.00060 -0.00085
I5 0.00070 -0.00054 0.00076
I6 0.00023 0.00021 -0.00044
I7 -0.00091 -0.00070 0.00038
I8 -0.00032 -0.00054 -0.00083
I9 0.00061 -0.00060 0.00053
I10 0.00128 0.00032 0.00019
I11 -0.00105 -0.00120 0.00074
I12 -0.00052 0.00001 -0.00265
I13 -0.00998 0.05890 -0.00372
I14 0.00377 0.00002 -0.00315
I15 0.00041 -0.01021 -0.00316
I16 0.00099 -0.00226 -0.00047
I17 0.00073 -0.00028 0.00036
I18 -0.00009 0.00105 -0.00034
I19 -0.00453 -0.00567 0.00205
I20 0.00125 0.00032 0.00017
I21 0.00128 -0.00168 0.00136
I22 0.00281 -0.00440 0.00388
I23 -0.00032 -0.00081 0.00072
I24 -0.00255 -0.00252 0.00108

I13 moved by -0.00399 -0.00541 0.01341
Zn1 0.00123 0.00039 -0.00147
Zn2 -0.00028 0.00173 -0.00066
Zn3 -0.02366 -0.00665 0.00394
Zn4 0.00067 0.00011 -0.00026
Zn5 -0.00083 0.00065 -0.00046
Zn6 -0.00070 0.00174 0.00005
Cu1 -0.00032 0.00064 -0.00085
Cu2 0.00044 -0.00050 -0.00031
Cu3 0.00003 0.00003 0.00074
Cu4 0.00002 0.00044 -0.00031
Cu5 0.00174 0.00101 0.00009
Cu6 -0.00069 0.00051 0.00030
Ag1 0.00009 -0.00034 0.00024
Ag2 -0.00012 0.00046 -0.00078
Ag3 -0.00078 0.00021 0.00022
Ag4 0.00169 -0.02042 0.00962
Ag5 0.00094 0.00036 -0.00092
Na1 -0.00470 0.00933 0.01418
I1 0.00018 -0.00075 0.00077
I2 0.00132 -0.00042 0.00290
I3 -0.00033 -0.00108 0.00056
I4 -0.00039 -0.00053 -0.00070
I5 -0.00012 -0.00048 0.00129
I6 0.00009 0.00020 0.00015
I7 -0.00069 -0.00086 0.00199
I8 -0.00035 -0.00064 -0.00058
I9 0.00042 -0.00055 0.00059
I10 0.00036 0.00071 0.00094
I11 -0.00101 -0.00139 0.00081
I12 0.00179 0.00121 0.00384
I13 0.03866 0.03246 -0.04531
I14 -0.00711 0.00159 0.00427
I15 -0.00092 -0.00277 -0.00082
I16 0.00067 -0.00023 -0.00068
I17 0.00068 -0.00042 0.00035
I18 -0.00011 0.00105 -0.00026
I19 -0.00510 -0.00663 0.00170
I20 0.00006 -0.00044 -0.00061
I21 0.00129 -0.00162 0.00134
I22 0.00235 -0.00333 0.00304
I23 -0.00209 -0.00100 -0.00024
I24 -0.00438 -0.00377 0.00129

I13 moved by 0.00399 0.00541 -0.01341
Zn1 0.00080 -0.00010 0.00097
Zn2 -0.00048 0.00078 -0.00052
Zn3 0.02380 0.00728 -0.00362
Zn4 -0.00063 -0.00019 -0.00168
Zn5 -0.00085 0.00143 0.00063
Zn6 -0.00013 0.00059 0.00063
Cu1 0.00025 0.00036 0.00029
Cu2 0.00064 -0.00034 0.00044
Cu3 -0.00017 0.00030 0.00055
Cu4 0.00069 0.00032 0.00095
Cu5 -0.00049 0.00015 -0.00013
Cu6 -0.00014 -0.00043 -0.00048
Ag1 -0.00032 0.00013 0.00079
Ag2 -0.00007 -0.00064 -0.00050
Ag3 0.00011 0.00051 -0.00022
Ag4 -0.00095 0.02152 -0.01040
Ag5 0.00042 0.00061 -0.00112
Na1 0.00427 -0.00858 -0.01444
I1 0.00030 -0.00073 0.00047
I2 -0.00146 0.00406 -0.00234
I3 -0.00056 -0.00107 0.00033
I4 -0.00070 -0.00080 -0.00102
I5 0.00081 -0.00030 0.00040
I6 0.00061 0.00062 -0.00067
I7 -0.00096 -0.00092 -0.00034
I8 -0.00039 -0.00056 -0.00112
I9 0.00060 -0.00013 0.00030
I10 0.00147 0.00016 -0.00008
I11 -0.00108 -0.00127 0.00066
I12 -0.00149 -0.00100 -0.00572
I13 -0.03537 -0.03347 0.04552
I14 0.00724 -0.00133 -0.00465
I15 -0.00155 0.00203 0.00039
I16 0.00049 -0.00064 -0.00029
I17 0.00098 0.00002 0.00055
I18 0.00027 0.00130 -0.00042
I19 0.00277 0.00582 -0.00130
I20 0.00016 -0.00047 -0.00054
I21 0.00122 -0.00162 0.00119
I22 -0.00308 0.00408 -0.00320
I23 0.00025 -0.00088 0.00112
I24 0.00271 0.00341 -0.00139

I14 moved by 0.01500 -0.00001 -0.00001
Zn1 0.00183 0.00015 0.00023
Zn2 -0.00030 0.00080 -0.00051
Zn3 0.00733 -0.01033 -0.01192
Zn4 -0.00016 0.00071 -0.00141
Zn5 -0.00104 0.00136 0.00021
Zn6 -0.00183 0.00113 -0.00121
Cu1 0.01370 -0.00232 0.01320
Cu2 -0.00022 -0.00031 0.00021
Cu3 -0.00025 -0.00023 0.00052
Cu4 0.00016 0.00080 0.00023
Cu5 0.02870 0.01048 -0.00887
Cu6 -0.00041 0.00045 0.00005
Ag1 -0.00021 0.00000 0.00052
Ag2 -0.00015 -0.00019 -0.00054
Ag3 -0.00026 0.00050 -0.00012
Ag4 0.00017 0.00053 -0.00016
Ag5 0.00049 0.00015 -0.00140
Na1 -0.00016 0.00058 0.00028
I1 0.00139 -0.00466 0.00406
I2 -0.00017 0.00183 0.00014
I3 -0.00009 -0.00119 0.00203
I4 -0.00040 -0.00135 -0.00091
I5 0.00673 -0.00046 -0.00293
I6 0.00088 0.00020 -0.00048
I7 -0.00094 -0.00083 0.00071
I8 0.00396 0.00493 -0.00334
I9 0.00092 0.00008 0.00033
I10 0.00113 0.00018 0.00025
I11 -0.00102 -0.00136 0.00085
I12 0.00686 0.00047 0.00250
I13 0.01003 -0.00234 -0.00572
I14 -0.08643 0.00339 0.00719
I15 -0.00008 0.00220 -0.00103
I16 0.00051 -0.00054 -0.00051
I17 0.00131 -0.00208 0.00159
I18 0.00008 0.00111 -0.00034
I19 -0.00109 -0.00173 -0.00063
I20 0.00048 -0.00037 0.00145
I21 0.00143 -0.00140 0.00122
I22 -0.00029 0.00043 -0.00002
I23 0.00808 -0.00075 0.00437
I24 -0.00068 -0.00003 -0.00009

I14 moved by -0.01500 0.00001 0.00001
Zn1 0.00019 0.00013 -0.00075
Zn2 -0.00045 0.00174 -0.00066
Zn3 -0.00789 0.01099 0.01224
Zn4 0.00020 -0.00080 -0.00052
Zn5 -0.00063 0.00072 -0.00002
Zn6 0.00100 0.00120 0.00189
Cu1 -0.01441 0.00356 -0.01484
Cu2 0.00130 -0.00053 -0.00008
Cu3 0.00012 0.00056 0.00077
Cu4 0.00055 -0.00004 0.00041
Cu5 -0.02487 -0.00831 0.00793
Cu6 -0.00043 -0.00036 -0.00023
Ag1 -0.00002 -0.00021 0.00051
Ag2 -0.00004 0.00001 -0.00074
Ag3 -0.00041 0.00022 0.00011
Ag4 0.00047 0.00182 -0.00090
Ag5 0.00086 0.00082 -0.00063
Na1 -0.00013 -0.00022 -0.00094
I1 -0.00090 0.00321 -0.00285
I2 -0.00001 0.00185 0.00037
I3 -0.00079 -0.00093 -0.00110
I4 -0.00069 0.00002 -0.00081
I5 -0.00596 -0.00034 0.00451
I6 -0.00017 0.00061 -0.00004
I7 -0.00072 -0.00096 0.00093
I8 -0.00465 -0.00602 0.00162
I9 0.00010 -0.00077 0.00056
I10 0.00071 0.00068 0.00059
I11 -0.00108 -0.00130 0.00062
I12 -0.00671 -0.00024 -0.00433
I13 -0.00619 0.00068 0.00673
I14 0.08438 -0.00454 -0.00575
I15 -0.00242 -0.00304 0.00060
I16 0.00065 -0.00032 -0.00045
I17 0.00035 0.00164 -0.00067
I18 0.00007 0.00123 -0.00035
I19 -0.00130 0.00082 0.00103
I20 -0.00022 -0.00055 -0.00260
I21 0.00108 -0.00185 0.00131
I22 -0.00036 0.00022 -0.00008
I23 -0.00967 -0.00112 -0.00336
I24 -0.00091 -0.00026 -0.00004

I14 moved by -0.00429 0.01437 -0.00001
Zn1 0.00060 0.00015 -0.00013
Zn2 -0.00009 0.00104 -0.00063
Zn3 -0.01274 0.02502 0.02732
Zn4 -0.00025 -0.00081 -0.00069
Zn5 -0.00088 0.00002 0.00048
Zn6 0.00069 0.00168 0.00005
Cu1 -0.00913 0.00223 -0.01004
Cu2 0.00024 -0.00042 0.00021
Cu3 -0.00011 -0.00008 0.00070
Cu4 0.00087 -0.00022 0.00072
Cu5 0.00473 0.00178 -0.00075
Cu6 -0.00017 -0.00063 -0.00096
Ag1 -0.00004 -0.00063 0.00061
Ag2 -0.00041 0.00010 -0.00104
Ag3 -0.00032 0.00037 -0.00007
Ag4 0.00035 0.00142 -0.00056
Ag5 0.00047 0.00060 -0.00074
Na1 -0.00006 -0.00005 -0.00063
I1 -0.00190 0.00537 -0.00410
I2 -0.00008 0.00186 0.00029
I3 -0.00015 0.00033 0.00367
I4 -0.00101 0.00209 -0.00062
I5 -0.00315 -0.00006 0.00365
I6 -0.00015 0.00070 0.00009
I7 -0.00080 -0.00084 0.00085
I8 0.00225 0.00360 -0.00242
I9 0.00070 -0.00005 0.00034
I10 0.00077 0.00069 0.00037
I11 -0.00104 -0.00154 0.00086
I12 -0.00086 -0.00009 -0.00132
I13 -0.00131 -0.00058 0.00341
I14 0.02860 -0.05222 -0.02043
I15 -0.00021 0.00133 -0.00085
I16 0.00052 -0.00037 -0.00041
I17 -0.00015 0.00312 -0.00128
I18 0.00018 0.00132 -0.00040
I19 -0.00308 0.00623 0.00337
I20 0.00003 -0.00018 0.00062
I21 0.00121 -0.00145 0.00141
I22 -0.00040 0.00044 -0.00006
I23 -0.00287 -0.00111 -0.00088
I24 -0.00088 -0.00013 -0.00003

I14 moved by 0.00429 -0.01437 0.00001
Zn1 0.00142 0.00013 -0.00038
Zn2 -0.00067 0.00149 -0.00055
Zn3 0.01149 -0.02384 -0.02565
Zn4 0.00029 0.00072 -0.00124
Zn5 -0.00079 0.00207 -0.00030
Zn6 -0.00154 0.00066 0.00061
Cu1 0.00890 -0.00137 0.00929
Cu2 0.00084 -0.00042 -0.00009
Cu3 -0.00002 0.00041 0.00060
Cu4 -0.00016 0.00099 -0.00009
Cu5 -0.00362 -0.00070 0.00078
Cu6 -0.00066 0.00072 0.00077
Ag1 -0.00019 0.00043 0.00042
Ag2 0.00022 -0.00028 -0.00024
Ag3 -0.00034 0.00035 0.00006
Ag4 0.00030 0.00091 -0.00049
Ag5 0.00088 0.00038 -0.00130
Na1 -0.00023 0.00042 -0.00002
I1 0.00234 -0.00679 0.00525
I2 -0.00010 0.00182 0.00021
I3 -0.00074 -0.00245 -0.00275
I4 -0.00007 -0.00355 -0.00113
I5 0.00383 -0.00072 -0.00197
I6 0.00085 0.00011 -0.00061
I7 -0.00086 -0.00095 0.00079
I8 -0.00296 -0.00478 0.00072
I9 0.00032 -0.00064 0.00054
I10 0.00106 0.00017 0.00047
I11 -0.00105 -0.00112 0.00060
I12 0.00122 0.00035 -0.00043
I13 0.00532 -0.00112 -0.00254
I14 -0.02770 0.05202 0.01870
I15 -0.00229 -0.00214 0.00042
I16 0.00064 -0.00049 -0.00056
I17 0.00184 -0.00359 0.00226
I18 -0.00003 0.00103 -0.00028
I19 0.00065 -0.00698 -0.00289
I20 0.00022 -0.00073 -0.00178
I21 0.00129 -0.00179 0.00112
I22 -0.00025 0.00021 -0.00003
I23 0.00102 -0.00076 0.00177
I24 -0.00071 -0.00016 -0.00009

I14 moved by -0.00399 -0.00541 0.01341
Zn1 0.00147 0.00054 -0.00109
Zn2 -0.00047 0.00165 -0.00059
Zn3 -0.00904 0.01653 0.01982
Zn4 0.00001 0.00035 -0.00095
Zn5 -0.00087 0.00042 -0.00004
Zn6 0.00079 0.00162 0.00047
Cu1 0.01125 -0.00194 0.01302
Cu2 0.00130 -0.00047 -0.00017
Cu3 -0.00001 0.00032 0.00070
Cu4 0.00025 0.00035 0.00082
Cu5 -0.01667 -0.00511 0.00638
Cu6 -0.00035 0.00020 -0.00019
Ag1 0.00010 -0.00031 0.00054
Ag2 -0.00044 0.00018 -0.00101
Ag3 -0.00040 0.00106 -0.00050
Ag4 0.00049 0.00191 -0.00092
Ag5 0.00004 0.00016 -0.00115
Na1 -0.00005 -0.00020 -0.00104
I1 0.00288 -0.00712 0.00515
I2 -0.00019 0.00183 0.00054
I3 0.00090 0.00177 0.00795
I4 -0.00061 -0.00008 -0.00086
I5 -0.00545 0.00044 0.00472
I6 -0.00009 0.00044 0.00033
I7 -0.00083 -0.00095 0.00101
I8 -0.00484 -0.00666 0.00120
I9 0.00019 -0.00060 0.00071
I10 0.00098 0.00057 0.00092
I11 -0.00115 -0.00145 0.00076
I12 -0.00048 -0.00027 -0.00046
I13 -0.00474 0.00096 0.00521
I14 0.02699 0.00114 -0.07152
I15 -0.00266 -0.00313 0.00063
I16 0.00059 -0.00032 -0.00047
I17 0.00199 -0.00265 0.00228
I18 0.00006 0.00111 -0.00042
I19 -0.00135 -0.00059 0.00045
I20 0.00155 0.00142 0.00546
I21 0.00115 -0.00160 0.00171
I22 -0.00032 0.00019 -0.00013
I23 -0.00120 -0.00136 0.00068
I24 -0.00077 -0.00035 0.00006

I14 moved by 0.00399 0.00541 -0.01341
Zn1 0.00056 -0.00025 0.00058
Zn2 -0.00029 0.00088 -0.00059
Zn3 0.00810 -0.01529 -0.01918
Zn4 0.00003 -0.00046 -0.00097
Zn5 -0.00081 0.00167 0.00022
Zn6 -0.00165 0.00072 0.00018
Cu1 -0.01208 0.00300 -0.01423
Cu2 -0.00022 -0.00037 0.00029
Cu3 -0.00012 -0.00001 0.00059
Cu4 0.00046 0.00041 -0.00018
Cu5 0.01904 0.00655 -0.00654
Cu6 -0.00049 -0.00012 0.00002
Ag1 -0.00033 0.00010 0.00049
Ag2 0.00026 -0.00036 -0.00027
Ag3 -0.00026 -0.00032 0.00049
Ag4 0.00015 0.00044 -0.00014
Ag5 0.00129 0.00082 -0.00088
Na1 -0.00024 0.00056 0.00038
I1 -0.00246 0.00575 -0.00397
I2 0.00000 0.00185 -0.00004
I3 -0.00182 -0.00400 -0.00720
I4 -0.00048 -0.00123 -0.00085
I5 0.00625 -0.00126 -0.00312
I6 0.00080 0.00038 -0.00085
I7 -0.00083 -0.00084 0.00063
I8 0.00417 0.00559 -0.00291
I9 0.00083 -0.00008 0.00017
I10 0.00086 0.00029 -0.00008
I11 -0.00094 -0.00121 0.00071
I12 0.00089 0.00053 -0.00127
I13 0.00863 -0.00262 -0.00427
I14 -0.02706 -0.00195 0.07158
I15 0.00014 0.00228 -0.00106
I16 0.00057 -0.00054 -0.00049
I17 -0.00028 0.00217 -0.00133
I18 0.00009 0.00124 -0.00026
I19 -0.00104 -0.00037 -0.00004
I20 -0.00124 -0.00229 -0.00646
I21 0.00136 -0.00165 0.00082
I22 -0.00032 0.00046 0.00004
I23 -0.00069 -0.00052 0.00018
I24 -0.00082 0.00006 -0.00019

I15 moved by 0.01500 -0.00001 -0.00001
Zn1 0.00112 -0.00008 -0.00059
Zn2 0.00090 0.00612 -0.00163
Zn3 -0.00070 0.00023 0.00015
Zn4 -0.00084 0.00016 -0.00036
Zn5 -0.00099 0.00106 -0.00005
Zn6 -0.00062 0.00098 0.00024
Cu1 -0.00021 0.00050 -0.00033
Cu2 0.00067 -0.00038 0.00015
Cu3 0.01620 -0.00306 0.01889
Cu4 -0.00001 0.00039 0.00037
Cu5 0.00064 0.00058 -0.00011
Cu6 -0.00103 0.00008 -0.00004
Ag1 -0.00065 -0.00002 -0.00029
Ag2 -0.00025 -0.00017 -0.00026
Ag3 -0.00059 0.00017 0.00003
Ag4 0.00351 -0.00465 -0.01169
Ag5 0.00074 -0.00005 -0.00086
Na1 -0.00004 0.00061 -0.00033
I1 0.00024 -0.00068 0.00072
I2 0.00038 0.00170 0.00122
I3 -0.00037 -0.00107 0.00046
I4 0.00538 -0.00192 -0.00516
I5 0.00036 -0.00037 0.00093
I6 0.00046 0.00046 -0.00037
I7 -0.00068 -0.00099 0.00083
I8 -0.00029 -0.00059 -0.00080
I9 0.00107 0.00028 0.00327
I10 0.00090 0.00041 0.00032
I11 -0.00089 -0.00160 0.00069
I12 0.00169 -0.00158 0.00167
I13 0.00202 -0.00255 0.00010
I14 0.00119 0.00160 -0.00080
I15 -0.05178 0.00690 -0.00950
I16 0.00224 -0.00413 0.00370
I17 0.00446 0.00024 0.00082
I18 0.01135 0.00265 0.00185
I19 -0.00112 -0.00046 0.00018
I20 0.00040 -0.00026 -0.00062
I21 0.00391 0.00217 -0.00059
I22 -0.00041 -0.00141 -0.00087
I23 -0.00085 -0.00089 0.00046
I24 0.00249 -0.00038 -0.00182

I15 moved by -0.01500 0.00001 0.00001
Zn1 0.00091 0.00036 0.00008
Zn2 -0.00156 -0.00325 0.00034
Zn3 0.00000 0.00025 0.00002
Zn4 0.00087 -0.00026 -0.00155
Zn5 -0.00066 0.00103 0.00023
Zn6 -0.00022 0.00137 0.00042
Cu1 0.00014 0.00050 -0.00022
Cu2 0.00041 -0.00047 -0.00003
Cu3 -0.01711 0.00361 -0.01891
Cu4 0.00072 0.00037 0.00027
Cu5 0.00060 0.00059 0.00007
Cu6 0.00018 0.00001 -0.00014
Ag1 0.00041 -0.00020 0.00132
Ag2 0.00006 0.00000 -0.00102
Ag3 -0.00008 0.00056 -0.00003
Ag4 -0.00275 0.00711 0.01077
Ag5 0.00060 0.00103 -0.00118
Na1 -0.00024 -0.00025 -0.00032
I1 0.00024 -0.00081 0.00053
I2 -0.00057 0.00197 -0.00075
I3 -0.00052 -0.00108 0.00043
I4 -0.00632 0.00055 0.00329
I5 0.00032 -0.00041 0.00076
I6 0.00024 0.00036 -0.00015
I7 -0.00097 -0.00079 0.00081
I8 -0.00045 -0.00060 -0.00090
I9 -0.00004 -0.00096 -0.00237
I10 0.00094 0.00045 0.00052
I11 -0.00121 -0.00106 0.00079
I12 -0.00133 0.00186 -0.00345
I13 0.00202 0.00085 0.00077
I14 -0.00115 -0.00126 0.00047
I15 0.04995 -0.00828 0.01047
I16 -0.00108 0.00325 -0.00464
I17 -0.00265 -0.00063 0.00011
I18 -0.01149 -0.00036 -0.00260
I19 -0.00127 -0.00046 0.00023
I20 -0.00013 -0.00065 -0.00050
I21 -0.00142 -0.00546 0.00314
I22 -0.00024 0.00208 0.00076
I23 -0.00099 -0.00099 0.00043
I24 -0.00412 0.00008 0.00173

I15 moved by -0.00429 0.01437 -0.00001
Zn1 0.00121 -0.00028 -0.00054
Zn2 0.00276 0.05000 -0.01366
Zn3 -0.00156 -0.00037 -0.00001
Zn4 0.00078 -0.00044 -0.00088
Zn5 -0.00084 0.00115 0.00034
Zn6 0.00073 0.00161 0.00171
Cu1 -0.00032 0.00039 0.00010
Cu2 0.00016 -0.00066 -0.00052
Cu3 -0.00587 0.00166 -0.00547
Cu4 0.00107 0.00035 0.00000
Cu5 0.00017 0.00059 0.00010
Cu6 0.00023 0.00014 -0.00009
Ag1 0.00026 -0.00010 0.00083
Ag2 -0.00027 0.00052 -0.00028
Ag3 -0.00035 0.00028 0.00007
Ag4 -0.00615 0.00744 0.01596
Ag5 0.00063 -0.00039 -0.00085
Na1 0.00002 -0.00076 -0.00079
I1 0.00016 -0.00073 0.00061
I2 -0.00066 0.00281 0.00155
I3 -0.00047 -0.00118 0.00031
I4 -0.00420 -0.00044 0.00180
I5 0.00024 -0.00051 0.00070
I6 0.00018 0.00017 -0.00059
I7 -0.00093 -0.00069 0.00077
I8 -0.00012 -0.00040 -0.00064
I9 0.00033 0.00028 0.00227
I10 0.00098 0.00052 0.00030
I11 -0.00139 -0.00067 0.00046
I12 -0.00336 0.00534 -0.00676
I13 0.00122 0.00923 0.00156
I14 0.00222 0.00225 -0.00114
I15 0.02087 -0.09332 0.00742
I16 -0.00266 0.00574 -0.00688
I17 -0.00021 -0.00034 0.00035
I18 -0.00276 0.00038 -0.00123
I19 -0.00114 -0.00016 0.00018
I20 0.00068 -0.00009 -0.00058
I21 0.00394 0.00290 -0.00096
I22 -0.00183 0.00843 0.00261
I23 -0.00092 -0.00073 0.00038
I24 -0.00280 0.00009 0.00150

I15 moved by 0.00429 -0.01437 0.00001
Zn1 0.00081 0.00057 0.00005
Zn2 -0.00385 -0.05094 0.01368
Zn3 0.00086 0.00085 0.00018
Zn4 -0.00074 0.00036 -0.00105
Zn5 -0.00083 0.00095 -0.00016
Zn6 -0.00156 0.00074 -0.00103
Cu1 0.00025 0.00062 -0.00065
Cu2 0.00093 -0.00019 0.00065
Cu3 0.00556 -0.00146 0.00658
Cu4 -0.00037 0.00041 0.00064
Cu5 0.00107 0.00059 -0.00014
Cu6 -0.00107 -0.00006 -0.00008
Ag1 -0.00049 -0.00010 0.00019
Ag2 0.00008 -0.00070 -0.00099
Ag3 -0.00031 0.00045 -0.00007
Ag4 0.00652 -0.00486 -0.01619
Ag5 0.00071 0.00136 -0.00118
Na1 -0.00030 0.00113 0.00013
I1 0.00032 -0.00075 0.00062
I2 0.00047 0.00085 -0.00108
I3 -0.00042 -0.00097 0.00058
I4 0.00315 -0.00087 -0.00356
I5 0.00044 -0.00026 0.00099
I6 0.00052 0.00064 0.00008
I7 -0.00073 -0.00110 0.00086
I8 -0.00062 -0.00079 -0.00106
I9 0.00069 -0.00095 -0.00134
I10 0.00086 0.00034 0.00054
I11 -0.00070 -0.00198 0.00100
I12 0.00367 -0.00498 0.00489
I13 0.00278 -0.01068 -0.00066
I14 -0.00213 -0.00190 0.00080
I15 -0.02265 0.09580 -0.00968
I16 0.00389 -0.00669 0.00605
I17 0.00186 -0.00006 0.00055
I18 0.00295 0.00196 0.00056
I19 -0.00124 -0.00076 0.00023
I20 -0.00040 -0.00082 -0.00054
I21 -0.00147 -0.00618 0.00352
I22 0.00121 -0.00800 -0.00279
I23 -0.00091 -0.00115 0.00051
I24 0.00120 -0.00039 -0.00161

I15 moved by -0.00399 -0.00541 0.01341
Zn1 0.00152 -0.00053 -0.00067
Zn2 -0.00257 -0.03463 0.01074
Zn3 0.00008 0.00060 0.00012
Zn4 -0.00013 0.00012 -0.00022
Zn5 0.00013 0.00147 -0.00055
Zn6 -0.00149 0.00067 -0.00106
Cu1 0.00033 0.00061 -0.00054
Cu2 0.00040 -0.00092 0.00010
Cu3 0.01026 -0.00193 0.01109
Cu4 0.00057 0.00016 0.00042
Cu5 0.00090 0.00057 -0.00007
Cu6 -0.00100 0.00000 -0.00010
Ag1 0.00022 0.00019 0.00033
Ag2 0.00016 -0.00012 -0.00123
Ag3 -0.00057 0.00026 -0.00014
Ag4 -0.00775 0.01248 0.01778
Ag5 0.00068 0.00137 -0.00130
Na1 -0.00014 0.00093 -0.00032
I1 0.00014 -0.00069 0.00063
I2 0.00039 0.00307 0.00415
I3 -0.00047 -0.00116 0.00061
I4 -0.00580 0.00069 0.00287
I5 0.00038 -0.00031 0.00095
I6 0.00052 0.00066 0.00014
I7 -0.00104 -0.00081 0.00106
I8 -0.00034 -0.00056 -0.00044
I9 0.00155 0.00257 0.00767
I10 0.00075 0.00031 0.00068
I11 -0.00076 -0.00180 0.00126
I12 0.00380 -0.00399 0.00401
I13 0.00183 -0.00144 0.00043
I14 -0.00194 -0.00193 0.00074
I15 0.00100 0.03805 -0.07035
I16 0.00440 -0.00657 0.00540
I17 0.00145 -0.00007 0.00043
I18 0.00114 0.00105 -0.00008
I19 -0.00121 -0.00059 0.00017
I20 -0.00021 -0.00082 -0.00037
I21 -0.00209 -0.00704 0.00336
I22 -0.00046 0.00060 0.00028
I23 -0.00094 -0.00106 0.00041
I24 -0.00366 0.00056 0.00161

I15 moved by 0.00399 0.00541 -0.01341
Zn1 0.00051 0.00081 0.00017
Zn2 0.00191 0.03569 -0.01184
Zn3 -0.00074 -0.00012 0.00004
Zn4 0.00017 -0.00020 -0.00171
Zn5 -0.00181 0.00061 0.00073
Zn6 0.00066 0.00168 0.00175
Cu1 -0.00041 0.00040 -0.00001
Cu2 0.00068 0.00009 0.00001
Cu3 -0.01111 0.00228 -0.01025
Cu4 0.00015 0.00061 0.00022
Cu5 0.00034 0.00060 0.00004
Cu6 0.00016 0.00008 -0.00007
Ag1 -0.00046 -0.00041 0.00069
Ag2 -0.00035 -0.00006 -0.00005
Ag3 -0.00009 0.00047 0.00014
Ag4 0.00810 -0.00945 -0.01821
Ag5 0.00066 -0.00040 -0.00073
Na1 -0.00015 -0.00056 -0.00032
I1 0.00034 -0.00079 0.00061
I2 -0.00055 0.00061 -0.00357
I3 -0.00043 -0.00098 0.00028
I4 0.00487 -0.00208 -0.00467
I5 0.00030 -0.00047 0.00075
I6 0.00018 0.00016 -0.00066
I7 -0.00061 -0.00098 0.00058
I8 -0.00039 -0.00063 -0.00125
I9 -0.00054 -0.00333 -0.00689
I10 0.00109 0.00055 0.00016
I11 -0.00134 -0.00085 0.00020
I12 -0.00351 0.00435 -0.00585
I13 0.00218 -0.00032 0.00045
I14 0.00203 0.00232 -0.00108
I15 -0.00270 -0.03793 0.06964
I16 -0.00312 0.00559 -0.00624
I17 0.00019 -0.00034 0.00046
I18 -0.00093 0.00130 -0.00061
I19 -0.00119 -0.00034 0.00024
I20 0.00048 -0.00009 -0.00075
I21 0.00452 0.00370 -0.00081
I22 -0.00020 0.00010 -0.00035
I23 -0.00091 -0.00082 0.00047
I24 0.00202 -0.00085 -0.00171

I16 moved by 0.01500 -0.00001 -0.00001
Zn1 0.00092 0.00047 -0.00025
Zn2 0.01837 0.00128 0.02408
Zn3 -0.00047 0.00117 -0.00003
Zn4 -0.00188 0.00024 -0.00081
Zn5 -0.00083 0.00121 0.00032
Zn6 -0.00052 0.00055 -0.00050
Cu1 -0.00004 0.00069 -0.00012
Cu2 0.00033 -0.00048 -0.00014
Cu3 -0.00051 0.00014 0.00038
Cu4 0.00070 0.00040 0.00060
Cu5 0.00078 0.00038 -0.00018
Cu6 0.02964 0.00413 -0.00990
Ag1 -0.00008 0.00002 0.00031
Ag2 -0.00138 0.00006 0.00042
Ag3 -0.00029 0.00016 -0.00032
Ag4 0.00015 0.00156 -0.00018
Ag5 0.00037 -0.00049 -0.00101
Na1 -0.00097 0.00038 -0.00003
I1 0.00012 -0.00076 0.00068
I2 0.00011 0.00002 -0.00083
I3 0.00136 -0.00162 -0.00089
I4 -0.00066 -0.00072 -0.00087
I5 0.00043 -0.00004 0.00186
I6 0.01054 0.00083 0.00417
I7 -0.00081 -0.00132 0.00100
I8 -0.00017 -0.00069 -0.00092
I9 0.00056 -0.00035 0.00045
I10 0.00114 0.00073 0.00012
I11 -0.00095 -0.00109 0.00111
I12 0.00055 -0.00007 -0.00046
I13 0.00193 -0.00130 0.00032
I14 -0.00006 0.00008 -0.00020
I15 0.00043 -0.00329 0.00329
I16 -0.08098 -0.00607 -0.01899
I17 0.00737 0.00576 -0.00242
I18 0.00019 0.00105 -0.00037
I19 0.00468 -0.00278 -0.00485
I20 0.00028 -0.00036 -0.00048
I21 0.01050 0.00011 0.00375
I22 0.00031 0.00038 0.00167
I23 -0.00052 -0.00006 0.00032
I24 -0.00060 -0.00031 -0.00007

I16 moved by -0.01500 0.00001 0.00001
Zn1 0.00111 -0.00019 -0.00025
Zn2 -0.01960 0.00131 -0.02649
Zn3 -0.00022 -0.00069 0.00020
Zn4 0.00194 -0.00032 -0.00113
Zn5 -0.00085 0.00088 -0.00015
Zn6 -0.00033 0.00180 0.00118
Cu1 -0.00004 0.00031 -0.00044
Cu2 0.00076 -0.00036 0.00026
Cu3 0.00038 0.00019 0.00091
Cu4 0.00001 0.00036 0.00004
Cu5 0.00047 0.00079 0.00014
Cu6 -0.02756 -0.00349 0.00881
Ag1 -0.00014 -0.00022 0.00071
Ag2 0.00119 -0.00025 -0.00170
Ag3 -0.00038 0.00057 0.00033
Ag4 0.00050 0.00078 -0.00087
Ag5 0.00098 0.00147 -0.00103
Na1 0.00069 0.00015 -0.00066
I1 0.00036 -0.00072 0.00057
I2 -0.00028 0.00365 0.00132
I3 -0.00229 -0.00052 0.00184
I4 -0.00042 -0.00061 -0.00084
I5 0.00025 -0.00074 -0.00017
I6 -0.00958 -0.00003 -0.00454
I7 -0.00085 -0.00047 0.00065
I8 -0.00056 -0.00050 -0.00077
I9 0.00047 -0.00034 0.00043
I10 0.00069 0.00012 0.00073
I11 -0.00114 -0.00157 0.00036
I12 -0.00020 0.00033 -0.00131
I13 0.00210 -0.00039 0.00054
I14 0.00008 0.00024 -0.00011
I15 -0.00290 0.00254 -0.00376
I16 0.07954 0.00439 0.02031
I17 -0.00565 -0.00604 0.00326
I18 -0.00004 0.00129 -0.00031
I19 -0.00696 0.00180 0.00513
I20 -0.00001 -0.00055 -0.00064
I21 -0.00826 -0.00341 -0.00129
I22 -0.00095 0.00028 -0.00176
I23 -0.00132 -0.00182 0.00057
I24 -0.00099 0.00001 -0.00006

I16 moved by -0.00429 0.01437 -0.00001
Zn1 0.00130 -0.00050 -0.00123
Zn2 -0.00556 0.00219 -0.00877
Zn3 0.00039 -0.00020 -0.00007
Zn4 -0.00106 -0.00013 -0.00103
Zn5 -0.00107 0.00110 0.00051
Zn6 -0.00013 0.00136 0.00083
Cu1 -0.00010 0.00047 -0.00020
Cu2 0.00035 -0.00032 -0.00011
Cu3 0.00079 0.00027 0.00147
Cu4 0.00031 0.00047 0.00006
Cu5 0.00055 0.00066 0.00012
Cu6 -0.00450 -0.00123 0.00098
Ag1 -0.00007 -0.00020 0.00075
Ag2 0.00027 -0.00003 -0.00096
Ag3 -0.00039 0.00018 -0.00031
Ag4 0.00067 0.00028 -0.00087
Ag5 0.00060 0.00059 -0.00127
Na1 0.00010 0.02533 -0.00663
I1 0.00008 -0.00067 0.00079
I2 -0.00218 0.00865 0.00503
I3 -0.00090 -0.00097 0.00077
I4 -0.00059 -0.00063 -0.00083
I5 0.00029 -0.00039 0.00071
I6 -0.00242 -0.00022 -0.00183
I7 -0.00103 0.00005 0.00054
I8 -0.00039 -0.00048 -0.00064
I9 0.00060 -0.00041 0.00028
I10 0.00146 0.00059 0.00009
I11 -0.00111 -0.00120 0.00077
I12 -0.00022 0.00046 -0.00156
I13 0.00136 0.00091 0.00114
I14 -0.00008 0.00021 -0.00005
I15 -0.00528 0.00564 -0.00678
I16 0.01859 -0.04437 0.01470
I17 0.00466 0.00384 -0.00133
I18 0.00012 0.00121 -0.00050
I19 -0.00377 0.00056 0.00302
I20 -0.00001 -0.00046 -0.00058
I21 -0.00011 -0.00258 0.00082
I22 -0.00012 0.00063 0.00184
I23 -0.00073 -0.00056 0.00026
I24 -0.00067 -0.00011 0.00008

I16 moved by 0.00429 -0.01437 0.00001
Zn1 0.00073 0.00078 0.00070
Zn2 0.00486 0.00019 0.00767
Zn3 -0.00108 0.00068 0.00023
Zn4 0.00111 0.00004 -0.00091
Zn5 -0.00061 0.00099 -0.00033
Zn6 -0.00071 0.00097 -0.00016
Cu1 0.00003 0.00053 -0.00035
Cu2 0.00073 -0.00052 0.00022
Cu3 -0.00091 0.00006 -0.00017
Cu4 0.00041 0.00028 0.00057
Cu5 0.00070 0.00051 -0.00016
Cu6 0.00354 0.00136 -0.00110
Ag1 -0.00015 -0.00001 0.00028
Ag2 -0.00046 -0.00015 -0.00032
Ag3 -0.00027 0.00056 0.00031
Ag4 -0.00003 0.00207 -0.00019
Ag5 0.00075 0.00038 -0.00076
Na1 -0.00045 -0.02624 0.00640
I1 0.00039 -0.00081 0.00045
I2 0.00193 -0.00474 -0.00436
I3 0.00000 -0.00118 0.00012
I4 -0.00050 -0.00070 -0.00089
I5 0.00039 -0.00039 0.00098
I6 0.00312 0.00105 0.00132
I7 -0.00063 -0.00183 0.00110
I8 -0.00035 -0.00071 -0.00105
I9 0.00043 -0.00028 0.00060
I10 0.00038 0.00026 0.00075
I11 -0.00098 -0.00145 0.00070
I12 0.00057 -0.00019 -0.00021
I13 0.00268 -0.00266 -0.00029
I14 0.00010 0.00010 -0.00027
I15 0.00275 -0.00634 0.00622
I16 -0.01725 0.04459 -0.01629
I17 -0.00298 -0.00425 0.00222
I18 0.00003 0.00114 -0.00018
I19 0.00138 -0.00148 -0.00261
I20 0.00028 -0.00045 -0.00054
I21 0.00264 -0.00067 0.00171
I22 -0.00052 0.00003 -0.00190
I23 -0.00112 -0.00133 0.00063
I24 -0.00091 -0.00018 -0.00020

I16 moved by -0.00399 -0.00541 0.01341
Zn1 0.00115 0.00084 -0.00083
Zn2 0.01724 -0.00017 0.02869
Zn3 -0.00059 -0.00024 0.00037
Zn4 0.00133 -0.00024 -0.00086
Zn5 -0.00039 0.00120 -0.00077
Zn6 -0.00065 0.00034 -0.00055
Cu1 0.00012 0.00025 -0.00065
Cu2 0.00020 -0.00021 -0.00044
Cu3 -0.00078 0.00003 -0.00013
Cu4 0.00073 0.00046 -0.00014
Cu5 0.00078 0.00038 -0.00031
Cu6 -0.01949 -0.00248 0.00642
Ag1 -0.00005 -0.00006 -0.00001
Ag2 -0.00032 -0.00043 -0.00041
Ag3 -0.00054 0.00047 0.00013
Ag4 0.00014 0.00163 0.00001
Ag5 0.00083 0.00066 -0.00068
Na1 0.00042 -0.01482 0.00232
I1 0.00013 -0.00085 0.00068
I2 -0.00030 0.00279 0.00056
I3 -0.00178 -0.00063 0.00215
I4 -0.00052 -0.00075 -0.00077
I5 0.00047 0.00028 0.00288
I6 0.00201 0.00079 0.00107
I7 -0.00076 -0.00148 0.00144
I8 -0.00040 -0.00075 -0.00050
I9 0.00036 -0.00035 0.00062
I10 0.00011 0.00003 0.00091
I11 -0.00089 -0.00107 0.00143
I12 0.00042 -0.00016 -0.00002
I13 0.00233 -0.00134 0.00002
I14 0.00004 0.00023 -0.00015
I15 0.00333 -0.00640 0.00580
I16 0.00620 0.02754 -0.06056
I17 -0.00530 -0.00659 0.00292
I18 0.00002 0.00119 -0.00022
I19 -0.00541 0.00169 0.00375
I20 0.00013 -0.00040 -0.00062
I21 0.00039 -0.00173 0.00095
I22 0.00135 0.00195 0.00497
I23 -0.00122 -0.00153 0.00075
I24 -0.00084 -0.00005 -0.00025

I16 moved by 0.00399 0.00541 -0.01341
Zn1 0.00088 -0.00055 0.00032
Zn2 -0.01901 0.00259 -0.03075
Zn3 -0.00010 0.00072 -0.00020
Zn4 -0.00128 0.00016 -0.00108
Zn5 -0.00128 0.00089 0.00094
Zn6 -0.00020 0.00201 0.00123
Cu1 -0.00020 0.00074 0.00009
Cu2 0.00088 -0.00063 0.00056
Cu3 0.00065 0.00031 0.00143
Cu4 -0.00002 0.00030 0.00077
Cu5 0.00047 0.00078 0.00027
Cu6 0.01963 0.00263 -0.00665
Ag1 -0.00018 -0.00015 0.00103
Ag2 0.00014 0.00026 -0.00086
Ag3 -0.00013 0.00026 -0.00013
Ag4 0.00051 0.00071 -0.00106
Ag5 0.00052 0.00030 -0.00135
Na1 -0.00066 0.01477 -0.00298
I1 0.00035 -0.00063 0.00056
I2 0.00013 0.00086 -0.00008
I3 0.00083 -0.00150 -0.00121
I4 -0.00057 -0.00058 -0.00095
I5 0.00023 -0.00103 -0.00111
I6 -0.00136 0.00002 -0.00163
I7 -0.00089 -0.00032 0.00021
I8 -0.00034 -0.00044 -0.00119
I9 0.00066 -0.00034 0.00026
I10 0.00172 0.00082 -0.00006
I11 -0.00120 -0.00159 0.00003
I12 -0.00008 0.00042 -0.00175
I13 0.00170 -0.00035 0.00084
I14 -0.00002 0.00008 -0.00016
I15 -0.00590 0.00576 -0.00635
I16 -0.00508 -0.02812 0.06072
I17 0.00706 0.00632 -0.00205
I18 0.00013 0.00115 -0.00046
I19 0.00308 -0.00266 -0.00339
I20 0.00014 -0.00051 -0.00051
I21 0.00219 -0.00149 0.00158
I22 -0.00201 -0.00135 -0.00514
I23 -0.00061 -0.00035 0.00014
I24 -0.00075 -0.00025 0.00012

I17 moved by 0.01500 -0.00001 -0.00001
Zn1 0.00104 0.00094 0.00057
Zn2 -0.00140 0.00159 -0.00190
Zn3 -0.00093 0.00018 -0.00046
Zn4 0.05299 0.01482 -0.01047
Zn5 -0.00123 0.00086 0.00010
Zn6 -0.00034 0.00087 0.00082
Cu1 -0.00026 0.00048 -0.00028
Cu2 0.00041 -0.00026 0.00013
Cu3 -0.00106 -0.00022 0.00059
Cu4 0.00026 0.00041 0.00024
Cu5 0.00083 0.00051 0.00019
Cu6 0.00009 -0.00312 0.00097
Ag1 0.00024 -0.00015 0.00105
Ag2 -0.00022 0.00079 -0.00092
Ag3 0.00068 -0.00226 -0.00572
Ag4 -0.00110 0.00114 -0.00046
Ag5 0.00108 0.00028 -0.00139
Na1 -0.00005 -0.00054 -0.00020
I1 0.00064 -0.00084 0.00044
I2 0.00367 0.00115 -0.00228
I3 -0.00039 -0.00112 0.00043
I4 -0.00027 -0.00040 0.00020
I5 0.00042 -0.00038 0.00072
I6 0.00086 -0.00084 0.00157
I7 -0.00088 -0.00102 0.00061
I8 -0.00050 -0.00065 -0.00099
I9 0.00116 -0.00039 0.00008
I10 0.00108 0.00053 0.00042
I11 -0.00063 -0.00171 0.00072
I12 0.00024 0.00010 -0.00100
I13 0.00226 -0.00067 0.00041
I14 0.00049 -0.00074 0.00089
I15 0.00224 -0.00041 0.00150
I16 0.00706 0.00545 -0.00304
I17 -0.08648 -0.01255 0.01895
I18 0.00682 0.00062 -0.00519
I19 -0.00108 -0.00203 -0.00065
I20 0.00023 -0.00257 -0.00089
I21 0.00158 -0.00165 0.00133
I22 -0.00014 0.00035 -0.00003
I23 0.00161 0.00226 -0.00072
I24 0.00897 0.00118 0.00363

I17 moved by -0.01500 0.00001 0.00001
Zn1 0.00098 -0.00067 -0.00108
Zn2 0.00065 0.00094 0.00073
Zn3 0.00023 0.00029 0.00064
Zn4 -0.04942 -0.01363 0.00766
Zn5 -0.00045 0.00123 0.00008
Zn6 -0.00050 0.00147 -0.00014
Cu1 0.00019 0.00053 -0.00027
Cu2 0.00067 -0.00058 -0.00001
Cu3 0.00093 0.00053 0.00071
Cu4 0.00045 0.00035 0.00040
Cu5 0.00041 0.00066 -0.00023
Cu6 -0.00094 0.00328 -0.00118
Ag1 -0.00046 -0.00006 -0.00003
Ag2 0.00003 -0.00097 -0.00036
Ag3 -0.00126 0.00307 0.00585
Ag4 0.00174 0.00120 -0.00059
Ag5 0.00026 0.00069 -0.00064
Na1 -0.00025 0.00091 -0.00045
I1 -0.00017 -0.00064 0.00080
I2 -0.00391 0.00253 0.00283
I3 -0.00050 -0.00102 0.00045
I4 -0.00080 -0.00092 -0.00191
I5 0.00026 -0.00040 0.00097
I6 -0.00018 0.00168 -0.00210
I7 -0.00078 -0.00077 0.00103
I8 -0.00023 -0.00054 -0.00070
I9 -0.00014 -0.00029 0.00080
I10 0.00076 0.00033 0.00042
I11 -0.00147 -0.00096 0.00071
I12 0.00011 0.00016 -0.00077
I13 0.00176 -0.00103 0.00046
I14 -0.00047 0.00106 -0.00121
I15 -0.00488 -0.00037 -0.00202
I16 -0.00596 -0.00640 0.00211
I17 0.08446 0.01071 -0.01724
I18 -0.00654 0.00170 0.00440
I19 -0.00132 0.00114 0.00106
I20 0.00006 0.00166 -0.00024
I21 0.00093 -0.00159 0.00120
I22 -0.00051 0.00029 -0.00007
I23 -0.00342 -0.00412 0.00160
I24 -0.01034 -0.00143 -0.00365

I17 moved by -0.00429 0.01437 -0.00001
Zn1 0.00101 -0.00027 -0.00043
Zn2 -0.00041 0.00106 -0.00071
Zn3 -0.00008 -0.00153 0.00212
Zn4 -0.00146 0.00192 -0.00036
Zn5 -0.00089 0.00118 -0.00021
Zn6 -0.00053 0.00184 0.00070
Cu1 0.00016 0.00057 -0.00006
Cu2 0.00065 -0.00068 -0.00001
Cu3 0.00044 0.00048 0.00054
Cu4 0.00006 0.00018 0.00006
Cu5 0.00084 0.00035 0.00048
Cu6 -0.00260 0.02775 -0.00941
Ag1 -0.00022 0.00002 0.00023
Ag2 0.00029 -0.00016 -0.00065
Ag3 -0.00539 0.00785 0.01626
Ag4 0.00049 0.00117 -0.00047
Ag5 0.00030 0.00000 -0.00139
Na1 -0.00006 0.00002 -0.00034
I1 0.00006 -0.00055 0.00062
I2 -0.00084 0.00250 0.00155
I3 -0.00041 -0.00117 0.00047
I4 0.00015 -0.00056 0.00068
I5 0.00031 -0.00049 0.00080
I6 -0.00189 0.00484 -0.00542
I7 -0.00082 -0.00077 0.00084
I8 -0.00040 -0.00059 -0.00089
I9 0.00022 -0.00022 0.00060
I10 0.00095 0.00057 0.00071
I11 -0.00106 -0.00098 0.00250
I12 0.00018 0.00011 -0.00084
I13 0.00199 -0.00081 0.00026
I14 -0.00194 0.00327 -0.00248
I15 -0.00184 -0.00040 -0.00047
I16 0.00436 0.00359 -0.00265
I17 0.01433 -0.06927 -0.00659
I18 -0.00344 0.00142 0.00262
I19 -0.00263 0.01017 0.00225
I20 -0.00114 0.00607 -0.00020
I21 0.00129 -0.00157 0.00135
I22 -0.00017 0.00057 0.00016
I23 0.00206 0.00343 -0.00142
I24 -0.00191 -0.00095 -0.00079

I17 moved by 0.00429 -0.01437 0.00001
Zn1 0.00101 0.00054 -0.00007
Zn2 -0.00036 0.00147 -0.00049
Zn3 -0.00060 0.00201 -0.00197
Zn4 0.00121 -0.00213 -0.00148
Zn5 -0.00079 0.00090 0.00039
Zn6 -0.00031 0.00050 -0.00002
Cu1 -0.00022 0.00044 -0.00048
Cu2 0.00043 -0.00016 0.00013
Cu3 -0.00057 -0.00016 0.00076
Cu4 0.00065 0.00058 0.00057
Cu5 0.00041 0.00082 -0.00051
Cu6 0.00165 -0.03036 0.01026
Ag1 -0.00001 -0.00023 0.00080
Ag2 -0.00048 -0.00002 -0.00063
Ag3 0.00453 -0.00695 -0.01551
Ag4 0.00015 0.00117 -0.00059
Ag5 0.00104 0.00097 -0.00064
Na1 -0.00023 0.00033 -0.00030
I1 0.00042 -0.00093 0.00061
I2 0.00065 0.00117 -0.00105
I3 -0.00049 -0.00098 0.00041
I4 -0.00124 -0.00075 -0.00239
I5 0.00038 -0.00029 0.00089
I6 0.00266 -0.00411 0.00504
I7 -0.00084 -0.00101 0.00079
I8 -0.00034 -0.00060 -0.00080
I9 0.00080 -0.00047 0.00029
I10 0.00089 0.00029 0.00013
I11 -0.00103 -0.00168 -0.00103
I12 0.00017 0.00015 -0.00093
I13 0.00204 -0.00089 0.00061
I14 0.00190 -0.00289 0.00206
I15 -0.00063 -0.00038 0.00002
I16 -0.00324 -0.00448 0.00172
I17 -0.01210 0.07159 0.00572
I18 0.00362 0.00093 -0.00333
I19 0.00030 -0.01138 -0.00195
I20 0.00138 -0.00682 -0.00091
I21 0.00123 -0.00168 0.00118
I22 -0.00047 0.00008 -0.00025
I23 -0.00387 -0.00528 0.00228
I24 0.00031 0.00065 0.00067

I17 moved by -0.00399 -0.00541 0.01341
Zn1 0.00090 -0.00051 -0.00100
Zn2 0.00031 0.00117 -0.00003
Zn3 -0.00023 0.00030 0.00010
Zn4 -0.02404 -0.00741 0.00405
Zn5 -0.00107 0.00154 -0.00018
Zn6 -0.00031 0.00148 -0.00082
Cu1 -0.00008 0.00049 -0.00053
Cu2 0.00085 -0.00070 -0.00027
Cu3 0.00091 0.00061 0.00054
Cu4 0.00029 0.00022 0.00022
Cu5 0.00036 0.00084 -0.00063
Cu6 0.00074 -0.02003 0.00592
Ag1 -0.00040 0.00001 -0.00015
Ag2 -0.00055 -0.00031 -0.00046
Ag3 -0.00662 0.01088 0.01565
Ag4 0.00063 0.00104 -0.00035
Ag5 0.00042 0.00091 -0.00051
Na1 -0.00021 0.00063 -0.00038
I1 -0.00005 -0.00083 0.00097
I2 -0.00275 0.00283 0.00276
I3 -0.00045 -0.00112 0.00051
I4 0.00100 0.00018 0.00317
I5 0.00022 -0.00043 0.00108
I6 0.00299 -0.00373 0.00481
I7 -0.00072 -0.00085 0.00095
I8 -0.00023 -0.00051 -0.00067
I9 0.00008 -0.00040 0.00086
I10 0.00081 0.00035 0.00071
I11 -0.00002 -0.00043 0.00503
I12 0.00015 0.00009 -0.00068
I13 0.00201 -0.00082 0.00047
I14 0.00154 -0.00198 0.00184
I15 -0.00201 -0.00037 -0.00071
I16 -0.00590 -0.00664 0.00208
I17 0.04361 0.02991 -0.05186
I18 -0.00600 0.00205 0.00362
I19 -0.00123 -0.00137 0.00054
I20 -0.00006 0.00040 -0.00005
I21 0.00107 -0.00172 0.00122
I22 -0.00046 0.00035 0.00034
I23 -0.00446 -0.00604 0.00196
I24 -0.00104 -0.00007 -0.00014

I17 moved by 0.00399 0.00541 -0.01341
Zn1 0.00112 0.00078 0.00049
Zn2 -0.00106 0.00136 -0.00115
Zn3 -0.00047 0.00016 0.00006
Zn4 0.02499 0.00750 -0.00586
Zn5 -0.00061 0.00054 0.00036
Zn6 -0.00053 0.00086 0.00150
Cu1 0.00000 0.00052 -0.00001
Cu2 0.00023 -0.00014 0.00039
Cu3 -0.00105 -0.00029 0.00076
Cu4 0.00042 0.00054 0.00041
Cu5 0.00089 0.00033 0.00060
Cu6 -0.00152 0.01888 -0.00594
Ag1 0.00017 -0.00022 0.00118
Ag2 0.00036 0.00013 -0.00082
Ag3 0.00567 -0.00949 -0.01501
Ag4 0.00002 0.00130 -0.00070
Ag5 0.00093 0.00006 -0.00152
Na1 -0.00009 -0.00027 -0.00026
I1 0.00053 -0.00065 0.00027
I2 0.00250 0.00085 -0.00221
I3 -0.00044 -0.00103 0.00038
I4 -0.00214 -0.00154 -0.00498
I5 0.00047 -0.00035 0.00061
I6 -0.00222 0.00447 -0.00523
I7 -0.00094 -0.00094 0.00069
I8 -0.00051 -0.00069 -0.00103
I9 0.00095 -0.00029 0.00003
I10 0.00103 0.00050 0.00013
I11 -0.00203 -0.00221 -0.00349
I12 0.00019 0.00017 -0.00109
I13 0.00202 -0.00088 0.00039
I14 -0.00157 0.00236 -0.00221
I15 -0.00045 -0.00040 0.00026
I16 0.00691 0.00565 -0.00300
I17 -0.04256 -0.02984 0.05181
I18 0.00626 0.00025 -0.00436
I19 -0.00116 0.00051 -0.00011
I20 0.00034 -0.00136 -0.00106
I21 0.00144 -0.00152 0.00131
I22 -0.00019 0.00031 -0.00043
I23 0.00268 0.00428 -0.00110
I24 -0.00058 -0.00022 -0.00002

I18 moved by 0.01500 -0.00001 -0.00001
Zn1 0.00084 0.00037 0.00004
Zn2 -0.00051 0.00231 -0.00093
Zn3 -0.00029 -0.00026 0.00006
Zn4 0.00889 -0.01192 -0.01501
Zn5 -0.00203 0.00086 -0.00123
Zn6 0.00029 0.00107 0.00077
Cu1 -0.00068 0.00054 -0.00025
Cu2 0.00040 -0.00024 0.00011
Cu3 0.02622 0.01190 -0.01129
Cu4 0.00021 0.00002 0.00021
Cu5 0.00044 0.00100 -0.00008
Cu6 -0.00061 -0.00042 0.00026
Ag1 0.01400 -0.00519 0.01810
Ag2 0.00002 0.00003 -0.00076
Ag3 -0.00044 0.00092 0.00082
Ag4 0.00018 0.00076 -0.00099
Ag5 0.00075 0.00103 -0.00084
Na1 -0.00025 0.00013 -0.00031
I1 0.00064 -0.00036 0.00050
I2 0.00028 0.00163 -0.00004
I3 -0.00043 -0.00109 0.00053
I4 0.00460 -0.00014 0.00135
I5 0.00102 -0.00234 0.00276
I6 0.00027 0.00042 -0.00038
I7 -0.00053 -0.00068 0.00236
I8 -0.00025 -0.00143 -0.00097
I9 0.00649 -0.00063 -0.00366
I10 0.00146 0.00016 0.00015
I11 -0.00109 -0.00127 0.00062
I12 0.00364 0.00436 -0.00321
I13 0.00220 -0.00062 0.00037
I14 0.00001 0.00026 -0.00014
I15 0.01034 0.00006 0.00458
I16 0.00070 -0.00034 -0.00048
I17 0.00743 -0.00189 -0.00504
I18 -0.08492 0.00744 0.00851
I19 0.00009 0.00212 -0.00062
I20 0.00008 -0.00060 -0.00060
I21 0.00220 -0.00503 0.00372
I22 -0.00027 0.00023 -0.00011
I23 -0.00093 -0.00303 -0.00062
I24 -0.00048 -0.00011 0.00175

I18 moved by -0.01500 0.00001 0.00001
Zn1 0.00119 -0.00011 -0.00054
Zn2 -0.00024 0.00021 -0.00024
Zn3 -0.00040 0.00076 0.00010
Zn4 -0.00872 0.01207 0.01332
Zn5 0.00036 0.00122 0.00142
Zn6 -0.00113 0.00128 -0.00012
Cu1 0.00060 0.00046 -0.00030
Cu2 0.00069 -0.00061 0.00002
Cu3 -0.02404 -0.01053 0.01146
Cu4 0.00050 0.00075 0.00043
Cu5 0.00080 0.00018 0.00004
Cu6 -0.00024 0.00051 -0.00044
Ag1 -0.01468 0.00521 -0.01801
Ag2 -0.00021 -0.00021 -0.00052
Ag3 -0.00022 -0.00020 -0.00083
Ag4 0.00047 0.00158 -0.00007
Ag5 0.00060 -0.00005 -0.00120
Na1 -0.00004 0.00023 -0.00035
I1 -0.00017 -0.00112 0.00074
I2 -0.00046 0.00205 0.00054
I3 -0.00047 -0.00106 0.00037
I4 -0.00584 -0.00121 -0.00311
I5 -0.00033 0.00159 -0.00108
I6 0.00043 0.00040 -0.00014
I7 -0.00113 -0.00108 -0.00070
I8 -0.00049 0.00024 -0.00072
I9 -0.00540 -0.00009 0.00443
I10 0.00039 0.00069 0.00069
I11 -0.00101 -0.00139 0.00086
I12 -0.00325 -0.00402 0.00142
I13 0.00182 -0.00108 0.00050
I14 0.00001 0.00004 -0.00018
I15 -0.01250 -0.00081 -0.00489
I16 0.00046 -0.00052 -0.00049
I17 -0.00593 0.00151 0.00607
I18 0.08303 -0.00659 -0.00746
I19 -0.00251 -0.00311 0.00105
I20 0.00019 -0.00031 -0.00052
I21 0.00029 0.00174 -0.00116
I22 -0.00038 0.00042 0.00001
I23 -0.00090 0.00115 0.00149
I24 -0.00112 -0.00019 -0.00191

I18 moved by -0.00429 0.01437 -0.00001
Zn1 0.00101 -0.00079 0.00007
Zn2 -0.00055 0.00049 -0.00037
Zn3 -0.00018 -0.00002 0.00001
Zn4 -0.01488 0.02678 0.02930
Zn5 0.00026 0.00156 -0.00008
Zn6 -0.00068 0.00112 0.00046
Cu1 -0.00026 0.00050 -0.00018
Cu2 0.00061 -0.00098 0.00017
Cu3 0.00536 0.00207 -0.00063
Cu4 0.00028 0.00017 0.00034
Cu5 0.00106 0.00000 0.00043
Cu6 -0.00036 0.00015 -0.00009
Ag1 -0.00999 0.00086 -0.01095
Ag2 -0.00013 -0.00003 -0.00066
Ag3 -0.00025 0.00015 -0.00024
Ag4 0.00012 0.00133 -0.00023
Ag5 0.00091 -0.00037 -0.00196
Na1 -0.00031 0.00030 -0.00056
I1 0.00039 -0.00048 0.00057
I2 -0.00031 0.00207 0.00025
I3 -0.00045 -0.00128 0.00056
I4 -0.00144 -0.00084 -0.00135
I5 -0.00051 0.00293 -0.00155
I6 0.00034 0.00042 -0.00022
I7 -0.00096 0.00036 0.00273
I8 -0.00103 0.00258 -0.00042
I9 -0.00299 0.00024 0.00356
I10 0.00039 0.00075 0.00082
I11 -0.00104 -0.00121 0.00072
I12 0.00218 0.00375 -0.00256
I13 0.00205 -0.00076 0.00041
I14 -0.00005 0.00025 -0.00020
I15 -0.00307 -0.00087 -0.00143
I16 0.00044 -0.00045 -0.00049
I17 -0.00159 0.00037 0.00288
I18 0.03117 -0.05544 -0.02052
I19 -0.00020 0.00114 -0.00036
I20 0.00001 -0.00038 -0.00047
I21 -0.00113 0.00400 -0.00286
I22 -0.00020 0.00049 -0.00010
I23 -0.00319 0.00878 0.00365
I24 -0.00085 0.00029 0.00156

I18 moved by 0.00429 -0.01437 0.00001
Zn1 0.00102 0.00106 -0.00056
Zn2 -0.00021 0.00203 -0.00081
Zn3 -0.00052 0.00051 0.00016
Zn4 0.01427 -0.02609 -0.02960
Zn5 -0.00195 0.00052 0.00025
Zn6 -0.00016 0.00123 0.00021
Cu1 0.00018 0.00050 -0.00037
Cu2 0.00047 0.00014 -0.00005
Cu3 -0.00559 -0.00186 0.00201
Cu4 0.00043 0.00059 0.00030
Cu5 0.00019 0.00118 -0.00047
Cu6 -0.00048 -0.00008 -0.00008
Ag1 0.00965 -0.00123 0.01180
Ag2 -0.00006 -0.00015 -0.00062
Ag3 -0.00042 0.00058 0.00025
Ag4 0.00054 0.00101 -0.00083
Ag5 0.00044 0.00135 -0.00008
Na1 0.00001 0.00006 -0.00009
I1 0.00008 -0.00100 0.00067
I2 0.00013 0.00161 0.00025
I3 -0.00045 -0.00087 0.00033
I4 0.00036 -0.00049 -0.00036
I5 0.00119 -0.00367 0.00320
I6 0.00036 0.00040 -0.00030
I7 -0.00070 -0.00212 -0.00106
I8 0.00031 -0.00392 -0.00131
I9 0.00402 -0.00092 -0.00269
I10 0.00145 0.00010 0.00003
I11 -0.00105 -0.00145 0.00075
I12 -0.00182 -0.00348 0.00078
I13 0.00198 -0.00094 0.00046
I14 0.00007 0.00006 -0.00012
I15 0.00057 0.00010 0.00097
I16 0.00073 -0.00041 -0.00047
I17 0.00325 -0.00078 -0.00198
I18 -0.03015 0.05725 0.01817
I19 -0.00221 -0.00210 0.00079
I20 0.00026 -0.00053 -0.00065
I21 0.00372 -0.00737 0.00554
I22 -0.00045 0.00016 0.00000
I23 0.00130 -0.01041 -0.00269
I24 -0.00076 -0.00059 -0.00172

I18 moved by -0.00399 -0.00541 0.01341
Zn1 0.00097 -0.00075 -0.00042
Zn2 -0.00032 0.00133 -0.00035
Zn3 -0.00054 0.00069 0.00016
Zn4 -0.00982 0.01647 0.01848
Zn5 0.00025 0.00153 -0.00001
Zn6 -0.00011 0.00168 -0.00058
Cu1 0.00071 0.00049 -0.00038
Cu2 0.00076 -0.00069 0.00003
Cu3 -0.01871 -0.00736 0.00893
Cu4 0.00045 0.00043 0.00042
Cu5 0.00051 0.00049 0.00046
Cu6 -0.00025 0.00062 -0.00046
Ag1 0.01450 -0.00355 0.01427
Ag2 -0.00013 0.00067 -0.00111
Ag3 -0.00017 -0.00017 -0.00093
Ag4 -0.00033 0.00093 -0.00049
Ag5 0.00079 0.00075 -0.00115
Na1 -0.00042 0.00035 -0.00065
I1 -0.00011 -0.00096 0.00091
I2 -0.00025 0.00206 0.00096
I3 -0.00057 -0.00117 0.00047
I4 -0.00049 -0.00098 -0.00004
I5 0.00156 -0.00387 0.00345
I6 0.00026 0.00038 0.00003
I7 -0.00036 0.00171 0.00626
I8 -0.00045 0.00018 -0.00085
I9 -0.00521 0.00061 0.00468
I10 0.00042 0.00052 0.00119
I11 -0.00106 -0.00146 0.00097
I12 -0.00388 -0.00524 0.00150
I13 0.00199 -0.00095 0.00057
I14 0.00004 0.00002 -0.00025
I15 -0.00287 -0.00061 -0.00080
I16 0.00057 -0.00061 -0.00044
I17 -0.00509 0.00174 0.00496
I18 0.02673 0.00319 -0.07163
I19 -0.00262 -0.00309 0.00105
I20 0.00008 -0.00035 -0.00052
I21 0.00394 -0.00647 0.00484
I22 -0.00035 0.00033 -0.00010
I23 -0.00106 -0.00084 0.00052
I24 0.00062 0.00198 0.00605

I18 moved by 0.00399 0.00541 -0.01341
Zn1 0.00106 0.00103 -0.00008
Zn2 -0.00044 0.00117 -0.00082
Zn3 -0.00015 -0.00019 0.00001
Zn4 0.00957 -0.01579 -0.01998
Zn5 -0.00194 0.00055 0.00017
Zn6 -0.00073 0.00066 0.00124
Cu1 -0.00079 0.00052 -0.00017
Cu2 0.00032 -0.00015 0.00009
Cu3 0.01997 0.00809 -0.00793
Cu4 0.00026 0.00032 0.00022
Cu5 0.00073 0.00068 -0.00050
Cu6 -0.00060 -0.00054 0.00028
Ag1 -0.01542 0.00339 -0.01373
Ag2 -0.00006 -0.00084 -0.00017
Ag3 -0.00050 0.00089 0.00093
Ag4 0.00097 0.00142 -0.00056
Ag5 0.00056 0.00023 -0.00088
Na1 0.00013 0.00001 0.00000
I1 0.00059 -0.00051 0.00033
I2 0.00006 0.00162 -0.00046
I3 -0.00033 -0.00098 0.00043
I4 -0.00054 -0.00033 -0.00167
I5 -0.00091 0.00317 -0.00180
I6 0.00044 0.00044 -0.00055
I7 -0.00130 -0.00355 -0.00472
I8 -0.00028 -0.00137 -0.00084
I9 0.00635 -0.00135 -0.00389
I10 0.00143 0.00034 -0.00035
I11 -0.00103 -0.00120 0.00050
I12 0.00430 0.00563 -0.00330
I13 0.00203 -0.00075 0.00030
I14 -0.00002 0.00029 -0.00007
I15 0.00033 -0.00016 0.00032
I16 0.00060 -0.00025 -0.00054
I17 0.00663 -0.00211 -0.00400
I18 -0.02707 -0.00201 0.07134
I19 0.00018 0.00209 -0.00062
I20 0.00019 -0.00056 -0.00060
I21 -0.00135 0.00310 -0.00223
I22 -0.00030 0.00032 0.00000
I23 -0.00079 -0.00108 0.00036
I24 -0.00217 -0.00224 -0.00606

I19 moved by 0.01500 -0.00001 -0.00001
Zn1 0.00076 0.00015 -0.00043
Zn2 -0.00128 0.00139 -0.00028
Zn3 0.00090 0.00431 -0.00103
Zn4 -0.00048 -0.00003 -0.00086
Zn5 -0.00106 0.00084 -0.00015
Zn6 -0.00021 0.00080 -0.00013
Cu1 0.00009 0.00058 -0.00013
Cu2 0.00011 -0.00030 -0.00070
Cu3 -0.00008 0.00020 0.00058
Cu4 0.01532 -0.00130 0.01535
Cu5 0.00027 0.00057 0.00006
Cu6 0.00408 -0.00620 -0.01005
Ag1 -0.00021 -0.00009 0.00046
Ag2 -0.00045 -0.00032 -0.00064
Ag3 -0.00029 0.00098 -0.00011
Ag4 0.00042 0.00064 -0.00029
Ag5 0.00013 0.00051 -0.00098
Na1 -0.00012 0.00015 -0.00012
I1 0.00066 -0.00032 0.00292
I2 -0.00011 0.00177 0.00022
I3 -0.00028 -0.00137 0.00047
I4 0.00111 -0.00282 0.00205
I5 0.00029 -0.00033 0.00096
I6 0.00068 0.00063 0.00142
I7 -0.00079 -0.00092 0.00087
I8 0.00282 -0.00095 -0.00250
I9 0.00052 -0.00032 0.00051
I10 0.00099 0.00047 0.00033
I11 -0.00087 -0.00153 0.00084
I12 0.00032 0.00014 -0.00074
I13 0.00513 0.00356 -0.00124
I14 0.00012 -0.00177 -0.00108
I15 -0.00116 -0.00031 -0.00019
I16 0.00637 -0.00138 -0.00386
I17 0.00095 -0.00170 -0.00016
I18 0.00139 0.00262 -0.00095
I19 -0.04751 0.00626 -0.00711
I20 0.00122 -0.00365 0.00244
I21 0.00415 -0.00115 0.00152
I22 0.00740 0.00104 0.00242
I23 -0.00079 -0.00092 0.00043
I24 -0.00049 0.00007 -0.00013

I19 moved by -0.01500 0.00001 0.00001
Zn1 0.00128 0.00014 -0.00007
Zn2 0.00051 0.00112 -0.00088
Zn3 -0.00151 -0.00349 0.00110
Zn4 0.00052 -0.00006 -0.00107
Zn5 -0.00063 0.00125 0.00032
Zn6 -0.00063 0.00155 0.00080
Cu1 -0.00016 0.00042 -0.00041
Cu2 0.00097 -0.00055 0.00083
Cu3 -0.00006 0.00013 0.00072
Cu4 -0.01531 0.00222 -0.01592
Cu5 0.00097 0.00061 -0.00009
Cu6 -0.00483 0.00647 0.01007
Ag1 -0.00001 -0.00011 0.00056
Ag2 0.00026 0.00014 -0.00064
Ag3 -0.00037 -0.00025 0.00010
Ag4 0.00023 0.00171 -0.00077
Ag5 0.00121 0.00047 -0.00106
Na1 -0.00017 0.00021 -0.00053
I1 -0.00018 -0.00115 -0.00165
I2 -0.00008 0.00191 0.00029
I3 -0.00061 -0.00078 0.00042
I4 -0.00219 0.00152 -0.00378
I5 0.00040 -0.00045 0.00073
I6 0.00001 0.00017 -0.00198
I7 -0.00087 -0.00087 0.00077
I8 -0.00349 -0.00026 0.00074
I9 0.00050 -0.00037 0.00038
I10 0.00085 0.00039 0.00052
I11 -0.00122 -0.00114 0.00063
I12 0.00003 0.00012 -0.00103
I13 -0.00113 -0.00531 0.00212
I14 -0.00010 0.00207 0.00075
I15 -0.00131 -0.00046 -0.00026
I16 -0.00528 0.00054 0.00296
I17 0.00072 0.00130 0.00105
I18 -0.00122 -0.00024 0.00026
I19 0.04577 -0.00785 0.00868
I20 -0.00096 0.00273 -0.00355
I21 -0.00151 -0.00207 0.00103
I22 -0.00825 -0.00042 -0.00257
I23 -0.00105 -0.00096 0.00045
I24 -0.00109 -0.00036 0.00000

I19 moved by -0.00429 0.01437 -0.00001
Zn1 0.00113 0.00026 -0.00012
Zn2 0.00041 0.00091 -0.00027
Zn3 0.00145 0.04428 -0.00948
Zn4 -0.00094 -0.00068 -0.00102
Zn5 0.00020 0.00151 0.00154
Zn6 -0.00020 0.00063 -0.00005
Cu1 -0.00034 0.00021 -0.00088
Cu2 0.00086 -0.00045 0.00034
Cu3 -0.00052 0.00013 0.00081
Cu4 -0.00451 0.00149 -0.00409
Cu5 0.00121 0.00054 -0.00039
Cu6 -0.00669 0.00930 0.01384
Ag1 -0.00043 -0.00028 0.00089
Ag2 -0.00008 -0.00020 -0.00058
Ag3 -0.00001 -0.00089 -0.00062
Ag4 0.00032 0.00026 -0.00026
Ag5 0.00126 0.00061 -0.00103
Na1 -0.00028 0.00082 0.00001
I1 -0.00005 -0.00008 0.00279
I2 0.00000 0.00201 0.00019
I3 -0.00076 -0.00041 0.00009
I4 -0.00431 0.00494 -0.00687
I5 0.00020 -0.00034 0.00089
I6 -0.00027 0.00150 0.00150
I7 -0.00084 -0.00101 0.00073
I8 -0.00229 -0.00055 0.00029
I9 0.00036 -0.00044 0.00035
I10 0.00082 0.00026 0.00013
I11 -0.00128 -0.00093 0.00055
I12 0.00042 0.00031 -0.00065
I13 0.00538 0.00436 -0.00185
I14 -0.00122 0.00684 0.00210
I15 -0.00126 -0.00011 -0.00025
I16 -0.00329 0.00020 0.00233
I17 -0.00074 0.01070 0.00336
I18 0.00224 0.00315 -0.00125
I19 0.01925 -0.09250 0.00195
I20 -0.00247 0.00582 -0.00554
I21 0.00046 -0.00174 0.00117
I22 -0.00210 0.00002 -0.00098
I23 -0.00084 -0.00073 0.00046
I24 -0.00028 0.00026 -0.00013

I19 moved by 0.00429 -0.01437 0.00001
Zn1 0.00091 0.00002 -0.00039
Zn2 -0.00118 0.00162 -0.00091
Zn3 -0.00238 -0.04710 0.01054
Zn4 0.00099 0.00059 -0.00091
Zn5 -0.00187 0.00058 -0.00135
Zn6 -0.00065 0.00173 0.00074
Cu1 0.00027 0.00079 0.00033
Cu2 0.00022 -0.00040 -0.00022
Cu3 0.00038 0.00020 0.00049
Cu4 0.00509 -0.00084 0.00459
Cu5 0.00003 0.00064 0.00035
Cu6 0.00543 -0.00869 -0.01290
Ag1 0.00020 0.00007 0.00014
Ag2 -0.00010 0.00003 -0.00070
Ag3 -0.00066 0.00163 0.00062
Ag4 0.00032 0.00208 -0.00079
Ag5 0.00008 0.00036 -0.00100
Na1 -0.00001 -0.00046 -0.00066
I1 0.00053 -0.00137 -0.00150
I2 -0.00018 0.00166 0.00031
I3 -0.00014 -0.00173 0.00079
I4 0.00317 -0.00617 0.00504
I5 0.00048 -0.00044 0.00080
I6 0.00096 -0.00071 -0.00206
I7 -0.00082 -0.00078 0.00091
I8 0.00157 -0.00063 -0.00200
I9 0.00066 -0.00025 0.00054
I10 0.00102 0.00060 0.00071
I11 -0.00081 -0.00173 0.00092
I12 -0.00007 -0.00005 -0.00113
I13 -0.00141 -0.00611 0.00274
I14 0.00128 -0.00673 -0.00250
I15 -0.00121 -0.00066 -0.00020
I16 0.00442 -0.00108 -0.00326
I17 0.00235 -0.01081 -0.00240
I18 -0.00203 -0.00077 0.00055
I19 -0.02082 0.09435 -0.00343
I20 0.00278 -0.00682 0.00453
I21 0.00205 -0.00149 0.00136
I22 0.00147 0.00062 0.00091
I23 -0.00100 -0.00116 0.00042
I24 -0.00131 -0.00055 0.00001

I19 moved by -0.00399 -0.00541 0.01341
Zn1 0.00199 0.00040 -0.00091
Zn2 -0.00042 0.00142 0.00002
Zn3 -0.00204 -0.02974 0.00923
Zn4 0.00065 0.00024 -0.00106
Zn5 -0.00180 0.00055 -0.00123
Zn6 0.00021 0.00046 -0.00015
Cu1 -0.00023 0.00004 -0.00029
Cu2 0.00075 -0.00021 -0.00017
Cu3 0.00019 0.00019 0.00056
Cu4 0.01014 -0.00104 0.01013
Cu5 0.00087 0.00042 0.00000
Cu6 -0.00792 0.01069 0.01751
Ag1 0.00026 0.00006 0.00026
Ag2 -0.00032 -0.00018 -0.00082
Ag3 -0.00046 0.00152 0.00015
Ag4 0.00033 0.00198 -0.00086
Ag5 0.00014 0.00047 -0.00100
Na1 0.00000 0.00008 -0.00071
I1 0.00091 0.00216 0.00781
I2 -0.00032 0.00170 0.00049
I3 -0.00020 -0.00154 0.00095
I4 0.00319 -0.00502 0.00406
I5 0.00021 -0.00037 0.00088
I6 0.00106 0.00257 0.00612
I7 -0.00086 -0.00095 0.00094
I8 -0.00282 -0.00017 0.00094
I9 0.00061 -0.00025 0.00051
I10 0.00101 0.00060 0.00074
I11 -0.00112 -0.00153 0.00107
I12 0.00030 0.00017 -0.00033
I13 -0.00186 -0.00666 0.00215
I14 -0.00031 0.00104 0.00044
I15 -0.00127 -0.00055 -0.00028
I16 -0.00464 0.00099 0.00252
I17 0.00061 -0.00199 0.00038
I18 -0.00193 -0.00083 0.00053
I19 0.00203 0.03261 -0.06717
I20 0.00319 -0.00629 0.00415
I21 0.00171 -0.00151 0.00126
I22 0.00036 0.00010 0.00060
I23 -0.00105 -0.00116 0.00043
I24 -0.00114 -0.00047 0.00015

I19 moved by 0.00399 0.00541 -0.01341
Zn1 0.00003 -0.00012 0.00040
Zn2 -0.00035 0.00111 -0.00120
Zn3 0.00144 0.02909 -0.00907
Zn4 -0.00059 -0.00034 -0.00088
Zn5 0.00013 0.00154 0.00142
Zn6 -0.00104 0.00189 0.00083
Cu1 0.00015 0.00097 -0.00027
Cu2 0.00032 -0.00064 0.00029
Cu3 -0.00034 0.00014 0.00073
Cu4 -0.01010 0.00179 -0.00996
Cu5 0.00038 0.00075 -0.00004
Cu6 0.00675 -0.00983 -0.01695
Ag1 -0.00049 -0.00027 0.00077
Ag2 0.00013 0.00000 -0.00046
Ag3 -0.00020 -0.00078 -0.00015
Ag4 0.00031 0.00036 -0.00019
Ag5 0.00121 0.00050 -0.00103
Na1 -0.00030 0.00028 0.00007
I1 -0.00044 -0.00372 -0.00669
I2 0.00014 0.00198 0.00001
I3 -0.00070 -0.00060 -0.00007
I4 -0.00435 0.00379 -0.00585
I5 0.00047 -0.00041 0.00081
I6 -0.00033 -0.00172 -0.00651
I7 -0.00080 -0.00084 0.00070
I8 0.00217 -0.00104 -0.00268
I9 0.00041 -0.00044 0.00037
I10 0.00083 0.00026 0.00010
I11 -0.00097 -0.00114 0.00040
I12 0.00005 0.00009 -0.00143
I13 0.00581 0.00488 -0.00128
I14 0.00031 -0.00068 -0.00073
I15 -0.00119 -0.00023 -0.00017
I16 0.00572 -0.00183 -0.00345
I17 0.00105 0.00153 0.00051
I18 0.00215 0.00324 -0.00122
I19 -0.00354 -0.03311 0.06727
I20 -0.00284 0.00526 -0.00517
I21 0.00079 -0.00173 0.00126
I22 -0.00097 0.00055 -0.00069
I23 -0.00079 -0.00073 0.00046
I24 -0.00045 0.00017 -0.00028

I20 moved by 0.01500 -0.00001 -0.00001
Zn1 0.00103 0.00038 0.00002
Zn2 -0.00172 0.00135 -0.00030
Zn3 0.01509 -0.00132 0.02329
Zn4 -0.00027 0.00064 -0.00110
Zn5 -0.00080 0.00026 -0.00082
Zn6 -0.00040 0.00185 0.00033
Cu1 -0.00023 0.00046 -0.00048
Cu2 0.00059 -0.00037 -0.00023
Cu3 0.00003 -0.00001 0.00051
Cu4 0.00003 0.00041 0.00009
Cu5 0.00094 0.00060 0.00018
Cu6 -0.00054 0.00049 0.00006
Ag1 -0.00014 0.00017 0.00073
Ag2 -0.00005 -0.00027 -0.00092
Ag3 -0.00154 -0.00063 0.00104
Ag4 0.00005 0.00018 -0.00049
Ag5 0.02995 0.00636 -0.01104
Na1 -0.00082 0.00034 0.00053
I1 0.00033 -0.00077 0.00060
I2 0.00193 0.00323 -0.00096
I3 -0.00039 -0.00078 0.00078
I4 -0.00016 -0.00082 -0.00040
I5 0.00018 -0.00044 0.00089
I6 0.00047 -0.00063 -0.00073
I7 0.00261 -0.00167 -0.00321
I8 -0.00049 -0.00064 -0.00084
I9 0.00060 -0.00001 0.00145
I10 0.00762 0.00069 0.00459
I11 -0.00022 -0.00283 0.00237
I12 0.00044 -0.00008 -0.00081
I13 0.01071 0.00058 0.00354
I14 0.00036 0.00016 0.00152
I15 -0.00097 0.00026 -0.00027
I16 0.00072 -0.00054 -0.00049
I17 0.00091 -0.00149 -0.00027
I18 0.00002 0.00103 -0.00047
I19 -0.00010 -0.00287 0.00292
I20 -0.07309 -0.00267 -0.01857
I21 0.00506 0.00164 -0.00027
I22 -0.00021 0.00026 0.00001
I23 0.00314 -0.00248 -0.00279
I24 -0.00067 -0.00001 0.00002

I20 moved by -0.01500 0.00001 0.00001
Zn1 0.00099 -0.00009 -0.00052
Zn2 0.00097 0.00119 -0.00089
Zn3 -0.01602 0.00193 -0.02415
Zn4 0.00032 -0.00073 -0.00083
Zn5 -0.00088 0.00183 0.00100
Zn6 -0.00043 0.00050 0.00034
Cu1 0.00015 0.00055 -0.00007
Cu2 0.00050 -0.00047 0.00035
Cu3 -0.00016 0.00033 0.00078
Cu4 0.00068 0.00035 0.00055
Cu5 0.00031 0.00058 -0.00022
Cu6 -0.00030 -0.00040 -0.00023
Ag1 -0.00009 -0.00038 0.00029
Ag2 -0.00014 0.00009 -0.00036
Ag3 0.00086 0.00151 -0.00109
Ag4 0.00060 0.00217 -0.00057
Ag5 -0.02636 -0.00487 0.00828
Na1 0.00053 0.00002 -0.00118
I1 0.00015 -0.00071 0.00064
I2 -0.00210 0.00045 0.00146
I3 -0.00050 -0.00136 0.00011
I4 -0.00093 -0.00050 -0.00131
I5 0.00050 -0.00034 0.00080
I6 0.00024 0.00143 0.00022
I7 -0.00434 -0.00010 0.00497
I8 -0.00025 -0.00055 -0.00085
I9 0.00042 -0.00067 -0.00055
I10 -0.00561 0.00015 -0.00363
I11 -0.00187 0.00017 -0.00088
I12 -0.00009 0.00034 -0.00095
I13 -0.00691 -0.00232 -0.00277
I14 -0.00033 0.00015 -0.00181
I15 -0.00150 -0.00103 -0.00017
I16 0.00044 -0.00032 -0.00048
I17 0.00074 0.00110 0.00117
I18 0.00013 0.00132 -0.00020
I19 -0.00228 0.00195 -0.00252
I20 0.07134 0.00092 0.01917
I21 -0.00251 -0.00483 0.00277
I22 -0.00044 0.00039 -0.00010
I23 -0.00491 0.00056 0.00358
I24 -0.00092 -0.00029 -0.00015

I20 moved by -0.00429 0.01437 -0.00001
Zn1 0.00070 0.00044 0.00039
Zn2 -0.00117 0.00114 -0.00055
Zn3 -0.00587 0.00232 -0.00944
Zn4 0.00098 -0.00007 -0.00120
Zn5 -0.00055 0.00116 0.00050
Zn6 -0.00038 0.00029 -0.00062
Cu1 -0.00017 0.00059 -0.00036
Cu2 0.00057 -0.00050 0.00031
Cu3 -0.00013 0.00020 0.00076
Cu4 0.00101 0.00047 0.00106
Cu5 0.00059 0.00066 -0.00012
Cu6 -0.00011 -0.00107 -0.00010
Ag1 -0.00018 -0.00022 0.00056
Ag2 -0.00018 -0.00036 -0.00094
Ag3 -0.00204 0.02775 -0.00770
Ag4 0.00023 0.00144 -0.00089
Ag5 -0.00234 -0.00206 0.00000
Na1 0.00004 0.00018 -0.00062
I1 0.00030 -0.00082 0.00051
I2 0.00264 0.00476 -0.00145
I3 -0.00049 -0.00089 0.00041
I4 -0.00094 -0.00029 -0.00151
I5 0.00028 -0.00038 0.00099
I6 -0.00094 0.00537 0.00265
I7 -0.00202 -0.00100 0.00222
I8 -0.00041 -0.00056 -0.00090
I9 0.00047 -0.00031 0.00039
I10 -0.00055 0.00012 -0.00076
I11 -0.00198 0.00197 -0.00101
I12 0.00000 0.00042 -0.00096
I13 0.00042 -0.00177 -0.00038
I14 0.00000 0.00046 0.00151
I15 -0.00113 -0.00015 -0.00038
I16 0.00064 -0.00038 -0.00038
I17 -0.00119 0.00593 0.00330
I18 -0.00005 0.00125 -0.00022
I19 -0.00459 0.00568 -0.00556
I20 0.01910 -0.05242 0.01831
I21 0.00301 0.00081 0.00035
I22 -0.00027 0.00038 -0.00019
I23 -0.00236 -0.00032 0.00212
I24 -0.00094 -0.00017 -0.00009

I20 moved by 0.00429 -0.01437 0.00001
Zn1 0.00132 -0.00015 -0.00088
Zn2 0.00041 0.00139 -0.00063
Zn3 0.00521 -0.00201 0.00961
Zn4 -0.00093 -0.00002 -0.00074
Zn5 -0.00113 0.00092 -0.00032
Zn6 -0.00045 0.00204 0.00128
Cu1 0.00009 0.00041 -0.00019
Cu2 0.00051 -0.00034 -0.00019
Cu3 0.00000 0.00013 0.00052
Cu4 -0.00029 0.00030 -0.00040
Cu5 0.00066 0.00052 0.00008
Cu6 -0.00072 0.00116 -0.00009
Ag1 -0.00005 0.00001 0.00047
Ag2 -0.00001 0.00019 -0.00034
Ag3 0.00142 -0.02926 0.00842
Ag4 0.00041 0.00091 -0.00017
Ag5 0.00353 0.00303 -0.00197
Na1 -0.00032 0.00019 -0.00003
I1 0.00018 -0.00066 0.00073
I2 -0.00286 -0.00113 0.00197
I3 -0.00041 -0.00126 0.00048
I4 -0.00015 -0.00103 -0.00021
I5 0.00040 -0.00040 0.00070
I6 0.00159 -0.00436 -0.00305
I7 0.00036 -0.00079 -0.00057
I8 -0.00033 -0.00063 -0.00079
I9 0.00055 -0.00037 0.00049
I10 0.00239 0.00074 0.00160
I11 -0.00008 -0.00466 0.00253
I12 0.00036 -0.00015 -0.00080
I13 0.00362 0.00007 0.00126
I14 0.00002 -0.00014 -0.00180
I15 -0.00134 -0.00062 -0.00007
I16 0.00053 -0.00048 -0.00058
I17 0.00290 -0.00650 -0.00250
I18 0.00020 0.00110 -0.00046
I19 0.00215 -0.00652 0.00586
I20 -0.01872 0.05387 -0.02020
I21 -0.00049 -0.00406 0.00218
I22 -0.00038 0.00027 0.00009
I23 0.00051 -0.00156 -0.00123
I24 -0.00065 -0.00012 -0.00003

I20 moved by -0.00399 -0.00541 0.01341
Zn1 0.00146 -0.00005 -0.00136
Zn2 0.00049 0.00120 -0.00068
Zn3 0.01779 -0.00368 0.03268
Zn4 -0.00030 -0.00062 -0.00054
Zn5 -0.00106 0.00044 -0.00061
Zn6 -0.00024 0.00254 0.00022
Cu1 -0.00049 0.00073 -0.00085
Cu2 0.00065 -0.00049 -0.00047
Cu3 0.00006 0.00003 0.00046
Cu4 -0.00014 0.00026 -0.00030
Cu5 0.00101 0.00068 -0.00053
Cu6 -0.00058 0.00063 0.00013
Ag1 0.00007 -0.00042 0.00007
Ag2 -0.00022 0.00010 -0.00053
Ag3 0.00171 -0.01375 0.00244
Ag4 0.00053 0.00113 -0.00002
Ag5 -0.01812 -0.00255 0.00363
Na1 -0.00017 0.00008 -0.00010
I1 0.00004 -0.00076 0.00082
I2 -0.00358 -0.00123 0.00208
I3 -0.00031 -0.00090 0.00121
I4 -0.00040 -0.00097 -0.00012
I5 0.00018 -0.00046 0.00093
I6 0.00044 0.00016 -0.00064
I7 -0.00459 0.00007 0.00501
I8 -0.00035 -0.00063 -0.00065
I9 0.00062 0.00014 0.00236
I10 0.00141 0.00061 0.00135
I11 0.00031 -0.00451 0.00303
I12 0.00027 -0.00029 -0.00043
I13 0.00208 -0.00091 0.00039
I14 0.00169 0.00168 0.00571
I15 -0.00143 -0.00075 0.00002
I16 0.00058 -0.00041 -0.00055
I17 0.00127 -0.00180 0.00016
I18 0.00010 0.00127 -0.00028
I19 0.00231 -0.00569 0.00518
I20 0.00332 0.03332 -0.06439
I21 -0.00170 -0.00494 0.00253
I22 -0.00040 0.00036 0.00010
I23 -0.00352 0.00048 0.00267
I24 -0.00079 -0.00010 -0.00014

I20 moved by 0.00399 0.00541 -0.01341
Zn1 0.00057 0.00033 0.00085
Zn2 -0.00124 0.00133 -0.00050
Zn3 -0.01966 0.00421 -0.03376
Zn4 0.00036 0.00052 -0.00140
Zn5 -0.00063 0.00166 0.00080
Zn6 -0.00059 -0.00019 0.00045
Cu1 0.00042 0.00027 0.00030
Cu2 0.00043 -0.00035 0.00058
Cu3 -0.00019 0.00029 0.00083
Cu4 0.00086 0.00050 0.00095
Cu5 0.00023 0.00049 0.00049
Cu6 -0.00026 -0.00055 -0.00030
Ag1 -0.00030 0.00021 0.00094
Ag2 0.00003 -0.00028 -0.00075
Ag3 -0.00224 0.01378 -0.00246
Ag4 0.00012 0.00120 -0.00103
Ag5 0.02019 0.00357 -0.00562
Na1 -0.00011 0.00029 -0.00055
I1 0.00043 -0.00073 0.00042
I2 0.00333 0.00485 -0.00156
I3 -0.00058 -0.00125 -0.00033
I4 -0.00069 -0.00036 -0.00160
I5 0.00050 -0.00031 0.00077
I6 0.00027 0.00063 0.00011
I7 0.00280 -0.00182 -0.00324
I8 -0.00039 -0.00056 -0.00104
I9 0.00041 -0.00081 -0.00140
I10 0.00039 0.00025 -0.00056
I11 -0.00236 0.00180 -0.00151
I12 0.00009 0.00055 -0.00133
I13 0.00201 -0.00077 0.00048
I14 -0.00169 -0.00142 -0.00614
I15 -0.00104 -0.00002 -0.00046
I16 0.00058 -0.00045 -0.00041
I17 0.00038 0.00142 0.00076
I18 0.00004 0.00108 -0.00040
I19 -0.00477 0.00488 -0.00486
I20 -0.00259 -0.03371 0.06450
I21 0.00425 0.00177 -0.00002
I22 -0.00025 0.00029 -0.00019
I23 0.00171 -0.00239 -0.00182
I24 -0.00079 -0.00019 0.00001

I21 moved by 0.01500 -0.00001 -0.00001
Zn1 0.00066 -0.00012 -0.00018
Zn2 0.04919 0.01576 -0.01293
Zn3 -0.00117 0.00051 -0.00093
Zn4 -0.00066 -0.00016 -0.00141
Zn5 -0.00087 0.00077 0.00074
Zn6 -0.00024 0.00192 0.00115
Cu1 -0.00016 0.00067 -0.00018
Cu2 0.00083 -0.00040 0.00059
Cu3 0.00026 0.00008 0.00090
Cu4 -0.00055 0.00006 0.00011
Cu5 0.00050 0.00064 -0.00007
Cu6 -0.00204 -0.00002 0.00011
Ag1 -0.00040 -0.00017 0.00047
Ag2 0.00065 -0.00287 -0.00672
Ag3 -0.00020 -0.00032 0.00014
Ag4 0.00074 0.00094 -0.00099
Ag5 -0.00074 -0.00259 -0.00033
Na1 -0.00009 0.00086 -0.00060
I1 0.00084 -0.00080 0.00028
I2 0.00016 0.00198 0.00020
I3 -0.00012 -0.00146 0.00021
I4 -0.00055 -0.00065 -0.00096
I5 0.00070 -0.00054 0.00063
I6 0.00500 -0.00021 -0.00283
I7 -0.00075 -0.00084 0.00074
I8 -0.00020 -0.00034 0.00001
I9 0.00059 -0.00032 0.00028
I10 0.00113 -0.00013 0.00136
I11 -0.00116 -0.00145 0.00050
I12 0.00003 0.00007 -0.00097
I13 0.00220 -0.00082 0.00054
I14 0.00019 0.00016 -0.00022
I15 0.00144 0.00324 -0.00167
I16 0.01008 0.00096 0.00190
I17 0.00116 -0.00008 0.00039
I18 0.00104 -0.00106 0.00199
I19 0.00157 -0.00045 0.00154
I20 0.00390 0.00248 -0.00156
I21 -0.07771 -0.01095 0.02347
I22 0.00621 -0.00065 -0.00516
I23 -0.00083 -0.00150 -0.00016
I24 -0.00063 -0.00223 -0.00039

I21 moved by -0.01500 0.00001 0.00001
Zn1 0.00136 0.00040 -0.00033
Zn2 -0.04667 -0.01204 0.01064
Zn3 0.00048 -0.00002 0.00110
Zn4 0.00071 0.00007 -0.00052
Zn5 -0.00081 0.00132 -0.00056
Zn6 -0.00060 0.00041 -0.00050
Cu1 0.00008 0.00034 -0.00037
Cu2 0.00026 -0.00044 -0.00047
Cu3 -0.00039 0.00025 0.00039
Cu4 0.00126 0.00069 0.00055
Cu5 0.00075 0.00053 0.00003
Cu6 0.00119 0.00010 -0.00027
Ag1 0.00017 -0.00004 0.00056
Ag2 -0.00076 0.00278 0.00559
Ag3 -0.00046 0.00106 -0.00014
Ag4 -0.00010 0.00140 -0.00006
Ag5 0.00207 0.00368 -0.00175
Na1 -0.00019 -0.00050 -0.00005
I1 -0.00036 -0.00069 0.00096
I2 -0.00034 0.00169 0.00030
I3 -0.00079 -0.00068 0.00064
I4 -0.00054 -0.00068 -0.00076
I5 -0.00003 -0.00023 0.00107
I6 -0.00437 0.00103 0.00236
I7 -0.00091 -0.00094 0.00090
I8 -0.00053 -0.00085 -0.00168
I9 0.00043 -0.00037 0.00060
I10 0.00070 0.00101 -0.00054
I11 -0.00093 -0.00121 0.00097
I12 0.00033 0.00019 -0.00079
I13 0.00183 -0.00088 0.00032
I14 -0.00017 0.00014 -0.00010
I15 -0.00389 -0.00398 0.00121
I16 -0.00868 -0.00177 -0.00279
I17 0.00050 -0.00033 0.00051
I18 -0.00088 0.00343 -0.00269
I19 -0.00409 -0.00048 -0.00119
I20 -0.00366 -0.00342 0.00045
I21 0.07675 0.00623 -0.01985
I22 -0.00675 0.00127 0.00495
I23 -0.00102 -0.00035 0.00105
I24 -0.00094 0.00194 0.00026

I21 moved by -0.00429 0.01437 -0.00001
Zn1 0.00089 0.00029 -0.00056
Zn2 -0.00213 0.00300 0.00019
Zn3 -0.00046 0.00008 -0.00019
Zn4 0.00048 -0.00138 0.00066
Zn5 -0.00097 0.00181 0.00055
Zn6 -0.00043 0.00076 0.00015
Cu1 0.00005 0.00026 -0.00034
Cu2 0.00048 -0.00032 -0.00022
Cu3 0.00015 -0.00004 0.00121
Cu4 0.00082 0.00066 0.00031
Cu5 0.00028 0.00042 -0.00034
Cu6 -0.00025 0.00000 -0.00005
Ag1 0.00019 0.00001 0.00090
Ag2 -0.00503 0.00694 0.01522
Ag3 -0.00032 0.00019 -0.00001
Ag4 -0.00004 0.00067 -0.00090
Ag5 -0.00018 0.02890 -0.01126
Na1 0.00018 0.00016 -0.00028
I1 -0.00002 -0.00063 0.00072
I2 0.00006 0.00199 0.00044
I3 -0.00040 -0.00092 0.00240
I4 -0.00060 -0.00078 -0.00090
I5 0.00017 -0.00012 0.00088
I6 -0.00067 0.00091 0.00116
I7 -0.00082 -0.00106 0.00079
I8 0.00033 -0.00039 0.00076
I9 0.00049 -0.00045 0.00039
I10 -0.00040 0.00334 -0.00308
I11 -0.00100 -0.00118 0.00080
I12 0.00014 0.00013 -0.00095
I13 0.00214 -0.00074 0.00050
I14 0.00018 0.00038 0.00005
I15 0.00168 0.00423 -0.00222
I16 -0.00043 -0.00127 -0.00096
I17 0.00070 -0.00019 0.00036
I18 -0.00350 0.00660 -0.00530
I19 -0.00156 -0.00046 0.00007
I20 0.00215 0.00205 -0.00158
I21 0.01535 -0.06688 -0.00518
I22 -0.00361 0.00066 0.00291
I23 -0.00196 0.00624 0.00250
I24 -0.00213 0.00615 0.00040

I21 moved by 0.00429 -0.01437 0.00001
Zn1 0.00115 -0.00001 0.00006
Zn2 0.00110 -0.00059 -0.00127
Zn3 -0.00024 0.00041 0.00035
Zn4 -0.00042 0.00129 -0.00260
Zn5 -0.00071 0.00028 -0.00036
Zn6 -0.00041 0.00159 0.00052
Cu1 -0.00013 0.00075 -0.00020
Cu2 0.00061 -0.00053 0.00034
Cu3 -0.00028 0.00037 0.00009
Cu4 -0.00012 0.00010 0.00034
Cu5 0.00097 0.00075 0.00030
Cu6 -0.00059 0.00008 -0.00012
Ag1 -0.00041 -0.00021 0.00014
Ag2 0.00466 -0.00699 -0.01579
Ag3 -0.00035 0.00053 0.00001
Ag4 0.00068 0.00167 -0.00016
Ag5 0.00139 -0.03007 0.01006
Na1 -0.00047 0.00021 -0.00037
I1 0.00050 -0.00086 0.00052
I2 -0.00024 0.00168 0.00006
I3 -0.00050 -0.00123 -0.00152
I4 -0.00049 -0.00054 -0.00082
I5 0.00051 -0.00065 0.00080
I6 0.00136 -0.00010 -0.00167
I7 -0.00084 -0.00073 0.00085
I8 -0.00108 -0.00079 -0.00245
I9 0.00053 -0.00024 0.00050
I10 0.00228 -0.00254 0.00401
I11 -0.00109 -0.00148 0.00066
I12 0.00021 0.00013 -0.00081
I13 0.00189 -0.00096 0.00037
I14 -0.00016 -0.00008 -0.00036
I15 -0.00412 -0.00496 0.00175
I16 0.00156 0.00041 0.00000
I17 0.00095 -0.00021 0.00053
I18 0.00354 -0.00412 0.00444
I19 -0.00083 -0.00047 0.00035
I20 -0.00190 -0.00298 0.00048
I21 -0.01219 0.06569 0.00627
I22 0.00298 0.00000 -0.00303
I23 0.00016 -0.00830 -0.00170
I24 0.00051 -0.00630 -0.00052

I21 moved by -0.00399 -0.00541 0.01341
Zn1 0.00072 0.00060 -0.00055
Zn2 -0.02526 -0.00664 0.00649
Zn3 0.00036 0.00022 0.00063
Zn4 0.00021 0.00013 -0.00079
Zn5 -0.00056 0.00144 -0.00124
Zn6 -0.00060 0.00056 -0.00043
Cu1 0.00032 0.00014 -0.00064
Cu2 0.00028 -0.00033 -0.00064
Cu3 -0.00042 0.00040 -0.00003
Cu4 0.00137 0.00080 0.00039
Cu5 0.00063 0.00042 -0.00007
Cu6 -0.00003 -0.00004 0.00004
Ag1 -0.00024 -0.00012 0.00014
Ag2 -0.00699 0.01095 0.01565
Ag3 -0.00039 0.00084 -0.00014
Ag4 0.00001 0.00158 0.00006
Ag5 0.00174 -0.01966 0.00385
Na1 -0.00049 -0.00007 -0.00012
I1 -0.00025 -0.00078 0.00104
I2 -0.00030 0.00169 0.00062
I3 0.00073 -0.00035 0.00547
I4 -0.00045 -0.00077 -0.00054
I5 0.00005 -0.00052 0.00119
I6 -0.00292 0.00135 0.00228
I7 -0.00081 -0.00098 0.00096
I8 0.00103 0.00020 0.00302
I9 0.00039 -0.00040 0.00070
I10 0.00253 -0.00206 0.00397
I11 -0.00089 -0.00130 0.00087
I12 0.00032 0.00024 -0.00076
I13 0.00180 -0.00102 0.00037
I14 -0.00016 0.00019 0.00027
I15 -0.00496 -0.00599 0.00159
I16 -0.00032 -0.00037 -0.00073
I17 0.00082 -0.00016 0.00051
I18 0.00318 -0.00321 0.00345
I19 -0.00189 -0.00049 -0.00020
I20 -0.00344 -0.00380 0.00058
I21 0.04381 0.02690 -0.05286
I22 -0.00691 0.00168 0.00453
I23 -0.00095 -0.00223 0.00061
I24 -0.00106 0.00100 0.00045

I21 moved by 0.00399 0.00541 -0.01341
Zn1 0.00131 -0.00033 0.00004
Zn2 0.02569 0.00942 -0.00768
Zn3 -0.00105 0.00026 -0.00046
Zn4 -0.00017 -0.00023 -0.00115
Zn5 -0.00111 0.00065 0.00142
Zn6 -0.00025 0.00178 0.00110
Cu1 -0.00039 0.00086 0.00009
Cu2 0.00081 -0.00051 0.00077
Cu3 0.00029 -0.00007 0.00133
Cu4 -0.00067 -0.00005 0.00025
Cu5 0.00061 0.00075 0.00002
Cu6 -0.00080 0.00012 -0.00021
Ag1 0.00001 -0.00008 0.00089
Ag2 0.00648 -0.01044 -0.01623
Ag3 -0.00028 -0.00011 0.00014
Ag4 0.00064 0.00076 -0.00111
Ag5 -0.00033 0.01968 -0.00584
Na1 0.00020 0.00043 -0.00053
I1 0.00073 -0.00070 0.00019
I2 0.00012 0.00199 -0.00012
I3 -0.00158 -0.00178 -0.00449
I4 -0.00064 -0.00056 -0.00118
I5 0.00063 -0.00025 0.00050
I6 0.00354 -0.00052 -0.00275
I7 -0.00085 -0.00080 0.00067
I8 -0.00181 -0.00142 -0.00481
I9 0.00063 -0.00029 0.00018
I10 -0.00065 0.00288 -0.00307
I11 -0.00120 -0.00136 0.00060
I12 0.00003 0.00002 -0.00101
I13 0.00222 -0.00068 0.00050
I14 0.00018 0.00012 -0.00058
I15 0.00255 0.00534 -0.00206
I16 0.00144 -0.00050 -0.00026
I17 0.00084 -0.00025 0.00038
I18 -0.00312 0.00567 -0.00421
I19 -0.00049 -0.00044 0.00061
I20 0.00363 0.00282 -0.00168
I21 -0.04215 -0.03018 0.05471
I22 0.00638 -0.00108 -0.00470
I23 -0.00090 0.00039 0.00030
I24 -0.00052 -0.00133 -0.00057

I22 moved by 0.01500 -0.00001 -0.00001
Zn1 -0.00035 -0.00004 -0.00216
Zn2 0.00598 -0.00866 -0.01110
Zn3 -0.00058 0.00098 -0.00019
Zn4 0.00002 -0.00049 -0.00089
Zn5 0.00000 0.00096 0.00065
Zn6 -0.00061 0.00155 0.00051
Cu1 -0.00016 0.00063 -0.00020
Cu2 0.01355 -0.00473 0.01438
Cu3 -0.00022 0.00052 0.00059
Cu4 0.02861 0.00865 -0.00689
Cu5 0.00047 0.00016 -0.00015
Cu6 -0.00073 -0.00024 -0.00049
Ag1 -0.00085 -0.00005 0.00063
Ag2 -0.00028 0.00050 0.00029
Ag3 -0.00044 0.00028 0.00009
Ag4 0.00041 0.00168 -0.00043
Ag5 0.00053 -0.00008 -0.00068
Na1 -0.00008 0.00026 -0.00035
I1 0.00710 -0.00090 -0.00323
I2 0.00040 0.00167 -0.00001
I3 -0.00049 -0.00096 0.00023
I4 0.00388 0.00626 -0.00379
I5 0.00067 -0.00003 0.00073
I6 0.00077 0.00016 -0.00063
I7 -0.00081 -0.00094 0.00091
I8 0.00879 0.00023 0.00306
I9 0.00162 -0.00346 0.00339
I10 0.00084 0.00043 0.00028
I11 -0.00072 -0.00147 0.00236
I12 0.00035 -0.00040 -0.00092
I13 0.00304 -0.00388 0.00258
I14 0.00004 0.00009 -0.00018
I15 -0.00132 -0.00200 -0.00106
I16 0.00121 -0.00004 0.00173
I17 0.00101 0.00001 0.00044
I18 0.00013 0.00132 -0.00029
I19 0.00675 0.00002 0.00353
I20 0.00025 -0.00037 -0.00057
I21 0.00767 -0.00312 -0.00479
I22 -0.08566 0.00452 0.00308
I23 0.00000 0.00131 -0.00034
I24 -0.00080 -0.00030 -0.00012

I22 moved by -0.01500 0.00001 0.00001
Zn1 0.00238 0.00031 0.00167
Zn2 -0.00657 0.01128 0.00997
Zn3 -0.00011 -0.00050 0.00036
Zn4 0.00003 0.00041 -0.00104
Zn5 -0.00168 0.00113 -0.00049
Zn6 -0.00023 0.00078 0.00017
Cu1 0.00009 0.00037 -0.00035
Cu2 -0.01305 0.00416 -0.01535
Cu3 0.00008 -0.00018 0.00071
Cu4 -0.02524 -0.00697 0.00672
Cu5 0.00078 0.00101 0.00011
Cu6 -0.00011 0.00032 0.00032
Ag1 0.00063 -0.00015 0.00040
Ag2 0.00009 -0.00068 -0.00158
Ag3 -0.00023 0.00045 -0.00009
Ag4 0.00023 0.00067 -0.00063
Ag5 0.00081 0.00106 -0.00136
Na1 -0.00021 0.00010 -0.00031
I1 -0.00653 -0.00061 0.00435
I2 -0.00058 0.00200 0.00051
I3 -0.00040 -0.00119 0.00066
I4 -0.00492 -0.00747 0.00204
I5 0.00001 -0.00074 0.00096
I6 -0.00008 0.00066 0.00012
I7 -0.00086 -0.00085 0.00073
I8 -0.00979 -0.00145 -0.00484
I9 -0.00059 0.00280 -0.00253
I10 0.00100 0.00043 0.00057
I11 -0.00136 -0.00117 -0.00086
I12 0.00000 0.00066 -0.00085
I13 0.00098 0.00214 -0.00169
I14 -0.00002 0.00022 -0.00014
I15 -0.00115 0.00124 0.00060
I16 -0.00006 -0.00083 -0.00271
I17 0.00065 -0.00041 0.00046
I18 0.00002 0.00102 -0.00039
I19 -0.00890 -0.00093 -0.00299
I20 0.00002 -0.00054 -0.00055
I21 -0.00529 -0.00009 0.00745
I22 0.08281 -0.00521 -0.00138
I23 -0.00186 -0.00324 0.00125
I24 -0.00079 0.00001 -0.00001

I22 moved by -0.00429 0.01437 -0.00001
Zn1 0.00204 0.00066 -0.00041
Zn2 -0.01172 0.02763 0.02775
Zn3 -0.00057 -0.00046 0.00023
Zn4 0.00027 -0.00031 -0.00102
Zn5 -0.00115 0.00106 0.00027
Zn6 -0.00039 0.00009 0.00068
Cu1 0.00003 -0.00003 -0.00020
Cu2 -0.00885 0.00214 -0.01052
Cu3 0.00043 -0.00038 0.00102
Cu4 0.00400 0.00134 -0.00034
Cu5 0.00055 0.00033 -0.00001
Cu6 -0.00055 0.00016 0.00010
Ag1 -0.00039 -0.00010 0.00067
Ag2 0.00004 -0.00038 -0.00097
Ag3 -0.00066 0.00052 -0.00043
Ag4 0.00052 0.00035 -0.00131
Ag5 0.00071 0.00072 -0.00105
Na1 -0.00014 0.00031 -0.00043
I1 -0.00353 -0.00030 0.00347
I2 -0.00052 0.00205 0.00069
I3 -0.00046 -0.00101 0.00046
I4 0.00223 0.00405 -0.00273
I5 0.00049 -0.00013 0.00078
I6 0.00011 0.00066 -0.00018
I7 -0.00081 -0.00114 0.00093
I8 -0.00201 -0.00100 -0.00153
I9 -0.00139 0.00494 -0.00372
I10 0.00095 0.00041 0.00045
I11 -0.00075 0.00001 0.00394
I12 -0.00038 0.00223 -0.00070
I13 -0.00008 0.00419 -0.00293
I14 0.00010 0.00032 -0.00021
I15 -0.00289 0.00790 0.00294
I16 0.00044 -0.00023 0.00076
I17 0.00080 -0.00001 0.00058
I18 -0.00003 0.00127 -0.00032
I19 -0.00274 -0.00069 -0.00080
I20 0.00004 -0.00045 -0.00052
I21 -0.00151 -0.00114 0.00425
I22 0.02875 -0.05631 -0.01940
I23 -0.00004 0.00078 -0.00023
I24 -0.00091 -0.00005 0.00000

I22 moved by 0.00429 -0.01437 0.00001
Zn1 -0.00002 -0.00039 -0.00010
Zn2 0.01046 -0.02431 -0.02734
Zn3 -0.00012 0.00095 -0.00006
Zn4 -0.00023 0.00022 -0.00091
Zn5 -0.00053 0.00103 -0.00010
Zn6 -0.00044 0.00225 0.00000
Cu1 -0.00011 0.00104 -0.00035
Cu2 0.00975 -0.00312 0.01041
Cu3 -0.00056 0.00071 0.00027
Cu4 -0.00342 -0.00066 0.00105
Cu5 0.00069 0.00084 -0.00003
Cu6 -0.00028 -0.00007 -0.00028
Ag1 0.00016 -0.00011 0.00036
Ag2 -0.00023 0.00020 -0.00030
Ag3 0.00000 0.00021 0.00043
Ag4 0.00014 0.00200 0.00025
Ag5 0.00063 0.00025 -0.00098
Na1 -0.00015 0.00005 -0.00023
I1 0.00402 -0.00118 -0.00225
I2 0.00034 0.00162 -0.00019
I3 -0.00043 -0.00114 0.00043
I4 -0.00328 -0.00537 0.00099
I5 0.00019 -0.00065 0.00091
I6 0.00059 0.00015 -0.00034
I7 -0.00085 -0.00064 0.00071
I8 0.00128 -0.00020 -0.00015
I9 0.00238 -0.00556 0.00454
I10 0.00089 0.00045 0.00039
I11 -0.00134 -0.00264 -0.00243
I12 0.00076 -0.00208 -0.00109
I13 0.00418 -0.00600 0.00392
I14 -0.00008 -0.00001 -0.00011
I15 0.00038 -0.00846 -0.00332
I16 0.00071 -0.00063 -0.00177
I17 0.00085 -0.00040 0.00031
I18 0.00019 0.00108 -0.00036
I19 0.00034 -0.00024 0.00121
I20 0.00023 -0.00046 -0.00060
I21 0.00402 -0.00211 -0.00170
I22 -0.02861 0.05632 0.01780
I23 -0.00183 -0.00269 0.00113
I24 -0.00067 -0.00025 -0.00013

I22 moved by -0.00399 -0.00541 0.01341
Zn1 0.00219 0.00055 -0.00014
Zn2 -0.00752 0.01781 0.01866
Zn3 -0.00034 0.00056 0.00014
Zn4 -0.00005 0.00026 -0.00095
Zn5 -0.00056 0.00155 -0.00079
Zn6 -0.00042 0.00044 0.00003
Cu1 0.00016 0.00028 -0.00031
Cu2 0.01178 -0.00404 0.01358
Cu3 -0.00018 0.00021 0.00110
Cu4 -0.01616 -0.00416 0.00554
Cu5 0.00069 0.00074 0.00002
Cu6 -0.00091 -0.00025 -0.00019
Ag1 0.00064 -0.00008 0.00035
Ag2 0.00006 -0.00064 -0.00161
Ag3 -0.00075 0.00060 -0.00040
Ag4 0.00041 0.00136 -0.00067
Ag5 0.00081 0.00119 -0.00138
Na1 -0.00019 0.00068 -0.00050
I1 -0.00534 0.00019 0.00414
I2 -0.00054 0.00185 0.00087
I3 -0.00041 -0.00116 0.00072
I4 -0.00523 -0.00814 0.00160
I5 0.00007 -0.00060 0.00114
I6 0.00015 0.00067 0.00037
I7 -0.00098 -0.00090 0.00084
I8 -0.00090 -0.00093 -0.00049
I9 0.00294 -0.00582 0.00458
I10 0.00086 0.00044 0.00069
I11 0.00038 0.00168 0.00867
I12 0.00013 0.00074 -0.00080
I13 0.00430 -0.00488 0.00334
I14 -0.00001 0.00011 -0.00021
I15 -0.00132 -0.00058 -0.00007
I16 0.00196 0.00158 0.00466
I17 0.00079 -0.00016 0.00087
I18 0.00005 0.00102 -0.00046
I19 -0.00133 -0.00077 0.00057
I20 0.00018 -0.00061 -0.00045
I21 -0.00470 0.00021 0.00632
I22 0.02223 0.00237 -0.07063
I23 -0.00208 -0.00336 0.00129
I24 -0.00084 -0.00001 -0.00005

I22 moved by 0.00399 0.00541 -0.01341
Zn1 -0.00017 -0.00028 -0.00039
Zn2 0.00658 -0.01457 -0.01943
Zn3 -0.00035 -0.00010 0.00003
Zn4 0.00010 -0.00034 -0.00099
Zn5 -0.00112 0.00054 0.00096
Zn6 -0.00042 0.00190 0.00063
Cu1 -0.00024 0.00073 -0.00024
Cu2 -0.01150 0.00329 -0.01415
Cu3 0.00005 0.00013 0.00019
Cu4 0.01788 0.00513 -0.00498
Cu5 0.00056 0.00043 -0.00006
Cu6 0.00006 0.00034 0.00003
Ag1 -0.00087 -0.00013 0.00068
Ag2 -0.00025 0.00045 0.00032
Ag3 0.00009 0.00013 0.00040
Ag4 0.00024 0.00099 -0.00039
Ag5 0.00054 -0.00021 -0.00065
Na1 -0.00010 -0.00031 -0.00015
I1 0.00593 -0.00172 -0.00298
I2 0.00037 0.00182 -0.00037
I3 -0.00048 -0.00099 0.00017
I4 0.00422 0.00696 -0.00333
I5 0.00061 -0.00018 0.00055
I6 0.00055 0.00014 -0.00088
I7 -0.00068 -0.00089 0.00080
I8 0.00023 -0.00025 -0.00118
I9 -0.00198 0.00524 -0.00375
I10 0.00098 0.00042 0.00016
I11 -0.00249 -0.00442 -0.00736
I12 0.00022 -0.00047 -0.00095
I13 -0.00020 0.00308 -0.00241
I14 0.00003 0.00020 -0.00011
I15 -0.00115 -0.00023 -0.00038
I16 -0.00075 -0.00240 -0.00553
I17 0.00087 -0.00025 0.00003
I18 0.00011 0.00132 -0.00022
I19 -0.00110 -0.00016 -0.00019
I20 0.00009 -0.00030 -0.00067
I21 0.00708 -0.00342 -0.00370
I22 -0.02296 -0.00274 0.07096
I23 0.00020 0.00141 -0.00039
I24 -0.00074 -0.00028 -0.00008

I23 moved by 0.01500 -0.00001 -0.00001
Zn1 0.00095 -0.00006 -0.00026
Zn2 -0.00079 0.00126 -0.00056
Zn3 -0.00144 0.00032 0.00054
Zn4 0.00174 0.00563 -0.00241
Zn5 -0.00071 0.00082 -0.00024
Zn6 -0.00064 0.00119 0.00016
Cu1 -0.00045 0.00068 -0.00121
Cu2 0.00038 -0.00043 0.00003
Cu3 -0.00045 0.00012 0.00072
Cu4 0.00037 0.00038 0.00026
Cu5 0.01645 -0.00293 0.01621
Cu6 -0.00031 -0.00051 0.00011
Ag1 0.00004 -0.00005 0.00073
Ag2 -0.00006 0.00052 -0.00069
Ag3 -0.00046 0.00026 0.00040
Ag4 -0.00025 0.00119 -0.00047
Ag5 0.00359 -0.00604 -0.01218
Na1 -0.00035 0.00004 -0.00028
I1 0.00022 -0.00072 0.00070
I2 -0.00004 0.00187 0.00010
I3 -0.00025 -0.00128 0.00052
I4 -0.00048 -0.00069 -0.00079
I5 0.00080 0.00012 0.00367
I6 0.00032 0.00034 -0.00029
I7 -0.00067 -0.00115 0.00075
I8 0.00100 -0.00246 0.00148
I9 0.00051 -0.00026 0.00055
I10 0.00131 0.00027 0.00148
I11 -0.00098 -0.00132 0.00075
I12 0.00350 -0.00026 -0.00273
I13 0.00704 0.00001 0.00095
I14 0.00878 0.00076 0.00242
I15 -0.00117 -0.00037 -0.00022
I16 0.00098 -0.00011 -0.00058
I17 0.00333 0.00362 -0.00123
I18 0.00006 -0.00118 -0.00145
I19 -0.00106 -0.00034 0.00015
I20 0.00414 -0.00075 -0.00239
I21 0.00136 -0.00271 0.00083
I22 0.00061 0.00155 -0.00056
I23 -0.04719 0.00570 -0.00796
I24 0.00030 -0.00300 0.00299

I23 moved by -0.01500 0.00001 0.00001
Zn1 0.00107 0.00034 -0.00025
Zn2 0.00004 0.00126 -0.00062
Zn3 0.00072 0.00016 -0.00035
Zn4 -0.00159 -0.00541 0.00034
Zn5 -0.00097 0.00127 0.00042
Zn6 -0.00018 0.00116 0.00051
Cu1 0.00037 0.00032 0.00067
Cu2 0.00071 -0.00041 0.00009
Cu3 0.00032 0.00020 0.00057
Cu4 0.00034 0.00038 0.00038
Cu5 -0.01594 0.00438 -0.01748
Cu6 -0.00053 0.00059 -0.00028
Ag1 -0.00027 -0.00016 0.00030
Ag2 -0.00013 -0.00069 -0.00059
Ag3 -0.00021 0.00047 -0.00040
Ag4 0.00090 0.00115 -0.00059
Ag5 -0.00213 0.00712 0.01028
Na1 0.00006 0.00033 -0.00038
I1 0.00027 -0.00076 0.00054
I2 -0.00015 0.00181 0.00040
I3 -0.00064 -0.00087 0.00036
I4 -0.00061 -0.00063 -0.00093
I5 -0.00012 -0.00089 -0.00196
I6 0.00038 0.00048 -0.00022
I7 -0.00099 -0.00063 0.00089
I8 -0.00172 0.00129 -0.00318
I9 0.00051 -0.00043 0.00033
I10 0.00053 0.00059 -0.00066
I11 -0.00111 -0.00134 0.00072
I12 -0.00307 0.00051 0.00089
I13 -0.00280 -0.00167 -0.00004
I14 -0.00898 -0.00048 -0.00280
I15 -0.00130 -0.00040 -0.00023
I16 0.00018 -0.00075 -0.00039
I17 -0.00170 -0.00407 0.00216
I18 0.00009 0.00354 0.00077
I19 -0.00133 -0.00059 0.00026
I20 -0.00392 -0.00015 0.00131
I21 0.00116 -0.00054 0.00170
I22 -0.00125 -0.00087 0.00046
I23 0.04590 -0.00829 0.01014
I24 -0.00190 0.00271 -0.00311

I23 moved by -0.00429 0.01437 -0.00001
Zn1 0.00198 0.00067 0.00100
Zn2 -0.00133 0.00070 -0.00070
Zn3 0.00043 -0.00026 0.00026
Zn4 0.00360 0.04366 -0.01590
Zn5 -0.00064 0.00058 -0.00020
Zn6 -0.00047 0.00127 0.00066
Cu1 0.00026 0.00041 0.00016
Cu2 0.00025 -0.00061 0.00042
Cu3 0.00059 0.00014 0.00026
Cu4 -0.00003 0.00037 0.00036
Cu5 -0.00545 0.00255 -0.00619
Cu6 -0.00046 -0.00063 0.00011
Ag1 -0.00064 -0.00019 -0.00021
Ag2 0.00021 -0.00117 -0.00112
Ag3 -0.00053 0.00099 0.00035
Ag4 0.00093 0.00131 -0.00058
Ag5 -0.00566 0.00873 0.01638
Na1 -0.00019 0.00007 -0.00032
I1 0.00013 -0.00086 0.00051
I2 -0.00014 0.00168 0.00000
I3 -0.00065 -0.00070 0.00024
I4 -0.00031 -0.00044 -0.00067
I5 0.00001 -0.00019 0.00207
I6 0.00047 0.00052 -0.00033
I7 -0.00118 -0.00019 0.00051
I8 -0.00401 0.00530 -0.00652
I9 0.00041 -0.00031 0.00045
I10 0.00019 0.00142 0.00164
I11 -0.00103 -0.00144 0.00061
I12 -0.00169 0.00014 0.00021
I13 0.00088 -0.00114 0.00028
I14 -0.00234 -0.00015 -0.00135
I15 -0.00120 -0.00017 -0.00024
I16 0.00132 0.00011 -0.00058
I17 0.00315 0.00394 -0.00155
I18 -0.00189 0.01072 0.00309
I19 -0.00121 -0.00028 0.00009
I20 -0.00248 -0.00019 0.00115
I21 0.00068 0.00589 0.00270
I22 0.00162 0.00239 -0.00086
I23 0.01946 -0.08973 0.00844
I24 -0.00301 0.00509 -0.00464

I23 moved by 0.00429 -0.01437 0.00001
Zn1 0.00006 -0.00038 -0.00149
Zn2 0.00056 0.00182 -0.00048
Zn3 -0.00113 0.00075 -0.00010
Zn4 -0.00390 -0.04683 0.01526
Zn5 -0.00105 0.00152 0.00039
Zn6 -0.00036 0.00107 0.00001
Cu1 -0.00034 0.00059 -0.00071
Cu2 0.00083 -0.00023 -0.00030
Cu3 -0.00073 0.00018 0.00103
Cu4 0.00073 0.00039 0.00028
Cu5 0.00646 -0.00146 0.00588
Cu6 -0.00039 0.00071 -0.00028
Ag1 0.00041 -0.00002 0.00124
Ag2 -0.00039 0.00100 -0.00016
Ag3 -0.00014 -0.00026 -0.00034
Ag4 -0.00029 0.00103 -0.00047
Ag5 0.00671 -0.00746 -0.01752
Na1 -0.00009 0.00029 -0.00033
I1 0.00035 -0.00062 0.00073
I2 -0.00004 0.00200 0.00050
I3 -0.00024 -0.00145 0.00065
I4 -0.00077 -0.00088 -0.00106
I5 0.00067 -0.00056 -0.00031
I6 0.00022 0.00029 -0.00019
I7 -0.00048 -0.00159 0.00112
I8 0.00321 -0.00637 0.00471
I9 0.00061 -0.00037 0.00043
I10 0.00164 -0.00058 -0.00083
I11 -0.00106 -0.00122 0.00085
I12 0.00206 0.00013 -0.00198
I13 0.00314 -0.00055 0.00058
I14 0.00239 0.00045 0.00104
I15 -0.00127 -0.00061 -0.00020
I16 -0.00015 -0.00098 -0.00039
I17 -0.00153 -0.00439 0.00247
I18 0.00210 -0.00863 -0.00388
I19 -0.00117 -0.00065 0.00032
I20 0.00272 -0.00073 -0.00225
I21 0.00182 -0.00894 -0.00015
I22 -0.00221 -0.00169 0.00074
I23 -0.02045 0.09070 -0.00943
I24 0.00146 -0.00546 0.00462

I23 moved by -0.00399 -0.00541 0.01341
Zn1 0.00002 -0.00034 -0.00154
Zn2 -0.00002 0.00155 -0.00043
Zn3 -0.00044 0.00047 0.00080
Zn4 -0.00259 -0.03516 0.01270
Zn5 -0.00032 0.00050 -0.00032
Zn6 0.00068 0.00152 -0.00046
Cu1 0.00019 0.00074 -0.00059
Cu2 0.00092 -0.00022 -0.00025
Cu3 0.00016 0.00002 0.00074
Cu4 0.00064 0.00041 0.00030
Cu5 0.01053 -0.00200 0.00909
Cu6 -0.00041 0.00077 -0.00040
Ag1 -0.00029 -0.00065 0.00067
Ag2 -0.00019 0.00096 -0.00057
Ag3 -0.00006 0.00036 -0.00062
Ag4 -0.00027 0.00113 -0.00047
Ag5 -0.00702 0.01333 0.01768
Na1 -0.00025 0.00014 -0.00041
I1 0.00030 -0.00065 0.00072
I2 -0.00002 0.00201 0.00055
I3 -0.00056 -0.00125 0.00081
I4 -0.00046 -0.00068 -0.00041
I5 0.00126 0.00232 0.00887
I6 0.00009 0.00029 -0.00003
I7 -0.00060 -0.00146 0.00143
I8 0.00320 -0.00505 0.00377
I9 0.00040 -0.00036 0.00046
I10 0.00117 0.00171 0.00408
I11 -0.00108 -0.00141 0.00090
I12 -0.00264 0.00059 0.00119
I13 0.00243 -0.00076 0.00028
I14 0.00106 -0.00017 0.00052
I15 -0.00126 -0.00053 -0.00027
I16 0.00004 -0.00096 -0.00022
I17 -0.00206 -0.00528 0.00226
I18 -0.00012 0.00112 -0.00034
I19 -0.00124 -0.00057 0.00026
I20 -0.00326 0.00028 0.00119
I21 0.00089 -0.00224 0.00161
I22 -0.00207 -0.00170 0.00072
I23 0.00127 0.03670 -0.06898
I24 0.00198 -0.00546 0.00468

I23 moved by 0.00399 0.00541 -0.01341
Zn1 0.00201 0.00063 0.00105
Zn2 -0.00071 0.00097 -0.00075
Zn3 -0.00026 0.00003 -0.00063
Zn4 0.00271 0.03347 -0.01442
Zn5 -0.00135 0.00160 0.00050
Zn6 -0.00152 0.00082 0.00114
Cu1 -0.00028 0.00026 0.00003
Cu2 0.00016 -0.00062 0.00038
Cu3 -0.00029 0.00030 0.00055
Cu4 0.00006 0.00035 0.00034
Cu5 -0.00999 0.00326 -0.00961
Cu6 -0.00043 -0.00069 0.00022
Ag1 0.00006 0.00044 0.00034
Ag2 0.00000 -0.00112 -0.00070
Ag3 -0.00061 0.00036 0.00062
Ag4 0.00091 0.00121 -0.00058
Ag5 0.00809 -0.01165 -0.01910
Na1 -0.00003 0.00023 -0.00024
I1 0.00017 -0.00084 0.00053
I2 -0.00016 0.00167 -0.00006
I3 -0.00033 -0.00090 0.00008
I4 -0.00062 -0.00065 -0.00131
I5 -0.00060 -0.00316 -0.00731
I6 0.00061 0.00053 -0.00049
I7 -0.00107 -0.00032 0.00020
I8 -0.00400 0.00396 -0.00553
I9 0.00062 -0.00033 0.00044
I10 0.00069 -0.00084 -0.00317
I11 -0.00102 -0.00125 0.00057
I12 0.00309 -0.00036 -0.00301
I13 0.00157 -0.00094 0.00057
I14 -0.00099 0.00048 -0.00083
I15 -0.00122 -0.00024 -0.00018
I16 0.00112 0.00010 -0.00075
I17 0.00365 0.00478 -0.00134
I18 0.00026 0.00128 -0.00031
I19 -0.00115 -0.00036 0.00015
I20 0.00347 -0.00118 -0.00228
I21 0.00161 -0.00106 0.00092
I22 0.00148 0.00243 -0.00084
I23 -0.00223 -0.03768 0.06950
I24 -0.00348 0.00504 -0.00468

I24 moved by 0.01500 -0.00001 -0.00001
Zn1 0.00103 -0.00059 -0.00107
Zn2 -0.00076 0.00186 -0.00072
Zn3 -0.00164 0.00025 0.00012
Zn4 0.01471 -0.00070 0.02230
Zn5 -0.00077 0.00166 0.00004
Zn6 -0.00045 0.00151 0.00075
Cu1 0.00002 0.00057 -0.00054
Cu2 0.00054 -0.00012 0.00030
Cu3 0.00019 0.00021 0.00084
Cu4 0.00045 0.00024 0.00018
Cu5 0.00023 0.00061 -0.00027
Cu6 -0.00075 -0.00077 -0.00017
Ag1 -0.00033 -0.00012 0.00029
Ag2 -0.00149 -0.00137 0.00027
Ag3 -0.00128 0.00071 0.00091
Ag4 0.02856 0.00742 -0.01239
Ag5 0.00057 0.00090 -0.00075
Na1 -0.00013 -0.00004 -0.00048
I1 0.00039 -0.00038 0.00180
I2 0.00726 0.00196 0.00432
I3 0.00027 -0.00260 0.00198
I4 -0.00019 -0.00090 -0.00088
I5 0.00042 -0.00051 0.00092
I6 0.00283 0.00223 -0.00133
I7 -0.00081 -0.00061 0.00104
I8 0.00004 -0.00073 -0.00050
I9 0.00036 -0.00038 0.00051
I10 0.00097 -0.00084 -0.00026
I11 0.00239 -0.00248 -0.00251
I12 0.00006 0.00009 -0.00091
I13 0.00566 0.00208 -0.00129
I14 0.00012 0.00010 -0.00012
I15 0.00211 -0.00151 -0.00291
I16 0.00077 -0.00025 -0.00040
I17 0.01036 0.00149 0.00372
I18 0.00040 0.00123 0.00134
I19 -0.00089 0.00017 0.00017
I20 0.00026 -0.00057 -0.00057
I21 0.00141 -0.00294 0.00047
I22 -0.00033 0.00020 -0.00015
I23 0.00018 -0.00294 0.00301
I24 -0.07274 -0.00411 -0.01705

I24 moved by -0.01500 0.00001 0.00001
Zn1 0.00099 0.00087 0.00057
Zn2 0.00001 0.00066 -0.00046
Zn3 0.00096 0.00024 0.00004
Zn4 -0.01488 0.00069 -0.02524
Zn5 -0.00090 0.00043 0.00014
Zn6 -0.00040 0.00084 -0.00008
Cu1 -0.00009 0.00044 -0.00001
Cu2 0.00055 -0.00073 -0.00018
Cu3 -0.00032 0.00012 0.00045
Cu4 0.00026 0.00051 0.00045
Cu5 0.00102 0.00056 0.00023
Cu6 -0.00010 0.00086 -0.00001
Ag1 0.00010 -0.00008 0.00073
Ag2 0.00127 0.00133 -0.00159
Ag3 0.00061 0.00001 -0.00091
Ag4 -0.02576 -0.00453 0.01050
Ag5 0.00078 0.00008 -0.00127
Na1 -0.00016 0.00040 -0.00017
I1 0.00009 -0.00110 -0.00055
I2 -0.00725 0.00170 -0.00371
I3 -0.00116 0.00045 -0.00108
I4 -0.00089 -0.00042 -0.00084
I5 0.00027 -0.00027 0.00077
I6 -0.00212 -0.00142 0.00082
I7 -0.00085 -0.00117 0.00060
I8 -0.00078 -0.00046 -0.00119
I9 0.00066 -0.00031 0.00038
I10 0.00088 0.00169 0.00110
I11 -0.00456 -0.00015 0.00409
I12 0.00029 0.00017 -0.00086
I13 -0.00161 -0.00374 0.00212
I14 -0.00011 0.00021 -0.00019
I15 -0.00451 0.00071 0.00237
I16 0.00039 -0.00061 -0.00057
I17 -0.00894 -0.00195 -0.00291
I18 -0.00024 0.00113 -0.00199
I19 -0.00149 -0.00109 0.00025
I20 0.00001 -0.00034 -0.00055
I21 0.00110 -0.00028 0.00206
I22 -0.00032 0.00046 0.00007
I23 -0.00202 0.00106 -0.00214
I24 0.06924 0.00304 0.01873

I24 moved by -0.00429 0.01437 -0.00001
Zn1 0.00127 0.00017 0.00007
Zn2 0.00057 0.00130 -0.00095
Zn3 -0.00122 0.00004 -0.00002
Zn4 -0.00414 0.00172 -0.00860
Zn5 -0.00070 0.00000 -0.00092
Zn6 -0.00069 0.00146 0.00100
Cu1 -0.00002 0.00042 -0.00003
Cu2 0.00050 -0.00054 0.00010
Cu3 -0.00006 0.00021 0.00055
Cu4 0.00029 0.00040 0.00041
Cu5 0.00141 0.00055 0.00076
Cu6 -0.00053 0.00018 -0.00044
Ag1 -0.00023 -0.00001 0.00046
Ag2 -0.00273 0.02807 -0.00765
Ag3 -0.00012 0.00029 -0.00027
Ag4 -0.00228 -0.00123 0.00090
Ag5 0.00098 -0.00054 -0.00123
Na1 -0.00015 -0.00001 -0.00054
I1 0.00019 -0.00070 0.00054
I2 -0.00156 0.00156 -0.00085
I3 -0.00125 0.00248 -0.00121
I4 -0.00069 -0.00035 -0.00082
I5 0.00042 -0.00047 0.00059
I6 0.00399 0.00387 -0.00194
I7 -0.00089 -0.00069 0.00076
I8 -0.00076 -0.00024 -0.00140
I9 0.00038 -0.00029 0.00059
I10 -0.00105 0.00700 0.00450
I11 -0.00227 -0.00114 0.00196
I12 0.00013 0.00017 -0.00093
I13 0.00376 0.00151 -0.00081
I14 0.00009 0.00022 -0.00034
I15 -0.00240 0.00011 0.00129
I16 0.00038 -0.00049 -0.00045
I17 -0.00067 -0.00113 -0.00021
I18 0.00002 0.00162 0.00164
I19 -0.00107 -0.00018 0.00012
I20 0.00024 -0.00040 -0.00046
I21 -0.00076 0.00431 0.00437
I22 -0.00047 0.00042 0.00011
I23 -0.00399 0.00412 -0.00499
I24 0.01609 -0.05381 0.01437

I24 moved by 0.00429 -0.01437 0.00001
Zn1 0.00075 0.00010 -0.00057
Zn2 -0.00132 0.00122 -0.00023
Zn3 0.00053 0.00044 0.00019
Zn4 0.00427 -0.00195 0.00676
Zn5 -0.00096 0.00207 0.00108
Zn6 -0.00015 0.00089 -0.00032
Cu1 -0.00006 0.00059 -0.00052
Cu2 0.00058 -0.00031 0.00002
Cu3 -0.00007 0.00011 0.00074
Cu4 0.00042 0.00035 0.00023
Cu5 -0.00015 0.00062 -0.00079
Cu6 -0.00032 -0.00010 0.00026
Ag1 0.00000 -0.00020 0.00057
Ag2 0.00262 -0.03056 0.00702
Ag3 -0.00055 0.00044 0.00028
Ag4 0.00276 0.00357 -0.00189
Ag5 0.00036 0.00152 -0.00081
Na1 -0.00014 0.00037 -0.00011
I1 0.00029 -0.00077 0.00069
I2 0.00137 0.00212 0.00135
I3 0.00039 -0.00467 0.00216
I4 -0.00040 -0.00097 -0.00089
I5 0.00027 -0.00031 0.00110
I6 -0.00335 -0.00311 0.00144
I7 -0.00077 -0.00110 0.00088
I8 0.00002 -0.00094 -0.00030
I9 0.00063 -0.00039 0.00030
I10 0.00282 -0.00589 -0.00350
I11 0.00017 -0.00153 -0.00049
I12 0.00022 0.00009 -0.00083
I13 0.00027 -0.00321 0.00168
I14 -0.00007 0.00009 0.00002
I15 -0.00008 -0.00088 -0.00174
I16 0.00079 -0.00037 -0.00052
I17 0.00236 0.00072 0.00112
I18 0.00013 0.00074 -0.00230
I19 -0.00131 -0.00075 0.00029
I20 0.00004 -0.00051 -0.00066
I21 0.00331 -0.00772 -0.00194
I22 -0.00018 0.00023 -0.00020
I23 0.00211 -0.00594 0.00578
I24 -0.01762 0.05592 -0.01535

I24 moved by -0.00399 -0.00541 0.01341
Zn1 0.00074 -0.00033 -0.00087
Zn2 -0.00068 0.00066 -0.00011
Zn3 0.00064 0.00026 0.00020
Zn4 0.01782 -0.00262 0.03186
Zn5 -0.00053 0.00244 -0.00019
Zn6 0.00001 0.00087 -0.00086
Cu1 0.00008 0.00044 -0.00082
Cu2 0.00068 -0.00076 -0.00038
Cu3 0.00030 0.00016 0.00008
Cu4 0.00050 0.00025 0.00014
Cu5 -0.00006 0.00056 -0.00075
Cu6 -0.00024 0.00009 0.00040
Ag1 -0.00053 0.00007 -0.00008
Ag2 0.00247 -0.01365 0.00133
Ag3 -0.00043 0.00018 0.00025
Ag4 -0.01910 -0.00202 0.00550
Ag5 0.00045 0.00104 -0.00060
Na1 -0.00023 0.00027 -0.00019
I1 0.00053 -0.00016 0.00290
I2 0.00011 0.00193 0.00082
I3 0.00074 -0.00427 0.00265
I4 -0.00044 -0.00106 -0.00039
I5 0.00021 -0.00039 0.00118
I6 -0.00385 -0.00311 0.00127
I7 -0.00075 -0.00076 0.00147
I8 -0.00025 -0.00089 -0.00010
I9 0.00033 -0.00044 0.00059
I10 0.00098 0.00038 0.00008
I11 -0.00432 -0.00011 0.00409
I12 0.00020 0.00011 -0.00070
I13 -0.00105 -0.00416 0.00199
I14 -0.00008 0.00017 0.00002
I15 -0.00360 0.00081 0.00176
I16 0.00058 -0.00034 -0.00066
I17 0.00107 -0.00020 0.00049
I18 0.00161 0.00299 0.00560
I19 -0.00141 -0.00089 0.00042
I20 0.00013 -0.00044 -0.00065
I21 0.00166 -0.00304 0.00094
I22 -0.00032 0.00039 -0.00005
I23 0.00250 -0.00553 0.00553
I24 0.00350 0.03110 -0.06417

I24 moved by 0.00399 0.00541 -0.01341
Zn1 0.00127 0.00062 0.00038
Zn2 -0.00007 0.00185 -0.00107
Zn3 -0.00133 0.00023 -0.00003
Zn4 -0.01893 0.00249 -0.03502
Zn5 -0.00114 -0.00034 0.00037
Zn6 -0.00085 0.00147 0.00153
Cu1 -0.00016 0.00056 0.00026
Cu2 0.00040 -0.00010 0.00049
Cu3 -0.00044 0.00016 0.00121
Cu4 0.00021 0.00050 0.00050
Cu5 0.00131 0.00062 0.00072
Cu6 -0.00060 -0.00001 -0.00057
Ag1 0.00031 -0.00028 0.00111
Ag2 -0.00254 0.01285 -0.00265
Ag3 -0.00024 0.00055 -0.00024
Ag4 0.02059 0.00443 -0.00658
Ag5 0.00089 -0.00007 -0.00143
Na1 -0.00006 0.00009 -0.00046
I1 -0.00003 -0.00130 -0.00158
I2 -0.00034 0.00174 -0.00038
I3 -0.00160 0.00207 -0.00171
I4 -0.00065 -0.00028 -0.00132
I5 0.00048 -0.00038 0.00051
I6 0.00447 0.00387 -0.00177
I7 -0.00091 -0.00102 0.00017
I8 -0.00050 -0.00030 -0.00159
I9 0.00069 -0.00025 0.00030
I10 0.00087 0.00044 0.00074
I11 0.00212 -0.00251 -0.00252
I12 0.00015 0.00016 -0.00107
I13 0.00512 0.00254 -0.00116
I14 0.00010 0.00014 -0.00034
I15 0.00116 -0.00161 -0.00225
I16 0.00058 -0.00051 -0.00031
I17 0.00065 -0.00019 0.00041
I18 -0.00147 -0.00070 -0.00638
I19 -0.00097 -0.00003 0.00000
I20 0.00014 -0.00047 -0.00047
I21 0.00083 -0.00018 0.00161
I22 -0.00034 0.00027 -0.00004
I23 -0.00442 0.00376 -0.00476
I24 -0.00480 -0.03088 0.06541
```

### The stretched cell

Its vectors, as rows in Å, are:

```
11.4474   0.0038  -0.0033
-3.2656  10.9866  -0.0066
-3.2863  -4.4524  11.0304
```

It returned this stress in GPa, positive in tension:

```
 0.2699  -0.0001   0.0013
-0.0001   0.2707   0.0002
 0.0013   0.0002   0.2696
```

So its pressure is -0.2694 GPa from the relaxed cell's -0.0006, at a volume +1.20% from it. The largest force left on an atom is 2.3 meV/Å. Its displaced cells returned these forces in eV/Å, with the shifts in Å:

```
at rest
Zn1 0.00103 0.00009 -0.00022
Zn2 -0.00037 0.00123 -0.00057
Zn3 -0.00032 0.00019 0.00009
Zn4 0.00004 -0.00008 -0.00096
Zn5 -0.00082 0.00101 0.00011
Zn6 -0.00039 0.00112 0.00036
Cu1 -0.00001 0.00045 -0.00027
Cu2 0.00056 -0.00047 0.00006
Cu3 -0.00006 0.00012 0.00065
Cu4 0.00039 0.00032 0.00031
Cu5 0.00065 0.00053 -0.00002
Cu6 -0.00038 0.00001 -0.00009
Ag1 -0.00008 -0.00014 0.00050
Ag2 -0.00006 -0.00013 -0.00064
Ag3 -0.00032 0.00032 0.00000
Ag4 0.00034 0.00118 -0.00053
Ag5 0.00071 0.00045 -0.00101
Na1 -0.00012 0.00016 -0.00032
I1 0.00014 -0.00065 0.00051
I2 -0.00009 0.00167 0.00033
I3 -0.00029 -0.00095 0.00037
I4 -0.00064 -0.00058 -0.00078
I5 0.00020 -0.00034 0.00070
I6 0.00033 0.00021 -0.00021
I7 -0.00074 -0.00077 0.00070
I8 -0.00042 -0.00045 -0.00076
I9 0.00041 -0.00030 0.00032
I10 0.00096 0.00026 0.00048
I11 -0.00093 -0.00121 0.00067
I12 0.00010 0.00024 -0.00082
I13 0.00189 -0.00079 0.00038
I14 -0.00004 0.00002 -0.00007
I15 -0.00110 -0.00031 -0.00028
I16 0.00049 -0.00038 -0.00037
I17 0.00076 -0.00012 0.00034
I18 0.00004 0.00103 -0.00023
I19 -0.00106 -0.00036 0.00014
I20 0.00003 -0.00034 -0.00045
I21 0.00118 -0.00154 0.00117
I22 -0.00036 0.00020 0.00004
I23 -0.00075 -0.00087 0.00037
I24 -0.00087 -0.00002 0.00005

Zn1 moved by 0.01500 0.00000 0.00000
Zn1 -0.07216 -0.00557 -0.00317
Zn2 -0.00008 0.00055 -0.00145
Zn3 -0.00027 0.00065 -0.00077
Zn4 0.00006 -0.00083 -0.00029
Zn5 0.00062 0.00136 -0.00014
Zn6 0.00118 0.00075 0.00088
Cu1 -0.00040 0.00577 -0.00168
Cu2 0.00386 0.00032 -0.00022
Cu3 -0.00025 0.00091 0.00040
Cu4 0.00221 -0.00271 -0.00376
Cu5 0.00018 -0.00298 0.00078
Cu6 0.00006 -0.00022 -0.00031
Ag1 -0.00060 -0.00051 0.00127
Ag2 -0.00009 0.00002 -0.00007
Ag3 0.00084 0.00025 -0.00048
Ag4 -0.00102 0.00193 -0.00195
Ag5 0.00095 0.00038 -0.00028
Na1 -0.00053 -0.00046 -0.00031
I1 0.04421 0.00967 -0.00710
I2 0.00578 -0.00746 -0.00910
I3 -0.00081 -0.00183 0.00050
I4 -0.00093 0.00010 -0.00084
I5 -0.00040 -0.00007 0.00070
I6 0.00017 0.00048 -0.00007
I7 0.00105 0.00606 -0.00150
I8 0.02016 -0.00229 0.02460
I9 -0.00036 -0.00067 0.00061
I10 0.00070 0.00018 0.00002
I11 -0.00196 -0.00065 0.00056
I12 -0.00111 -0.00130 -0.00076
I13 0.00184 -0.00092 0.00058
I14 0.00086 -0.00017 0.00065
I15 -0.00099 -0.00007 0.00040
I16 0.00039 -0.00013 -0.00015
I17 0.00080 -0.00008 0.00024
I18 -0.00014 0.00098 -0.00033
I19 -0.00130 -0.00031 0.00120
I20 0.00007 -0.00067 -0.00005
I21 0.00084 -0.00175 0.00069
I22 -0.00177 0.00087 0.00121
I23 -0.00081 0.00014 -0.00038
I24 -0.00086 0.00026 -0.00014

Zn1 moved by -0.01500 0.00000 0.00000
Zn1 0.07705 0.00737 0.00037
Zn2 -0.00066 0.00189 0.00031
Zn3 -0.00036 -0.00028 0.00095
Zn4 0.00002 0.00067 -0.00164
Zn5 -0.00226 0.00067 0.00036
Zn6 -0.00195 0.00149 -0.00017
Cu1 0.00039 -0.00492 0.00114
Cu2 -0.00272 -0.00126 0.00034
Cu3 0.00012 -0.00067 0.00090
Cu4 -0.00145 0.00338 0.00441
Cu5 0.00111 0.00403 -0.00082
Cu6 -0.00083 0.00024 0.00013
Ag1 0.00044 0.00023 -0.00027
Ag2 -0.00003 -0.00028 -0.00122
Ag3 -0.00149 0.00039 0.00048
Ag4 0.00171 0.00043 0.00089
Ag5 0.00046 0.00051 -0.00175
Na1 0.00029 0.00078 -0.00033
I1 -0.04720 -0.01203 0.00904
I2 -0.00612 0.01085 0.00980
I3 0.00023 -0.00006 0.00025
I4 -0.00035 -0.00127 -0.00073
I5 0.00079 -0.00062 0.00071
I6 0.00050 -0.00005 -0.00035
I7 -0.00265 -0.00803 0.00300
I8 -0.02031 0.00123 -0.02488
I9 0.00117 0.00007 0.00002
I10 0.00122 0.00034 0.00094
I11 0.00008 -0.00178 0.00078
I12 0.00131 0.00178 -0.00088
I13 0.00195 -0.00067 0.00017
I14 -0.00094 0.00022 -0.00081
I15 -0.00120 -0.00055 -0.00097
I16 0.00058 -0.00064 -0.00059
I17 0.00072 -0.00016 0.00044
I18 0.00022 0.00108 -0.00012
I19 -0.00083 -0.00041 -0.00094
I20 -0.00001 -0.00001 -0.00085
I21 0.00151 -0.00133 0.00165
I22 0.00106 -0.00047 -0.00112
I23 -0.00069 -0.00189 0.00112
I24 -0.00089 -0.00029 0.00025

Zn1 moved by -0.00427 0.01438 -0.00001
Zn1 0.01550 -0.07924 0.00027
Zn2 -0.00057 0.00128 -0.00092
Zn3 -0.00036 0.00000 -0.00039
Zn4 -0.00077 0.00037 0.00021
Zn5 -0.00113 0.00221 -0.00053
Zn6 -0.00056 0.00241 0.00040
Cu1 0.00078 -0.00031 0.00001
Cu2 -0.00090 -0.00111 0.00070
Cu3 0.00042 0.00014 0.00102
Cu4 -0.00020 -0.00028 0.00021
Cu5 0.00012 0.00172 -0.00040
Cu6 -0.00065 0.00023 -0.00044
Ag1 -0.00176 0.00356 0.00427
Ag2 0.00057 0.00001 -0.00094
Ag3 -0.00349 -0.00117 0.00088
Ag4 0.00287 0.00025 0.00231
Ag5 0.00072 0.00074 -0.00148
Na1 -0.00254 0.00101 -0.00369
I1 -0.00119 0.00219 0.00097
I2 -0.00960 0.02456 0.02368
I3 -0.00014 -0.00131 0.00048
I4 0.00023 -0.00067 -0.00103
I5 0.00027 -0.00167 0.00021
I6 -0.00011 -0.00034 -0.00009
I7 0.00697 0.04897 -0.01464
I8 -0.00773 0.00199 -0.01127
I9 0.00079 -0.00045 0.00034
I10 0.00170 0.00003 0.00080
I11 -0.00036 -0.00176 0.00087
I12 0.00064 0.00076 -0.00095
I13 0.00174 -0.00024 0.00072
I14 -0.00028 0.00008 0.00015
I15 -0.00135 -0.00085 -0.00144
I16 0.00083 -0.00100 0.00019
I17 0.00152 -0.00030 -0.00016
I18 0.00031 0.00018 -0.00147
I19 -0.00099 -0.00023 0.00016
I20 0.00025 0.00013 -0.00055
I21 0.00103 -0.00142 0.00173
I22 -0.00011 0.00050 0.00030
I23 -0.00091 -0.00072 0.00020
I24 -0.00157 -0.00025 -0.00069

Zn1 moved by 0.00427 -0.01438 0.00001
Zn1 -0.01465 0.07642 0.00179
Zn2 -0.00017 0.00117 -0.00021
Zn3 -0.00027 0.00038 0.00057
Zn4 0.00084 -0.00053 -0.00213
Zn5 -0.00051 -0.00019 0.00074
Zn6 -0.00021 -0.00017 0.00030
Cu1 -0.00079 0.00121 -0.00055
Cu2 0.00201 0.00017 -0.00059
Cu3 -0.00054 0.00010 0.00029
Cu4 0.00098 0.00092 0.00042
Cu5 0.00117 -0.00065 0.00036
Cu6 -0.00011 -0.00022 0.00025
Ag1 0.00159 -0.00383 -0.00326
Ag2 -0.00070 -0.00027 -0.00035
Ag3 0.00285 0.00182 -0.00088
Ag4 -0.00219 0.00210 -0.00338
Ag5 0.00069 0.00016 -0.00056
Na1 0.00229 -0.00068 0.00305
I1 0.00184 -0.00340 -0.00003
I2 0.00977 -0.02179 -0.02431
I3 -0.00044 -0.00059 0.00027
I4 -0.00151 -0.00048 -0.00054
I5 0.00012 0.00099 0.00120
I6 0.00078 0.00077 -0.00032
I7 -0.00793 -0.04718 0.01489
I8 0.00683 -0.00273 0.00975
I9 0.00002 -0.00015 0.00029
I10 0.00022 0.00049 0.00016
I11 -0.00151 -0.00067 0.00046
I12 -0.00043 -0.00028 -0.00069
I13 0.00205 -0.00135 0.00003
I14 0.00021 -0.00005 -0.00029
I15 -0.00084 0.00023 0.00087
I16 0.00014 0.00022 -0.00094
I17 0.00000 0.00006 0.00084
I18 -0.00022 0.00188 0.00100
I19 -0.00113 -0.00048 0.00012
I20 -0.00019 -0.00081 -0.00035
I21 0.00132 -0.00166 0.00060
I22 -0.00061 -0.00010 -0.00022
I23 -0.00060 -0.00103 0.00054
I24 -0.00017 0.00022 0.00080

Zn1 moved by -0.00399 -0.00541 0.01341
Zn1 0.02154 0.03032 -0.06664
Zn2 0.00025 0.00261 0.00120
Zn3 -0.00099 -0.00040 0.00223
Zn4 -0.00026 -0.00124 -0.00049
Zn5 -0.00089 0.00056 0.00021
Zn6 -0.00116 0.00039 -0.00026
Cu1 -0.00032 -0.00235 0.00038
Cu2 0.00352 0.00093 -0.00176
Cu3 0.00009 -0.00033 0.00096
Cu4 -0.00027 0.00210 0.00224
Cu5 0.00091 -0.00238 0.00039
Cu6 -0.00091 0.00050 0.00056
Ag1 0.00164 -0.00212 -0.00290
Ag2 -0.00046 0.00014 -0.00058
Ag3 -0.00342 -0.00037 0.00064
Ag4 0.00191 0.00081 0.00205
Ag5 0.00015 0.00030 -0.00067
Na1 0.00154 -0.00047 0.00160
I1 -0.02475 -0.00736 0.00609
I2 -0.00748 0.01941 0.02148
I3 -0.00004 -0.00055 0.00033
I4 -0.00096 -0.00109 -0.00041
I5 0.00010 0.00139 0.00128
I6 0.00060 0.00041 -0.00021
I7 -0.00643 -0.03461 0.01348
I8 0.01573 -0.00357 0.02402
I9 -0.00025 -0.00041 0.00006
I10 0.00051 0.00049 0.00063
I11 -0.00025 -0.00099 0.00185
I12 0.00045 0.00071 -0.00076
I13 0.00241 -0.00042 -0.00073
I14 0.00018 0.00031 -0.00106
I15 -0.00134 -0.00059 -0.00079
I16 0.00038 -0.00108 -0.00157
I17 0.00121 -0.00001 0.00005
I18 0.00026 0.00172 0.00032
I19 -0.00114 -0.00034 -0.00097
I20 0.00019 0.00029 -0.00135
I21 0.00142 -0.00177 0.00076
I22 -0.00159 -0.00084 -0.00116
I23 -0.00069 -0.00014 -0.00011
I24 -0.00137 0.00004 -0.00040

Zn1 moved by 0.00399 0.00541 -0.01341
Zn1 -0.01961 -0.03060 0.06636
Zn2 -0.00098 -0.00016 -0.00234
Zn3 0.00036 0.00077 -0.00205
Zn4 0.00033 0.00108 -0.00143
Zn5 -0.00075 0.00146 0.00001
Zn6 0.00039 0.00185 0.00097
Cu1 0.00030 0.00324 -0.00092
Cu2 -0.00238 -0.00186 0.00186
Cu3 -0.00021 0.00057 0.00034
Cu4 0.00104 -0.00146 -0.00162
Cu5 0.00038 0.00344 -0.00043
Cu6 0.00015 -0.00049 -0.00074
Ag1 -0.00181 0.00184 0.00392
Ag2 0.00034 -0.00040 -0.00071
Ag3 0.00277 0.00101 -0.00065
Ag4 -0.00122 0.00154 -0.00312
Ag5 0.00127 0.00060 -0.00136
Na1 -0.00179 0.00080 -0.00224
I1 0.02407 0.00587 -0.00509
I2 0.00754 -0.01689 -0.02147
I3 -0.00054 -0.00135 0.00042
I4 -0.00032 -0.00007 -0.00116
I5 0.00029 -0.00208 0.00012
I6 0.00007 0.00002 -0.00021
I7 0.00498 0.03457 -0.01220
I8 -0.01576 0.00265 -0.02495
I9 0.00107 -0.00019 0.00057
I10 0.00141 0.00004 0.00033
I11 -0.00162 -0.00144 -0.00051
I12 -0.00025 -0.00023 -0.00088
I13 0.00138 -0.00117 0.00148
I14 -0.00025 -0.00027 0.00091
I15 -0.00086 -0.00004 0.00021
I16 0.00059 0.00032 0.00083
I17 0.00031 -0.00023 0.00063
I18 -0.00017 0.00034 -0.00078
I19 -0.00098 -0.00037 0.00124
I20 -0.00013 -0.00097 0.00046
I21 0.00093 -0.00131 0.00158
I22 0.00086 0.00124 0.00125
I23 -0.00082 -0.00161 0.00086
I24 -0.00038 -0.00008 0.00051

Zn2 moved by 0.01500 0.00000 0.00000
Zn1 0.00132 -0.00003 0.00050
Zn2 -0.07307 -0.00276 -0.00502
Zn3 0.00092 -0.00037 0.00073
Zn4 0.00171 0.00021 -0.00131
Zn5 -0.00074 0.00118 -0.00103
Zn6 -0.00030 0.00049 -0.00010
Cu1 0.00028 0.00028 -0.00036
Cu2 -0.00101 0.00024 -0.00127
Cu3 -0.00068 -0.00059 0.00037
Cu4 0.00170 0.00014 -0.00009
Cu5 0.00061 0.00075 0.00045
Cu6 0.00298 0.00051 -0.00019
Ag1 0.00044 -0.00020 0.00107
Ag2 0.00187 -0.00280 -0.00506
Ag3 -0.00053 0.00113 -0.00027
Ag4 -0.00005 0.00072 -0.00029
Ag5 0.00074 0.00572 -0.00238
Na1 -0.00068 -0.00249 0.00033
I1 0.00031 -0.00071 0.00026
I2 -0.00013 0.00158 0.00000
I3 -0.00037 -0.00108 0.00142
I4 -0.00054 -0.00089 -0.00045
I5 0.00004 -0.00048 0.00026
I6 -0.00107 0.00045 0.00063
I7 -0.00086 -0.00056 0.00033
I8 -0.00061 -0.00026 -0.00065
I9 0.00049 -0.00046 0.00056
I10 0.00148 0.00013 0.00153
I11 -0.00060 -0.00084 0.00183
I12 0.00036 0.00009 -0.00056
I13 0.00140 -0.00060 0.00040
I14 0.00000 0.00034 -0.00001
I15 0.00034 0.00276 -0.00063
I16 0.01941 -0.00014 0.02506
I17 -0.00030 -0.00049 0.00066
I18 -0.00011 0.00084 -0.00032
I19 -0.00195 0.00025 0.00009
I20 -0.00130 -0.00155 -0.00039
I21 0.04495 0.00961 -0.00692
I22 0.00596 -0.00898 -0.00932
I23 -0.00115 -0.00199 0.00020
I24 -0.00126 0.00088 -0.00007

Zn2 moved by -0.01500 0.00000 0.00000
Zn1 0.00073 0.00022 -0.00095
Zn2 0.07512 0.00684 0.00152
Zn3 -0.00155 0.00074 -0.00055
Zn4 -0.00163 -0.00038 -0.00061
Zn5 -0.00090 0.00084 0.00125
Zn6 -0.00047 0.00175 0.00081
Cu1 -0.00030 0.00061 -0.00019
Cu2 0.00213 -0.00117 0.00138
Cu3 0.00057 0.00083 0.00093
Cu4 -0.00092 0.00051 0.00072
Cu5 0.00068 0.00031 -0.00050
Cu6 -0.00373 -0.00049 0.00001
Ag1 -0.00061 -0.00008 -0.00007
Ag2 -0.00201 0.00255 0.00378
Ag3 -0.00012 -0.00048 0.00027
Ag4 0.00074 0.00163 -0.00078
Ag5 0.00067 -0.00485 0.00035
Na1 0.00043 0.00281 -0.00097
I1 -0.00004 -0.00060 0.00076
I2 -0.00004 0.00176 0.00066
I3 -0.00021 -0.00082 -0.00068
I4 -0.00073 -0.00027 -0.00112
I5 0.00035 -0.00021 0.00114
I6 0.00175 -0.00003 -0.00104
I7 -0.00063 -0.00098 0.00106
I8 -0.00023 -0.00064 -0.00087
I9 0.00033 -0.00014 0.00007
I10 0.00044 0.00041 -0.00057
I11 -0.00127 -0.00158 -0.00050
I12 -0.00016 0.00039 -0.00109
I13 0.00238 -0.00098 0.00035
I14 -0.00007 -0.00030 -0.00014
I15 -0.00257 -0.00381 0.00018
I16 -0.01790 -0.00066 -0.02461
I17 0.00182 0.00025 0.00002
I18 0.00020 0.00122 -0.00013
I19 -0.00018 -0.00095 0.00018
I20 0.00136 0.00087 -0.00050
I21 -0.04576 -0.01381 0.01031
I22 -0.00683 0.00937 0.00939
I23 -0.00035 0.00025 0.00054
I24 -0.00049 -0.00092 0.00017

Zn2 moved by -0.00427 0.01438 -0.00001
Zn1 0.00030 -0.00001 0.00081
Zn2 0.01571 -0.07783 -0.00163
Zn3 -0.00022 0.00153 0.00003
Zn4 -0.00073 0.00108 -0.00101
Zn5 -0.00040 0.00098 -0.00028
Zn6 -0.00118 0.00164 -0.00089
Cu1 0.00014 0.00084 -0.00066
Cu2 0.00325 -0.00142 0.00291
Cu3 -0.00340 0.00071 -0.00346
Cu4 -0.00307 -0.00107 0.00105
Cu5 0.00120 0.00068 -0.00025
Cu6 -0.00167 -0.00031 0.00025
Ag1 -0.00040 0.00012 -0.00005
Ag2 -0.00044 -0.00079 -0.00098
Ag3 0.00016 0.00021 0.00049
Ag4 -0.00095 0.00451 0.00314
Ag5 0.00125 -0.00015 -0.00086
Na1 -0.00071 0.00137 -0.00111
I1 0.00109 -0.00081 -0.00003
I2 0.00015 0.00105 -0.00076
I3 -0.00030 -0.00084 0.00042
I4 -0.00021 -0.00007 -0.00108
I5 0.00017 -0.00032 0.00100
I6 0.00052 0.00035 0.00018
I7 -0.00072 -0.00056 0.00077
I8 -0.00087 -0.00059 -0.00150
I9 0.00015 0.00042 0.00076
I10 0.00070 0.00024 0.00078
I11 -0.00127 -0.00227 -0.00077
I12 0.00097 -0.00046 0.00069
I13 0.00197 -0.00274 0.00012
I14 -0.00047 -0.00041 0.00004
I15 0.00275 0.05014 -0.01539
I16 -0.00499 0.00088 -0.00877
I17 0.00138 -0.00012 0.00017
I18 0.00114 0.00063 0.00001
I19 -0.00065 -0.00085 0.00026
I20 0.00046 -0.00011 -0.00054
I21 0.00083 0.00099 0.00147
I22 -0.01086 0.02453 0.02447
I23 -0.00063 -0.00113 0.00049
I24 -0.00014 -0.00003 -0.00031

Zn2 moved by 0.00427 -0.01438 0.00001
Zn1 0.00175 0.00020 -0.00126
Zn2 -0.01736 0.07738 0.00331
Zn3 -0.00041 -0.00116 0.00014
Zn4 0.00080 -0.00124 -0.00091
Zn5 -0.00124 0.00104 0.00049
Zn6 0.00041 0.00060 0.00160
Cu1 -0.00015 0.00006 0.00012
Cu2 -0.00215 0.00049 -0.00281
Cu3 0.00326 -0.00046 0.00474
Cu4 0.00386 0.00172 -0.00043
Cu5 0.00009 0.00039 0.00020
Cu6 0.00089 0.00032 -0.00044
Ag1 0.00023 -0.00040 0.00105
Ag2 0.00032 0.00052 -0.00031
Ag3 -0.00080 0.00044 -0.00049
Ag4 0.00164 -0.00214 -0.00420
Ag5 0.00016 0.00104 -0.00116
Na1 0.00047 -0.00106 0.00048
I1 -0.00082 -0.00049 0.00105
I2 -0.00032 0.00229 0.00140
I3 -0.00028 -0.00106 0.00033
I4 -0.00108 -0.00109 -0.00049
I5 0.00022 -0.00037 0.00040
I6 0.00014 0.00007 -0.00059
I7 -0.00077 -0.00098 0.00063
I8 0.00003 -0.00031 -0.00002
I9 0.00067 -0.00101 -0.00012
I10 0.00122 0.00028 0.00017
I11 -0.00060 -0.00015 0.00211
I12 -0.00077 0.00095 -0.00233
I13 0.00181 0.00116 0.00063
I14 0.00040 0.00045 -0.00018
I15 -0.00468 -0.04732 0.01367
I16 0.00578 -0.00153 0.00786
I17 0.00014 -0.00012 0.00051
I18 -0.00105 0.00143 -0.00046
I19 -0.00147 0.00014 0.00002
I20 -0.00040 -0.00056 -0.00035
I21 0.00193 -0.00395 0.00077
I22 0.01058 -0.02493 -0.02580
I23 -0.00087 -0.00061 0.00025
I24 -0.00161 -0.00001 0.00041

Zn2 moved by -0.00399 -0.00541 0.01341
Zn1 0.00040 -0.00039 0.00042
Zn2 0.01819 0.02876 -0.06812
Zn3 -0.00142 -0.00074 -0.00041
Zn4 0.00052 -0.00053 -0.00127
Zn5 -0.00168 0.00021 0.00221
Zn6 0.00033 0.00257 0.00239
Cu1 -0.00048 0.00087 0.00020
Cu2 0.00214 -0.00042 0.00223
Cu3 0.00206 -0.00014 0.00289
Cu4 -0.00242 -0.00010 0.00069
Cu5 0.00019 0.00079 0.00006
Cu6 0.00332 0.00095 -0.00183
Ag1 -0.00070 -0.00047 0.00084
Ag2 -0.00074 0.00164 0.00174
Ag3 -0.00012 0.00010 0.00044
Ag4 0.00168 -0.00029 -0.00362
Ag5 0.00037 -0.00263 -0.00011
Na1 0.00046 -0.00240 0.00040
I1 0.00071 -0.00052 0.00032
I2 0.00009 0.00209 0.00043
I3 -0.00039 -0.00065 -0.00079
I4 -0.00043 -0.00004 -0.00142
I5 0.00043 -0.00050 0.00045
I6 -0.00105 -0.00068 -0.00187
I7 -0.00063 -0.00056 0.00026
I8 -0.00050 -0.00050 -0.00121
I9 0.00073 0.00003 -0.00066
I10 0.00135 0.00053 -0.00086
I11 -0.00134 -0.00146 0.00001
I12 -0.00043 0.00008 -0.00181
I13 0.00193 0.00131 0.00095
I14 0.00017 0.00006 -0.00010
I15 -0.00382 -0.03148 0.01114
I16 0.01747 -0.00184 0.02831
I17 -0.00026 -0.00044 0.00032
I18 -0.00066 0.00137 -0.00008
I19 -0.00065 0.00002 0.00100
I20 0.00064 0.00017 -0.00040
I21 -0.02627 -0.00927 0.00741
I22 -0.00741 0.01569 0.01836
I23 -0.00064 -0.00045 0.00053
I24 -0.00116 -0.00074 0.00053

Zn2 moved by 0.00399 0.00541 -0.01341
Zn1 0.00165 0.00058 -0.00087
Zn2 -0.01880 -0.02674 0.06671
Zn3 0.00079 0.00111 0.00058
Zn4 -0.00044 0.00037 -0.00066
Zn5 0.00004 0.00181 -0.00199
Zn6 -0.00110 -0.00032 -0.00167
Cu1 0.00047 0.00003 -0.00074
Cu2 -0.00102 -0.00052 -0.00213
Cu3 -0.00218 0.00039 -0.00160
Cu4 0.00320 0.00074 -0.00006
Cu5 0.00110 0.00027 -0.00011
Cu6 -0.00407 -0.00093 0.00163
Ag1 0.00054 0.00019 0.00016
Ag2 0.00061 -0.00190 -0.00303
Ag3 -0.00052 0.00055 -0.00043
Ag4 -0.00099 0.00265 0.00257
Ag5 0.00104 0.00352 -0.00192
Na1 -0.00070 0.00271 -0.00103
I1 -0.00044 -0.00079 0.00070
I2 -0.00026 0.00124 0.00022
I3 -0.00019 -0.00125 0.00153
I4 -0.00084 -0.00112 -0.00015
I5 -0.00004 -0.00019 0.00096
I6 0.00171 0.00110 0.00146
I7 -0.00086 -0.00098 0.00113
I8 -0.00034 -0.00040 -0.00032
I9 0.00008 -0.00063 0.00129
I10 0.00058 0.00001 0.00182
I11 -0.00053 -0.00097 0.00132
I12 0.00063 0.00041 0.00016
I13 0.00185 -0.00290 -0.00020
I14 -0.00024 -0.00002 -0.00005
I15 0.00155 0.03218 -0.01178
I16 -0.01561 0.00115 -0.02830
I17 0.00177 0.00019 0.00036
I18 0.00074 0.00069 -0.00038
I19 -0.00148 -0.00073 -0.00073
I20 -0.00059 -0.00085 -0.00050
I21 0.02749 0.00594 -0.00504
I22 0.00687 -0.01598 -0.01869
I23 -0.00087 -0.00129 0.00021
I24 -0.00059 0.00070 -0.00042

Zn3 moved by 0.01500 0.00000 0.00000
Zn1 0.00107 0.00006 -0.00098
Zn2 0.00087 0.00169 -0.00124
Zn3 -0.07837 -0.00244 -0.00466
Zn4 0.00139 -0.00014 -0.00038
Zn5 -0.00082 0.00041 -0.00013
Zn6 0.00018 0.00063 0.00097
Cu1 -0.00174 0.00118 -0.00171
Cu2 0.00114 -0.00044 0.00065
Cu3 -0.00002 0.00038 0.00112
Cu4 -0.00005 -0.00038 0.00025
Cu5 0.00216 0.00025 -0.00021
Cu6 -0.00052 -0.00042 0.00042
Ag1 0.00015 -0.00019 0.00060
Ag2 -0.00028 0.00065 -0.00097
Ag3 -0.00046 -0.00294 0.00071
Ag4 0.00025 0.00684 -0.00248
Ag5 0.00363 0.00087 -0.00124
Na1 0.00111 -0.00187 -0.00390
I1 0.00033 -0.00087 0.00074
I2 0.00064 0.00176 0.00096
I3 0.00007 -0.00054 0.00160
I4 -0.00032 -0.00065 -0.00056
I5 0.00024 -0.00042 0.00048
I6 0.00014 0.00013 -0.00041
I7 -0.00056 -0.00091 0.00124
I8 -0.00057 -0.00068 -0.00052
I9 0.00031 -0.00037 -0.00012
I10 0.00027 0.00047 0.00097
I11 -0.00119 -0.00062 0.00016
I12 -0.00031 0.00053 -0.00077
I13 0.05293 0.01159 -0.00395
I14 0.00764 -0.00980 -0.01109
I15 -0.00143 -0.00169 -0.00049
I16 0.00038 0.00036 -0.00041
I17 0.00017 0.00004 0.00035
I18 0.00005 0.00121 -0.00034
I19 0.00040 0.00145 -0.00032
I20 0.01540 -0.00142 0.02388
I21 0.00033 -0.00194 0.00157
I22 -0.00059 -0.00010 -0.00016
I23 -0.00181 -0.00035 0.00018
I24 -0.00221 -0.00133 0.00023

Zn3 moved by -0.01500 0.00000 0.00000
Zn1 0.00098 0.00013 0.00054
Zn2 -0.00160 0.00076 0.00011
Zn3 0.08127 0.00469 0.00317
Zn4 -0.00132 -0.00003 -0.00154
Zn5 -0.00082 0.00161 0.00035
Zn6 -0.00096 0.00162 -0.00026
Cu1 0.00173 -0.00027 0.00117
Cu2 -0.00002 -0.00049 -0.00054
Cu3 -0.00011 -0.00015 0.00018
Cu4 0.00083 0.00103 0.00038
Cu5 -0.00087 0.00081 0.00017
Cu6 -0.00024 0.00043 -0.00062
Ag1 -0.00032 -0.00009 0.00041
Ag2 0.00016 -0.00091 -0.00032
Ag3 -0.00019 0.00359 -0.00071
Ag4 0.00043 -0.00452 0.00142
Ag5 -0.00221 0.00002 -0.00078
Na1 -0.00137 0.00218 0.00326
I1 -0.00006 -0.00043 0.00028
I2 -0.00081 0.00158 -0.00031
I3 -0.00065 -0.00135 -0.00085
I4 -0.00096 -0.00051 -0.00101
I5 0.00016 -0.00027 0.00092
I6 0.00053 0.00030 0.00000
I7 -0.00093 -0.00063 0.00014
I8 -0.00026 -0.00022 -0.00101
I9 0.00051 -0.00022 0.00076
I10 0.00166 0.00006 -0.00001
I11 -0.00068 -0.00181 0.00118
I12 0.00052 -0.00005 -0.00086
I13 -0.05286 -0.01446 0.00543
I14 -0.00783 0.00975 0.01084
I15 -0.00077 0.00108 -0.00008
I16 0.00059 -0.00112 -0.00033
I17 0.00135 -0.00028 0.00033
I18 0.00003 0.00085 -0.00012
I19 -0.00253 -0.00255 0.00070
I20 -0.01506 0.00063 -0.02383
I21 0.00202 -0.00114 0.00077
I22 -0.00013 0.00049 0.00025
I23 0.00030 -0.00139 0.00056
I24 0.00046 0.00129 -0.00012

Zn3 moved by -0.00427 0.01438 -0.00001
Zn1 0.00146 0.00005 -0.00053
Zn2 -0.00125 0.00228 -0.00105
Zn3 0.01854 -0.07206 -0.00208
Zn4 0.00020 0.00132 -0.00112
Zn5 -0.00159 0.00142 -0.00122
Zn6 -0.00135 0.00123 0.00160
Cu1 0.00258 -0.00048 0.00254
Cu2 0.00023 -0.00018 -0.00042
Cu3 0.00050 0.00021 0.00036
Cu4 -0.00268 0.00094 -0.00403
Cu5 -0.00284 -0.00081 0.00061
Cu6 -0.00171 0.00337 0.00364
Ag1 0.00006 0.00033 0.00002
Ag2 0.00043 -0.00021 -0.00021
Ag3 -0.00088 0.00150 -0.00027
Ag4 0.00100 0.00083 -0.00039
Ag5 -0.00071 -0.00012 -0.00071
Na1 -0.00076 -0.00046 -0.00010
I1 -0.00021 0.00018 0.00094
I2 -0.00036 0.00156 0.00068
I3 -0.00064 -0.00191 -0.00091
I4 0.00024 -0.00136 0.00083
I5 0.00140 -0.00051 0.00001
I6 0.00072 -0.00070 -0.00133
I7 -0.00079 -0.00065 0.00082
I8 0.00012 -0.00014 -0.00098
I9 0.00050 -0.00022 0.00062
I10 0.00133 0.00039 0.00086
I11 -0.00097 -0.00108 0.00056
I12 -0.00025 0.00018 -0.00158
I13 0.00086 0.00120 0.00054
I14 -0.01150 0.02262 0.02365
I15 -0.00101 -0.00056 -0.00010
I16 0.00148 -0.00076 -0.00069
I17 0.00085 -0.00198 -0.00033
I18 -0.00042 0.00059 -0.00005
I19 0.00207 0.04499 -0.01079
I20 -0.00595 0.00206 -0.01138
I21 0.00169 -0.00151 0.00104
I22 0.00047 -0.00020 0.00048
I23 -0.00035 -0.00151 0.00051
I24 -0.00051 0.00014 -0.00006

Zn3 moved by 0.00427 -0.01438 0.00001
Zn1 0.00059 0.00014 0.00008
Zn2 0.00051 0.00017 -0.00009
Zn3 -0.02016 0.06952 0.00457
Zn4 -0.00012 -0.00149 -0.00080
Zn5 -0.00004 0.00059 0.00144
Zn6 0.00057 0.00101 -0.00088
Cu1 -0.00261 0.00137 -0.00310
Cu2 0.00089 -0.00076 0.00053
Cu3 -0.00063 0.00003 0.00094
Cu4 0.00344 -0.00028 0.00463
Cu5 0.00416 0.00187 -0.00065
Cu6 0.00094 -0.00334 -0.00381
Ag1 -0.00023 -0.00061 0.00098
Ag2 -0.00055 -0.00005 -0.00108
Ag3 0.00024 -0.00085 0.00027
Ag4 -0.00032 0.00153 -0.00068
Ag5 0.00212 0.00101 -0.00131
Na1 0.00051 0.00077 -0.00053
I1 0.00049 -0.00149 0.00009
I2 0.00019 0.00177 -0.00002
I3 0.00006 0.00002 0.00166
I4 -0.00152 0.00021 -0.00240
I5 -0.00101 -0.00018 0.00139
I6 -0.00006 0.00112 0.00090
I7 -0.00070 -0.00089 0.00058
I8 -0.00097 -0.00076 -0.00054
I9 0.00032 -0.00038 0.00002
I10 0.00060 0.00014 0.00010
I11 -0.00089 -0.00135 0.00078
I12 0.00046 0.00030 -0.00006
I13 0.00338 -0.00267 0.00015
I14 0.01190 -0.02326 -0.02511
I15 -0.00119 -0.00006 -0.00047
I16 -0.00050 0.00000 -0.00005
I17 0.00066 0.00175 0.00101
I18 0.00050 0.00147 -0.00041
I19 -0.00401 -0.04240 0.01021
I20 0.00590 -0.00259 0.01041
I21 0.00067 -0.00157 0.00129
I22 -0.00118 0.00060 -0.00040
I23 -0.00116 -0.00023 0.00023
I24 -0.00123 -0.00018 0.00016

Zn3 moved by -0.00399 -0.00541 0.01341
Zn1 0.00008 -0.00055 0.00181
Zn2 0.00007 0.00077 -0.00041
Zn3 0.01843 0.02393 -0.06626
Zn4 -0.00066 -0.00082 -0.00136
Zn5 -0.00008 0.00241 0.00178
Zn6 -0.00101 0.00013 0.00080
Cu1 0.00167 0.00041 0.00205
Cu2 -0.00010 -0.00072 0.00046
Cu3 -0.00048 0.00037 0.00075
Cu4 0.00217 0.00015 0.00238
Cu5 -0.00217 0.00007 0.00038
Cu6 0.00095 -0.00178 -0.00329
Ag1 -0.00060 0.00024 0.00095
Ag2 0.00011 -0.00042 -0.00022
Ag3 0.00010 -0.00334 0.00064
Ag4 -0.00012 -0.00159 0.00036
Ag5 0.00426 0.00147 -0.00235
Na1 -0.00113 0.00155 0.00150
I1 0.00053 -0.00030 -0.00046
I2 0.00038 0.00198 -0.00092
I3 -0.00068 -0.00121 -0.00033
I4 -0.00114 -0.00087 -0.00169
I5 0.00082 -0.00016 0.00050
I6 0.00038 0.00079 -0.00007
I7 -0.00074 -0.00048 -0.00035
I8 -0.00008 0.00002 -0.00141
I9 0.00055 -0.00048 0.00010
I10 -0.00014 -0.00040 -0.00113
I11 -0.00091 -0.00056 0.00011
I12 0.00006 0.00029 -0.00121
I13 -0.02417 -0.00802 0.00355
I14 -0.00858 0.01494 0.01873
I15 -0.00096 0.00024 -0.00023
I16 0.00002 -0.00069 -0.00004
I17 0.00046 0.00228 0.00121
I18 0.00018 0.00106 -0.00020
I19 -0.00363 -0.02585 0.00937
I20 0.01722 -0.00331 0.03192
I21 0.00040 -0.00192 0.00113
I22 -0.00085 0.00052 -0.00003
I23 -0.00015 -0.00051 0.00139
I24 -0.00046 0.00034 0.00012

Zn3 moved by 0.00399 0.00541 -0.01341
Zn1 0.00198 0.00074 -0.00226
Zn2 -0.00081 0.00168 -0.00073
Zn3 -0.01955 -0.02359 0.06595
Zn4 0.00074 0.00066 -0.00056
Zn5 -0.00156 -0.00039 -0.00157
Zn6 0.00023 0.00211 -0.00009
Cu1 -0.00168 0.00048 -0.00260
Cu2 0.00122 -0.00021 -0.00035
Cu3 0.00036 -0.00013 0.00055
Cu4 -0.00140 0.00050 -0.00175
Cu5 0.00346 0.00099 -0.00043
Cu6 -0.00173 0.00180 0.00313
Ag1 0.00043 -0.00052 0.00006
Ag2 -0.00023 0.00016 -0.00106
Ag3 -0.00074 0.00399 -0.00063
Ag4 0.00080 0.00395 -0.00142
Ag5 -0.00283 -0.00057 0.00031
Na1 0.00087 -0.00124 -0.00213
I1 -0.00026 -0.00101 0.00148
I2 -0.00055 0.00136 0.00157
I3 0.00010 -0.00069 0.00107
I4 -0.00014 -0.00029 0.00012
I5 -0.00043 -0.00053 0.00089
I6 0.00029 -0.00037 -0.00035
I7 -0.00075 -0.00106 0.00174
I8 -0.00076 -0.00092 -0.00011
I9 0.00027 -0.00011 0.00053
I10 0.00206 0.00093 0.00208
I11 -0.00096 -0.00187 0.00123
I12 0.00015 0.00019 -0.00043
I13 0.02718 0.00629 -0.00295
I14 0.00879 -0.01565 -0.01939
I15 -0.00123 -0.00086 -0.00034
I16 0.00095 -0.00007 -0.00070
I17 0.00106 -0.00252 -0.00053
I18 -0.00010 0.00100 -0.00026
I19 0.00143 0.02611 -0.00909
I20 -0.01608 0.00256 -0.03166
I21 0.00195 -0.00116 0.00120
I22 0.00013 -0.00013 0.00011
I23 -0.00136 -0.00123 -0.00065
I24 -0.00129 -0.00039 -0.00001

Zn4 moved by 0.01500 0.00000 0.00000
Zn1 0.00105 -0.00074 -0.00089
Zn2 0.00130 0.00093 0.00034
Zn3 0.00104 0.00075 -0.00006
Zn4 -0.07409 -0.00259 -0.00274
Zn5 -0.00043 0.00069 0.00080
Zn6 -0.00032 0.00131 -0.00057
Cu1 0.00042 0.00043 0.00024
Cu2 0.00090 -0.00061 0.00003
Cu3 0.00158 -0.00002 0.00022
Cu4 0.00040 0.00052 0.00076
Cu5 -0.00003 -0.00016 -0.00051
Cu6 -0.00052 0.00535 -0.00173
Ag1 -0.00176 0.00047 -0.00090
Ag2 -0.00035 -0.00340 0.00001
Ag3 0.00142 -0.00246 -0.00434
Ag4 0.00347 0.00170 -0.00069
Ag5 0.00029 -0.00009 -0.00074
Na1 -0.00016 0.00098 -0.00061
I1 -0.00009 -0.00074 0.00010
I2 -0.00115 0.00203 0.00123
I3 -0.00043 -0.00044 -0.00012
I4 -0.00090 -0.00027 -0.00081
I5 0.00024 -0.00054 0.00092
I6 0.00116 0.00021 0.00060
I7 -0.00056 -0.00029 0.00178
I8 -0.00006 -0.00059 -0.00036
I9 0.00038 -0.00035 0.00011
I10 0.00099 0.00020 0.00015
I11 -0.00093 -0.00136 0.00159
I12 0.00004 -0.00009 -0.00041
I13 0.00094 -0.00126 0.00067
I14 -0.00021 -0.00030 -0.00029
I15 -0.00195 0.00025 -0.00046
I16 -0.00144 -0.00208 -0.00020
I17 0.04763 0.01252 -0.00555
I18 0.00879 -0.01090 -0.01304
I19 -0.00155 -0.00151 0.00021
I20 -0.00026 0.00059 -0.00057
I21 0.00047 -0.00122 0.00129
I22 -0.00040 0.00045 0.00006
I23 0.00105 0.00256 0.00003
I24 0.01406 0.00007 0.02445

Zn4 moved by -0.01500 0.00000 0.00000
Zn1 0.00101 0.00093 0.00044
Zn2 -0.00204 0.00152 -0.00148
Zn3 -0.00167 -0.00038 0.00024
Zn4 0.07741 0.00427 -0.00092
Zn5 -0.00122 0.00133 -0.00059
Zn6 -0.00045 0.00093 0.00129
Cu1 -0.00043 0.00046 -0.00079
Cu2 0.00022 -0.00032 0.00008
Cu3 -0.00170 0.00025 0.00108
Cu4 0.00038 0.00012 -0.00014
Cu5 0.00133 0.00123 0.00046
Cu6 -0.00025 -0.00537 0.00155
Ag1 0.00159 -0.00075 0.00191
Ag2 0.00023 0.00314 -0.00130
Ag3 -0.00208 0.00311 0.00435
Ag4 -0.00277 0.00065 -0.00037
Ag5 0.00113 0.00098 -0.00130
Na1 -0.00009 -0.00067 -0.00003
I1 0.00036 -0.00057 0.00092
I2 0.00098 0.00130 -0.00057
I3 -0.00015 -0.00146 0.00087
I4 -0.00038 -0.00089 -0.00075
I5 0.00016 -0.00015 0.00048
I6 -0.00049 0.00022 -0.00102
I7 -0.00093 -0.00124 -0.00038
I8 -0.00078 -0.00031 -0.00117
I9 0.00045 -0.00025 0.00052
I10 0.00093 0.00032 0.00081
I11 -0.00093 -0.00107 -0.00026
I12 0.00017 0.00058 -0.00123
I13 0.00284 -0.00033 0.00008
I14 0.00014 0.00033 0.00015
I15 -0.00025 -0.00087 -0.00011
I16 0.00241 0.00132 -0.00054
I17 -0.04951 -0.01398 0.00706
I18 -0.00881 0.01283 0.01240
I19 -0.00058 0.00081 0.00007
I20 0.00032 -0.00127 -0.00033
I21 0.00188 -0.00185 0.00104
I22 -0.00033 -0.00005 0.00002
I23 -0.00259 -0.00471 0.00086
I24 -0.01553 -0.00017 -0.02340

Zn4 moved by -0.00427 0.01438 -0.00001
Zn1 0.00030 0.00057 -0.00140
Zn2 -0.00056 0.00256 -0.00072
Zn3 -0.00076 0.00141 -0.00011
Zn4 0.01781 -0.07505 -0.00178
Zn5 -0.00179 0.00096 0.00109
Zn6 0.00023 0.00114 -0.00006
Cu1 -0.00036 0.00072 -0.00086
Cu2 0.00070 -0.00003 -0.00038
Cu3 -0.00381 -0.00138 0.00166
Cu4 0.00091 0.00044 0.00014
Cu5 -0.00261 0.00144 -0.00415
Cu6 0.00031 -0.00057 0.00018
Ag1 0.00232 -0.00105 0.00329
Ag2 -0.00055 0.00080 -0.00108
Ag3 -0.00071 -0.00034 -0.00020
Ag4 -0.00083 0.00054 -0.00027
Ag5 -0.00066 0.00386 0.00261
Na1 0.00027 0.00001 0.00015
I1 0.00021 -0.00060 0.00082
I2 0.00005 0.00178 0.00068
I3 -0.00036 -0.00072 0.00031
I4 -0.00112 -0.00076 -0.00143
I5 -0.00007 0.00036 0.00135
I6 0.00003 0.00018 0.00016
I7 -0.00079 -0.00187 -0.00031
I8 0.00042 -0.00130 0.00078
I9 0.00164 -0.00052 -0.00044
I10 0.00132 -0.00046 -0.00073
I11 -0.00099 -0.00112 0.00073
I12 0.00055 0.00049 -0.00108
I13 0.00214 -0.00072 0.00038
I14 0.00079 -0.00042 0.00043
I15 -0.00064 -0.00082 -0.00012
I16 0.00127 0.00007 -0.00055
I17 0.00010 0.00248 0.00071
I18 -0.01286 0.02587 0.02459
I19 -0.00091 -0.00068 0.00016
I20 0.00084 -0.00040 -0.00079
I21 0.00125 -0.00304 0.00075
I22 -0.00075 -0.00024 0.00007
I23 0.00356 0.04444 -0.01534
I24 -0.00589 0.00195 -0.00924

Zn4 moved by 0.00427 -0.01438 0.00001
Zn1 0.00176 -0.00038 0.00096
Zn2 -0.00017 -0.00010 -0.00042
Zn3 0.00012 -0.00104 0.00029
Zn4 -0.01883 0.07228 0.00275
Zn5 0.00014 0.00106 -0.00086
Zn6 -0.00100 0.00111 0.00077
Cu1 0.00035 0.00017 0.00031
Cu2 0.00042 -0.00091 0.00050
Cu3 0.00371 0.00162 -0.00036
Cu4 -0.00014 0.00021 0.00048
Cu5 0.00389 -0.00036 0.00408
Cu6 -0.00108 0.00058 -0.00037
Ag1 -0.00249 0.00077 -0.00229
Ag2 0.00043 -0.00106 -0.00020
Ag3 0.00007 0.00098 0.00020
Ag4 0.00151 0.00181 -0.00080
Ag5 0.00207 -0.00296 -0.00462
Na1 -0.00052 0.00030 -0.00079
I1 0.00006 -0.00071 0.00020
I2 -0.00022 0.00155 -0.00002
I3 -0.00022 -0.00118 0.00044
I4 -0.00016 -0.00040 -0.00014
I5 0.00047 -0.00105 0.00007
I6 0.00063 0.00024 -0.00057
I7 -0.00070 0.00033 0.00170
I8 -0.00127 0.00040 -0.00231
I9 -0.00082 -0.00007 0.00108
I10 0.00060 0.00098 0.00168
I11 -0.00088 -0.00131 0.00061
I12 -0.00035 -0.00002 -0.00056
I13 0.00165 -0.00086 0.00037
I14 -0.00086 0.00046 -0.00057
I15 -0.00156 0.00020 -0.00045
I16 -0.00030 -0.00083 -0.00019
I17 0.00182 -0.00259 -0.00010
I18 0.01353 -0.02458 -0.02649
I19 -0.00121 -0.00003 0.00012
I20 -0.00077 -0.00028 -0.00011
I21 0.00110 -0.00004 0.00158
I22 0.00002 0.00064 0.00001
I23 -0.00480 -0.04308 0.01486
I24 0.00399 -0.00186 0.00918

Zn4 moved by -0.00399 -0.00541 0.01341
Zn1 0.00190 0.00150 0.00163
Zn2 -0.00123 0.00070 -0.00131
Zn3 -0.00014 -0.00048 -0.00002
Zn4 0.02039 0.02624 -0.07264
Zn5 -0.00150 0.00018 0.00070
Zn6 -0.00132 0.00051 0.00252
Cu1 -0.00052 0.00020 0.00023
Cu2 0.00003 -0.00006 0.00059
Cu3 -0.00268 -0.00040 0.00137
Cu4 -0.00009 0.00055 0.00039
Cu5 0.00273 0.00023 0.00250
Cu6 -0.00079 -0.00263 0.00071
Ag1 0.00161 -0.00011 0.00284
Ag2 0.00042 -0.00366 -0.00012
Ag3 -0.00112 0.00199 0.00209
Ag4 0.00371 0.00214 -0.00205
Ag5 0.00212 -0.00126 -0.00421
Na1 -0.00011 0.00008 -0.00016
I1 0.00029 -0.00082 0.00022
I2 -0.00116 0.00098 -0.00123
I3 -0.00020 -0.00038 -0.00018
I4 -0.00084 -0.00053 -0.00117
I5 0.00066 0.00002 -0.00042
I6 0.00085 0.00055 -0.00145
I7 -0.00106 -0.00112 -0.00005
I8 -0.00099 -0.00055 -0.00190
I9 0.00102 -0.00011 0.00010
I10 0.00118 0.00061 0.00071
I11 -0.00104 -0.00107 -0.00039
I12 0.00034 0.00073 -0.00151
I13 0.00122 -0.00116 0.00050
I14 -0.00070 0.00044 -0.00022
I15 -0.00045 -0.00008 0.00075
I16 0.00108 0.00010 -0.00022
I17 -0.02538 -0.00797 0.00453
I18 -0.01016 0.01816 0.01906
I19 -0.00086 0.00018 0.00006
I20 -0.00031 -0.00092 0.00002
I21 0.00103 0.00033 0.00193
I22 -0.00015 0.00024 0.00007
I23 -0.00403 -0.03183 0.01319
I24 0.01625 -0.00152 0.03253

Zn4 moved by 0.00399 0.00541 -0.01341
Zn1 0.00016 -0.00131 -0.00207
Zn2 0.00050 0.00175 0.00017
Zn3 -0.00049 0.00085 0.00020
Zn4 -0.02070 -0.02692 0.07038
Zn5 -0.00014 0.00184 -0.00049
Zn6 0.00054 0.00173 -0.00181
Cu1 0.00051 0.00070 -0.00078
Cu2 0.00109 -0.00087 -0.00048
Cu3 0.00256 0.00063 -0.00007
Cu4 0.00087 0.00009 0.00023
Cu5 -0.00143 0.00085 -0.00256
Cu6 0.00001 0.00264 -0.00090
Ag1 -0.00178 -0.00018 -0.00183
Ag2 -0.00054 0.00340 -0.00116
Ag3 0.00047 -0.00134 -0.00209
Ag4 -0.00301 0.00021 0.00098
Ag5 -0.00072 0.00216 0.00220
Na1 -0.00014 0.00023 -0.00048
I1 -0.00002 -0.00048 0.00081
I2 0.00098 0.00236 0.00188
I3 -0.00038 -0.00152 0.00093
I4 -0.00044 -0.00063 -0.00040
I5 -0.00027 -0.00071 0.00183
I6 -0.00018 -0.00012 0.00103
I7 -0.00043 -0.00042 0.00144
I8 0.00014 -0.00035 0.00037
I9 -0.00020 -0.00049 0.00053
I10 0.00075 -0.00008 0.00024
I11 -0.00082 -0.00136 0.00172
I12 -0.00014 -0.00025 -0.00014
I13 0.00256 -0.00043 0.00025
I14 0.00063 -0.00040 0.00007
I15 -0.00175 -0.00054 -0.00132
I16 -0.00011 -0.00087 -0.00051
I17 0.02601 0.00754 -0.00395
I18 0.01054 -0.01685 -0.01998
I19 -0.00127 -0.00089 0.00022
I20 0.00037 0.00025 -0.00092
I21 0.00133 -0.00342 0.00040
I22 -0.00057 0.00016 0.00001
I23 0.00246 0.03154 -0.01265
I24 -0.01695 0.00150 -0.03131

Zn5 moved by 0.01500 0.00000 0.00000
Zn1 0.00247 0.00020 0.00017
Zn2 -0.00029 0.00168 -0.00132
Zn3 -0.00032 -0.00062 0.00059
Zn4 0.00043 -0.00097 -0.00197
Zn5 -0.07903 -0.00281 -0.00173
Zn6 0.00097 0.00150 0.00029
Cu1 -0.00051 0.00009 0.00065
Cu2 0.00002 0.00492 -0.00144
Cu3 0.00140 -0.00293 -0.00339
Cu4 0.00008 -0.00328 0.00116
Cu5 0.00050 0.00132 -0.00021
Cu6 -0.00019 0.00000 0.00053
Ag1 0.00325 0.00046 0.00016
Ag2 -0.00074 -0.00071 -0.00105
Ag3 -0.00039 0.00045 0.00055
Ag4 0.00076 0.00102 -0.00073
Ag5 -0.00072 0.00127 -0.00263
Na1 0.00123 -0.00004 -0.00112
I1 -0.00035 -0.00057 0.00035
I2 -0.00012 0.00190 0.00034
I3 0.00211 0.00512 -0.00126
I4 0.01872 -0.00341 0.02497
I5 -0.00056 -0.00072 0.00099
I6 0.00027 0.00000 -0.00065
I7 -0.00225 -0.00035 0.00058
I8 -0.00149 -0.00202 -0.00059
I9 0.04956 0.01182 -0.00723
I10 0.00751 -0.01051 -0.01016
I11 -0.00144 -0.00213 0.00075
I12 -0.00012 0.00096 -0.00094
I13 0.00195 -0.00071 0.00042
I14 -0.00024 -0.00008 -0.00018
I15 -0.00124 -0.00036 0.00076
I16 0.00051 -0.00062 0.00005
I17 0.00037 -0.00027 -0.00005
I18 -0.00119 0.00182 0.00095
I19 -0.00128 0.00069 -0.00061
I20 0.00008 -0.00002 -0.00056
I21 0.00114 -0.00171 0.00142
I22 0.00055 0.00012 0.00061
I23 -0.00063 -0.00061 0.00109
I24 -0.00081 0.00010 0.00045

Zn5 moved by -0.01500 0.00000 0.00000
Zn1 -0.00041 -0.00001 -0.00062
Zn2 -0.00045 0.00077 0.00019
Zn3 -0.00032 0.00100 -0.00042
Zn4 -0.00036 0.00080 0.00004
Zn5 0.08055 0.00665 -0.00025
Zn6 -0.00174 0.00074 0.00042
Cu1 0.00050 0.00080 -0.00120
Cu2 0.00110 -0.00590 0.00156
Cu3 -0.00154 0.00319 0.00471
Cu4 0.00070 0.00392 -0.00054
Cu5 0.00079 -0.00025 0.00017
Cu6 -0.00058 0.00001 -0.00072
Ag1 -0.00340 -0.00074 0.00085
Ag2 0.00062 0.00045 -0.00024
Ag3 -0.00025 0.00020 -0.00055
Ag4 -0.00007 0.00133 -0.00033
Ag5 0.00213 -0.00037 0.00060
Na1 -0.00148 0.00035 0.00047
I1 0.00062 -0.00074 0.00067
I2 -0.00005 0.00144 0.00031
I3 -0.00279 -0.00741 0.00211
I4 -0.01942 0.00203 -0.02536
I5 0.00095 0.00003 0.00041
I6 0.00040 0.00042 0.00024
I7 0.00074 -0.00118 0.00081
I8 0.00065 0.00112 -0.00093
I9 -0.05222 -0.01362 0.00877
I10 -0.00576 0.01106 0.01112
I11 -0.00043 -0.00029 0.00059
I12 0.00033 -0.00049 -0.00071
I13 0.00183 -0.00088 0.00033
I14 0.00017 0.00012 0.00004
I15 -0.00095 -0.00026 -0.00134
I16 0.00046 -0.00014 -0.00078
I17 0.00114 0.00002 0.00073
I18 0.00127 0.00024 -0.00141
I19 -0.00084 -0.00141 0.00090
I20 -0.00002 -0.00066 -0.00033
I21 0.00121 -0.00136 0.00091
I22 -0.00127 0.00029 -0.00053
I23 -0.00088 -0.00113 -0.00035
I24 -0.00094 -0.00014 -0.00035

Zn5 moved by -0.00427 0.01438 -0.00001
Zn1 0.00095 0.00136 -0.00020
Zn2 -0.00023 0.00111 -0.00116
Zn3 -0.00089 0.00066 0.00137
Zn4 -0.00038 0.00003 -0.00171
Zn5 0.01674 -0.07510 -0.00261
Zn6 -0.00109 0.00248 -0.00019
Cu1 -0.00154 0.00375 0.00336
Cu2 0.00140 -0.00105 0.00027
Cu3 -0.00057 -0.00052 0.00057
Cu4 -0.00026 0.00161 -0.00001
Cu5 0.00113 0.00049 0.00028
Cu6 -0.00039 0.00031 -0.00059
Ag1 -0.00179 -0.00086 0.00115
Ag2 -0.00310 0.00090 -0.00496
Ag3 0.00042 0.00050 -0.00032
Ag4 0.00021 0.00142 -0.00094
Ag5 0.00336 -0.00075 0.00234
Na1 -0.00241 -0.00113 0.00033
I1 0.00027 -0.00201 -0.00018
I2 -0.00070 0.00106 0.00056
I3 0.00650 0.04302 -0.01131
I4 -0.00893 0.00278 -0.01372
I5 0.00059 -0.00044 0.00061
I6 0.00119 -0.00013 0.00018
I7 -0.00027 -0.00153 0.00088
I8 -0.00001 -0.00001 -0.00093
I9 -0.00004 0.00243 0.00044
I10 -0.01069 0.02582 0.02572
I11 -0.00070 -0.00163 0.00071
I12 0.00111 0.00008 -0.00097
I13 0.00229 -0.00095 0.00001
I14 0.00031 -0.00089 -0.00103
I15 -0.00104 -0.00018 -0.00007
I16 0.00064 -0.00020 -0.00023
I17 0.00070 -0.00002 0.00093
I18 0.00023 0.00130 0.00013
I19 -0.00117 -0.00029 -0.00006
I20 -0.00073 -0.00052 -0.00134
I21 0.00091 -0.00075 0.00173
I22 -0.00071 0.00021 0.00040
I23 -0.00101 -0.00148 -0.00069
I24 -0.00030 -0.00091 0.00126

Zn5 moved by 0.00427 -0.01438 0.00001
Zn1 0.00111 -0.00117 -0.00025
Zn2 -0.00051 0.00134 0.00002
Zn3 0.00026 -0.00029 -0.00119
Zn4 0.00046 -0.00020 -0.00021
Zn5 -0.01970 0.07448 0.00521
Zn6 0.00032 -0.00024 0.00090
Cu1 0.00153 -0.00283 -0.00389
Cu2 -0.00027 0.00012 -0.00016
Cu3 0.00045 0.00075 0.00073
Cu4 0.00104 -0.00096 0.00064
Cu5 0.00017 0.00058 -0.00032
Cu6 -0.00037 -0.00030 0.00039
Ag1 0.00162 0.00057 -0.00014
Ag2 0.00297 -0.00114 0.00366
Ag3 -0.00107 0.00015 0.00032
Ag4 0.00047 0.00093 -0.00012
Ag5 -0.00196 0.00164 -0.00438
Na1 0.00216 0.00144 -0.00096
I1 0.00000 0.00071 0.00120
I2 0.00053 0.00228 0.00009
I3 -0.00662 -0.04183 0.01111
I4 0.00766 -0.00378 0.01225
I5 -0.00020 -0.00025 0.00080
I6 -0.00052 0.00055 -0.00059
I7 -0.00122 -0.00001 0.00051
I8 -0.00083 -0.00089 -0.00059
I9 0.00127 -0.00291 0.00011
I10 0.01305 -0.02604 -0.02621
I11 -0.00117 -0.00080 0.00063
I12 -0.00090 0.00041 -0.00067
I13 0.00149 -0.00064 0.00074
I14 -0.00038 0.00093 0.00087
I15 -0.00115 -0.00045 -0.00049
I16 0.00032 -0.00056 -0.00051
I17 0.00082 -0.00022 -0.00025
I18 -0.00014 0.00077 -0.00058
I19 -0.00095 -0.00043 0.00034
I20 0.00080 -0.00015 0.00044
I21 0.00145 -0.00234 0.00061
I22 -0.00002 0.00018 -0.00031
I23 -0.00049 -0.00026 0.00143
I24 -0.00145 0.00087 -0.00116

Zn5 moved by -0.00399 -0.00541 0.01341
Zn1 0.00030 -0.00108 -0.00061
Zn2 -0.00147 0.00044 0.00147
Zn3 -0.00031 -0.00099 0.00050
Zn4 0.00067 0.00130 0.00092
Zn5 0.02133 0.02693 -0.06531
Zn6 -0.00035 0.00076 0.00027
Cu1 0.00175 -0.00134 -0.00375
Cu2 0.00032 -0.00323 0.00071
Cu3 -0.00085 0.00193 0.00257
Cu4 0.00069 -0.00283 0.00087
Cu5 0.00076 0.00010 0.00029
Cu6 -0.00077 -0.00010 0.00030
Ag1 0.00287 0.00130 -0.00096
Ag2 0.00186 -0.00039 0.00167
Ag3 -0.00068 0.00063 0.00012
Ag4 -0.00031 0.00157 0.00024
Ag5 0.00224 0.00013 0.00166
Na1 -0.00276 -0.00018 0.00045
I1 -0.00004 0.00130 0.00119
I2 0.00020 0.00188 0.00031
I3 -0.00552 -0.02934 0.01115
I4 0.01611 -0.00498 0.02562
I5 -0.00048 -0.00066 0.00061
I6 -0.00035 0.00042 -0.00016
I7 0.00024 -0.00014 0.00176
I8 -0.00020 0.00002 -0.00073
I9 -0.02715 -0.00813 0.00541
I10 -0.00698 0.01803 0.02063
I11 -0.00065 -0.00083 0.00064
I12 -0.00031 -0.00015 -0.00043
I13 0.00214 -0.00075 0.00007
I14 0.00000 0.00078 0.00036
I15 -0.00116 -0.00014 -0.00139
I16 0.00063 0.00010 -0.00119
I17 0.00093 -0.00038 -0.00009
I18 -0.00071 0.00010 -0.00147
I19 -0.00115 0.00051 -0.00037
I20 -0.00054 -0.00026 -0.00095
I21 0.00190 -0.00114 -0.00007
I22 -0.00005 0.00055 -0.00092
I23 -0.00100 -0.00114 -0.00018
I24 -0.00115 -0.00060 -0.00121

Zn5 moved by 0.00399 0.00541 -0.01341
Zn1 0.00176 0.00127 0.00016
Zn2 0.00073 0.00201 -0.00260
Zn3 -0.00032 0.00137 -0.00032
Zn4 -0.00059 -0.00146 -0.00284
Zn5 -0.02317 -0.02508 0.06544
Zn6 -0.00043 0.00149 0.00044
Cu1 -0.00177 0.00224 0.00323
Cu2 0.00080 0.00229 -0.00060
Cu3 0.00073 -0.00169 -0.00127
Cu4 0.00009 0.00347 -0.00024
Cu5 0.00053 0.00097 -0.00033
Cu6 0.00000 0.00011 -0.00049
Ag1 -0.00303 -0.00158 0.00196
Ag2 -0.00198 0.00014 -0.00296
Ag3 0.00003 0.00002 -0.00012
Ag4 0.00099 0.00078 -0.00130
Ag5 -0.00082 0.00075 -0.00370
Na1 0.00251 0.00048 -0.00110
I1 0.00031 -0.00260 -0.00017
I2 -0.00036 0.00146 0.00035
I3 0.00497 0.02869 -0.01048
I4 -0.01647 0.00372 -0.02645
I5 0.00087 -0.00004 0.00079
I6 0.00102 0.00000 -0.00026
I7 -0.00173 -0.00140 -0.00037
I8 -0.00065 -0.00093 -0.00079
I9 0.02701 0.00734 -0.00485
I10 0.00912 -0.01827 -0.02019
I11 -0.00121 -0.00160 0.00070
I12 0.00052 0.00063 -0.00122
I13 0.00164 -0.00083 0.00068
I14 -0.00007 -0.00074 -0.00051
I15 -0.00104 -0.00048 0.00083
I16 0.00033 -0.00086 0.00046
I17 0.00059 0.00014 0.00078
I18 0.00078 0.00196 0.00101
I19 -0.00097 -0.00122 0.00066
I20 0.00060 -0.00042 0.00006
I21 0.00046 -0.00194 0.00241
I22 -0.00068 -0.00015 0.00100
I23 -0.00051 -0.00061 0.00092
I24 -0.00059 0.00056 0.00131

Zn6 moved by 0.01500 0.00000 0.00000
Zn1 0.00259 0.00038 -0.00051
Zn2 -0.00029 0.00042 -0.00007
Zn3 0.00026 -0.00065 -0.00077
Zn4 0.00010 0.00057 -0.00172
Zn5 0.00053 0.00068 0.00042
Zn6 -0.07404 -0.00177 -0.00315
Cu1 0.00321 0.00111 -0.00048
Cu2 0.00020 -0.00085 0.00092
Cu3 -0.00043 -0.00355 0.00151
Cu4 0.00017 0.00093 0.00012
Cu5 0.00225 -0.00236 -0.00444
Cu6 -0.00175 0.00094 -0.00157
Ag1 -0.00039 0.00496 -0.00116
Ag2 0.00110 -0.00028 -0.00104
Ag3 -0.00087 -0.00025 -0.00011
Ag4 0.00068 0.00111 0.00026
Ag5 0.00107 0.00020 -0.00122
Na1 -0.00027 0.00033 0.00028
I1 -0.00077 -0.00094 0.00082
I2 -0.00020 0.00154 -0.00011
I3 -0.00145 -0.00038 0.00029
I4 -0.00168 -0.00170 -0.00072
I5 0.04611 0.00978 -0.00738
I6 0.00551 -0.00704 -0.00774
I7 -0.00103 -0.00179 0.00074
I8 -0.00072 0.00028 -0.00076
I9 -0.00003 -0.00012 0.00010
I10 0.00095 0.00071 0.00052
I11 0.00042 0.00210 -0.00020
I12 0.02002 -0.00264 0.02321
I13 0.00127 -0.00097 -0.00015
I14 -0.00149 0.00076 0.00116
I15 -0.00129 0.00085 -0.00110
I16 0.00039 -0.00011 -0.00053
I17 0.00084 -0.00024 0.00046
I18 0.00083 0.00097 0.00034
I19 -0.00085 -0.00006 0.00102
I20 0.00004 -0.00030 -0.00024
I21 0.00137 -0.00147 0.00105
I22 -0.00055 0.00017 0.00000
I23 -0.00095 -0.00100 0.00152
I24 -0.00089 -0.00033 0.00044

Zn6 moved by -0.01500 0.00000 0.00000
Zn1 -0.00054 -0.00019 0.00007
Zn2 -0.00045 0.00203 -0.00107
Zn3 -0.00089 0.00102 0.00095
Zn4 -0.00003 -0.00074 -0.00020
Zn5 -0.00218 0.00134 -0.00021
Zn6 0.07612 0.00563 0.00147
Cu1 -0.00321 -0.00022 -0.00005
Cu2 0.00093 -0.00009 -0.00081
Cu3 0.00031 0.00377 -0.00021
Cu4 0.00060 -0.00029 0.00050
Cu5 -0.00097 0.00345 0.00442
Cu6 0.00099 -0.00092 0.00138
Ag1 0.00022 -0.00527 0.00217
Ag2 -0.00122 0.00002 -0.00025
Ag3 0.00023 0.00090 0.00011
Ag4 0.00000 0.00124 -0.00133
Ag5 0.00034 0.00069 -0.00080
Na1 0.00002 -0.00001 -0.00092
I1 0.00104 -0.00037 0.00020
I2 0.00003 0.00180 0.00076
I3 0.00086 -0.00151 0.00045
I4 0.00040 0.00054 -0.00085
I5 -0.04907 -0.01148 0.00979
I6 -0.00501 0.00754 0.00742
I7 -0.00046 0.00025 0.00066
I8 -0.00011 -0.00118 -0.00077
I9 0.00085 -0.00047 0.00054
I10 0.00097 -0.00018 0.00044
I11 -0.00235 -0.00496 0.00163
I12 -0.01912 0.00289 -0.02367
I13 0.00251 -0.00062 0.00090
I14 0.00143 -0.00072 -0.00130
I15 -0.00091 -0.00147 0.00053
I16 0.00059 -0.00065 -0.00020
I17 0.00068 0.00000 0.00021
I18 -0.00075 0.00110 -0.00081
I19 -0.00128 -0.00065 -0.00074
I20 0.00002 -0.00038 -0.00066
I21 0.00099 -0.00161 0.00128
I22 -0.00017 0.00022 0.00009
I23 -0.00056 -0.00075 -0.00079
I24 -0.00086 0.00029 -0.00033

Zn6 moved by -0.00427 0.01438 -0.00001
Zn1 0.00023 0.00120 -0.00054
Zn2 -0.00099 0.00180 0.00080
Zn3 -0.00095 0.00039 -0.00088
Zn4 0.00020 -0.00020 -0.00132
Zn5 -0.00085 0.00258 0.00033
Zn6 0.01697 -0.07467 -0.00021
Cu1 -0.00193 -0.00020 0.00053
Cu2 -0.00106 0.00285 0.00397
Cu3 -0.00063 0.00154 0.00044
Cu4 0.00098 0.00029 0.00066
Cu5 0.00005 -0.00002 -0.00017
Cu6 0.00236 -0.00116 0.00302
Ag1 0.00061 -0.00072 0.00073
Ag2 -0.00306 -0.00142 0.00004
Ag3 -0.00354 0.00101 -0.00436
Ag4 0.00024 0.00150 -0.00106
Ag5 0.00062 0.00080 -0.00156
Na1 0.00046 0.00041 -0.00060
I1 0.00078 -0.00076 0.00033
I2 0.00103 0.00140 0.00050
I3 0.00031 -0.00165 0.00055
I4 -0.00033 -0.00034 -0.00090
I5 -0.00201 0.00156 0.00148
I6 -0.00793 0.02071 0.02133
I7 -0.00064 -0.00119 0.00084
I8 0.00049 -0.00054 -0.00107
I9 0.00054 -0.00194 -0.00037
I10 0.00042 -0.00074 0.00073
I11 0.00473 0.04824 -0.01003
I12 -0.00810 0.00371 -0.01330
I13 0.00197 -0.00067 0.00112
I14 0.00035 0.00034 0.00027
I15 -0.00121 -0.00029 -0.00048
I16 -0.00007 -0.00043 -0.00139
I17 0.00042 0.00057 0.00080
I18 -0.00029 0.00096 0.00008
I19 -0.00149 -0.00108 -0.00121
I20 0.00068 -0.00104 0.00088
I21 0.00184 -0.00176 0.00069
I22 0.00004 -0.00077 -0.00104
I23 -0.00069 -0.00072 0.00046
I24 -0.00056 0.00047 -0.00011

Zn6 moved by 0.00427 -0.01438 0.00001
Zn1 0.00182 -0.00101 0.00010
Zn2 0.00025 0.00066 -0.00193
Zn3 0.00032 -0.00002 0.00106
Zn4 -0.00012 0.00004 -0.00061
Zn5 -0.00079 -0.00056 -0.00012
Zn6 -0.01876 0.07368 0.00286
Cu1 0.00191 0.00108 -0.00107
Cu2 0.00218 -0.00376 -0.00384
Cu3 0.00051 -0.00129 0.00087
Cu4 -0.00021 0.00036 -0.00003
Cu5 0.00125 0.00108 0.00012
Cu6 -0.00315 0.00118 -0.00323
Ag1 -0.00078 0.00044 0.00027
Ag2 0.00294 0.00116 -0.00133
Ag3 0.00288 -0.00035 0.00434
Ag4 0.00045 0.00086 -0.00001
Ag5 0.00079 0.00009 -0.00047
Na1 -0.00071 -0.00009 -0.00004
I1 -0.00051 -0.00055 0.00069
I2 -0.00119 0.00193 0.00016
I3 -0.00089 -0.00025 0.00020
I4 -0.00095 -0.00082 -0.00067
I5 0.00281 -0.00217 -0.00018
I6 0.00885 -0.02078 -0.02288
I7 -0.00085 -0.00034 0.00055
I8 -0.00133 -0.00037 -0.00046
I9 0.00027 0.00137 0.00101
I10 0.00150 0.00127 0.00023
I11 -0.00627 -0.04718 0.01054
I12 0.00835 -0.00308 0.01177
I13 0.00181 -0.00092 -0.00037
I14 -0.00042 -0.00030 -0.00042
I15 -0.00098 -0.00033 -0.00008
I16 0.00104 -0.00033 0.00065
I17 0.00110 -0.00082 -0.00011
I18 0.00037 0.00110 -0.00054
I19 -0.00063 0.00037 0.00149
I20 -0.00062 0.00036 -0.00178
I21 0.00052 -0.00132 0.00165
I22 -0.00077 0.00116 0.00111
I23 -0.00082 -0.00103 0.00028
I24 -0.00119 -0.00051 0.00021

Zn6 moved by -0.00399 -0.00541 0.01341
Zn1 0.00121 -0.00024 -0.00039
Zn2 -0.00057 0.00003 0.00012
Zn3 0.00026 0.00174 0.00192
Zn4 -0.00088 -0.00091 0.00112
Zn5 -0.00137 0.00002 -0.00041
Zn6 0.01886 0.02832 -0.06026
Cu1 0.00335 0.00203 -0.00213
Cu2 0.00224 -0.00222 -0.00333
Cu3 0.00006 -0.00275 0.00128
Cu4 0.00052 -0.00001 0.00078
Cu5 -0.00003 0.00217 0.00216
Cu6 0.00107 -0.00036 0.00239
Ag1 -0.00038 -0.00302 0.00131
Ag2 -0.00338 -0.00076 -0.00032
Ag3 0.00153 0.00011 0.00196
Ag4 -0.00025 0.00096 -0.00018
Ag5 0.00016 0.00093 -0.00034
Na1 -0.00011 0.00036 -0.00048
I1 -0.00062 -0.00084 0.00031
I2 -0.00074 0.00183 0.00066
I3 0.00027 -0.00059 0.00155
I4 -0.00030 -0.00018 -0.00078
I5 -0.02599 -0.00662 0.00646
I6 -0.00526 0.01500 0.01938
I7 -0.00066 -0.00037 0.00089
I8 -0.00072 -0.00094 -0.00041
I9 0.00019 0.00181 0.00099
I10 0.00115 0.00059 0.00050
I11 -0.00473 -0.02894 0.00988
I12 0.01536 -0.00472 0.02308
I13 0.00201 -0.00103 -0.00012
I14 -0.00097 -0.00107 -0.00122
I15 -0.00107 0.00051 -0.00083
I16 -0.00003 -0.00023 -0.00095
I17 0.00130 0.00016 -0.00074
I18 0.00029 0.00132 -0.00129
I19 -0.00141 -0.00072 -0.00054
I20 -0.00023 -0.00089 -0.00149
I21 0.00161 -0.00144 0.00085
I22 -0.00030 0.00092 0.00032
I23 -0.00083 -0.00063 -0.00086
I24 -0.00060 0.00066 -0.00084

Zn6 moved by 0.00399 0.00541 -0.01341
Zn1 0.00084 0.00043 -0.00006
Zn2 -0.00016 0.00242 -0.00126
Zn3 -0.00089 -0.00137 -0.00174
Zn4 0.00095 0.00075 -0.00304
Zn5 -0.00026 0.00200 0.00063
Zn6 -0.01958 -0.02605 0.06096
Cu1 -0.00333 -0.00112 0.00158
Cu2 -0.00113 0.00130 0.00347
Cu3 -0.00018 0.00299 0.00003
Cu4 0.00025 0.00066 -0.00015
Cu5 0.00132 -0.00110 -0.00220
Cu6 -0.00183 0.00037 -0.00258
Ag1 0.00020 0.00274 -0.00030
Ag2 0.00326 0.00050 -0.00097
Ag3 -0.00218 0.00055 -0.00196
Ag4 0.00094 0.00139 -0.00088
Ag5 0.00125 -0.00004 -0.00169
Na1 -0.00014 -0.00005 -0.00016
I1 0.00089 -0.00047 0.00071
I2 0.00057 0.00150 0.00000
I3 -0.00086 -0.00131 -0.00080
I4 -0.00099 -0.00098 -0.00079
I5 0.02538 0.00576 -0.00506
I6 0.00611 -0.01534 -0.02044
I7 -0.00083 -0.00117 0.00051
I8 -0.00012 0.00004 -0.00112
I9 0.00063 -0.00240 -0.00036
I10 0.00078 -0.00006 0.00045
I11 0.00282 0.02751 -0.00849
I12 -0.01434 0.00511 -0.02412
I13 0.00177 -0.00055 0.00088
I14 0.00089 0.00111 0.00108
I15 -0.00112 -0.00114 0.00027
I16 0.00101 -0.00053 0.00022
I17 0.00022 -0.00041 0.00142
I18 -0.00021 0.00074 0.00082
I19 -0.00072 0.00001 0.00081
I20 0.00029 0.00021 0.00059
I21 0.00074 -0.00164 0.00148
I22 -0.00042 -0.00052 -0.00025
I23 -0.00067 -0.00112 0.00160
I24 -0.00115 -0.00070 0.00095

Cu1 moved by 0.01500 0.00000 0.00000
Zn1 0.00065 0.00080 -0.00041
Zn2 -0.00008 0.00147 -0.00091
Zn3 -0.00205 0.00238 0.00232
Zn4 0.00047 -0.00032 -0.00151
Zn5 -0.00132 -0.00075 0.00123
Zn6 0.00283 0.00007 0.00465
Cu1 -0.03954 0.00243 -0.00135
Cu2 0.00084 -0.00036 -0.00019
Cu3 -0.00044 0.00262 -0.00004
Cu4 0.00036 0.00013 0.00052
Cu5 0.00223 0.00080 -0.00042
Cu6 -0.00029 -0.00013 0.00022
Ag1 0.00025 0.00001 0.00062
Ag2 -0.00077 0.00010 -0.00124
Ag3 -0.00010 0.00021 0.00034
Ag4 0.00036 0.00112 -0.00067
Ag5 0.00081 0.00033 -0.00125
Na1 0.00005 0.00016 -0.00032
I1 0.00100 -0.00156 0.00005
I2 -0.00018 0.00169 0.00044
I3 0.00330 -0.00533 -0.00790
I4 -0.00073 -0.00038 -0.00093
I5 -0.00140 -0.00049 0.00060
I6 0.00013 0.00011 -0.00094
I7 -0.00062 -0.00073 0.00062
I8 -0.00087 -0.00074 -0.00065
I9 0.00066 -0.00061 0.00027
I10 0.00094 0.00075 0.00067
I11 -0.00149 -0.00082 0.00015
I12 0.02245 0.00643 -0.01003
I13 0.00228 -0.00078 0.00018
I14 0.01368 -0.00497 0.01432
I15 -0.00126 -0.00067 -0.00006
I16 0.00049 -0.00046 -0.00022
I17 0.00054 0.00000 0.00029
I18 -0.00065 0.00059 0.00029
I19 -0.00093 -0.00064 -0.00015
I20 -0.00016 -0.00053 -0.00113
I21 0.00104 -0.00149 0.00155
I22 -0.00048 0.00023 0.00023
I23 -0.00117 -0.00068 0.00055
I24 -0.00081 0.00003 0.00022

Cu1 moved by -0.01500 0.00000 0.00000
Zn1 0.00144 -0.00061 -0.00005
Zn2 -0.00066 0.00099 -0.00022
Zn3 0.00142 -0.00200 -0.00215
Zn4 -0.00039 0.00016 -0.00042
Zn5 -0.00032 0.00275 -0.00100
Zn6 -0.00360 0.00216 -0.00389
Cu1 0.04135 -0.00027 -0.00060
Cu2 0.00028 -0.00058 0.00029
Cu3 0.00032 -0.00237 0.00134
Cu4 0.00041 0.00052 0.00012
Cu5 -0.00093 0.00026 0.00038
Cu6 -0.00048 0.00015 -0.00041
Ag1 -0.00041 -0.00028 0.00038
Ag2 0.00064 -0.00035 -0.00005
Ag3 -0.00054 0.00044 -0.00034
Ag4 0.00033 0.00124 -0.00040
Ag5 0.00060 0.00056 -0.00078
Na1 -0.00030 0.00015 -0.00032
I1 -0.00071 0.00008 0.00099
I2 0.00002 0.00165 0.00021
I3 -0.00390 0.00332 0.00843
I4 -0.00055 -0.00078 -0.00064
I5 0.00178 -0.00020 0.00080
I6 0.00053 0.00031 0.00051
I7 -0.00087 -0.00081 0.00077
I8 0.00002 -0.00016 -0.00088
I9 0.00017 0.00001 0.00037
I10 0.00098 -0.00021 0.00030
I11 -0.00038 -0.00160 0.00118
I12 -0.02473 -0.00676 0.00898
I13 0.00150 -0.00080 0.00058
I14 -0.01310 0.00483 -0.01349
I15 -0.00094 0.00004 -0.00051
I16 0.00048 -0.00030 -0.00051
I17 0.00098 -0.00024 0.00039
I18 0.00073 0.00147 -0.00074
I19 -0.00119 -0.00006 0.00042
I20 0.00022 -0.00015 0.00024
I21 0.00131 -0.00159 0.00079
I22 -0.00024 0.00017 -0.00015
I23 -0.00033 -0.00107 0.00020
I24 -0.00093 -0.00007 -0.00012

Cu1 moved by -0.00427 0.01438 -0.00001
Zn1 0.00625 0.00066 -0.00133
Zn2 -0.00061 0.00150 0.00007
Zn3 0.00087 -0.00115 -0.00066
Zn4 -0.00010 0.00026 -0.00096
Zn5 -0.00101 0.00469 -0.00096
Zn6 -0.00067 0.00097 0.00082
Cu1 0.01249 -0.03997 -0.00014
Cu2 0.00054 -0.00020 -0.00012
Cu3 0.00025 -0.00012 0.00072
Cu4 -0.00039 0.00174 0.00223
Cu5 -0.00008 0.00025 0.00035
Cu6 -0.00064 0.00013 0.00016
Ag1 -0.00010 0.00022 0.00061
Ag2 0.00105 -0.00056 0.00061
Ag3 -0.00027 0.00048 -0.00021
Ag4 0.00028 0.00116 -0.00065
Ag5 0.00063 0.00050 -0.00120
Na1 -0.00035 0.00044 -0.00048
I1 -0.00408 0.02687 -0.00779
I2 -0.00053 0.00168 0.00086
I3 -0.00778 0.00824 0.01467
I4 -0.00012 -0.00187 -0.00050
I5 0.00038 -0.00034 0.00056
I6 0.00008 0.00023 -0.00033
I7 -0.00136 -0.00162 0.00100
I8 -0.00099 -0.00049 -0.00092
I9 0.00018 -0.00090 0.00045
I10 0.00125 -0.00048 0.00052
I11 -0.00076 -0.00119 0.00080
I12 0.00028 0.00064 -0.00192
I13 0.00179 -0.00067 0.00063
I14 -0.00608 0.00237 -0.00635
I15 -0.00105 -0.00034 -0.00027
I16 0.00065 -0.00034 -0.00060
I17 0.00079 -0.00011 0.00036
I18 0.00027 0.00116 -0.00038
I19 -0.00103 -0.00053 -0.00037
I20 0.00003 -0.00021 -0.00001
I21 0.00139 -0.00175 0.00061
I22 -0.00019 -0.00031 -0.00042
I23 -0.00046 -0.00097 0.00059
I24 -0.00084 -0.00008 -0.00007

Cu1 moved by 0.00427 -0.01438 0.00001
Zn1 -0.00422 -0.00047 0.00089
Zn2 -0.00013 0.00095 -0.00121
Zn3 -0.00152 0.00153 0.00085
Zn4 0.00017 -0.00042 -0.00095
Zn5 -0.00061 -0.00268 0.00115
Zn6 -0.00012 0.00128 -0.00014
Cu1 -0.01317 0.03878 0.00121
Cu2 0.00058 -0.00074 0.00024
Cu3 -0.00037 0.00035 0.00059
Cu4 0.00117 -0.00110 -0.00162
Cu5 0.00138 0.00083 -0.00040
Cu6 -0.00012 -0.00011 -0.00035
Ag1 -0.00008 -0.00050 0.00040
Ag2 -0.00118 0.00030 -0.00190
Ag3 -0.00038 0.00016 0.00021
Ag4 0.00040 0.00119 -0.00041
Ag5 0.00079 0.00039 -0.00082
Na1 0.00010 -0.00012 -0.00016
I1 0.00438 -0.02557 0.00808
I2 0.00037 0.00165 -0.00022
I3 0.00760 -0.01075 -0.01491
I4 -0.00116 0.00072 -0.00107
I5 0.00002 -0.00035 0.00085
I6 0.00058 0.00019 -0.00008
I7 -0.00013 0.00009 0.00039
I8 0.00016 -0.00041 -0.00060
I9 0.00064 0.00031 0.00018
I10 0.00067 0.00099 0.00043
I11 -0.00110 -0.00124 0.00055
I12 0.00008 -0.00013 0.00027
I13 0.00199 -0.00092 0.00012
I14 0.00608 -0.00229 0.00634
I15 -0.00115 -0.00029 -0.00030
I16 0.00032 -0.00042 -0.00014
I17 0.00073 -0.00013 0.00032
I18 -0.00018 0.00090 -0.00009
I19 -0.00109 -0.00018 0.00066
I20 0.00003 -0.00046 -0.00090
I21 0.00097 -0.00132 0.00173
I22 -0.00053 0.00071 0.00051
I23 -0.00105 -0.00077 0.00015
I24 -0.00092 0.00004 0.00017

Cu1 moved by -0.00399 -0.00541 0.01341
Zn1 -0.00206 -0.00049 0.00049
Zn2 -0.00046 0.00065 -0.00038
Zn3 -0.00140 0.00212 0.00239
Zn4 0.00039 -0.00053 -0.00028
Zn5 0.00026 0.00389 -0.00169
Zn6 -0.00168 0.00226 -0.00307
Cu1 0.00987 0.01395 -0.03322
Cu2 0.00062 -0.00049 0.00016
Cu3 -0.00003 -0.00123 0.00104
Cu4 0.00102 -0.00028 -0.00140
Cu5 0.00209 0.00127 -0.00092
Cu6 -0.00057 -0.00022 -0.00003
Ag1 -0.00040 -0.00060 0.00037
Ag2 0.00089 -0.00036 0.00040
Ag3 -0.00060 0.00016 0.00020
Ag4 0.00026 0.00100 -0.00022
Ag5 0.00099 0.00079 -0.00039
Na1 -0.00040 0.00024 0.00006
I1 0.00171 -0.01497 0.00585
I2 0.00045 0.00177 -0.00016
I3 -0.00690 0.00501 0.01324
I4 -0.00073 0.00007 -0.00055
I5 0.00089 -0.00029 0.00092
I6 0.00011 0.00029 0.00005
I7 -0.00040 -0.00033 0.00052
I8 -0.00019 -0.00051 -0.00047
I9 0.00011 -0.00029 0.00052
I10 0.00086 -0.00062 -0.00007
I11 -0.00076 -0.00137 0.00087
I12 -0.01273 -0.00438 0.00642
I13 0.00224 -0.00091 -0.00013
I14 0.00891 -0.00394 0.01145
I15 -0.00110 0.00017 -0.00051
I16 0.00055 -0.00026 -0.00060
I17 0.00083 0.00000 0.00018
I18 0.00023 0.00125 -0.00042
I19 -0.00099 -0.00073 0.00027
I20 -0.00009 -0.00045 -0.00108
I21 0.00124 -0.00153 0.00086
I22 -0.00032 0.00046 0.00017
I23 -0.00158 -0.00074 -0.00031
I24 -0.00115 0.00016 -0.00052

Cu1 moved by 0.00399 0.00541 -0.01341
Zn1 0.00411 0.00068 -0.00095
Zn2 -0.00028 0.00181 -0.00075
Zn3 0.00077 -0.00175 -0.00220
Zn4 -0.00031 0.00036 -0.00165
Zn5 -0.00191 -0.00188 0.00192
Zn6 0.00091 -0.00001 0.00376
Cu1 -0.00997 -0.01314 0.03266
Cu2 0.00050 -0.00044 -0.00005
Cu3 -0.00010 0.00146 0.00027
Cu4 -0.00025 0.00092 0.00203
Cu5 -0.00079 -0.00020 0.00086
Cu6 -0.00020 0.00024 -0.00016
Ag1 0.00024 0.00031 0.00064
Ag2 -0.00101 0.00011 -0.00169
Ag3 -0.00005 0.00049 -0.00020
Ag4 0.00043 0.00135 -0.00084
Ag5 0.00042 0.00010 -0.00164
Na1 0.00015 0.00008 -0.00070
I1 -0.00148 0.01456 -0.00493
I2 -0.00062 0.00157 0.00081
I3 0.00660 -0.00748 -0.01303
I4 -0.00054 -0.00124 -0.00101
I5 -0.00048 -0.00040 0.00048
I6 0.00055 0.00013 -0.00047
I7 -0.00109 -0.00121 0.00087
I8 -0.00065 -0.00039 -0.00106
I9 0.00071 -0.00031 0.00012
I10 0.00106 0.00115 0.00103
I11 -0.00111 -0.00105 0.00047
I12 0.01216 0.00466 -0.00799
I13 0.00155 -0.00068 0.00090
I14 -0.00836 0.00392 -0.01103
I15 -0.00110 -0.00079 -0.00005
I16 0.00042 -0.00050 -0.00014
I17 0.00069 -0.00025 0.00050
I18 -0.00015 0.00081 -0.00003
I19 -0.00113 0.00002 0.00002
I20 0.00015 -0.00022 0.00018
I21 0.00112 -0.00155 0.00147
I22 -0.00041 -0.00006 -0.00009
I23 0.00007 -0.00100 0.00105
I24 -0.00060 -0.00020 0.00062

Cu2 moved by 0.01500 0.00000 0.00000
Zn1 0.00432 -0.00045 0.00387
Zn2 -0.00194 0.00358 0.00168
Zn3 0.00026 0.00002 -0.00055
Zn4 0.00038 0.00017 -0.00136
Zn5 -0.00135 0.00172 -0.00004
Zn6 -0.00075 -0.00069 0.00141
Cu1 0.00028 0.00051 -0.00010
Cu2 -0.04021 0.00260 0.00126
Cu3 -0.00010 -0.00006 0.00077
Cu4 0.00195 0.00065 -0.00005
Cu5 0.00035 0.00307 -0.00045
Cu6 -0.00027 -0.00015 -0.00033
Ag1 0.00021 -0.00010 0.00029
Ag2 0.00011 -0.00013 -0.00063
Ag3 -0.00107 0.00052 -0.00058
Ag4 0.00042 0.00101 -0.00022
Ag5 0.00071 0.00037 -0.00118
Na1 0.00001 0.00005 0.00000
I1 -0.00124 -0.00080 0.00040
I2 -0.00023 0.00155 -0.00046
I3 -0.00015 -0.00088 0.00033
I4 -0.00102 -0.00089 -0.00067
I5 0.00049 -0.00066 0.00056
I6 0.00028 0.00068 -0.00004
I7 -0.00123 -0.00028 0.00016
I8 0.02204 0.00573 -0.01122
I9 0.00187 -0.00186 0.00046
I10 0.00092 0.00028 0.00059
I11 0.00353 -0.00602 -0.00860
I12 -0.00001 0.00044 -0.00096
I13 0.00156 -0.00057 0.00028
I14 -0.00084 -0.00053 0.00036
I15 -0.00096 -0.00068 -0.00054
I16 0.00026 -0.00065 -0.00096
I17 0.00062 -0.00005 0.00069
I18 -0.00009 0.00106 -0.00002
I19 -0.00149 -0.00015 0.00030
I20 0.00007 -0.00029 -0.00029
I21 0.00148 -0.00152 0.00097
I22 0.01262 -0.00529 0.01405
I23 -0.00090 -0.00125 0.00061
I24 -0.00088 -0.00007 0.00019

Cu2 moved by -0.01500 0.00000 0.00000
Zn1 -0.00226 0.00062 -0.00427
Zn2 0.00120 -0.00112 -0.00282
Zn3 -0.00089 0.00036 0.00072
Zn4 -0.00030 -0.00033 -0.00057
Zn5 -0.00026 0.00031 0.00025
Zn6 -0.00002 0.00291 -0.00069
Cu1 -0.00029 0.00039 -0.00044
Cu2 0.04307 -0.00221 -0.00273
Cu3 -0.00002 0.00030 0.00054
Cu4 -0.00117 -0.00001 0.00068
Cu5 0.00094 -0.00200 0.00040
Cu6 -0.00049 0.00016 0.00013
Ag1 -0.00038 -0.00018 0.00071
Ag2 -0.00024 -0.00013 -0.00066
Ag3 0.00041 0.00013 0.00057
Ag4 0.00027 0.00135 -0.00084
Ag5 0.00070 0.00052 -0.00085
Na1 -0.00026 0.00026 -0.00064
I1 0.00149 -0.00051 0.00061
I2 0.00005 0.00178 0.00110
I3 -0.00043 -0.00103 0.00042
I4 -0.00026 -0.00026 -0.00090
I5 -0.00009 -0.00003 0.00083
I6 0.00039 -0.00025 -0.00037
I7 -0.00027 -0.00125 0.00122
I8 -0.02525 -0.00746 0.01050
I9 -0.00103 0.00110 0.00020
I10 0.00100 0.00025 0.00036
I11 -0.00541 0.00346 0.00968
I12 0.00022 0.00003 -0.00068
I13 0.00223 -0.00102 0.00047
I14 0.00077 0.00057 -0.00050
I15 -0.00124 0.00007 -0.00003
I16 0.00071 -0.00011 0.00022
I17 0.00090 -0.00019 0.00000
I18 0.00018 0.00100 -0.00044
I19 -0.00063 -0.00056 -0.00001
I20 -0.00001 -0.00039 -0.00060
I21 0.00087 -0.00156 0.00138
I22 -0.01272 0.00549 -0.01301
I23 -0.00060 -0.00050 0.00014
I24 -0.00087 0.00004 -0.00009

Cu2 moved by -0.00427 0.01438 -0.00001
Zn1 0.00084 -0.00016 0.00016
Zn2 0.00075 -0.00019 -0.00126
Zn3 -0.00045 0.00053 0.00012
Zn4 -0.00020 0.00024 -0.00030
Zn5 0.00451 0.00177 -0.00087
Zn6 -0.00064 0.00482 -0.00066
Cu1 0.00002 0.00073 -0.00020
Cu2 0.01442 -0.03994 0.00276
Cu3 -0.00064 0.00164 0.00256
Cu4 -0.00028 0.00002 0.00068
Cu5 0.00096 0.00031 -0.00003
Cu6 -0.00050 0.00002 -0.00029
Ag1 -0.00010 0.00017 0.00035
Ag2 -0.00024 0.00009 -0.00090
Ag3 0.00089 -0.00001 0.00123
Ag4 0.00010 0.00125 -0.00026
Ag5 0.00065 0.00044 -0.00115
Na1 -0.00007 0.00031 -0.00049
I1 0.00033 -0.00065 0.00036
I2 -0.00046 0.00170 0.00022
I3 -0.00084 -0.00175 0.00066
I4 -0.00131 -0.00060 -0.00099
I5 -0.00008 -0.00097 0.00082
I6 0.00059 -0.00043 -0.00025
I7 -0.00055 -0.00065 0.00078
I8 0.00008 0.00014 -0.00159
I9 -0.00452 0.02636 -0.00857
I10 0.00044 0.00037 0.00105
I11 -0.00855 0.00679 0.01445
I12 0.00059 -0.00110 -0.00057
I13 0.00194 -0.00080 0.00035
I14 0.00028 0.00019 -0.00021
I15 -0.00110 -0.00042 -0.00084
I16 0.00048 -0.00022 0.00004
I17 0.00096 -0.00036 -0.00012
I18 0.00027 0.00052 -0.00074
I19 -0.00081 -0.00041 0.00033
I20 0.00006 -0.00040 -0.00058
I21 0.00112 -0.00143 0.00137
I22 -0.00761 0.00308 -0.00761
I23 -0.00071 -0.00096 0.00044
I24 -0.00061 -0.00004 -0.00024

Cu2 moved by 0.00427 -0.01438 0.00001
Zn1 0.00120 0.00036 -0.00063
Zn2 -0.00150 0.00266 0.00014
Zn3 -0.00018 -0.00016 0.00006
Zn4 0.00028 -0.00041 -0.00163
Zn5 -0.00618 0.00025 0.00110
Zn6 -0.00011 -0.00258 0.00135
Cu1 -0.00003 0.00016 -0.00035
Cu2 -0.01395 0.03688 -0.00100
Cu3 0.00052 -0.00140 -0.00127
Cu4 0.00107 0.00063 -0.00006
Cu5 0.00033 0.00074 -0.00001
Cu6 -0.00026 -0.00001 0.00011
Ag1 -0.00007 -0.00045 0.00066
Ag2 0.00012 -0.00035 -0.00038
Ag3 -0.00153 0.00066 -0.00123
Ag4 0.00059 0.00110 -0.00080
Ag5 0.00077 0.00045 -0.00087
Na1 -0.00019 0.00000 -0.00015
I1 -0.00005 -0.00066 0.00066
I2 0.00028 0.00164 0.00044
I3 0.00027 -0.00014 0.00008
I4 0.00005 -0.00056 -0.00057
I5 0.00047 0.00028 0.00058
I6 0.00008 0.00084 -0.00017
I7 -0.00095 -0.00089 0.00061
I8 -0.00075 -0.00100 0.00005
I9 0.00532 -0.02436 0.00838
I10 0.00150 0.00015 -0.00011
I11 0.00708 -0.00979 -0.01405
I12 -0.00039 0.00160 -0.00107
I13 0.00185 -0.00079 0.00040
I14 -0.00035 -0.00015 0.00006
I15 -0.00110 -0.00020 0.00029
I16 0.00049 -0.00054 -0.00079
I17 0.00055 0.00012 0.00080
I18 -0.00019 0.00155 0.00028
I19 -0.00132 -0.00030 -0.00006
I20 0.00000 -0.00027 -0.00032
I21 0.00124 -0.00165 0.00097
I22 0.00699 -0.00264 0.00786
I23 -0.00080 -0.00079 0.00030
I24 -0.00114 0.00000 0.00035

Cu2 moved by -0.00399 -0.00541 0.01341
Zn1 -0.00039 0.00092 -0.00357
Zn2 -0.00139 0.00320 0.00162
Zn3 0.00005 -0.00016 0.00076
Zn4 -0.00002 -0.00072 -0.00071
Zn5 -0.00397 0.00027 0.00071
Zn6 0.00062 0.00426 -0.00126
Cu1 -0.00033 0.00008 -0.00042
Cu2 0.01260 0.01531 -0.03714
Cu3 0.00043 -0.00056 -0.00102
Cu4 0.00176 0.00108 -0.00056
Cu5 0.00067 -0.00096 0.00026
Cu6 -0.00014 0.00035 0.00043
Ag1 -0.00004 -0.00014 0.00058
Ag2 -0.00034 0.00001 -0.00024
Ag3 0.00061 0.00018 0.00101
Ag4 0.00014 0.00090 -0.00046
Ag5 0.00066 0.00032 -0.00066
Na1 -0.00028 0.00003 -0.00011
I1 0.00066 -0.00060 0.00075
I2 -0.00027 0.00172 0.00066
I3 0.00003 -0.00048 0.00016
I4 -0.00037 -0.00071 -0.00045
I5 -0.00013 -0.00037 0.00093
I6 0.00035 -0.00059 -0.00074
I7 -0.00053 -0.00107 0.00101
I8 -0.01696 -0.00577 0.00812
I9 0.00254 -0.01545 0.00626
I10 0.00150 0.00040 -0.00003
I11 -0.00811 0.00462 0.01436
I12 0.00002 0.00094 -0.00060
I13 0.00189 -0.00055 0.00017
I14 0.00028 0.00034 -0.00031
I15 -0.00106 -0.00068 -0.00011
I16 0.00038 -0.00056 -0.00097
I17 0.00080 -0.00011 0.00004
I18 0.00005 0.00132 -0.00009
I19 -0.00172 -0.00035 -0.00043
I20 -0.00026 -0.00016 -0.00099
I21 0.00157 -0.00170 0.00055
I22 0.01019 -0.00428 0.01263
I23 -0.00073 -0.00037 0.00008
I24 -0.00077 0.00010 -0.00020

Cu2 moved by 0.00399 0.00541 -0.01341
Zn1 0.00244 -0.00073 0.00312
Zn2 0.00065 -0.00075 -0.00275
Zn3 -0.00069 0.00053 -0.00058
Zn4 0.00010 0.00055 -0.00122
Zn5 0.00233 0.00176 -0.00050
Zn6 -0.00139 -0.00203 0.00198
Cu1 0.00032 0.00081 -0.00013
Cu2 -0.01136 -0.01628 0.03718
Cu3 -0.00055 0.00080 0.00233
Cu4 -0.00098 -0.00043 0.00118
Cu5 0.00062 0.00203 -0.00030
Cu6 -0.00063 -0.00034 -0.00062
Ag1 -0.00013 -0.00014 0.00043
Ag2 0.00022 -0.00027 -0.00104
Ag3 -0.00126 0.00047 -0.00102
Ag4 0.00054 0.00145 -0.00061
Ag5 0.00076 0.00057 -0.00136
Na1 0.00003 0.00028 -0.00053
I1 -0.00038 -0.00071 0.00027
I2 0.00009 0.00161 -0.00002
I3 -0.00061 -0.00142 0.00059
I4 -0.00091 -0.00044 -0.00112
I5 0.00051 -0.00033 0.00048
I6 0.00031 0.00102 0.00032
I7 -0.00096 -0.00046 0.00038
I8 0.01508 0.00459 -0.00946
I9 -0.00179 0.01585 -0.00577
I10 0.00043 0.00013 0.00098
I11 0.00655 -0.00765 -0.01360
I12 0.00019 -0.00048 -0.00104
I13 0.00189 -0.00104 0.00058
I14 -0.00035 -0.00030 0.00016
I15 -0.00113 0.00006 -0.00045
I16 0.00059 -0.00020 0.00024
I17 0.00072 -0.00013 0.00064
I18 0.00003 0.00074 -0.00037
I19 -0.00042 -0.00036 0.00071
I20 0.00032 -0.00051 0.00010
I21 0.00078 -0.00138 0.00179
I22 -0.01024 0.00460 -0.01194
I23 -0.00077 -0.00137 0.00066
I24 -0.00097 -0.00013 0.00030

Cu3 moved by 0.01500 0.00000 0.00000
Zn1 0.00084 0.00054 0.00006
Zn2 -0.00099 -0.00243 0.00014
Zn3 -0.00027 0.00079 -0.00012
Zn4 0.00167 -0.00353 -0.00481
Zn5 0.00066 0.00091 -0.00038
Zn6 -0.00077 0.00042 0.00009
Cu1 -0.00038 0.00066 -0.00026
Cu2 0.00052 -0.00109 0.00035
Cu3 -0.04157 -0.00152 -0.00041
Cu4 0.00065 0.00033 0.00036
Cu5 0.00090 0.00052 -0.00006
Cu6 -0.00007 0.00009 -0.00029
Ag1 0.00145 -0.00034 0.00224
Ag2 -0.00010 -0.00003 -0.00075
Ag3 -0.00022 0.00016 -0.00033
Ag4 -0.00048 0.00224 0.00078
Ag5 0.00085 0.00037 -0.00127
Na1 -0.00011 0.00001 -0.00015
I1 0.00037 -0.00044 0.00041
I2 -0.00014 0.00143 -0.00015
I3 -0.00042 -0.00112 0.00055
I4 -0.00149 -0.00060 -0.00110
I5 0.00004 0.00002 0.00039
I6 0.00033 0.00020 -0.00028
I7 -0.00090 -0.00104 0.00026
I8 -0.00049 -0.00050 -0.00083
I9 0.00197 -0.00466 -0.00642
I10 0.00095 0.00030 0.00052
I11 -0.00082 -0.00100 0.00084
I12 0.00136 0.00037 -0.00008
I13 0.00174 -0.00129 0.00024
I14 -0.00022 -0.00008 -0.00011
I15 0.01489 -0.00113 0.01551
I16 0.00002 0.00038 -0.00101
I17 -0.00029 0.00012 0.00130
I18 0.02219 0.01283 -0.00755
I19 -0.00108 -0.00079 0.00023
I20 0.00010 -0.00037 -0.00031
I21 0.00152 -0.00121 0.00100
I22 -0.00052 0.00068 0.00006
I23 -0.00114 -0.00027 0.00074
I24 -0.00057 0.00006 0.00061

Cu3 moved by -0.01500 0.00000 0.00000
Zn1 0.00121 -0.00035 -0.00051
Zn2 0.00026 0.00489 -0.00128
Zn3 -0.00036 -0.00041 0.00030
Zn4 -0.00160 0.00335 0.00286
Zn5 -0.00228 0.00111 0.00059
Zn6 -0.00003 0.00182 0.00060
Cu1 0.00038 0.00023 -0.00029
Cu2 0.00060 0.00015 -0.00023
Cu3 0.04293 0.00303 -0.00032
Cu4 0.00013 0.00032 0.00027
Cu5 0.00040 0.00055 0.00001
Cu6 -0.00069 -0.00007 0.00009
Ag1 -0.00162 0.00006 -0.00122
Ag2 -0.00002 -0.00022 -0.00054
Ag3 -0.00043 0.00048 0.00032
Ag4 0.00116 0.00011 -0.00184
Ag5 0.00057 0.00052 -0.00076
Na1 -0.00014 0.00031 -0.00048
I1 -0.00011 -0.00087 0.00061
I2 -0.00004 0.00191 0.00081
I3 -0.00016 -0.00078 0.00019
I4 0.00020 -0.00056 -0.00047
I5 0.00036 -0.00070 0.00101
I6 0.00034 0.00023 -0.00013
I7 -0.00060 -0.00051 0.00113
I8 -0.00035 -0.00040 -0.00070
I9 -0.00123 0.00404 0.00696
I10 0.00097 0.00024 0.00044
I11 -0.00105 -0.00143 0.00050
I12 -0.00113 -0.00007 -0.00152
I13 0.00204 -0.00030 0.00051
I14 0.00015 0.00012 -0.00004
I15 -0.01630 0.00034 -0.01495
I16 0.00095 -0.00114 0.00027
I17 0.00180 -0.00036 -0.00061
I18 -0.02432 -0.01167 0.00807
I19 -0.00104 0.00007 0.00005
I20 -0.00004 -0.00031 -0.00058
I21 0.00083 -0.00187 0.00134
I22 -0.00021 -0.00029 0.00001
I23 -0.00037 -0.00146 0.00000
I24 -0.00117 -0.00010 -0.00049

Cu3 moved by -0.00427 0.01438 -0.00001
Zn1 0.00183 0.00022 -0.00046
Zn2 -0.00087 0.00264 -0.00110
Zn3 -0.00008 0.00018 0.00056
Zn4 -0.00056 -0.00063 -0.00107
Zn5 -0.00416 -0.00047 0.00070
Zn6 -0.00378 0.00170 -0.00353
Cu1 0.00249 0.00086 -0.00081
Cu2 0.00040 0.00117 -0.00022
Cu3 0.00949 -0.04117 0.00247
Cu4 0.00023 0.00056 0.00042
Cu5 0.00064 0.00080 -0.00008
Cu6 -0.00054 0.00015 -0.00019
Ag1 -0.00027 -0.00035 0.00058
Ag2 0.00002 -0.00011 -0.00083
Ag3 -0.00053 0.00035 -0.00027
Ag4 0.00078 0.00057 -0.00112
Ag5 0.00066 0.00064 -0.00067
Na1 -0.00026 0.00010 -0.00022
I1 -0.00074 -0.00125 0.00073
I2 -0.00011 0.00180 0.00064
I3 -0.00043 -0.00035 0.00052
I4 -0.00002 -0.00059 -0.00078
I5 0.00078 -0.00040 0.00087
I6 0.00049 0.00015 0.00041
I7 -0.00096 -0.00099 0.00067
I8 -0.00059 -0.00083 -0.00075
I9 -0.00197 0.01032 0.01468
I10 0.00165 0.00022 0.00000
I11 -0.00032 -0.00241 0.00153
I12 0.00108 0.02934 -0.00586
I13 0.00187 -0.00074 0.00021
I14 -0.00036 -0.00030 -0.00014
I15 -0.00862 0.00080 -0.00748
I16 0.00060 -0.00050 -0.00029
I17 0.00071 0.00001 0.00053
I18 0.00315 0.00241 -0.00054
I19 -0.00102 -0.00027 0.00014
I20 -0.00014 -0.00034 -0.00067
I21 0.00099 -0.00185 0.00135
I22 0.00002 -0.00038 0.00001
I23 -0.00067 -0.00108 0.00009
I24 -0.00093 0.00002 -0.00005

Cu3 moved by 0.00427 -0.01438 0.00001
Zn1 0.00021 -0.00003 0.00002
Zn2 0.00014 -0.00021 -0.00003
Zn3 -0.00056 0.00019 -0.00038
Zn4 0.00063 0.00049 -0.00082
Zn5 0.00253 0.00249 -0.00049
Zn6 0.00303 0.00056 0.00427
Cu1 -0.00251 0.00003 0.00027
Cu2 0.00073 -0.00211 0.00032
Cu3 -0.01025 0.03927 0.00058
Cu4 0.00054 0.00008 0.00020
Cu5 0.00065 0.00027 0.00003
Cu6 -0.00023 -0.00014 0.00000
Ag1 0.00010 0.00008 0.00041
Ag2 -0.00015 -0.00015 -0.00046
Ag3 -0.00012 0.00030 0.00028
Ag4 -0.00009 0.00179 0.00006
Ag5 0.00075 0.00025 -0.00135
Na1 0.00000 0.00021 -0.00042
I1 0.00102 -0.00006 0.00029
I2 -0.00006 0.00153 0.00000
I3 -0.00015 -0.00155 0.00022
I4 -0.00125 -0.00057 -0.00079
I5 -0.00040 -0.00030 0.00053
I6 0.00017 0.00027 -0.00085
I7 -0.00053 -0.00055 0.00073
I8 -0.00026 -0.00008 -0.00078
I9 0.00305 -0.01150 -0.01504
I10 0.00027 0.00031 0.00095
I11 -0.00156 -0.00001 -0.00020
I12 -0.00077 -0.02625 0.00336
I13 0.00191 -0.00085 0.00055
I14 0.00029 0.00034 -0.00001
I15 0.00649 -0.00135 0.00705
I16 0.00037 -0.00026 -0.00045
I17 0.00082 -0.00026 0.00015
I18 -0.00289 -0.00031 0.00002
I19 -0.00110 -0.00044 0.00013
I20 0.00020 -0.00033 -0.00023
I21 0.00137 -0.00123 0.00098
I22 -0.00075 0.00078 0.00007
I23 -0.00084 -0.00068 0.00065
I24 -0.00083 -0.00006 0.00016

Cu3 moved by -0.00399 -0.00541 0.01341
Zn1 0.00057 0.00016 0.00012
Zn2 -0.00019 -0.00184 -0.00003
Zn3 0.00000 -0.00018 0.00015
Zn4 -0.00073 0.00223 0.00146
Zn5 -0.00373 0.00046 0.00044
Zn6 0.00180 0.00120 0.00278
Cu1 -0.00142 0.00009 0.00008
Cu2 0.00074 0.00096 -0.00086
Cu3 0.01216 0.01692 -0.03792
Cu4 0.00028 0.00014 0.00015
Cu5 0.00055 0.00055 -0.00007
Cu6 -0.00013 -0.00023 0.00027
Ag1 -0.00104 0.00017 -0.00099
Ag2 -0.00013 -0.00034 -0.00017
Ag3 -0.00008 0.00061 0.00064
Ag4 0.00004 0.00194 0.00046
Ag5 0.00068 0.00014 -0.00070
Na1 -0.00025 0.00001 -0.00021
I1 0.00055 -0.00043 0.00040
I2 -0.00002 0.00150 -0.00002
I3 0.00019 -0.00076 -0.00006
I4 0.00013 -0.00058 -0.00032
I5 -0.00027 -0.00059 0.00086
I6 0.00014 0.00016 -0.00102
I7 -0.00062 -0.00053 0.00095
I8 -0.00040 -0.00064 -0.00082
I9 -0.00266 0.00923 0.01444
I10 0.00146 0.00029 -0.00004
I11 -0.00126 -0.00155 0.00005
I12 -0.00037 -0.01698 0.00204
I13 0.00186 -0.00096 0.00044
I14 0.00005 0.00019 0.00001
I15 0.01197 -0.00078 0.01144
I16 0.00035 0.00011 -0.00076
I17 0.00114 -0.00037 -0.00028
I18 -0.01969 -0.00804 0.00650
I19 -0.00114 -0.00011 0.00007
I20 -0.00005 -0.00025 -0.00060
I21 0.00136 -0.00095 0.00078
I22 -0.00049 0.00058 0.00064
I23 -0.00056 -0.00137 0.00032
I24 -0.00078 -0.00010 -0.00064

Cu3 moved by 0.00399 0.00541 -0.01341
Zn1 0.00149 0.00003 -0.00056
Zn2 -0.00054 0.00429 -0.00109
Zn3 -0.00063 0.00056 0.00002
Zn4 0.00081 -0.00241 -0.00338
Zn5 0.00209 0.00156 -0.00024
Zn6 -0.00257 0.00105 -0.00208
Cu1 0.00141 0.00081 -0.00062
Cu2 0.00038 -0.00190 0.00098
Cu3 -0.01186 -0.01670 0.03916
Cu4 0.00050 0.00051 0.00048
Cu5 0.00074 0.00052 0.00002
Cu6 -0.00064 0.00024 -0.00047
Ag1 0.00087 -0.00045 0.00200
Ag2 0.00001 0.00008 -0.00112
Ag3 -0.00057 0.00004 -0.00064
Ag4 0.00065 0.00041 -0.00152
Ag5 0.00074 0.00075 -0.00132
Na1 0.00000 0.00030 -0.00042
I1 -0.00028 -0.00087 0.00062
I2 -0.00015 0.00183 0.00068
I3 -0.00077 -0.00113 0.00080
I4 -0.00140 -0.00057 -0.00125
I5 0.00066 -0.00009 0.00054
I6 0.00053 0.00026 0.00060
I7 -0.00087 -0.00101 0.00043
I8 -0.00045 -0.00027 -0.00071
I9 0.00369 -0.01046 -0.01437
I10 0.00047 0.00024 0.00099
I11 -0.00062 -0.00087 0.00129
I12 0.00052 0.01852 -0.00380
I13 0.00193 -0.00063 0.00031
I14 -0.00012 -0.00015 -0.00015
I15 -0.01349 0.00013 -0.01154
I16 0.00062 -0.00087 0.00002
I17 0.00037 0.00013 0.00096
I18 0.01850 0.00974 -0.00668
I19 -0.00099 -0.00060 0.00021
I20 0.00011 -0.00042 -0.00030
I21 0.00100 -0.00213 0.00155
I22 -0.00022 -0.00019 -0.00056
I23 -0.00095 -0.00037 0.00042
I24 -0.00096 0.00006 0.00074

Cu4 moved by 0.01500 0.00000 0.00000
Zn1 0.00287 0.00002 -0.00045
Zn2 0.00094 -0.00201 -0.00463
Zn3 -0.00076 -0.00314 0.00061
Zn4 0.00004 0.00047 -0.00127
Zn5 -0.00114 0.00024 0.00004
Zn6 -0.00060 0.00168 0.00067
Cu1 -0.00003 -0.00037 0.00011
Cu2 0.00212 -0.00071 0.00197
Cu3 0.00020 0.00003 0.00057
Cu4 -0.04040 0.00133 -0.00145
Cu5 0.00088 0.00063 -0.00001
Cu6 -0.00124 0.00116 0.00111
Ag1 -0.00037 -0.00002 0.00056
Ag2 0.00010 -0.00030 -0.00101
Ag3 -0.00017 0.00011 0.00026
Ag4 0.00048 0.00110 -0.00078
Ag5 0.00099 0.00058 -0.00123
Na1 -0.00026 0.00024 -0.00044
I1 0.00224 -0.00509 -0.00707
I2 -0.00023 0.00172 0.00040
I3 -0.00023 -0.00057 0.00048
I4 -0.00024 -0.00278 0.00037
I5 0.00032 -0.00028 0.00063
I6 0.00030 -0.00018 -0.00086
I7 -0.00091 -0.00097 0.00082
I8 -0.00160 -0.00051 -0.00131
I9 0.00018 0.00012 -0.00005
I10 0.00103 0.00024 0.00046
I11 -0.00125 -0.00142 0.00025
I12 0.00005 0.00024 -0.00091
I13 0.00227 -0.00045 0.00025
I14 -0.00024 0.00051 -0.00005
I15 -0.00146 0.00035 0.00010
I16 0.00088 -0.00033 0.00020
I17 0.00067 -0.00045 0.00011
I18 -0.00010 0.00092 -0.00022
I19 0.01325 -0.00068 0.01482
I20 -0.00031 0.00025 -0.00088
I21 0.00023 -0.00131 0.00218
I22 0.02299 0.01089 -0.00510
I23 -0.00074 -0.00125 0.00053
I24 -0.00079 -0.00004 0.00022

Cu4 moved by -0.01500 0.00000 0.00000
Zn1 -0.00079 0.00016 -0.00001
Zn2 -0.00168 0.00445 0.00347
Zn3 0.00013 0.00351 -0.00044
Zn4 0.00003 -0.00063 -0.00065
Zn5 -0.00052 0.00177 0.00016
Zn6 -0.00017 0.00056 0.00004
Cu1 0.00002 0.00126 -0.00064
Cu2 -0.00100 -0.00023 -0.00184
Cu3 -0.00032 0.00021 0.00073
Cu4 0.04302 0.00050 0.00050
Cu5 0.00041 0.00044 -0.00004
Cu6 0.00047 -0.00114 -0.00130
Ag1 0.00021 -0.00026 0.00044
Ag2 -0.00023 0.00004 -0.00029
Ag3 -0.00048 0.00054 -0.00026
Ag4 0.00021 0.00125 -0.00029
Ag5 0.00042 0.00031 -0.00080
Na1 0.00001 0.00008 -0.00020
I1 -0.00201 0.00370 0.00792
I2 0.00006 0.00162 0.00026
I3 -0.00035 -0.00133 0.00028
I4 -0.00098 0.00145 -0.00190
I5 0.00007 -0.00041 0.00077
I6 0.00036 0.00060 0.00045
I7 -0.00058 -0.00057 0.00057
I8 0.00073 -0.00039 -0.00023
I9 0.00064 -0.00071 0.00068
I10 0.00089 0.00029 0.00050
I11 -0.00063 -0.00101 0.00108
I12 0.00016 0.00024 -0.00073
I13 0.00152 -0.00115 0.00050
I14 0.00017 -0.00047 -0.00010
I15 -0.00074 -0.00096 -0.00067
I16 0.00010 -0.00043 -0.00092
I17 0.00085 0.00021 0.00057
I18 0.00018 0.00114 -0.00024
I19 -0.01470 -0.00013 -0.01352
I20 0.00037 -0.00092 -0.00002
I21 0.00211 -0.00177 0.00016
I22 -0.02624 -0.01132 0.00589
I23 -0.00076 -0.00050 0.00022
I24 -0.00096 0.00000 -0.00011

Cu4 moved by -0.00427 0.01438 -0.00001
Zn1 -0.00241 -0.00135 0.00029
Zn2 -0.00092 0.00071 -0.00049
Zn3 -0.00086 0.00153 -0.00028
Zn4 0.00023 -0.00007 -0.00050
Zn5 -0.00418 0.00149 -0.00416
Zn6 0.00026 0.00110 0.00014
Cu1 -0.00019 0.00204 -0.00053
Cu2 0.00043 -0.00060 0.00033
Cu3 -0.00013 0.00039 0.00057
Cu4 0.01244 -0.04013 -0.00027
Cu5 0.00056 0.00073 0.00006
Cu6 0.00015 -0.00060 -0.00060
Ag1 0.00229 0.00035 -0.00013
Ag2 -0.00032 -0.00009 -0.00092
Ag3 -0.00057 0.00032 0.00019
Ag4 0.00030 0.00141 -0.00018
Ag5 0.00053 0.00056 -0.00114
Na1 0.00002 0.00013 -0.00050
I1 -0.00235 0.00939 0.01371
I2 0.00064 0.00162 -0.00025
I3 0.00029 -0.00214 0.00132
I4 -0.00055 0.02921 -0.00433
I5 -0.00039 -0.00074 0.00088
I6 0.00029 0.00042 0.00022
I7 -0.00082 -0.00009 0.00085
I8 -0.00007 -0.00047 -0.00084
I9 0.00105 -0.00036 0.00051
I10 0.00110 0.00026 0.00124
I11 -0.00106 -0.00132 0.00059
I12 -0.00002 -0.00009 -0.00078
I13 0.00175 -0.00102 0.00045
I14 0.00042 -0.00058 -0.00016
I15 -0.00099 -0.00052 -0.00064
I16 0.00038 -0.00029 -0.00039
I17 0.00081 -0.00020 0.00017
I18 -0.00026 0.00075 -0.00041
I19 -0.00668 0.00071 -0.00556
I20 0.00016 -0.00041 -0.00040
I21 0.00115 -0.00143 0.00132
I22 -0.00073 0.00020 0.00044
I23 -0.00075 -0.00079 0.00035
I24 -0.00102 -0.00003 -0.00016

Cu4 moved by 0.00427 -0.01438 0.00001
Zn1 0.00447 0.00154 -0.00073
Zn2 0.00018 0.00176 -0.00063
Zn3 0.00024 -0.00118 0.00047
Zn4 -0.00015 -0.00010 -0.00143
Zn5 0.00255 0.00055 0.00441
Zn6 -0.00104 0.00114 0.00057
Cu1 0.00018 -0.00115 -0.00002
Cu2 0.00069 -0.00033 -0.00023
Cu3 0.00001 -0.00015 0.00073
Cu4 -0.01216 0.03855 0.00248
Cu5 0.00073 0.00034 -0.00011
Cu6 -0.00092 0.00062 0.00041
Ag1 -0.00247 -0.00063 0.00114
Ag2 0.00020 -0.00017 -0.00036
Ag3 -0.00007 0.00033 -0.00019
Ag4 0.00038 0.00094 -0.00089
Ag5 0.00089 0.00033 -0.00088
Na1 -0.00027 0.00019 -0.00013
I1 0.00292 -0.01124 -0.01362
I2 -0.00082 0.00171 0.00090
I3 -0.00088 0.00025 -0.00059
I4 -0.00077 -0.02763 0.00204
I5 0.00079 0.00005 0.00052
I6 0.00037 0.00000 -0.00064
I7 -0.00066 -0.00145 0.00053
I8 -0.00076 -0.00044 -0.00068
I9 -0.00025 -0.00024 0.00013
I10 0.00082 0.00026 -0.00030
I11 -0.00080 -0.00111 0.00074
I12 0.00023 0.00057 -0.00086
I13 0.00204 -0.00057 0.00031
I14 -0.00049 0.00062 0.00002
I15 -0.00121 -0.00011 0.00007
I16 0.00058 -0.00047 -0.00035
I17 0.00071 -0.00004 0.00051
I18 0.00034 0.00131 -0.00005
I19 0.00458 -0.00135 0.00593
I20 -0.00010 -0.00027 -0.00050
I21 0.00122 -0.00165 0.00100
I22 0.00018 0.00020 -0.00039
I23 -0.00076 -0.00095 0.00039
I24 -0.00073 -0.00001 0.00026

Cu4 moved by -0.00399 -0.00541 0.01341
Zn1 -0.00202 -0.00052 0.00002
Zn2 -0.00102 0.00321 0.00142
Zn3 0.00000 -0.00314 0.00045
Zn4 0.00037 -0.00033 -0.00083
Zn5 0.00132 0.00104 0.00249
Zn6 -0.00072 0.00119 0.00084
Cu1 0.00025 0.00200 -0.00123
Cu2 -0.00030 -0.00008 -0.00163
Cu3 -0.00009 0.00016 0.00060
Cu4 0.01048 0.01339 -0.03185
Cu5 0.00051 0.00034 -0.00011
Cu6 -0.00081 0.00083 0.00096
Ag1 -0.00145 -0.00054 0.00079
Ag2 0.00023 0.00013 -0.00004
Ag3 -0.00057 0.00005 0.00013
Ag4 0.00031 0.00084 -0.00027
Ag5 0.00099 0.00019 -0.00060
Na1 -0.00026 -0.00008 0.00018
I1 -0.00334 0.00748 0.01383
I2 0.00049 0.00171 -0.00020
I3 -0.00061 -0.00129 -0.00018
I4 -0.00039 -0.01486 0.00059
I5 0.00047 -0.00019 0.00059
I6 0.00038 -0.00005 -0.00064
I7 -0.00029 -0.00068 0.00032
I8 0.00075 -0.00041 -0.00014
I9 -0.00006 -0.00049 0.00046
I10 0.00072 0.00021 -0.00042
I11 -0.00072 -0.00105 0.00079
I12 0.00004 0.00002 -0.00094
I13 0.00205 -0.00021 0.00007
I14 -0.00020 0.00042 0.00060
I15 -0.00096 -0.00077 -0.00028
I16 0.00065 -0.00060 -0.00101
I17 0.00069 -0.00023 0.00027
I18 0.00011 0.00117 -0.00009
I19 0.00887 -0.00030 0.01043
I20 -0.00013 0.00013 -0.00078
I21 0.00138 -0.00173 0.00070
I22 -0.01536 -0.00625 0.00452
I23 -0.00081 -0.00075 0.00030
I24 -0.00097 0.00004 -0.00012

Cu4 moved by 0.00399 0.00541 -0.01341
Zn1 0.00407 0.00071 -0.00049
Zn2 0.00027 -0.00077 -0.00255
Zn3 -0.00063 0.00350 -0.00026
Zn4 -0.00029 0.00017 -0.00109
Zn5 -0.00296 0.00099 -0.00228
Zn6 -0.00005 0.00105 -0.00013
Cu1 -0.00026 -0.00111 0.00069
Cu2 0.00142 -0.00085 0.00174
Cu3 -0.00003 0.00007 0.00070
Cu4 -0.00964 -0.01273 0.03253
Cu5 0.00079 0.00072 0.00006
Cu6 0.00004 -0.00081 -0.00114
Ag1 0.00128 0.00026 0.00021
Ag2 -0.00036 -0.00039 -0.00125
Ag3 -0.00008 0.00060 -0.00013
Ag4 0.00037 0.00152 -0.00079
Ag5 0.00042 0.00071 -0.00143
Na1 0.00001 0.00039 -0.00082
I1 0.00389 -0.00941 -0.01341
I2 -0.00065 0.00162 0.00086
I3 0.00003 -0.00060 0.00093
I4 -0.00100 0.01452 -0.00219
I5 -0.00008 -0.00050 0.00081
I6 0.00029 0.00047 0.00023
I7 -0.00120 -0.00086 0.00107
I8 -0.00158 -0.00049 -0.00139
I9 0.00088 -0.00011 0.00017
I10 0.00120 0.00032 0.00138
I11 -0.00115 -0.00138 0.00054
I12 0.00017 0.00046 -0.00071
I13 0.00174 -0.00138 0.00068
I14 0.00013 -0.00038 -0.00075
I15 -0.00124 0.00015 -0.00028
I16 0.00033 -0.00016 0.00027
I17 0.00083 -0.00001 0.00041
I18 -0.00003 0.00090 -0.00037
I19 -0.01038 -0.00042 -0.00967
I20 0.00019 -0.00081 -0.00012
I21 0.00097 -0.00135 0.00164
I22 0.01377 0.00646 -0.00436
I23 -0.00069 -0.00100 0.00044
I24 -0.00078 -0.00008 0.00022

Cu5 moved by 0.01500 0.00000 0.00000
Zn1 0.00055 -0.00060 -0.00036
Zn2 -0.00041 0.00179 -0.00086
Zn3 0.00119 -0.00303 -0.00392
Zn4 -0.00064 -0.00368 -0.00029
Zn5 -0.00096 0.00147 0.00038
Zn6 0.00124 0.00097 0.00001
Cu1 0.00157 0.00015 0.00170
Cu2 0.00027 -0.00022 0.00010
Cu3 0.00019 0.00019 0.00065
Cu4 0.00062 0.00030 0.00022
Cu5 -0.04050 0.00076 -0.00097
Cu6 -0.00024 -0.00007 -0.00032
Ag1 -0.00022 -0.00083 0.00074
Ag2 0.00007 -0.00040 -0.00041
Ag3 -0.00037 0.00044 -0.00010
Ag4 0.00064 0.00134 -0.00080
Ag5 -0.00007 0.00140 0.00021
Na1 -0.00002 0.00002 -0.00055
I1 -0.00006 -0.00023 0.00014
I2 -0.00001 0.00164 0.00036
I3 -0.00061 -0.00112 -0.00006
I4 -0.00067 -0.00063 -0.00085
I5 0.00211 -0.00453 -0.00706
I6 0.00024 0.00027 -0.00016
I7 -0.00064 -0.00059 0.00085
I8 0.00032 -0.00114 -0.00008
I9 0.00058 -0.00016 0.00022
I10 0.00101 0.00000 -0.00002
I11 -0.00109 -0.00139 0.00087
I12 -0.00092 0.00024 -0.00129
I13 0.00067 -0.00057 0.00143
I14 0.02322 0.01098 -0.00580
I15 -0.00108 -0.00075 -0.00016
I16 0.00062 -0.00040 -0.00018
I17 0.00098 0.00017 0.00023
I18 -0.00014 0.00144 -0.00024
I19 -0.00140 0.00019 0.00051
I20 0.00039 -0.00028 0.00015
I21 0.00105 -0.00192 0.00099
I22 -0.00052 0.00008 0.00002
I23 0.01433 -0.00199 0.01525
I24 -0.00129 0.00068 -0.00055

Cu5 moved by -0.01500 0.00000 0.00000
Zn1 0.00148 0.00078 -0.00011
Zn2 -0.00033 0.00067 -0.00027
Zn3 -0.00183 0.00338 0.00407
Zn4 0.00072 0.00351 -0.00164
Zn5 -0.00068 0.00055 -0.00016
Zn6 -0.00198 0.00127 0.00068
Cu1 -0.00158 0.00074 -0.00223
Cu2 0.00086 -0.00071 0.00001
Cu3 -0.00031 0.00005 0.00065
Cu4 0.00015 0.00035 0.00041
Cu5 0.04360 0.00161 -0.00078
Cu6 -0.00053 0.00009 0.00013
Ag1 0.00005 0.00055 0.00027
Ag2 -0.00019 0.00014 -0.00088
Ag3 -0.00027 0.00022 0.00010
Ag4 0.00004 0.00102 -0.00027
Ag5 0.00148 -0.00051 -0.00224
Na1 -0.00023 0.00029 -0.00010
I1 0.00033 -0.00107 0.00087
I2 -0.00016 0.00170 0.00030
I3 0.00003 -0.00079 0.00080
I4 -0.00061 -0.00053 -0.00072
I5 -0.00178 0.00380 0.00833
I6 0.00043 0.00015 -0.00025
I7 -0.00085 -0.00096 0.00055
I8 -0.00113 0.00005 -0.00140
I9 0.00024 -0.00044 0.00042
I10 0.00091 0.00053 0.00097
I11 -0.00078 -0.00103 0.00046
I12 0.00111 0.00024 -0.00036
I13 0.00309 -0.00102 -0.00066
I14 -0.02578 -0.01180 0.00643
I15 -0.00112 0.00012 -0.00041
I16 0.00035 -0.00036 -0.00056
I17 0.00054 -0.00042 0.00045
I18 0.00023 0.00062 -0.00022
I19 -0.00073 -0.00088 -0.00023
I20 -0.00033 -0.00040 -0.00103
I21 0.00130 -0.00115 0.00134
I22 -0.00020 0.00032 0.00006
I23 -0.01511 0.00004 -0.01345
I24 -0.00046 -0.00071 0.00065

Cu5 moved by -0.00427 0.01438 -0.00001
Zn1 -0.00219 0.00048 -0.00422
Zn2 -0.00014 0.00127 -0.00006
Zn3 -0.00102 -0.00031 0.00010
Zn4 -0.00042 0.00164 -0.00140
Zn5 -0.00003 0.00106 -0.00014
Zn6 -0.00362 -0.00021 0.00082
Cu1 -0.00020 0.00032 -0.00006
Cu2 0.00307 -0.00003 -0.00063
Cu3 -0.00015 0.00036 0.00077
Cu4 0.00041 0.00055 0.00026
Cu5 0.01190 -0.04201 0.00005
Cu6 -0.00044 0.00024 0.00020
Ag1 -0.00021 0.00141 0.00023
Ag2 -0.00030 -0.00008 -0.00049
Ag3 -0.00025 0.00034 -0.00019
Ag4 0.00017 0.00133 -0.00061
Ag5 0.00119 -0.00020 -0.00171
Na1 -0.00030 0.00025 -0.00047
I1 0.00082 -0.00066 0.00070
I2 0.00004 0.00166 0.00107
I3 -0.00045 -0.00114 0.00031
I4 -0.00079 -0.00087 -0.00074
I5 -0.00201 0.00863 0.01504
I6 0.00100 0.00012 -0.00068
I7 -0.00018 -0.00183 0.00159
I8 0.00029 0.03144 -0.00449
I9 -0.00038 -0.00086 0.00055
I10 0.00089 0.00045 0.00085
I11 -0.00108 -0.00068 0.00085
I12 0.00052 0.00024 -0.00087
I13 0.00193 -0.00067 0.00053
I14 0.00098 0.00051 0.00005
I15 -0.00110 -0.00020 -0.00034
I16 0.00026 -0.00036 -0.00068
I17 0.00061 -0.00045 0.00052
I18 0.00048 0.00046 -0.00037
I19 -0.00098 -0.00056 -0.00017
I20 -0.00007 -0.00028 -0.00047
I21 0.00127 -0.00156 0.00099
I22 -0.00072 -0.00013 -0.00006
I23 -0.00808 0.00060 -0.00683
I24 -0.00072 -0.00024 0.00020

Cu5 moved by 0.00427 -0.01438 0.00001
Zn1 0.00427 -0.00028 0.00381
Zn2 -0.00059 0.00118 -0.00108
Zn3 0.00038 0.00070 0.00011
Zn4 0.00052 -0.00182 -0.00052
Zn5 -0.00162 0.00096 0.00036
Zn6 0.00286 0.00245 -0.00011
Cu1 0.00018 0.00058 -0.00050
Cu2 -0.00196 -0.00090 0.00075
Cu3 0.00002 -0.00012 0.00053
Cu4 0.00036 0.00009 0.00037
Cu5 -0.01127 0.04055 0.00127
Cu6 -0.00032 -0.00023 -0.00039
Ag1 0.00004 -0.00169 0.00078
Ag2 0.00018 -0.00018 -0.00080
Ag3 -0.00040 0.00031 0.00019
Ag4 0.00052 0.00102 -0.00045
Ag5 0.00022 0.00110 -0.00032
Na1 0.00005 0.00007 -0.00016
I1 -0.00056 -0.00065 0.00032
I2 -0.00021 0.00167 -0.00044
I3 -0.00013 -0.00076 0.00043
I4 -0.00049 -0.00029 -0.00083
I5 0.00263 -0.00970 -0.01452
I6 -0.00034 0.00030 0.00027
I7 -0.00132 0.00030 -0.00021
I8 -0.00102 -0.02950 0.00229
I9 0.00121 0.00027 0.00008
I10 0.00104 0.00008 0.00010
I11 -0.00078 -0.00175 0.00048
I12 -0.00031 0.00024 -0.00076
I13 0.00186 -0.00092 0.00021
I14 -0.00087 -0.00046 -0.00024
I15 -0.00110 -0.00042 -0.00023
I16 0.00071 -0.00040 -0.00006
I17 0.00091 0.00021 0.00016
I18 -0.00040 0.00161 -0.00008
I19 -0.00114 -0.00016 0.00045
I20 0.00013 -0.00040 -0.00043
I21 0.00108 -0.00151 0.00134
I22 0.00000 0.00054 0.00014
I23 0.00669 -0.00230 0.00777
I24 -0.00103 0.00021 -0.00009

Cu5 moved by -0.00399 -0.00541 0.01341
Zn1 0.00313 0.00007 0.00189
Zn2 -0.00001 0.00092 -0.00047
Zn3 -0.00079 0.00210 0.00216
Zn4 0.00004 -0.00336 -0.00024
Zn5 -0.00123 0.00105 0.00045
Zn6 -0.00373 0.00037 0.00077
Cu1 -0.00088 0.00085 -0.00199
Cu2 -0.00065 -0.00084 0.00042
Cu3 -0.00015 -0.00006 0.00053
Cu4 0.00030 0.00033 0.00032
Cu5 0.01192 0.01567 -0.03547
Cu6 -0.00043 -0.00028 0.00018
Ag1 0.00007 0.00127 -0.00029
Ag2 -0.00032 -0.00043 -0.00055
Ag3 -0.00041 0.00009 0.00048
Ag4 0.00064 0.00086 -0.00011
Ag5 0.00028 0.00129 0.00007
Na1 0.00012 0.00046 0.00022
I1 -0.00028 -0.00089 0.00067
I2 -0.00030 0.00162 -0.00054
I3 -0.00009 -0.00076 0.00051
I4 -0.00074 -0.00077 -0.00085
I5 -0.00319 0.00935 0.01619
I6 0.00100 0.00024 -0.00077
I7 -0.00096 -0.00103 0.00028
I8 -0.00082 -0.01681 0.00086
I9 0.00072 -0.00015 0.00024
I10 0.00104 0.00008 0.00008
I11 -0.00046 -0.00101 0.00022
I12 0.00111 0.00023 -0.00030
I13 0.00203 -0.00098 -0.00009
I14 -0.01677 -0.00711 0.00525
I15 -0.00118 -0.00011 -0.00034
I16 0.00039 -0.00029 -0.00060
I17 0.00093 0.00042 -0.00004
I18 -0.00009 0.00150 0.00049
I19 -0.00090 -0.00081 0.00003
I20 0.00014 -0.00041 -0.00113
I21 0.00114 -0.00170 0.00113
I22 -0.00027 0.00035 0.00010
I23 0.01071 -0.00185 0.01059
I24 -0.00103 0.00051 -0.00036

Cu5 moved by 0.00399 0.00541 -0.01341
Zn1 -0.00108 0.00012 -0.00235
Zn2 -0.00072 0.00154 -0.00067
Zn3 0.00015 -0.00174 -0.00197
Zn4 0.00004 0.00319 -0.00167
Zn5 -0.00041 0.00097 -0.00024
Zn6 0.00295 0.00187 -0.00008
Cu1 0.00087 0.00005 0.00144
Cu2 0.00178 -0.00009 -0.00031
Cu3 0.00003 0.00029 0.00077
Cu4 0.00047 0.00032 0.00031
Cu5 -0.01057 -0.01443 0.03561
Cu6 -0.00033 0.00029 -0.00037
Ag1 -0.00024 -0.00155 0.00129
Ag2 0.00019 0.00017 -0.00074
Ag3 -0.00024 0.00056 -0.00048
Ag4 0.00005 0.00149 -0.00096
Ag5 0.00113 -0.00040 -0.00209
Na1 -0.00037 -0.00014 -0.00086
I1 0.00055 -0.00041 0.00035
I2 0.00013 0.00172 0.00119
I3 -0.00049 -0.00114 0.00023
I4 -0.00054 -0.00039 -0.00072
I5 0.00390 -0.01077 -0.01557
I6 -0.00033 0.00019 0.00035
I7 -0.00053 -0.00051 0.00111
I8 -0.00008 0.01676 -0.00237
I9 0.00010 -0.00044 0.00040
I10 0.00089 0.00045 0.00088
I11 -0.00141 -0.00142 0.00112
I12 -0.00089 0.00025 -0.00134
I13 0.00175 -0.00060 0.00085
I14 0.01572 0.00693 -0.00529
I15 -0.00101 -0.00051 -0.00023
I16 0.00058 -0.00046 -0.00014
I17 0.00059 -0.00065 0.00072
I18 0.00018 0.00056 -0.00094
I19 -0.00123 0.00010 0.00025
I20 -0.00007 -0.00026 0.00024
I21 0.00122 -0.00137 0.00121
I22 -0.00045 0.00005 -0.00002
I23 -0.01156 0.00002 -0.00937
I24 -0.00071 -0.00055 0.00047

Cu6 moved by 0.01500 0.00000 0.00000
Zn1 0.00147 -0.00006 -0.00074
Zn2 0.00299 0.00089 0.00446
Zn3 -0.00045 -0.00124 0.00098
Zn4 -0.00008 0.00061 -0.00118
Zn5 -0.00063 0.00106 -0.00025
Zn6 -0.00175 0.00360 0.00257
Cu1 0.00009 0.00020 -0.00055
Cu2 0.00067 -0.00056 0.00032
Cu3 0.00025 0.00005 0.00100
Cu4 -0.00048 0.00063 -0.00030
Cu5 0.00079 0.00052 -0.00005
Cu6 -0.03943 0.00441 0.00209
Ag1 -0.00009 -0.00015 0.00045
Ag2 0.00140 0.00008 -0.00108
Ag3 -0.00053 0.00020 0.00026
Ag4 0.00062 0.00106 -0.00063
Ag5 0.00093 0.00071 -0.00101
Na1 -0.00049 0.00216 -0.00087
I1 0.00001 -0.00045 0.00126
I2 -0.00023 0.00177 0.00064
I3 -0.00055 -0.00081 0.00060
I4 -0.00050 -0.00055 -0.00060
I5 0.00038 -0.00035 0.00057
I6 0.00936 -0.00546 0.01072
I7 -0.00079 -0.00078 0.00090
I8 -0.00041 -0.00043 -0.00072
I9 0.00027 -0.00026 0.00026
I10 0.00064 0.00008 0.00073
I11 -0.00084 -0.00144 0.00031
I12 -0.00032 0.00008 -0.00157
I13 0.00219 -0.00097 0.00007
I14 -0.00005 0.00029 0.00010
I15 -0.00171 0.00021 -0.00092
I16 0.02606 0.00351 -0.01104
I17 0.00149 -0.00190 0.00070
I18 -0.00015 0.00104 -0.00008
I19 0.00300 -0.00466 -0.00760
I20 -0.00009 -0.00009 -0.00055
I21 -0.00052 -0.00185 0.00100
I22 -0.00066 -0.00005 -0.00072
I23 -0.00064 -0.00088 0.00041
I24 -0.00122 -0.00023 0.00008

Cu6 moved by -0.01500 0.00000 0.00000
Zn1 0.00059 0.00025 0.00030
Zn2 -0.00372 0.00156 -0.00554
Zn3 -0.00018 0.00160 -0.00079
Zn4 0.00018 -0.00076 -0.00076
Zn5 -0.00102 0.00096 0.00046
Zn6 0.00098 -0.00134 -0.00186
Cu1 -0.00010 0.00069 0.00000
Cu2 0.00045 -0.00037 -0.00021
Cu3 -0.00037 0.00019 0.00030
Cu4 0.00124 0.00003 0.00091
Cu5 0.00050 0.00055 0.00000
Cu6 0.04110 -0.00347 -0.00364
Ag1 -0.00008 -0.00013 0.00056
Ag2 -0.00152 -0.00034 -0.00021
Ag3 -0.00012 0.00045 -0.00025
Ag4 0.00007 0.00129 -0.00043
Ag5 0.00048 0.00018 -0.00102
Na1 0.00024 -0.00184 0.00023
I1 0.00026 -0.00086 -0.00022
I2 0.00005 0.00156 0.00001
I3 -0.00002 -0.00109 0.00016
I4 -0.00078 -0.00061 -0.00097
I5 0.00002 -0.00034 0.00084
I6 -0.00839 0.00571 -0.01044
I7 -0.00070 -0.00076 0.00049
I8 -0.00043 -0.00047 -0.00081
I9 0.00054 -0.00034 0.00037
I10 0.00128 0.00044 0.00023
I11 -0.00102 -0.00099 0.00102
I12 0.00052 0.00040 -0.00008
I13 0.00160 -0.00062 0.00068
I14 -0.00003 -0.00024 -0.00024
I15 -0.00050 -0.00082 0.00035
I16 -0.02785 -0.00479 0.01108
I17 0.00007 0.00148 0.00002
I18 0.00024 0.00102 -0.00038
I19 -0.00513 0.00387 0.00771
I20 0.00015 -0.00059 -0.00035
I21 0.00286 -0.00123 0.00133
I22 -0.00006 0.00044 0.00079
I23 -0.00086 -0.00087 0.00034
I24 -0.00053 0.00020 0.00003

Cu6 moved by -0.00427 0.01438 -0.00001
Zn1 0.00068 0.00030 0.00045
Zn2 -0.00085 0.00116 -0.00092
Zn3 -0.00068 0.00382 -0.00091
Zn4 0.00520 0.00067 -0.00181
Zn5 -0.00088 0.00130 0.00022
Zn6 0.00088 -0.00048 -0.00076
Cu1 -0.00017 0.00060 -0.00044
Cu2 0.00038 -0.00047 0.00029
Cu3 -0.00007 0.00030 0.00039
Cu4 0.00173 -0.00004 0.00158
Cu5 0.00053 0.00075 -0.00025
Cu6 0.01452 -0.03960 0.00294
Ag1 -0.00015 -0.00018 0.00037
Ag2 -0.00071 -0.00049 -0.00037
Ag3 -0.00101 0.00170 0.00186
Ag4 0.00042 0.00144 -0.00065
Ag5 0.00066 0.00068 -0.00089
Na1 0.00017 -0.00007 -0.00034
I1 0.00027 -0.00107 -0.00029
I2 0.00015 0.00133 -0.00020
I3 -0.00011 -0.00102 0.00043
I4 -0.00067 -0.00067 -0.00100
I5 0.00021 -0.00028 0.00080
I6 -0.00605 0.00435 -0.00721
I7 -0.00074 -0.00082 0.00073
I8 -0.00024 -0.00049 -0.00091
I9 0.00038 -0.00028 0.00037
I10 0.00104 0.00025 0.00044
I11 -0.00096 -0.00132 0.00023
I12 0.00022 0.00040 -0.00020
I13 0.00156 -0.00138 0.00065
I14 0.00034 -0.00063 -0.00011
I15 -0.00090 -0.00034 -0.00010
I16 -0.00337 -0.00158 0.00093
I17 -0.00235 0.02819 -0.00996
I18 -0.00035 0.00102 0.00021
I19 -0.00773 0.00739 0.01298
I20 0.00052 -0.00144 -0.00004
I21 0.00158 -0.00151 0.00109
I22 -0.00056 0.00031 -0.00012
I23 -0.00133 -0.00175 0.00067
I24 -0.00158 -0.00005 -0.00017

Cu6 moved by 0.00427 -0.01438 0.00001
Zn1 0.00137 -0.00011 -0.00090
Zn2 0.00010 0.00130 -0.00024
Zn3 0.00006 -0.00345 0.00107
Zn4 -0.00515 -0.00084 -0.00011
Zn5 -0.00076 0.00072 0.00000
Zn6 -0.00168 0.00274 0.00149
Cu1 0.00016 0.00030 -0.00009
Cu2 0.00074 -0.00047 -0.00018
Cu3 -0.00005 -0.00007 0.00091
Cu4 -0.00096 0.00069 -0.00095
Cu5 0.00076 0.00032 0.00021
Cu6 -0.01598 0.03769 -0.00146
Ag1 -0.00002 -0.00010 0.00064
Ag2 0.00060 0.00024 -0.00092
Ag3 0.00037 -0.00106 -0.00188
Ag4 0.00027 0.00091 -0.00041
Ag5 0.00075 0.00020 -0.00114
Na1 -0.00042 0.00038 -0.00030
I1 0.00000 -0.00024 0.00131
I2 -0.00032 0.00201 0.00085
I3 -0.00048 -0.00087 0.00032
I4 -0.00061 -0.00049 -0.00057
I5 0.00019 -0.00041 0.00061
I6 0.00680 -0.00390 0.00698
I7 -0.00075 -0.00072 0.00066
I8 -0.00060 -0.00041 -0.00062
I9 0.00044 -0.00032 0.00027
I10 0.00089 0.00028 0.00051
I11 -0.00090 -0.00111 0.00111
I12 -0.00002 0.00009 -0.00146
I13 0.00223 -0.00022 0.00010
I14 -0.00041 0.00066 -0.00004
I15 -0.00129 -0.00029 -0.00046
I16 0.00451 0.00077 -0.00167
I17 0.00398 -0.02591 0.00974
I18 0.00045 0.00104 -0.00069
I19 0.00594 -0.00866 -0.01363
I20 -0.00045 0.00077 -0.00086
I21 0.00078 -0.00156 0.00124
I22 -0.00017 0.00009 0.00021
I23 -0.00017 0.00002 0.00006
I24 -0.00015 0.00001 0.00029

Cu6 moved by -0.00399 -0.00541 0.01341
Zn1 0.00079 -0.00030 0.00015
Zn2 -0.00153 0.00168 -0.00395
Zn3 0.00034 0.00295 -0.00148
Zn4 -0.00332 -0.00080 -0.00028
Zn5 -0.00031 0.00059 0.00065
Zn6 -0.00167 0.00332 0.00307
Cu1 0.00030 0.00080 0.00017
Cu2 0.00038 -0.00068 0.00023
Cu3 -0.00034 -0.00006 0.00088
Cu4 0.00128 0.00020 0.00137
Cu5 0.00043 0.00068 0.00037
Cu6 0.01131 0.01574 -0.03939
Ag1 -0.00019 -0.00029 0.00078
Ag2 0.00139 0.00066 -0.00114
Ag3 0.00022 -0.00035 -0.00150
Ag4 0.00030 0.00128 -0.00053
Ag5 0.00052 0.00005 -0.00112
Na1 -0.00013 -0.00087 -0.00012
I1 0.00018 -0.00066 0.00001
I2 -0.00008 0.00180 0.00037
I3 -0.00074 -0.00083 -0.00011
I4 -0.00100 -0.00039 -0.00128
I5 0.00056 -0.00049 0.00008
I6 0.01162 -0.00586 0.01486
I7 -0.00076 -0.00044 0.00040
I8 -0.00035 -0.00036 -0.00097
I9 0.00043 -0.00018 0.00015
I10 0.00105 0.00036 0.00032
I11 -0.00076 -0.00164 0.00072
I12 -0.00008 0.00007 -0.00169
I13 0.00164 -0.00095 0.00054
I14 -0.00004 -0.00064 -0.00053
I15 -0.00091 -0.00048 -0.00012
I16 -0.01595 -0.00301 0.00665
I17 0.00251 -0.01704 0.00629
I18 0.00057 0.00112 -0.00069
I19 -0.00803 0.00663 0.01489
I20 0.00002 0.00002 -0.00028
I21 0.00184 -0.00135 0.00148
I22 -0.00056 0.00031 0.00019
I23 -0.00039 -0.00029 0.00008
I24 -0.00054 -0.00029 0.00047

Cu6 moved by 0.00399 0.00541 -0.01341
Zn1 0.00126 0.00049 -0.00060
Zn2 0.00080 0.00078 0.00280
Zn3 -0.00097 -0.00259 0.00167
Zn4 0.00340 0.00064 -0.00166
Zn5 -0.00133 0.00143 -0.00043
Zn6 0.00090 -0.00110 -0.00235
Cu1 -0.00031 0.00009 -0.00072
Cu2 0.00074 -0.00026 -0.00012
Cu3 0.00022 0.00030 0.00042
Cu4 -0.00051 0.00045 -0.00075
Cu5 0.00086 0.00039 -0.00042
Cu6 -0.01234 -0.01593 0.03898
Ag1 0.00002 0.00001 0.00023
Ag2 -0.00152 -0.00092 -0.00014
Ag3 -0.00087 0.00099 0.00150
Ag4 0.00039 0.00108 -0.00054
Ag5 0.00089 0.00084 -0.00091
Na1 -0.00013 0.00118 -0.00051
I1 0.00009 -0.00064 0.00101
I2 -0.00010 0.00154 0.00028
I3 0.00016 -0.00107 0.00085
I4 -0.00028 -0.00077 -0.00029
I5 -0.00017 -0.00020 0.00132
I6 -0.01012 0.00612 -0.01429
I7 -0.00073 -0.00110 0.00099
I8 -0.00049 -0.00054 -0.00056
I9 0.00039 -0.00042 0.00049
I10 0.00087 0.00017 0.00063
I11 -0.00111 -0.00079 0.00062
I12 0.00029 0.00042 0.00005
I13 0.00214 -0.00064 0.00021
I14 -0.00003 0.00069 0.00039
I15 -0.00129 -0.00014 -0.00046
I16 0.01611 0.00218 -0.00733
I17 -0.00103 0.01790 -0.00577
I18 -0.00049 0.00094 0.00023
I19 0.00619 -0.00798 -0.01525
I20 0.00004 -0.00071 -0.00061
I21 0.00052 -0.00173 0.00085
I22 -0.00017 0.00008 -0.00012
I23 -0.00111 -0.00145 0.00067
I24 -0.00121 0.00025 -0.00036

Ag1 moved by 0.01500 0.00000 0.00000
Zn1 0.00051 -0.00181 0.00079
Zn2 0.00015 0.00106 -0.00118
Zn3 -0.00009 0.00041 -0.00033
Zn4 -0.00164 0.00193 0.00124
Zn5 0.00250 0.00022 0.00409
Zn6 -0.00068 0.00176 0.00019
Cu1 0.00032 0.00053 -0.00050
Cu2 0.00086 -0.00039 0.00022
Cu3 0.00148 0.00038 0.00015
Cu4 0.00010 0.00272 -0.00033
Cu5 0.00051 0.00036 0.00005
Cu6 -0.00039 -0.00006 -0.00024
Ag1 -0.04295 0.00300 0.00055
Ag2 0.00020 -0.00024 -0.00025
Ag3 -0.00012 0.00031 -0.00002
Ag4 0.00043 0.00107 -0.00081
Ag5 0.00084 0.00031 -0.00061
Na1 -0.00074 0.00043 -0.00054
I1 0.00045 -0.00090 0.00041
I2 -0.00009 0.00214 0.00059
I3 -0.00086 -0.00045 -0.00020
I4 0.02640 0.00805 -0.01184
I5 -0.00110 -0.00124 0.00085
I6 0.00023 0.00017 -0.00007
I7 0.00294 -0.00794 -0.01024
I8 -0.00056 -0.00014 -0.00097
I9 -0.00104 -0.00049 0.00023
I10 0.00070 0.00010 -0.00052
I11 -0.00082 -0.00115 0.00064
I12 -0.00025 0.00002 -0.00068
I13 0.00178 -0.00077 0.00059
I14 -0.00013 0.00007 0.00016
I15 -0.00162 -0.00008 0.00000
I16 0.00052 -0.00033 -0.00027
I17 0.00112 -0.00013 0.00013
I18 0.01410 -0.00453 0.01766
I19 -0.00115 -0.00072 0.00039
I20 0.00001 -0.00043 -0.00028
I21 0.00090 -0.00134 0.00105
I22 -0.00114 -0.00032 0.00048
I23 -0.00059 -0.00139 0.00001
I24 -0.00110 -0.00020 -0.00060

Ag1 moved by -0.01500 0.00000 0.00000
Zn1 0.00155 0.00199 -0.00122
Zn2 -0.00089 0.00140 0.00004
Zn3 -0.00055 -0.00004 0.00051
Zn4 0.00172 -0.00209 -0.00317
Zn5 -0.00415 0.00179 -0.00385
Zn6 -0.00008 0.00049 0.00051
Cu1 -0.00033 0.00036 -0.00005
Cu2 0.00027 -0.00054 -0.00011
Cu3 -0.00159 -0.00014 0.00116
Cu4 0.00067 -0.00207 0.00096
Cu5 0.00078 0.00070 -0.00009
Cu6 -0.00038 0.00007 0.00005
Ag1 0.04443 -0.00200 -0.00090
Ag2 -0.00032 -0.00002 -0.00104
Ag3 -0.00052 0.00034 0.00001
Ag4 0.00026 0.00128 -0.00026
Ag5 0.00057 0.00058 -0.00142
Na1 0.00049 -0.00012 -0.00010
I1 -0.00018 -0.00041 0.00061
I2 -0.00009 0.00120 0.00007
I3 0.00028 -0.00144 0.00094
I4 -0.02979 -0.00997 0.01092
I5 0.00152 0.00031 0.00060
I6 0.00044 0.00025 -0.00034
I7 -0.00448 0.00629 0.01142
I8 -0.00028 -0.00077 -0.00056
I9 0.00185 -0.00011 0.00040
I10 0.00122 0.00043 0.00147
I11 -0.00105 -0.00128 0.00070
I12 0.00046 0.00046 -0.00096
I13 0.00200 -0.00082 0.00016
I14 0.00005 -0.00004 -0.00031
I15 -0.00057 -0.00054 -0.00056
I16 0.00045 -0.00043 -0.00047
I17 0.00039 -0.00012 0.00055
I18 -0.01354 0.00642 -0.01726
I19 -0.00098 0.00001 -0.00011
I20 0.00005 -0.00025 -0.00062
I21 0.00145 -0.00174 0.00129
I22 0.00041 0.00072 -0.00040
I23 -0.00092 -0.00035 0.00072
I24 -0.00065 0.00016 0.00071

Ag1 moved by -0.00427 0.01438 -0.00001
Zn1 0.00083 0.00422 -0.00130
Zn2 -0.00058 0.00152 -0.00066
Zn3 -0.00043 0.00058 0.00078
Zn4 0.00110 -0.00139 -0.00167
Zn5 -0.00119 0.00069 0.00046
Zn6 0.00460 0.00182 -0.00087
Cu1 0.00004 0.00082 -0.00049
Cu2 0.00052 -0.00017 0.00015
Cu3 -0.00069 -0.00022 0.00096
Cu4 0.00058 0.00016 0.00031
Cu5 0.00002 0.00194 0.00182
Cu6 -0.00039 -0.00002 -0.00024
Ag1 0.01441 -0.04139 0.00366
Ag2 0.00001 0.00004 -0.00088
Ag3 -0.00054 0.00055 -0.00026
Ag4 0.00024 0.00115 -0.00072
Ag5 0.00044 0.00054 -0.00076
Na1 0.00076 -0.00041 0.00055
I1 -0.00017 -0.00131 0.00069
I2 0.00030 0.00078 0.00029
I3 -0.00011 -0.00089 0.00051
I4 0.00075 -0.00216 -0.00141
I5 -0.00286 0.03018 -0.01024
I6 -0.00016 0.00032 0.00038
I7 -0.00986 0.00913 0.01799
I8 0.00009 -0.00169 -0.00045
I9 0.00063 -0.00024 0.00013
I10 0.00068 0.00024 0.00035
I11 -0.00148 -0.00220 0.00100
I12 -0.00062 0.00017 -0.00100
I13 0.00205 -0.00095 0.00002
I14 0.00011 -0.00050 -0.00053
I15 -0.00085 -0.00036 -0.00003
I16 0.00059 -0.00044 -0.00034
I17 0.00062 -0.00001 0.00055
I18 -0.00819 0.00215 -0.00967
I19 -0.00103 -0.00043 0.00019
I20 0.00028 -0.00035 -0.00076
I21 0.00119 -0.00153 0.00120
I22 -0.00010 0.00036 -0.00004
I23 -0.00076 -0.00081 -0.00015
I24 -0.00084 0.00012 0.00045

Ag1 moved by 0.00427 -0.01438 0.00001
Zn1 0.00124 -0.00404 0.00083
Zn2 -0.00016 0.00094 -0.00047
Zn3 -0.00020 -0.00021 -0.00061
Zn4 -0.00103 0.00123 -0.00024
Zn5 -0.00045 0.00133 -0.00026
Zn6 -0.00539 0.00042 0.00158
Cu1 -0.00005 0.00007 -0.00005
Cu2 0.00060 -0.00077 -0.00004
Cu3 0.00057 0.00047 0.00034
Cu4 0.00019 0.00048 0.00031
Cu5 0.00127 -0.00087 -0.00187
Cu6 -0.00037 0.00003 0.00005
Ag1 -0.01531 0.03931 -0.00108
Ag2 -0.00013 -0.00030 -0.00040
Ag3 -0.00011 0.00010 0.00026
Ag4 0.00045 0.00121 -0.00034
Ag5 0.00098 0.00035 -0.00127
Na1 -0.00101 0.00072 -0.00119
I1 0.00043 0.00000 0.00033
I2 -0.00047 0.00255 0.00036
I3 -0.00047 -0.00101 0.00024
I4 -0.00180 0.00105 -0.00018
I5 0.00333 -0.02873 0.01085
I6 0.00083 0.00011 -0.00081
I7 0.00875 -0.01117 -0.01746
I8 -0.00094 0.00080 -0.00108
I9 0.00019 -0.00035 0.00050
I10 0.00124 0.00029 0.00061
I11 -0.00039 -0.00022 0.00033
I12 0.00083 0.00031 -0.00064
I13 0.00173 -0.00063 0.00073
I14 -0.00019 0.00054 0.00039
I15 -0.00135 -0.00026 -0.00054
I16 0.00039 -0.00031 -0.00040
I17 0.00090 -0.00024 0.00013
I18 0.00830 0.00000 0.00934
I19 -0.00110 -0.00028 0.00009
I20 -0.00022 -0.00032 -0.00014
I21 0.00117 -0.00156 0.00113
I22 -0.00062 0.00004 0.00012
I23 -0.00075 -0.00093 0.00090
I24 -0.00091 -0.00015 -0.00035

Ag1 moved by -0.00399 -0.00541 0.01341
Zn1 0.00199 0.00296 -0.00191
Zn2 0.00002 0.00082 0.00004
Zn3 -0.00027 -0.00047 0.00029
Zn4 -0.00099 0.00189 0.00135
Zn5 -0.00223 0.00193 -0.00286
Zn6 -0.00364 0.00040 0.00114
Cu1 -0.00004 0.00040 -0.00015
Cu2 0.00028 -0.00080 -0.00011
Cu3 0.00115 0.00069 -0.00009
Cu4 0.00047 -0.00109 0.00063
Cu5 0.00114 -0.00013 -0.00155
Cu6 -0.00043 -0.00010 0.00022
Ag1 0.01131 0.01637 -0.03385
Ag2 -0.00039 -0.00030 -0.00042
Ag3 -0.00065 0.00046 0.00049
Ag4 0.00065 0.00148 0.00010
Ag5 0.00047 0.00021 -0.00099
Na1 0.00059 0.00003 0.00058
I1 -0.00028 -0.00076 0.00074
I2 -0.00012 0.00087 -0.00037
I3 -0.00011 -0.00119 0.00061
I4 -0.01925 -0.00593 0.00566
I5 0.00262 -0.01973 0.00625
I6 0.00091 0.00031 -0.00077
I7 -0.00790 0.00824 0.01328
I8 -0.00036 -0.00007 -0.00034
I9 0.00095 -0.00021 0.00053
I10 0.00083 0.00040 0.00093
I11 -0.00057 -0.00063 0.00043
I12 0.00044 0.00012 -0.00050
I13 0.00190 -0.00076 0.00015
I14 -0.00004 0.00028 0.00008
I15 -0.00175 -0.00028 -0.00087
I16 0.00026 -0.00020 -0.00092
I17 0.00117 -0.00029 -0.00026
I18 0.01326 -0.00260 0.01237
I19 -0.00108 0.00015 -0.00011
I20 0.00013 -0.00020 -0.00071
I21 0.00124 -0.00131 0.00097
I22 -0.00007 0.00051 -0.00015
I23 -0.00061 -0.00136 0.00067
I24 -0.00102 -0.00012 -0.00059

Ag1 moved by 0.00399 0.00541 -0.01341
Zn1 0.00007 -0.00278 0.00146
Zn2 -0.00076 0.00163 -0.00118
Zn3 -0.00036 0.00084 -0.00011
Zn4 0.00107 -0.00205 -0.00326
Zn5 0.00059 0.00009 0.00307
Zn6 0.00287 0.00185 -0.00044
Cu1 0.00003 0.00049 -0.00039
Cu2 0.00084 -0.00013 0.00022
Cu3 -0.00127 -0.00045 0.00139
Cu4 0.00030 0.00174 0.00000
Cu5 0.00015 0.00119 0.00151
Cu6 -0.00034 0.00011 -0.00041
Ag1 -0.01141 -0.01687 0.03482
Ag2 0.00027 0.00004 -0.00086
Ag3 0.00000 0.00018 -0.00049
Ag4 0.00003 0.00087 -0.00117
Ag5 0.00095 0.00068 -0.00104
Na1 -0.00084 0.00028 -0.00122
I1 0.00055 -0.00055 0.00028
I2 -0.00005 0.00247 0.00102
I3 -0.00047 -0.00070 0.00013
I4 0.01720 0.00460 -0.00721
I5 -0.00230 0.01995 -0.00493
I6 -0.00024 0.00011 0.00035
I7 0.00661 -0.01026 -0.01219
I8 -0.00048 -0.00084 -0.00118
I9 -0.00013 -0.00038 0.00010
I10 0.00109 0.00013 0.00002
I11 -0.00130 -0.00180 0.00090
I12 -0.00023 0.00036 -0.00115
I13 0.00188 -0.00082 0.00060
I14 -0.00003 -0.00024 -0.00023
I15 -0.00045 -0.00034 0.00030
I16 0.00071 -0.00056 0.00019
I17 0.00034 0.00004 0.00094
I18 -0.01260 0.00462 -0.01243
I19 -0.00104 -0.00086 0.00039
I20 -0.00007 -0.00047 -0.00019
I21 0.00111 -0.00177 0.00137
I22 -0.00065 -0.00011 0.00024
I23 -0.00089 -0.00038 0.00007
I24 -0.00073 0.00008 0.00070

Ag2 moved by 0.01500 0.00000 0.00000
Zn1 0.00100 0.00075 -0.00042
Zn2 0.00158 0.00140 -0.00068
Zn3 -0.00053 0.00063 0.00039
Zn4 -0.00026 -0.00068 -0.00076
Zn5 -0.00150 -0.00236 0.00069
Zn6 0.00076 -0.00167 -0.00414
Cu1 -0.00072 0.00140 0.00097
Cu2 0.00074 -0.00060 -0.00026
Cu3 -0.00010 0.00020 0.00059
Cu4 0.00055 0.00010 0.00060
Cu5 0.00077 0.00032 -0.00036
Cu6 0.00108 -0.00024 0.00187
Ag1 0.00017 0.00001 0.00027
Ag2 -0.03543 0.00281 -0.00250
Ag3 -0.00001 0.00029 -0.00008
Ag4 0.00012 0.00126 -0.00051
Ag5 0.00046 -0.00042 -0.00084
Na1 0.00039 0.00030 -0.00033
I1 0.00006 -0.00093 0.00021
I2 -0.00020 0.00150 0.00041
I3 0.01183 -0.00247 0.01546
I4 -0.00108 0.00004 -0.00129
I5 -0.00070 -0.00015 0.00174
I6 0.02304 0.01036 -0.00467
I7 -0.00073 -0.00125 0.00090
I8 -0.00027 -0.00047 -0.00053
I9 0.00069 0.00009 0.00020
I10 0.00088 0.00080 0.00048
I11 -0.00131 -0.00047 0.00112
I12 0.00065 0.00026 -0.00023
I13 0.00198 -0.00078 0.00038
I14 -0.00009 -0.00033 -0.00063
I15 -0.00126 -0.00054 -0.00014
I16 -0.00083 -0.00039 -0.00104
I17 0.00065 0.00027 -0.00007
I18 0.00016 0.00103 -0.00024
I19 -0.00142 -0.00046 -0.00027
I20 0.00008 -0.00040 -0.00061
I21 0.00197 -0.00602 -0.00748
I22 -0.00057 0.00029 0.00020
I23 -0.00071 -0.00055 0.00043
I24 -0.00191 -0.00293 0.00117

Ag2 moved by -0.01500 0.00000 0.00000
Zn1 0.00106 -0.00056 -0.00003
Zn2 -0.00231 0.00104 -0.00047
Zn3 -0.00010 -0.00026 -0.00021
Zn4 0.00033 0.00052 -0.00117
Zn5 -0.00014 0.00438 -0.00048
Zn6 -0.00155 0.00391 0.00485
Cu1 0.00070 -0.00051 -0.00151
Cu2 0.00039 -0.00033 0.00037
Cu3 -0.00002 0.00004 0.00071
Cu4 0.00022 0.00054 0.00002
Cu5 0.00052 0.00074 0.00031
Cu6 -0.00184 0.00025 -0.00206
Ag1 -0.00034 -0.00029 0.00074
Ag2 0.03680 -0.00204 0.00005
Ag3 -0.00064 0.00036 0.00008
Ag4 0.00056 0.00109 -0.00056
Ag5 0.00096 0.00130 -0.00118
Na1 -0.00064 0.00002 -0.00030
I1 0.00021 -0.00038 0.00081
I2 0.00003 0.00184 0.00025
I3 -0.01201 0.00043 -0.01395
I4 -0.00021 -0.00120 -0.00028
I5 0.00108 -0.00054 -0.00033
I6 -0.02425 -0.01062 0.00476
I7 -0.00076 -0.00029 0.00049
I8 -0.00057 -0.00043 -0.00099
I9 0.00013 -0.00068 0.00044
I10 0.00104 -0.00027 0.00047
I11 -0.00056 -0.00196 0.00021
I12 -0.00045 0.00022 -0.00141
I13 0.00180 -0.00081 0.00038
I14 0.00002 0.00037 0.00048
I15 -0.00094 -0.00008 -0.00043
I16 0.00179 -0.00037 0.00029
I17 0.00087 -0.00052 0.00076
I18 -0.00008 0.00103 -0.00022
I19 -0.00071 -0.00025 0.00055
I20 -0.00002 -0.00028 -0.00028
I21 0.00032 0.00293 0.00971
I22 -0.00015 0.00011 -0.00012
I23 -0.00079 -0.00120 0.00031
I24 0.00024 0.00272 -0.00104

Ag2 moved by -0.00427 0.01438 -0.00001
Zn1 0.00118 0.00009 0.00024
Zn2 -0.00348 -0.00024 0.00003
Zn3 0.00049 0.00020 -0.00002
Zn4 -0.00301 0.00008 -0.00574
Zn5 -0.00118 0.00283 -0.00016
Zn6 -0.00086 0.00059 0.00038
Cu1 0.00041 -0.00019 -0.00096
Cu2 0.00051 -0.00021 0.00038
Cu3 0.00004 0.00015 0.00049
Cu4 0.00018 0.00038 0.00045
Cu5 0.00035 0.00057 -0.00033
Cu6 -0.00060 -0.00022 0.00013
Ag1 -0.00026 -0.00005 0.00041
Ag2 0.01239 -0.03462 0.00045
Ag3 -0.00038 0.00063 0.00002
Ag4 0.00283 0.00162 -0.00117
Ag5 0.00067 0.00203 -0.00131
Na1 -0.00025 0.00059 -0.00026
I1 0.00023 -0.00074 0.00040
I2 -0.00053 0.00142 -0.00006
I3 -0.00738 -0.00041 -0.00818
I4 -0.00052 -0.00076 -0.00069
I5 0.00022 -0.00021 0.00083
I6 0.00065 -0.00099 0.00032
I7 -0.00076 -0.00071 0.00072
I8 -0.00054 -0.00053 -0.00096
I9 0.00029 -0.00061 0.00049
I10 0.00138 -0.00049 0.00023
I11 -0.00087 -0.00134 0.00036
I12 -0.00007 0.00036 -0.00071
I13 0.00114 -0.00120 0.00061
I14 -0.00011 0.00028 0.00043
I15 -0.00115 0.00038 -0.00013
I16 0.00102 -0.00027 -0.00045
I17 0.00166 -0.00003 0.00054
I18 0.00012 0.00114 0.00067
I19 -0.00117 -0.00051 0.00003
I20 -0.00016 -0.00067 -0.00039
I21 -0.00117 0.00537 0.01511
I22 0.00028 0.00006 -0.00049
I23 -0.00015 -0.00192 0.00129
I24 -0.00146 0.02817 -0.00300

Ag2 moved by 0.00427 -0.01438 0.00001
Zn1 0.00088 0.00010 -0.00069
Zn2 0.00275 0.00269 -0.00116
Zn3 -0.00113 0.00017 0.00020
Zn4 0.00309 -0.00024 0.00382
Zn5 -0.00045 -0.00081 0.00039
Zn6 0.00009 0.00166 0.00034
Cu1 -0.00043 0.00108 0.00042
Cu2 0.00061 -0.00073 -0.00027
Cu3 -0.00017 0.00009 0.00082
Cu4 0.00060 0.00027 0.00017
Cu5 0.00094 0.00050 0.00029
Cu6 -0.00017 0.00024 -0.00033
Ag1 0.00010 -0.00024 0.00060
Ag2 -0.01286 0.03239 -0.00070
Ag3 -0.00027 0.00002 -0.00002
Ag4 -0.00215 0.00074 0.00010
Ag5 0.00075 -0.00114 -0.00072
Na1 0.00000 -0.00028 -0.00038
I1 0.00004 -0.00056 0.00062
I2 0.00036 0.00192 0.00072
I3 0.00684 -0.00143 0.00907
I4 -0.00076 -0.00040 -0.00088
I5 0.00017 -0.00048 0.00057
I6 0.00020 0.00142 -0.00076
I7 -0.00073 -0.00083 0.00067
I8 -0.00030 -0.00037 -0.00057
I9 0.00053 0.00002 0.00015
I10 0.00054 0.00102 0.00073
I11 -0.00100 -0.00109 0.00097
I12 0.00027 0.00012 -0.00093
I13 0.00265 -0.00039 0.00014
I14 0.00004 -0.00024 -0.00058
I15 -0.00105 -0.00100 -0.00044
I16 -0.00005 -0.00049 -0.00028
I17 -0.00014 -0.00021 0.00014
I18 -0.00003 0.00092 -0.00113
I19 -0.00095 -0.00020 0.00025
I20 0.00022 -0.00002 -0.00051
I21 0.00368 -0.00864 -0.01338
I22 -0.00101 0.00034 0.00057
I23 -0.00136 0.00018 -0.00056
I24 -0.00033 -0.02611 0.00254

Ag2 moved by -0.00399 -0.00541 0.01341
Zn1 0.00150 -0.00027 -0.00016
Zn2 -0.00387 0.00023 -0.00015
Zn3 -0.00083 0.00033 0.00048
Zn4 0.00188 -0.00015 0.00136
Zn5 -0.00079 -0.00254 0.00054
Zn6 -0.00100 0.00290 0.00246
Cu1 -0.00043 0.00134 0.00082
Cu2 0.00053 -0.00075 0.00036
Cu3 -0.00018 -0.00012 0.00110
Cu4 0.00008 0.00003 0.00051
Cu5 0.00092 0.00080 0.00046
Cu6 -0.00123 0.00033 -0.00147
Ag1 0.00024 -0.00035 0.00090
Ag2 0.00742 0.01183 -0.03314
Ag3 -0.00039 0.00030 -0.00011
Ag4 -0.00102 0.00082 -0.00030
Ag5 0.00100 0.00202 -0.00169
Na1 -0.00036 -0.00015 -0.00058
I1 0.00010 -0.00073 0.00036
I2 0.00002 0.00180 0.00052
I3 0.01233 -0.00206 0.01234
I4 -0.00081 -0.00001 -0.00117
I5 0.00039 -0.00052 0.00021
I6 -0.01413 -0.00501 0.00168
I7 -0.00082 -0.00054 0.00054
I8 -0.00066 -0.00029 -0.00100
I9 0.00060 0.00026 -0.00004
I10 0.00070 0.00084 0.00147
I11 -0.00075 -0.00174 0.00055
I12 0.00023 0.00016 -0.00146
I13 0.00230 -0.00063 0.00019
I14 0.00009 -0.00031 -0.00057
I15 -0.00068 -0.00003 -0.00072
I16 0.00174 -0.00043 0.00042
I17 0.00021 -0.00039 0.00050
I18 -0.00014 0.00094 -0.00111
I19 -0.00089 -0.00021 0.00016
I20 -0.00017 -0.00054 -0.00052
I21 -0.00289 0.00892 0.01648
I22 0.00033 0.00015 -0.00059
I23 -0.00106 -0.00105 -0.00015
I24 0.00046 -0.01517 0.00052

Ag2 moved by 0.00399 0.00541 -0.01341
Zn1 0.00056 0.00046 -0.00029
Zn2 0.00313 0.00222 -0.00100
Zn3 0.00020 0.00004 -0.00030
Zn4 -0.00181 -0.00001 -0.00328
Zn5 -0.00085 0.00456 -0.00031
Zn6 0.00022 -0.00066 -0.00175
Cu1 0.00042 -0.00045 -0.00136
Cu2 0.00059 -0.00018 -0.00025
Cu3 0.00006 0.00036 0.00020
Cu4 0.00069 0.00062 0.00011
Cu5 0.00037 0.00026 -0.00051
Cu6 0.00047 -0.00032 0.00128
Ag1 -0.00041 0.00007 0.00010
Ag2 -0.00774 -0.01189 0.03201
Ag3 -0.00026 0.00035 0.00011
Ag4 0.00171 0.00153 -0.00076
Ag5 0.00042 -0.00113 -0.00034
Na1 0.00011 0.00046 -0.00006
I1 0.00017 -0.00058 0.00066
I2 -0.00019 0.00154 0.00013
I3 -0.01232 0.00009 -0.01114
I4 -0.00047 -0.00115 -0.00039
I5 0.00000 -0.00017 0.00120
I6 0.01422 0.00533 -0.00213
I7 -0.00067 -0.00100 0.00085
I8 -0.00019 -0.00061 -0.00053
I9 0.00021 -0.00085 0.00068
I10 0.00122 -0.00031 -0.00052
I11 -0.00112 -0.00069 0.00079
I12 -0.00003 0.00032 -0.00018
I13 0.00149 -0.00096 0.00056
I14 -0.00017 0.00035 0.00042
I15 -0.00152 -0.00059 0.00016
I16 -0.00076 -0.00033 -0.00116
I17 0.00131 0.00015 0.00018
I18 0.00022 0.00112 0.00065
I19 -0.00124 -0.00050 0.00012
I20 0.00023 -0.00014 -0.00037
I21 0.00554 -0.01261 -0.01477
I22 -0.00105 0.00025 0.00067
I23 -0.00045 -0.00069 0.00089
I24 -0.00232 0.01573 -0.00037

Ag3 moved by 0.01500 0.00000 0.00000
Zn1 0.00219 -0.00287 -0.00454
Zn2 -0.00058 0.00167 -0.00023
Zn3 -0.00045 -0.00044 0.00026
Zn4 0.00179 0.00003 -0.00129
Zn5 -0.00089 0.00176 -0.00001
Zn6 -0.00093 -0.00239 0.00085
Cu1 0.00022 0.00057 -0.00046
Cu2 -0.00018 0.00058 0.00130
Cu3 0.00004 -0.00006 0.00088
Cu4 0.00054 0.00011 0.00000
Cu5 0.00060 0.00060 -0.00011
Cu6 -0.00059 -0.00077 0.00015
Ag1 0.00012 -0.00031 0.00013
Ag2 0.00025 -0.00010 -0.00061
Ag3 -0.03237 0.00117 0.00077
Ag4 0.00185 0.00095 0.00143
Ag5 0.00039 0.00051 -0.00100
Na1 0.00012 0.00000 -0.00029
I1 -0.00084 -0.00044 0.00152
I2 0.02005 0.01245 -0.00614
I3 -0.00028 -0.00141 0.00049
I4 -0.00052 -0.00065 -0.00057
I5 0.00059 0.00008 0.00055
I6 0.00020 0.00075 -0.00015
I7 -0.00109 0.00014 0.00118
I8 0.00007 -0.00041 -0.00015
I9 0.00032 -0.00059 0.00004
I10 0.00090 0.00006 0.00052
I11 0.00972 -0.00166 0.01431
I12 -0.00029 0.00080 -0.00127
I13 0.00185 -0.00043 -0.00002
I14 0.00004 0.00005 -0.00012
I15 -0.00135 -0.00042 -0.00068
I16 0.00054 -0.00043 -0.00061
I17 0.00177 -0.00460 -0.00756
I18 -0.00009 0.00109 -0.00004
I19 -0.00102 0.00002 0.00016
I20 -0.00077 -0.00253 0.00058
I21 0.00130 -0.00149 0.00116
I22 -0.00046 -0.00018 -0.00061
I23 -0.00087 -0.00113 0.00054
I24 -0.00188 -0.00007 -0.00037

Ag3 moved by -0.01500 0.00000 0.00000
Zn1 -0.00014 0.00305 0.00408
Zn2 -0.00016 0.00078 -0.00091
Zn3 -0.00018 0.00081 -0.00009
Zn4 -0.00170 -0.00019 -0.00065
Zn5 -0.00075 0.00026 0.00023
Zn6 0.00016 0.00463 -0.00014
Cu1 -0.00023 0.00033 -0.00008
Cu2 0.00130 -0.00151 -0.00119
Cu3 -0.00016 0.00030 0.00042
Cu4 0.00023 0.00054 0.00062
Cu5 0.00070 0.00047 0.00006
Cu6 -0.00018 0.00078 -0.00033
Ag1 -0.00029 0.00003 0.00087
Ag2 -0.00038 -0.00016 -0.00068
Ag3 0.03297 0.00044 -0.00207
Ag4 -0.00116 0.00140 -0.00250
Ag5 0.00102 0.00038 -0.00103
Na1 -0.00036 0.00031 -0.00034
I1 0.00111 -0.00086 -0.00050
I2 -0.02183 -0.00980 0.00748
I3 -0.00030 -0.00049 0.00026
I4 -0.00076 -0.00051 -0.00099
I5 -0.00020 -0.00077 0.00085
I6 0.00047 -0.00032 -0.00026
I7 -0.00040 -0.00167 0.00021
I8 -0.00091 -0.00049 -0.00137
I9 0.00050 0.00000 0.00060
I10 0.00103 0.00047 0.00043
I11 -0.01122 -0.00087 -0.01227
I12 0.00049 -0.00032 -0.00037
I13 0.00194 -0.00116 0.00077
I14 -0.00011 -0.00001 -0.00002
I15 -0.00085 -0.00020 0.00011
I16 0.00043 -0.00033 -0.00013
I17 -0.00032 0.00435 0.00815
I18 0.00017 0.00097 -0.00042
I19 -0.00111 -0.00072 0.00012
I20 0.00090 0.00168 -0.00144
I21 0.00105 -0.00159 0.00117
I22 -0.00026 0.00057 0.00069
I23 -0.00064 -0.00062 0.00020
I24 0.00013 0.00003 0.00047

Ag3 moved by -0.00427 0.01438 -0.00001
Zn1 0.00063 -0.00058 -0.00036
Zn2 0.00046 0.00121 -0.00063
Zn3 -0.00341 0.00061 -0.00472
Zn4 -0.00313 -0.00157 -0.00047
Zn5 -0.00068 0.00101 0.00059
Zn6 -0.00078 0.00263 0.00002
Cu1 -0.00018 0.00054 -0.00037
Cu2 0.00096 -0.00104 -0.00051
Cu3 -0.00025 0.00015 0.00083
Cu4 0.00014 0.00032 0.00002
Cu5 0.00076 0.00056 -0.00020
Cu6 -0.00045 0.00157 -0.00038
Ag1 -0.00016 0.00013 0.00084
Ag2 -0.00018 0.00015 -0.00057
Ag3 0.00920 -0.03344 0.00100
Ag4 0.00017 0.00086 -0.00035
Ag5 0.00320 0.00088 -0.00154
Na1 -0.00028 0.00043 -0.00028
I1 0.00009 -0.00051 0.00065
I2 0.00194 0.00131 0.00052
I3 -0.00025 -0.00087 0.00045
I4 -0.00078 -0.00064 -0.00100
I5 0.00003 -0.00061 0.00087
I6 0.00062 -0.00034 -0.00035
I7 -0.00060 -0.00083 0.00035
I8 -0.00053 -0.00033 -0.00074
I9 0.00050 -0.00039 0.00018
I10 0.00053 0.00004 0.00002
I11 -0.00675 -0.00132 -0.00632
I12 0.00022 0.00012 -0.00074
I13 0.00272 -0.00069 0.00063
I14 0.00007 0.00007 0.00076
I15 -0.00121 -0.00041 -0.00039
I16 0.00026 -0.00066 -0.00036
I17 -0.00151 0.00724 0.01377
I18 0.00064 0.00097 -0.00074
I19 -0.00046 -0.00160 0.00112
I20 -0.00056 0.02666 -0.00410
I21 0.00048 -0.00193 0.00133
I22 -0.00041 0.00043 0.00050
I23 -0.00084 -0.00016 0.00055
I24 -0.00025 0.00002 0.00009

Ag3 moved by 0.00427 -0.01438 0.00001
Zn1 0.00142 0.00077 -0.00008
Zn2 -0.00120 0.00124 -0.00050
Zn3 0.00278 -0.00023 0.00491
Zn4 0.00320 0.00140 -0.00145
Zn5 -0.00096 0.00101 -0.00037
Zn6 0.00001 -0.00040 0.00070
Cu1 0.00017 0.00035 -0.00017
Cu2 0.00016 0.00011 0.00062
Cu3 0.00012 0.00009 0.00047
Cu4 0.00064 0.00033 0.00060
Cu5 0.00053 0.00050 0.00015
Cu6 -0.00032 -0.00156 0.00019
Ag1 -0.00001 -0.00041 0.00016
Ag2 0.00006 -0.00041 -0.00072
Ag3 -0.01014 0.03223 0.00023
Ag4 0.00052 0.00150 -0.00072
Ag5 -0.00179 0.00001 -0.00048
Na1 0.00004 -0.00011 -0.00036
I1 0.00019 -0.00079 0.00036
I2 -0.00194 0.00206 0.00009
I3 -0.00033 -0.00103 0.00030
I4 -0.00050 -0.00052 -0.00057
I5 0.00037 -0.00009 0.00054
I6 0.00004 0.00076 -0.00006
I7 -0.00089 -0.00071 0.00105
I8 -0.00031 -0.00057 -0.00079
I9 0.00031 -0.00020 0.00045
I10 0.00140 0.00049 0.00094
I11 0.00487 -0.00104 0.00771
I12 -0.00002 0.00036 -0.00091
I13 0.00106 -0.00090 0.00012
I14 -0.00015 -0.00003 -0.00091
I15 -0.00099 -0.00021 -0.00018
I16 0.00071 -0.00011 -0.00038
I17 0.00320 -0.00773 -0.01373
I18 -0.00056 0.00109 0.00028
I19 -0.00167 0.00089 -0.00085
I20 0.00057 -0.02532 0.00258
I21 0.00188 -0.00115 0.00100
I22 -0.00031 -0.00004 -0.00042
I23 -0.00067 -0.00159 0.00019
I24 -0.00149 -0.00006 0.00002

Ag3 moved by -0.00399 -0.00541 0.01341
Zn1 0.00031 0.00214 0.00224
Zn2 -0.00084 0.00146 -0.00015
Zn3 0.00154 0.00021 0.00263
Zn4 -0.00331 -0.00091 -0.00064
Zn5 -0.00035 0.00057 0.00018
Zn6 -0.00013 -0.00222 0.00059
Cu1 0.00028 0.00026 0.00009
Cu2 0.00017 0.00035 0.00107
Cu3 -0.00032 -0.00016 0.00091
Cu4 0.00065 0.00065 0.00083
Cu5 0.00053 0.00030 0.00044
Cu6 -0.00006 0.00152 -0.00078
Ag1 -0.00014 -0.00043 0.00091
Ag2 -0.00020 -0.00025 -0.00081
Ag3 0.00956 0.01334 -0.03524
Ag4 -0.00067 0.00153 -0.00203
Ag5 -0.00074 0.00009 -0.00084
Na1 -0.00013 0.00019 -0.00052
I1 0.00051 -0.00085 -0.00009
I2 -0.01745 -0.00568 0.00457
I3 -0.00038 -0.00077 0.00024
I4 -0.00085 -0.00039 -0.00102
I5 0.00043 0.00025 0.00032
I6 0.00018 0.00061 0.00062
I7 -0.00059 -0.00147 0.00062
I8 -0.00033 -0.00052 -0.00153
I9 0.00037 -0.00036 0.00016
I10 0.00109 0.00036 0.00073
I11 0.01194 -0.00151 0.01314
I12 -0.00004 0.00073 -0.00116
I13 0.00126 -0.00112 0.00050
I14 -0.00020 -0.00010 -0.00094
I15 -0.00094 -0.00016 -0.00021
I16 0.00025 -0.00063 -0.00040
I17 -0.00312 0.01052 0.01521
I18 0.00062 0.00102 -0.00085
I19 -0.00142 -0.00062 -0.00039
I20 0.00142 -0.01579 0.00046
I21 0.00153 -0.00138 0.00102
I22 -0.00023 -0.00014 -0.00045
I23 -0.00032 -0.00060 -0.00011
I24 0.00011 -0.00003 0.00069

Ag3 moved by 0.00399 0.00541 -0.01341
Zn1 0.00174 -0.00196 -0.00268
Zn2 0.00011 0.00100 -0.00098
Zn3 -0.00217 0.00017 -0.00246
Zn4 0.00338 0.00074 -0.00129
Zn5 -0.00129 0.00145 0.00004
Zn6 -0.00064 0.00446 0.00013
Cu1 -0.00029 0.00063 -0.00063
Cu2 0.00095 -0.00129 -0.00095
Cu3 0.00020 0.00040 0.00039
Cu4 0.00012 0.00000 -0.00021
Cu5 0.00076 0.00077 -0.00049
Cu6 -0.00071 -0.00151 0.00059
Ag1 -0.00002 0.00014 0.00010
Ag2 0.00008 -0.00001 -0.00047
Ag3 -0.01008 -0.01249 0.03525
Ag4 0.00136 0.00083 0.00097
Ag5 0.00216 0.00081 -0.00119
Na1 -0.00012 0.00012 -0.00012
I1 -0.00024 -0.00046 0.00111
I2 0.01641 0.00880 -0.00382
I3 -0.00020 -0.00113 0.00051
I4 -0.00043 -0.00077 -0.00055
I5 -0.00004 -0.00093 0.00108
I6 0.00049 -0.00019 -0.00104
I7 -0.00090 -0.00007 0.00077
I8 -0.00051 -0.00038 0.00000
I9 0.00044 -0.00024 0.00048
I10 0.00083 0.00017 0.00023
I11 -0.01322 -0.00094 -0.01136
I12 0.00024 -0.00025 -0.00048
I13 0.00252 -0.00047 0.00025
I14 0.00013 0.00014 0.00080
I15 -0.00126 -0.00046 -0.00036
I16 0.00072 -0.00013 -0.00034
I17 0.00490 -0.01136 -0.01510
I18 -0.00054 0.00104 0.00039
I19 -0.00071 -0.00009 0.00066
I20 -0.00148 0.01576 -0.00135
I21 0.00082 -0.00170 0.00132
I22 -0.00049 0.00054 0.00053
I23 -0.00119 -0.00115 0.00085
I24 -0.00185 -0.00001 -0.00059

Ag4 moved by 0.01500 0.00000 0.00000
Zn1 -0.00033 0.00233 0.00202
Zn2 -0.00076 -0.00025 0.00022
Zn3 -0.00040 0.00085 -0.00019
Zn4 0.00315 -0.00038 0.00362
Zn5 -0.00040 0.00100 -0.00050
Zn6 -0.00005 0.00111 -0.00021
Cu1 0.00001 0.00039 -0.00039
Cu2 0.00064 -0.00070 -0.00024
Cu3 -0.00088 0.00033 0.00015
Cu4 0.00052 0.00032 0.00032
Cu5 0.00095 0.00044 0.00036
Cu6 -0.00010 0.00017 0.00000
Ag1 0.00000 -0.00022 0.00084
Ag2 -0.00028 0.00240 -0.00121
Ag3 0.00118 0.00059 -0.00058
Ag4 -0.03409 0.00585 0.00135
Ag5 0.00101 0.00044 -0.00111
Na1 -0.00037 -0.00004 -0.00019
I1 0.00043 -0.00066 0.00032
I2 0.00847 -0.00459 0.01409
I3 -0.00037 -0.00120 0.00066
I4 -0.00058 -0.00063 -0.00069
I5 -0.00006 -0.00019 0.00058
I6 -0.00024 -0.00011 0.00011
I7 -0.00061 -0.00127 0.00034
I8 -0.00086 -0.00058 -0.00149
I9 0.00033 -0.00012 0.00095
I10 0.00075 0.00043 0.00083
I11 -0.00132 -0.00098 0.00093
I12 0.00022 0.00029 -0.00068
I13 0.00093 -0.00209 0.00088
I14 -0.00019 0.00000 0.00006
I15 0.00170 -0.00538 -0.00951
I16 0.00031 -0.00007 -0.00050
I17 -0.00074 -0.00037 0.00016
I18 -0.00011 0.00075 -0.00115
I19 -0.00097 -0.00033 0.00018
I20 -0.00026 -0.00052 -0.00036
I21 0.00162 -0.00180 0.00082
I22 -0.00029 0.00044 0.00023
I23 -0.00133 -0.00038 -0.00028
I24 0.02339 0.00473 -0.01073

Ag4 moved by -0.01500 0.00000 0.00000
Zn1 0.00239 -0.00214 -0.00247
Zn2 0.00003 0.00269 -0.00135
Zn3 -0.00022 -0.00047 0.00036
Zn4 -0.00308 0.00021 -0.00552
Zn5 -0.00124 0.00102 0.00072
Zn6 -0.00073 0.00113 0.00092
Cu1 -0.00002 0.00050 -0.00016
Cu2 0.00048 -0.00023 0.00035
Cu3 0.00075 -0.00009 0.00115
Cu4 0.00026 0.00033 0.00031
Cu5 0.00035 0.00063 -0.00041
Cu6 -0.00066 -0.00016 -0.00019
Ag1 -0.00017 -0.00006 0.00016
Ag2 0.00016 -0.00266 -0.00007
Ag3 -0.00183 0.00006 0.00057
Ag4 0.03659 -0.00263 -0.00368
Ag5 0.00040 0.00045 -0.00092
Na1 0.00012 0.00035 -0.00045
I1 -0.00016 -0.00064 0.00070
I2 -0.00842 0.00777 -0.01284
I3 -0.00021 -0.00070 0.00009
I4 -0.00069 -0.00053 -0.00088
I5 0.00045 -0.00050 0.00082
I6 0.00090 0.00054 -0.00052
I7 -0.00088 -0.00026 0.00105
I8 0.00002 -0.00032 -0.00004
I9 0.00048 -0.00048 -0.00031
I10 0.00117 0.00010 0.00012
I11 -0.00055 -0.00145 0.00041
I12 -0.00001 0.00019 -0.00096
I13 0.00290 0.00029 -0.00006
I14 0.00012 0.00004 -0.00021
I15 -0.00396 0.00474 0.00885
I16 0.00066 -0.00069 -0.00024
I17 0.00225 0.00013 0.00052
I18 0.00019 0.00131 0.00069
I19 -0.00115 -0.00038 0.00010
I20 0.00032 -0.00015 -0.00054
I21 0.00073 -0.00128 0.00151
I22 -0.00044 -0.00003 -0.00015
I23 -0.00017 -0.00136 0.00102
I24 -0.02714 -0.00526 0.01152

Ag4 moved by -0.00427 0.01438 -0.00001
Zn1 0.00213 -0.00125 -0.00132
Zn2 -0.00068 0.00484 -0.00122
Zn3 0.00515 0.00126 -0.00067
Zn4 -0.00035 -0.00049 -0.00128
Zn5 -0.00109 0.00121 0.00074
Zn6 -0.00055 0.00142 0.00039
Cu1 -0.00007 0.00043 -0.00046
Cu2 0.00038 -0.00037 -0.00019
Cu3 0.00119 -0.00025 0.00179
Cu4 0.00028 0.00054 0.00002
Cu5 0.00072 0.00076 -0.00034
Cu6 -0.00057 0.00019 0.00005
Ag1 -0.00021 -0.00018 0.00068
Ag2 0.00008 -0.00039 -0.00065
Ag3 -0.00097 -0.00014 0.00032
Ag4 0.01422 -0.03241 0.00752
Ag5 0.00087 0.00077 -0.00109
Na1 -0.00065 0.00131 0.00117
I1 0.00003 -0.00060 0.00067
I2 -0.00803 0.00489 -0.01015
I3 -0.00026 -0.00099 0.00046
I4 -0.00033 -0.00065 -0.00098
I5 0.00014 -0.00029 0.00077
I6 0.00053 0.00030 -0.00020
I7 -0.00085 -0.00066 0.00031
I8 -0.00028 -0.00032 -0.00018
I9 0.00047 -0.00068 -0.00030
I10 0.00119 -0.00004 -0.00001
I11 -0.00076 -0.00125 0.00075
I12 0.00011 0.00012 -0.00098
I13 -0.00116 0.02489 -0.01198
I14 -0.00063 0.00011 0.00054
I15 -0.00702 0.00525 0.01308
I16 0.00093 -0.00128 -0.00003
I17 0.00113 -0.00007 0.00025
I18 -0.00031 0.00116 -0.00034
I19 -0.00161 -0.00147 0.00042
I20 -0.00087 -0.00030 -0.00082
I21 0.00082 -0.00205 0.00142
I22 0.00008 -0.00055 0.00001
I23 -0.00057 -0.00086 0.00057
I24 -0.00263 -0.00194 0.00125

Ag4 moved by 0.00427 -0.01438 0.00001
Zn1 -0.00009 0.00145 0.00088
Zn2 -0.00004 -0.00239 0.00006
Zn3 -0.00580 -0.00089 0.00085
Zn4 0.00042 0.00032 -0.00065
Zn5 -0.00055 0.00081 -0.00052
Zn6 -0.00023 0.00082 0.00032
Cu1 0.00006 0.00046 -0.00008
Cu2 0.00075 -0.00056 0.00030
Cu3 -0.00131 0.00049 -0.00049
Cu4 0.00050 0.00011 0.00061
Cu5 0.00057 0.00030 0.00030
Cu6 -0.00019 -0.00018 -0.00024
Ag1 0.00004 -0.00010 0.00032
Ag2 -0.00020 0.00013 -0.00064
Ag3 0.00033 0.00079 -0.00032
Ag4 -0.01407 0.03322 -0.00719
Ag5 0.00054 0.00012 -0.00094
Na1 0.00040 -0.00099 -0.00182
I1 0.00024 -0.00071 0.00036
I2 0.00790 -0.00148 0.01097
I3 -0.00032 -0.00091 0.00029
I4 -0.00095 -0.00050 -0.00059
I5 0.00025 -0.00040 0.00064
I6 0.00014 0.00013 -0.00021
I7 -0.00064 -0.00088 0.00108
I8 -0.00056 -0.00058 -0.00135
I9 0.00035 0.00009 0.00094
I10 0.00073 0.00057 0.00097
I11 -0.00111 -0.00118 0.00058
I12 0.00010 0.00036 -0.00067
I13 0.00504 -0.02473 0.01185
I14 0.00056 -0.00007 -0.00069
I15 0.00502 -0.00613 -0.01428
I16 0.00004 0.00052 -0.00071
I17 0.00039 -0.00017 0.00043
I18 0.00039 0.00090 -0.00012
I19 -0.00051 0.00077 -0.00015
I20 0.00094 -0.00037 -0.00008
I21 0.00153 -0.00103 0.00091
I22 -0.00080 0.00094 0.00006
I23 -0.00093 -0.00089 0.00017
I24 0.00108 0.00188 -0.00116

Ag4 moved by -0.00399 -0.00541 0.01341
Zn1 -0.00015 0.00204 0.00248
Zn2 0.00012 0.00390 -0.00225
Zn3 -0.00409 -0.00085 0.00069
Zn4 -0.00112 0.00038 -0.00403
Zn5 -0.00105 0.00050 0.00064
Zn6 0.00026 0.00073 0.00100
Cu1 -0.00011 0.00032 0.00006
Cu2 0.00088 -0.00008 0.00055
Cu3 0.00094 -0.00002 0.00166
Cu4 0.00016 0.00051 0.00072
Cu5 0.00027 0.00034 0.00025
Cu6 -0.00050 -0.00026 -0.00026
Ag1 -0.00032 -0.00034 0.00077
Ag2 -0.00001 -0.00157 -0.00043
Ag3 0.00111 0.00109 -0.00060
Ag4 0.01030 0.01928 -0.04720
Ag5 0.00058 0.00047 -0.00104
Na1 0.00024 -0.00009 -0.00159
I1 0.00059 -0.00078 -0.00013
I2 0.01505 -0.00477 0.01854
I3 -0.00030 -0.00053 0.00004
I4 -0.00048 -0.00043 -0.00109
I5 0.00020 -0.00011 0.00044
I6 0.00055 0.00038 -0.00043
I7 -0.00055 -0.00140 0.00067
I8 -0.00059 -0.00058 -0.00158
I9 0.00046 -0.00031 -0.00024
I10 0.00106 0.00028 0.00047
I11 -0.00137 -0.00117 0.00017
I12 -0.00030 0.00045 -0.00134
I13 0.00449 -0.02242 0.00870
I14 0.00057 0.00006 -0.00063
I15 -0.00902 0.01028 0.01656
I16 0.00070 -0.00037 0.00010
I17 0.00125 0.00003 0.00068
I18 -0.00021 0.00124 0.00012
I19 -0.00067 0.00038 -0.00013
I20 0.00053 -0.00062 0.00006
I21 0.00072 -0.00173 0.00150
I22 -0.00046 -0.00035 -0.00043
I23 -0.00056 -0.00109 0.00059
I24 -0.01917 -0.00279 0.00594

Ag4 moved by 0.00399 0.00541 -0.01341
Zn1 0.00221 -0.00186 -0.00292
Zn2 -0.00085 -0.00145 0.00111
Zn3 0.00345 0.00123 -0.00052
Zn4 0.00120 -0.00055 0.00210
Zn5 -0.00059 0.00152 -0.00042
Zn6 -0.00104 0.00151 -0.00029
Cu1 0.00010 0.00057 -0.00060
Cu2 0.00025 -0.00085 -0.00044
Cu3 -0.00107 0.00026 -0.00036
Cu4 0.00061 0.00014 -0.00010
Cu5 0.00102 0.00073 -0.00030
Cu6 -0.00026 0.00027 0.00007
Ag1 0.00015 0.00006 0.00024
Ag2 -0.00011 0.00130 -0.00086
Ag3 -0.00176 -0.00045 0.00060
Ag4 -0.00988 -0.01721 0.04617
Ag5 0.00083 0.00042 -0.00099
Na1 -0.00049 0.00040 0.00095
I1 -0.00032 -0.00053 0.00115
I2 -0.01442 0.00796 -0.01710
I3 -0.00028 -0.00136 0.00071
I4 -0.00080 -0.00072 -0.00048
I5 0.00019 -0.00058 0.00096
I6 0.00012 0.00005 0.00001
I7 -0.00094 -0.00014 0.00072
I8 -0.00025 -0.00032 0.00005
I9 0.00036 -0.00029 0.00087
I10 0.00086 0.00025 0.00049
I11 -0.00050 -0.00126 0.00117
I12 0.00051 0.00003 -0.00030
I13 -0.00079 0.02198 -0.00819
I14 -0.00065 -0.00002 0.00048
I15 0.00709 -0.01154 -0.01770
I16 0.00027 -0.00039 -0.00083
I17 0.00027 -0.00027 0.00000
I18 0.00029 0.00082 -0.00058
I19 -0.00146 -0.00109 0.00041
I20 -0.00047 -0.00006 -0.00096
I21 0.00163 -0.00135 0.00084
I22 -0.00026 0.00074 0.00051
I23 -0.00094 -0.00065 0.00015
I24 0.01670 0.00269 -0.00583

Ag5 moved by 0.01500 0.00000 0.00000
Zn1 0.00127 0.00018 -0.00074
Zn2 -0.00033 0.00181 -0.00070
Zn3 0.00260 -0.00042 0.00469
Zn4 -0.00038 -0.00163 -0.00011
Zn5 -0.00225 0.00337 0.00234
Zn6 -0.00002 0.00114 -0.00014
Cu1 0.00010 0.00039 0.00006
Cu2 0.00056 -0.00053 -0.00003
Cu3 0.00008 0.00012 0.00066
Cu4 0.00067 0.00022 0.00068
Cu5 -0.00013 0.00081 -0.00062
Cu6 -0.00016 0.00003 -0.00023
Ag1 0.00005 -0.00039 0.00017
Ag2 -0.00031 -0.00024 -0.00044
Ag3 -0.00064 0.00283 -0.00071
Ag4 0.00065 0.00144 -0.00047
Ag5 -0.03352 0.00377 0.00063
Na1 0.00144 0.00025 -0.00060
I1 -0.00006 -0.00062 0.00047
I2 -0.00056 0.00139 0.00070
I3 -0.00016 -0.00140 -0.00004
I4 -0.00111 -0.00074 -0.00165
I5 0.00012 -0.00018 0.00134
I6 0.00026 0.00034 0.00006
I7 -0.00114 -0.00064 0.00118
I8 -0.00025 -0.00044 -0.00056
I9 0.00071 -0.00033 0.00008
I10 0.00849 -0.00519 0.01325
I11 -0.00100 -0.00146 0.00097
I12 0.00013 0.00019 -0.00076
I13 0.00035 -0.00102 0.00013
I14 -0.00020 -0.00026 -0.00097
I15 -0.00103 -0.00034 -0.00028
I16 0.00017 -0.00055 -0.00036
I17 0.00119 -0.00039 0.00006
I18 0.00010 0.00131 0.00001
I19 -0.00161 0.00013 -0.00045
I20 0.02548 0.00467 -0.01037
I21 0.00008 -0.00215 0.00114
I22 -0.00051 0.00020 0.00016
I23 0.00185 -0.00596 -0.00846
I24 -0.00099 0.00027 -0.00010

Ag5 moved by -0.01500 0.00000 0.00000
Zn1 0.00079 0.00001 0.00029
Zn2 -0.00040 0.00065 -0.00044
Zn3 -0.00324 0.00079 -0.00450
Zn4 0.00045 0.00146 -0.00180
Zn5 0.00061 -0.00133 -0.00213
Zn6 -0.00075 0.00111 0.00085
Cu1 -0.00011 0.00050 -0.00060
Cu2 0.00056 -0.00040 0.00014
Cu3 -0.00020 0.00012 0.00064
Cu4 0.00010 0.00043 -0.00005
Cu5 0.00142 0.00026 0.00057
Cu6 -0.00061 -0.00002 0.00004
Ag1 -0.00022 0.00010 0.00083
Ag2 0.00019 -0.00001 -0.00085
Ag3 -0.00001 -0.00218 0.00071
Ag4 0.00004 0.00091 -0.00059
Ag5 0.03688 -0.00204 -0.00370
Na1 -0.00168 0.00006 -0.00003
I1 0.00033 -0.00069 0.00055
I2 0.00039 0.00194 -0.00004
I3 -0.00042 -0.00049 0.00079
I4 -0.00017 -0.00042 0.00008
I5 0.00027 -0.00051 0.00007
I6 0.00040 0.00008 -0.00047
I7 -0.00035 -0.00090 0.00022
I8 -0.00059 -0.00046 -0.00097
I9 0.00011 -0.00027 0.00056
I10 -0.00643 0.00560 -0.01182
I11 -0.00087 -0.00097 0.00037
I12 0.00008 0.00029 -0.00088
I13 0.00342 -0.00057 0.00062
I14 0.00013 0.00030 0.00082
I15 -0.00116 -0.00028 -0.00029
I16 0.00080 -0.00021 -0.00038
I17 0.00033 0.00014 0.00062
I18 -0.00002 0.00075 -0.00047
I19 -0.00052 -0.00083 0.00072
I20 -0.02750 -0.00585 0.01007
I21 0.00231 -0.00114 0.00124
I22 -0.00021 0.00020 -0.00008
I23 -0.00341 0.00419 0.00911
I24 -0.00076 -0.00031 0.00021

Ag5 moved by -0.00427 0.01438 -0.00001
Zn1 0.00090 0.00034 -0.00015
Zn2 0.00468 0.00197 -0.00195
Zn3 -0.00074 -0.00008 -0.00019
Zn4 -0.00035 0.00361 -0.00188
Zn5 0.00037 -0.00062 -0.00101
Zn6 -0.00072 0.00140 0.00107
Cu1 -0.00015 0.00049 -0.00002
Cu2 0.00049 -0.00048 -0.00009
Cu3 -0.00018 0.00029 0.00037
Cu4 0.00043 0.00051 0.00003
Cu5 0.00178 0.00008 0.00118
Cu6 -0.00020 0.00032 -0.00028
Ag1 -0.00025 -0.00002 0.00033
Ag2 -0.00081 0.00125 0.00129
Ag3 -0.00017 0.00006 0.00002
Ag4 0.00025 0.00143 -0.00039
Ag5 0.01324 -0.03576 0.00174
Na1 -0.00054 -0.00023 -0.00001
I1 0.00010 -0.00061 0.00057
I2 0.00004 0.00173 0.00029
I3 -0.00034 -0.00086 -0.00013
I4 -0.00047 -0.00041 -0.00009
I5 0.00031 -0.00068 -0.00003
I6 0.00053 -0.00019 -0.00074
I7 -0.00063 -0.00082 0.00074
I8 -0.00043 -0.00054 -0.00094
I9 0.00031 -0.00021 0.00048
I10 -0.00535 0.00254 -0.00841
I11 -0.00088 -0.00127 0.00072
I12 0.00029 0.00020 -0.00094
I13 0.00222 -0.00079 0.00027
I14 -0.00032 0.00012 -0.00027
I15 -0.00165 -0.00138 0.00012
I16 -0.00038 -0.00050 -0.00053
I17 0.00043 -0.00063 0.00060
I18 0.00052 0.00024 -0.00021
I19 -0.00090 -0.00035 0.00034
I20 -0.00166 -0.00239 0.00027
I21 -0.00113 0.02659 -0.00890
I22 -0.00087 0.00029 0.00063
I23 -0.00737 0.00646 0.01565
I24 -0.00040 -0.00110 0.00047

Ag5 moved by 0.00427 -0.01438 0.00001
Zn1 0.00116 -0.00015 -0.00030
Zn2 -0.00543 0.00048 0.00082
Zn3 0.00011 0.00046 0.00035
Zn4 0.00044 -0.00378 -0.00006
Zn5 -0.00202 0.00265 0.00124
Zn6 -0.00005 0.00084 -0.00035
Cu1 0.00014 0.00041 -0.00052
Cu2 0.00063 -0.00046 0.00020
Cu3 0.00005 -0.00005 0.00094
Cu4 0.00034 0.00014 0.00059
Cu5 -0.00049 0.00099 -0.00122
Cu6 -0.00057 -0.00030 0.00009
Ag1 0.00008 -0.00026 0.00068
Ag2 0.00069 -0.00151 -0.00258
Ag3 -0.00048 0.00059 -0.00002
Ag4 0.00044 0.00092 -0.00067
Ag5 -0.01241 0.03497 -0.00239
Na1 0.00029 0.00054 -0.00063
I1 0.00017 -0.00070 0.00045
I2 -0.00021 0.00160 0.00037
I3 -0.00023 -0.00104 0.00088
I4 -0.00081 -0.00075 -0.00148
I5 0.00008 -0.00001 0.00144
I6 0.00014 0.00062 0.00033
I7 -0.00086 -0.00072 0.00065
I8 -0.00041 -0.00036 -0.00059
I9 0.00051 -0.00039 0.00015
I10 0.00728 -0.00195 0.00947
I11 -0.00099 -0.00116 0.00061
I12 -0.00008 0.00028 -0.00071
I13 0.00157 -0.00080 0.00048
I14 0.00025 -0.00008 0.00012
I15 -0.00054 0.00077 -0.00069
I16 0.00136 -0.00026 -0.00020
I17 0.00109 0.00038 0.00008
I18 -0.00043 0.00182 -0.00026
I19 -0.00123 -0.00037 -0.00006
I20 0.00191 0.00169 -0.00118
I21 0.00363 -0.02769 0.01052
I22 0.00015 0.00011 -0.00056
I23 0.00610 -0.00854 -0.01565
I24 -0.00134 0.00106 -0.00036

Ag5 moved by -0.00399 -0.00541 0.01341
Zn1 0.00165 -0.00026 0.00039
Zn2 -0.00350 0.00051 0.00045
Zn3 -0.00146 0.00073 -0.00283
Zn4 0.00059 0.00255 -0.00268
Zn5 -0.00218 0.00345 0.00304
Zn6 -0.00058 0.00045 0.00067
Cu1 -0.00020 0.00021 -0.00002
Cu2 0.00044 -0.00061 0.00038
Cu3 -0.00030 0.00031 0.00110
Cu4 0.00007 0.00012 0.00057
Cu5 0.00160 0.00028 0.00102
Cu6 -0.00053 0.00000 -0.00003
Ag1 0.00029 0.00025 0.00097
Ag2 0.00047 -0.00083 -0.00216
Ag3 -0.00025 -0.00101 0.00024
Ag4 0.00018 0.00089 -0.00069
Ag5 0.01075 0.01511 -0.04321
Na1 0.00068 0.00080 -0.00107
I1 0.00016 -0.00051 0.00032
I2 0.00006 0.00179 0.00013
I3 -0.00005 -0.00158 0.00049
I4 -0.00090 -0.00075 -0.00177
I5 0.00028 -0.00032 0.00020
I6 0.00035 0.00036 -0.00010
I7 -0.00105 -0.00062 0.00017
I8 -0.00079 -0.00028 -0.00128
I9 0.00090 -0.00044 -0.00038
I10 0.01534 -0.00603 0.01967
I11 -0.00101 -0.00074 0.00038
I12 0.00017 0.00039 -0.00102
I13 0.00259 -0.00061 0.00073
I14 -0.00023 0.00024 0.00016
I15 -0.00076 0.00032 -0.00061
I16 0.00095 -0.00051 -0.00006
I17 0.00038 -0.00029 0.00059
I18 0.00001 0.00035 -0.00078
I19 -0.00090 -0.00054 0.00030
I20 -0.01734 -0.00322 0.00445
I21 0.00296 -0.01999 0.00586
I22 0.00018 0.00023 -0.00048
I23 -0.00826 0.00966 0.01650
I24 -0.00077 0.00018 0.00040

Ag5 moved by 0.00399 0.00541 -0.01341
Zn1 0.00041 0.00045 -0.00084
Zn2 0.00277 0.00195 -0.00160
Zn3 0.00082 -0.00036 0.00300
Zn4 -0.00051 -0.00271 0.00075
Zn5 0.00054 -0.00144 -0.00282
Zn6 -0.00019 0.00179 0.00005
Cu1 0.00019 0.00068 -0.00052
Cu2 0.00069 -0.00032 -0.00027
Cu3 0.00018 -0.00007 0.00020
Cu4 0.00070 0.00053 0.00005
Cu5 -0.00031 0.00079 -0.00107
Cu6 -0.00023 0.00002 -0.00016
Ag1 -0.00046 -0.00053 0.00004
Ag2 -0.00059 0.00057 0.00088
Ag3 -0.00039 0.00165 -0.00024
Ag4 0.00051 0.00146 -0.00037
Ag5 -0.00970 -0.01425 0.04088
Na1 -0.00092 -0.00048 0.00043
I1 0.00011 -0.00080 0.00070
I2 -0.00023 0.00155 0.00052
I3 -0.00053 -0.00032 0.00026
I4 -0.00038 -0.00041 0.00020
I5 0.00011 -0.00037 0.00120
I6 0.00032 0.00007 -0.00032
I7 -0.00044 -0.00092 0.00123
I8 -0.00005 -0.00062 -0.00025
I9 -0.00008 -0.00015 0.00101
I10 -0.01262 0.00642 -0.01780
I11 -0.00086 -0.00169 0.00096
I12 0.00003 0.00009 -0.00062
I13 0.00120 -0.00098 0.00002
I14 0.00016 -0.00020 -0.00031
I15 -0.00143 -0.00093 0.00004
I16 0.00002 -0.00025 -0.00068
I17 0.00114 0.00004 0.00009
I18 0.00007 0.00171 0.00032
I19 -0.00123 -0.00017 -0.00003
I20 0.01677 0.00249 -0.00539
I21 -0.00065 0.01776 -0.00358
I22 -0.00091 0.00017 0.00056
I23 0.00699 -0.01202 -0.01628
I24 -0.00097 -0.00022 -0.00030

Na1 moved by 0.01500 0.00000 0.00000
Zn1 0.00062 -0.00254 0.00045
Zn2 -0.00091 0.00045 -0.00039
Zn3 0.00091 -0.00012 -0.00079
Zn4 0.00000 0.00032 -0.00080
Zn5 0.00053 -0.00097 -0.00323
Zn6 -0.00053 0.00169 0.00057
Cu1 0.00017 0.00026 -0.00060
Cu2 0.00070 -0.00037 -0.00004
Cu3 -0.00004 -0.00001 0.00047
Cu4 0.00026 0.00044 0.00017
Cu5 0.00075 0.00038 0.00022
Cu6 -0.00075 0.00021 -0.00012
Ag1 -0.00070 0.00060 0.00142
Ag2 0.00045 -0.00011 -0.00074
Ag3 -0.00008 0.00023 0.00003
Ag4 0.00010 0.00056 -0.00045
Ag5 0.00226 0.00048 0.00036
Na1 -0.03046 -0.00010 -0.00004
I1 0.00046 -0.00024 0.00041
I2 -0.00014 0.00201 0.00042
I3 -0.00057 -0.00037 0.00067
I4 -0.00012 -0.00055 -0.00020
I5 0.00015 -0.00055 0.00048
I6 0.00025 0.00004 -0.00025
I7 0.00972 -0.00354 0.01326
I8 -0.00079 -0.00005 -0.00121
I9 -0.00022 -0.00023 0.00100
I10 0.01911 0.00920 -0.00607
I11 -0.00086 -0.00149 0.00064
I12 0.00014 0.00023 -0.00074
I13 0.00251 -0.00358 -0.00511
I14 -0.00006 0.00011 0.00007
I15 -0.00100 -0.00011 -0.00016
I16 -0.00002 -0.00029 0.00000
I17 0.00085 -0.00001 0.00035
I18 -0.00006 0.00083 -0.00064
I19 -0.00104 -0.00050 0.00026
I20 -0.00068 -0.00035 -0.00068
I21 0.00124 -0.00117 0.00093
I22 -0.00029 0.00022 0.00002
I23 -0.00096 -0.00099 0.00013
I24 -0.00085 -0.00003 -0.00005

Na1 moved by -0.01500 0.00000 0.00000
Zn1 0.00144 0.00273 -0.00090
Zn2 0.00020 0.00201 -0.00073
Zn3 -0.00156 0.00048 0.00096
Zn4 0.00008 -0.00049 -0.00113
Zn5 -0.00218 0.00299 0.00346
Zn6 -0.00024 0.00056 0.00015
Cu1 -0.00018 0.00063 0.00006
Cu2 0.00043 -0.00057 0.00015
Cu3 -0.00008 0.00025 0.00083
Cu4 0.00052 0.00021 0.00046
Cu5 0.00054 0.00069 -0.00027
Cu6 -0.00002 -0.00020 -0.00007
Ag1 0.00053 -0.00088 -0.00042
Ag2 -0.00057 -0.00015 -0.00055
Ag3 -0.00056 0.00042 -0.00003
Ag4 0.00059 0.00180 -0.00062
Ag5 -0.00086 0.00041 -0.00239
Na1 0.03104 0.00113 -0.00153
I1 -0.00019 -0.00107 0.00061
I2 -0.00003 0.00133 0.00024
I3 -0.00001 -0.00154 0.00008
I4 -0.00116 -0.00061 -0.00137
I5 0.00025 -0.00014 0.00093
I6 0.00041 0.00038 -0.00017
I7 -0.01100 0.00186 -0.01141
I8 -0.00005 -0.00085 -0.00032
I9 0.00104 -0.00036 -0.00037
I10 -0.01813 -0.00910 0.00747
I11 -0.00101 -0.00094 0.00070
I12 0.00007 0.00025 -0.00090
I13 0.00122 0.00199 0.00585
I14 0.00000 -0.00007 -0.00021
I15 -0.00120 -0.00051 -0.00041
I16 0.00099 -0.00060 -0.00071
I17 0.00067 -0.00024 0.00033
I18 0.00014 0.00123 0.00018
I19 -0.00108 -0.00021 0.00002
I20 0.00075 -0.00033 -0.00021
I21 0.00111 -0.00191 0.00141
I22 -0.00043 0.00018 0.00006
I23 -0.00054 -0.00075 0.00062
I24 -0.00090 -0.00001 0.00015

Na1 moved by -0.00427 0.01438 -0.00001
Zn1 0.00055 0.00152 -0.00100
Zn2 -0.00275 0.00191 -0.00393
Zn3 -0.00261 -0.00092 0.00078
Zn4 0.00084 -0.00011 -0.00082
Zn5 -0.00139 0.00023 0.00011
Zn6 -0.00018 0.00126 0.00069
Cu1 -0.00005 0.00078 0.00003
Cu2 0.00042 -0.00037 -0.00003
Cu3 -0.00021 0.00006 0.00046
Cu4 0.00050 0.00029 0.00012
Cu5 0.00049 0.00063 0.00022
Cu6 0.00165 0.00030 -0.00048
Ag1 0.00036 -0.00084 -0.00001
Ag2 -0.00007 0.00034 -0.00071
Ag3 -0.00054 0.00058 0.00008
Ag4 0.00023 0.00245 -0.00043
Ag5 0.00036 0.00008 -0.00083
Na1 0.00790 -0.03164 0.00314
I1 -0.00001 -0.00084 0.00062
I2 0.00016 0.00147 0.00031
I3 -0.00028 -0.00093 0.00019
I4 -0.00070 -0.00049 -0.00074
I5 0.00026 -0.00037 0.00061
I6 0.00002 -0.00006 -0.00038
I7 -0.00695 0.00051 -0.00632
I8 -0.00027 -0.00061 -0.00064
I9 0.00033 -0.00016 0.00044
I10 0.00350 0.00053 0.00001
I11 -0.00088 -0.00119 0.00077
I12 0.00003 0.00018 -0.00096
I13 -0.00021 0.00528 0.01182
I14 0.00037 -0.00012 -0.00046
I15 -0.00070 -0.00120 0.00028
I16 0.00091 0.02315 -0.00549
I17 0.00004 -0.00052 0.00046
I18 0.00002 0.00119 0.00009
I19 -0.00112 0.00034 0.00026
I20 0.00041 -0.00029 -0.00043
I21 0.00183 -0.00147 0.00122
I22 -0.00030 0.00035 0.00069
I23 -0.00083 -0.00100 0.00029
I24 -0.00110 -0.00030 0.00001

Na1 moved by 0.00427 -0.01438 0.00001
Zn1 0.00151 -0.00132 0.00056
Zn2 0.00201 0.00055 0.00279
Zn3 0.00197 0.00129 -0.00060
Zn4 -0.00076 -0.00006 -0.00111
Zn5 -0.00025 0.00178 0.00010
Zn6 -0.00059 0.00098 0.00002
Cu1 0.00004 0.00011 -0.00056
Cu2 0.00070 -0.00056 0.00015
Cu3 0.00009 0.00018 0.00084
Cu4 0.00027 0.00036 0.00050
Cu5 0.00080 0.00043 -0.00026
Cu6 -0.00240 -0.00028 0.00029
Ag1 -0.00053 0.00055 0.00102
Ag2 -0.00005 -0.00060 -0.00058
Ag3 -0.00010 0.00007 -0.00008
Ag4 0.00046 -0.00010 -0.00064
Ag5 0.00106 0.00081 -0.00119
Na1 -0.00847 0.03071 -0.00309
I1 0.00028 -0.00047 0.00040
I2 -0.00034 0.00187 0.00034
I3 -0.00029 -0.00097 0.00056
I4 -0.00058 -0.00067 -0.00082
I5 0.00013 -0.00032 0.00079
I6 0.00064 0.00049 -0.00003
I7 0.00553 -0.00200 0.00783
I8 -0.00057 -0.00030 -0.00088
I9 0.00049 -0.00044 0.00020
I10 -0.00147 0.00008 0.00090
I11 -0.00099 -0.00124 0.00056
I12 0.00017 0.00030 -0.00068
I13 0.00408 -0.00694 -0.01142
I14 -0.00044 0.00016 0.00031
I15 -0.00150 0.00058 -0.00084
I16 0.00012 -0.02272 0.00434
I17 0.00148 0.00027 0.00022
I18 0.00006 0.00087 -0.00055
I19 -0.00101 -0.00105 0.00002
I20 -0.00035 -0.00039 -0.00047
I21 0.00053 -0.00161 0.00111
I22 -0.00042 0.00005 -0.00060
I23 -0.00067 -0.00075 0.00045
I24 -0.00064 0.00026 0.00010

Na1 moved by -0.00399 -0.00541 0.01341
Zn1 0.00138 -0.00259 0.00048
Zn2 0.00132 0.00070 0.00130
Zn3 -0.00312 -0.00004 0.00071
Zn4 -0.00051 0.00014 -0.00085
Zn5 -0.00182 0.00243 0.00207
Zn6 0.00013 0.00076 0.00011
Cu1 -0.00006 0.00024 0.00006
Cu2 0.00085 -0.00062 0.00039
Cu3 0.00014 0.00033 0.00099
Cu4 0.00029 0.00009 0.00082
Cu5 0.00047 0.00035 0.00020
Cu6 -0.00150 -0.00034 0.00004
Ag1 -0.00021 0.00060 0.00150
Ag2 -0.00026 -0.00026 -0.00082
Ag3 -0.00031 0.00031 -0.00021
Ag4 0.00059 0.00236 -0.00126
Ag5 0.00000 0.00079 -0.00234
Na1 0.00898 0.01525 -0.03325
I1 0.00032 -0.00039 0.00029
I2 -0.00027 0.00204 0.00099
I3 -0.00007 -0.00146 0.00027
I4 -0.00063 -0.00053 -0.00127
I5 0.00011 -0.00046 0.00062
I6 0.00045 0.00042 -0.00002
I7 0.00960 -0.00278 0.01043
I8 -0.00059 -0.00013 -0.00110
I9 0.00071 -0.00037 -0.00010
I10 -0.01350 -0.00593 0.00531
I11 -0.00109 -0.00114 0.00062
I12 0.00002 0.00039 -0.00089
I13 -0.00119 0.00710 0.01337
I14 0.00038 -0.00008 -0.00059
I15 -0.00131 -0.00046 -0.00073
I16 0.00076 -0.01432 0.00184
I17 0.00112 0.00001 0.00027
I18 0.00010 0.00083 -0.00061
I19 -0.00087 -0.00018 -0.00015
I20 0.00093 -0.00040 0.00007
I21 0.00066 -0.00175 0.00136
I22 -0.00043 0.00004 -0.00045
I23 -0.00061 -0.00077 0.00041
I24 -0.00093 -0.00015 0.00010

Na1 moved by 0.00399 0.00541 -0.01341
Zn1 0.00069 0.00278 -0.00092
Zn2 -0.00206 0.00176 -0.00243
Zn3 0.00248 0.00040 -0.00054
Zn4 0.00058 -0.00030 -0.00107
Zn5 0.00017 -0.00042 -0.00186
Zn6 -0.00090 0.00148 0.00060
Cu1 0.00004 0.00065 -0.00061
Cu2 0.00027 -0.00032 -0.00028
Cu3 -0.00026 -0.00009 0.00031
Cu4 0.00049 0.00056 -0.00020
Cu5 0.00083 0.00072 -0.00024
Cu6 0.00074 0.00036 -0.00023
Ag1 0.00005 -0.00088 -0.00049
Ag2 0.00014 0.00000 -0.00046
Ag3 -0.00034 0.00034 0.00021
Ag4 0.00009 0.00000 0.00020
Ag5 0.00141 0.00011 0.00030
Na1 -0.00914 -0.01481 0.03267
I1 -0.00006 -0.00092 0.00074
I2 0.00010 0.00130 -0.00034
I3 -0.00051 -0.00044 0.00048
I4 -0.00064 -0.00063 -0.00030
I5 0.00028 -0.00023 0.00078
I6 0.00022 0.00001 -0.00040
I7 -0.01074 0.00118 -0.00880
I8 -0.00025 -0.00077 -0.00043
I9 0.00011 -0.00023 0.00074
I10 0.01489 0.00631 -0.00428
I11 -0.00077 -0.00129 0.00072
I12 0.00019 0.00009 -0.00076
I13 0.00511 -0.00904 -0.01299
I14 -0.00045 0.00012 0.00044
I15 -0.00089 -0.00015 0.00016
I16 0.00016 0.01399 -0.00258
I17 0.00040 -0.00025 0.00041
I18 -0.00002 0.00123 0.00015
I19 -0.00126 -0.00052 0.00043
I20 -0.00087 -0.00027 -0.00097
I21 0.00170 -0.00133 0.00097
I22 -0.00029 0.00036 0.00053
I23 -0.00090 -0.00098 0.00033
I24 -0.00081 0.00012 0.00000

I1 moved by 0.01500 0.00000 0.00000
Zn1 0.04834 0.01263 -0.00958
Zn2 -0.00019 0.00227 0.00055
Zn3 -0.00012 -0.00012 0.00048
Zn4 -0.00018 -0.00007 -0.00085
Zn5 -0.00130 0.00100 -0.00024
Zn6 -0.00129 0.00153 -0.00060
Cu1 0.00085 -0.00367 0.00008
Cu2 -0.00080 -0.00068 0.00015
Cu3 0.00018 -0.00072 0.00085
Cu4 0.00254 -0.00171 -0.00385
Cu5 0.00045 0.00120 -0.00028
Cu6 -0.00051 0.00011 -0.00004
Ag1 0.00023 -0.00036 0.00005
Ag2 -0.00014 -0.00005 -0.00067
Ag3 -0.00130 -0.00002 0.00000
Ag4 0.00064 0.00116 0.00006
Ag5 0.00051 0.00035 -0.00108
Na1 0.00019 0.00010 -0.00004
I1 -0.08183 -0.00700 0.02088
I2 0.00591 0.00101 -0.00487
I3 -0.00007 -0.00225 -0.00039
I4 -0.00054 -0.00261 -0.00141
I5 0.00045 -0.00041 0.00077
I6 0.00051 0.00024 -0.00021
I7 0.00153 0.00209 -0.00065
I8 0.00734 0.00053 0.00082
I9 0.00063 -0.00028 0.00028
I10 0.00143 -0.00043 0.00134
I11 0.00253 -0.00125 0.00221
I12 0.00442 0.00504 -0.00216
I13 0.00191 -0.00079 0.00029
I14 0.00105 -0.00185 0.00250
I15 -0.00110 -0.00041 -0.00044
I16 0.00036 -0.00055 -0.00060
I17 0.00116 -0.00019 0.00011
I18 0.00044 0.00131 -0.00038
I19 -0.00070 -0.00057 0.00077
I20 0.00012 -0.00023 -0.00062
I21 0.00176 -0.00162 0.00076
I22 0.00609 -0.00168 -0.00470
I23 -0.00078 -0.00100 0.00039
I24 -0.00073 -0.00004 0.00032

I1 moved by -0.01500 0.00000 0.00000
Zn1 -0.04307 -0.01138 0.00817
Zn2 -0.00055 0.00017 -0.00170
Zn3 -0.00052 0.00049 -0.00029
Zn4 0.00026 -0.00009 -0.00108
Zn5 -0.00034 0.00101 0.00045
Zn6 0.00052 0.00072 0.00131
Cu1 -0.00085 0.00463 -0.00064
Cu2 0.00193 -0.00026 -0.00003
Cu3 -0.00030 0.00097 0.00045
Cu4 -0.00171 0.00252 0.00468
Cu5 0.00084 -0.00013 0.00023
Cu6 -0.00026 -0.00010 -0.00015
Ag1 -0.00040 0.00008 0.00096
Ag2 0.00002 -0.00021 -0.00062
Ag3 0.00065 0.00066 0.00001
Ag4 0.00005 0.00119 -0.00112
Ag5 0.00090 0.00054 -0.00095
Na1 -0.00045 0.00022 -0.00061
I1 0.07884 0.00440 -0.01901
I2 -0.00598 0.00231 0.00541
I3 -0.00052 0.00038 0.00114
I4 -0.00073 0.00144 -0.00016
I5 -0.00006 -0.00029 0.00063
I6 0.00015 0.00018 -0.00021
I7 -0.00299 -0.00361 0.00204
I8 -0.00800 -0.00141 -0.00229
I9 0.00018 -0.00031 0.00035
I10 0.00049 0.00097 -0.00039
I11 -0.00456 -0.00118 -0.00095
I12 -0.00424 -0.00460 0.00053
I13 0.00188 -0.00080 0.00046
I14 -0.00115 0.00190 -0.00266
I15 -0.00110 -0.00021 -0.00013
I16 0.00061 -0.00020 -0.00013
I17 0.00037 -0.00005 0.00057
I18 -0.00036 0.00075 -0.00008
I19 -0.00144 -0.00015 -0.00054
I20 -0.00006 -0.00045 -0.00028
I21 0.00058 -0.00146 0.00158
I22 -0.00692 0.00210 0.00487
I23 -0.00073 -0.00074 0.00035
I24 -0.00101 0.00001 -0.00020

I1 moved by -0.00427 0.01438 -0.00001
Zn1 -0.00173 0.00252 0.00072
Zn2 -0.00048 0.00075 -0.00083
Zn3 -0.00059 0.00105 0.00062
Zn4 0.00002 -0.00006 -0.00119
Zn5 -0.00059 -0.00032 0.00178
Zn6 -0.00041 0.00083 0.00026
Cu1 -0.00108 0.02628 -0.00559
Cu2 0.00081 -0.00044 0.00003
Cu3 0.00008 -0.00018 0.00068
Cu4 -0.00459 0.01022 0.01349
Cu5 0.00111 0.00046 -0.00004
Cu6 -0.00015 -0.00038 -0.00021
Ag1 -0.00041 -0.00081 0.00016
Ag2 -0.00030 -0.00032 -0.00086
Ag3 0.00015 0.00062 -0.00007
Ag4 0.00025 0.00123 -0.00082
Ag5 0.00080 0.00053 -0.00080
Na1 0.00018 0.00011 -0.00002
I1 0.01787 -0.07093 -0.00925
I2 -0.00333 0.00190 0.00357
I3 -0.00126 0.00651 0.00144
I4 -0.00247 0.00805 0.00066
I5 0.00011 -0.00027 0.00077
I6 0.00044 0.00049 0.00006
I7 0.00203 0.00336 -0.00107
I8 -0.00164 -0.00096 -0.00119
I9 0.00031 -0.00021 0.00022
I10 -0.00052 0.00253 -0.00124
I11 -0.00149 -0.00116 0.00044
I12 0.00242 0.00426 -0.00242
I13 0.00192 -0.00090 0.00034
I14 -0.00425 0.00550 -0.00703
I15 -0.00104 -0.00024 -0.00016
I16 0.00050 -0.00026 -0.00039
I17 0.00056 0.00005 0.00036
I18 0.00029 0.00131 -0.00017
I19 -0.00079 0.00044 0.00349
I20 -0.00002 -0.00047 -0.00048
I21 0.00095 -0.00143 0.00128
I22 -0.00230 0.00116 0.00249
I23 -0.00074 -0.00094 0.00041
I24 -0.00062 0.00012 0.00060

I1 moved by 0.00427 -0.01438 0.00001
Zn1 0.00351 -0.00242 -0.00108
Zn2 -0.00026 0.00170 -0.00030
Zn3 -0.00005 -0.00068 -0.00043
Zn4 0.00006 -0.00011 -0.00073
Zn5 -0.00103 0.00234 -0.00157
Zn6 -0.00038 0.00143 0.00042
Cu1 0.00100 -0.02806 0.00582
Cu2 0.00031 -0.00049 0.00008
Cu3 -0.00020 0.00041 0.00063
Cu4 0.00504 -0.00912 -0.01185
Cu5 0.00019 0.00061 -0.00001
Cu6 -0.00062 0.00040 0.00002
Ag1 0.00024 0.00052 0.00085
Ag2 0.00018 0.00006 -0.00043
Ag3 -0.00080 0.00003 0.00007
Ag4 0.00044 0.00112 -0.00025
Ag5 0.00062 0.00036 -0.00121
Na1 -0.00043 0.00020 -0.00061
I1 -0.01701 0.07197 0.00836
I2 0.00318 0.00145 -0.00295
I3 0.00072 -0.00863 -0.00077
I4 0.00115 -0.00898 -0.00219
I5 0.00029 -0.00042 0.00063
I6 0.00023 -0.00006 -0.00047
I7 -0.00348 -0.00486 0.00244
I8 0.00080 0.00006 -0.00032
I9 0.00051 -0.00038 0.00041
I10 0.00240 -0.00196 0.00212
I11 -0.00038 -0.00127 0.00090
I12 -0.00226 -0.00382 0.00081
I13 0.00187 -0.00069 0.00041
I14 0.00428 -0.00556 0.00705
I15 -0.00115 -0.00038 -0.00041
I16 0.00048 -0.00050 -0.00034
I17 0.00096 -0.00029 0.00032
I18 -0.00020 0.00075 -0.00029
I19 -0.00134 -0.00116 -0.00321
I20 0.00008 -0.00020 -0.00042
I21 0.00140 -0.00164 0.00106
I22 0.00156 -0.00077 -0.00240
I23 -0.00077 -0.00080 0.00032
I24 -0.00113 -0.00016 -0.00048

I1 moved by -0.00399 -0.00541 0.01341
Zn1 -0.02177 -0.00690 0.00554
Zn2 -0.00062 0.00044 -0.00137
Zn3 -0.00008 0.00044 -0.00097
Zn4 -0.00023 0.00008 -0.00125
Zn5 -0.00087 0.00082 -0.00003
Zn6 0.00024 0.00100 0.00059
Cu1 -0.00033 -0.01623 0.00402
Cu2 0.00089 -0.00057 0.00018
Cu3 -0.00030 0.00073 0.00051
Cu4 -0.00545 0.00857 0.01342
Cu5 0.00022 0.00040 0.00018
Cu6 0.00024 -0.00043 -0.00060
Ag1 -0.00016 0.00033 0.00106
Ag2 -0.00022 -0.00027 -0.00086
Ag3 0.00076 0.00074 -0.00014
Ag4 0.00010 0.00125 -0.00129
Ag5 0.00071 0.00049 -0.00125
Na1 -0.00045 0.00027 -0.00076
I1 0.04102 0.02548 -0.05035
I2 -0.00628 0.00274 0.00509
I3 -0.00048 -0.00085 0.00122
I4 -0.00060 -0.00076 -0.00036
I5 0.00008 -0.00044 0.00070
I6 0.00023 0.00028 0.00033
I7 -0.00397 -0.00520 0.00215
I8 -0.00071 -0.00055 -0.00058
I9 0.00043 -0.00024 0.00039
I10 0.00213 -0.00116 0.00196
I11 -0.00172 -0.00121 0.00012
I12 -0.00398 -0.00503 0.00071
I13 0.00175 -0.00084 0.00053
I14 0.00437 -0.00489 0.00580
I15 -0.00104 -0.00027 -0.00022
I16 0.00056 -0.00020 -0.00013
I17 0.00052 -0.00018 0.00070
I18 -0.00031 0.00074 0.00000
I19 0.00066 0.00201 0.00742
I20 0.00000 -0.00045 -0.00020
I21 0.00074 -0.00154 0.00160
I22 -0.00523 0.00216 0.00392
I23 -0.00067 -0.00087 0.00043
I24 -0.00016 0.00011 0.00181

I1 moved by 0.00399 0.00541 -0.01341
Zn1 0.02478 0.00726 -0.00595
Zn2 -0.00012 0.00201 0.00024
Zn3 -0.00055 -0.00007 0.00116
Zn4 0.00031 -0.00025 -0.00067
Zn5 -0.00078 0.00118 0.00024
Zn6 -0.00101 0.00125 0.00012
Cu1 0.00036 0.01612 -0.00447
Cu2 0.00024 -0.00037 -0.00007
Cu3 0.00017 -0.00048 0.00079
Cu4 0.00591 -0.00725 -0.01215
Cu5 0.00107 0.00067 -0.00022
Cu6 -0.00100 0.00045 0.00041
Ag1 0.00001 -0.00062 -0.00006
Ag2 0.00009 0.00001 -0.00043
Ag3 -0.00141 -0.00010 0.00014
Ag4 0.00059 0.00110 0.00024
Ag5 0.00070 0.00040 -0.00078
Na1 0.00021 0.00004 0.00012
I1 -0.04146 -0.02662 0.05056
I2 0.00623 0.00056 -0.00452
I3 -0.00010 -0.00099 -0.00045
I4 -0.00067 -0.00045 -0.00121
I5 0.00030 -0.00025 0.00071
I6 0.00044 0.00015 -0.00074
I7 0.00255 0.00376 -0.00078
I8 -0.00016 -0.00035 -0.00096
I9 0.00039 -0.00035 0.00024
I10 -0.00025 0.00175 -0.00103
I11 -0.00014 -0.00122 0.00121
I12 0.00409 0.00542 -0.00234
I13 0.00203 -0.00075 0.00022
I14 -0.00435 0.00485 -0.00587
I15 -0.00116 -0.00035 -0.00035
I16 0.00041 -0.00056 -0.00061
I17 0.00100 -0.00006 -0.00002
I18 0.00039 0.00132 -0.00046
I19 -0.00273 -0.00267 -0.00704
I20 0.00006 -0.00023 -0.00070
I21 0.00161 -0.00154 0.00073
I22 0.00439 -0.00174 -0.00379
I23 -0.00083 -0.00088 0.00031
I24 -0.00161 -0.00015 -0.00177

I2 moved by 0.01500 0.00000 0.00000
Zn1 0.00706 -0.00820 -0.01019
Zn2 -0.00041 0.00145 -0.00029
Zn3 0.00041 0.00011 0.00079
Zn4 -0.00103 -0.00026 -0.00254
Zn5 -0.00085 0.00036 0.00015
Zn6 -0.00050 0.00225 0.00004
Cu1 -0.00011 -0.00005 0.00010
Cu2 0.00042 -0.00089 -0.00036
Cu3 -0.00011 0.00008 0.00069
Cu4 0.00024 0.00104 0.00119
Cu5 0.00072 0.00068 -0.00018
Cu6 -0.00053 0.00021 -0.00004
Ag1 -0.00009 0.00027 0.00063
Ag2 -0.00018 -0.00063 -0.00076
Ag3 0.02143 0.00893 -0.00977
Ag4 0.00871 -0.00450 0.01577
Ag5 0.00023 0.00044 -0.00100
Na1 -0.00018 0.00041 -0.00045
I1 0.00603 -0.00227 -0.00532
I2 -0.06403 0.00830 0.00423
I3 0.00069 0.00141 -0.00047
I4 -0.00070 -0.00057 -0.00090
I5 0.00109 -0.00291 0.00269
I6 0.00037 0.00014 -0.00025
I7 -0.00117 -0.00244 -0.00018
I8 0.00021 -0.00020 0.00155
I9 0.00060 -0.00007 0.00031
I10 0.00098 0.00039 0.00059
I11 0.00595 -0.00135 0.00461
I12 0.00023 0.00024 -0.00074
I13 0.00218 -0.00170 0.00169
I14 -0.00013 0.00001 -0.00022
I15 -0.00062 -0.00077 0.00012
I16 0.00066 -0.00213 -0.00123
I17 0.00442 0.00023 -0.00124
I18 0.00040 0.00092 -0.00035
I19 -0.00110 -0.00028 -0.00011
I20 0.00198 0.00310 -0.00235
I21 0.00142 -0.00131 0.00109
I22 0.00011 -0.00009 -0.00041
I23 -0.00069 -0.00092 0.00045
I24 0.00589 0.00058 0.00263

I2 moved by -0.01500 0.00000 0.00000
Zn1 -0.00483 0.00847 0.00981
Zn2 -0.00032 0.00099 -0.00084
Zn3 -0.00104 0.00026 -0.00062
Zn4 0.00111 0.00009 0.00063
Zn5 -0.00079 0.00167 0.00007
Zn6 -0.00027 0.00000 0.00067
Cu1 0.00009 0.00095 -0.00064
Cu2 0.00070 -0.00004 0.00047
Cu3 -0.00001 0.00016 0.00061
Cu4 0.00053 -0.00040 -0.00058
Cu5 0.00057 0.00038 0.00013
Cu6 -0.00024 -0.00020 -0.00015
Ag1 -0.00008 -0.00054 0.00038
Ag2 0.00006 0.00037 -0.00052
Ag3 -0.02044 -0.00757 0.00901
Ag4 -0.00818 0.00706 -0.01755
Ag5 0.00119 0.00045 -0.00103
Na1 -0.00007 -0.00009 -0.00019
I1 -0.00586 0.00099 0.00645
I2 0.06224 -0.00591 -0.00230
I3 -0.00128 -0.00336 0.00124
I4 -0.00058 -0.00059 -0.00067
I5 -0.00070 0.00218 -0.00126
I6 0.00030 0.00029 -0.00017
I7 -0.00031 0.00087 0.00155
I8 -0.00107 -0.00071 -0.00309
I9 0.00022 -0.00053 0.00033
I10 0.00094 0.00013 0.00037
I11 -0.00765 -0.00107 -0.00317
I12 -0.00003 0.00025 -0.00090
I13 0.00161 0.00012 -0.00094
I14 0.00006 0.00003 0.00008
I15 -0.00157 0.00016 -0.00068
I16 0.00030 0.00136 0.00048
I17 -0.00286 -0.00048 0.00187
I18 -0.00032 0.00114 -0.00012
I19 -0.00103 -0.00044 0.00039
I20 -0.00190 -0.00372 0.00143
I21 0.00094 -0.00176 0.00124
I22 -0.00083 0.00049 0.00049
I23 -0.00082 -0.00082 0.00029
I24 -0.00778 -0.00064 -0.00257

I2 moved by -0.00427 0.01438 -0.00001
Zn1 -0.00962 0.02330 0.02846
Zn2 -0.00044 0.00051 -0.00048
Zn3 -0.00044 0.00013 0.00021
Zn4 0.00069 0.00018 -0.00106
Zn5 -0.00059 0.00066 0.00017
Zn6 -0.00048 0.00050 0.00046
Cu1 0.00004 0.00061 -0.00025
Cu2 0.00049 -0.00035 0.00020
Cu3 -0.00028 0.00020 0.00042
Cu4 0.00048 0.00009 0.00011
Cu5 0.00060 0.00048 -0.00004
Cu6 -0.00024 -0.00036 -0.00007
Ag1 0.00037 -0.00100 -0.00057
Ag2 -0.00019 -0.00029 -0.00064
Ag3 0.00432 0.00072 -0.00076
Ag4 -0.00806 0.00418 -0.01342
Ag5 0.00058 0.00043 -0.00098
Na1 0.00022 -0.00001 0.00017
I1 -0.00219 -0.00015 0.00320
I2 0.02501 -0.05001 -0.01938
I3 0.00061 0.00096 -0.00036
I4 -0.00080 -0.00051 -0.00073
I5 -0.00165 0.00365 -0.00226
I6 0.00045 0.00032 -0.00025
I7 -0.00237 0.00877 0.00440
I8 -0.00065 -0.00022 -0.00003
I9 0.00044 -0.00009 0.00036
I10 0.00089 0.00028 0.00048
I11 -0.00197 -0.00138 -0.00026
I12 0.00002 0.00024 -0.00081
I13 0.00141 0.00152 -0.00166
I14 -0.00001 0.00003 -0.00004
I15 -0.00133 0.00075 0.00124
I16 -0.00097 0.00517 0.00232
I17 -0.00094 0.00023 0.00182
I18 -0.00025 0.00123 0.00009
I19 -0.00112 -0.00022 0.00010
I20 0.00075 0.00187 -0.00141
I21 0.00125 -0.00141 0.00115
I22 -0.00065 0.00045 0.00022
I23 -0.00074 -0.00102 0.00048
I24 -0.00262 -0.00042 -0.00060

I2 moved by 0.00427 -0.01438 0.00001
Zn1 0.01131 -0.02259 -0.02752
Zn2 -0.00030 0.00193 -0.00065
Zn3 -0.00020 0.00024 -0.00004
Zn4 -0.00062 -0.00035 -0.00087
Zn5 -0.00105 0.00137 0.00004
Zn6 -0.00030 0.00174 0.00025
Cu1 -0.00005 0.00028 -0.00029
Cu2 0.00063 -0.00058 -0.00009
Cu3 0.00015 0.00004 0.00088
Cu4 0.00030 0.00056 0.00051
Cu5 0.00069 0.00059 0.00000
Cu6 -0.00053 0.00037 -0.00012
Ag1 -0.00053 0.00073 0.00156
Ag2 0.00007 0.00003 -0.00064
Ag3 -0.00508 -0.00016 0.00083
Ag4 0.00862 -0.00197 0.01213
Ag5 0.00083 0.00046 -0.00105
Na1 -0.00047 0.00033 -0.00081
I1 0.00244 -0.00116 -0.00216
I2 -0.02462 0.05314 0.01874
I3 -0.00122 -0.00290 0.00112
I4 -0.00048 -0.00065 -0.00083
I5 0.00211 -0.00443 0.00378
I6 0.00021 0.00010 -0.00017
I7 0.00086 -0.01006 -0.00291
I8 -0.00020 -0.00068 -0.00152
I9 0.00038 -0.00050 0.00028
I10 0.00103 0.00025 0.00047
I11 0.00008 -0.00105 0.00159
I12 0.00019 0.00024 -0.00084
I13 0.00238 -0.00308 0.00239
I14 -0.00006 0.00001 -0.00010
I15 -0.00086 -0.00136 -0.00179
I16 0.00200 -0.00614 -0.00318
I17 0.00246 -0.00048 -0.00114
I18 0.00033 0.00083 -0.00054
I19 -0.00100 -0.00049 0.00017
I20 -0.00068 -0.00255 0.00051
I21 0.00111 -0.00167 0.00119
I22 -0.00008 -0.00005 -0.00014
I23 -0.00077 -0.00072 0.00026
I24 0.00089 0.00037 0.00071

I2 moved by -0.00399 -0.00541 0.01341
Zn1 -0.00582 0.01487 0.02029
Zn2 -0.00062 0.00031 -0.00113
Zn3 0.00003 0.00073 -0.00110
Zn4 0.00099 0.00045 -0.00143
Zn5 -0.00088 0.00162 0.00014
Zn6 -0.00070 0.00097 0.00067
Cu1 0.00012 0.00111 -0.00065
Cu2 -0.00006 -0.00066 0.00017
Cu3 -0.00039 0.00027 0.00031
Cu4 0.00047 -0.00038 -0.00067
Cu5 0.00067 0.00122 -0.00052
Cu6 -0.00010 -0.00034 -0.00016
Ag1 -0.00002 0.00008 0.00025
Ag2 0.00010 -0.00023 -0.00052
Ag3 -0.01555 -0.00441 0.00549
Ag4 0.01196 -0.00400 0.01652
Ag5 0.00126 0.00052 -0.00111
Na1 -0.00015 0.00015 0.00024
I1 -0.00587 0.00146 0.00585
I2 0.01712 0.00090 -0.06783
I3 -0.00154 -0.00366 0.00136
I4 -0.00064 -0.00061 -0.00070
I5 0.00235 -0.00381 0.00344
I6 0.00038 0.00025 -0.00033
I7 -0.00101 -0.00028 0.00072
I8 0.00157 0.00145 0.00549
I9 0.00035 -0.00032 0.00078
I10 0.00094 0.00014 0.00027
I11 -0.00238 -0.00134 -0.00009
I12 0.00016 0.00017 -0.00083
I13 0.00278 -0.00329 0.00275
I14 -0.00012 0.00003 0.00026
I15 -0.00029 0.00085 0.00337
I16 0.00018 0.00162 0.00039
I17 -0.00210 0.00010 0.00225
I18 -0.00024 0.00094 0.00030
I19 -0.00106 -0.00051 0.00048
I20 -0.00201 -0.00430 0.00135
I21 0.00101 -0.00151 0.00158
I22 -0.00066 0.00058 0.00083
I23 -0.00090 -0.00109 0.00048
I24 0.00065 -0.00005 0.00103

I2 moved by 0.00399 0.00541 -0.01341
Zn1 0.00763 -0.01384 -0.02007
Zn2 -0.00012 0.00214 -0.00001
Zn3 -0.00066 -0.00036 0.00128
Zn4 -0.00092 -0.00061 -0.00051
Zn5 -0.00076 0.00041 0.00007
Zn6 -0.00008 0.00125 0.00005
Cu1 -0.00013 -0.00021 0.00011
Cu2 0.00117 -0.00027 -0.00005
Cu3 0.00027 -0.00004 0.00099
Cu4 0.00030 0.00102 0.00128
Cu5 0.00063 -0.00014 0.00048
Cu6 -0.00066 0.00035 -0.00003
Ag1 -0.00015 -0.00035 0.00076
Ag2 -0.00023 -0.00004 -0.00077
Ag3 0.01578 0.00528 -0.00560
Ag4 -0.01208 0.00651 -0.01840
Ag5 0.00015 0.00038 -0.00092
Na1 -0.00010 0.00017 -0.00088
I1 0.00601 -0.00273 -0.00475
I2 -0.01715 0.00129 0.06871
I3 0.00092 0.00168 -0.00059
I4 -0.00064 -0.00055 -0.00087
I5 -0.00189 0.00302 -0.00197
I6 0.00028 0.00018 -0.00008
I7 -0.00047 -0.00132 0.00066
I8 -0.00236 -0.00231 -0.00691
I9 0.00046 -0.00028 -0.00015
I10 0.00098 0.00038 0.00068
I11 0.00049 -0.00108 0.00140
I12 0.00005 0.00031 -0.00082
I13 0.00099 0.00177 -0.00205
I14 0.00005 0.00001 -0.00041
I15 -0.00191 -0.00151 -0.00402
I16 0.00078 -0.00239 -0.00112
I17 0.00369 -0.00037 -0.00162
I18 0.00032 0.00112 -0.00076
I19 -0.00106 -0.00020 -0.00020
I20 0.00210 0.00371 -0.00227
I21 0.00135 -0.00157 0.00076
I22 -0.00007 -0.00018 -0.00075
I23 -0.00061 -0.00066 0.00026
I24 -0.00235 0.00002 -0.00091

I3 moved by 0.01500 0.00000 0.00000
Zn1 0.00051 0.00009 -0.00010
Zn2 -0.00044 0.00119 -0.00071
Zn3 0.00004 -0.00007 -0.00034
Zn4 -0.00010 -0.00020 -0.00095
Zn5 0.00171 0.00872 -0.00203
Zn6 -0.00155 0.00140 0.00077
Cu1 0.00364 -0.00642 -0.00945
Cu2 0.00070 -0.00100 0.00024
Cu3 -0.00019 -0.00006 0.00107
Cu4 0.00044 0.00095 0.00022
Cu5 0.00033 0.00027 0.00000
Cu6 -0.00065 0.00012 -0.00063
Ag1 -0.00066 -0.00013 0.00054
Ag2 0.01168 -0.00389 0.01472
Ag3 -0.00032 0.00037 -0.00008
Ag4 0.00026 0.00118 -0.00057
Ag5 0.00083 0.00042 -0.00072
Na1 -0.00040 0.00008 -0.00019
I1 0.00036 -0.00162 -0.00003
I2 0.00091 0.00293 -0.00026
I3 -0.04052 0.00242 -0.00416
I4 0.00056 -0.00355 0.00180
I5 0.00455 0.00044 0.00121
I6 0.00547 0.00065 0.00098
I7 -0.00060 -0.00073 0.00067
I8 -0.00013 -0.00016 -0.00083
I9 0.00273 0.00336 -0.00120
I10 0.00066 -0.00149 -0.00050
I11 -0.00080 -0.00119 0.00059
I12 0.00761 -0.00036 -0.00506
I13 0.00180 -0.00080 0.00047
I14 0.00033 0.00046 0.00169
I15 -0.00104 -0.00031 -0.00029
I16 0.00197 -0.00029 -0.00099
I17 0.00081 -0.00008 0.00038
I18 0.00007 0.00104 -0.00035
I19 -0.00091 -0.00062 0.00036
I20 0.00009 -0.00036 -0.00027
I21 0.00147 -0.00140 0.00250
I22 -0.00043 0.00017 0.00005
I23 -0.00057 -0.00102 0.00026
I24 -0.00023 -0.00054 0.00120

I3 moved by -0.01500 0.00000 0.00000
Zn1 0.00155 0.00009 -0.00035
Zn2 -0.00028 0.00127 -0.00042
Zn3 -0.00068 0.00044 0.00052
Zn4 0.00017 0.00004 -0.00098
Zn5 -0.00319 -0.00644 0.00216
Zn6 0.00076 0.00084 -0.00004
Cu1 -0.00356 0.00750 0.00913
Cu2 0.00042 0.00007 -0.00013
Cu3 0.00006 0.00030 0.00023
Cu4 0.00033 -0.00030 0.00040
Cu5 0.00097 0.00079 -0.00005
Cu6 -0.00012 -0.00011 0.00044
Ag1 0.00049 -0.00015 0.00047
Ag2 -0.01216 0.00384 -0.01684
Ag3 -0.00033 0.00028 0.00009
Ag4 0.00043 0.00117 -0.00050
Ag5 0.00058 0.00046 -0.00131
Na1 0.00015 0.00024 -0.00045
I1 -0.00009 0.00031 0.00104
I2 -0.00106 0.00044 0.00090
I3 0.04012 -0.00501 0.00556
I4 -0.00185 0.00239 -0.00336
I5 -0.00398 -0.00109 0.00023
I6 -0.00492 -0.00024 -0.00142
I7 -0.00089 -0.00081 0.00072
I8 -0.00071 -0.00074 -0.00069
I9 -0.00194 -0.00399 0.00185
I10 0.00125 0.00202 0.00146
I11 -0.00106 -0.00124 0.00074
I12 -0.00750 0.00086 0.00351
I13 0.00199 -0.00079 0.00028
I14 -0.00042 -0.00043 -0.00188
I15 -0.00116 -0.00031 -0.00028
I16 -0.00097 -0.00046 0.00021
I17 0.00071 -0.00017 0.00030
I18 0.00001 0.00102 -0.00012
I19 -0.00121 -0.00010 -0.00009
I20 -0.00003 -0.00031 -0.00063
I21 0.00087 -0.00167 -0.00015
I22 -0.00030 0.00023 0.00004
I23 -0.00093 -0.00072 0.00048
I24 -0.00152 0.00051 -0.00110

I3 moved by -0.00427 0.01438 -0.00001
Zn1 0.00032 -0.00052 -0.00034
Zn2 -0.00047 0.00131 -0.00022
Zn3 -0.00004 -0.00058 -0.00029
Zn4 0.00057 0.00033 -0.00005
Zn5 0.00423 0.04156 -0.01033
Zn6 0.00048 0.00051 0.00057
Cu1 -0.00539 0.01099 0.01171
Cu2 0.00059 -0.00110 0.00021
Cu3 -0.00019 0.00072 0.00090
Cu4 0.00074 -0.00094 -0.00037
Cu5 0.00058 0.00037 0.00003
Cu6 -0.00017 -0.00006 0.00021
Ag1 0.00055 0.00005 0.00045
Ag2 -0.00492 0.00103 -0.00677
Ag3 -0.00077 0.00026 0.00007
Ag4 0.00013 0.00106 -0.00019
Ag5 0.00024 0.00040 -0.00191
Na1 0.00051 0.00036 -0.00066
I1 -0.00121 0.00693 0.00330
I2 0.00195 0.00395 -0.00065
I3 0.01531 -0.08402 0.00346
I4 -0.00324 0.00575 -0.00515
I5 -0.00082 -0.00052 0.00056
I6 -0.00130 0.00003 -0.00096
I7 -0.00070 -0.00056 0.00074
I8 0.00003 0.00003 -0.00086
I9 0.00227 0.00356 -0.00122
I10 -0.00018 0.00780 0.00351
I11 -0.00095 -0.00098 0.00061
I12 -0.00493 0.00045 0.00244
I13 0.00188 -0.00070 0.00037
I14 -0.00029 0.00126 0.00289
I15 -0.00111 -0.00043 -0.00043
I16 -0.00038 -0.00045 0.00001
I17 0.00070 -0.00023 0.00023
I18 0.00000 0.00080 -0.00040
I19 -0.00138 0.00030 -0.00026
I20 0.00029 -0.00008 -0.00010
I21 0.00072 -0.00156 0.00142
I22 -0.00024 0.00031 0.00000
I23 -0.00099 -0.00051 0.00029
I24 -0.00244 0.00310 -0.00280

I3 moved by 0.00427 -0.01438 0.00001
Zn1 0.00173 0.00071 -0.00011
Zn2 -0.00026 0.00115 -0.00092
Zn3 -0.00061 0.00097 0.00048
Zn4 -0.00048 -0.00049 -0.00186
Zn5 -0.00636 -0.04254 0.01149
Zn6 -0.00126 0.00174 0.00014
Cu1 0.00494 -0.00949 -0.01117
Cu2 0.00052 0.00016 -0.00010
Cu3 0.00006 -0.00048 0.00040
Cu4 0.00005 0.00160 0.00099
Cu5 0.00072 0.00070 -0.00008
Cu6 -0.00060 0.00007 -0.00041
Ag1 -0.00072 -0.00034 0.00055
Ag2 0.00467 -0.00137 0.00530
Ag3 0.00012 0.00039 -0.00007
Ag4 0.00056 0.00129 -0.00087
Ag5 0.00118 0.00048 -0.00011
Na1 -0.00077 -0.00005 0.00002
I1 0.00144 -0.00801 -0.00222
I2 -0.00206 -0.00056 0.00127
I3 -0.01484 0.08464 -0.00460
I4 0.00201 -0.00701 0.00369
I5 0.00121 -0.00017 0.00084
I6 0.00197 0.00038 0.00056
I7 -0.00079 -0.00098 0.00066
I8 -0.00087 -0.00093 -0.00067
I9 -0.00148 -0.00419 0.00188
I10 0.00213 -0.00750 -0.00265
I11 -0.00091 -0.00145 0.00073
I12 0.00511 0.00000 -0.00405
I13 0.00191 -0.00088 0.00037
I14 0.00021 -0.00125 -0.00308
I15 -0.00109 -0.00019 -0.00014
I16 0.00135 -0.00031 -0.00075
I17 0.00082 -0.00001 0.00045
I18 0.00008 0.00126 -0.00006
I19 -0.00075 -0.00102 0.00054
I20 -0.00023 -0.00059 -0.00080
I21 0.00162 -0.00151 0.00096
I22 -0.00049 0.00009 0.00008
I23 -0.00052 -0.00123 0.00044
I24 0.00067 -0.00307 0.00286

I3 moved by -0.00399 -0.00541 0.01341
Zn1 0.00161 0.00046 -0.00019
Zn2 0.00063 0.00153 -0.00140
Zn3 0.00054 -0.00029 -0.00033
Zn4 -0.00055 -0.00038 -0.00206
Zn5 -0.00524 -0.02919 0.01100
Zn6 -0.00036 0.00140 0.00133
Cu1 -0.00687 0.01116 0.01484
Cu2 0.00045 0.00023 -0.00019
Cu3 0.00019 0.00015 0.00009
Cu4 0.00033 0.00149 0.00045
Cu5 0.00041 0.00052 -0.00010
Cu6 -0.00017 0.00010 -0.00039
Ag1 -0.00062 -0.00025 0.00059
Ag2 0.01012 -0.00323 0.00949
Ag3 -0.00006 0.00044 -0.00005
Ag4 0.00071 0.00137 -0.00084
Ag5 0.00047 -0.00011 -0.00101
Na1 0.00000 0.00001 -0.00031
I1 -0.00013 -0.00230 0.00063
I2 -0.00194 -0.00052 0.00128
I3 0.00521 0.03209 -0.06187
I4 0.00233 -0.00647 0.00318
I5 0.00039 -0.00034 0.00049
I6 0.00156 -0.00005 0.00040
I7 -0.00091 -0.00100 0.00064
I8 -0.00071 -0.00089 -0.00058
I9 -0.00234 -0.00505 0.00180
I10 0.00094 0.00097 0.00077
I11 -0.00101 -0.00128 0.00067
I12 -0.00690 0.00125 0.00262
I13 0.00174 -0.00084 0.00041
I14 0.00130 0.00275 0.00708
I15 -0.00111 -0.00040 -0.00010
I16 -0.00061 -0.00045 0.00074
I17 0.00076 -0.00007 0.00044
I18 0.00011 0.00124 -0.00001
I19 -0.00098 -0.00080 0.00059
I20 0.00021 -0.00037 0.00022
I21 0.00097 0.00010 0.00596
I22 -0.00060 0.00013 0.00027
I23 -0.00064 -0.00111 0.00075
I24 0.00075 -0.00200 0.00270

I3 moved by 0.00399 0.00541 -0.01341
Zn1 0.00047 -0.00027 -0.00027
Zn2 -0.00137 0.00092 0.00027
Zn3 -0.00117 0.00067 0.00051
Zn4 0.00063 0.00022 0.00015
Zn5 0.00357 0.02988 -0.01071
Zn6 -0.00042 0.00085 -0.00062
Cu1 0.00654 -0.00958 -0.01478
Cu2 0.00067 -0.00116 0.00030
Cu3 -0.00032 0.00009 0.00121
Cu4 0.00045 -0.00083 0.00019
Cu5 0.00089 0.00055 0.00005
Cu6 -0.00060 -0.00009 0.00020
Ag1 0.00045 -0.00003 0.00042
Ag2 -0.01087 0.00305 -0.01123
Ag3 -0.00060 0.00021 0.00005
Ag4 -0.00003 0.00098 -0.00022
Ag5 0.00094 0.00101 -0.00102
Na1 -0.00025 0.00031 -0.00033
I1 0.00040 0.00094 0.00037
I2 0.00183 0.00394 -0.00065
I3 -0.00484 -0.03342 0.06233
I4 -0.00353 0.00519 -0.00467
I5 -0.00002 -0.00036 0.00090
I6 -0.00087 0.00048 -0.00082
I7 -0.00058 -0.00054 0.00075
I8 -0.00013 -0.00001 -0.00095
I9 0.00309 0.00438 -0.00115
I10 0.00097 -0.00040 0.00023
I11 -0.00086 -0.00115 0.00067
I12 0.00700 -0.00075 -0.00423
I13 0.00204 -0.00075 0.00034
I14 -0.00132 -0.00266 -0.00711
I15 -0.00109 -0.00022 -0.00047
I16 0.00163 -0.00031 -0.00152
I17 0.00076 -0.00017 0.00024
I18 -0.00003 0.00082 -0.00045
I19 -0.00115 0.00009 -0.00031
I20 -0.00015 -0.00031 -0.00112
I21 0.00139 -0.00322 -0.00372
I22 -0.00013 0.00027 -0.00019
I23 -0.00087 -0.00063 -0.00002
I24 -0.00253 0.00203 -0.00263

I4 moved by 0.01500 0.00000 0.00000
Zn1 0.00074 0.00092 -0.00034
Zn2 -0.00028 0.00171 -0.00011
Zn3 0.00001 0.00121 0.00004
Zn4 -0.00022 -0.00066 -0.00149
Zn5 0.01798 -0.00183 0.02219
Zn6 -0.00142 0.00114 0.00044
Cu1 -0.00010 0.00096 -0.00019
Cu2 0.00018 -0.00128 -0.00009
Cu3 -0.00091 0.00050 0.00141
Cu4 0.00076 0.00061 0.00083
Cu5 0.00061 0.00037 -0.00020
Cu6 -0.00025 0.00001 -0.00046
Ag1 0.02909 0.00995 -0.00798
Ag2 -0.00050 -0.00013 -0.00097
Ag3 -0.00020 0.00022 -0.00025
Ag4 0.00040 0.00152 -0.00021
Ag5 0.00023 0.00049 -0.00143
Na1 0.00039 0.00024 -0.00013
I1 0.00023 -0.00250 -0.00017
I2 -0.00014 0.00148 0.00023
I3 0.00091 -0.00332 0.00304
I4 -0.08138 -0.00721 -0.01762
I5 0.00330 0.00200 -0.00054
I6 0.00047 0.00022 -0.00011
I7 0.00399 -0.00270 -0.00303
I8 -0.00029 -0.00038 -0.00064
I9 0.00862 0.00063 0.00286
I10 0.00135 0.00032 0.00338
I11 -0.00069 -0.00071 0.00067
I12 0.00026 0.00008 -0.00083
I13 0.00171 -0.00095 0.00042
I14 0.00011 -0.00035 -0.00025
I15 0.00387 -0.00209 -0.00454
I16 0.00035 -0.00046 -0.00042
I17 0.00101 0.00056 0.00212
I18 0.00498 0.00168 0.00144
I19 0.00047 -0.00358 0.00334
I20 0.00041 -0.00063 -0.00028
I21 0.00118 -0.00161 0.00125
I22 0.00398 0.00425 -0.00223
I23 -0.00069 -0.00061 0.00060
I24 -0.00054 -0.00007 0.00027

I4 moved by -0.01500 0.00000 0.00000
Zn1 0.00132 -0.00073 -0.00011
Zn2 -0.00046 0.00075 -0.00102
Zn3 -0.00064 -0.00083 0.00014
Zn4 0.00029 0.00049 -0.00043
Zn5 -0.02016 0.00410 -0.02321
Zn6 0.00066 0.00111 0.00027
Cu1 0.00009 -0.00007 -0.00035
Cu2 0.00094 0.00036 0.00020
Cu3 0.00079 -0.00028 -0.00011
Cu4 0.00002 0.00014 -0.00025
Cu5 0.00068 0.00070 0.00017
Cu6 -0.00052 0.00000 0.00027
Ag1 -0.02710 -0.00940 0.00829
Ag2 0.00037 -0.00013 -0.00032
Ag3 -0.00045 0.00043 0.00024
Ag4 0.00029 0.00083 -0.00087
Ag5 0.00117 0.00041 -0.00060
Na1 -0.00064 0.00007 -0.00052
I1 0.00004 0.00121 0.00119
I2 -0.00003 0.00186 0.00043
I3 -0.00149 0.00143 -0.00230
I4 0.07856 0.00487 0.01793
I5 -0.00289 -0.00266 0.00192
I6 0.00019 0.00020 -0.00030
I7 -0.00539 0.00112 0.00432
I8 -0.00055 -0.00053 -0.00088
I9 -0.00803 -0.00126 -0.00228
I10 0.00058 0.00022 -0.00240
I11 -0.00118 -0.00172 0.00067
I12 -0.00006 0.00040 -0.00081
I13 0.00208 -0.00063 0.00033
I14 -0.00018 0.00038 0.00010
I15 -0.00619 0.00152 0.00413
I16 0.00063 -0.00030 -0.00031
I17 0.00050 -0.00079 -0.00143
I18 -0.00475 0.00039 -0.00182
I19 -0.00259 0.00285 -0.00303
I20 -0.00035 -0.00005 -0.00062
I21 0.00117 -0.00147 0.00108
I22 -0.00470 -0.00388 0.00232
I23 -0.00082 -0.00113 0.00014
I24 -0.00122 0.00004 -0.00017

I4 moved by -0.00427 0.01438 -0.00001
Zn1 0.00177 -0.00004 -0.00050
Zn2 -0.00069 0.00152 -0.00002
Zn3 -0.00047 -0.00092 -0.00056
Zn4 0.00041 -0.00001 -0.00071
Zn5 -0.00891 0.00428 -0.01088
Zn6 -0.00117 0.00103 0.00041
Cu1 0.00022 -0.00094 -0.00004
Cu2 0.00037 -0.00034 -0.00018
Cu3 0.00016 -0.00001 0.00042
Cu4 -0.00175 0.02667 -0.00460
Cu5 0.00061 0.00027 -0.00031
Cu6 -0.00039 -0.00008 0.00019
Ag1 0.00047 -0.00198 0.00015
Ag2 0.00066 -0.00013 0.00024
Ag3 -0.00043 0.00027 0.00022
Ag4 0.00028 0.00099 -0.00052
Ag5 0.00069 0.00055 -0.00107
Na1 -0.00024 0.00023 -0.00027
I1 -0.00180 0.00770 0.00311
I2 -0.00006 0.00179 0.00036
I3 -0.00351 0.00532 -0.00532
I4 0.01652 -0.05770 0.02118
I5 0.00185 0.00238 -0.00038
I6 0.00029 0.00024 -0.00033
I7 -0.00210 -0.00006 0.00222
I8 -0.00059 -0.00044 -0.00076
I9 -0.00114 -0.00086 -0.00040
I10 0.00099 0.00053 0.00207
I11 -0.00081 -0.00095 0.00057
I12 0.00007 0.00033 -0.00075
I13 0.00191 -0.00080 0.00045
I14 -0.00063 0.00225 0.00121
I15 -0.00353 0.00007 0.00188
I16 0.00047 -0.00035 -0.00046
I17 0.00087 -0.00017 0.00063
I18 -0.00086 0.00084 -0.00092
I19 -0.00335 0.00519 -0.00385
I20 -0.00023 0.00006 -0.00074
I21 0.00121 -0.00165 0.00097
I22 0.00483 0.00543 -0.00269
I23 -0.00080 -0.00075 0.00037
I24 -0.00118 0.00023 -0.00039

I4 moved by 0.00427 -0.01438 0.00001
Zn1 0.00029 0.00023 0.00005
Zn2 -0.00005 0.00095 -0.00110
Zn3 -0.00015 0.00128 0.00073
Zn4 -0.00033 -0.00016 -0.00122
Zn5 0.00721 -0.00242 0.01096
Zn6 0.00039 0.00121 0.00030
Cu1 -0.00022 0.00183 -0.00052
Cu2 0.00075 -0.00059 0.00028
Cu3 -0.00029 0.00025 0.00089
Cu4 0.00254 -0.02883 0.00601
Cu5 0.00068 0.00079 0.00026
Cu6 -0.00037 0.00009 -0.00038
Ag1 -0.00081 0.00161 0.00091
Ag2 -0.00077 -0.00013 -0.00151
Ag3 -0.00022 0.00037 -0.00022
Ag4 0.00040 0.00136 -0.00055
Ag5 0.00073 0.00034 -0.00096
Na1 -0.00001 0.00008 -0.00037
I1 0.00213 -0.00924 -0.00220
I2 -0.00011 0.00155 0.00030
I3 0.00288 -0.00711 0.00594
I4 -0.01755 0.05977 -0.02344
I5 -0.00145 -0.00306 0.00179
I6 0.00038 0.00019 -0.00009
I7 0.00061 -0.00148 -0.00083
I8 -0.00025 -0.00046 -0.00077
I9 0.00196 0.00026 0.00104
I10 0.00093 0.00001 -0.00109
I11 -0.00105 -0.00148 0.00077
I12 0.00013 0.00015 -0.00090
I13 0.00188 -0.00078 0.00030
I14 0.00053 -0.00210 -0.00131
I15 0.00132 -0.00070 -0.00242
I16 0.00050 -0.00041 -0.00028
I17 0.00065 -0.00008 0.00003
I18 0.00094 0.00123 0.00047
I19 0.00129 -0.00598 0.00425
I20 0.00029 -0.00073 -0.00015
I21 0.00115 -0.00143 0.00136
I22 -0.00564 -0.00510 0.00280
I23 -0.00071 -0.00099 0.00037
I24 -0.00057 -0.00026 0.00049

I4 moved by -0.00399 -0.00541 0.01341
Zn1 0.00081 -0.00041 0.00019
Zn2 0.00002 0.00075 -0.00156
Zn3 -0.00018 0.00179 0.00014
Zn4 -0.00004 -0.00050 -0.00149
Zn5 0.01708 -0.00448 0.02590
Zn6 0.00035 0.00106 0.00029
Cu1 -0.00018 0.00100 -0.00011
Cu2 0.00088 -0.00038 0.00050
Cu3 -0.00011 -0.00006 0.00081
Cu4 0.00213 -0.01328 0.00273
Cu5 0.00061 0.00071 0.00008
Cu6 -0.00026 -0.00011 -0.00057
Ag1 -0.02054 -0.00657 0.00564
Ag2 -0.00062 -0.00017 -0.00139
Ag3 -0.00014 0.00024 -0.00023
Ag4 0.00043 0.00096 -0.00101
Ag5 0.00012 0.00081 -0.00188
Na1 0.00025 0.00029 -0.00067
I1 0.00027 -0.00197 0.00050
I2 -0.00018 0.00171 0.00042
I3 0.00274 -0.00577 0.00468
I4 0.00698 0.04003 -0.06239
I5 -0.00230 -0.00341 0.00191
I6 0.00035 0.00026 -0.00011
I7 -0.00389 0.00099 0.00313
I8 -0.00043 -0.00040 -0.00087
I9 -0.00023 -0.00043 0.00038
I10 0.00303 0.00185 0.00742
I11 -0.00113 -0.00156 0.00084
I12 0.00015 0.00027 -0.00086
I13 0.00185 -0.00079 0.00045
I14 0.00010 -0.00056 -0.00044
I15 -0.00533 0.00142 0.00334
I16 0.00052 -0.00035 -0.00021
I17 0.00139 0.00105 0.00365
I18 0.00048 0.00102 0.00082
I19 0.00172 -0.00590 0.00420
I20 0.00042 -0.00086 0.00026
I21 0.00106 -0.00156 0.00150
I22 -0.00661 -0.00582 0.00262
I23 -0.00069 -0.00080 0.00082
I24 -0.00089 -0.00009 0.00060

I4 moved by 0.00399 0.00541 -0.01341
Zn1 0.00125 0.00059 -0.00064
Zn2 -0.00076 0.00170 0.00042
Zn3 -0.00045 -0.00141 0.00004
Zn4 0.00010 0.00034 -0.00041
Zn5 -0.01973 0.00662 -0.02645
Zn6 -0.00113 0.00119 0.00042
Cu1 0.00017 -0.00011 -0.00043
Cu2 0.00025 -0.00056 -0.00038
Cu3 -0.00001 0.00030 0.00050
Cu4 -0.00124 0.01308 -0.00209
Cu5 0.00068 0.00035 -0.00013
Cu6 -0.00050 0.00013 0.00038
Ag1 0.02124 0.00649 -0.00463
Ag2 0.00050 -0.00009 0.00011
Ag3 -0.00050 0.00041 0.00022
Ag4 0.00026 0.00139 -0.00006
Ag5 0.00130 0.00008 -0.00014
Na1 -0.00050 0.00003 0.00002
I1 -0.00002 0.00070 0.00054
I2 0.00000 0.00163 0.00024
I3 -0.00339 0.00399 -0.00402
I4 -0.00811 -0.04070 0.06156
I5 0.00272 0.00279 -0.00053
I6 0.00031 0.00016 -0.00030
I7 0.00245 -0.00256 -0.00177
I8 -0.00041 -0.00050 -0.00066
I9 0.00110 -0.00015 0.00026
I10 -0.00115 -0.00137 -0.00657
I11 -0.00073 -0.00087 0.00050
I12 0.00005 0.00021 -0.00078
I13 0.00194 -0.00080 0.00030
I14 -0.00017 0.00058 0.00029
I15 0.00301 -0.00198 -0.00383
I16 0.00045 -0.00041 -0.00052
I17 0.00016 -0.00125 -0.00288
I18 -0.00043 0.00103 -0.00131
I19 -0.00377 0.00510 -0.00384
I20 -0.00036 0.00018 -0.00115
I21 0.00130 -0.00152 0.00084
I22 0.00578 0.00611 -0.00252
I23 -0.00082 -0.00095 -0.00008
I24 -0.00086 0.00005 -0.00049

I5 moved by 0.01500 0.00000 0.00000
Zn1 0.00043 -0.00001 -0.00055
Zn2 -0.00052 0.00116 -0.00038
Zn3 -0.00028 0.00145 0.00130
Zn4 0.00008 -0.00036 -0.00053
Zn5 -0.00158 0.00121 -0.00079
Zn6 0.04886 0.01327 -0.01005
Cu1 -0.00160 0.00016 -0.00008
Cu2 0.00085 -0.00067 -0.00030
Cu3 -0.00022 0.00069 0.00032
Cu4 0.00052 -0.00025 0.00043
Cu5 0.00263 -0.00125 -0.00406
Cu6 -0.00020 0.00007 0.00040
Ag1 -0.00140 -0.00368 0.00138
Ag2 -0.00095 -0.00037 -0.00078
Ag3 0.00007 0.00027 0.00035
Ag4 0.00009 0.00104 -0.00066
Ag5 0.00063 0.00055 -0.00090
Na1 -0.00017 0.00021 -0.00041
I1 0.00039 -0.00067 0.00046
I2 0.00081 -0.00001 0.00227
I3 0.00388 -0.00075 0.00192
I4 0.00245 0.00206 -0.00160
I5 -0.08046 -0.00728 0.02154
I6 0.00608 -0.00068 -0.00507
I7 -0.00062 -0.00130 0.00015
I8 -0.00046 -0.00267 -0.00150
I9 0.00059 -0.00032 0.00044
I10 0.00118 0.00047 0.00046
I11 0.00197 0.00287 -0.00115
I12 0.00822 0.00118 0.00062
I13 0.00261 -0.00093 0.00000
I14 0.00605 -0.00175 -0.00515
I15 -0.00108 -0.00041 -0.00026
I16 0.00059 -0.00041 -0.00028
I17 0.00083 -0.00012 0.00020
I18 0.00066 0.00039 0.00103
I19 -0.00112 -0.00053 -0.00010
I20 -0.00013 -0.00043 -0.00072
I21 0.00153 -0.00161 0.00093
I22 -0.00004 0.00045 -0.00007
I23 -0.00037 -0.00110 0.00126
I24 -0.00080 0.00010 -0.00006

I5 moved by -0.01500 0.00000 0.00000
Zn1 0.00162 0.00019 0.00010
Zn2 -0.00022 0.00130 -0.00076
Zn3 -0.00036 -0.00109 -0.00114
Zn4 0.00000 0.00019 -0.00138
Zn5 -0.00006 0.00082 0.00101
Zn6 -0.04632 -0.01000 0.00973
Cu1 0.00158 0.00072 -0.00044
Cu2 0.00027 -0.00026 0.00041
Cu3 0.00010 -0.00044 0.00099
Cu4 0.00026 0.00090 0.00020
Cu5 -0.00127 0.00244 0.00419
Cu6 -0.00056 -0.00006 -0.00059
Ag1 0.00122 0.00353 -0.00042
Ag2 0.00083 0.00010 -0.00050
Ag3 -0.00072 0.00038 -0.00036
Ag4 0.00060 0.00131 -0.00041
Ag5 0.00078 0.00035 -0.00113
Na1 -0.00008 0.00010 -0.00023
I1 -0.00012 -0.00064 0.00056
I2 -0.00098 0.00337 -0.00164
I3 -0.00465 -0.00117 -0.00124
I4 -0.00374 -0.00323 0.00004
I5 0.07748 0.00529 -0.01912
I6 -0.00532 0.00108 0.00455
I7 -0.00088 -0.00021 0.00123
I8 -0.00037 0.00174 -0.00003
I9 0.00022 -0.00027 0.00020
I10 0.00074 0.00006 0.00050
I11 -0.00380 -0.00525 0.00247
I12 -0.00780 -0.00068 -0.00220
I13 0.00116 -0.00066 0.00075
I14 -0.00622 0.00180 0.00510
I15 -0.00111 -0.00021 -0.00030
I16 0.00039 -0.00034 -0.00045
I17 0.00069 -0.00012 0.00048
I18 -0.00059 0.00168 -0.00151
I19 -0.00101 -0.00018 0.00038
I20 0.00019 -0.00025 -0.00017
I21 0.00082 -0.00147 0.00140
I22 -0.00069 -0.00005 0.00015
I23 -0.00115 -0.00065 -0.00057
I24 -0.00095 -0.00014 0.00016

I5 moved by -0.00427 0.01438 -0.00001
Zn1 0.00147 -0.00112 0.00130
Zn2 -0.00045 0.00124 -0.00083
Zn3 -0.00040 -0.00036 -0.00016
Zn4 -0.00016 0.00064 -0.00048
Zn5 -0.00097 0.00076 -0.00016
Zn6 -0.00389 0.00266 0.00158
Cu1 0.00031 0.00049 -0.00033
Cu2 0.00017 -0.00112 -0.00025
Cu3 0.00033 0.00001 0.00060
Cu4 0.00041 0.00011 0.00032
Cu5 -0.00402 0.00919 0.01444
Cu6 -0.00044 0.00005 -0.00036
Ag1 -0.00052 0.02902 -0.00905
Ag2 0.00038 0.00013 -0.00066
Ag3 -0.00003 0.00020 0.00060
Ag4 0.00058 0.00132 -0.00015
Ag5 0.00088 0.00013 -0.00109
Na1 -0.00030 0.00006 -0.00051
I1 0.00000 -0.00059 0.00043
I2 -0.00283 0.00551 -0.00335
I3 -0.00077 -0.00097 0.00017
I4 0.00070 0.00204 -0.00183
I5 0.01699 -0.06928 -0.00784
I6 -0.00271 0.00044 0.00278
I7 -0.00164 0.00490 0.00149
I8 -0.00211 0.00947 0.00134
I9 0.00045 -0.00023 0.00040
I10 0.00113 0.00060 0.00063
I11 0.00224 0.00375 -0.00121
I12 -0.00138 -0.00025 -0.00122
I13 0.00163 -0.00063 0.00044
I14 -0.00180 0.00085 0.00237
I15 -0.00110 -0.00039 -0.00025
I16 0.00074 -0.00027 0.00028
I17 0.00077 -0.00022 0.00028
I18 -0.00212 0.00390 -0.00399
I19 -0.00100 -0.00023 0.00027
I20 0.00002 -0.00031 -0.00047
I21 0.00095 -0.00131 0.00115
I22 -0.00012 0.00048 0.00009
I23 -0.00040 -0.00050 0.00326
I24 -0.00100 -0.00017 -0.00002

I5 moved by 0.00427 -0.01438 0.00001
Zn1 0.00060 0.00132 -0.00175
Zn2 -0.00028 0.00121 -0.00030
Zn3 -0.00024 0.00073 0.00034
Zn4 0.00024 -0.00081 -0.00143
Zn5 -0.00068 0.00127 0.00036
Zn6 0.00284 -0.00049 -0.00078
Cu1 -0.00032 0.00041 -0.00022
Cu2 0.00094 0.00019 0.00035
Cu3 -0.00045 0.00023 0.00070
Cu4 0.00036 0.00053 0.00031
Cu5 0.00507 -0.00782 -0.01353
Cu6 -0.00033 -0.00004 0.00018
Ag1 0.00024 -0.03150 0.01090
Ag2 -0.00050 -0.00039 -0.00063
Ag3 -0.00062 0.00045 -0.00059
Ag4 0.00012 0.00104 -0.00089
Ag5 0.00053 0.00076 -0.00094
Na1 0.00005 0.00026 -0.00013
I1 0.00026 -0.00072 0.00059
I2 0.00257 -0.00209 0.00387
I3 0.00020 -0.00094 0.00058
I4 -0.00200 -0.00323 0.00029
I5 -0.01597 0.07043 0.00743
I6 0.00339 0.00000 -0.00323
I7 0.00019 -0.00659 -0.00015
I8 0.00124 -0.01013 -0.00281
I9 0.00037 -0.00037 0.00023
I10 0.00079 -0.00007 0.00033
I11 -0.00407 -0.00614 0.00252
I12 0.00157 0.00073 -0.00041
I13 0.00216 -0.00096 0.00031
I14 0.00172 -0.00082 -0.00250
I15 -0.00111 -0.00023 -0.00032
I16 0.00023 -0.00048 -0.00102
I17 0.00075 -0.00002 0.00040
I18 0.00226 -0.00190 0.00363
I19 -0.00113 -0.00048 0.00001
I20 0.00004 -0.00037 -0.00043
I21 0.00141 -0.00177 0.00119
I22 -0.00060 -0.00008 -0.00002
I23 -0.00111 -0.00126 -0.00254
I24 -0.00075 0.00014 0.00012

I5 moved by -0.00399 -0.00541 0.01341
Zn1 0.00107 0.00012 -0.00029
Zn2 -0.00067 0.00141 -0.00085
Zn3 -0.00050 -0.00079 -0.00081
Zn4 0.00029 0.00040 -0.00210
Zn5 -0.00022 0.00102 0.00052
Zn6 -0.02404 -0.00524 0.00648
Cu1 0.00038 0.00038 -0.00019
Cu2 0.00048 -0.00007 0.00052
Cu3 -0.00042 0.00002 0.00091
Cu4 0.00027 0.00077 0.00020
Cu5 -0.00542 0.01016 0.01523
Cu6 -0.00055 0.00002 -0.00081
Ag1 0.00070 -0.02045 0.00564
Ag2 0.00102 0.00025 -0.00065
Ag3 -0.00071 0.00051 -0.00073
Ag4 0.00025 0.00120 -0.00090
Ag5 0.00124 0.00001 -0.00157
Na1 -0.00024 0.00003 -0.00042
I1 0.00015 -0.00059 0.00061
I2 0.00232 -0.00137 0.00323
I3 -0.00126 -0.00102 -0.00022
I4 -0.00344 -0.00393 0.00029
I5 0.04125 0.02652 -0.05316
I6 -0.00600 0.00161 0.00460
I7 -0.00091 -0.00152 0.00129
I8 -0.00062 0.00032 -0.00028
I9 0.00027 -0.00042 0.00027
I10 0.00075 0.00006 0.00093
I11 -0.00475 -0.00678 0.00235
I12 -0.00038 0.00002 -0.00061
I13 0.00140 -0.00082 0.00082
I14 -0.00481 0.00198 0.00430
I15 -0.00103 -0.00034 -0.00023
I16 0.00108 -0.00033 0.00110
I17 0.00061 -0.00017 0.00059
I18 0.00242 -0.00154 0.00326
I19 -0.00097 -0.00025 0.00029
I20 0.00012 -0.00019 -0.00019
I21 0.00094 -0.00160 0.00153
I22 -0.00067 -0.00010 0.00026
I23 0.00139 0.00093 0.00839
I24 -0.00080 -0.00023 0.00040

I5 moved by 0.00399 0.00541 -0.01341
Zn1 0.00097 0.00005 -0.00016
Zn2 -0.00006 0.00104 -0.00028
Zn3 -0.00014 0.00115 0.00099
Zn4 -0.00022 -0.00057 0.00018
Zn5 -0.00141 0.00100 -0.00031
Zn6 0.02428 0.00763 -0.00576
Cu1 -0.00039 0.00052 -0.00035
Cu2 0.00065 -0.00087 -0.00041
Cu3 0.00030 0.00021 0.00040
Cu4 0.00051 -0.00012 0.00043
Cu5 0.00637 -0.00831 -0.01446
Cu6 -0.00021 -0.00001 0.00063
Ag1 -0.00080 0.01919 -0.00454
Ag2 -0.00116 -0.00052 -0.00064
Ag3 0.00007 0.00014 0.00073
Ag4 0.00044 0.00115 -0.00016
Ag5 0.00018 0.00088 -0.00046
Na1 -0.00001 0.00028 -0.00023
I1 0.00012 -0.00072 0.00041
I2 -0.00257 0.00480 -0.00264
I3 0.00069 -0.00088 0.00096
I4 0.00208 0.00270 -0.00183
I5 -0.04161 -0.02721 0.05358
I6 0.00679 -0.00124 -0.00511
I7 -0.00059 0.00002 0.00013
I8 -0.00021 -0.00128 -0.00125
I9 0.00054 -0.00018 0.00037
I10 0.00117 0.00047 0.00003
I11 0.00295 0.00447 -0.00103
I12 0.00056 0.00046 -0.00105
I13 0.00238 -0.00076 -0.00006
I14 0.00461 -0.00191 -0.00437
I15 -0.00117 -0.00028 -0.00034
I16 -0.00013 -0.00043 -0.00190
I17 0.00091 -0.00007 0.00009
I18 -0.00228 0.00356 -0.00365
I19 -0.00116 -0.00046 -0.00002
I20 -0.00006 -0.00048 -0.00071
I21 0.00142 -0.00148 0.00080
I22 -0.00005 0.00049 -0.00018
I23 -0.00283 -0.00263 -0.00752
I24 -0.00096 0.00020 -0.00030

I6 moved by 0.01500 0.00000 0.00000
Zn1 0.00087 -0.00042 -0.00019
Zn2 -0.00178 0.00100 -0.00261
Zn3 -0.00051 0.00053 0.00023
Zn4 0.00086 -0.00015 -0.00017
Zn5 -0.00089 0.00188 -0.00032
Zn6 0.00496 -0.00605 -0.00734
Cu1 -0.00021 0.00013 -0.00070
Cu2 0.00051 -0.00021 0.00017
Cu3 -0.00006 0.00028 0.00050
Cu4 0.00036 0.00027 0.00034
Cu5 0.00055 0.00120 0.00096
Cu6 0.00837 -0.00394 0.01266
Ag1 -0.00019 -0.00068 0.00089
Ag2 0.02454 0.00748 -0.00681
Ag3 -0.00046 0.00059 -0.00011
Ag4 -0.00022 0.00122 -0.00044
Ag5 0.00064 0.00063 -0.00094
Na1 -0.00020 -0.00019 -0.00035
I1 0.00032 -0.00049 0.00051
I2 -0.00005 0.00180 0.00044
I3 0.00498 -0.00111 0.00327
I4 -0.00050 -0.00058 -0.00072
I5 0.00585 -0.00182 -0.00530
I6 -0.06696 0.00390 0.00051
I7 -0.00024 0.00077 0.00009
I8 -0.00046 -0.00048 -0.00087
I9 0.00063 -0.00118 0.00084
I10 0.00094 0.00019 0.00049
I11 -0.00105 -0.00239 -0.00001
I12 0.00077 0.00046 0.00163
I13 0.00223 -0.00056 0.00028
I14 0.00047 -0.00033 -0.00053
I15 -0.00098 -0.00046 -0.00012
I16 0.00986 -0.00020 0.00434
I17 0.00124 -0.00245 0.00259
I18 -0.00005 0.00100 -0.00038
I19 -0.00072 -0.00092 0.00073
I20 0.00014 -0.00135 -0.00074
I21 0.00566 -0.00120 -0.00076
I22 0.00005 0.00008 -0.00010
I23 -0.00080 -0.00076 0.00010
I24 0.00156 0.00450 -0.00204

I6 moved by -0.01500 0.00000 0.00000
Zn1 0.00119 0.00062 -0.00026
Zn2 0.00104 0.00145 0.00150
Zn3 -0.00012 -0.00017 -0.00004
Zn4 -0.00079 -0.00001 -0.00176
Zn5 -0.00076 0.00013 0.00054
Zn6 -0.00556 0.00833 0.00805
Cu1 0.00020 0.00076 0.00016
Cu2 0.00062 -0.00072 -0.00005
Cu3 -0.00006 -0.00004 0.00080
Cu4 0.00041 0.00037 0.00029
Cu5 0.00074 -0.00014 -0.00102
Cu6 -0.00938 0.00417 -0.01366
Ag1 0.00002 0.00041 0.00011
Ag2 -0.02275 -0.00704 0.00498
Ag3 -0.00019 0.00007 0.00010
Ag4 0.00091 0.00114 -0.00062
Ag5 0.00077 0.00026 -0.00109
Na1 -0.00005 0.00050 -0.00028
I1 -0.00005 -0.00082 0.00051
I2 -0.00012 0.00153 0.00021
I3 -0.00542 -0.00079 -0.00243
I4 -0.00078 -0.00057 -0.00085
I5 -0.00555 0.00116 0.00682
I6 0.06586 -0.00447 0.00040
I7 -0.00125 -0.00234 0.00132
I8 -0.00038 -0.00042 -0.00065
I9 0.00019 0.00057 -0.00020
I10 0.00098 0.00034 0.00046
I11 -0.00080 -0.00005 0.00133
I12 -0.00058 0.00002 -0.00328
I13 0.00155 -0.00102 0.00047
I14 -0.00055 0.00037 0.00039
I15 -0.00122 -0.00015 -0.00045
I16 -0.00911 -0.00056 -0.00518
I17 0.00029 0.00221 -0.00191
I18 0.00014 0.00106 -0.00008
I19 -0.00140 0.00021 -0.00043
I20 -0.00008 0.00066 -0.00016
I21 -0.00326 -0.00189 0.00303
I22 -0.00077 0.00032 0.00017
I23 -0.00070 -0.00098 0.00064
I24 -0.00327 -0.00446 0.00212

I6 moved by -0.00427 0.01438 -0.00001
Zn1 0.00133 -0.00024 -0.00015
Zn2 0.00026 0.00149 -0.00079
Zn3 -0.00034 -0.00084 0.00028
Zn4 -0.00021 -0.00009 -0.00084
Zn5 -0.00100 0.00036 0.00024
Zn6 -0.00901 0.02207 0.02489
Cu1 -0.00004 0.00053 -0.00010
Cu2 0.00103 -0.00104 -0.00092
Cu3 -0.00007 0.00001 0.00061
Cu4 0.00002 0.00044 -0.00004
Cu5 0.00073 0.00027 -0.00029
Cu6 -0.00836 0.00363 -0.01099
Ag1 -0.00009 0.00011 0.00053
Ag2 0.00319 -0.00045 -0.00078
Ag3 0.00023 -0.00014 0.00045
Ag4 0.00019 0.00116 -0.00047
Ag5 0.00085 0.00003 -0.00099
Na1 -0.00026 -0.00007 -0.00027
I1 0.00011 -0.00042 0.00071
I2 -0.00017 0.00172 0.00034
I3 -0.00135 -0.00095 -0.00061
I4 -0.00067 -0.00055 -0.00074
I5 -0.00227 0.00005 0.00370
I6 0.02358 -0.04424 -0.01812
I7 -0.00031 0.00061 0.00013
I8 -0.00051 -0.00037 -0.00077
I9 0.00006 0.00135 -0.00021
I10 0.00108 0.00042 0.00042
I11 -0.00249 0.00547 0.00401
I12 -0.00017 0.00034 -0.00040
I13 0.00200 -0.00060 0.00034
I14 -0.00037 0.00035 0.00014
I15 -0.00108 -0.00050 -0.00014
I16 -0.00172 -0.00090 -0.00132
I17 -0.00054 0.00469 -0.00345
I18 0.00008 0.00104 -0.00021
I19 -0.00089 0.00099 0.00274
I20 -0.00075 0.00347 0.00058
I21 -0.00069 -0.00131 0.00265
I22 -0.00071 0.00042 0.00039
I23 -0.00080 -0.00080 0.00035
I24 0.00014 0.00251 -0.00092

I6 moved by 0.00427 -0.01438 0.00001
Zn1 0.00073 0.00043 -0.00030
Zn2 -0.00100 0.00095 -0.00036
Zn3 -0.00029 0.00121 -0.00009
Zn4 0.00028 -0.00007 -0.00109
Zn5 -0.00064 0.00166 -0.00002
Zn6 0.00796 -0.01937 -0.02292
Cu1 0.00003 0.00036 -0.00045
Cu2 0.00010 0.00011 0.00102
Cu3 -0.00005 0.00023 0.00069
Cu4 0.00075 0.00021 0.00067
Cu5 0.00056 0.00080 0.00024
Cu6 0.00742 -0.00374 0.01053
Ag1 -0.00008 -0.00039 0.00048
Ag2 -0.00345 0.00013 -0.00047
Ag3 -0.00087 0.00081 -0.00045
Ag4 0.00049 0.00119 -0.00059
Ag5 0.00056 0.00087 -0.00104
Na1 0.00002 0.00038 -0.00037
I1 0.00016 -0.00089 0.00032
I2 0.00000 0.00162 0.00031
I3 0.00076 -0.00095 0.00136
I4 -0.00061 -0.00061 -0.00083
I5 0.00266 -0.00074 -0.00228
I6 -0.02232 0.04440 0.01667
I7 -0.00120 -0.00218 0.00128
I8 -0.00033 -0.00053 -0.00076
I9 0.00078 -0.00198 0.00088
I10 0.00084 0.00011 0.00054
I11 0.00059 -0.00773 -0.00260
I12 0.00036 0.00014 -0.00127
I13 0.00179 -0.00099 0.00041
I14 0.00030 -0.00031 -0.00029
I15 -0.00112 -0.00012 -0.00043
I16 0.00270 0.00013 0.00059
I17 0.00205 -0.00488 0.00407
I18 0.00000 0.00102 -0.00025
I19 -0.00123 -0.00169 -0.00244
I20 0.00084 -0.00432 -0.00154
I21 0.00305 -0.00177 -0.00032
I22 -0.00001 -0.00002 -0.00030
I23 -0.00071 -0.00095 0.00039
I24 -0.00187 -0.00255 0.00102

I6 moved by -0.00399 -0.00541 0.01341
Zn1 0.00110 0.00056 -0.00017
Zn2 0.00066 0.00178 -0.00094
Zn3 -0.00042 -0.00066 -0.00039
Zn4 0.00055 0.00050 -0.00210
Zn5 -0.00113 0.00116 0.00025
Zn6 -0.00602 0.01500 0.01995
Cu1 -0.00057 0.00023 -0.00023
Cu2 0.00056 -0.00034 -0.00010
Cu3 -0.00012 0.00067 0.00012
Cu4 -0.00005 0.00052 -0.00008
Cu5 0.00069 -0.00005 -0.00101
Cu6 0.00830 -0.00358 0.01438
Ag1 0.00008 0.00056 0.00006
Ag2 -0.01402 -0.00342 0.00197
Ag3 -0.00043 0.00029 0.00066
Ag4 0.00089 0.00126 -0.00069
Ag5 0.00092 0.00011 -0.00104
Na1 -0.00007 0.00019 -0.00021
I1 0.00008 -0.00056 0.00107
I2 -0.00010 0.00155 0.00012
I3 -0.00078 -0.00127 0.00044
I4 -0.00060 -0.00068 -0.00075
I5 -0.00537 0.00161 0.00608
I6 0.01674 -0.00149 -0.06437
I7 -0.00142 -0.00266 0.00144
I8 -0.00039 -0.00043 -0.00068
I9 0.00094 -0.00135 0.00118
I10 0.00103 0.00025 0.00031
I11 -0.00115 -0.00104 0.00102
I12 0.00206 0.00192 0.00507
I13 0.00174 -0.00078 0.00088
I14 -0.00030 0.00033 0.00066
I15 -0.00123 -0.00055 -0.00014
I16 0.00147 -0.00054 0.00061
I17 0.00269 -0.00564 0.00472
I18 -0.00005 0.00104 0.00011
I19 0.00027 0.00134 0.00602
I20 -0.00004 0.00063 -0.00029
I21 -0.00193 -0.00117 0.00323
I22 -0.00070 0.00016 0.00048
I23 -0.00076 -0.00103 0.00069
I24 -0.00310 -0.00444 0.00168

I6 moved by 0.00399 0.00541 -0.01341
Zn1 0.00095 -0.00037 -0.00028
Zn2 -0.00141 0.00067 -0.00022
Zn3 -0.00022 0.00102 0.00057
Zn4 -0.00047 -0.00066 0.00018
Zn5 -0.00052 0.00085 -0.00003
Zn6 0.00507 -0.01199 -0.01860
Cu1 0.00055 0.00067 -0.00031
Cu2 0.00056 -0.00059 0.00022
Cu3 0.00000 -0.00042 0.00118
Cu4 0.00083 0.00012 0.00070
Cu5 0.00060 0.00111 0.00096
Cu6 -0.00994 0.00376 -0.01559
Ag1 -0.00025 -0.00084 0.00094
Ag2 0.01455 0.00328 -0.00323
Ag3 -0.00022 0.00037 -0.00067
Ag4 -0.00021 0.00110 -0.00038
Ag5 0.00050 0.00078 -0.00099
Na1 -0.00017 0.00011 -0.00042
I1 0.00019 -0.00075 -0.00005
I2 -0.00007 0.00179 0.00053
I3 0.00017 -0.00062 0.00028
I4 -0.00068 -0.00048 -0.00082
I5 0.00563 -0.00226 -0.00458
I6 -0.01565 0.00077 0.06435
I7 -0.00010 0.00106 -0.00003
I8 -0.00045 -0.00047 -0.00084
I9 -0.00010 0.00071 -0.00052
I10 0.00090 0.00028 0.00065
I11 -0.00071 -0.00142 0.00031
I12 -0.00180 -0.00140 -0.00660
I13 0.00205 -0.00080 -0.00012
I14 0.00022 -0.00028 -0.00080
I15 -0.00096 -0.00008 -0.00042
I16 -0.00044 -0.00022 -0.00132
I17 -0.00122 0.00552 -0.00411
I18 0.00014 0.00102 -0.00057
I19 -0.00241 -0.00211 -0.00587
I20 0.00010 -0.00130 -0.00059
I21 0.00436 -0.00193 -0.00095
I22 -0.00002 0.00024 -0.00040
I23 -0.00074 -0.00071 0.00005
I24 0.00138 0.00448 -0.00159

I7 moved by 0.01500 0.00000 0.00000
Zn1 0.00296 0.00857 -0.00275
Zn2 -0.00048 0.00122 -0.00047
Zn3 -0.00013 0.00019 0.00015
Zn4 0.00022 -0.00007 -0.00125
Zn5 -0.00232 0.00106 0.00079
Zn6 -0.00067 0.00114 0.00037
Cu1 0.00012 -0.00016 -0.00009
Cu2 0.00008 -0.00040 0.00018
Cu3 -0.00021 -0.00015 0.00064
Cu4 0.00022 0.00019 0.00072
Cu5 0.00075 0.00116 0.00002
Cu6 -0.00042 0.00000 -0.00013
Ag1 0.00368 -0.00866 -0.00987
Ag2 -0.00004 -0.00014 -0.00072
Ag3 -0.00067 0.00037 0.00009
Ag4 0.00048 0.00110 -0.00030
Ag5 0.00031 0.00044 -0.00147
Na1 0.01015 -0.00320 0.01254
I1 0.00238 0.00287 -0.00102
I2 -0.00052 -0.00013 -0.00083
I3 -0.00015 -0.00086 0.00027
I4 0.00403 -0.00060 -0.00293
I5 0.00033 -0.00126 0.00019
I6 0.00084 0.00083 -0.00055
I7 -0.03573 0.00374 0.00271
I8 0.00094 -0.00371 0.00229
I9 0.00807 0.00114 0.00170
I10 0.00275 0.00016 0.00086
I11 -0.00090 -0.00121 0.00066
I12 0.00035 0.00052 -0.00090
I13 0.00180 -0.00073 0.00052
I14 -0.00016 0.00002 -0.00013
I15 -0.00097 -0.00037 -0.00049
I16 0.00050 -0.00057 -0.00037
I17 0.00071 -0.00013 0.00044
I18 0.00033 0.00100 0.00033
I19 -0.00103 -0.00035 0.00010
I20 0.00292 -0.00049 -0.00313
I21 0.00125 -0.00151 0.00123
I22 -0.00032 0.00023 -0.00010
I23 -0.00060 -0.00119 0.00056
I24 -0.00085 -0.00008 0.00013

I7 moved by -0.01500 0.00000 0.00000
Zn1 -0.00074 -0.00810 0.00222
Zn2 -0.00026 0.00124 -0.00066
Zn3 -0.00050 0.00018 0.00003
Zn4 -0.00015 -0.00008 -0.00067
Zn5 0.00067 0.00095 -0.00056
Zn6 -0.00010 0.00110 0.00034
Cu1 -0.00013 0.00105 -0.00045
Cu2 0.00104 -0.00053 -0.00006
Cu3 0.00009 0.00039 0.00066
Cu4 0.00055 0.00046 -0.00010
Cu5 0.00054 -0.00009 -0.00006
Cu6 -0.00034 0.00001 -0.00006
Ag1 -0.00374 0.00856 0.01110
Ag2 -0.00008 -0.00012 -0.00056
Ag3 0.00002 0.00028 -0.00009
Ag4 0.00021 0.00125 -0.00076
Ag5 0.00110 0.00045 -0.00056
Na1 -0.01058 0.00365 -0.01362
I1 -0.00213 -0.00421 0.00206
I2 0.00034 0.00349 0.00149
I3 -0.00043 -0.00103 0.00048
I4 -0.00535 -0.00056 0.00140
I5 0.00007 0.00057 0.00121
I6 -0.00017 -0.00039 0.00013
I7 0.03394 -0.00593 -0.00102
I8 -0.00179 0.00281 -0.00381
I9 -0.00697 -0.00168 -0.00099
I10 -0.00088 0.00036 0.00008
I11 -0.00097 -0.00122 0.00067
I12 -0.00015 -0.00004 -0.00074
I13 0.00198 -0.00086 0.00023
I14 0.00009 0.00002 -0.00002
I15 -0.00123 -0.00025 -0.00008
I16 0.00047 -0.00018 -0.00037
I17 0.00081 -0.00011 0.00024
I18 -0.00026 0.00106 -0.00083
I19 -0.00109 -0.00036 0.00017
I20 -0.00280 -0.00019 0.00214
I21 0.00111 -0.00157 0.00110
I22 -0.00040 0.00017 0.00018
I23 -0.00090 -0.00056 0.00017
I24 -0.00090 0.00004 -0.00003

I7 moved by -0.00427 0.01438 -0.00001
Zn1 0.00696 0.04615 -0.01384
Zn2 -0.00013 0.00150 -0.00019
Zn3 -0.00050 0.00027 0.00037
Zn4 0.00044 -0.00105 -0.00150
Zn5 0.00000 0.00036 0.00045
Zn6 -0.00129 0.00040 0.00020
Cu1 0.00000 -0.00023 -0.00018
Cu2 0.00117 -0.00023 -0.00006
Cu3 -0.00027 -0.00010 0.00072
Cu4 0.00024 0.00098 0.00049
Cu5 0.00080 -0.00066 -0.00067
Cu6 -0.00038 -0.00005 0.00024
Ag1 -0.00817 0.01068 0.01514
Ag2 -0.00054 -0.00020 -0.00055
Ag3 0.00064 0.00051 -0.00044
Ag4 -0.00018 0.00116 -0.00143
Ag5 0.00094 0.00043 -0.00069
Na1 -0.00570 0.00160 -0.00681
I1 0.00221 0.00325 -0.00105
I2 -0.00153 0.01100 0.00429
I3 -0.00029 -0.00075 0.00026
I4 -0.00381 -0.00041 0.00126
I5 -0.00037 0.00558 0.00213
I6 0.00170 0.00190 -0.00093
I7 0.01436 -0.08706 0.00431
I8 -0.00358 0.00667 -0.00641
I9 -0.00086 -0.00073 0.00008
I10 0.00018 0.00023 0.00024
I11 -0.00095 -0.00093 0.00066
I12 0.00062 0.00069 -0.00086
I13 0.00199 -0.00100 0.00030
I14 0.00005 0.00010 -0.00009
I15 -0.00122 -0.00012 -0.00009
I16 0.00010 0.00043 -0.00080
I17 0.00064 -0.00003 0.00037
I18 0.00013 0.00236 0.00294
I19 -0.00109 -0.00049 0.00002
I20 -0.00141 -0.00058 0.00084
I21 0.00120 -0.00168 0.00101
I22 -0.00043 -0.00008 -0.00006
I23 -0.00104 -0.00015 -0.00010
I24 -0.00061 0.00027 0.00039

I7 moved by 0.00427 -0.01438 0.00001
Zn1 -0.00548 -0.04926 0.01456
Zn2 -0.00060 0.00095 -0.00093
Zn3 -0.00013 0.00011 -0.00020
Zn4 -0.00037 0.00089 -0.00041
Zn5 -0.00165 0.00167 -0.00024
Zn6 0.00051 0.00184 0.00051
Cu1 -0.00001 0.00112 -0.00036
Cu2 -0.00004 -0.00071 0.00017
Cu3 0.00016 0.00034 0.00059
Cu4 0.00053 -0.00034 0.00014
Cu5 0.00050 0.00173 0.00062
Cu6 -0.00038 0.00006 -0.00043
Ag1 0.00758 -0.01047 -0.01316
Ag2 0.00040 -0.00006 -0.00074
Ag3 -0.00129 0.00013 0.00044
Ag4 0.00087 0.00119 0.00037
Ag5 0.00047 0.00046 -0.00134
Na1 0.00539 -0.00133 0.00606
I1 -0.00196 -0.00458 0.00208
I2 0.00139 -0.00792 -0.00376
I3 -0.00029 -0.00115 0.00049
I4 0.00251 -0.00075 -0.00281
I5 0.00075 -0.00611 -0.00071
I6 -0.00099 -0.00142 0.00049
I7 -0.01481 0.08855 -0.00499
I8 0.00280 -0.00767 0.00502
I9 0.00165 0.00014 0.00055
I10 0.00175 0.00030 0.00072
I11 -0.00092 -0.00149 0.00068
I12 -0.00041 -0.00021 -0.00078
I13 0.00179 -0.00059 0.00045
I14 -0.00012 -0.00006 -0.00006
I15 -0.00098 -0.00050 -0.00049
I16 0.00086 -0.00119 0.00005
I17 0.00088 -0.00021 0.00031
I18 -0.00005 -0.00031 -0.00340
I19 -0.00103 -0.00022 0.00025
I20 0.00146 -0.00008 -0.00174
I21 0.00115 -0.00140 0.00132
I22 -0.00029 0.00048 0.00013
I23 -0.00046 -0.00160 0.00085
I24 -0.00114 -0.00031 -0.00029

I7 moved by -0.00399 -0.00541 0.01341
Zn1 -0.00403 -0.03612 0.01254
Zn2 -0.00074 0.00110 -0.00128
Zn3 0.00017 0.00041 -0.00083
Zn4 0.00079 -0.00037 -0.00136
Zn5 -0.00068 0.00137 0.00081
Zn6 0.00010 0.00153 0.00066
Cu1 -0.00012 0.00119 -0.00046
Cu2 0.00004 -0.00064 0.00020
Cu3 -0.00031 0.00016 0.00072
Cu4 0.00061 0.00030 -0.00017
Cu5 0.00068 0.00163 0.00019
Cu6 -0.00018 0.00012 -0.00041
Ag1 -0.00831 0.01304 0.01464
Ag2 0.00029 -0.00002 -0.00072
Ag3 -0.00012 0.00004 0.00011
Ag4 0.00017 0.00076 -0.00058
Ag5 0.00119 0.00062 -0.00130
Na1 0.00896 -0.00240 0.00867
I1 -0.00273 -0.00548 0.00199
I2 -0.00016 0.00199 0.00035
I3 -0.00037 -0.00103 0.00040
I4 -0.00451 -0.00019 0.00091
I5 -0.00013 -0.00161 0.00104
I6 -0.00089 -0.00131 0.00046
I7 0.00869 0.03579 -0.05380
I8 0.00310 -0.00709 0.00417
I9 0.00041 -0.00027 -0.00008
I10 0.00154 0.00012 0.00018
I11 -0.00098 -0.00137 0.00057
I12 -0.00028 -0.00020 -0.00077
I13 0.00161 -0.00042 0.00152
I14 -0.00013 -0.00001 0.00012
I15 -0.00108 -0.00040 -0.00006
I16 0.00077 -0.00083 0.00035
I17 0.00062 -0.00018 0.00037
I18 0.00121 0.00270 0.00482
I19 -0.00102 -0.00039 0.00030
I20 -0.00348 -0.00004 0.00267
I21 0.00108 -0.00154 0.00130
I22 -0.00027 0.00041 0.00024
I23 -0.00076 -0.00131 0.00094
I24 -0.00078 -0.00009 0.00060

I7 moved by 0.00399 0.00541 -0.01341
Zn1 0.00603 0.03470 -0.01289
Zn2 0.00000 0.00136 0.00015
Zn3 -0.00081 -0.00004 0.00102
Zn4 -0.00071 0.00021 -0.00055
Zn5 -0.00097 0.00065 -0.00060
Zn6 -0.00086 0.00071 0.00004
Cu1 0.00010 -0.00029 -0.00008
Cu2 0.00109 -0.00029 -0.00009
Cu3 0.00019 0.00008 0.00059
Cu4 0.00016 0.00034 0.00080
Cu5 0.00061 -0.00055 -0.00023
Cu6 -0.00058 -0.00011 0.00022
Ag1 0.00789 -0.01274 -0.01327
Ag2 -0.00042 -0.00024 -0.00057
Ag3 -0.00052 0.00061 -0.00011
Ag4 0.00051 0.00160 -0.00049
Ag5 0.00021 0.00027 -0.00073
Na1 -0.00953 0.00277 -0.00952
I1 0.00293 0.00409 -0.00095
I2 -0.00003 0.00140 0.00035
I3 -0.00021 -0.00087 0.00035
I4 0.00317 -0.00097 -0.00246
I5 0.00051 0.00087 0.00036
I6 0.00160 0.00179 -0.00090
I7 -0.00966 -0.03624 0.05486
I8 -0.00386 0.00606 -0.00560
I9 0.00038 -0.00033 0.00071
I10 0.00039 0.00041 0.00078
I11 -0.00089 -0.00107 0.00077
I12 0.00049 0.00068 -0.00087
I13 0.00217 -0.00118 -0.00079
I14 0.00006 0.00005 -0.00027
I15 -0.00112 -0.00022 -0.00051
I16 0.00019 0.00008 -0.00110
I17 0.00090 -0.00006 0.00031
I18 -0.00109 -0.00062 -0.00521
I19 -0.00110 -0.00032 -0.00003
I20 0.00366 -0.00066 -0.00366
I21 0.00127 -0.00154 0.00103
I22 -0.00045 -0.00002 -0.00016
I23 -0.00074 -0.00044 -0.00021
I24 -0.00097 0.00006 -0.00049

I8 moved by 0.01500 0.00000 0.00000
Zn1 0.02094 -0.00139 0.02215
Zn2 -0.00056 0.00070 -0.00093
Zn3 -0.00048 0.00071 0.00064
Zn4 0.00040 0.00090 -0.00109
Zn5 -0.00188 0.00113 0.00008
Zn6 -0.00069 0.00197 0.00028
Cu1 -0.00045 -0.00028 -0.00044
Cu2 0.02542 0.00744 -0.00827
Cu3 -0.00013 -0.00007 0.00058
Cu4 -0.00078 0.00033 0.00128
Cu5 0.00139 0.00149 0.00011
Cu6 -0.00037 0.00019 0.00006
Ag1 -0.00022 0.00035 0.00073
Ag2 0.00009 -0.00021 -0.00090
Ag3 0.00016 0.00036 0.00025
Ag4 -0.00010 0.00119 -0.00085
Ag5 0.00088 0.00049 -0.00136
Na1 -0.00050 0.00020 -0.00060
I1 0.00769 0.00034 0.00286
I2 0.00056 0.00163 0.00270
I3 0.00000 -0.00040 0.00036
I4 -0.00051 -0.00071 -0.00082
I5 0.00015 -0.00209 -0.00025
I6 0.00029 0.00011 -0.00023
I7 0.00063 -0.00368 0.00381
I8 -0.08081 -0.00820 -0.01788
I9 0.00430 0.00302 -0.00145
I10 0.00105 0.00024 0.00057
I11 0.00530 -0.00352 -0.00507
I12 0.00027 0.00031 -0.00072
I13 0.00197 -0.00083 0.00039
I14 0.00426 0.00390 -0.00219
I15 -0.00101 -0.00003 -0.00010
I16 0.00066 -0.00035 -0.00031
I17 0.00062 -0.00019 0.00042
I18 0.00015 0.00049 -0.00050
I19 0.00153 -0.00124 -0.00163
I20 -0.00011 -0.00041 -0.00051
I21 0.00135 -0.00086 0.00280
I22 0.00851 0.00128 0.00247
I23 0.00050 -0.00405 0.00334
I24 -0.00047 -0.00029 0.00022

I8 moved by -0.01500 0.00000 0.00000
Zn1 -0.01953 0.00174 -0.02387
Zn2 -0.00019 0.00176 -0.00020
Zn3 -0.00016 -0.00034 -0.00046
Zn4 -0.00032 -0.00106 -0.00083
Zn5 0.00026 0.00090 0.00013
Zn6 -0.00008 0.00026 0.00044
Cu1 0.00044 0.00118 -0.00010
Cu2 -0.02188 -0.00748 0.00749
Cu3 0.00000 0.00032 0.00073
Cu4 0.00155 0.00030 -0.00065
Cu5 -0.00006 -0.00032 -0.00021
Cu6 -0.00039 -0.00019 -0.00025
Ag1 0.00006 -0.00064 0.00027
Ag2 -0.00021 -0.00005 -0.00040
Ag3 -0.00081 0.00029 -0.00026
Ag4 0.00079 0.00116 -0.00022
Ag5 0.00054 0.00041 -0.00067
Na1 0.00025 0.00011 -0.00004
I1 -0.00765 -0.00168 -0.00190
I2 -0.00072 0.00172 -0.00204
I3 -0.00058 -0.00151 0.00039
I4 -0.00077 -0.00044 -0.00075
I5 0.00024 0.00143 0.00166
I6 0.00037 0.00032 -0.00018
I7 -0.00211 0.00215 -0.00243
I8 0.07809 0.00613 0.01859
I9 -0.00348 -0.00357 0.00205
I10 0.00087 0.00029 0.00039
I11 -0.00705 0.00103 0.00626
I12 -0.00007 0.00017 -0.00092
I13 0.00182 -0.00075 0.00036
I14 -0.00434 -0.00390 0.00207
I15 -0.00118 -0.00059 -0.00046
I16 0.00030 -0.00041 -0.00043
I17 0.00090 -0.00004 0.00026
I18 -0.00007 0.00156 0.00004
I19 -0.00371 0.00055 0.00198
I20 0.00017 -0.00026 -0.00039
I21 0.00100 -0.00221 -0.00046
I22 -0.00898 -0.00087 -0.00228
I23 -0.00201 0.00229 -0.00258
I24 -0.00128 0.00025 -0.00011

I8 moved by -0.00427 0.01438 -0.00001
Zn1 -0.00644 0.00231 -0.00991
Zn2 -0.00014 0.00129 -0.00050
Zn3 -0.00049 0.00029 0.00048
Zn4 -0.00019 -0.00126 -0.00144
Zn5 -0.00202 0.00097 0.00018
Zn6 0.00041 0.00100 0.00011
Cu1 -0.00016 0.00053 -0.00043
Cu2 0.00009 -0.00019 -0.00037
Cu3 -0.00009 -0.00022 0.00030
Cu4 0.00066 0.00029 0.00005
Cu5 -0.00021 0.02911 -0.00567
Cu6 -0.00037 -0.00008 -0.00005
Ag1 0.00026 -0.00144 0.00047
Ag2 -0.00012 -0.00019 -0.00045
Ag3 -0.00042 0.00044 -0.00008
Ag4 0.00034 0.00127 -0.00059
Ag5 0.00067 0.00035 -0.00076
Na1 0.00037 0.00010 0.00020
I1 -0.00113 -0.00118 -0.00009
I2 -0.00002 0.00199 0.00187
I3 -0.00010 -0.00055 0.00022
I4 -0.00060 -0.00051 -0.00069
I5 -0.00189 0.00921 0.00483
I6 0.00031 0.00031 -0.00016
I7 -0.00429 0.00637 -0.00573
I8 0.01551 -0.06407 0.02053
I9 0.00367 0.00402 -0.00149
I10 0.00097 0.00024 0.00037
I11 -0.00299 -0.00042 0.00305
I12 -0.00008 0.00027 -0.00083
I13 0.00186 -0.00086 0.00028
I14 0.00389 0.00440 -0.00207
I15 -0.00112 -0.00021 -0.00021
I16 0.00036 -0.00030 -0.00053
I17 0.00076 -0.00010 0.00038
I18 -0.00064 0.00359 0.00134
I19 -0.00205 -0.00016 0.00093
I20 0.00003 -0.00030 -0.00049
I21 0.00132 -0.00149 0.00153
I22 -0.00207 -0.00024 -0.00084
I23 -0.00271 0.00504 -0.00351
I24 -0.00113 0.00036 -0.00023

I8 moved by 0.00427 -0.01438 0.00001
Zn1 0.00850 -0.00229 0.00943
Zn2 -0.00060 0.00115 -0.00064
Zn3 -0.00014 0.00010 -0.00028
Zn4 0.00028 0.00108 -0.00049
Zn5 0.00037 0.00105 0.00004
Zn6 -0.00117 0.00124 0.00060
Cu1 0.00015 0.00037 -0.00013
Cu2 0.00091 -0.00083 0.00053
Cu3 -0.00003 0.00045 0.00100
Cu4 0.00011 0.00036 0.00058
Cu5 0.00137 -0.03096 0.00635
Cu6 -0.00040 0.00009 -0.00014
Ag1 -0.00042 0.00115 0.00052
Ag2 0.00000 -0.00007 -0.00084
Ag3 -0.00022 0.00020 0.00008
Ag4 0.00034 0.00109 -0.00048
Ag5 0.00074 0.00054 -0.00126
Na1 -0.00061 0.00021 -0.00083
I1 0.00139 -0.00014 0.00111
I2 -0.00014 0.00136 -0.00120
I3 -0.00048 -0.00135 0.00053
I4 -0.00067 -0.00065 -0.00088
I5 0.00233 -0.01014 -0.00357
I6 0.00035 0.00012 -0.00025
I7 0.00274 -0.00779 0.00698
I8 -0.01610 0.06647 -0.02272
I9 -0.00282 -0.00459 0.00211
I10 0.00095 0.00028 0.00059
I11 0.00112 -0.00200 -0.00172
I12 0.00029 0.00021 -0.00081
I13 0.00193 -0.00073 0.00046
I14 -0.00403 -0.00442 0.00195
I15 -0.00108 -0.00041 -0.00036
I16 0.00061 -0.00046 -0.00020
I17 0.00076 -0.00014 0.00030
I18 0.00069 -0.00141 -0.00173
I19 -0.00009 -0.00056 -0.00064
I20 0.00003 -0.00037 -0.00041
I21 0.00103 -0.00159 0.00079
I22 0.00134 0.00064 0.00093
I23 0.00128 -0.00687 0.00435
I24 -0.00062 -0.00040 0.00034

I8 moved by -0.00399 -0.00541 0.01341
Zn1 0.01795 -0.00338 0.02427
Zn2 -0.00029 0.00074 -0.00113
Zn3 0.00002 -0.00019 -0.00091
Zn4 0.00036 0.00155 -0.00113
Zn5 0.00018 0.00088 0.00012
Zn6 -0.00056 0.00056 0.00072
Cu1 0.00032 0.00057 0.00013
Cu2 -0.01724 -0.00686 0.00750
Cu3 -0.00008 0.00032 0.00074
Cu4 0.00024 0.00012 0.00045
Cu5 0.00130 -0.01450 0.00275
Cu6 -0.00035 -0.00015 -0.00041
Ag1 -0.00034 0.00040 0.00089
Ag2 0.00012 -0.00019 -0.00085
Ag3 0.00008 0.00045 -0.00060
Ag4 -0.00014 0.00149 -0.00126
Ag5 0.00084 0.00036 -0.00149
Na1 -0.00057 0.00016 -0.00087
I1 -0.00084 -0.00082 0.00046
I2 0.00172 0.00286 0.00617
I3 -0.00053 -0.00141 0.00057
I4 -0.00059 -0.00052 -0.00086
I5 0.00034 -0.00157 0.00048
I6 0.00026 0.00018 -0.00017
I7 0.00276 -0.00679 0.00575
I8 0.00683 0.04226 -0.06274
I9 -0.00368 -0.00510 0.00227
I10 0.00100 0.00033 0.00051
I11 -0.00608 0.00109 0.00499
I12 0.00007 0.00030 -0.00090
I13 0.00180 -0.00080 0.00065
I14 -0.00539 -0.00522 0.00202
I15 -0.00107 -0.00023 0.00011
I16 0.00042 -0.00027 0.00006
I17 0.00067 -0.00019 0.00041
I18 0.00017 0.00049 -0.00065
I19 -0.00280 0.00043 0.00189
I20 0.00008 -0.00038 -0.00023
I21 0.00167 -0.00036 0.00441
I22 0.00040 0.00040 0.00102
I23 0.00153 -0.00650 0.00414
I24 -0.00059 -0.00048 0.00076

I8 moved by 0.00399 0.00541 -0.01341
Zn1 -0.01678 0.00360 -0.02536
Zn2 -0.00046 0.00172 0.00001
Zn3 -0.00066 0.00056 0.00108
Zn4 -0.00027 -0.00170 -0.00079
Zn5 -0.00183 0.00115 0.00010
Zn6 -0.00020 0.00167 -0.00001
Cu1 -0.00033 0.00032 -0.00067
Cu2 0.01950 0.00624 -0.00756
Cu3 -0.00004 -0.00008 0.00057
Cu4 0.00054 0.00053 0.00018
Cu5 0.00006 0.01471 -0.00282
Cu6 -0.00042 0.00016 0.00022
Ag1 0.00018 -0.00068 0.00012
Ag2 -0.00023 -0.00007 -0.00044
Ag3 -0.00073 0.00020 0.00059
Ag4 0.00082 0.00086 0.00020
Ag5 0.00058 0.00053 -0.00054
Na1 0.00032 0.00016 0.00023
I1 0.00117 -0.00047 0.00056
I2 -0.00192 0.00043 -0.00561
I3 -0.00005 -0.00049 0.00018
I4 -0.00069 -0.00064 -0.00071
I5 0.00004 0.00092 0.00094
I6 0.00041 0.00024 -0.00023
I7 -0.00433 0.00539 -0.00445
I8 -0.00797 -0.04272 0.06213
I9 0.00456 0.00463 -0.00167
I10 0.00092 0.00020 0.00045
I11 0.00429 -0.00357 -0.00372
I12 0.00013 0.00018 -0.00074
I13 0.00199 -0.00078 0.00010
I14 0.00521 0.00516 -0.00214
I15 -0.00113 -0.00040 -0.00067
I16 0.00054 -0.00049 -0.00080
I17 0.00084 -0.00005 0.00027
I18 -0.00009 0.00155 0.00019
I19 0.00061 -0.00112 -0.00157
I20 -0.00002 -0.00029 -0.00067
I21 0.00071 -0.00267 -0.00199
I22 -0.00118 -0.00001 -0.00095
I23 -0.00297 0.00466 -0.00332
I24 -0.00115 0.00044 -0.00065

I9 moved by 0.01500 0.00000 0.00000
Zn1 0.00026 0.00027 -0.00112
Zn2 -0.00029 0.00098 -0.00027
Zn3 -0.00042 0.00025 0.00024
Zn4 0.00000 0.00118 0.00022
Zn5 0.05178 0.01606 -0.00968
Zn6 -0.00083 0.00112 -0.00002
Cu1 0.00024 0.00028 -0.00060
Cu2 0.00201 -0.00513 0.00100
Cu3 0.00159 -0.00197 -0.00324
Cu4 0.00016 0.00094 -0.00003
Cu5 0.00082 -0.00024 0.00006
Cu6 -0.00052 -0.00006 -0.00014
Ag1 -0.00153 -0.00034 0.00060
Ag2 0.00022 -0.00017 -0.00036
Ag3 -0.00041 0.00040 -0.00004
Ag4 0.00027 0.00122 -0.00048
Ag5 0.00101 0.00043 -0.00038
Na1 -0.00075 -0.00011 -0.00028
I1 0.00036 -0.00069 0.00059
I2 0.00010 0.00176 0.00036
I3 0.00206 0.00171 -0.00091
I4 0.00779 0.00029 0.00134
I5 0.00038 -0.00025 0.00065
I6 0.00055 -0.00009 0.00031
I7 0.00663 0.00013 0.00327
I8 0.00345 0.00407 -0.00238
I9 -0.09071 -0.00933 0.01981
I10 0.00776 -0.00105 -0.00541
I11 -0.00068 -0.00266 -0.00011
I12 -0.00007 -0.00179 -0.00134
I13 0.00208 -0.00085 0.00030
I14 0.00037 0.00033 -0.00018
I15 -0.00060 -0.00035 0.00094
I16 0.00053 -0.00027 -0.00049
I17 0.00140 -0.00022 -0.00001
I18 0.00576 -0.00087 -0.00544
I19 -0.00105 -0.00052 0.00020
I20 0.00011 -0.00037 -0.00038
I21 0.00125 -0.00152 0.00104
I22 0.00072 -0.00142 0.00246
I23 -0.00076 -0.00099 0.00018
I24 -0.00103 -0.00017 -0.00027

I9 moved by -0.01500 0.00000 0.00000
Zn1 0.00179 -0.00007 0.00067
Zn2 -0.00045 0.00147 -0.00085
Zn3 -0.00022 0.00012 -0.00007
Zn4 0.00007 -0.00137 -0.00216
Zn5 -0.05000 -0.01282 0.00898
Zn6 0.00006 0.00111 0.00073
Cu1 -0.00025 0.00062 0.00006
Cu2 -0.00090 0.00425 -0.00091
Cu3 -0.00161 0.00231 0.00464
Cu4 0.00062 -0.00028 0.00066
Cu5 0.00047 0.00132 -0.00011
Cu6 -0.00025 0.00008 -0.00005
Ag1 0.00136 0.00005 0.00042
Ag2 -0.00034 -0.00009 -0.00093
Ag3 -0.00023 0.00025 0.00003
Ag4 0.00042 0.00113 -0.00058
Ag5 0.00040 0.00046 -0.00165
Na1 0.00050 0.00042 -0.00036
I1 -0.00009 -0.00062 0.00043
I2 -0.00027 0.00158 0.00030
I3 -0.00261 -0.00359 0.00165
I4 -0.00886 -0.00143 -0.00283
I5 0.00001 -0.00044 0.00076
I6 0.00012 0.00053 -0.00073
I7 -0.00842 -0.00172 -0.00200
I8 -0.00432 -0.00501 0.00087
I9 0.08812 0.00741 -0.01820
I10 -0.00571 0.00154 0.00624
I11 -0.00119 0.00026 0.00145
I12 0.00029 0.00225 -0.00031
I13 0.00171 -0.00074 0.00045
I14 -0.00044 -0.00030 0.00003
I15 -0.00161 -0.00028 -0.00155
I16 0.00044 -0.00049 -0.00025
I17 0.00011 -0.00002 0.00070
I18 -0.00576 0.00295 0.00507
I19 -0.00107 -0.00019 0.00008
I20 -0.00005 -0.00030 -0.00051
I21 0.00110 -0.00156 0.00130
I22 -0.00146 0.00183 -0.00240
I23 -0.00075 -0.00075 0.00056
I24 -0.00072 0.00013 0.00038

I9 moved by -0.00427 0.01438 -0.00001
Zn1 0.00089 -0.00020 -0.00031
Zn2 -0.00055 0.00196 -0.00007
Zn3 -0.00036 0.00022 -0.00015
Zn4 0.00000 -0.00068 -0.00121
Zn5 -0.00327 0.00314 0.00067
Zn6 -0.00008 -0.00048 0.00212
Cu1 -0.00037 -0.00020 -0.00054
Cu2 -0.00128 0.02449 -0.00695
Cu3 -0.00482 0.01065 0.01553
Cu4 0.00086 0.00021 0.00035
Cu5 0.00073 0.00022 -0.00006
Cu6 -0.00030 0.00006 0.00008
Ag1 0.00015 -0.00009 0.00051
Ag2 0.00023 -0.00032 -0.00010
Ag3 -0.00058 0.00013 -0.00021
Ag4 0.00054 0.00083 -0.00064
Ag5 0.00059 0.00053 -0.00132
Na1 0.00012 0.00039 -0.00032
I1 0.00009 -0.00055 0.00059
I2 0.00008 0.00191 0.00048
I3 0.00258 0.00324 -0.00130
I4 -0.00211 -0.00112 -0.00137
I5 0.00012 -0.00031 0.00061
I6 -0.00058 0.00173 -0.00117
I7 -0.00153 -0.00107 0.00037
I8 0.00161 0.00348 -0.00244
I9 0.01811 -0.07047 -0.01163
I10 -0.00270 0.00074 0.00407
I11 -0.00232 0.00718 0.00204
I12 -0.00139 0.01046 0.00064
I13 0.00173 -0.00056 0.00025
I14 0.00026 0.00034 -0.00003
I15 -0.00063 0.00047 0.00307
I16 0.00047 -0.00049 -0.00038
I17 0.00052 0.00001 0.00042
I18 -0.00184 0.00210 0.00243
I19 -0.00106 -0.00039 0.00019
I20 0.00026 -0.00022 0.00003
I21 0.00120 -0.00165 0.00109
I22 -0.00378 0.00498 -0.00585
I23 -0.00068 -0.00077 0.00045
I24 -0.00088 0.00007 0.00005

I9 moved by 0.00427 -0.01438 0.00001
Zn1 0.00116 0.00041 -0.00017
Zn2 -0.00019 0.00049 -0.00106
Zn3 -0.00027 0.00014 0.00033
Zn4 0.00008 0.00052 -0.00071
Zn5 0.00133 -0.00122 -0.00037
Zn6 -0.00067 0.00273 -0.00142
Cu1 0.00036 0.00109 -0.00001
Cu2 0.00240 -0.02806 0.00793
Cu3 0.00443 -0.00991 -0.01314
Cu4 -0.00008 0.00044 0.00027
Cu5 0.00056 0.00084 0.00002
Cu6 -0.00046 -0.00005 -0.00025
Ag1 -0.00032 -0.00020 0.00049
Ag2 -0.00035 0.00006 -0.00118
Ag3 -0.00007 0.00052 0.00021
Ag4 0.00015 0.00152 -0.00042
Ag5 0.00082 0.00036 -0.00070
Na1 -0.00037 -0.00008 -0.00032
I1 0.00019 -0.00076 0.00043
I2 -0.00026 0.00142 0.00018
I3 -0.00313 -0.00509 0.00202
I4 0.00082 -0.00004 -0.00019
I5 0.00027 -0.00038 0.00079
I6 0.00122 -0.00128 0.00070
I7 0.00005 -0.00048 0.00103
I8 -0.00250 -0.00441 0.00096
I9 -0.01683 0.07213 0.01018
I10 0.00465 -0.00020 -0.00316
I11 0.00051 -0.00985 -0.00080
I12 0.00157 -0.00970 -0.00224
I13 0.00206 -0.00103 0.00050
I14 -0.00033 -0.00030 -0.00011
I15 -0.00156 -0.00111 -0.00363
I16 0.00049 -0.00027 -0.00036
I17 0.00099 -0.00024 0.00026
I18 0.00191 -0.00005 -0.00287
I19 -0.00107 -0.00032 0.00009
I20 -0.00021 -0.00046 -0.00093
I21 0.00116 -0.00143 0.00124
I22 0.00314 -0.00468 0.00607
I23 -0.00082 -0.00098 0.00029
I24 -0.00087 -0.00011 0.00006

I9 moved by -0.00399 -0.00541 0.01341
Zn1 0.00163 0.00025 0.00000
Zn2 -0.00011 0.00151 -0.00157
Zn3 -0.00065 0.00031 -0.00014
Zn4 -0.00012 -0.00110 -0.00189
Zn5 -0.02562 -0.00707 0.00564
Zn6 -0.00053 0.00101 0.00017
Cu1 0.00000 0.00086 0.00018
Cu2 0.00087 -0.01699 0.00544
Cu3 -0.00501 0.00948 0.01453
Cu4 -0.00003 0.00022 0.00051
Cu5 0.00046 0.00113 -0.00007
Cu6 -0.00041 0.00004 -0.00031
Ag1 0.00030 -0.00028 0.00058
Ag2 -0.00038 0.00009 -0.00129
Ag3 -0.00045 0.00017 -0.00022
Ag4 0.00086 0.00088 -0.00106
Ag5 0.00042 0.00051 -0.00185
Na1 0.00063 0.00046 -0.00045
I1 0.00003 -0.00078 0.00048
I2 -0.00023 0.00158 0.00074
I3 -0.00357 -0.00531 0.00179
I4 -0.00092 -0.00069 -0.00060
I5 0.00026 -0.00028 0.00078
I6 0.00104 -0.00059 0.00077
I7 -0.00205 -0.00086 -0.00015
I8 -0.00425 -0.00582 0.00113
I9 0.04376 0.02459 -0.05112
I10 -0.00598 0.00200 0.00570
I11 -0.00108 -0.00138 0.00141
I12 0.00019 -0.00016 -0.00052
I13 0.00190 -0.00090 0.00057
I14 -0.00040 -0.00034 0.00010
I15 0.00107 0.00185 0.00704
I16 0.00048 -0.00053 -0.00019
I17 0.00029 -0.00008 0.00077
I18 -0.00486 0.00316 0.00450
I19 -0.00101 -0.00034 0.00015
I20 0.00063 -0.00024 0.00099
I21 0.00099 -0.00161 0.00143
I22 0.00329 -0.00410 0.00516
I23 -0.00069 -0.00081 0.00048
I24 -0.00077 0.00014 0.00040

I9 moved by 0.00399 0.00541 -0.01341
Zn1 0.00043 -0.00006 -0.00045
Zn2 -0.00062 0.00094 0.00045
Zn3 0.00002 0.00005 0.00032
Zn4 0.00019 0.00093 -0.00003
Zn5 0.02493 0.00928 -0.00535
Zn6 -0.00026 0.00121 0.00054
Cu1 0.00000 0.00003 -0.00072
Cu2 0.00032 0.01498 -0.00519
Cu3 0.00466 -0.00854 -0.01262
Cu4 0.00080 0.00042 0.00012
Cu5 0.00083 -0.00006 0.00002
Cu6 -0.00036 -0.00003 0.00013
Ag1 -0.00046 0.00000 0.00042
Ag2 0.00026 -0.00035 0.00001
Ag3 -0.00021 0.00048 0.00022
Ag4 -0.00017 0.00148 0.00000
Ag5 0.00099 0.00038 -0.00017
Na1 -0.00088 -0.00015 -0.00018
I1 0.00023 -0.00053 0.00054
I2 0.00006 0.00176 -0.00008
I3 0.00305 0.00351 -0.00105
I4 -0.00039 -0.00047 -0.00099
I5 0.00013 -0.00040 0.00062
I6 -0.00040 0.00105 -0.00121
I7 0.00058 -0.00067 0.00154
I8 0.00331 0.00482 -0.00263
I9 -0.04379 -0.02496 0.05082
I10 0.00803 -0.00153 -0.00484
I11 -0.00080 -0.00098 -0.00005
I12 0.00003 0.00058 -0.00113
I13 0.00188 -0.00068 0.00018
I14 0.00032 0.00038 -0.00025
I15 -0.00321 -0.00243 -0.00750
I16 0.00048 -0.00023 -0.00056
I17 0.00122 -0.00016 -0.00009
I18 0.00482 -0.00107 -0.00488
I19 -0.00111 -0.00037 0.00013
I20 -0.00058 -0.00045 -0.00194
I21 0.00137 -0.00147 0.00090
I22 -0.00393 0.00443 -0.00500
I23 -0.00082 -0.00094 0.00026
I24 -0.00098 -0.00018 -0.00029

I10 moved by 0.01500 0.00000 0.00000
Zn1 0.00076 0.00079 -0.00053
Zn2 0.00016 0.00111 -0.00003
Zn3 -0.00102 0.00035 -0.00128
Zn4 0.00007 0.00029 -0.00055
Zn5 0.00590 -0.00934 -0.01105
Zn6 -0.00040 0.00056 0.00033
Cu1 -0.00002 0.00075 -0.00027
Cu2 0.00052 -0.00103 0.00041
Cu3 -0.00007 0.00083 0.00149
Cu4 0.00046 0.00049 0.00013
Cu5 0.00069 0.00047 0.00005
Cu6 -0.00071 -0.00001 -0.00010
Ag1 -0.00034 -0.00051 0.00013
Ag2 -0.00014 0.00029 -0.00079
Ag3 -0.00039 -0.00015 -0.00006
Ag4 0.00013 0.00135 -0.00041
Ag5 0.00812 -0.00384 0.01476
Na1 0.01895 0.00849 -0.00759
I1 0.00061 -0.00205 0.00143
I2 -0.00007 0.00160 0.00028
I3 -0.00058 -0.00226 -0.00026
I4 -0.00027 -0.00043 0.00171
I5 0.00042 -0.00010 0.00063
I6 0.00031 0.00033 -0.00009
I7 0.00110 -0.00105 0.00178
I8 -0.00033 -0.00041 -0.00068
I9 0.00709 -0.00212 -0.00620
I10 -0.05077 0.00963 0.00513
I11 0.00047 0.00219 -0.00046
I12 0.00000 0.00024 -0.00088
I13 0.00316 -0.00080 0.00013
I14 0.00017 -0.00006 0.00001
I15 -0.00113 -0.00027 -0.00047
I16 0.00070 0.00025 -0.00096
I17 0.00092 -0.00004 0.00029
I18 0.00056 0.00065 -0.00077
I19 -0.00099 -0.00045 0.00023
I20 0.00626 0.00014 0.00218
I21 0.00133 -0.00291 0.00247
I22 -0.00046 0.00021 -0.00005
I23 -0.00038 -0.00150 0.00049
I24 -0.00081 -0.00170 -0.00057

I10 moved by -0.01500 0.00000 0.00000
Zn1 0.00129 -0.00060 0.00008
Zn2 -0.00089 0.00134 -0.00111
Zn3 0.00038 0.00001 0.00147
Zn4 0.00001 -0.00047 -0.00136
Zn5 -0.00736 0.01148 0.01140
Zn6 -0.00037 0.00169 0.00038
Cu1 0.00001 0.00016 -0.00027
Cu2 0.00060 0.00010 -0.00030
Cu3 -0.00005 -0.00060 -0.00019
Cu4 0.00032 0.00015 0.00049
Cu5 0.00060 0.00060 -0.00010
Cu6 -0.00006 0.00002 -0.00009
Ag1 0.00018 0.00023 0.00087
Ag2 0.00001 -0.00054 -0.00050
Ag3 -0.00026 0.00080 0.00006
Ag4 0.00055 0.00100 -0.00065
Ag5 -0.00679 0.00489 -0.01742
Na1 -0.01829 -0.00776 0.00652
I1 -0.00034 0.00071 -0.00039
I2 -0.00010 0.00174 0.00037
I3 0.00001 0.00032 0.00099
I4 -0.00104 -0.00073 -0.00331
I5 -0.00003 -0.00059 0.00078
I6 0.00036 0.00009 -0.00032
I7 -0.00254 -0.00049 -0.00037
I8 -0.00051 -0.00049 -0.00085
I9 -0.00638 0.00156 0.00696
I10 0.05189 -0.00970 -0.00334
I11 -0.00235 -0.00468 0.00182
I12 0.00021 0.00024 -0.00076
I13 0.00063 -0.00079 0.00061
I14 -0.00024 0.00010 -0.00016
I15 -0.00106 -0.00036 -0.00009
I16 0.00027 -0.00101 0.00022
I17 0.00060 -0.00020 0.00039
I18 -0.00048 0.00141 0.00031
I19 -0.00114 -0.00026 0.00005
I20 -0.00632 -0.00082 -0.00312
I21 0.00103 -0.00017 -0.00014
I22 -0.00027 0.00019 0.00014
I23 -0.00112 -0.00024 0.00027
I24 -0.00095 0.00165 0.00067

I10 moved by -0.00427 0.01438 -0.00001
Zn1 0.00102 -0.00036 -0.00002
Zn2 -0.00065 0.00120 -0.00051
Zn3 0.00008 0.00032 -0.00010
Zn4 -0.00002 -0.00093 -0.00101
Zn5 -0.01328 0.02719 0.02968
Zn6 0.00004 0.00041 0.00048
Cu1 0.00046 -0.00023 -0.00133
Cu2 0.00058 -0.00019 0.00015
Cu3 -0.00003 -0.00012 0.00043
Cu4 0.00035 0.00027 0.00030
Cu5 0.00037 0.00066 -0.00028
Cu6 -0.00046 -0.00005 -0.00007
Ag1 -0.00017 -0.00011 0.00067
Ag2 0.00048 -0.00084 -0.00008
Ag3 -0.00050 0.00017 -0.00006
Ag4 0.00056 0.00087 -0.00061
Ag5 -0.00664 0.00232 -0.01364
Na1 0.00328 0.00063 -0.00110
I1 -0.00065 0.00176 -0.00066
I2 0.00003 0.00174 0.00027
I3 -0.00190 0.00667 0.00371
I4 -0.00071 -0.00035 0.00033
I5 0.00033 -0.00002 0.00073
I6 0.00027 0.00031 -0.00022
I7 -0.00136 -0.00075 0.00018
I8 -0.00047 -0.00049 -0.00073
I9 -0.00275 0.00032 0.00377
I10 0.02520 -0.04927 -0.02163
I11 0.00068 0.00214 -0.00048
I12 -0.00005 0.00033 -0.00085
I13 0.00119 -0.00079 0.00063
I14 -0.00032 0.00024 0.00009
I15 -0.00111 -0.00023 -0.00032
I16 0.00070 -0.00032 -0.00043
I17 0.00081 0.00003 0.00036
I18 -0.00035 0.00138 0.00006
I19 -0.00104 -0.00050 0.00025
I20 -0.00145 -0.00070 -0.00099
I21 0.00066 0.00158 -0.00090
I22 -0.00033 0.00017 0.00006
I23 -0.00098 0.00027 0.00204
I24 -0.00187 0.00529 0.00181

I10 moved by 0.00427 -0.01438 0.00001
Zn1 0.00103 0.00054 -0.00043
Zn2 -0.00009 0.00125 -0.00063
Zn3 -0.00072 0.00005 0.00027
Zn4 0.00010 0.00076 -0.00090
Zn5 0.01118 -0.02446 -0.02792
Zn6 -0.00082 0.00185 0.00023
Cu1 -0.00047 0.00113 0.00077
Cu2 0.00054 -0.00074 -0.00003
Cu3 -0.00009 0.00036 0.00087
Cu4 0.00043 0.00038 0.00033
Cu5 0.00092 0.00041 0.00023
Cu6 -0.00030 0.00007 -0.00012
Ag1 0.00000 -0.00017 0.00033
Ag2 -0.00060 0.00060 -0.00121
Ag3 -0.00014 0.00047 0.00006
Ag4 0.00012 0.00149 -0.00045
Ag5 0.00797 -0.00157 0.01143
Na1 -0.00365 -0.00040 0.00051
I1 0.00096 -0.00312 0.00173
I2 -0.00020 0.00160 0.00039
I3 0.00130 -0.00836 -0.00288
I4 -0.00058 -0.00081 -0.00193
I5 0.00006 -0.00067 0.00068
I6 0.00040 0.00011 -0.00020
I7 -0.00013 -0.00078 0.00121
I8 -0.00037 -0.00041 -0.00079
I9 0.00355 -0.00093 -0.00311
I10 -0.02260 0.04942 0.02110
I11 -0.00259 -0.00463 0.00185
I12 0.00025 0.00015 -0.00079
I13 0.00260 -0.00079 0.00012
I14 0.00025 -0.00020 -0.00023
I15 -0.00109 -0.00039 -0.00025
I16 0.00027 -0.00043 -0.00031
I17 0.00071 -0.00027 0.00031
I18 0.00043 0.00068 -0.00052
I19 -0.00108 -0.00021 0.00003
I20 0.00152 0.00002 0.00010
I21 0.00170 -0.00464 0.00321
I22 -0.00039 0.00023 0.00002
I23 -0.00052 -0.00201 -0.00127
I24 0.00016 -0.00554 -0.00179

I10 moved by -0.00399 -0.00541 0.01341
Zn1 0.00072 0.00018 -0.00009
Zn2 0.00048 0.00184 -0.00162
Zn3 0.00022 0.00056 -0.00061
Zn4 -0.00024 -0.00112 -0.00143
Zn5 -0.00832 0.01699 0.01996
Zn6 -0.00051 0.00185 0.00045
Cu1 -0.00001 0.00069 -0.00033
Cu2 0.00067 0.00021 -0.00036
Cu3 -0.00004 -0.00049 -0.00026
Cu4 0.00036 0.00100 -0.00023
Cu5 0.00029 0.00072 -0.00040
Cu6 -0.00001 0.00007 -0.00017
Ag1 -0.00085 -0.00040 0.00061
Ag2 -0.00023 -0.00024 0.00010
Ag3 -0.00019 0.00014 0.00014
Ag4 0.00066 0.00087 -0.00061
Ag5 0.01147 -0.00359 0.01727
Na1 -0.01417 -0.00521 0.00469
I1 0.00105 -0.00242 0.00182
I2 -0.00004 0.00170 0.00020
I3 -0.00045 -0.00071 0.00042
I4 0.00185 0.00155 0.00658
I5 0.00004 -0.00042 0.00122
I6 0.00038 0.00008 -0.00043
I7 -0.00085 -0.00079 0.00024
I8 -0.00035 -0.00053 -0.00078
I9 -0.00618 0.00200 0.00597
I10 0.01523 -0.00412 -0.06586
I11 -0.00298 -0.00550 0.00197
I12 0.00016 0.00022 -0.00078
I13 0.00139 -0.00068 0.00081
I14 -0.00016 -0.00010 0.00026
I15 -0.00118 -0.00051 0.00001
I16 0.00005 -0.00102 0.00011
I17 0.00067 0.00006 0.00070
I18 -0.00026 0.00137 0.00069
I19 -0.00116 -0.00058 0.00026
I20 0.00178 -0.00037 0.00080
I21 0.00208 -0.00535 0.00399
I22 -0.00048 0.00020 0.00031
I23 0.00014 0.00034 0.00397
I24 -0.00102 0.00152 0.00039

I10 moved by 0.00399 0.00541 -0.01341
Zn1 0.00134 0.00001 -0.00036
Zn2 -0.00122 0.00061 0.00049
Zn3 -0.00087 -0.00018 0.00078
Zn4 0.00032 0.00095 -0.00049
Zn5 0.00645 -0.01414 -0.01917
Zn6 -0.00027 0.00040 0.00026
Cu1 0.00000 0.00021 -0.00020
Cu2 0.00045 -0.00114 0.00047
Cu3 -0.00009 0.00073 0.00156
Cu4 0.00041 -0.00034 0.00086
Cu5 0.00101 0.00034 0.00035
Cu6 -0.00076 -0.00006 -0.00001
Ag1 0.00068 0.00012 0.00040
Ag2 0.00010 -0.00001 -0.00139
Ag3 -0.00045 0.00050 -0.00014
Ag4 0.00003 0.00149 -0.00046
Ag5 -0.01088 0.00461 -0.02024
Na1 0.01444 0.00567 -0.00539
I1 -0.00075 0.00105 -0.00077
I2 -0.00013 0.00163 0.00045
I3 -0.00012 -0.00124 0.00031
I4 -0.00307 -0.00266 -0.00802
I5 0.00035 -0.00027 0.00019
I6 0.00029 0.00035 0.00002
I7 -0.00065 -0.00075 0.00115
I8 -0.00049 -0.00037 -0.00075
I9 0.00688 -0.00256 -0.00527
I10 -0.01266 0.00363 0.06714
I11 0.00105 0.00295 -0.00061
I12 0.00004 0.00026 -0.00086
I13 0.00242 -0.00091 -0.00007
I14 0.00009 0.00013 -0.00040
I15 -0.00101 -0.00011 -0.00057
I16 0.00093 0.00027 -0.00086
I17 0.00084 -0.00030 -0.00002
I18 0.00034 0.00069 -0.00114
I19 -0.00096 -0.00013 0.00001
I20 -0.00169 -0.00031 -0.00169
I21 0.00025 0.00235 -0.00170
I22 -0.00024 0.00020 -0.00024
I23 -0.00164 -0.00212 -0.00331
I24 -0.00073 -0.00156 -0.00027

I11 moved by 0.01500 0.00000 0.00000
Zn1 0.00000 0.00039 0.00037
Zn2 -0.00004 0.00098 -0.00102
Zn3 -0.00057 0.00007 -0.00001
Zn4 0.00005 -0.00014 -0.00111
Zn5 -0.00133 0.00110 0.00031
Zn6 0.00106 0.00744 -0.00102
Cu1 -0.00056 0.00046 -0.00024
Cu2 0.00507 -0.00718 -0.00945
Cu3 0.00005 0.00080 0.00060
Cu4 0.00008 0.00009 0.00037
Cu5 0.00049 0.00034 0.00038
Cu6 -0.00029 0.00000 0.00012
Ag1 0.00003 -0.00068 0.00073
Ag2 -0.00044 -0.00017 -0.00057
Ag3 0.00999 -0.00254 0.01560
Ag4 -0.00005 0.00124 -0.00111
Ag5 0.00064 0.00048 -0.00110
Na1 -0.00005 0.00024 -0.00044
I1 0.00376 -0.00017 0.00089
I2 0.00664 0.00261 0.00112
I3 -0.00016 -0.00093 0.00034
I4 -0.00039 -0.00038 -0.00085
I5 0.00307 0.00378 -0.00107
I6 0.00020 -0.00143 -0.00116
I7 -0.00071 -0.00078 0.00065
I8 0.00572 -0.00076 -0.00481
I9 0.00067 -0.00169 -0.00033
I10 0.00239 0.00241 -0.00051
I11 -0.04182 0.00179 -0.00232
I12 0.00145 -0.00321 0.00196
I13 0.00201 -0.00076 0.00047
I14 0.00001 0.00004 -0.00016
I15 -0.00095 -0.00061 -0.00003
I16 0.00058 -0.00041 -0.00017
I17 0.00114 -0.00001 0.00155
I18 -0.00002 0.00102 -0.00027
I19 -0.00090 -0.00053 0.00005
I20 0.00079 -0.00096 0.00087
I21 0.00106 -0.00154 0.00130
I22 -0.00001 0.00061 0.00184
I23 -0.00070 -0.00084 0.00036
I24 0.00204 -0.00019 -0.00212

I11 moved by -0.01500 0.00000 0.00000
Zn1 0.00204 -0.00021 -0.00080
Zn2 -0.00070 0.00148 -0.00011
Zn3 -0.00007 0.00030 0.00018
Zn4 0.00005 -0.00002 -0.00081
Zn5 -0.00032 0.00092 -0.00009
Zn6 -0.00171 -0.00488 0.00165
Cu1 0.00055 0.00044 -0.00031
Cu2 -0.00387 0.00647 0.00981
Cu3 -0.00017 -0.00056 0.00070
Cu4 0.00070 0.00055 0.00026
Cu5 0.00080 0.00073 -0.00043
Cu6 -0.00047 0.00001 -0.00031
Ag1 -0.00020 0.00040 0.00027
Ag2 0.00031 -0.00009 -0.00072
Ag3 -0.01096 0.00334 -0.01641
Ag4 0.00073 0.00111 0.00005
Ag5 0.00078 0.00041 -0.00092
Na1 -0.00020 0.00007 -0.00020
I1 -0.00334 -0.00112 0.00017
I2 -0.00696 0.00070 -0.00049
I3 -0.00042 -0.00097 0.00041
I4 -0.00088 -0.00078 -0.00071
I5 -0.00270 -0.00452 0.00249
I6 0.00045 0.00186 0.00073
I7 -0.00077 -0.00076 0.00074
I8 -0.00663 -0.00014 0.00336
I9 0.00016 0.00110 0.00096
I10 -0.00044 -0.00184 0.00144
I11 0.04011 -0.00490 0.00432
I12 -0.00125 0.00368 -0.00359
I13 0.00178 -0.00082 0.00028
I14 -0.00008 0.00000 0.00001
I15 -0.00124 -0.00002 -0.00053
I16 0.00039 -0.00035 -0.00057
I17 0.00037 -0.00022 -0.00086
I18 0.00010 0.00104 -0.00019
I19 -0.00123 -0.00018 0.00023
I20 -0.00073 0.00029 -0.00177
I21 0.00129 -0.00154 0.00103
I22 -0.00073 -0.00022 -0.00181
I23 -0.00081 -0.00091 0.00038
I24 -0.00371 0.00014 0.00214

I11 moved by -0.00427 0.01438 -0.00001
Zn1 0.00185 -0.00037 -0.00015
Zn2 -0.00011 0.00035 -0.00097
Zn3 0.00033 0.00053 0.00112
Zn4 -0.00010 -0.00001 -0.00078
Zn5 -0.00156 0.00030 -0.00008
Zn6 0.00241 0.04638 -0.00849
Cu1 0.00053 0.00058 -0.00029
Cu2 -0.00548 0.00869 0.01135
Cu3 0.00012 -0.00121 -0.00010
Cu4 0.00028 0.00022 0.00034
Cu5 0.00052 0.00107 0.00023
Cu6 -0.00062 -0.00017 -0.00074
Ag1 -0.00006 -0.00096 0.00069
Ag2 0.00075 -0.00003 -0.00098
Ag3 -0.00374 0.00087 -0.00515
Ag4 0.00068 0.00119 -0.00024
Ag5 0.00049 0.00031 -0.00060
Na1 -0.00041 0.00008 -0.00030
I1 -0.00091 -0.00074 0.00041
I2 -0.00215 0.00119 -0.00016
I3 -0.00030 -0.00072 0.00042
I4 -0.00023 -0.00022 -0.00083
I5 0.00325 0.00455 -0.00120
I6 -0.00074 0.00685 0.00241
I7 -0.00075 -0.00049 0.00066
I8 -0.00437 -0.00022 0.00232
I9 -0.00108 0.00833 0.00317
I10 0.00389 0.00407 -0.00106
I11 0.01439 -0.08919 0.00186
I12 -0.00252 0.00713 -0.00525
I13 0.00178 -0.00095 0.00020
I14 -0.00009 -0.00022 -0.00028
I15 -0.00138 0.00034 -0.00068
I16 0.00068 -0.00019 0.00001
I17 0.00030 0.00008 0.00090
I18 0.00009 0.00118 -0.00029
I19 -0.00127 0.00004 0.00006
I20 -0.00156 0.00254 -0.00341
I21 0.00109 -0.00142 0.00118
I22 -0.00064 0.00137 0.00307
I23 -0.00076 -0.00101 0.00023
I24 -0.00262 -0.00008 0.00139

I11 moved by 0.00427 -0.01438 0.00001
Zn1 0.00019 0.00057 -0.00030
Zn2 -0.00063 0.00212 -0.00015
Zn3 -0.00096 -0.00016 -0.00093
Zn4 0.00018 -0.00015 -0.00114
Zn5 -0.00009 0.00172 0.00029
Zn6 -0.00354 -0.04754 0.01001
Cu1 -0.00054 0.00031 -0.00026
Cu2 0.00615 -0.00907 -0.01017
Cu3 -0.00023 0.00146 0.00139
Cu4 0.00050 0.00043 0.00028
Cu5 0.00077 -0.00001 -0.00027
Cu6 -0.00014 0.00018 0.00056
Ag1 -0.00012 0.00068 0.00032
Ag2 -0.00088 -0.00023 -0.00030
Ag3 0.00301 -0.00031 0.00504
Ag4 0.00001 0.00117 -0.00083
Ag5 0.00092 0.00058 -0.00143
Na1 0.00016 0.00024 -0.00034
I1 0.00118 -0.00056 0.00060
I2 0.00199 0.00214 0.00082
I3 -0.00028 -0.00119 0.00033
I4 -0.00105 -0.00093 -0.00074
I5 -0.00290 -0.00529 0.00262
I6 0.00144 -0.00662 -0.00292
I7 -0.00074 -0.00105 0.00073
I8 0.00350 -0.00069 -0.00382
I9 0.00186 -0.00867 -0.00248
I10 -0.00188 -0.00345 0.00197
I11 -0.01543 0.08968 -0.00232
I12 0.00278 -0.00675 0.00372
I13 0.00201 -0.00064 0.00055
I14 0.00002 0.00026 0.00014
I15 -0.00081 -0.00097 0.00012
I16 0.00028 -0.00057 -0.00075
I17 0.00121 -0.00030 -0.00018
I18 -0.00002 0.00088 -0.00016
I19 -0.00085 -0.00075 0.00021
I20 0.00160 -0.00316 0.00246
I21 0.00127 -0.00166 0.00115
I22 -0.00009 -0.00100 -0.00303
I23 -0.00075 -0.00074 0.00051
I24 0.00088 0.00006 -0.00130

I11 moved by -0.00399 -0.00541 0.01341
Zn1 0.00099 0.00033 0.00075
Zn2 0.00045 0.00062 -0.00101
Zn3 -0.00092 -0.00013 -0.00105
Zn4 0.00092 0.00021 -0.00166
Zn5 -0.00027 0.00130 0.00011
Zn6 -0.00281 -0.02921 0.00928
Cu1 -0.00046 0.00037 -0.00022
Cu2 -0.00726 0.00997 0.01586
Cu3 -0.00002 0.00122 0.00072
Cu4 0.00017 0.00027 0.00022
Cu5 0.00093 0.00063 -0.00057
Cu6 -0.00064 -0.00043 -0.00018
Ag1 -0.00017 0.00067 0.00022
Ag2 0.00018 -0.00031 -0.00061
Ag3 0.00862 -0.00178 0.01030
Ag4 0.00059 0.00130 -0.00080
Ag5 0.00108 0.00061 -0.00129
Na1 -0.00007 0.00025 -0.00030
I1 0.00061 -0.00060 0.00036
I2 0.00164 0.00167 0.00057
I3 -0.00040 -0.00112 0.00032
I4 -0.00089 -0.00088 -0.00061
I5 -0.00369 -0.00601 0.00240
I6 0.00019 0.00121 0.00050
I7 -0.00076 -0.00088 0.00062
I8 -0.00636 0.00031 0.00277
I9 0.00017 -0.00188 0.00046
I10 -0.00163 -0.00327 0.00183
I11 0.00617 0.03237 -0.06178
I12 0.00296 -0.00545 0.00278
I13 0.00194 -0.00074 0.00050
I14 0.00006 0.00025 0.00017
I15 -0.00108 -0.00070 0.00018
I16 0.00071 -0.00030 0.00026
I17 0.00074 0.00137 0.00443
I18 -0.00009 0.00093 0.00002
I19 -0.00094 -0.00057 0.00050
I20 0.00170 -0.00223 0.00225
I21 0.00103 -0.00158 0.00120
I22 0.00099 0.00293 0.00752
I23 -0.00077 -0.00096 0.00057
I24 -0.00363 0.00027 0.00241

I11 moved by 0.00399 0.00541 -0.01341
Zn1 0.00106 -0.00013 -0.00119
Zn2 -0.00118 0.00184 -0.00012
Zn3 0.00029 0.00051 0.00123
Zn4 -0.00084 -0.00038 -0.00026
Zn5 -0.00135 0.00072 0.00010
Zn6 0.00208 0.03035 -0.00863
Cu1 0.00044 0.00052 -0.00032
Cu2 0.00803 -0.01018 -0.01510
Cu3 -0.00010 -0.00097 0.00059
Cu4 0.00061 0.00038 0.00041
Cu5 0.00035 0.00044 0.00052
Cu6 -0.00012 0.00045 -0.00001
Ag1 0.00000 -0.00095 0.00078
Ag2 -0.00030 0.00006 -0.00068
Ag3 -0.00985 0.00246 -0.01073
Ag4 0.00009 0.00105 -0.00027
Ag5 0.00033 0.00028 -0.00073
Na1 -0.00018 0.00007 -0.00034
I1 -0.00035 -0.00072 0.00065
I2 -0.00179 0.00167 0.00008
I3 -0.00018 -0.00078 0.00043
I4 -0.00039 -0.00028 -0.00096
I5 0.00400 0.00523 -0.00099
I6 0.00047 -0.00075 -0.00089
I7 -0.00073 -0.00066 0.00077
I8 0.00541 -0.00120 -0.00425
I9 0.00065 0.00124 0.00016
I10 0.00363 0.00392 -0.00090
I11 -0.00725 -0.03445 0.06294
I12 -0.00268 0.00583 -0.00436
I13 0.00184 -0.00084 0.00025
I14 -0.00013 -0.00021 -0.00032
I15 -0.00111 0.00007 -0.00075
I16 0.00026 -0.00045 -0.00099
I17 0.00078 -0.00165 -0.00383
I18 0.00017 0.00113 -0.00048
I19 -0.00119 -0.00014 -0.00022
I20 -0.00167 0.00161 -0.00319
I21 0.00132 -0.00150 0.00113
I22 -0.00166 -0.00248 -0.00732
I23 -0.00074 -0.00078 0.00017
I24 0.00199 -0.00033 -0.00238

I12 moved by 0.01500 0.00000 0.00000
Zn1 -0.00017 0.00030 -0.00012
Zn2 -0.00011 0.00221 -0.00069
Zn3 -0.00074 -0.00031 -0.00028
Zn4 -0.00003 0.00037 -0.00053
Zn5 -0.00104 0.00198 -0.00003
Zn6 0.01887 -0.00151 0.02107
Cu1 0.02485 0.00800 -0.00463
Cu2 0.00045 0.00001 0.00012
Cu3 0.00120 0.00151 0.00103
Cu4 0.00033 0.00018 0.00017
Cu5 -0.00037 0.00066 0.00085
Cu6 -0.00081 0.00001 -0.00043
Ag1 -0.00044 -0.00099 0.00043
Ag2 0.00049 -0.00014 -0.00034
Ag3 -0.00071 0.00033 -0.00027
Ag4 0.00046 0.00122 -0.00093
Ag5 0.00073 0.00064 -0.00085
Na1 -0.00009 0.00010 -0.00043
I1 0.00447 0.00310 -0.00123
I2 0.00004 0.00162 0.00041
I3 0.00733 -0.00398 -0.00645
I4 -0.00048 -0.00057 -0.00068
I5 0.00808 0.00049 0.00288
I6 0.00101 0.00014 0.00212
I7 -0.00050 -0.00016 0.00059
I8 -0.00025 -0.00059 -0.00080
I9 0.00023 -0.00188 -0.00029
I10 0.00085 0.00008 0.00044
I11 0.00042 -0.00356 0.00327
I12 -0.07939 -0.00591 -0.01834
I13 0.00227 -0.00006 0.00235
I14 0.00647 0.00095 0.00142
I15 0.00032 -0.00337 0.00283
I16 0.00085 -0.00067 -0.00008
I17 0.00083 -0.00011 0.00035
I18 0.00347 0.00406 -0.00251
I19 -0.00091 -0.00007 0.00044
I20 0.00028 -0.00045 -0.00030
I21 0.00102 -0.00163 0.00123
I22 -0.00019 -0.00026 -0.00015
I23 0.00189 -0.00167 -0.00164
I24 -0.00101 -0.00010 0.00000

I12 moved by -0.01500 0.00000 0.00000
Zn1 0.00225 -0.00010 -0.00033
Zn2 -0.00063 0.00025 -0.00045
Zn3 0.00009 0.00068 0.00046
Zn4 0.00010 -0.00053 -0.00140
Zn5 -0.00060 0.00003 0.00024
Zn6 -0.02027 0.00400 -0.02158
Cu1 -0.02232 -0.00623 0.00346
Cu2 0.00068 -0.00094 -0.00001
Cu3 -0.00128 -0.00118 0.00022
Cu4 0.00044 0.00047 0.00047
Cu5 0.00166 0.00040 -0.00089
Cu6 0.00004 0.00000 0.00024
Ag1 0.00027 0.00072 0.00058
Ag2 -0.00061 -0.00012 -0.00095
Ag3 0.00007 0.00031 0.00027
Ag4 0.00023 0.00114 -0.00014
Ag5 0.00068 0.00024 -0.00118
Na1 -0.00016 0.00022 -0.00021
I1 -0.00418 -0.00435 0.00222
I2 -0.00022 0.00172 0.00025
I3 -0.00777 0.00201 0.00702
I4 -0.00080 -0.00060 -0.00089
I5 -0.00793 -0.00120 -0.00152
I6 -0.00034 0.00029 -0.00253
I7 -0.00099 -0.00138 0.00081
I8 -0.00060 -0.00031 -0.00073
I9 0.00058 0.00131 0.00093
I10 0.00107 0.00046 0.00052
I11 -0.00228 0.00115 -0.00195
I12 0.07760 0.00514 0.01866
I13 0.00150 -0.00153 -0.00159
I14 -0.00634 -0.00090 -0.00148
I15 -0.00252 0.00274 -0.00337
I16 0.00012 -0.00009 -0.00066
I17 0.00069 -0.00013 0.00033
I18 -0.00339 -0.00201 0.00206
I19 -0.00121 -0.00064 -0.00017
I20 -0.00023 -0.00023 -0.00060
I21 0.00133 -0.00145 0.00110
I22 -0.00053 0.00065 0.00023
I23 -0.00346 -0.00005 0.00246
I24 -0.00074 0.00006 0.00011

I12 moved by -0.00427 0.01438 -0.00001
Zn1 -0.00011 0.00012 -0.00016
Zn2 -0.00058 0.00019 -0.00106
Zn3 0.00009 0.00035 0.00034
Zn4 -0.00026 -0.00004 -0.00058
Zn5 -0.00006 0.00077 -0.00006
Zn6 -0.00867 0.00443 -0.01082
Cu1 -0.00046 0.00064 -0.00116
Cu2 0.00080 -0.00190 0.00033
Cu3 -0.00028 0.02625 -0.00675
Cu4 0.00040 0.00003 -0.00002
Cu5 0.00093 0.00050 -0.00028
Cu6 -0.00042 0.00011 -0.00019
Ag1 -0.00020 -0.00003 0.00027
Ag2 -0.00020 0.00000 -0.00076
Ag3 0.00033 0.00037 0.00079
Ag4 0.00036 0.00106 -0.00022
Ag5 0.00065 0.00033 -0.00094
Na1 -0.00014 0.00011 -0.00015
I1 0.00353 0.00371 -0.00104
I2 -0.00013 0.00168 0.00023
I3 -0.00303 -0.00004 0.00320
I4 -0.00083 -0.00054 -0.00081
I5 -0.00120 -0.00082 0.00001
I6 0.00035 0.00040 0.00104
I7 -0.00055 -0.00041 0.00055
I8 -0.00040 -0.00036 -0.00065
I9 -0.00146 0.00954 0.00330
I10 0.00099 0.00041 0.00051
I11 -0.00466 0.00548 -0.00477
I12 0.01738 -0.06015 0.02354
I13 0.00199 -0.00083 0.00088
I14 -0.00153 -0.00035 -0.00087
I15 -0.00294 0.00496 -0.00400
I16 0.00019 -0.00004 -0.00071
I17 0.00074 -0.00018 0.00026
I18 0.00305 0.00480 -0.00224
I19 -0.00110 -0.00027 0.00017
I20 -0.00023 -0.00009 -0.00090
I21 0.00118 -0.00152 0.00123
I22 -0.00084 0.00202 0.00122
I23 -0.00179 -0.00073 0.00122
I24 -0.00087 0.00003 0.00003

I12 moved by 0.00427 -0.01438 0.00001
Zn1 0.00216 0.00007 -0.00029
Zn2 -0.00014 0.00225 -0.00008
Zn3 -0.00071 0.00002 -0.00016
Zn4 0.00034 -0.00010 -0.00133
Zn5 -0.00157 0.00125 0.00026
Zn6 0.00781 -0.00236 0.01138
Cu1 0.00034 0.00017 0.00066
Cu2 0.00033 0.00096 -0.00024
Cu3 0.00002 -0.02869 0.00899
Cu4 0.00037 0.00061 0.00064
Cu5 0.00036 0.00057 0.00024
Cu6 -0.00035 -0.00010 0.00000
Ag1 0.00003 -0.00025 0.00072
Ag2 0.00008 -0.00026 -0.00052
Ag3 -0.00096 0.00029 -0.00078
Ag4 0.00033 0.00130 -0.00084
Ag5 0.00076 0.00055 -0.00109
Na1 -0.00011 0.00020 -0.00049
I1 -0.00323 -0.00500 0.00206
I2 -0.00005 0.00166 0.00042
I3 0.00244 -0.00185 -0.00246
I4 -0.00044 -0.00062 -0.00076
I5 0.00158 0.00012 0.00139
I6 0.00032 0.00003 -0.00144
I7 -0.00094 -0.00112 0.00084
I8 -0.00044 -0.00054 -0.00088
I9 0.00232 -0.01039 -0.00278
I10 0.00093 0.00012 0.00046
I11 0.00272 -0.00778 0.00598
I12 -0.01683 0.06369 -0.02595
I13 0.00179 -0.00076 -0.00015
I14 0.00146 0.00039 0.00074
I15 0.00081 -0.00565 0.00353
I16 0.00078 -0.00072 -0.00003
I17 0.00079 -0.00007 0.00042
I18 -0.00302 -0.00280 0.00180
I19 -0.00103 -0.00044 0.00011
I20 0.00029 -0.00058 0.00000
I21 0.00118 -0.00156 0.00110
I22 0.00009 -0.00153 -0.00108
I23 0.00028 -0.00102 -0.00048
I24 -0.00088 -0.00007 0.00007

I12 moved by -0.00399 -0.00541 0.01341
Zn1 0.00196 -0.00009 -0.00025
Zn2 -0.00014 0.00273 -0.00065
Zn3 -0.00028 -0.00038 -0.00052
Zn4 0.00054 -0.00040 -0.00190
Zn5 -0.00112 0.00056 0.00052
Zn6 0.01591 -0.00451 0.02389
Cu1 -0.01670 -0.00572 0.00481
Cu2 0.00039 0.00008 0.00018
Cu3 0.00022 -0.01535 0.00496
Cu4 0.00032 0.00050 0.00036
Cu5 0.00051 0.00032 0.00008
Cu6 -0.00088 0.00035 -0.00085
Ag1 0.00021 0.00001 0.00093
Ag2 0.00031 0.00009 -0.00110
Ag3 -0.00082 0.00027 -0.00067
Ag4 0.00042 0.00110 -0.00102
Ag5 0.00077 0.00032 -0.00133
Na1 -0.00006 0.00009 -0.00043
I1 -0.00393 -0.00550 0.00214
I2 -0.00005 0.00172 0.00037
I3 -0.00587 0.00169 0.00485
I4 -0.00064 -0.00053 -0.00083
I5 -0.00099 -0.00048 0.00073
I6 0.00226 0.00121 0.00532
I7 -0.00098 -0.00119 0.00080
I8 -0.00040 -0.00042 -0.00084
I9 0.00072 -0.00222 0.00006
I10 0.00093 0.00024 0.00050
I11 0.00239 -0.00621 0.00460
I12 0.00639 0.04403 -0.06158
I13 0.00276 0.00067 0.00453
I14 0.00106 0.00032 0.00114
I15 0.00124 -0.00579 0.00357
I16 0.00085 -0.00091 0.00042
I17 0.00063 -0.00011 0.00057
I18 -0.00452 -0.00373 0.00232
I19 -0.00097 -0.00022 0.00068
I20 0.00011 -0.00045 0.00010
I21 0.00114 -0.00161 0.00119
I22 -0.00026 -0.00022 -0.00022
I23 -0.00261 -0.00018 0.00234
I24 -0.00086 -0.00007 0.00024

I12 moved by 0.00399 0.00541 -0.01341
Zn1 0.00010 0.00029 -0.00020
Zn2 -0.00059 -0.00026 -0.00048
Zn3 -0.00037 0.00077 0.00071
Zn4 -0.00046 0.00023 -0.00003
Zn5 -0.00051 0.00145 -0.00030
Zn6 -0.01758 0.00687 -0.02381
Cu1 0.01758 0.00684 -0.00538
Cu2 0.00073 -0.00102 -0.00007
Cu3 -0.00026 0.01452 -0.00357
Cu4 0.00045 0.00015 0.00027
Cu5 0.00079 0.00074 -0.00012
Cu6 0.00011 -0.00034 0.00066
Ag1 -0.00038 -0.00029 0.00008
Ag2 -0.00044 -0.00035 -0.00020
Ag3 0.00018 0.00038 0.00067
Ag4 0.00027 0.00126 -0.00004
Ag5 0.00064 0.00057 -0.00070
Na1 -0.00019 0.00023 -0.00021
I1 0.00426 0.00429 -0.00114
I2 -0.00013 0.00162 0.00029
I3 0.00537 -0.00364 -0.00415
I4 -0.00064 -0.00062 -0.00074
I5 0.00143 -0.00020 0.00067
I6 -0.00162 -0.00083 -0.00584
I7 -0.00050 -0.00035 0.00060
I8 -0.00044 -0.00048 -0.00069
I9 0.00009 0.00167 0.00059
I10 0.00098 0.00029 0.00047
I11 -0.00433 0.00390 -0.00333
I12 -0.00624 -0.04288 0.06044
I13 0.00106 -0.00220 -0.00366
I14 -0.00117 -0.00029 -0.00129
I15 -0.00337 0.00508 -0.00406
I16 0.00012 0.00014 -0.00115
I17 0.00089 -0.00014 0.00011
I18 0.00450 0.00570 -0.00274
I19 -0.00116 -0.00049 -0.00041
I20 -0.00005 -0.00023 -0.00101
I21 0.00121 -0.00147 0.00115
I22 -0.00046 0.00061 0.00030
I23 0.00104 -0.00153 -0.00155
I24 -0.00089 0.00003 -0.00014

I13 moved by 0.01500 0.00000 0.00000
Zn1 0.00097 -0.00008 0.00027
Zn2 -0.00086 0.00116 -0.00069
Zn3 0.05443 0.01525 -0.00746
Zn4 -0.00091 -0.00011 -0.00201
Zn5 -0.00076 0.00144 0.00058
Zn6 -0.00100 0.00103 0.00026
Cu1 0.00039 0.00046 0.00024
Cu2 0.00023 -0.00052 -0.00007
Cu3 -0.00021 0.00005 0.00054
Cu4 0.00076 0.00028 0.00058
Cu5 -0.00056 0.00020 -0.00036
Cu6 -0.00008 -0.00025 -0.00039
Ag1 -0.00019 0.00000 0.00054
Ag2 0.00003 -0.00089 -0.00047
Ag3 -0.00037 0.00118 -0.00038
Ag4 -0.00065 -0.00229 0.00066
Ag5 -0.00083 0.00033 -0.00074
Na1 0.00055 -0.00190 -0.00449
I1 0.00015 -0.00062 0.00037
I2 0.00019 0.00126 0.00123
I3 -0.00039 -0.00099 0.00016
I4 -0.00082 -0.00062 -0.00090
I5 0.00092 -0.00041 0.00034
I6 0.00067 0.00042 -0.00019
I7 -0.00083 -0.00069 0.00039
I8 -0.00035 -0.00047 -0.00085
I9 0.00060 -0.00041 0.00034
I10 0.00222 -0.00009 0.00015
I11 -0.00082 -0.00130 0.00072
I12 0.00049 0.00046 0.00034
I13 -0.07996 -0.01398 0.01250
I14 0.00785 -0.00094 -0.00548
I15 -0.00112 -0.00098 -0.00077
I16 0.00040 -0.00109 -0.00032
I17 0.00103 -0.00007 0.00043
I18 0.00022 0.00110 -0.00014
I19 0.00194 0.00403 -0.00137
I20 0.00899 0.00065 0.00267
I21 0.00138 -0.00135 0.00107
I22 0.00050 -0.00136 0.00176
I23 0.00314 -0.00071 0.00200
I24 0.00268 0.00281 -0.00106

I13 moved by -0.01500 0.00000 0.00000
Zn1 0.00108 0.00027 -0.00071
Zn2 0.00012 0.00128 -0.00044
Zn3 -0.05136 -0.01357 0.00689
Zn4 0.00099 -0.00005 0.00009
Zn5 -0.00088 0.00057 -0.00037
Zn6 0.00023 0.00122 0.00045
Cu1 -0.00040 0.00043 -0.00078
Cu2 0.00090 -0.00041 0.00018
Cu3 0.00009 0.00019 0.00076
Cu4 0.00001 0.00037 0.00004
Cu5 0.00186 0.00085 0.00032
Cu6 -0.00068 0.00027 0.00021
Ag1 0.00002 -0.00027 0.00047
Ag2 -0.00015 0.00063 -0.00081
Ag3 -0.00028 -0.00053 0.00038
Ag4 0.00132 0.00474 -0.00180
Ag5 0.00224 0.00056 -0.00128
Na1 -0.00075 0.00220 0.00384
I1 0.00012 -0.00069 0.00065
I2 -0.00037 0.00210 -0.00059
I3 -0.00019 -0.00090 0.00059
I4 -0.00045 -0.00054 -0.00066
I5 -0.00053 -0.00028 0.00106
I6 -0.00001 0.00000 -0.00022
I7 -0.00065 -0.00085 0.00100
I8 -0.00050 -0.00043 -0.00068
I9 0.00022 -0.00019 0.00030
I10 -0.00030 0.00063 0.00083
I11 -0.00105 -0.00113 0.00062
I12 -0.00028 0.00003 -0.00197
I13 0.07984 0.01092 -0.01085
I14 -0.00777 0.00094 0.00521
I15 -0.00109 0.00040 0.00021
I16 0.00058 0.00033 -0.00042
I17 0.00049 -0.00018 0.00025
I18 -0.00014 0.00095 -0.00032
I19 -0.00403 -0.00469 0.00164
I20 -0.00872 -0.00129 -0.00347
I21 0.00097 -0.00173 0.00126
I22 -0.00122 0.00178 -0.00169
I23 -0.00482 -0.00106 -0.00133
I24 -0.00445 -0.00287 0.00117

I13 moved by -0.00427 0.01438 -0.00001
Zn1 0.00092 0.00066 0.00022
Zn2 -0.00004 -0.00065 0.00101
Zn3 -0.00305 0.00168 0.00048
Zn4 -0.00014 -0.00013 -0.00122
Zn5 -0.00076 0.00075 -0.00001
Zn6 -0.00037 0.00122 0.00011
Cu1 -0.00011 0.00057 -0.00049
Cu2 0.00088 -0.00039 0.00045
Cu3 -0.00049 0.00005 0.00033
Cu4 0.00062 0.00021 0.00091
Cu5 0.00120 0.00081 0.00001
Cu6 -0.00064 -0.00055 -0.00048
Ag1 -0.00003 -0.00033 0.00047
Ag2 -0.00007 -0.00032 -0.00067
Ag3 0.00004 0.00029 -0.00005
Ag4 -0.00059 0.02574 -0.01466
Ag5 0.00093 0.00042 -0.00098
Na1 -0.00301 0.00608 0.01102
I1 0.00014 -0.00077 0.00046
I2 -0.00103 0.00380 -0.00206
I3 -0.00026 -0.00085 0.00042
I4 -0.00074 -0.00063 -0.00081
I5 -0.00014 -0.00020 0.00078
I6 0.00046 0.00041 -0.00003
I7 -0.00066 -0.00098 0.00113
I8 -0.00048 -0.00053 -0.00080
I9 0.00030 -0.00004 0.00027
I10 0.00060 0.00037 0.00070
I11 -0.00094 -0.00133 0.00065
I12 0.00070 0.00036 0.00067
I13 0.01298 -0.05525 0.00317
I14 -0.00356 0.00011 0.00277
I15 -0.00255 0.00886 0.00241
I16 0.00006 0.00147 -0.00041
I17 0.00086 -0.00003 0.00044
I18 0.00019 0.00114 -0.00022
I19 0.00225 0.00487 -0.00170
I20 -0.00109 -0.00113 -0.00117
I21 0.00115 -0.00146 0.00107
I22 -0.00312 0.00437 -0.00334
I23 -0.00122 -0.00095 0.00015
I24 0.00080 0.00224 -0.00099

I13 moved by 0.00427 -0.01438 0.00001
Zn1 0.00113 -0.00047 -0.00066
Zn2 -0.00068 0.00310 -0.00216
Zn3 0.00212 -0.00140 -0.00024
Zn4 0.00021 -0.00002 -0.00072
Zn5 -0.00088 0.00127 0.00023
Zn6 -0.00040 0.00102 0.00061
Cu1 0.00010 0.00032 -0.00006
Cu2 0.00025 -0.00054 -0.00032
Cu3 0.00037 0.00019 0.00097
Cu4 0.00016 0.00044 -0.00028
Cu5 0.00009 0.00025 -0.00005
Cu6 -0.00013 0.00056 0.00029
Ag1 -0.00014 0.00005 0.00054
Ag2 -0.00005 0.00005 -0.00062
Ag3 -0.00069 0.00035 0.00005
Ag4 0.00116 -0.02520 0.01462
Ag5 0.00049 0.00047 -0.00105
Na1 0.00269 -0.00572 -0.01134
I1 0.00013 -0.00054 0.00056
I2 0.00088 -0.00051 0.00278
I3 -0.00032 -0.00105 0.00033
I4 -0.00054 -0.00053 -0.00076
I5 0.00053 -0.00049 0.00062
I6 0.00021 0.00001 -0.00039
I7 -0.00083 -0.00056 0.00026
I8 -0.00036 -0.00037 -0.00074
I9 0.00051 -0.00054 0.00037
I10 0.00132 0.00016 0.00026
I11 -0.00093 -0.00110 0.00068
I12 -0.00049 0.00013 -0.00231
I13 -0.00871 0.05557 -0.00364
I14 0.00349 -0.00006 -0.00293
I15 0.00040 -0.00971 -0.00307
I16 0.00090 -0.00218 -0.00031
I17 0.00066 -0.00021 0.00024
I18 -0.00011 0.00092 -0.00024
I19 -0.00434 -0.00553 0.00196
I20 0.00112 0.00045 0.00027
I21 0.00120 -0.00161 0.00127
I22 0.00232 -0.00388 0.00329
I23 -0.00029 -0.00079 0.00059
I24 -0.00256 -0.00230 0.00112

I13 moved by -0.00399 -0.00541 0.01341
Zn1 0.00127 0.00032 -0.00147
Zn2 -0.00029 0.00172 -0.00063
Zn3 -0.02285 -0.00675 0.00428
Zn4 0.00072 0.00004 -0.00024
Zn5 -0.00083 0.00061 -0.00045
Zn6 -0.00063 0.00167 0.00007
Cu1 -0.00029 0.00057 -0.00088
Cu2 0.00048 -0.00052 -0.00029
Cu3 0.00003 -0.00003 0.00076
Cu4 0.00005 0.00042 -0.00034
Cu5 0.00182 0.00097 0.00007
Cu6 -0.00067 0.00049 0.00031
Ag1 0.00013 -0.00039 0.00023
Ag2 -0.00009 0.00044 -0.00079
Ag3 -0.00079 0.00015 0.00023
Ag4 0.00150 -0.01865 0.00878
Ag5 0.00099 0.00033 -0.00091
Na1 -0.00426 0.00827 0.01271
I1 0.00005 -0.00068 0.00069
I2 0.00137 -0.00054 0.00305
I3 -0.00018 -0.00095 0.00051
I4 -0.00049 -0.00047 -0.00061
I5 -0.00028 -0.00041 0.00113
I6 0.00007 0.00000 0.00017
I7 -0.00061 -0.00075 0.00183
I8 -0.00041 -0.00050 -0.00048
I9 0.00031 -0.00049 0.00045
I10 0.00041 0.00054 0.00098
I11 -0.00089 -0.00128 0.00075
I12 0.00147 0.00111 0.00316
I13 0.03767 0.03126 -0.04198
I14 -0.00705 0.00137 0.00433
I15 -0.00081 -0.00263 -0.00085
I16 0.00059 -0.00019 -0.00058
I17 0.00060 -0.00035 0.00023
I18 -0.00013 0.00093 -0.00017
I19 -0.00485 -0.00645 0.00159
I20 -0.00011 -0.00032 -0.00056
I21 0.00121 -0.00155 0.00123
I22 0.00190 -0.00290 0.00260
I23 -0.00179 -0.00092 -0.00022
I24 -0.00433 -0.00350 0.00130

I13 moved by 0.00399 0.00541 -0.01341
Zn1 0.00079 -0.00013 0.00103
Zn2 -0.00045 0.00072 -0.00050
Zn3 0.02307 0.00728 -0.00396
Zn4 -0.00064 -0.00020 -0.00168
Zn5 -0.00081 0.00140 0.00066
Zn6 -0.00014 0.00056 0.00064
Cu1 0.00029 0.00032 0.00033
Cu2 0.00064 -0.00041 0.00041
Cu3 -0.00016 0.00027 0.00054
Cu4 0.00073 0.00023 0.00096
Cu5 -0.00053 0.00009 -0.00011
Cu6 -0.00009 -0.00047 -0.00051
Ag1 -0.00030 0.00011 0.00078
Ag2 -0.00003 -0.00070 -0.00049
Ag3 0.00015 0.00049 -0.00023
Ag4 -0.00074 0.01983 -0.00960
Ag5 0.00044 0.00055 -0.00112
Na1 0.00387 -0.00760 -0.01299
I1 0.00022 -0.00063 0.00033
I2 -0.00150 0.00384 -0.00235
I3 -0.00040 -0.00095 0.00024
I4 -0.00079 -0.00069 -0.00096
I5 0.00067 -0.00028 0.00027
I6 0.00059 0.00042 -0.00059
I7 -0.00087 -0.00079 -0.00042
I8 -0.00043 -0.00040 -0.00105
I9 0.00050 -0.00011 0.00019
I10 0.00150 -0.00001 -0.00001
I11 -0.00097 -0.00115 0.00059
I12 -0.00131 -0.00066 -0.00490
I13 -0.03465 -0.03221 0.04212
I14 0.00708 -0.00137 -0.00453
I15 -0.00139 0.00204 0.00029
I16 0.00039 -0.00058 -0.00016
I17 0.00092 0.00011 0.00046
I18 0.00021 0.00113 -0.00028
I19 0.00278 0.00585 -0.00132
I20 0.00012 -0.00036 -0.00036
I21 0.00114 -0.00153 0.00110
I22 -0.00269 0.00338 -0.00258
I23 0.00029 -0.00082 0.00096
I24 0.00250 0.00340 -0.00117

I14 moved by 0.01500 0.00000 0.00000
Zn1 0.00192 0.00010 0.00029
Zn2 -0.00033 0.00079 -0.00051
Zn3 0.00748 -0.00964 -0.01124
Zn4 -0.00013 0.00073 -0.00143
Zn5 -0.00103 0.00130 0.00021
Zn6 -0.00185 0.00108 -0.00113
Cu1 0.01307 -0.00180 0.01190
Cu2 -0.00024 -0.00038 0.00020
Cu3 -0.00025 -0.00027 0.00053
Cu4 0.00018 0.00074 0.00024
Cu5 0.02639 0.00924 -0.00801
Cu6 -0.00039 0.00040 0.00005
Ag1 -0.00018 -0.00001 0.00052
Ag2 -0.00012 -0.00023 -0.00055
Ag3 -0.00025 0.00046 -0.00011
Ag4 0.00019 0.00051 -0.00017
Ag5 0.00054 0.00010 -0.00142
Na1 -0.00016 0.00057 0.00030
I1 0.00124 -0.00475 0.00404
I2 -0.00018 0.00166 0.00020
I3 0.00009 -0.00109 0.00190
I4 -0.00049 -0.00114 -0.00081
I5 0.00637 -0.00037 -0.00280
I6 0.00085 0.00002 -0.00042
I7 -0.00087 -0.00072 0.00057
I8 0.00390 0.00501 -0.00325
I9 0.00081 0.00013 0.00021
I10 0.00116 0.00003 0.00031
I11 -0.00089 -0.00126 0.00077
I12 0.00641 0.00058 0.00244
I13 0.00961 -0.00214 -0.00568
I14 -0.08204 0.00334 0.00672
I15 -0.00017 0.00181 -0.00092
I16 0.00042 -0.00050 -0.00039
I17 0.00114 -0.00169 0.00125
I18 0.00005 0.00096 -0.00023
I19 -0.00095 -0.00164 -0.00070
I20 0.00034 -0.00026 0.00154
I21 0.00134 -0.00132 0.00114
I22 -0.00032 0.00030 0.00007
I23 0.00803 -0.00075 0.00433
I24 -0.00074 0.00009 0.00005

I14 moved by -0.01500 0.00000 0.00000
Zn1 0.00013 0.00009 -0.00075
Zn2 -0.00041 0.00167 -0.00063
Zn3 -0.00799 0.01019 0.01158
Zn4 0.00021 -0.00089 -0.00049
Zn5 -0.00061 0.00070 0.00001
Zn6 0.00108 0.00115 0.00185
Cu1 -0.01371 0.00291 -0.01349
Cu2 0.00137 -0.00055 -0.00009
Cu3 0.00013 0.00051 0.00077
Cu4 0.00059 -0.00008 0.00039
Cu5 -0.02261 -0.00726 0.00712
Cu6 -0.00037 -0.00038 -0.00025
Ag1 0.00001 -0.00027 0.00049
Ag2 -0.00001 -0.00003 -0.00074
Ag3 -0.00040 0.00019 0.00011
Ag4 0.00049 0.00185 -0.00090
Ag5 0.00087 0.00079 -0.00061
Na1 -0.00010 -0.00026 -0.00094
I1 -0.00096 0.00348 -0.00305
I2 0.00001 0.00168 0.00046
I3 -0.00066 -0.00079 -0.00113
I4 -0.00079 -0.00002 -0.00076
I5 -0.00589 -0.00034 0.00409
I6 -0.00017 0.00041 0.00001
I7 -0.00062 -0.00082 0.00082
I8 -0.00470 -0.00580 0.00170
I9 0.00001 -0.00072 0.00042
I10 0.00075 0.00050 0.00065
I11 -0.00098 -0.00118 0.00056
I12 -0.00641 -0.00012 -0.00416
I13 -0.00600 0.00058 0.00658
I14 0.07998 -0.00469 -0.00520
I15 -0.00203 -0.00248 0.00037
I16 0.00054 -0.00026 -0.00035
I17 0.00038 0.00143 -0.00055
I18 0.00002 0.00110 -0.00023
I19 -0.00116 0.00094 0.00098
I20 -0.00029 -0.00043 -0.00247
I21 0.00101 -0.00176 0.00120
I22 -0.00041 0.00009 0.00002
I23 -0.00928 -0.00099 -0.00345
I24 -0.00101 -0.00013 0.00005

I14 moved by -0.00427 0.01438 -0.00001
Zn1 0.00059 0.00011 -0.00011
Zn2 -0.00008 0.00101 -0.00059
Zn3 -0.01215 0.02348 0.02580
Zn4 -0.00022 -0.00084 -0.00068
Zn5 -0.00086 -0.00001 0.00049
Zn6 0.00073 0.00166 0.00004
Cu1 -0.00860 0.00198 -0.00923
Cu2 0.00026 -0.00048 0.00020
Cu3 -0.00011 -0.00012 0.00070
Cu4 0.00092 -0.00025 0.00071
Cu5 0.00453 0.00187 -0.00061
Cu6 -0.00012 -0.00067 -0.00101
Ag1 -0.00001 -0.00068 0.00059
Ag2 -0.00038 0.00006 -0.00106
Ag3 -0.00032 0.00034 -0.00007
Ag4 0.00037 0.00145 -0.00057
Ag5 0.00049 0.00056 -0.00074
Na1 -0.00003 -0.00007 -0.00062
I1 -0.00200 0.00555 -0.00429
I2 -0.00007 0.00168 0.00037
I3 0.00003 0.00049 0.00354
I4 -0.00103 0.00160 -0.00067
I5 -0.00325 -0.00001 0.00339
I6 -0.00015 0.00050 0.00018
I7 -0.00071 -0.00070 0.00074
I8 0.00211 0.00354 -0.00229
I9 0.00060 -0.00001 0.00022
I10 0.00082 0.00052 0.00046
I11 -0.00093 -0.00144 0.00080
I12 -0.00083 0.00003 -0.00121
I13 -0.00123 -0.00059 0.00325
I14 0.02732 -0.04921 -0.01981
I15 -0.00032 0.00109 -0.00079
I16 0.00041 -0.00031 -0.00029
I17 0.00001 0.00269 -0.00099
I18 0.00014 0.00117 -0.00029
I19 -0.00294 0.00624 0.00328
I20 -0.00005 -0.00010 0.00070
I21 0.00112 -0.00139 0.00132
I22 -0.00044 0.00031 0.00002
I23 -0.00268 -0.00103 -0.00095
I24 -0.00097 -0.00001 0.00007

I14 moved by 0.00427 -0.01438 0.00001
Zn1 0.00147 0.00009 -0.00034
Zn2 -0.00066 0.00145 -0.00054
Zn3 0.01099 -0.02247 -0.02418
Zn4 0.00029 0.00068 -0.00125
Zn5 -0.00078 0.00203 -0.00027
Zn6 -0.00152 0.00058 0.00067
Cu1 0.00845 -0.00122 0.00851
Cu2 0.00086 -0.00046 -0.00009
Cu3 -0.00002 0.00036 0.00060
Cu4 -0.00014 0.00091 -0.00009
Cu5 -0.00335 -0.00089 0.00064
Cu6 -0.00063 0.00069 0.00081
Ag1 -0.00016 0.00040 0.00042
Ag2 0.00026 -0.00032 -0.00023
Ag3 -0.00033 0.00030 0.00007
Ag4 0.00032 0.00090 -0.00050
Ag5 0.00093 0.00033 -0.00129
Na1 -0.00022 0.00039 -0.00001
I1 0.00223 -0.00679 0.00523
I2 -0.00010 0.00166 0.00028
I3 -0.00061 -0.00237 -0.00276
I4 -0.00024 -0.00287 -0.00092
I5 0.00364 -0.00068 -0.00200
I6 0.00082 -0.00008 -0.00059
I7 -0.00078 -0.00084 0.00066
I8 -0.00293 -0.00443 0.00075
I9 0.00022 -0.00059 0.00042
I10 0.00110 0.00001 0.00050
I11 -0.00094 -0.00099 0.00054
I12 0.00104 0.00044 -0.00042
I13 0.00501 -0.00100 -0.00249
I14 -0.02655 0.04876 0.01832
I15 -0.00190 -0.00173 0.00023
I16 0.00056 -0.00045 -0.00045
I17 0.00154 -0.00299 0.00173
I18 -0.00006 0.00089 -0.00017
I19 0.00077 -0.00679 -0.00294
I20 0.00009 -0.00058 -0.00164
I21 0.00123 -0.00170 0.00101
I22 -0.00028 0.00009 0.00006
I23 0.00117 -0.00071 0.00170
I24 -0.00078 -0.00003 0.00003

I14 moved by -0.00399 -0.00541 0.01341
Zn1 0.00151 0.00049 -0.00109
Zn2 -0.00044 0.00160 -0.00054
Zn3 -0.00878 0.01544 0.01933
Zn4 0.00000 0.00030 -0.00093
Zn5 -0.00083 0.00037 -0.00003
Zn6 0.00083 0.00158 0.00046
Cu1 0.01027 -0.00147 0.01206
Cu2 0.00136 -0.00050 -0.00017
Cu3 0.00000 0.00028 0.00072
Cu4 0.00029 0.00031 0.00084
Cu5 -0.01491 -0.00443 0.00602
Cu6 -0.00033 0.00013 -0.00021
Ag1 0.00013 -0.00035 0.00053
Ag2 -0.00041 0.00015 -0.00103
Ag3 -0.00040 0.00103 -0.00051
Ag4 0.00051 0.00194 -0.00093
Ag5 0.00005 0.00011 -0.00113
Na1 -0.00002 -0.00024 -0.00105
I1 0.00280 -0.00725 0.00510
I2 -0.00019 0.00166 0.00065
I3 0.00104 0.00179 0.00745
I4 -0.00071 -0.00008 -0.00078
I5 -0.00532 0.00043 0.00427
I6 -0.00008 0.00026 0.00037
I7 -0.00076 -0.00084 0.00090
I8 -0.00485 -0.00636 0.00126
I9 0.00009 -0.00055 0.00055
I10 0.00101 0.00043 0.00097
I11 -0.00103 -0.00133 0.00071
I12 -0.00062 -0.00018 -0.00044
I13 -0.00469 0.00089 0.00512
I14 0.02536 0.00018 -0.06823
I15 -0.00221 -0.00255 0.00040
I16 0.00049 -0.00027 -0.00036
I17 0.00169 -0.00206 0.00180
I18 0.00002 0.00097 -0.00032
I19 -0.00122 -0.00040 0.00038
I20 0.00146 0.00148 0.00555
I21 0.00109 -0.00150 0.00158
I22 -0.00037 0.00007 -0.00005
I23 -0.00096 -0.00128 0.00061
I24 -0.00086 -0.00023 0.00018

I14 moved by 0.00399 0.00541 -0.01341
Zn1 0.00055 -0.00029 0.00064
Zn2 -0.00030 0.00086 -0.00060
Zn3 0.00789 -0.01432 -0.01866
Zn4 0.00007 -0.00048 -0.00099
Zn5 -0.00081 0.00165 0.00025
Zn6 -0.00161 0.00066 0.00023
Cu1 -0.01099 0.00241 -0.01322
Cu2 -0.00024 -0.00043 0.00029
Cu3 -0.00011 -0.00005 0.00059
Cu4 0.00049 0.00034 -0.00021
Cu5 0.01725 0.00573 -0.00618
Cu6 -0.00044 -0.00011 0.00003
Ag1 -0.00030 0.00007 0.00047
Ag2 0.00029 -0.00042 -0.00025
Ag3 -0.00025 -0.00037 0.00051
Ag4 0.00018 0.00042 -0.00014
Ag5 0.00135 0.00078 -0.00089
Na1 -0.00023 0.00055 0.00040
I1 -0.00259 0.00606 -0.00413
I2 0.00001 0.00168 0.00001
I3 -0.00164 -0.00377 -0.00683
I4 -0.00057 -0.00107 -0.00078
I5 0.00582 -0.00116 -0.00295
I6 0.00076 0.00017 -0.00079
I7 -0.00073 -0.00070 0.00049
I8 0.00407 0.00557 -0.00279
I9 0.00073 -0.00004 0.00009
I10 0.00091 0.00010 -0.00002
I11 -0.00084 -0.00110 0.00063
I12 0.00087 0.00066 -0.00117
I13 0.00834 -0.00245 -0.00431
I14 -0.02548 -0.00122 0.06839
I15 -0.00002 0.00186 -0.00096
I16 0.00048 -0.00049 -0.00037
I17 -0.00013 0.00175 -0.00108
I18 0.00006 0.00110 -0.00014
I19 -0.00090 -0.00034 -0.00011
I20 -0.00136 -0.00212 -0.00632
I21 0.00126 -0.00158 0.00075
I22 -0.00035 0.00033 0.00013
I23 -0.00059 -0.00046 0.00010
I24 -0.00089 0.00020 -0.00008

I15 moved by 0.01500 0.00000 0.00000
Zn1 0.00113 -0.00014 -0.00055
Zn2 0.00113 0.00572 -0.00147
Zn3 -0.00065 0.00018 0.00014
Zn4 -0.00082 0.00014 -0.00038
Zn5 -0.00096 0.00103 0.00001
Zn6 -0.00058 0.00095 0.00026
Cu1 -0.00016 0.00045 -0.00032
Cu2 0.00070 -0.00043 0.00016
Cu3 0.01517 -0.00301 0.01761
Cu4 0.00003 0.00033 0.00036
Cu5 0.00066 0.00053 -0.00011
Cu6 -0.00099 0.00003 -0.00005
Ag1 -0.00061 -0.00004 -0.00033
Ag2 -0.00022 -0.00022 -0.00026
Ag3 -0.00058 0.00013 0.00003
Ag4 0.00323 -0.00422 -0.01084
Ag5 0.00077 -0.00012 -0.00085
Na1 -0.00002 0.00060 -0.00034
I1 0.00013 -0.00060 0.00060
I2 0.00039 0.00156 0.00132
I3 -0.00023 -0.00095 0.00039
I4 0.00445 -0.00164 -0.00444
I5 0.00021 -0.00033 0.00079
I6 0.00045 0.00027 -0.00030
I7 -0.00061 -0.00085 0.00073
I8 -0.00034 -0.00045 -0.00070
I9 0.00091 0.00034 0.00312
I10 0.00092 0.00024 0.00036
I11 -0.00079 -0.00147 0.00063
I12 0.00152 -0.00128 0.00155
I13 0.00188 -0.00234 0.00007
I14 0.00091 0.00114 -0.00058
I15 -0.04827 0.00670 -0.00963
I16 0.00216 -0.00403 0.00373
I17 0.00372 0.00025 0.00056
I18 0.01099 0.00239 0.00192
I19 -0.00099 -0.00037 0.00012
I20 0.00029 -0.00015 -0.00050
I21 0.00378 0.00222 -0.00070
I22 -0.00045 -0.00154 -0.00078
I23 -0.00069 -0.00083 0.00038
I24 0.00240 -0.00023 -0.00169

I15 moved by -0.01500 0.00000 0.00000
Zn1 0.00092 0.00033 0.00010
Zn2 -0.00178 -0.00293 0.00022
Zn3 0.00001 0.00019 0.00004
Zn4 0.00088 -0.00032 -0.00152
Zn5 -0.00067 0.00100 0.00021
Zn6 -0.00020 0.00130 0.00045
Cu1 0.00016 0.00044 -0.00023
Cu2 0.00042 -0.00051 -0.00004
Cu3 -0.01603 0.00346 -0.01756
Cu4 0.00074 0.00031 0.00026
Cu5 0.00063 0.00053 0.00007
Cu6 0.00022 -0.00002 -0.00014
Ag1 0.00044 -0.00024 0.00135
Ag2 0.00010 -0.00003 -0.00103
Ag3 -0.00007 0.00051 -0.00003
Ag4 -0.00243 0.00668 0.00989
Ag5 0.00064 0.00101 -0.00118
Na1 -0.00023 -0.00029 -0.00030
I1 0.00014 -0.00071 0.00042
I2 -0.00056 0.00177 -0.00069
I3 -0.00035 -0.00096 0.00036
I4 -0.00561 0.00044 0.00274
I5 0.00018 -0.00035 0.00061
I6 0.00021 0.00016 -0.00011
I7 -0.00088 -0.00069 0.00066
I8 -0.00050 -0.00045 -0.00082
I9 -0.00009 -0.00093 -0.00247
I10 0.00099 0.00029 0.00060
I11 -0.00108 -0.00096 0.00071
I12 -0.00131 0.00179 -0.00321
I13 0.00191 0.00075 0.00068
I14 -0.00096 -0.00107 0.00042
I15 0.04672 -0.00790 0.01042
I16 -0.00120 0.00326 -0.00444
I17 -0.00207 -0.00048 0.00014
I18 -0.01119 -0.00037 -0.00245
I19 -0.00113 -0.00034 0.00016
I20 -0.00023 -0.00053 -0.00040
I21 -0.00145 -0.00535 0.00305
I22 -0.00028 0.00195 0.00085
I23 -0.00082 -0.00092 0.00036
I24 -0.00419 0.00019 0.00182

I15 moved by -0.00427 0.01438 -0.00001
Zn1 0.00122 -0.00031 -0.00054
Zn2 0.00221 0.04797 -0.01294
Zn3 -0.00155 -0.00046 0.00001
Zn4 0.00081 -0.00049 -0.00086
Zn5 -0.00082 0.00113 0.00035
Zn6 0.00078 0.00152 0.00175
Cu1 -0.00030 0.00032 0.00011
Cu2 0.00017 -0.00070 -0.00056
Cu3 -0.00531 0.00185 -0.00481
Cu4 0.00112 0.00030 -0.00001
Cu5 0.00022 0.00052 0.00009
Cu6 0.00028 0.00012 -0.00009
Ag1 0.00028 -0.00015 0.00084
Ag2 -0.00024 0.00052 -0.00027
Ag3 -0.00035 0.00025 0.00007
Ag4 -0.00543 0.00710 0.01478
Ag5 0.00066 -0.00048 -0.00084
Na1 0.00004 -0.00080 -0.00076
I1 0.00004 -0.00063 0.00052
I2 -0.00067 0.00262 0.00153
I3 -0.00031 -0.00107 0.00023
I4 -0.00378 -0.00040 0.00148
I5 0.00009 -0.00046 0.00057
I6 0.00015 -0.00004 -0.00057
I7 -0.00084 -0.00057 0.00065
I8 -0.00018 -0.00027 -0.00054
I9 0.00023 0.00031 0.00214
I10 0.00101 0.00037 0.00035
I11 -0.00126 -0.00056 0.00041
I12 -0.00326 0.00516 -0.00646
I13 0.00122 0.00885 0.00144
I14 0.00178 0.00175 -0.00088
I15 0.01979 -0.08964 0.00706
I16 -0.00272 0.00564 -0.00655
I17 -0.00013 -0.00022 0.00028
I18 -0.00281 0.00027 -0.00113
I19 -0.00102 -0.00002 0.00011
I20 0.00057 0.00003 -0.00046
I21 0.00391 0.00300 -0.00111
I22 -0.00187 0.00816 0.00269
I23 -0.00076 -0.00064 0.00031
I24 -0.00298 0.00018 0.00163

I15 moved by 0.00427 -0.01438 0.00001
Zn1 0.00083 0.00051 0.00011
Zn2 -0.00323 -0.04890 0.01296
Zn3 0.00091 0.00083 0.00016
Zn4 -0.00074 0.00033 -0.00106
Zn5 -0.00081 0.00090 -0.00014
Zn6 -0.00154 0.00072 -0.00102
Cu1 0.00029 0.00058 -0.00065
Cu2 0.00096 -0.00024 0.00067
Cu3 0.00501 -0.00172 0.00593
Cu4 -0.00035 0.00034 0.00064
Cu5 0.00106 0.00055 -0.00013
Cu6 -0.00105 -0.00011 -0.00009
Ag1 -0.00046 -0.00013 0.00016
Ag2 0.00012 -0.00078 -0.00101
Ag3 -0.00029 0.00041 -0.00007
Ag4 0.00587 -0.00451 -0.01506
Ag5 0.00075 0.00137 -0.00119
Na1 -0.00029 0.00112 0.00012
I1 0.00023 -0.00068 0.00050
I2 0.00049 0.00071 -0.00091
I3 -0.00027 -0.00083 0.00052
I4 0.00254 -0.00074 -0.00308
I5 0.00030 -0.00023 0.00083
I6 0.00051 0.00046 0.00016
I7 -0.00065 -0.00097 0.00075
I8 -0.00066 -0.00063 -0.00099
I9 0.00059 -0.00088 -0.00146
I10 0.00091 0.00016 0.00061
I11 -0.00061 -0.00186 0.00092
I12 0.00342 -0.00459 0.00472
I13 0.00254 -0.01020 -0.00066
I14 -0.00180 -0.00167 0.00071
I15 -0.02134 0.09221 -0.00938
I16 0.00375 -0.00649 0.00595
I17 0.00164 -0.00002 0.00040
I18 0.00293 0.00178 0.00068
I19 -0.00111 -0.00069 0.00017
I20 -0.00051 -0.00070 -0.00044
I21 -0.00160 -0.00612 0.00347
I22 0.00118 -0.00797 -0.00270
I23 -0.00074 -0.00110 0.00043
I24 0.00122 -0.00023 -0.00151

I15 moved by -0.00399 -0.00541 0.01341
Zn1 0.00153 -0.00056 -0.00066
Zn2 -0.00224 -0.03294 0.01050
Zn3 0.00010 0.00055 0.00014
Zn4 -0.00010 0.00010 -0.00018
Zn5 0.00017 0.00143 -0.00058
Zn6 -0.00148 0.00063 -0.00105
Cu1 0.00037 0.00057 -0.00054
Cu2 0.00043 -0.00099 0.00011
Cu3 0.00931 -0.00205 0.01032
Cu4 0.00059 0.00010 0.00042
Cu5 0.00090 0.00052 -0.00006
Cu6 -0.00098 -0.00004 -0.00011
Ag1 0.00021 0.00013 0.00030
Ag2 0.00020 -0.00016 -0.00126
Ag3 -0.00057 0.00022 -0.00015
Ag4 -0.00693 0.01168 0.01687
Ag5 0.00070 0.00138 -0.00132
Na1 -0.00011 0.00091 -0.00033
I1 0.00003 -0.00061 0.00053
I2 0.00033 0.00287 0.00395
I3 -0.00031 -0.00105 0.00055
I4 -0.00513 0.00058 0.00243
I5 0.00025 -0.00027 0.00079
I6 0.00051 0.00047 0.00022
I7 -0.00094 -0.00068 0.00093
I8 -0.00038 -0.00040 -0.00038
I9 0.00139 0.00267 0.00753
I10 0.00079 0.00015 0.00078
I11 -0.00064 -0.00167 0.00118
I12 0.00357 -0.00365 0.00391
I13 0.00171 -0.00141 0.00038
I14 -0.00160 -0.00165 0.00066
I15 0.00030 0.03654 -0.06700
I16 0.00422 -0.00631 0.00525
I17 0.00130 -0.00002 0.00032
I18 0.00116 0.00092 0.00005
I19 -0.00107 -0.00049 0.00009
I20 -0.00031 -0.00070 -0.00029
I21 -0.00217 -0.00697 0.00329
I22 -0.00050 0.00051 0.00036
I23 -0.00077 -0.00100 0.00033
I24 -0.00381 0.00067 0.00171

I15 moved by 0.00399 0.00541 -0.01341
Zn1 0.00053 0.00075 0.00021
Zn2 0.00160 0.03399 -0.01156
Zn3 -0.00071 -0.00018 0.00003
Zn4 0.00017 -0.00025 -0.00174
Zn5 -0.00182 0.00058 0.00080
Zn6 0.00072 0.00162 0.00178
Cu1 -0.00038 0.00033 0.00000
Cu2 0.00069 0.00006 -0.00001
Cu3 -0.01013 0.00232 -0.00948
Cu4 0.00018 0.00055 0.00020
Cu5 0.00038 0.00054 0.00001
Cu6 0.00021 0.00006 -0.00008
Ag1 -0.00040 -0.00042 0.00070
Ag2 -0.00032 -0.00010 -0.00003
Ag3 -0.00007 0.00043 0.00015
Ag4 0.00735 -0.00867 -0.01733
Ag5 0.00071 -0.00049 -0.00071
Na1 -0.00014 -0.00059 -0.00030
I1 0.00024 -0.00070 0.00049
I2 -0.00047 0.00047 -0.00322
I3 -0.00027 -0.00085 0.00020
I4 0.00399 -0.00178 -0.00407
I5 0.00014 -0.00042 0.00061
I6 0.00016 -0.00004 -0.00064
I7 -0.00055 -0.00086 0.00046
I8 -0.00046 -0.00050 -0.00114
I9 -0.00059 -0.00333 -0.00701
I10 0.00114 0.00038 0.00018
I11 -0.00123 -0.00075 0.00015
I12 -0.00343 0.00423 -0.00563
I13 0.00207 -0.00024 0.00039
I14 0.00158 0.00175 -0.00081
I15 -0.00175 -0.03631 0.06619
I16 -0.00314 0.00543 -0.00586
I17 0.00021 -0.00022 0.00035
I18 -0.00102 0.00114 -0.00050
I19 -0.00106 -0.00023 0.00019
I20 0.00037 0.00002 -0.00061
I21 0.00445 0.00379 -0.00093
I22 -0.00023 -0.00007 -0.00025
I23 -0.00074 -0.00075 0.00041
I24 0.00201 -0.00071 -0.00158

I16 moved by 0.01500 0.00000 0.00000
Zn1 0.00093 0.00043 -0.00024
Zn2 0.01804 0.00120 0.02286
Zn3 -0.00042 0.00118 -0.00005
Zn4 -0.00189 0.00017 -0.00078
Zn5 -0.00080 0.00119 0.00035
Zn6 -0.00049 0.00051 -0.00050
Cu1 0.00000 0.00062 -0.00013
Cu2 0.00033 -0.00054 -0.00016
Cu3 -0.00053 0.00011 0.00035
Cu4 0.00078 0.00034 0.00061
Cu5 0.00078 0.00034 -0.00017
Cu6 0.02799 0.00418 -0.00888
Ag1 -0.00005 -0.00003 0.00030
Ag2 -0.00137 0.00003 0.00043
Ag3 -0.00027 0.00011 -0.00033
Ag4 0.00017 0.00159 -0.00018
Ag5 0.00039 -0.00055 -0.00099
Na1 -0.00063 0.00050 -0.00005
I1 0.00001 -0.00068 0.00055
I2 0.00010 0.00017 -0.00056
I3 0.00116 -0.00141 -0.00061
I4 -0.00078 -0.00063 -0.00081
I5 0.00029 -0.00005 0.00153
I6 0.00994 0.00072 0.00396
I7 -0.00073 -0.00116 0.00087
I8 -0.00024 -0.00053 -0.00081
I9 0.00046 -0.00030 0.00033
I10 0.00118 0.00055 0.00017
I11 -0.00083 -0.00097 0.00105
I12 0.00047 0.00004 -0.00039
I13 0.00180 -0.00126 0.00027
I14 -0.00010 -0.00008 -0.00012
I15 0.00059 -0.00316 0.00316
I16 -0.07825 -0.00619 -0.01851
I17 0.00712 0.00554 -0.00234
I18 0.00018 0.00091 -0.00026
I19 0.00490 -0.00289 -0.00517
I20 0.00018 -0.00024 -0.00037
I21 0.01034 0.00016 0.00353
I22 0.00026 0.00026 0.00178
I23 -0.00036 0.00002 0.00024
I24 -0.00066 -0.00018 0.00005

I16 moved by -0.01500 0.00000 0.00000
Zn1 0.00113 -0.00024 -0.00021
Zn2 -0.01927 0.00132 -0.02521
Zn3 -0.00021 -0.00082 0.00024
Zn4 0.00197 -0.00032 -0.00116
Zn5 -0.00085 0.00084 -0.00014
Zn6 -0.00029 0.00173 0.00121
Cu1 -0.00001 0.00027 -0.00042
Cu2 0.00079 -0.00040 0.00027
Cu3 0.00041 0.00014 0.00095
Cu4 0.00000 0.00031 0.00001
Cu5 0.00051 0.00073 0.00012
Cu6 -0.02592 -0.00361 0.00783
Ag1 -0.00011 -0.00025 0.00070
Ag2 0.00125 -0.00030 -0.00172
Ag3 -0.00038 0.00055 0.00033
Ag4 0.00052 0.00076 -0.00088
Ag5 0.00103 0.00145 -0.00104
Na1 0.00038 -0.00004 -0.00062
I1 0.00026 -0.00063 0.00047
I2 -0.00026 0.00316 0.00121
I3 -0.00177 -0.00048 0.00140
I4 -0.00050 -0.00052 -0.00076
I5 0.00010 -0.00064 -0.00012
I6 -0.00903 -0.00031 -0.00425
I7 -0.00076 -0.00038 0.00053
I8 -0.00060 -0.00037 -0.00071
I9 0.00036 -0.00029 0.00031
I10 0.00074 -0.00003 0.00079
I11 -0.00103 -0.00146 0.00029
I12 -0.00027 0.00044 -0.00126
I13 0.00198 -0.00033 0.00048
I14 0.00003 0.00012 -0.00002
I15 -0.00278 0.00257 -0.00375
I16 0.07672 0.00463 0.02000
I17 -0.00554 -0.00567 0.00296
I18 -0.00010 0.00115 -0.00020
I19 -0.00692 0.00213 0.00531
I20 -0.00013 -0.00044 -0.00053
I21 -0.00825 -0.00329 -0.00126
I22 -0.00097 0.00014 -0.00170
I23 -0.00114 -0.00176 0.00050
I24 -0.00109 0.00014 0.00005

I16 moved by -0.00427 0.01438 -0.00001
Zn1 0.00130 -0.00054 -0.00113
Zn2 -0.00542 0.00245 -0.00842
Zn3 0.00042 -0.00027 -0.00006
Zn4 -0.00104 -0.00019 -0.00100
Zn5 -0.00106 0.00108 0.00053
Zn6 -0.00010 0.00131 0.00084
Cu1 -0.00008 0.00042 -0.00020
Cu2 0.00036 -0.00036 -0.00012
Cu3 0.00080 0.00022 0.00152
Cu4 0.00033 0.00043 0.00005
Cu5 0.00059 0.00060 0.00011
Cu6 -0.00413 -0.00108 0.00070
Ag1 -0.00004 -0.00022 0.00075
Ag2 0.00031 -0.00007 -0.00096
Ag3 -0.00039 0.00010 -0.00031
Ag4 0.00069 0.00025 -0.00086
Ag5 0.00063 0.00056 -0.00128
Na1 0.00013 0.02248 -0.00608
I1 0.00000 -0.00058 0.00067
I2 -0.00184 0.00735 0.00438
I3 -0.00063 -0.00086 0.00059
I4 -0.00067 -0.00055 -0.00076
I5 0.00014 -0.00033 0.00055
I6 -0.00220 -0.00040 -0.00168
I7 -0.00094 0.00010 0.00041
I8 -0.00044 -0.00034 -0.00058
I9 0.00050 -0.00038 0.00015
I10 0.00150 0.00041 0.00015
I11 -0.00099 -0.00110 0.00071
I12 -0.00028 0.00056 -0.00149
I13 0.00124 0.00093 0.00106
I14 -0.00013 0.00008 0.00004
I15 -0.00511 0.00557 -0.00664
I16 0.01749 -0.04037 0.01449
I17 0.00444 0.00376 -0.00131
I18 0.00007 0.00106 -0.00040
I19 -0.00367 0.00071 0.00302
I20 -0.00012 -0.00033 -0.00048
I21 -0.00018 -0.00249 0.00075
I22 -0.00016 0.00048 0.00189
I23 -0.00056 -0.00048 0.00020
I24 -0.00076 0.00001 0.00019

I16 moved by 0.00427 -0.01438 0.00001
Zn1 0.00076 0.00073 0.00066
Zn2 0.00474 -0.00014 0.00735
Zn3 -0.00105 0.00064 0.00023
Zn4 0.00112 0.00002 -0.00093
Zn5 -0.00058 0.00095 -0.00032
Zn6 -0.00067 0.00092 -0.00013
Cu1 0.00007 0.00047 -0.00035
Cu2 0.00076 -0.00057 0.00023
Cu3 -0.00092 0.00002 -0.00021
Cu4 0.00045 0.00022 0.00057
Cu5 0.00071 0.00047 -0.00016
Cu6 0.00325 0.00113 -0.00084
Ag1 -0.00013 -0.00006 0.00025
Ag2 -0.00043 -0.00019 -0.00032
Ag3 -0.00026 0.00056 0.00031
Ag4 0.00000 0.00211 -0.00021
Ag5 0.00078 0.00033 -0.00075
Na1 -0.00044 -0.02332 0.00584
I1 0.00026 -0.00073 0.00036
I2 0.00161 -0.00382 -0.00359
I3 0.00004 -0.00104 0.00016
I4 -0.00061 -0.00061 -0.00080
I5 0.00026 -0.00035 0.00086
I6 0.00287 0.00083 0.00128
I7 -0.00055 -0.00164 0.00098
I8 -0.00040 -0.00056 -0.00094
I9 0.00031 -0.00022 0.00048
I10 0.00042 0.00011 0.00081
I11 -0.00088 -0.00132 0.00063
I12 0.00048 -0.00008 -0.00016
I13 0.00255 -0.00257 -0.00032
I14 0.00006 -0.00004 -0.00019
I15 0.00286 -0.00612 0.00596
I16 -0.01634 0.04061 -0.01579
I17 -0.00290 -0.00401 0.00199
I18 0.00001 0.00100 -0.00006
I19 0.00154 -0.00141 -0.00275
I20 0.00018 -0.00034 -0.00042
I21 0.00256 -0.00060 0.00159
I22 -0.00056 -0.00006 -0.00177
I23 -0.00094 -0.00127 0.00055
I24 -0.00099 -0.00005 -0.00009

I16 moved by -0.00399 -0.00541 0.01341
Zn1 0.00116 0.00080 -0.00079
Zn2 0.01629 -0.00042 0.02746
Zn3 -0.00059 -0.00033 0.00039
Zn4 0.00132 -0.00025 -0.00088
Zn5 -0.00037 0.00116 -0.00077
Zn6 -0.00061 0.00028 -0.00053
Cu1 0.00015 0.00022 -0.00062
Cu2 0.00019 -0.00026 -0.00047
Cu3 -0.00078 0.00000 -0.00016
Cu4 0.00077 0.00041 -0.00014
Cu5 0.00079 0.00034 -0.00030
Cu6 -0.01845 -0.00272 0.00606
Ag1 -0.00002 -0.00009 -0.00002
Ag2 -0.00030 -0.00047 -0.00041
Ag3 -0.00053 0.00044 0.00013
Ag4 0.00016 0.00166 0.00001
Ag5 0.00087 0.00062 -0.00067
Na1 0.00030 -0.01324 0.00231
I1 0.00002 -0.00076 0.00058
I2 -0.00027 0.00245 0.00062
I3 -0.00127 -0.00061 0.00173
I4 -0.00062 -0.00067 -0.00068
I5 0.00027 0.00018 0.00226
I6 0.00197 0.00062 0.00118
I7 -0.00068 -0.00136 0.00131
I8 -0.00042 -0.00060 -0.00042
I9 0.00025 -0.00031 0.00052
I10 0.00014 -0.00012 0.00096
I11 -0.00077 -0.00094 0.00135
I12 0.00037 -0.00004 0.00003
I13 0.00222 -0.00131 -0.00005
I14 0.00000 0.00010 -0.00007
I15 0.00338 -0.00612 0.00548
I16 0.00581 0.02595 -0.05753
I17 -0.00505 -0.00614 0.00261
I18 0.00001 0.00105 -0.00010
I19 -0.00533 0.00194 0.00376
I20 0.00003 -0.00029 -0.00051
I21 0.00029 -0.00165 0.00083
I22 0.00131 0.00182 0.00505
I23 -0.00104 -0.00145 0.00065
I24 -0.00092 0.00008 -0.00014

I16 moved by 0.00399 0.00541 -0.01341
Zn1 0.00090 -0.00060 0.00034
Zn2 -0.01801 0.00277 -0.02943
Zn3 -0.00004 0.00069 -0.00022
Zn4 -0.00124 0.00010 -0.00105
Zn5 -0.00127 0.00086 0.00097
Zn6 -0.00017 0.00197 0.00126
Cu1 -0.00016 0.00067 0.00007
Cu2 0.00093 -0.00068 0.00058
Cu3 0.00066 0.00025 0.00147
Cu4 0.00001 0.00023 0.00076
Cu5 0.00051 0.00073 0.00025
Cu6 0.01863 0.00280 -0.00630
Ag1 -0.00015 -0.00018 0.00102
Ag2 0.00018 0.00021 -0.00087
Ag3 -0.00012 0.00021 -0.00012
Ag4 0.00052 0.00070 -0.00107
Ag5 0.00055 0.00026 -0.00135
Na1 -0.00051 0.01316 -0.00295
I1 0.00025 -0.00055 0.00045
I2 0.00010 0.00086 0.00002
I3 0.00065 -0.00128 -0.00094
I4 -0.00066 -0.00049 -0.00088
I5 0.00014 -0.00085 -0.00080
I6 -0.00135 -0.00020 -0.00164
I7 -0.00081 -0.00020 0.00009
I8 -0.00042 -0.00030 -0.00111
I9 0.00057 -0.00029 0.00012
I10 0.00177 0.00064 0.00000
I11 -0.00109 -0.00149 -0.00002
I12 -0.00017 0.00052 -0.00168
I13 0.00157 -0.00027 0.00080
I14 -0.00008 -0.00006 -0.00007
I15 -0.00567 0.00561 -0.00614
I16 -0.00487 -0.02645 0.05786
I17 0.00666 0.00602 -0.00195
I18 0.00007 0.00101 -0.00036
I19 0.00327 -0.00269 -0.00354
I20 0.00003 -0.00039 -0.00038
I21 0.00214 -0.00141 0.00150
I22 -0.00205 -0.00147 -0.00504
I23 -0.00046 -0.00029 0.00009
I24 -0.00083 -0.00012 0.00025

I17 moved by 0.01500 0.00000 0.00000
Zn1 0.00107 0.00089 0.00061
Zn2 -0.00142 0.00156 -0.00188
Zn3 -0.00091 0.00011 -0.00045
Zn4 0.05029 0.01408 -0.01023
Zn5 -0.00120 0.00084 0.00011
Zn6 -0.00030 0.00079 0.00085
Cu1 -0.00022 0.00042 -0.00027
Cu2 0.00042 -0.00029 0.00013
Cu3 -0.00111 -0.00026 0.00063
Cu4 0.00029 0.00035 0.00022
Cu5 0.00087 0.00044 0.00020
Cu6 0.00033 -0.00304 0.00083
Ag1 0.00028 -0.00018 0.00106
Ag2 -0.00017 0.00078 -0.00092
Ag3 0.00076 -0.00179 -0.00498
Ag4 -0.00115 0.00112 -0.00044
Ag5 0.00114 0.00023 -0.00140
Na1 -0.00003 -0.00057 -0.00018
I1 0.00053 -0.00074 0.00032
I2 0.00353 0.00097 -0.00208
I3 -0.00024 -0.00100 0.00037
I4 -0.00038 -0.00038 0.00006
I5 0.00027 -0.00032 0.00057
I6 0.00080 -0.00099 0.00162
I7 -0.00080 -0.00090 0.00047
I8 -0.00056 -0.00049 -0.00091
I9 0.00105 -0.00035 -0.00004
I10 0.00112 0.00037 0.00047
I11 -0.00055 -0.00158 0.00060
I12 0.00017 0.00023 -0.00094
I13 0.00216 -0.00061 0.00035
I14 0.00035 -0.00065 0.00078
I15 0.00173 -0.00038 0.00113
I16 0.00679 0.00529 -0.00271
I17 -0.08239 -0.01261 0.01831
I18 0.00655 0.00056 -0.00498
I19 -0.00096 -0.00174 -0.00067
I20 0.00013 -0.00245 -0.00073
I21 0.00152 -0.00157 0.00123
I22 -0.00019 0.00021 0.00007
I23 0.00169 0.00236 -0.00079
I24 0.00877 0.00127 0.00361

I17 moved by -0.01500 0.00000 0.00000
Zn1 0.00099 -0.00071 -0.00107
Zn2 0.00069 0.00090 0.00075
Zn3 0.00027 0.00026 0.00063
Zn4 -0.04685 -0.01300 0.00744
Zn5 -0.00044 0.00119 0.00010
Zn6 -0.00047 0.00145 -0.00013
Cu1 0.00022 0.00048 -0.00027
Cu2 0.00070 -0.00064 -0.00001
Cu3 0.00099 0.00048 0.00068
Cu4 0.00048 0.00029 0.00040
Cu5 0.00042 0.00062 -0.00024
Cu6 -0.00109 0.00312 -0.00105
Ag1 -0.00045 -0.00010 -0.00006
Ag2 0.00005 -0.00103 -0.00036
Ag3 -0.00134 0.00252 0.00510
Ag4 0.00183 0.00123 -0.00061
Ag5 0.00027 0.00067 -0.00063
Na1 -0.00022 0.00089 -0.00046
I1 -0.00026 -0.00057 0.00070
I2 -0.00375 0.00237 0.00278
I3 -0.00034 -0.00090 0.00038
I4 -0.00090 -0.00077 -0.00162
I5 0.00013 -0.00037 0.00084
I6 -0.00015 0.00143 -0.00206
I7 -0.00069 -0.00063 0.00092
I8 -0.00028 -0.00041 -0.00061
I9 -0.00023 -0.00024 0.00067
I10 0.00080 0.00016 0.00048
I11 -0.00132 -0.00085 0.00070
I12 0.00003 0.00025 -0.00070
I13 0.00162 -0.00098 0.00040
I14 -0.00042 0.00070 -0.00093
I15 -0.00406 -0.00025 -0.00176
I16 -0.00587 -0.00613 0.00201
I17 0.08038 0.01097 -0.01684
I18 -0.00634 0.00148 0.00441
I19 -0.00117 0.00107 0.00095
I20 -0.00005 0.00176 -0.00018
I21 0.00083 -0.00151 0.00110
I22 -0.00053 0.00018 0.00001
I23 -0.00317 -0.00408 0.00152
I24 -0.01030 -0.00127 -0.00340

I17 moved by -0.00427 0.01438 -0.00001
Zn1 0.00105 -0.00031 -0.00040
Zn2 -0.00043 0.00103 -0.00069
Zn3 0.00001 -0.00161 0.00212
Zn4 -0.00124 0.00231 -0.00040
Zn5 -0.00085 0.00112 -0.00018
Zn6 -0.00053 0.00187 0.00076
Cu1 0.00017 0.00050 -0.00008
Cu2 0.00067 -0.00073 -0.00002
Cu3 0.00047 0.00043 0.00054
Cu4 0.00010 0.00014 0.00005
Cu5 0.00086 0.00031 0.00048
Cu6 -0.00227 0.02616 -0.00840
Ag1 -0.00019 -0.00002 0.00021
Ag2 0.00035 -0.00018 -0.00066
Ag3 -0.00500 0.00724 0.01474
Ag4 0.00053 0.00117 -0.00047
Ag5 0.00033 -0.00008 -0.00139
Na1 -0.00004 0.00000 -0.00033
I1 -0.00004 -0.00048 0.00054
I2 -0.00078 0.00232 0.00156
I3 -0.00026 -0.00103 0.00040
I4 -0.00007 -0.00048 0.00046
I5 0.00018 -0.00045 0.00064
I6 -0.00201 0.00463 -0.00566
I7 -0.00074 -0.00064 0.00073
I8 -0.00046 -0.00044 -0.00081
I9 0.00013 -0.00018 0.00047
I10 0.00099 0.00041 0.00076
I11 -0.00094 -0.00090 0.00242
I12 0.00009 0.00019 -0.00079
I13 0.00187 -0.00074 0.00020
I14 -0.00166 0.00263 -0.00188
I15 -0.00157 -0.00029 -0.00048
I16 0.00404 0.00346 -0.00239
I17 0.01294 -0.06609 -0.00580
I18 -0.00332 0.00123 0.00265
I19 -0.00233 0.00976 0.00200
I20 -0.00127 0.00603 -0.00020
I21 0.00121 -0.00147 0.00125
I22 -0.00022 0.00043 0.00025
I23 0.00221 0.00354 -0.00150
I24 -0.00197 -0.00081 -0.00066

I17 moved by 0.00427 -0.01438 0.00001
Zn1 0.00100 0.00049 -0.00004
Zn2 -0.00032 0.00143 -0.00047
Zn3 -0.00063 0.00198 -0.00196
Zn4 0.00104 -0.00259 -0.00144
Zn5 -0.00079 0.00090 0.00040
Zn6 -0.00025 0.00037 -0.00004
Cu1 -0.00018 0.00040 -0.00045
Cu2 0.00046 -0.00020 0.00014
Cu3 -0.00059 -0.00019 0.00077
Cu4 0.00067 0.00051 0.00057
Cu5 0.00043 0.00075 -0.00052
Cu6 0.00138 -0.02874 0.00917
Ag1 0.00002 -0.00026 0.00080
Ag2 -0.00047 -0.00007 -0.00062
Ag3 0.00416 -0.00642 -0.01404
Ag4 0.00016 0.00118 -0.00059
Ag5 0.00108 0.00096 -0.00064
Na1 -0.00021 0.00031 -0.00030
I1 0.00031 -0.00082 0.00048
I2 0.00061 0.00101 -0.00090
I3 -0.00032 -0.00087 0.00034
I4 -0.00121 -0.00067 -0.00202
I5 0.00022 -0.00023 0.00076
I6 0.00274 -0.00429 0.00537
I7 -0.00075 -0.00090 0.00066
I8 -0.00039 -0.00046 -0.00071
I9 0.00069 -0.00041 0.00016
I10 0.00093 0.00012 0.00019
I11 -0.00093 -0.00154 -0.00108
I12 0.00011 0.00029 -0.00086
I13 0.00191 -0.00085 0.00056
I14 0.00154 -0.00254 0.00165
I15 -0.00062 -0.00034 -0.00009
I16 -0.00310 -0.00425 0.00169
I17 -0.01087 0.06849 0.00479
I18 0.00343 0.00083 -0.00314
I19 0.00026 -0.01073 -0.00182
I20 0.00130 -0.00655 -0.00068
I21 0.00115 -0.00160 0.00109
I22 -0.00050 -0.00003 -0.00016
I23 -0.00368 -0.00525 0.00222
I24 0.00021 0.00077 0.00077

I17 moved by -0.00399 -0.00541 0.01341
Zn1 0.00091 -0.00055 -0.00099
Zn2 0.00034 0.00110 0.00000
Zn3 -0.00021 0.00025 0.00014
Zn4 -0.02284 -0.00725 0.00423
Zn5 -0.00101 0.00147 -0.00014
Zn6 -0.00025 0.00142 -0.00084
Cu1 -0.00003 0.00045 -0.00051
Cu2 0.00089 -0.00077 -0.00029
Cu3 0.00098 0.00057 0.00051
Cu4 0.00032 0.00016 0.00022
Cu5 0.00038 0.00079 -0.00064
Cu6 0.00037 -0.01884 0.00538
Ag1 -0.00037 -0.00004 -0.00020
Ag2 -0.00054 -0.00037 -0.00045
Ag3 -0.00615 0.00961 0.01416
Ag4 0.00067 0.00106 -0.00035
Ag5 0.00044 0.00089 -0.00049
Na1 -0.00018 0.00061 -0.00039
I1 -0.00015 -0.00073 0.00085
I2 -0.00261 0.00265 0.00271
I3 -0.00028 -0.00099 0.00044
I4 0.00062 0.00005 0.00244
I5 0.00005 -0.00040 0.00095
I6 0.00309 -0.00396 0.00506
I7 -0.00064 -0.00071 0.00085
I8 -0.00029 -0.00038 -0.00057
I9 -0.00004 -0.00034 0.00072
I10 0.00085 0.00018 0.00072
I11 0.00002 -0.00036 0.00485
I12 0.00009 0.00019 -0.00058
I13 0.00188 -0.00077 0.00041
I14 0.00121 -0.00170 0.00152
I15 -0.00181 -0.00030 -0.00070
I16 -0.00566 -0.00627 0.00197
I17 0.04204 0.02950 -0.04855
I18 -0.00592 0.00184 0.00371
I19 -0.00111 -0.00119 0.00052
I20 -0.00014 0.00050 0.00000
I21 0.00099 -0.00165 0.00111
I22 -0.00048 0.00024 0.00040
I23 -0.00423 -0.00603 0.00188
I24 -0.00119 0.00005 -0.00007

I17 moved by 0.00399 0.00541 -0.01341
Zn1 0.00114 0.00074 0.00054
Zn2 -0.00107 0.00135 -0.00114
Zn3 -0.00043 0.00009 0.00003
Zn4 0.02381 0.00729 -0.00605
Zn5 -0.00062 0.00054 0.00036
Zn6 -0.00052 0.00082 0.00155
Cu1 0.00002 0.00045 -0.00003
Cu2 0.00024 -0.00016 0.00040
Cu3 -0.00111 -0.00034 0.00079
Cu4 0.00045 0.00048 0.00040
Cu5 0.00091 0.00028 0.00060
Cu6 -0.00109 0.01767 -0.00543
Ag1 0.00020 -0.00025 0.00120
Ag2 0.00042 0.00011 -0.00083
Ag3 0.00523 -0.00835 -0.01357
Ag4 0.00002 0.00129 -0.00072
Ag5 0.00098 0.00000 -0.00154
Na1 -0.00007 -0.00029 -0.00025
I1 0.00042 -0.00058 0.00017
I2 0.00236 0.00069 -0.00201
I3 -0.00030 -0.00091 0.00031
I4 -0.00193 -0.00124 -0.00409
I5 0.00034 -0.00029 0.00045
I6 -0.00236 0.00431 -0.00539
I7 -0.00085 -0.00083 0.00055
I8 -0.00056 -0.00052 -0.00096
I9 0.00086 -0.00026 -0.00009
I10 0.00107 0.00034 0.00023
I11 -0.00185 -0.00205 -0.00344
I12 0.00011 0.00029 -0.00106
I13 0.00191 -0.00082 0.00034
I14 -0.00132 0.00180 -0.00170
I15 -0.00038 -0.00032 0.00014
I16 0.00649 0.00539 -0.00266
I17 -0.04115 -0.02929 0.04834
I18 0.00611 0.00019 -0.00423
I19 -0.00102 0.00055 -0.00022
I20 0.00021 -0.00122 -0.00089
I21 0.00136 -0.00143 0.00122
I22 -0.00024 0.00016 -0.00032
I23 0.00279 0.00440 -0.00117
I24 -0.00059 -0.00009 0.00015

I18 moved by 0.01500 0.00000 0.00000
Zn1 0.00085 0.00031 0.00006
Zn2 -0.00052 0.00232 -0.00095
Zn3 -0.00030 -0.00028 0.00006
Zn4 0.00889 -0.01112 -0.01430
Zn5 -0.00205 0.00083 -0.00116
Zn6 0.00040 0.00102 0.00082
Cu1 -0.00069 0.00048 -0.00025
Cu2 0.00042 -0.00026 0.00011
Cu3 0.02431 0.01067 -0.01028
Cu4 0.00025 -0.00003 0.00021
Cu5 0.00046 0.00094 -0.00007
Cu6 -0.00058 -0.00046 0.00024
Ag1 0.01351 -0.00452 0.01682
Ag2 0.00006 -0.00002 -0.00076
Ag3 -0.00045 0.00091 0.00084
Ag4 0.00020 0.00076 -0.00102
Ag5 0.00077 0.00097 -0.00082
Na1 -0.00023 0.00011 -0.00031
I1 0.00054 -0.00028 0.00039
I2 0.00027 0.00148 0.00004
I3 -0.00026 -0.00098 0.00045
I4 0.00415 -0.00009 0.00136
I5 0.00083 -0.00243 0.00266
I6 0.00024 0.00022 -0.00034
I7 -0.00045 -0.00058 0.00215
I8 -0.00031 -0.00111 -0.00085
I9 0.00620 -0.00056 -0.00354
I10 0.00148 0.00001 0.00020
I11 -0.00099 -0.00117 0.00053
I12 0.00355 0.00447 -0.00318
I13 0.00207 -0.00058 0.00032
I14 -0.00002 0.00012 -0.00005
I15 0.01014 0.00001 0.00444
I16 0.00063 -0.00030 -0.00034
I17 0.00713 -0.00172 -0.00506
I18 -0.08082 0.00701 0.00809
I19 -0.00006 0.00170 -0.00050
I20 -0.00001 -0.00049 -0.00047
I21 0.00198 -0.00449 0.00326
I22 -0.00029 0.00010 -0.00002
I23 -0.00075 -0.00296 -0.00070
I24 -0.00057 0.00002 0.00189

I18 moved by -0.01500 0.00000 0.00000
Zn1 0.00121 -0.00014 -0.00050
Zn2 -0.00021 0.00013 -0.00018
Zn3 -0.00033 0.00067 0.00012
Zn4 -0.00871 0.01119 0.01261
Zn5 0.00041 0.00118 0.00138
Zn6 -0.00118 0.00123 -0.00012
Cu1 0.00068 0.00042 -0.00030
Cu2 0.00070 -0.00067 0.00000
Cu3 -0.02220 -0.00946 0.01050
Cu4 0.00053 0.00068 0.00042
Cu5 0.00083 0.00013 0.00002
Cu6 -0.00019 0.00048 -0.00044
Ag1 -0.01413 0.00444 -0.01672
Ag2 -0.00018 -0.00025 -0.00053
Ag3 -0.00019 -0.00027 -0.00085
Ag4 0.00049 0.00159 -0.00004
Ag5 0.00064 -0.00007 -0.00121
Na1 -0.00003 0.00021 -0.00034
I1 -0.00027 -0.00103 0.00063
I2 -0.00045 0.00187 0.00061
I3 -0.00032 -0.00092 0.00030
I4 -0.00557 -0.00109 -0.00297
I5 -0.00043 0.00176 -0.00128
I6 0.00043 0.00020 -0.00008
I7 -0.00104 -0.00094 -0.00074
I8 -0.00054 0.00021 -0.00068
I9 -0.00531 -0.00006 0.00407
I10 0.00044 0.00051 0.00076
I11 -0.00088 -0.00126 0.00081
I12 -0.00331 -0.00391 0.00150
I13 0.00171 -0.00101 0.00043
I14 -0.00005 -0.00009 -0.00010
I15 -0.01204 -0.00061 -0.00487
I16 0.00034 -0.00046 -0.00041
I17 -0.00576 0.00150 0.00587
I18 0.07892 -0.00637 -0.00689
I19 -0.00209 -0.00246 0.00079
I20 0.00007 -0.00018 -0.00042
I21 0.00036 0.00138 -0.00090
I22 -0.00043 0.00030 0.00010
I23 -0.00074 0.00121 0.00143
I24 -0.00119 -0.00007 -0.00181

I18 moved by -0.00427 0.01438 -0.00001
Zn1 0.00103 -0.00083 0.00008
Zn2 -0.00051 0.00046 -0.00033
Zn3 -0.00015 -0.00007 0.00003
Zn4 -0.01415 0.02530 0.02785
Zn5 0.00028 0.00155 -0.00011
Zn6 -0.00068 0.00106 0.00048
Cu1 -0.00023 0.00044 -0.00017
Cu2 0.00063 -0.00103 0.00015
Cu3 0.00501 0.00205 -0.00044
Cu4 0.00032 0.00012 0.00033
Cu5 0.00110 -0.00004 0.00043
Cu6 -0.00032 0.00014 -0.00009
Ag1 -0.00933 0.00057 -0.00999
Ag2 -0.00010 -0.00006 -0.00066
Ag3 -0.00023 0.00011 -0.00025
Ag4 0.00012 0.00134 -0.00023
Ag5 0.00096 -0.00041 -0.00201
Na1 -0.00029 0.00027 -0.00056
I1 0.00028 -0.00041 0.00046
I2 -0.00030 0.00189 0.00035
I3 -0.00029 -0.00117 0.00049
I4 -0.00140 -0.00074 -0.00122
I5 -0.00061 0.00298 -0.00170
I6 0.00033 0.00021 -0.00017
I7 -0.00086 0.00052 0.00260
I8 -0.00096 0.00202 -0.00053
I9 -0.00305 0.00030 0.00332
I10 0.00045 0.00058 0.00091
I11 -0.00092 -0.00108 0.00066
I12 0.00204 0.00371 -0.00247
I13 0.00191 -0.00072 0.00036
I14 -0.00010 0.00011 -0.00012
I15 -0.00295 -0.00076 -0.00148
I16 0.00033 -0.00040 -0.00039
I17 -0.00152 0.00040 0.00268
I18 0.02963 -0.05179 -0.02052
I19 -0.00034 0.00092 -0.00030
I20 -0.00011 -0.00027 -0.00036
I21 -0.00083 0.00333 -0.00232
I22 -0.00025 0.00035 -0.00001
I23 -0.00306 0.00864 0.00358
I24 -0.00090 0.00036 0.00166

I18 moved by 0.00427 -0.01438 0.00001
Zn1 0.00103 0.00102 -0.00052
Zn2 -0.00023 0.00199 -0.00081
Zn3 -0.00049 0.00045 0.00015
Zn4 0.01360 -0.02474 -0.02821
Zn5 -0.00193 0.00047 0.00032
Zn6 -0.00010 0.00118 0.00023
Cu1 0.00022 0.00045 -0.00038
Cu2 0.00049 0.00010 -0.00004
Cu3 -0.00522 -0.00192 0.00182
Cu4 0.00045 0.00053 0.00030
Cu5 0.00020 0.00111 -0.00048
Cu6 -0.00045 -0.00013 -0.00010
Ag1 0.00907 -0.00101 0.01085
Ag2 -0.00002 -0.00021 -0.00063
Ag3 -0.00042 0.00054 0.00025
Ag4 0.00057 0.00101 -0.00084
Ag5 0.00046 0.00131 -0.00003
Na1 0.00004 0.00004 -0.00008
I1 -0.00002 -0.00090 0.00056
I2 0.00012 0.00144 0.00031
I3 -0.00029 -0.00073 0.00026
I4 0.00013 -0.00043 -0.00034
I5 0.00099 -0.00364 0.00307
I6 0.00034 0.00022 -0.00025
I7 -0.00063 -0.00203 -0.00118
I8 0.00013 -0.00304 -0.00103
I9 0.00388 -0.00090 -0.00270
I10 0.00147 -0.00005 0.00005
I11 -0.00095 -0.00135 0.00067
I12 -0.00182 -0.00323 0.00081
I13 0.00187 -0.00087 0.00039
I14 0.00003 -0.00007 -0.00003
I15 0.00072 0.00014 0.00091
I16 0.00064 -0.00036 -0.00034
I17 0.00303 -0.00065 -0.00199
I18 -0.02873 0.05334 0.01846
I19 -0.00181 -0.00165 0.00058
I20 0.00017 -0.00041 -0.00054
I21 0.00325 -0.00652 0.00478
I22 -0.00047 0.00004 0.00009
I23 0.00151 -0.01014 -0.00277
I24 -0.00086 -0.00041 -0.00158

I18 moved by -0.00399 -0.00541 0.01341
Zn1 0.00100 -0.00082 -0.00039
Zn2 -0.00034 0.00129 -0.00031
Zn3 -0.00049 0.00060 0.00018
Zn4 -0.00955 0.01549 0.01813
Zn5 0.00027 0.00151 -0.00002
Zn6 -0.00006 0.00163 -0.00059
Cu1 0.00079 0.00044 -0.00038
Cu2 0.00077 -0.00075 0.00002
Cu3 -0.01698 -0.00653 0.00838
Cu4 0.00048 0.00036 0.00042
Cu5 0.00054 0.00046 0.00048
Cu6 -0.00020 0.00060 -0.00046
Ag1 0.01349 -0.00296 0.01328
Ag2 -0.00010 0.00064 -0.00113
Ag3 -0.00014 -0.00024 -0.00097
Ag4 -0.00034 0.00093 -0.00049
Ag5 0.00080 0.00067 -0.00116
Na1 -0.00039 0.00032 -0.00065
I1 -0.00021 -0.00087 0.00077
I2 -0.00025 0.00192 0.00103
I3 -0.00041 -0.00104 0.00042
I4 -0.00069 -0.00091 -0.00001
I5 0.00139 -0.00398 0.00334
I6 0.00024 0.00018 0.00011
I7 -0.00030 0.00177 0.00582
I8 -0.00051 0.00020 -0.00076
I9 -0.00507 0.00062 0.00428
I10 0.00048 0.00036 0.00124
I11 -0.00095 -0.00136 0.00093
I12 -0.00391 -0.00506 0.00157
I13 0.00190 -0.00087 0.00049
I14 -0.00001 -0.00011 -0.00017
I15 -0.00262 -0.00052 -0.00084
I16 0.00046 -0.00057 -0.00032
I17 -0.00505 0.00175 0.00484
I18 0.02534 0.00152 -0.06826
I19 -0.00215 -0.00242 0.00081
I20 -0.00002 -0.00022 -0.00042
I21 0.00348 -0.00564 0.00418
I22 -0.00038 0.00020 -0.00003
I23 -0.00089 -0.00068 0.00046
I24 0.00059 0.00208 0.00618

I18 moved by 0.00399 0.00541 -0.01341
Zn1 0.00105 0.00101 -0.00006
Zn2 -0.00040 0.00114 -0.00082
Zn3 -0.00015 -0.00022 -0.00001
Zn4 0.00932 -0.01489 -0.01959
Zn5 -0.00192 0.00050 0.00021
Zn6 -0.00072 0.00062 0.00130
Cu1 -0.00081 0.00046 -0.00016
Cu2 0.00035 -0.00019 0.00009
Cu3 0.01818 0.00713 -0.00736
Cu4 0.00030 0.00027 0.00020
Cu5 0.00076 0.00061 -0.00053
Cu6 -0.00056 -0.00058 0.00027
Ag1 -0.01431 0.00272 -0.01273
Ag2 -0.00002 -0.00089 -0.00015
Ag3 -0.00050 0.00088 0.00096
Ag4 0.00102 0.00143 -0.00057
Ag5 0.00061 0.00023 -0.00086
Na1 0.00014 -0.00001 0.00001
I1 0.00048 -0.00044 0.00025
I2 0.00007 0.00142 -0.00038
I3 -0.00018 -0.00086 0.00033
I4 -0.00054 -0.00023 -0.00155
I5 -0.00102 0.00337 -0.00198
I6 0.00043 0.00024 -0.00053
I7 -0.00120 -0.00336 -0.00452
I8 -0.00034 -0.00110 -0.00076
I9 0.00601 -0.00127 -0.00374
I10 0.00145 0.00016 -0.00028
I11 -0.00091 -0.00107 0.00041
I12 0.00419 0.00566 -0.00324
I13 0.00189 -0.00072 0.00026
I14 -0.00006 0.00015 0.00003
I15 0.00037 -0.00010 0.00024
I16 0.00051 -0.00019 -0.00042
I17 0.00645 -0.00196 -0.00409
I18 -0.02571 -0.00060 0.06813
I19 -0.00001 0.00165 -0.00052
I20 0.00009 -0.00045 -0.00048
I21 -0.00105 0.00245 -0.00178
I22 -0.00034 0.00020 0.00011
I23 -0.00061 -0.00111 0.00028
I24 -0.00229 -0.00207 -0.00595

I19 moved by 0.01500 0.00000 0.00000
Zn1 0.00080 0.00010 -0.00038
Zn2 -0.00126 0.00139 -0.00029
Zn3 0.00118 0.00396 -0.00090
Zn4 -0.00045 -0.00007 -0.00087
Zn5 -0.00104 0.00083 -0.00013
Zn6 -0.00017 0.00074 -0.00012
Cu1 0.00012 0.00051 -0.00012
Cu2 0.00013 -0.00034 -0.00074
Cu3 -0.00008 0.00016 0.00058
Cu4 0.01404 -0.00131 0.01398
Cu5 0.00031 0.00052 0.00005
Cu6 0.00373 -0.00583 -0.00915
Ag1 -0.00017 -0.00013 0.00046
Ag2 -0.00041 -0.00035 -0.00065
Ag3 -0.00028 0.00097 -0.00012
Ag4 0.00043 0.00063 -0.00029
Ag5 0.00016 0.00046 -0.00098
Na1 -0.00010 0.00011 -0.00011
I1 0.00051 -0.00025 0.00269
I2 -0.00012 0.00160 0.00029
I3 -0.00014 -0.00123 0.00040
I4 0.00090 -0.00253 0.00194
I5 0.00014 -0.00029 0.00081
I6 0.00067 0.00048 0.00148
I7 -0.00072 -0.00079 0.00074
I8 0.00223 -0.00070 -0.00202
I9 0.00042 -0.00029 0.00038
I10 0.00104 0.00031 0.00041
I11 -0.00077 -0.00139 0.00079
I12 0.00025 0.00025 -0.00067
I13 0.00487 0.00351 -0.00126
I14 0.00007 -0.00188 -0.00099
I15 -0.00103 -0.00024 -0.00024
I16 0.00636 -0.00133 -0.00378
I17 0.00087 -0.00144 -0.00021
I18 0.00107 0.00211 -0.00069
I19 -0.04419 0.00618 -0.00690
I20 0.00113 -0.00348 0.00248
I21 0.00347 -0.00115 0.00129
I22 0.00725 0.00087 0.00249
I23 -0.00063 -0.00085 0.00036
I24 -0.00057 0.00019 -0.00001

I19 moved by -0.01500 0.00000 0.00000
Zn1 0.00127 0.00009 -0.00006
Zn2 0.00051 0.00106 -0.00083
Zn3 -0.00174 -0.00328 0.00099
Zn4 0.00052 -0.00009 -0.00105
Zn5 -0.00061 0.00119 0.00034
Zn6 -0.00061 0.00151 0.00083
Cu1 -0.00014 0.00037 -0.00042
Cu2 0.00099 -0.00061 0.00086
Cu3 -0.00004 0.00008 0.00072
Cu4 -0.01391 0.00211 -0.01449
Cu5 0.00098 0.00055 -0.00010
Cu6 -0.00440 0.00602 0.00913
Ag1 0.00000 -0.00015 0.00055
Ag2 0.00029 0.00009 -0.00065
Ag3 -0.00036 -0.00032 0.00012
Ag4 0.00025 0.00173 -0.00078
Ag5 0.00125 0.00044 -0.00105
Na1 -0.00015 0.00020 -0.00053
I1 -0.00024 -0.00105 -0.00164
I2 -0.00005 0.00174 0.00037
I3 -0.00044 -0.00067 0.00035
I4 -0.00217 0.00139 -0.00352
I5 0.00025 -0.00040 0.00059
I6 -0.00001 -0.00007 -0.00194
I7 -0.00078 -0.00075 0.00065
I8 -0.00301 -0.00021 0.00043
I9 0.00040 -0.00031 0.00025
I10 0.00089 0.00022 0.00055
I11 -0.00110 -0.00104 0.00055
I12 -0.00005 0.00024 -0.00098
I13 -0.00110 -0.00515 0.00202
I14 -0.00015 0.00192 0.00084
I15 -0.00117 -0.00038 -0.00032
I16 -0.00546 0.00059 0.00310
I17 0.00066 0.00120 0.00089
I18 -0.00096 -0.00003 0.00022
I19 0.04268 -0.00750 0.00827
I20 -0.00108 0.00280 -0.00336
I21 -0.00100 -0.00191 0.00106
I22 -0.00817 -0.00050 -0.00247
I23 -0.00087 -0.00090 0.00038
I24 -0.00117 -0.00023 0.00012

I19 moved by -0.00427 0.01438 -0.00001
Zn1 0.00115 0.00024 -0.00009
Zn2 0.00045 0.00086 -0.00021
Zn3 0.00107 0.04181 -0.00868
Zn4 -0.00094 -0.00074 -0.00101
Zn5 0.00025 0.00143 0.00156
Zn6 -0.00017 0.00059 -0.00007
Cu1 -0.00032 0.00017 -0.00090
Cu2 0.00088 -0.00050 0.00035
Cu3 -0.00047 0.00007 0.00080
Cu4 -0.00393 0.00171 -0.00346
Cu5 0.00125 0.00049 -0.00040
Cu6 -0.00583 0.00877 0.01240
Ag1 -0.00041 -0.00033 0.00088
Ag2 -0.00005 -0.00025 -0.00059
Ag3 0.00002 -0.00100 -0.00061
Ag4 0.00034 0.00022 -0.00026
Ag5 0.00132 0.00059 -0.00103
Na1 -0.00027 0.00082 0.00003
I1 -0.00017 -0.00002 0.00266
I2 0.00000 0.00185 0.00026
I3 -0.00059 -0.00028 0.00005
I4 -0.00419 0.00469 -0.00655
I5 0.00005 -0.00028 0.00077
I6 -0.00031 0.00130 0.00144
I7 -0.00074 -0.00090 0.00059
I8 -0.00201 -0.00043 0.00013
I9 0.00025 -0.00038 0.00024
I10 0.00085 0.00008 0.00016
I11 -0.00115 -0.00082 0.00049
I12 0.00034 0.00041 -0.00057
I13 0.00520 0.00439 -0.00189
I14 -0.00129 0.00661 0.00223
I15 -0.00113 0.00000 -0.00031
I16 -0.00361 0.00023 0.00253
I17 -0.00064 0.01024 0.00317
I18 0.00177 0.00262 -0.00094
I19 0.01827 -0.08810 0.00153
I20 -0.00256 0.00580 -0.00526
I21 0.00051 -0.00163 0.00111
I22 -0.00216 -0.00011 -0.00090
I23 -0.00069 -0.00063 0.00038
I24 -0.00035 0.00040 -0.00001

I19 moved by 0.00427 -0.01438 0.00001
Zn1 0.00092 -0.00005 -0.00036
Zn2 -0.00120 0.00160 -0.00094
Zn3 -0.00190 -0.04465 0.00970
Zn4 0.00101 0.00058 -0.00092
Zn5 -0.00188 0.00059 -0.00133
Zn6 -0.00061 0.00166 0.00080
Cu1 0.00031 0.00072 0.00037
Cu2 0.00024 -0.00043 -0.00024
Cu3 0.00034 0.00016 0.00051
Cu4 0.00458 -0.00117 0.00394
Cu5 0.00003 0.00057 0.00036
Cu6 0.00466 -0.00822 -0.01152
Ag1 0.00024 0.00005 0.00013
Ag2 -0.00006 -0.00001 -0.00070
Ag3 -0.00066 0.00166 0.00060
Ag4 0.00034 0.00214 -0.00081
Ag5 0.00009 0.00030 -0.00100
Na1 0.00002 -0.00051 -0.00066
I1 0.00044 -0.00126 -0.00159
I2 -0.00017 0.00149 0.00040
I3 0.00000 -0.00161 0.00069
I4 0.00286 -0.00576 0.00488
I5 0.00035 -0.00040 0.00064
I6 0.00097 -0.00090 -0.00190
I7 -0.00074 -0.00064 0.00080
I8 0.00119 -0.00046 -0.00167
I9 0.00057 -0.00021 0.00040
I10 0.00107 0.00045 0.00079
I11 -0.00072 -0.00161 0.00084
I12 -0.00013 0.00008 -0.00108
I13 -0.00146 -0.00603 0.00267
I14 0.00125 -0.00676 -0.00246
I15 -0.00106 -0.00062 -0.00026
I16 0.00456 -0.00101 -0.00324
I17 0.00212 -0.01021 -0.00242
I18 -0.00164 -0.00052 0.00047
I19 -0.01965 0.09009 -0.00305
I20 0.00266 -0.00657 0.00447
I21 0.00184 -0.00145 0.00123
I22 0.00145 0.00049 0.00100
I23 -0.00082 -0.00111 0.00036
I24 -0.00140 -0.00044 0.00012

I19 moved by -0.00399 -0.00541 0.01341
Zn1 0.00202 0.00034 -0.00091
Zn2 -0.00039 0.00141 0.00009
Zn3 -0.00182 -0.02788 0.00898
Zn4 0.00066 0.00020 -0.00103
Zn5 -0.00181 0.00054 -0.00121
Zn6 0.00024 0.00044 -0.00016
Cu1 -0.00019 -0.00003 -0.00027
Cu2 0.00074 -0.00028 -0.00020
Cu3 0.00018 0.00015 0.00059
Cu4 0.00911 -0.00116 0.00933
Cu5 0.00088 0.00037 0.00000
Cu6 -0.00691 0.00977 0.01638
Ag1 0.00029 0.00004 0.00025
Ag2 -0.00029 -0.00021 -0.00083
Ag3 -0.00045 0.00152 0.00013
Ag4 0.00035 0.00202 -0.00088
Ag5 0.00015 0.00042 -0.00100
Na1 0.00003 0.00006 -0.00072
I1 0.00069 0.00223 0.00758
I2 -0.00033 0.00153 0.00060
I3 -0.00004 -0.00140 0.00087
I4 0.00293 -0.00469 0.00399
I5 0.00006 -0.00033 0.00075
I6 0.00098 0.00228 0.00572
I7 -0.00079 -0.00083 0.00083
I8 -0.00237 -0.00012 0.00069
I9 0.00052 -0.00021 0.00038
I10 0.00106 0.00044 0.00083
I11 -0.00099 -0.00140 0.00099
I12 0.00023 0.00029 -0.00030
I13 -0.00186 -0.00652 0.00205
I14 -0.00036 0.00091 0.00051
I15 -0.00113 -0.00049 -0.00035
I16 -0.00490 0.00106 0.00263
I17 0.00051 -0.00194 0.00027
I18 -0.00153 -0.00051 0.00046
I19 0.00165 0.03088 -0.06353
I20 0.00303 -0.00600 0.00405
I21 0.00156 -0.00146 0.00117
I22 0.00040 -0.00001 0.00070
I23 -0.00087 -0.00109 0.00035
I24 -0.00122 -0.00034 0.00024

I19 moved by 0.00399 0.00541 -0.01341
Zn1 0.00002 -0.00015 0.00047
Zn2 -0.00035 0.00105 -0.00123
Zn3 0.00129 0.02717 -0.00881
Zn4 -0.00056 -0.00037 -0.00090
Zn5 0.00018 0.00149 0.00144
Zn6 -0.00100 0.00180 0.00087
Cu1 0.00018 0.00093 -0.00028
Cu2 0.00038 -0.00066 0.00030
Cu3 -0.00031 0.00009 0.00071
Cu4 -0.00898 0.00181 -0.00918
Cu5 0.00042 0.00070 -0.00005
Cu6 0.00585 -0.00902 -0.01587
Ag1 -0.00046 -0.00032 0.00076
Ag2 0.00017 -0.00005 -0.00045
Ag3 -0.00020 -0.00085 -0.00012
Ag4 0.00034 0.00033 -0.00019
Ag5 0.00126 0.00047 -0.00103
Na1 -0.00028 0.00025 0.00009
I1 -0.00044 -0.00361 -0.00668
I2 0.00016 0.00181 0.00005
I3 -0.00055 -0.00049 -0.00013
I4 -0.00427 0.00363 -0.00563
I5 0.00033 -0.00036 0.00065
I6 -0.00028 -0.00183 -0.00602
I7 -0.00070 -0.00071 0.00056
I8 0.00160 -0.00080 -0.00225
I9 0.00030 -0.00039 0.00026
I10 0.00086 0.00009 0.00013
I11 -0.00087 -0.00104 0.00035
I12 -0.00003 0.00020 -0.00134
I13 0.00557 0.00485 -0.00130
I14 0.00027 -0.00083 -0.00062
I15 -0.00106 -0.00014 -0.00021
I16 0.00580 -0.00180 -0.00333
I17 0.00100 0.00164 0.00040
I18 0.00166 0.00263 -0.00093
I19 -0.00294 -0.03118 0.06355
I20 -0.00289 0.00521 -0.00486
I21 0.00079 -0.00162 0.00116
I22 -0.00109 0.00041 -0.00061
I23 -0.00064 -0.00065 0.00039
I24 -0.00053 0.00030 -0.00014

I20 moved by 0.01500 0.00000 0.00000
Zn1 0.00107 0.00034 0.00007
Zn2 -0.00170 0.00128 -0.00026
Zn3 0.01478 -0.00138 0.02208
Zn4 -0.00025 0.00067 -0.00113
Zn5 -0.00077 0.00023 -0.00083
Zn6 -0.00038 0.00180 0.00034
Cu1 -0.00020 0.00039 -0.00049
Cu2 0.00060 -0.00043 -0.00024
Cu3 0.00001 -0.00004 0.00052
Cu4 0.00005 0.00036 0.00005
Cu5 0.00101 0.00054 0.00020
Cu6 -0.00050 0.00048 0.00005
Ag1 -0.00010 0.00011 0.00071
Ag2 -0.00001 -0.00031 -0.00092
Ag3 -0.00117 -0.00044 0.00101
Ag4 0.00005 0.00015 -0.00048
Ag5 0.02828 0.00672 -0.01013
Na1 -0.00084 0.00034 0.00055
I1 0.00022 -0.00068 0.00049
I2 0.00186 0.00299 -0.00086
I3 -0.00023 -0.00066 0.00071
I4 -0.00026 -0.00074 -0.00030
I5 0.00003 -0.00040 0.00074
I6 0.00045 -0.00058 -0.00057
I7 0.00208 -0.00141 -0.00266
I8 -0.00056 -0.00049 -0.00077
I9 0.00049 -0.00003 0.00113
I10 0.00733 0.00058 0.00447
I11 -0.00017 -0.00264 0.00222
I12 0.00036 0.00005 -0.00073
I13 0.01063 0.00067 0.00344
I14 0.00029 0.00004 0.00161
I15 -0.00084 0.00033 -0.00033
I16 0.00064 -0.00049 -0.00037
I17 0.00085 -0.00142 -0.00035
I18 0.00000 0.00087 -0.00036
I19 0.00004 -0.00274 0.00280
I20 -0.07029 -0.00305 -0.01838
I21 0.00478 0.00135 -0.00021
I22 -0.00024 0.00013 0.00010
I23 0.00334 -0.00258 -0.00304
I24 -0.00073 0.00011 0.00014

I20 moved by -0.01500 0.00000 0.00000
Zn1 0.00099 -0.00014 -0.00051
Zn2 0.00097 0.00118 -0.00088
Zn3 -0.01567 0.00189 -0.02291
Zn4 0.00033 -0.00083 -0.00079
Zn5 -0.00087 0.00179 0.00105
Zn6 -0.00039 0.00044 0.00037
Cu1 0.00019 0.00050 -0.00005
Cu2 0.00052 -0.00051 0.00035
Cu3 -0.00013 0.00028 0.00078
Cu4 0.00073 0.00029 0.00058
Cu5 0.00029 0.00053 -0.00025
Cu6 -0.00026 -0.00046 -0.00024
Ag1 -0.00006 -0.00040 0.00029
Ag2 -0.00011 0.00006 -0.00036
Ag3 0.00051 0.00121 -0.00105
Ag4 0.00063 0.00221 -0.00059
Ag5 -0.02470 -0.00529 0.00743
Na1 0.00059 -0.00002 -0.00119
I1 0.00005 -0.00063 0.00053
I2 -0.00202 0.00035 0.00152
I3 -0.00035 -0.00124 0.00004
I4 -0.00102 -0.00042 -0.00126
I5 0.00036 -0.00029 0.00067
I6 0.00022 0.00100 0.00016
I7 -0.00363 -0.00011 0.00415
I8 -0.00028 -0.00041 -0.00075
I9 0.00033 -0.00056 -0.00048
I10 -0.00525 -0.00006 -0.00341
I11 -0.00169 0.00020 -0.00086
I12 -0.00015 0.00043 -0.00091
I13 -0.00708 -0.00230 -0.00278
I14 -0.00035 0.00000 -0.00174
I15 -0.00136 -0.00095 -0.00023
I16 0.00033 -0.00027 -0.00037
I17 0.00067 0.00120 0.00103
I18 0.00008 0.00119 -0.00009
I19 -0.00216 0.00204 -0.00254
I20 0.06843 0.00154 0.01916
I21 -0.00239 -0.00438 0.00251
I22 -0.00049 0.00026 -0.00001
I23 -0.00477 0.00080 0.00368
I24 -0.00102 -0.00015 -0.00004

I20 moved by -0.00427 0.01438 -0.00001
Zn1 0.00070 0.00041 0.00043
Zn2 -0.00115 0.00109 -0.00051
Zn3 -0.00565 0.00261 -0.00897
Zn4 0.00101 -0.00009 -0.00119
Zn5 -0.00053 0.00114 0.00051
Zn6 -0.00035 0.00024 -0.00050
Cu1 -0.00014 0.00053 -0.00036
Cu2 0.00059 -0.00053 0.00032
Cu3 -0.00011 0.00015 0.00076
Cu4 0.00105 0.00041 0.00110
Cu5 0.00060 0.00061 -0.00012
Cu6 -0.00010 -0.00116 -0.00010
Ag1 -0.00016 -0.00025 0.00055
Ag2 -0.00014 -0.00042 -0.00093
Ag3 -0.00208 0.02491 -0.00723
Ag4 0.00024 0.00145 -0.00091
Ag5 -0.00186 -0.00181 -0.00027
Na1 0.00007 0.00015 -0.00062
I1 0.00022 -0.00075 0.00038
I2 0.00261 0.00445 -0.00136
I3 -0.00033 -0.00078 0.00034
I4 -0.00103 -0.00022 -0.00144
I5 0.00016 -0.00032 0.00083
I6 -0.00068 0.00413 0.00215
I7 -0.00170 -0.00088 0.00184
I8 -0.00045 -0.00043 -0.00082
I9 0.00035 -0.00026 0.00023
I10 -0.00038 -0.00005 -0.00063
I11 -0.00174 0.00185 -0.00090
I12 -0.00007 0.00051 -0.00091
I13 0.00030 -0.00174 -0.00042
I14 -0.00005 0.00028 0.00151
I15 -0.00099 -0.00007 -0.00043
I16 0.00053 -0.00032 -0.00027
I17 -0.00126 0.00586 0.00311
I18 -0.00010 0.00111 -0.00010
I19 -0.00442 0.00566 -0.00546
I20 0.01768 -0.04822 0.01812
I21 0.00285 0.00078 0.00031
I22 -0.00032 0.00024 -0.00012
I23 -0.00216 -0.00025 0.00205
I24 -0.00103 -0.00003 0.00002

I20 moved by 0.00427 -0.01438 0.00001
Zn1 0.00135 -0.00021 -0.00087
Zn2 0.00041 0.00136 -0.00063
Zn3 0.00503 -0.00239 0.00914
Zn4 -0.00093 -0.00008 -0.00073
Zn5 -0.00111 0.00088 -0.00030
Zn6 -0.00042 0.00200 0.00120
Cu1 0.00012 0.00036 -0.00019
Cu2 0.00053 -0.00040 -0.00021
Cu3 -0.00001 0.00008 0.00053
Cu4 -0.00026 0.00024 -0.00047
Cu5 0.00069 0.00046 0.00007
Cu6 -0.00066 0.00118 -0.00010
Ag1 -0.00001 -0.00003 0.00046
Ag2 0.00001 0.00016 -0.00036
Ag3 0.00150 -0.02634 0.00793
Ag4 0.00044 0.00090 -0.00016
Ag5 0.00313 0.00270 -0.00171
Na1 -0.00032 0.00016 -0.00002
I1 0.00005 -0.00056 0.00063
I2 -0.00283 -0.00116 0.00203
I3 -0.00025 -0.00111 0.00041
I4 -0.00026 -0.00094 -0.00013
I5 0.00023 -0.00037 0.00058
I6 0.00131 -0.00354 -0.00247
I7 0.00021 -0.00067 -0.00044
I8 -0.00039 -0.00048 -0.00070
I9 0.00047 -0.00033 0.00040
I10 0.00229 0.00058 0.00159
I11 -0.00011 -0.00431 0.00229
I12 0.00028 -0.00003 -0.00073
I13 0.00349 0.00014 0.00118
I14 -0.00002 -0.00023 -0.00164
I15 -0.00120 -0.00055 -0.00013
I16 0.00044 -0.00044 -0.00046
I17 0.00283 -0.00627 -0.00252
I18 0.00018 0.00096 -0.00036
I19 0.00224 -0.00628 0.00563
I20 -0.01751 0.04977 -0.01973
I21 -0.00049 -0.00386 0.00202
I22 -0.00040 0.00015 0.00020
I23 0.00065 -0.00150 -0.00131
I24 -0.00071 -0.00001 0.00009

I20 moved by -0.00399 -0.00541 0.01341
Zn1 0.00149 -0.00010 -0.00138
Zn2 0.00047 0.00119 -0.00067
Zn3 0.01676 -0.00391 0.03109
Zn4 -0.00032 -0.00071 -0.00051
Zn5 -0.00106 0.00040 -0.00057
Zn6 -0.00022 0.00250 0.00022
Cu1 -0.00050 0.00067 -0.00088
Cu2 0.00067 -0.00054 -0.00047
Cu3 0.00005 0.00000 0.00047
Cu4 -0.00012 0.00021 -0.00035
Cu5 0.00105 0.00064 -0.00055
Cu6 -0.00053 0.00063 0.00013
Ag1 0.00011 -0.00044 0.00009
Ag2 -0.00020 0.00006 -0.00054
Ag3 0.00163 -0.01218 0.00249
Ag4 0.00057 0.00114 0.00000
Ag5 -0.01701 -0.00295 0.00338
Na1 -0.00014 0.00005 -0.00009
I1 -0.00008 -0.00068 0.00074
I2 -0.00356 -0.00130 0.00216
I3 -0.00014 -0.00075 0.00113
I4 -0.00049 -0.00088 -0.00006
I5 0.00002 -0.00042 0.00080
I6 0.00041 -0.00004 -0.00051
I7 -0.00386 0.00004 0.00426
I8 -0.00041 -0.00050 -0.00055
I9 0.00047 0.00006 0.00175
I10 0.00146 0.00046 0.00143
I11 0.00029 -0.00425 0.00283
I12 0.00021 -0.00017 -0.00038
I13 0.00196 -0.00084 0.00029
I14 0.00163 0.00152 0.00578
I15 -0.00128 -0.00066 -0.00007
I16 0.00048 -0.00037 -0.00045
I17 0.00124 -0.00175 -0.00002
I18 0.00008 0.00114 -0.00017
I19 0.00235 -0.00541 0.00490
I20 0.00272 0.03178 -0.06084
I21 -0.00157 -0.00454 0.00230
I22 -0.00042 0.00024 0.00020
I23 -0.00339 0.00064 0.00264
I24 -0.00087 0.00003 -0.00003

I20 moved by 0.00399 0.00541 -0.01341
Zn1 0.00056 0.00029 0.00092
Zn2 -0.00121 0.00127 -0.00047
Zn3 -0.01854 0.00434 -0.03212
Zn4 0.00040 0.00054 -0.00141
Zn5 -0.00059 0.00163 0.00080
Zn6 -0.00055 -0.00024 0.00049
Cu1 0.00049 0.00022 0.00033
Cu2 0.00045 -0.00040 0.00058
Cu3 -0.00017 0.00024 0.00083
Cu4 0.00090 0.00044 0.00098
Cu5 0.00024 0.00043 0.00050
Cu6 -0.00024 -0.00062 -0.00032
Ag1 -0.00027 0.00015 0.00091
Ag2 0.00008 -0.00032 -0.00074
Ag3 -0.00215 0.01216 -0.00250
Ag4 0.00012 0.00121 -0.00105
Ag5 0.01913 0.00391 -0.00538
Na1 -0.00010 0.00027 -0.00055
I1 0.00035 -0.00063 0.00028
I2 0.00331 0.00459 -0.00148
I3 -0.00044 -0.00115 -0.00038
I4 -0.00080 -0.00028 -0.00151
I5 0.00037 -0.00026 0.00061
I6 0.00026 0.00044 0.00008
I7 0.00226 -0.00154 -0.00276
I8 -0.00043 -0.00041 -0.00097
I9 0.00036 -0.00064 -0.00106
I10 0.00042 0.00007 -0.00052
I11 -0.00212 0.00177 -0.00144
I12 0.00000 0.00065 -0.00126
I13 0.00188 -0.00073 0.00046
I14 -0.00173 -0.00153 -0.00603
I15 -0.00091 0.00004 -0.00049
I16 0.00049 -0.00039 -0.00029
I17 0.00026 0.00153 0.00072
I18 0.00000 0.00093 -0.00028
I19 -0.00456 0.00482 -0.00471
I20 -0.00222 -0.03199 0.06114
I21 0.00396 0.00152 0.00002
I22 -0.00030 0.00016 -0.00012
I23 0.00193 -0.00241 -0.00194
I24 -0.00088 -0.00007 0.00014

I21 moved by 0.01500 0.00000 0.00000
Zn1 0.00069 -0.00015 -0.00015
Zn2 0.04656 0.01471 -0.01250
Zn3 -0.00116 0.00047 -0.00091
Zn4 -0.00067 -0.00022 -0.00139
Zn5 -0.00086 0.00072 0.00079
Zn6 -0.00020 0.00186 0.00119
Cu1 -0.00014 0.00063 -0.00017
Cu2 0.00087 -0.00044 0.00060
Cu3 0.00028 0.00002 0.00092
Cu4 -0.00055 0.00000 0.00014
Cu5 0.00052 0.00059 -0.00008
Cu6 -0.00208 -0.00008 0.00011
Ag1 -0.00036 -0.00021 0.00046
Ag2 0.00080 -0.00237 -0.00596
Ag3 -0.00020 -0.00037 0.00015
Ag4 0.00079 0.00094 -0.00101
Ag5 -0.00041 -0.00230 -0.00049
Na1 -0.00006 0.00085 -0.00061
I1 0.00073 -0.00071 0.00018
I2 0.00015 0.00181 0.00027
I3 0.00001 -0.00133 0.00006
I4 -0.00064 -0.00054 -0.00091
I5 0.00055 -0.00048 0.00048
I6 0.00476 -0.00041 -0.00263
I7 -0.00067 -0.00072 0.00063
I8 -0.00024 -0.00024 -0.00008
I9 0.00048 -0.00026 0.00014
I10 0.00111 -0.00022 0.00133
I11 -0.00105 -0.00134 0.00042
I12 -0.00005 0.00020 -0.00092
I13 0.00209 -0.00076 0.00049
I14 0.00013 0.00001 -0.00012
I15 0.00153 0.00336 -0.00174
I16 0.00989 0.00098 0.00194
I17 0.00111 0.00001 0.00029
I18 0.00086 -0.00085 0.00177
I19 0.00112 -0.00039 0.00120
I20 0.00361 0.00245 -0.00134
I21 -0.07381 -0.01110 0.02277
I22 0.00590 -0.00070 -0.00490
I23 -0.00067 -0.00129 -0.00019
I24 -0.00072 -0.00212 -0.00024

I21 moved by -0.01500 0.00000 0.00000
Zn1 0.00137 0.00034 -0.00029
Zn2 -0.04415 -0.01111 0.01026
Zn3 0.00053 -0.00009 0.00110
Zn4 0.00074 0.00005 -0.00053
Zn5 -0.00079 0.00130 -0.00057
Zn6 -0.00058 0.00037 -0.00050
Cu1 0.00013 0.00027 -0.00037
Cu2 0.00026 -0.00050 -0.00049
Cu3 -0.00040 0.00022 0.00038
Cu4 0.00133 0.00063 0.00050
Cu5 0.00077 0.00047 0.00003
Cu6 0.00130 0.00009 -0.00029
Ag1 0.00019 -0.00007 0.00054
Ag2 -0.00085 0.00220 0.00482
Ag3 -0.00045 0.00102 -0.00016
Ag4 -0.00010 0.00142 -0.00005
Ag5 0.00182 0.00330 -0.00158
Na1 -0.00018 -0.00054 -0.00003
I1 -0.00045 -0.00060 0.00084
I2 -0.00033 0.00152 0.00039
I3 -0.00060 -0.00057 0.00065
I4 -0.00064 -0.00061 -0.00067
I5 -0.00016 -0.00021 0.00093
I6 -0.00416 0.00084 0.00226
I7 -0.00082 -0.00082 0.00076
I8 -0.00059 -0.00065 -0.00143
I9 0.00034 -0.00034 0.00049
I10 0.00080 0.00077 -0.00040
I11 -0.00082 -0.00109 0.00091
I12 0.00026 0.00028 -0.00072
I13 0.00169 -0.00083 0.00026
I14 -0.00020 0.00002 -0.00002
I15 -0.00370 -0.00395 0.00116
I16 -0.00869 -0.00169 -0.00260
I17 0.00041 -0.00025 0.00039
I18 -0.00077 0.00293 -0.00225
I19 -0.00336 -0.00033 -0.00097
I20 -0.00357 -0.00316 0.00045
I21 0.07281 0.00661 -0.01937
I22 -0.00652 0.00107 0.00487
I23 -0.00084 -0.00043 0.00093
I24 -0.00102 0.00208 0.00035

I21 moved by -0.00427 0.01438 -0.00001
Zn1 0.00092 0.00022 -0.00053
Zn2 -0.00219 0.00331 0.00024
Zn3 -0.00046 0.00003 -0.00018
Zn4 0.00055 -0.00145 0.00069
Zn5 -0.00098 0.00184 0.00060
Zn6 -0.00038 0.00071 0.00017
Cu1 0.00008 0.00019 -0.00035
Cu2 0.00049 -0.00037 -0.00022
Cu3 0.00015 -0.00007 0.00122
Cu4 0.00087 0.00059 0.00030
Cu5 0.00031 0.00038 -0.00035
Cu6 -0.00020 -0.00003 -0.00006
Ag1 0.00019 -0.00005 0.00085
Ag2 -0.00467 0.00632 0.01380
Ag3 -0.00031 0.00014 -0.00001
Ag4 -0.00003 0.00066 -0.00091
Ag5 0.00044 0.02721 -0.01030
Na1 0.00021 0.00013 -0.00028
I1 -0.00011 -0.00055 0.00061
I2 0.00006 0.00182 0.00052
I3 -0.00025 -0.00083 0.00227
I4 -0.00070 -0.00072 -0.00084
I5 0.00003 -0.00009 0.00076
I6 -0.00061 0.00072 0.00113
I7 -0.00074 -0.00092 0.00067
I8 0.00018 -0.00026 0.00058
I9 0.00041 -0.00041 0.00025
I10 -0.00038 0.00310 -0.00315
I11 -0.00090 -0.00106 0.00074
I12 0.00006 0.00025 -0.00090
I13 0.00202 -0.00067 0.00044
I14 0.00012 0.00024 0.00014
I15 0.00180 0.00430 -0.00230
I16 -0.00052 -0.00121 -0.00083
I17 0.00063 -0.00010 0.00026
I18 -0.00305 0.00571 -0.00441
I19 -0.00133 -0.00033 0.00003
I20 0.00174 0.00199 -0.00135
I21 0.01391 -0.06341 -0.00484
I22 -0.00350 0.00050 0.00290
I23 -0.00168 0.00597 0.00221
I24 -0.00219 0.00620 0.00044

I21 moved by 0.00427 -0.01438 0.00001
Zn1 0.00114 -0.00003 0.00009
Zn2 0.00120 -0.00096 -0.00128
Zn3 -0.00018 0.00035 0.00034
Zn4 -0.00046 0.00129 -0.00262
Zn5 -0.00066 0.00018 -0.00038
Zn6 -0.00040 0.00153 0.00055
Cu1 -0.00009 0.00070 -0.00019
Cu2 0.00063 -0.00057 0.00033
Cu3 -0.00028 0.00031 0.00009
Cu4 -0.00010 0.00005 0.00033
Cu5 0.00098 0.00069 0.00030
Cu6 -0.00057 0.00005 -0.00013
Ag1 -0.00035 -0.00023 0.00017
Ag2 0.00437 -0.00645 -0.01442
Ag3 -0.00034 0.00050 0.00001
Ag4 0.00072 0.00169 -0.00016
Ag5 0.00080 -0.02837 0.00904
Na1 -0.00046 0.00018 -0.00036
I1 0.00038 -0.00075 0.00041
I2 -0.00023 0.00152 0.00014
I3 -0.00034 -0.00107 -0.00153
I4 -0.00058 -0.00044 -0.00073
I5 0.00036 -0.00059 0.00064
I6 0.00127 -0.00030 -0.00154
I7 -0.00075 -0.00062 0.00072
I8 -0.00102 -0.00063 -0.00210
I9 0.00041 -0.00018 0.00038
I10 0.00234 -0.00263 0.00419
I11 -0.00097 -0.00137 0.00059
I12 0.00015 0.00023 -0.00075
I13 0.00177 -0.00091 0.00031
I14 -0.00020 -0.00020 -0.00028
I15 -0.00396 -0.00489 0.00170
I16 0.00147 0.00046 0.00010
I17 0.00088 -0.00014 0.00043
I18 0.00304 -0.00355 0.00379
I19 -0.00079 -0.00039 0.00025
I20 -0.00170 -0.00269 0.00047
I21 -0.01090 0.06230 0.00580
I22 0.00279 -0.00010 -0.00284
I23 0.00021 -0.00789 -0.00155
I24 0.00041 -0.00609 -0.00032

I21 moved by -0.00399 -0.00541 0.01341
Zn1 0.00077 0.00053 -0.00051
Zn2 -0.02377 -0.00622 0.00652
Zn3 0.00041 0.00013 0.00063
Zn4 0.00022 0.00012 -0.00077
Zn5 -0.00052 0.00140 -0.00126
Zn6 -0.00057 0.00052 -0.00042
Cu1 0.00036 0.00006 -0.00065
Cu2 0.00029 -0.00039 -0.00066
Cu3 -0.00042 0.00036 -0.00004
Cu4 0.00145 0.00076 0.00035
Cu5 0.00066 0.00036 -0.00005
Cu6 0.00003 -0.00006 0.00004
Ag1 -0.00019 -0.00015 0.00016
Ag2 -0.00651 0.00965 0.01416
Ag3 -0.00038 0.00081 -0.00015
Ag4 0.00002 0.00160 0.00008
Ag5 0.00117 -0.01848 0.00349
Na1 -0.00049 -0.00011 -0.00010
I1 -0.00036 -0.00068 0.00092
I2 -0.00030 0.00152 0.00065
I3 0.00079 -0.00028 0.00523
I4 -0.00054 -0.00070 -0.00043
I5 -0.00009 -0.00047 0.00103
I6 -0.00271 0.00114 0.00216
I7 -0.00071 -0.00086 0.00083
I8 0.00073 0.00017 0.00239
I9 0.00026 -0.00037 0.00060
I10 0.00261 -0.00221 0.00413
I11 -0.00078 -0.00118 0.00082
I12 0.00024 0.00033 -0.00068
I13 0.00168 -0.00097 0.00030
I14 -0.00019 0.00008 0.00033
I15 -0.00480 -0.00598 0.00154
I16 -0.00049 -0.00032 -0.00065
I17 0.00073 -0.00009 0.00039
I18 0.00271 -0.00270 0.00295
I19 -0.00169 -0.00038 -0.00020
I20 -0.00321 -0.00345 0.00055
I21 0.04227 0.02600 -0.04926
I22 -0.00675 0.00149 0.00452
I23 -0.00080 -0.00213 0.00057
I24 -0.00112 0.00114 0.00050

I21 moved by 0.00399 0.00541 -0.01341
Zn1 0.00129 -0.00035 0.00006
Zn2 0.02419 0.00893 -0.00769
Zn3 -0.00104 0.00024 -0.00045
Zn4 -0.00015 -0.00030 -0.00116
Zn5 -0.00112 0.00062 0.00148
Zn6 -0.00021 0.00172 0.00113
Cu1 -0.00036 0.00084 0.00011
Cu2 0.00083 -0.00055 0.00078
Cu3 0.00030 -0.00012 0.00134
Cu4 -0.00069 -0.00012 0.00027
Cu5 0.00063 0.00071 0.00000
Cu6 -0.00079 0.00007 -0.00023
Ag1 0.00002 -0.00013 0.00085
Ag2 0.00607 -0.00927 -0.01479
Ag3 -0.00027 -0.00016 0.00015
Ag4 0.00068 0.00075 -0.00115
Ag5 0.00028 0.01845 -0.00547
Na1 0.00024 0.00042 -0.00054
I1 0.00063 -0.00063 0.00010
I2 0.00012 0.00182 0.00000
I3 -0.00133 -0.00160 -0.00440
I4 -0.00074 -0.00046 -0.00114
I5 0.00048 -0.00022 0.00037
I6 0.00330 -0.00071 -0.00254
I7 -0.00077 -0.00068 0.00056
I8 -0.00161 -0.00110 -0.00400
I9 0.00055 -0.00023 0.00004
I10 -0.00064 0.00270 -0.00310
I11 -0.00109 -0.00125 0.00051
I12 -0.00003 0.00015 -0.00096
I13 0.00210 -0.00062 0.00045
I14 0.00012 -0.00004 -0.00047
I15 0.00267 0.00548 -0.00214
I16 0.00142 -0.00044 -0.00011
I17 0.00079 -0.00015 0.00029
I18 -0.00271 0.00487 -0.00348
I19 -0.00043 -0.00033 0.00048
I20 0.00320 0.00272 -0.00143
I21 -0.04075 -0.02909 0.05095
I22 0.00614 -0.00114 -0.00451
I23 -0.00071 0.00042 0.00020
I24 -0.00062 -0.00122 -0.00038

I22 moved by 0.01500 0.00000 0.00000
Zn1 -0.00038 -0.00007 -0.00207
Zn2 0.00610 -0.00801 -0.01037
Zn3 -0.00055 0.00098 -0.00020
Zn4 0.00000 -0.00049 -0.00091
Zn5 0.00009 0.00092 0.00069
Zn6 -0.00057 0.00148 0.00052
Cu1 -0.00013 0.00059 -0.00019
Cu2 0.01294 -0.00418 0.01318
Cu3 -0.00022 0.00048 0.00060
Cu4 0.02628 0.00759 -0.00629
Cu5 0.00049 0.00012 -0.00014
Cu6 -0.00068 -0.00028 -0.00052
Ag1 -0.00086 -0.00009 0.00062
Ag2 -0.00027 0.00048 0.00030
Ag3 -0.00043 0.00024 0.00008
Ag4 0.00042 0.00167 -0.00043
Ag5 0.00056 -0.00013 -0.00068
Na1 -0.00006 0.00024 -0.00034
I1 0.00668 -0.00075 -0.00302
I2 0.00039 0.00151 0.00007
I3 -0.00036 -0.00084 0.00014
I4 0.00372 0.00624 -0.00371
I5 0.00052 0.00000 0.00059
I6 0.00074 -0.00003 -0.00056
I7 -0.00071 -0.00083 0.00079
I8 0.00820 0.00035 0.00301
I9 0.00150 -0.00357 0.00334
I10 0.00087 0.00027 0.00032
I11 -0.00057 -0.00138 0.00220
I12 0.00027 -0.00020 -0.00084
I13 0.00276 -0.00339 0.00217
I14 0.00001 -0.00005 -0.00010
I15 -0.00118 -0.00192 -0.00112
I16 0.00110 0.00001 0.00184
I17 0.00093 0.00008 0.00034
I18 0.00011 0.00116 -0.00018
I19 0.00676 0.00007 0.00350
I20 0.00015 -0.00026 -0.00045
I21 0.00732 -0.00297 -0.00471
I22 -0.08107 0.00421 0.00278
I23 -0.00001 0.00095 -0.00025
I24 -0.00087 -0.00019 0.00001

I22 moved by -0.01500 0.00000 0.00000
Zn1 0.00245 0.00025 0.00164
Zn2 -0.00669 0.01057 0.00929
Zn3 -0.00009 -0.00061 0.00038
Zn4 0.00007 0.00033 -0.00102
Zn5 -0.00173 0.00110 -0.00049
Zn6 -0.00020 0.00075 0.00020
Cu1 0.00011 0.00030 -0.00035
Cu2 -0.01240 0.00350 -0.01412
Cu3 0.00009 -0.00023 0.00071
Cu4 -0.02296 -0.00609 0.00615
Cu5 0.00080 0.00095 0.00010
Cu6 -0.00008 0.00030 0.00033
Ag1 0.00069 -0.00018 0.00039
Ag2 0.00015 -0.00075 -0.00161
Ag3 -0.00022 0.00041 -0.00008
Ag4 0.00027 0.00070 -0.00064
Ag5 0.00085 0.00103 -0.00135
Na1 -0.00019 0.00007 -0.00030
I1 -0.00633 -0.00059 0.00393
I2 -0.00055 0.00182 0.00058
I3 -0.00022 -0.00107 0.00061
I4 -0.00496 -0.00727 0.00211
I5 -0.00013 -0.00069 0.00081
I6 -0.00008 0.00046 0.00015
I7 -0.00079 -0.00071 0.00060
I8 -0.00930 -0.00128 -0.00462
I9 -0.00067 0.00300 -0.00274
I10 0.00105 0.00027 0.00064
I11 -0.00129 -0.00103 -0.00084
I12 -0.00007 0.00068 -0.00081
I13 0.00103 0.00176 -0.00140
I14 -0.00008 0.00009 -0.00004
I15 -0.00100 0.00130 0.00055
I16 -0.00014 -0.00077 -0.00260
I17 0.00059 -0.00031 0.00034
I18 -0.00003 0.00089 -0.00028
I19 -0.00866 -0.00076 -0.00309
I20 -0.00009 -0.00041 -0.00045
I21 -0.00509 -0.00009 0.00718
I22 0.07825 -0.00508 -0.00098
I23 -0.00150 -0.00274 0.00101
I24 -0.00088 0.00015 0.00009

I22 moved by -0.00427 0.01438 -0.00001
Zn1 0.00207 0.00063 -0.00042
Zn2 -0.01123 0.02637 0.02628
Zn3 -0.00054 -0.00052 0.00024
Zn4 0.00029 -0.00033 -0.00102
Zn5 -0.00117 0.00103 0.00028
Zn6 -0.00035 0.00004 0.00069
Cu1 0.00006 -0.00009 -0.00020
Cu2 -0.00831 0.00188 -0.00972
Cu3 0.00045 -0.00042 0.00103
Cu4 0.00396 0.00150 -0.00026
Cu5 0.00058 0.00028 -0.00001
Cu6 -0.00053 0.00013 0.00010
Ag1 -0.00036 -0.00014 0.00066
Ag2 0.00008 -0.00042 -0.00099
Ag3 -0.00065 0.00047 -0.00044
Ag4 0.00055 0.00037 -0.00136
Ag5 0.00074 0.00069 -0.00104
Na1 -0.00012 0.00029 -0.00042
I1 -0.00352 -0.00020 0.00321
I2 -0.00050 0.00188 0.00079
I3 -0.00030 -0.00088 0.00040
I4 0.00204 0.00392 -0.00261
I5 0.00034 -0.00009 0.00063
I6 0.00010 0.00047 -0.00011
I7 -0.00073 -0.00103 0.00080
I8 -0.00188 -0.00082 -0.00137
I9 -0.00148 0.00504 -0.00386
I10 0.00100 0.00024 0.00051
I11 -0.00064 0.00015 0.00379
I12 -0.00037 0.00196 -0.00074
I13 0.00017 0.00357 -0.00242
I14 0.00005 0.00018 -0.00012
I15 -0.00276 0.00782 0.00285
I16 0.00036 -0.00021 0.00087
I17 0.00072 0.00006 0.00049
I18 -0.00008 0.00112 -0.00022
I19 -0.00261 -0.00058 -0.00087
I20 -0.00006 -0.00033 -0.00042
I21 -0.00144 -0.00108 0.00404
I22 0.02718 -0.05351 -0.01900
I23 -0.00010 0.00048 -0.00016
I24 -0.00100 0.00008 0.00012

I22 moved by 0.00427 -0.01438 0.00001
Zn1 -0.00002 -0.00045 -0.00003
Zn2 0.01001 -0.02316 -0.02589
Zn3 -0.00010 0.00089 -0.00006
Zn4 -0.00021 0.00017 -0.00091
Zn5 -0.00048 0.00100 -0.00007
Zn6 -0.00042 0.00220 0.00003
Cu1 -0.00007 0.00099 -0.00034
Cu2 0.00926 -0.00295 0.00962
Cu3 -0.00056 0.00067 0.00027
Cu4 -0.00330 -0.00093 0.00095
Cu5 0.00071 0.00078 -0.00004
Cu6 -0.00023 -0.00012 -0.00029
Ag1 0.00019 -0.00014 0.00035
Ag2 -0.00021 0.00016 -0.00029
Ag3 0.00001 0.00017 0.00044
Ag4 0.00014 0.00200 0.00028
Ag5 0.00067 0.00019 -0.00099
Na1 -0.00012 0.00002 -0.00022
I1 0.00380 -0.00110 -0.00221
I2 0.00033 0.00146 -0.00013
I3 -0.00028 -0.00103 0.00035
I4 -0.00328 -0.00507 0.00103
I5 0.00005 -0.00060 0.00077
I6 0.00056 -0.00004 -0.00031
I7 -0.00076 -0.00051 0.00059
I8 0.00105 -0.00009 -0.00014
I9 0.00227 -0.00557 0.00443
I10 0.00093 0.00029 0.00044
I11 -0.00123 -0.00255 -0.00242
I12 0.00060 -0.00157 -0.00093
I13 0.00368 -0.00526 0.00327
I14 -0.00012 -0.00014 -0.00002
I15 0.00053 -0.00824 -0.00336
I16 0.00059 -0.00056 -0.00165
I17 0.00079 -0.00030 0.00020
I18 0.00016 0.00094 -0.00024
I19 0.00047 -0.00013 0.00115
I20 0.00013 -0.00034 -0.00048
I21 0.00379 -0.00200 -0.00169
I22 -0.02715 0.05328 0.01764
I23 -0.00143 -0.00226 0.00091
I24 -0.00075 -0.00012 -0.00001

I22 moved by -0.00399 -0.00541 0.01341
Zn1 0.00220 0.00050 -0.00014
Zn2 -0.00722 0.01669 0.01798
Zn3 -0.00033 0.00050 0.00016
Zn4 -0.00003 0.00020 -0.00091
Zn5 -0.00052 0.00153 -0.00079
Zn6 -0.00037 0.00038 0.00004
Cu1 0.00019 0.00021 -0.00030
Cu2 0.01085 -0.00351 0.01270
Cu3 -0.00017 0.00017 0.00112
Cu4 -0.01459 -0.00366 0.00537
Cu5 0.00071 0.00068 0.00003
Cu6 -0.00089 -0.00028 -0.00019
Ag1 0.00070 -0.00011 0.00034
Ag2 0.00011 -0.00071 -0.00164
Ag3 -0.00074 0.00055 -0.00042
Ag4 0.00041 0.00133 -0.00068
Ag5 0.00085 0.00115 -0.00139
Na1 -0.00017 0.00067 -0.00053
I1 -0.00514 0.00020 0.00375
I2 -0.00051 0.00170 0.00094
I3 -0.00026 -0.00106 0.00067
I4 -0.00526 -0.00789 0.00167
I5 -0.00007 -0.00054 0.00097
I6 0.00014 0.00049 0.00041
I7 -0.00089 -0.00078 0.00073
I8 -0.00099 -0.00081 -0.00040
I9 0.00286 -0.00592 0.00447
I10 0.00090 0.00027 0.00078
I11 0.00044 0.00164 0.00811
I12 0.00006 0.00076 -0.00075
I13 0.00381 -0.00417 0.00280
I14 -0.00006 -0.00002 -0.00013
I15 -0.00117 -0.00045 -0.00013
I16 0.00188 0.00160 0.00476
I17 0.00074 -0.00006 0.00073
I18 0.00001 0.00089 -0.00036
I19 -0.00117 -0.00065 0.00050
I20 0.00007 -0.00050 -0.00034
I21 -0.00458 0.00022 0.00612
I22 0.02079 0.00143 -0.06713
I23 -0.00165 -0.00280 0.00105
I24 -0.00092 0.00014 0.00006

I22 moved by 0.00399 0.00541 -0.01341
Zn1 -0.00016 -0.00032 -0.00033
Zn2 0.00629 -0.01353 -0.01871
Zn3 -0.00030 -0.00015 0.00002
Zn4 0.00010 -0.00036 -0.00101
Zn5 -0.00112 0.00050 0.00100
Zn6 -0.00041 0.00186 0.00067
Cu1 -0.00020 0.00068 -0.00024
Cu2 -0.01049 0.00265 -0.01324
Cu3 0.00005 0.00007 0.00018
Cu4 0.01632 0.00450 -0.00482
Cu5 0.00058 0.00038 -0.00007
Cu6 0.00012 0.00030 0.00001
Ag1 -0.00087 -0.00017 0.00067
Ag2 -0.00023 0.00044 0.00035
Ag3 0.00010 0.00009 0.00042
Ag4 0.00028 0.00103 -0.00039
Ag5 0.00056 -0.00026 -0.00065
Na1 -0.00008 -0.00035 -0.00011
I1 0.00551 -0.00155 -0.00279
I2 0.00034 0.00164 -0.00029
I3 -0.00032 -0.00085 0.00008
I4 0.00405 0.00687 -0.00325
I5 0.00047 -0.00014 0.00043
I6 0.00052 -0.00007 -0.00082
I7 -0.00060 -0.00077 0.00066
I8 0.00021 -0.00008 -0.00109
I9 -0.00209 0.00543 -0.00388
I10 0.00102 0.00026 0.00019
I11 -0.00233 -0.00414 -0.00691
I12 0.00015 -0.00028 -0.00089
I13 0.00004 0.00249 -0.00199
I14 -0.00001 0.00007 -0.00001
I15 -0.00102 -0.00021 -0.00044
I16 -0.00086 -0.00232 -0.00540
I17 0.00078 -0.00018 -0.00005
I18 0.00008 0.00117 -0.00010
I19 -0.00100 -0.00005 -0.00025
I20 -0.00001 -0.00018 -0.00056
I21 0.00681 -0.00327 -0.00371
I22 -0.02158 -0.00203 0.06759
I23 0.00011 0.00099 -0.00029
I24 -0.00082 -0.00017 0.00005

I23 moved by 0.01500 0.00000 0.00000
Zn1 0.00096 -0.00008 -0.00025
Zn2 -0.00077 0.00123 -0.00056
Zn3 -0.00138 0.00029 0.00050
Zn4 0.00190 0.00498 -0.00214
Zn5 -0.00070 0.00078 -0.00022
Zn6 -0.00057 0.00113 0.00021
Cu1 -0.00043 0.00063 -0.00123
Cu2 0.00041 -0.00047 0.00004
Cu3 -0.00044 0.00009 0.00074
Cu4 0.00040 0.00033 0.00025
Cu5 0.01503 -0.00266 0.01490
Cu6 -0.00028 -0.00056 0.00011
Ag1 0.00008 -0.00010 0.00073
Ag2 -0.00002 0.00051 -0.00071
Ag3 -0.00044 0.00021 0.00040
Ag4 -0.00024 0.00119 -0.00049
Ag5 0.00339 -0.00575 -0.01122
Na1 -0.00034 0.00001 -0.00028
I1 0.00011 -0.00065 0.00059
I2 -0.00002 0.00170 0.00020
I3 -0.00011 -0.00114 0.00048
I4 -0.00057 -0.00061 -0.00071
I5 0.00059 0.00014 0.00338
I6 0.00028 0.00015 -0.00026
I7 -0.00059 -0.00103 0.00063
I8 0.00084 -0.00214 0.00144
I9 0.00040 -0.00023 0.00042
I10 0.00133 0.00014 0.00152
I11 -0.00088 -0.00120 0.00067
I12 0.00281 -0.00005 -0.00221
I13 0.00596 -0.00008 0.00069
I14 0.00851 0.00057 0.00250
I15 -0.00103 -0.00030 -0.00028
I16 0.00087 -0.00007 -0.00045
I17 0.00318 0.00365 -0.00132
I18 0.00003 -0.00135 -0.00136
I19 -0.00094 -0.00025 0.00009
I20 0.00406 -0.00060 -0.00230
I21 0.00127 -0.00250 0.00076
I22 0.00039 0.00113 -0.00036
I23 -0.04332 0.00584 -0.00797
I24 0.00026 -0.00289 0.00307

I23 moved by -0.01500 0.00000 0.00000
Zn1 0.00108 0.00028 -0.00021
Zn2 0.00003 0.00122 -0.00058
Zn3 0.00072 0.00007 -0.00031
Zn4 -0.00173 -0.00484 0.00009
Zn5 -0.00094 0.00125 0.00044
Zn6 -0.00018 0.00111 0.00050
Cu1 0.00041 0.00026 0.00070
Cu2 0.00072 -0.00047 0.00008
Cu3 0.00032 0.00015 0.00056
Cu4 0.00038 0.00032 0.00037
Cu5 -0.01441 0.00399 -0.01611
Cu6 -0.00049 0.00058 -0.00030
Ag1 -0.00025 -0.00019 0.00028
Ag2 -0.00010 -0.00077 -0.00057
Ag3 -0.00021 0.00045 -0.00041
Ag4 0.00092 0.00116 -0.00058
Ag5 -0.00187 0.00675 0.00932
Na1 0.00009 0.00030 -0.00036
I1 0.00016 -0.00066 0.00043
I2 -0.00015 0.00164 0.00046
I3 -0.00047 -0.00076 0.00027
I4 -0.00071 -0.00055 -0.00087
I5 -0.00020 -0.00083 -0.00196
I6 0.00038 0.00028 -0.00016
I7 -0.00089 -0.00051 0.00076
I8 -0.00167 0.00126 -0.00297
I9 0.00041 -0.00037 0.00022
I10 0.00059 0.00039 -0.00059
I11 -0.00099 -0.00123 0.00066
I12 -0.00255 0.00052 0.00050
I13 -0.00200 -0.00148 0.00009
I14 -0.00880 -0.00056 -0.00271
I15 -0.00116 -0.00032 -0.00029
I16 0.00010 -0.00069 -0.00029
I17 -0.00168 -0.00394 0.00202
I18 0.00004 0.00342 0.00089
I19 -0.00118 -0.00046 0.00019
I20 -0.00405 -0.00008 0.00145
I21 0.00109 -0.00058 0.00157
I22 -0.00110 -0.00071 0.00043
I23 0.04235 -0.00825 0.00992
I24 -0.00202 0.00285 -0.00295

I23 moved by -0.00427 0.01438 -0.00001
Zn1 0.00202 0.00059 0.00105
Zn2 -0.00134 0.00065 -0.00068
Zn3 0.00048 -0.00033 0.00031
Zn4 0.00285 0.04180 -0.01491
Zn5 -0.00061 0.00055 -0.00022
Zn6 -0.00044 0.00124 0.00067
Cu1 0.00030 0.00035 0.00018
Cu2 0.00024 -0.00066 0.00042
Cu3 0.00062 0.00010 0.00025
Cu4 0.00002 0.00030 0.00034
Cu5 -0.00464 0.00260 -0.00540
Cu6 -0.00042 -0.00072 0.00011
Ag1 -0.00063 -0.00024 -0.00027
Ag2 0.00024 -0.00127 -0.00111
Ag3 -0.00054 0.00100 0.00037
Ag4 0.00098 0.00133 -0.00058
Ag5 -0.00504 0.00844 0.01495
Na1 -0.00018 0.00004 -0.00032
I1 0.00002 -0.00076 0.00041
I2 -0.00015 0.00150 0.00005
I3 -0.00048 -0.00058 0.00017
I4 -0.00041 -0.00037 -0.00057
I5 -0.00013 -0.00016 0.00194
I6 0.00045 0.00033 -0.00029
I7 -0.00109 -0.00005 0.00041
I8 -0.00385 0.00515 -0.00630
I9 0.00030 -0.00025 0.00035
I10 0.00025 0.00125 0.00168
I11 -0.00091 -0.00134 0.00054
I12 -0.00143 0.00024 0.00002
I13 0.00092 -0.00102 0.00027
I14 -0.00238 -0.00028 -0.00127
I15 -0.00107 -0.00007 -0.00031
I16 0.00123 0.00018 -0.00045
I17 0.00313 0.00409 -0.00170
I18 -0.00193 0.01038 0.00322
I19 -0.00107 -0.00014 0.00002
I20 -0.00275 -0.00013 0.00131
I21 0.00073 0.00563 0.00255
I22 0.00122 0.00185 -0.00060
I23 0.01862 -0.08636 0.00779
I24 -0.00312 0.00514 -0.00440

I23 moved by 0.00427 -0.01438 0.00001
Zn1 0.00004 -0.00040 -0.00148
Zn2 0.00059 0.00180 -0.00046
Zn3 -0.00112 0.00071 -0.00013
Zn4 -0.00306 -0.04499 0.01424
Zn5 -0.00104 0.00148 0.00045
Zn6 -0.00032 0.00100 0.00003
Cu1 -0.00031 0.00054 -0.00072
Cu2 0.00087 -0.00028 -0.00030
Cu3 -0.00075 0.00014 0.00106
Cu4 0.00075 0.00035 0.00028
Cu5 0.00571 -0.00161 0.00509
Cu6 -0.00035 0.00073 -0.00030
Ag1 0.00046 -0.00005 0.00128
Ag2 -0.00036 0.00101 -0.00018
Ag3 -0.00011 -0.00035 -0.00036
Ag4 -0.00029 0.00103 -0.00048
Ag5 0.00617 -0.00724 -0.01612
Na1 -0.00007 0.00027 -0.00032
I1 0.00025 -0.00055 0.00061
I2 -0.00002 0.00184 0.00060
I3 -0.00010 -0.00132 0.00058
I4 -0.00087 -0.00078 -0.00100
I5 0.00053 -0.00050 -0.00047
I6 0.00021 0.00009 -0.00012
I7 -0.00040 -0.00148 0.00097
I8 0.00295 -0.00593 0.00466
I9 0.00052 -0.00035 0.00029
I10 0.00167 -0.00073 -0.00076
I11 -0.00095 -0.00109 0.00080
I12 0.00165 0.00025 -0.00167
I13 0.00286 -0.00056 0.00048
I14 0.00233 0.00030 0.00113
I15 -0.00112 -0.00055 -0.00026
I16 -0.00026 -0.00094 -0.00029
I17 -0.00165 -0.00437 0.00240
I18 0.00207 -0.00857 -0.00378
I19 -0.00105 -0.00057 0.00026
I20 0.00279 -0.00056 -0.00219
I21 0.00161 -0.00853 -0.00019
I22 -0.00189 -0.00141 0.00066
I23 -0.01935 0.08741 -0.00888
I24 0.00140 -0.00526 0.00460

I23 moved by -0.00399 -0.00541 0.01341
Zn1 0.00001 -0.00038 -0.00152
Zn2 0.00000 0.00150 -0.00039
Zn3 -0.00040 0.00043 0.00085
Zn4 -0.00207 -0.03316 0.01213
Zn5 -0.00030 0.00048 -0.00032
Zn6 0.00074 0.00146 -0.00048
Cu1 0.00019 0.00066 -0.00062
Cu2 0.00095 -0.00027 -0.00025
Cu3 0.00015 -0.00003 0.00075
Cu4 0.00065 0.00036 0.00031
Cu5 0.00957 -0.00196 0.00851
Cu6 -0.00038 0.00079 -0.00042
Ag1 -0.00026 -0.00070 0.00067
Ag2 -0.00014 0.00095 -0.00059
Ag3 -0.00005 0.00032 -0.00064
Ag4 -0.00026 0.00113 -0.00048
Ag5 -0.00614 0.01243 0.01626
Na1 -0.00024 0.00011 -0.00042
I1 0.00020 -0.00057 0.00060
I2 -0.00001 0.00184 0.00066
I3 -0.00038 -0.00112 0.00073
I4 -0.00055 -0.00058 -0.00036
I5 0.00098 0.00233 0.00858
I6 0.00006 0.00010 0.00006
I7 -0.00050 -0.00133 0.00129
I8 0.00300 -0.00472 0.00380
I9 0.00029 -0.00031 0.00034
I10 0.00120 0.00152 0.00397
I11 -0.00097 -0.00131 0.00086
I12 -0.00211 0.00059 0.00084
I13 0.00225 -0.00073 0.00025
I14 0.00112 -0.00028 0.00062
I15 -0.00112 -0.00046 -0.00033
I16 -0.00006 -0.00091 -0.00014
I17 -0.00211 -0.00522 0.00214
I18 -0.00016 0.00106 -0.00022
I19 -0.00112 -0.00047 0.00019
I20 -0.00347 0.00035 0.00127
I21 0.00080 -0.00227 0.00149
I22 -0.00177 -0.00139 0.00065
I23 0.00051 0.03496 -0.06522
I24 0.00188 -0.00520 0.00458

I23 moved by 0.00399 0.00541 -0.01341
Zn1 0.00205 0.00058 0.00108
Zn2 -0.00072 0.00094 -0.00075
Zn3 -0.00024 -0.00005 -0.00068
Zn4 0.00223 0.03149 -0.01385
Zn5 -0.00133 0.00155 0.00054
Zn6 -0.00151 0.00078 0.00119
Cu1 -0.00021 0.00023 0.00007
Cu2 0.00017 -0.00067 0.00036
Cu3 -0.00027 0.00027 0.00055
Cu4 0.00011 0.00029 0.00032
Cu5 -0.00898 0.00312 -0.00904
Cu6 -0.00039 -0.00077 0.00022
Ag1 0.00009 0.00043 0.00032
Ag2 0.00001 -0.00119 -0.00069
Ag3 -0.00060 0.00032 0.00064
Ag4 0.00095 0.00123 -0.00058
Ag5 0.00730 -0.01088 -0.01772
Na1 0.00000 0.00020 -0.00022
I1 0.00007 -0.00074 0.00042
I2 -0.00016 0.00149 -0.00001
I3 -0.00019 -0.00079 0.00002
I4 -0.00073 -0.00057 -0.00121
I5 -0.00061 -0.00309 -0.00731
I6 0.00060 0.00032 -0.00047
I7 -0.00099 -0.00020 0.00009
I8 -0.00390 0.00393 -0.00539
I9 0.00053 -0.00028 0.00030
I10 0.00074 -0.00098 -0.00294
I11 -0.00090 -0.00112 0.00048
I12 0.00240 -0.00013 -0.00253
I13 0.00152 -0.00086 0.00049
I14 -0.00114 0.00033 -0.00076
I15 -0.00108 -0.00017 -0.00023
I16 0.00103 0.00015 -0.00060
I17 0.00356 0.00488 -0.00144
I18 0.00023 0.00105 -0.00020
I19 -0.00101 -0.00024 0.00009
I20 0.00347 -0.00102 -0.00215
I21 0.00154 -0.00087 0.00085
I22 0.00109 0.00185 -0.00058
I23 -0.00117 -0.03584 0.06567
I24 -0.00355 0.00504 -0.00436

I24 moved by 0.01500 0.00000 0.00000
Zn1 0.00104 -0.00063 -0.00107
Zn2 -0.00075 0.00188 -0.00074
Zn3 -0.00165 0.00017 0.00014
Zn4 0.01471 -0.00078 0.02120
Zn5 -0.00076 0.00163 0.00006
Zn6 -0.00040 0.00145 0.00079
Cu1 0.00005 0.00051 -0.00054
Cu2 0.00056 -0.00020 0.00027
Cu3 0.00024 0.00015 0.00085
Cu4 0.00047 0.00019 0.00018
Cu5 0.00023 0.00057 -0.00031
Cu6 -0.00073 -0.00083 -0.00016
Ag1 -0.00031 -0.00017 0.00026
Ag2 -0.00115 -0.00096 0.00020
Ag3 -0.00133 0.00067 0.00094
Ag4 0.02664 0.00701 -0.01123
Ag5 0.00059 0.00090 -0.00075
Na1 -0.00011 -0.00008 -0.00047
I1 0.00027 -0.00035 0.00149
I2 0.00684 0.00187 0.00418
I3 0.00036 -0.00238 0.00183
I4 -0.00030 -0.00080 -0.00079
I5 0.00027 -0.00045 0.00077
I6 0.00275 0.00198 -0.00128
I7 -0.00072 -0.00049 0.00093
I8 -0.00002 -0.00059 -0.00039
I9 0.00025 -0.00035 0.00038
I10 0.00104 -0.00078 -0.00009
I11 0.00191 -0.00217 -0.00196
I12 -0.00003 0.00020 -0.00086
I13 0.00547 0.00204 -0.00127
I14 0.00010 -0.00004 -0.00004
I15 0.00223 -0.00154 -0.00309
I16 0.00070 -0.00019 -0.00028
I17 0.01017 0.00155 0.00349
I18 0.00035 0.00111 0.00152
I19 -0.00076 0.00028 0.00010
I20 0.00017 -0.00046 -0.00045
I21 0.00133 -0.00284 0.00040
I22 -0.00036 0.00007 -0.00007
I23 0.00039 -0.00288 0.00293
I24 -0.06978 -0.00425 -0.01707

I24 moved by -0.01500 0.00000 0.00000
Zn1 0.00101 0.00082 0.00062
Zn2 0.00001 0.00057 -0.00040
Zn3 0.00102 0.00021 0.00003
Zn4 -0.01488 0.00070 -0.02414
Zn5 -0.00088 0.00039 0.00015
Zn6 -0.00037 0.00080 -0.00008
Cu1 -0.00006 0.00039 0.00000
Cu2 0.00057 -0.00074 -0.00017
Cu3 -0.00036 0.00008 0.00045
Cu4 0.00030 0.00045 0.00045
Cu5 0.00106 0.00050 0.00026
Cu6 -0.00004 0.00086 -0.00003
Ag1 0.00014 -0.00011 0.00074
Ag2 0.00100 0.00084 -0.00153
Ag3 0.00068 -0.00003 -0.00094
Ag4 -0.02388 -0.00413 0.00939
Ag5 0.00082 -0.00001 -0.00127
Na1 -0.00015 0.00039 -0.00016
I1 -0.00001 -0.00096 -0.00046
I2 -0.00683 0.00146 -0.00341
I3 -0.00093 0.00048 -0.00106
I4 -0.00098 -0.00036 -0.00078
I5 0.00012 -0.00024 0.00063
I6 -0.00208 -0.00156 0.00087
I7 -0.00077 -0.00105 0.00047
I8 -0.00083 -0.00031 -0.00114
I9 0.00056 -0.00025 0.00026
I10 0.00089 0.00130 0.00104
I11 -0.00384 -0.00023 0.00340
I12 0.00024 0.00028 -0.00078
I13 -0.00166 -0.00359 0.00199
I14 -0.00017 0.00008 -0.00011
I15 -0.00436 0.00089 0.00243
I16 0.00027 -0.00057 -0.00046
I17 -0.00889 -0.00184 -0.00289
I18 -0.00026 0.00096 -0.00195
I19 -0.00136 -0.00099 0.00018
I20 -0.00011 -0.00021 -0.00044
I21 0.00102 -0.00022 0.00194
I22 -0.00036 0.00034 0.00015
I23 -0.00189 0.00115 -0.00220
I24 0.06623 0.00346 0.01895

I24 moved by -0.00427 0.01438 -0.00001
Zn1 0.00129 0.00014 0.00010
Zn2 0.00061 0.00128 -0.00093
Zn3 -0.00120 -0.00002 0.00000
Zn4 -0.00404 0.00200 -0.00821
Zn5 -0.00072 -0.00003 -0.00082
Zn6 -0.00068 0.00144 0.00104
Cu1 0.00002 0.00038 -0.00001
Cu2 0.00051 -0.00058 0.00009
Cu3 -0.00007 0.00018 0.00055
Cu4 0.00034 0.00034 0.00040
Cu5 0.00144 0.00050 0.00082
Cu6 -0.00049 0.00016 -0.00047
Ag1 -0.00020 -0.00005 0.00044
Ag2 -0.00244 0.02538 -0.00734
Ag3 -0.00008 0.00025 -0.00028
Ag4 -0.00213 -0.00090 0.00072
Ag5 0.00102 -0.00068 -0.00120
Na1 -0.00014 -0.00006 -0.00054
I1 0.00007 -0.00061 0.00042
I2 -0.00145 0.00139 -0.00071
I3 -0.00096 0.00238 -0.00114
I4 -0.00079 -0.00029 -0.00077
I5 0.00029 -0.00044 0.00044
I6 0.00391 0.00349 -0.00186
I7 -0.00081 -0.00058 0.00064
I8 -0.00080 -0.00010 -0.00132
I9 0.00030 -0.00024 0.00045
I10 -0.00069 0.00560 0.00387
I11 -0.00191 -0.00106 0.00166
I12 0.00006 0.00027 -0.00088
I13 0.00360 0.00148 -0.00080
I14 0.00003 0.00008 -0.00027
I15 -0.00224 0.00018 0.00124
I16 0.00027 -0.00044 -0.00033
I17 -0.00073 -0.00104 -0.00030
I18 0.00000 0.00141 0.00168
I19 -0.00094 -0.00006 0.00006
I20 0.00012 -0.00027 -0.00035
I21 -0.00086 0.00431 0.00424
I22 -0.00053 0.00029 0.00021
I23 -0.00385 0.00412 -0.00495
I24 0.01487 -0.04961 0.01443

I24 moved by 0.00427 -0.01438 0.00001
Zn1 0.00077 0.00004 -0.00054
Zn2 -0.00134 0.00117 -0.00021
Zn3 0.00056 0.00040 0.00017
Zn4 0.00419 -0.00231 0.00636
Zn5 -0.00091 0.00204 0.00102
Zn6 -0.00009 0.00081 -0.00032
Cu1 -0.00004 0.00052 -0.00053
Cu2 0.00061 -0.00035 0.00002
Cu3 -0.00005 0.00006 0.00075
Cu4 0.00043 0.00030 0.00022
Cu5 -0.00013 0.00057 -0.00086
Cu6 -0.00028 -0.00014 0.00027
Ag1 0.00002 -0.00023 0.00056
Ag2 0.00238 -0.02779 0.00668
Ag3 -0.00056 0.00040 0.00029
Ag4 0.00267 0.00325 -0.00172
Ag5 0.00039 0.00157 -0.00084
Na1 -0.00011 0.00037 -0.00010
I1 0.00020 -0.00070 0.00060
I2 0.00127 0.00195 0.00136
I3 0.00041 -0.00431 0.00194
I4 -0.00049 -0.00087 -0.00079
I5 0.00010 -0.00026 0.00096
I6 -0.00330 -0.00312 0.00147
I7 -0.00068 -0.00096 0.00075
I8 -0.00005 -0.00079 -0.00021
I9 0.00051 -0.00036 0.00019
I10 0.00256 -0.00487 -0.00279
I11 0.00004 -0.00137 -0.00031
I12 0.00014 0.00021 -0.00077
I13 0.00019 -0.00308 0.00155
I14 -0.00010 -0.00004 0.00012
I15 0.00004 -0.00080 -0.00181
I16 0.00070 -0.00032 -0.00040
I17 0.00227 0.00079 0.00099
I18 0.00009 0.00066 -0.00212
I19 -0.00118 -0.00065 0.00022
I20 -0.00006 -0.00040 -0.00055
I21 0.00326 -0.00754 -0.00201
I22 -0.00020 0.00011 -0.00013
I23 0.00231 -0.00579 0.00560
I24 -0.01655 0.05184 -0.01511

I24 moved by -0.00399 -0.00541 0.01341
Zn1 0.00074 -0.00039 -0.00083
Zn2 -0.00070 0.00059 -0.00007
Zn3 0.00067 0.00022 0.00019
Zn4 0.01690 -0.00284 0.03013
Zn5 -0.00052 0.00241 -0.00018
Zn6 0.00007 0.00083 -0.00088
Cu1 0.00011 0.00039 -0.00082
Cu2 0.00071 -0.00077 -0.00035
Cu3 0.00032 0.00013 0.00009
Cu4 0.00052 0.00021 0.00014
Cu5 -0.00003 0.00051 -0.00081
Cu6 -0.00019 0.00006 0.00041
Ag1 -0.00054 0.00004 -0.00012
Ag2 0.00229 -0.01238 0.00147
Ag3 -0.00041 0.00014 0.00025
Ag4 -0.01772 -0.00191 0.00503
Ag5 0.00049 0.00104 -0.00060
Na1 -0.00021 0.00026 -0.00018
I1 0.00035 -0.00020 0.00230
I2 0.00018 0.00178 0.00097
I3 0.00078 -0.00403 0.00247
I4 -0.00051 -0.00096 -0.00032
I5 0.00003 -0.00037 0.00106
I6 -0.00382 -0.00317 0.00132
I7 -0.00066 -0.00061 0.00133
I8 -0.00029 -0.00075 -0.00004
I9 0.00021 -0.00039 0.00047
I10 0.00100 0.00018 0.00021
I11 -0.00359 -0.00020 0.00344
I12 0.00012 0.00021 -0.00063
I13 -0.00106 -0.00395 0.00184
I14 -0.00011 0.00004 0.00013
I15 -0.00345 0.00095 0.00173
I16 0.00048 -0.00029 -0.00056
I17 0.00093 -0.00014 0.00033
I18 0.00159 0.00284 0.00573
I19 -0.00127 -0.00078 0.00033
I20 0.00002 -0.00032 -0.00055
I21 0.00162 -0.00299 0.00076
I22 -0.00034 0.00027 0.00003
I23 0.00263 -0.00532 0.00525
I24 0.00263 0.02968 -0.06047

I24 moved by 0.00399 0.00541 -0.01341
Zn1 0.00130 0.00059 0.00040
Zn2 -0.00003 0.00186 -0.00106
Zn3 -0.00130 0.00016 -0.00001
Zn4 -0.01793 0.00264 -0.03321
Zn5 -0.00112 -0.00038 0.00039
Zn6 -0.00085 0.00141 0.00158
Cu1 -0.00012 0.00051 0.00027
Cu2 0.00042 -0.00018 0.00046
Cu3 -0.00045 0.00011 0.00121
Cu4 0.00026 0.00043 0.00048
Cu5 0.00133 0.00056 0.00077
Cu6 -0.00057 -0.00005 -0.00059
Ag1 0.00037 -0.00032 0.00113
Ag2 -0.00230 0.01151 -0.00279
Ag3 -0.00023 0.00051 -0.00025
Ag4 0.01920 0.00434 -0.00611
Ag5 0.00092 -0.00015 -0.00143
Na1 -0.00004 0.00006 -0.00045
I1 -0.00006 -0.00109 -0.00122
I2 -0.00039 0.00156 -0.00037
I3 -0.00132 0.00208 -0.00167
I4 -0.00076 -0.00020 -0.00124
I5 0.00036 -0.00032 0.00035
I6 0.00441 0.00354 -0.00172
I7 -0.00083 -0.00093 0.00006
I8 -0.00056 -0.00015 -0.00150
I9 0.00060 -0.00020 0.00017
I10 0.00093 0.00032 0.00073
I11 0.00163 -0.00219 -0.00202
I12 0.00009 0.00028 -0.00102
I13 0.00488 0.00243 -0.00111
I14 0.00004 0.00000 -0.00027
I15 0.00129 -0.00159 -0.00234
I16 0.00049 -0.00046 -0.00018
I17 0.00065 -0.00009 0.00036
I18 -0.00152 -0.00083 -0.00628
I19 -0.00085 0.00007 -0.00004
I20 0.00004 -0.00035 -0.00035
I21 0.00072 -0.00006 0.00159
I22 -0.00039 0.00013 0.00005
I23 -0.00421 0.00369 -0.00461
I24 -0.00409 -0.02922 0.06187
```

### The modes' shifts

Each relaxed mode's eigenvector was applied to the two cells' dynamical matrices, which gives its frequency in each to first order and keeps the modes paired. The bulk modulus from the two cells is 0.5553/0.02400 = 23.1 GPa. For the highest mode the slope is (194.12 − 186.21)/0.5553 = 14.24 cm⁻¹ per GPa, and its Grüneisen parameter, the modulus times the slope over the frequency, is 23.1 × 14.24/190.1 = 1.73. An error bar is half the difference between the slopes from squeezing and from stretching, so it holds both the noise and the curvature.

| cm⁻¹ | Symmetry | Squeezed | Stretched | Slope (cm⁻¹ per GPa) | Grüneisen parameter | Kinetic energy and motion |
| --- | --- | --- | --- | --- | --- | --- |
| 23.70 | A | 23.58 | 23.86 | -0.50 ± 0.07 | -0.49 | I 58%, Ag 32% |
| 24.34 | A | 24.07 | 24.63 | -1.01 ± 0.07 | -0.96 | I 52%, Ag 41% |
| 25.52 | A | 25.29 | 25.76 | -0.85 ± 0.06 | -0.77 | I 51%, Ag 44% |
| 26.42 | A | 26.53 | 26.36 | 0.30 ± 0.08 | 0.26 | I 52%, Ag 41% |
| 27.33 | A | 27.33 | 27.36 | -0.07 ± 0.07 | -0.06 | I 58%, Ag 27% |
| 28.10 | A | 28.09 | 28.15 | -0.10 ± 0.06 | -0.09 | I 55%, Ag 32% |
| 28.63 | A | 28.64 | 28.66 | -0.04 ± 0.08 | -0.03 | I 58%, Ag 31% |
| 29.30 | A | 29.35 | 29.29 | 0.12 ± 0.08 | 0.09 | I 55%, Ag 35% |
| 29.55 | A | 29.52 | 29.60 | -0.14 ± 0.06 | -0.11 | I 53%, Ag 37% |
| 29.87 | A | 29.96 | 29.82 | 0.24 ± 0.06 | 0.19 | I 55%, Ag 37% |
| 31.04 | A | 31.20 | 30.93 | 0.49 ± 0.07 | 0.37 | I 57%, Ag 31% |
| 31.69 | A | 31.62 | 31.78 | -0.29 ± 0.05 | -0.21 | I 60%, Ag 21% |
| 32.64 | A | 32.77 | 32.57 | 0.36 ± 0.07 | 0.25 | I 62%, Ag 25% |
| 33.37 | A | 33.48 | 33.28 | 0.35 ± 0.05 | 0.24 | I 55%, Ag 33% |
| 34.89 | A | 35.15 | 34.67 | 0.88 ± 0.06 | 0.58 | I 51%, Ag 35% |
| 35.56 | A | 35.86 | 35.31 | 0.98 ± 0.06 | 0.64 | I 62%, Ag 17% |
| 37.32 | A | 37.65 | 37.05 | 1.08 ± 0.06 | 0.67 | I 57%, Ag 28% |
| 38.30 | A | 38.72 | 37.94 | 1.41 ± 0.06 | 0.85 | I 63%, Ag 16% |
| 38.62 | A | 38.92 | 38.36 | 1.02 ± 0.05 | 0.61 | I 66% |
| 39.03 | A | 39.26 | 38.85 | 0.75 ± 0.05 | 0.45 | I 60%, Ag 16% |
| 39.54 | A | 39.75 | 39.38 | 0.66 ± 0.07 | 0.39 | I 63%, Cu 16% |
| 40.73 | A | 41.00 | 40.50 | 0.90 ± 0.04 | 0.51 | I 61%, Cu 20% |
| 41.61 | A | 42.04 | 41.23 | 1.47 ± 0.06 | 0.82 | I 61%, Cu 18% |
| 43.07 | A | 43.43 | 42.75 | 1.23 ± 0.06 | 0.66 | I 65%, Cu 16% |
| 43.19 | A | 43.50 | 42.92 | 1.04 ± 0.05 | 0.56 | I 62%, Cu 21% |
| 45.40 | A | 45.79 | 45.07 | 1.29 ± 0.05 | 0.66 | I 68%, Cu 19% |
| 45.86 | A | 46.21 | 45.55 | 1.19 ± 0.05 | 0.60 | I 66% |
| 48.19 | A | 48.56 | 47.86 | 1.26 ± 0.05 | 0.61 | I 63%, Cu 20% |
| 48.50 | A | 48.76 | 48.28 | 0.86 ± 0.05 | 0.41 | I 59%, Cu 23% |
| 49.28 | A | 49.87 | 48.75 | 2.01 ± 0.05 | 0.94 | I 68% |
| 49.53 | A | 49.85 | 49.25 | 1.08 ± 0.04 | 0.51 | I 63%, Cu 16% |
| 50.46 | A | 50.70 | 50.26 | 0.80 ± 0.04 | 0.37 | I 59%, Cu 21% |
| 51.57 | A | 52.00 | 51.18 | 1.49 ± 0.03 | 0.67 | I 64%, Cu 16% |
| 51.99 | A | 52.54 | 51.49 | 1.89 ± 0.04 | 0.84 | I 66%, Cu 19% |
| 53.30 | A | 53.47 | 53.16 | 0.57 ± 0.02 | 0.25 | I 62%, Zn 17% |
| 53.83 | A | 54.26 | 53.45 | 1.46 ± 0.05 | 0.63 | I 64%, Zn 17% |
| 54.53 | A | 54.93 | 54.17 | 1.37 ± 0.04 | 0.58 | I 60%, Cu 21% |
| 55.67 | A | 56.02 | 55.36 | 1.18 ± 0.04 | 0.49 | I 70% |
| 55.71 | A | 56.36 | 55.13 | 2.22 ± 0.05 | 0.92 | I 68%, Cu 15% |
| 56.75 | A | 57.12 | 56.42 | 1.26 ± 0.03 | 0.51 | I 69%, Zn 15% |
| 58.31 | A | 58.81 | 57.86 | 1.73 ± 0.04 | 0.68 | I 65%, Zn 16% |
| 58.71 | A | 59.16 | 58.31 | 1.51 ± 0.04 | 0.60 | I 63%, Zn 17% |
| 59.37 | A | 59.88 | 58.92 | 1.73 ± 0.04 | 0.67 | I 66%, Zn 18% |
| 59.67 | A | 60.04 | 59.33 | 1.28 ± 0.04 | 0.50 | I 63%, Zn 21% |
| 61.50 | A | 62.02 | 61.02 | 1.80 ± 0.03 | 0.68 | I 66%, Zn 17% |
| 61.78 | A | 62.65 | 60.98 | 3.02 ± 0.05 | 1.13 | I 70%, Zn 20% |
| 62.26 | A | 63.21 | 61.39 | 3.28 ± 0.05 | 1.22 | I 70%, Zn 17% |
| 63.94 | A | 64.47 | 63.46 | 1.81 ± 0.03 | 0.66 | I 59%, Cu 22%, Zn 16% |
| 64.74 | A | 65.39 | 64.15 | 2.23 ± 0.04 | 0.80 | I 62%, Zn 18% |
| 69.91 | A | 70.85 | 69.03 | 3.27 ± 0.04 | 1.08 | I 66%, Cu 20% |
| 70.29 | A | 71.18 | 69.47 | 3.07 ± 0.04 | 1.01 | I 68%, Cu 18% |
| 79.79 | A | 81.53 | 78.10 | 6.19 ± 0.08 | 1.80 | I 93% |
| 86.97 | A | 89.09 | 84.97 | 7.42 ± 0.02 | 1.97 | I 98% |
| 90.52 | A | 91.90 | 89.17 | 4.92 ± 0.09 | 1.26 | I 86% |
| 92.90 | A | 94.53 | 91.31 | 5.81 ± 0.10 | 1.45 | I 86% |
| 96.94 | A | 98.42 | 95.50 | 5.27 ± 0.10 | 1.26 | I 83% |
| 98.02 | A | 99.56 | 96.53 | 5.45 ± 0.10 | 1.29 | I 82% |
| 99.62 | A | 101.09 | 98.18 | 5.24 ± 0.11 | 1.22 | I 82% |
| 100.87 | A | 102.37 | 99.39 | 5.37 ± 0.11 | 1.23 | I 71%, Ag 18% |
| 101.50 | A | 102.92 | 100.10 | 5.08 ± 0.10 | 1.16 | I 73%, Ag 16% |
| 102.42 | A | 104.06 | 100.82 | 5.85 ± 0.12 | 1.32 | I 66%, Ag 24% |
| 104.35 | A | 106.11 | 102.63 | 6.27 ± 0.13 | 1.39 | I 66%, Ag 22% |
| 105.41 | A | 107.32 | 103.53 | 6.83 ± 0.15 | 1.50 | I 63%, Ag 32% |
| 106.64 | A | 108.43 | 104.87 | 6.40 ± 0.14 | 1.39 | I 66%, Ag 26% |
| 107.19 | A | 108.97 | 105.43 | 6.38 ± 0.15 | 1.38 | I 58%, Ag 34% |
| 108.27 | A | 109.95 | 106.62 | 5.99 ± 0.15 | 1.28 | I 66%, Ag 28% |
| 109.97 | A | 111.40 | 108.56 | 5.11 ± 0.14 | 1.08 | I 70%, Ag 23% |
| 111.20 | A | 112.98 | 109.43 | 6.38 ± 0.17 | 1.33 | I 67%, Ag 26% |
| 111.82 | A | 113.69 | 109.97 | 6.70 ± 0.18 | 1.39 | I 62%, Ag 27% |
| 113.55 | A | 115.48 | 111.64 | 6.92 ± 0.18 | 1.41 | I 65%, Ag 26% |
| 113.98 | A | 115.82 | 112.15 | 6.61 ± 0.16 | 1.34 | I 63%, Ag 22% |
| 116.23 | A | 118.22 | 114.26 | 7.13 ± 0.18 | 1.42 | I 63%, Ag 31% |
| 117.54 | A | 119.37 | 115.73 | 6.55 ± 0.17 | 1.29 | I 64%, Ag 27% |
| 118.35 | A | 120.22 | 116.48 | 6.74 ± 0.18 | 1.32 | I 65%, Ag 18%, Cu 16% |
| 118.75 | A | 120.75 | 116.76 | 7.19 ± 0.20 | 1.40 | I 61%, Ag 29% |
| 119.70 | A | 121.40 | 118.02 | 6.08 ± 0.16 | 1.18 | I 72%, Ag 17% |
| 120.63 | A | 122.55 | 118.74 | 6.86 ± 0.19 | 1.32 | I 62%, Ag 24% |
| 122.06 | A | 123.80 | 120.34 | 6.23 ± 0.17 | 1.18 | I 71%, Cu 15% |
| 124.40 | A | 125.98 | 122.82 | 5.69 ± 0.18 | 1.06 | I 61%, Cu 29% |
| 125.06 | A | 127.03 | 123.09 | 7.09 ± 0.21 | 1.31 | I 58%, Cu 20%, Ag 20% |
| 126.08 | A | 127.74 | 124.42 | 5.97 ± 0.19 | 1.10 | I 56%, Cu 29%; stretches Cu–I |
| 126.72 | A | 128.51 | 124.92 | 6.45 ± 0.20 | 1.18 | I 59%, Cu 21%, Ag 18% |
| 128.09 | A | 129.73 | 126.43 | 5.95 ± 0.19 | 1.07 | I 69%, Cu 21% |
| 129.09 | A | 131.13 | 127.04 | 7.35 ± 0.22 | 1.32 | I 62%, Cu 21%, Ag 16% |
| 129.92 | A | 131.85 | 127.98 | 6.98 ± 0.21 | 1.24 | I 68%, Cu 25%; stretches Cu–I |
| 130.40 | A | 132.11 | 128.69 | 6.16 ± 0.19 | 1.09 | I 74%, Cu 21% |
| 131.35 | A | 133.38 | 129.31 | 7.32 ± 0.22 | 1.29 | I 62%, Cu 33%; stretches Cu–I |
| 132.90 | A | 134.88 | 130.91 | 7.15 ± 0.21 | 1.24 | I 56%, Cu 23%, Ag 21% |
| 133.80 | A | 136.01 | 131.59 | 7.96 ± 0.25 | 1.38 | Cu 50%, I 46%; stretches Cu–I |
| 135.41 | A | 137.62 | 133.19 | 7.98 ± 0.26 | 1.36 | Cu 52%, I 45%; stretches Cu–I |
| 135.95 | A | 138.17 | 133.71 | 8.03 ± 0.26 | 1.37 | Cu 50%, I 47%; stretches Cu–I |
| 136.34 | A | 138.93 | 133.75 | 9.34 ± 0.29 | 1.59 | Cu 53%, I 45%; stretches Cu–I |
| 137.21 | A | 139.55 | 134.86 | 8.43 ± 0.26 | 1.42 | Cu 49%, I 49%; stretches Cu–I |
| 137.83 | A | 140.18 | 135.46 | 8.51 ± 0.27 | 1.43 | Cu 50%, I 48%; stretches Cu–I |
| 138.14 | A | 140.63 | 135.65 | 8.98 ± 0.29 | 1.50 | Cu 51%, I 48%; stretches Cu–I |
| 138.57 | A | 141.04 | 136.10 | 8.90 ± 0.27 | 1.49 | I 50%, Cu 48%; stretches Cu–I |
| 139.13 | A | 141.69 | 136.58 | 9.20 ± 0.28 | 1.53 | Cu 52%, I 46%; stretches Cu–I |
| 139.36 | A | 141.95 | 136.76 | 9.35 ± 0.30 | 1.55 | I 50%, Cu 49%; stretches Cu–I |
| 140.34 | A | 143.01 | 137.67 | 9.61 ± 0.31 | 1.58 | I 51%, Cu 47%; stretches Cu–I |
| 140.64 | A | 143.09 | 138.17 | 8.86 ± 0.29 | 1.46 | Cu 51%, I 48%; stretches Cu–I |
| 141.40 | A | 143.94 | 138.85 | 9.15 ± 0.30 | 1.50 | I 50%, Cu 48%; stretches Cu–I |
| 142.84 | A | 145.55 | 140.13 | 9.76 ± 0.30 | 1.58 | Cu 50%, I 49%; stretches Cu–I |
| 164.49 | A | 166.54 | 162.43 | 7.40 ± 0.25 | 1.04 | Zn 66%, I 33%; stretches Zn–I |
| 165.97 | A | 168.06 | 163.89 | 7.50 ± 0.23 | 1.05 | Zn 62%, I 33%; stretches Zn–I |
| 166.53 | A | 168.56 | 164.51 | 7.29 ± 0.22 | 1.01 | Zn 62%, I 34%; stretches Zn–I |
| 168.57 | A | 170.80 | 166.34 | 8.03 ± 0.23 | 1.10 | Zn 58%, I 32%; stretches Zn–I |
| 169.38 | A | 172.17 | 166.61 | 10.02 ± 0.26 | 1.37 | Zn 39%, Na 31%, I 29%; stretches Zn–I |
| 170.09 | A | 172.16 | 168.01 | 7.46 ± 0.24 | 1.02 | Zn 62%, I 32%; stretches Zn–I |
| 170.58 | A | 172.94 | 168.22 | 8.50 ± 0.26 | 1.15 | Zn 47%, I 29%, Na 24%; stretches Zn–I |
| 171.82 | A | 174.41 | 169.25 | 9.29 ± 0.24 | 1.25 | Zn 46%, I 28%, Na 25%; stretches Zn–I |
| 172.41 | A | 174.86 | 169.97 | 8.80 ± 0.25 | 1.18 | Zn 53%, I 29%, Na 17%; stretches Zn–I |
| 173.01 | A | 174.96 | 171.05 | 7.03 ± 0.22 | 0.94 | Zn 64%, I 32%; stretches Zn–I |
| 173.85 | A | 176.01 | 171.68 | 7.80 ± 0.23 | 1.04 | Zn 60%, I 33%; stretches Zn–I |
| 175.69 | A | 177.77 | 173.59 | 7.53 ± 0.23 | 0.99 | Zn 60%, I 31%; stretches Zn–I |
| 176.74 | A | 179.09 | 174.38 | 8.48 ± 0.26 | 1.11 | Zn 56%, I 28%, Na 15%; stretches Zn–I |
| 177.15 | A | 178.99 | 175.30 | 6.65 ± 0.22 | 0.87 | Zn 65%, I 31%; stretches Zn–I |
| 179.90 | A | 182.25 | 177.55 | 8.47 ± 0.26 | 1.09 | Zn 66%, I 32%; stretches Zn–I |
| 181.95 | A | 183.85 | 180.03 | 6.88 ± 0.23 | 0.87 | Zn 66%, I 31%; stretches Zn–I |
| 183.63 | A | 185.74 | 181.52 | 7.60 ± 0.23 | 0.96 | Zn 68%, I 30%; stretches Zn–I |
| 184.39 | A | 186.54 | 182.25 | 7.71 ± 0.23 | 0.97 | Zn 65%, I 29%; stretches Zn–I |
| 185.19 | A | 187.58 | 182.81 | 8.60 ± 0.25 | 1.07 | Zn 61%, I 29%; stretches Zn–I |
| 186.20 | A | 188.40 | 184.01 | 7.89 ± 0.24 | 0.98 | Zn 66%, I 30%; stretches Zn–I |
| 190.14 | A | 194.12 | 186.21 | 14.24 ± 0.35 | 1.73 | Na 71% |

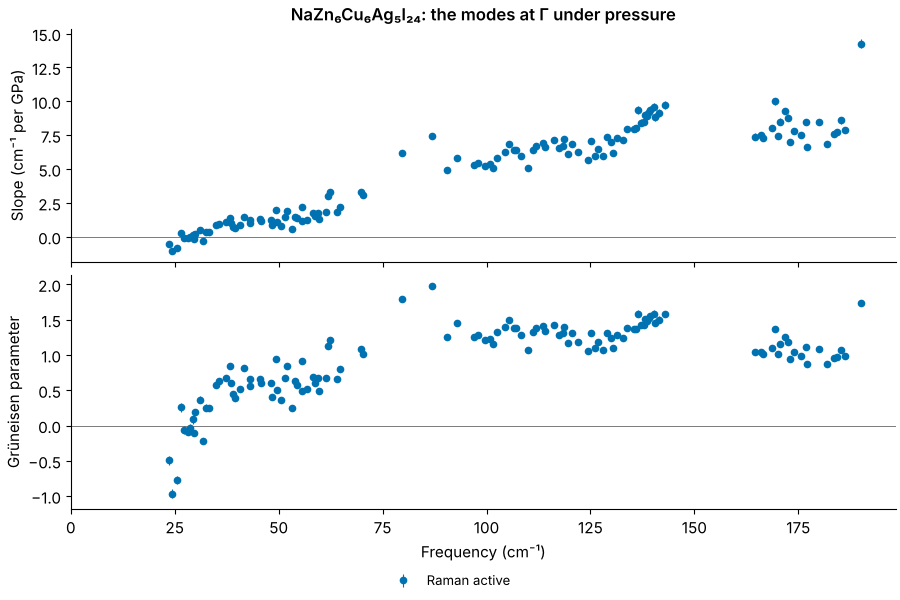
The slope with pressure (top) and the Grüneisen parameter (bottom) of each mode at Γ of ordering F2-51 (P1). An error bar is half the difference between the slopes from squeezing and from stretching.

The error bars are numerical, and rounded up. They leave out the functional's own error, which is usually the larger, and all effects of temperature.


```
Our DFT code, r²SCAN+rVV10, the forces in the squeezed cell: 42 atoms (P1 at rest), 3×3×2 k-points, 500 eV, 8 s (median of 253 runs) on one NVIDIA GB200 GPU
Our DFT code, r²SCAN+rVV10, the forces in the stretched cell: 42 atoms (P1 at rest), 3×3×2 k-points, 500 eV, 9 s (median of 253 runs) on one NVIDIA GB200 GPU
```

## The linear electro-optic effect: polymorph F2 of NaZn6Cu6Ag5I24

### Ordering F2-51 (P1)

It stands for 48% of the polymorph at 300 K. Its modes are its own, so what follows isn't averaged with other orderings.

The modes are from r²SCAN+rVV10, and the response to a field from r²SCAN, in our DFT code.

A field changes the inverse of ε∞ by r times the field, which is the linear electro-optic effect. In a field too fast for the crystal to change its shape, r has two parts. The electrons' is −4d/n⁴ along a principal axis, from the second-harmonic tensor d that was calculated for the second harmonics, in r²SCAN. In pm/V, with the light's pairs xx, yy, zz, yz, xz and xy as rows and the field along x, y and z as columns, it is:

```
 0.621   0.671  -0.881
 0.136  -1.403   0.604
-0.803   0.758   0.335
-0.246   0.605   0.756
-0.881  -0.244  -0.804
 0.672   0.130  -0.245
```

The ions' part comes from modes that both carry a dipole p and have a Raman tensor R. A field E moves the mode by p·E/ω², which changes ε∞ by 4πR/V times that. The dipoles and tensors are those calculated for the infrared and Raman spectra. The tensors are from frozen modes in r²SCAN, in version 0.2.0. Each mode gives the following to r₂₂, the largest entry of the whole, and to its own largest entry, in pm/V:

| cm⁻¹ | Symmetry | Size of p (e/√amu) | Size of R (Å²/√amu) | To r₂₂ | Its largest |
| --- | --- | --- | --- | --- | --- |
| 23.7 | A | 0.0140 | 0.261 | -0.0275 | 0.0338 |
| 24.3 | A | 0.0229 | 0.222 | -0.0561 | 0.0561 |
| 25.5 | A | 0.0136 | 0.181 | -0.0141 | 0.0141 |
| 26.4 | A | 0.0090 | 0.221 | -0.0044 | 0.0115 |
| 27.3 | A | 0.0180 | 0.248 | -0.0132 | 0.0256 |
| 28.1 | A | 0.0153 | 0.148 | 0.0046 | 0.0227 |
| 28.6 | A | 0.0222 | 0.228 | 0.0034 | 0.0450 |
| 29.3 | A | 0.0103 | 0.210 | -0.0012 | 0.0122 |
| 29.5 | A | 0.0176 | 0.228 | -0.0109 | 0.0207 |
| 29.9 | A | 0.0099 | 0.175 | -0.0031 | 0.0097 |
| 31.0 | A | 0.0189 | 0.332 | -0.0215 | 0.0255 |
| 31.7 | A | 0.0161 | 0.351 | 0.0007 | 0.0316 |
| 32.6 | A | 0.0254 | 0.425 | -0.0694 | 0.0694 |
| 33.4 | A | 0.0185 | 0.272 | -0.0053 | 0.0226 |
| 34.9 | A | 0.0429 | 0.534 | -0.0899 | 0.1153 |
| 35.6 | A | 0.0238 | 0.260 | -0.0017 | 0.0249 |
| 37.3 | A | 0.0331 | 0.418 | -0.0472 | 0.0472 |
| 38.3 | A | 0.0219 | 0.309 | -0.0024 | 0.0216 |
| 38.6 | A | 0.0191 | 0.327 | 0.0021 | 0.0255 |
| 39.0 | A | 0.0498 | 0.578 | 0.0067 | 0.0943 |
| 39.5 | A | 0.0463 | 0.633 | -0.0097 | 0.1108 |
| 40.7 | A | 0.0173 | 0.261 | -0.0149 | 0.0149 |
| 41.6 | A | 0.0315 | 0.452 | -0.0544 | 0.0544 |
| 43.1 | A | 0.0398 | 0.413 | 0.0071 | 0.0480 |
| 43.2 | A | 0.0210 | 0.256 | -0.0062 | 0.0112 |
| 45.4 | A | 0.0350 | 0.417 | 0.0013 | 0.0398 |
| 45.9 | A | 0.0132 | 0.259 | 0.0002 | 0.0062 |
| 48.2 | A | 0.0395 | 0.529 | 0.0010 | 0.0348 |
| 48.5 | A | 0.0223 | 0.285 | 0.0013 | 0.0139 |
| 49.3 | A | 0.0420 | 0.386 | -0.0247 | 0.0310 |
| 49.5 | A | 0.0130 | 0.284 | -0.0001 | 0.0117 |
| 50.5 | A | 0.0265 | 0.301 | -0.0019 | 0.0171 |
| 51.6 | A | 0.0169 | 0.193 | 0.0015 | 0.0088 |
| 52.0 | A | 0.0339 | 0.638 | -0.0232 | 0.0450 |
| 53.3 | A | 0.0381 | 0.504 | 0.0005 | 0.0423 |
| 53.8 | A | 0.0142 | 0.492 | -0.0040 | 0.0156 |
| 54.5 | A | 0.1189 | 0.867 | -0.1768 | 0.1768 |
| 55.7 | A | 0.0476 | 0.476 | -0.0270 | 0.0465 |
| 55.7 | A | 0.0404 | 0.758 | -0.0492 | 0.0592 |
| 56.7 | A | 0.0546 | 0.610 | 0.0051 | 0.0417 |
| 58.3 | A | 0.0999 | 1.211 | 0.0270 | 0.1663 |
| 58.7 | A | 0.0921 | 1.456 | 0.0022 | 0.1872 |
| 59.4 | A | 0.0067 | 0.275 | -0.0003 | 0.0021 |
| 59.7 | A | 0.0771 | 1.418 | -0.1734 | 0.1978 |
| 61.5 | A | 0.0717 | 1.108 | -0.0896 | 0.1095 |
| 61.8 | A | 0.0312 | 0.354 | 0.0018 | 0.0139 |
| 62.3 | A | 0.0469 | 0.592 | -0.0244 | 0.0398 |
| 63.9 | A | 0.0412 | 0.544 | -0.0314 | 0.0333 |
| 64.7 | A | 0.0413 | 0.592 | 0.0047 | 0.0260 |
| 69.9 | A | 0.0614 | 0.526 | -0.0103 | 0.0258 |
| 70.3 | A | 0.0497 | 0.479 | -0.0251 | 0.0251 |
| 79.8 | A | 0.0061 | 0.920 | 0.0050 | 0.0051 |
| 87.0 | A | 0.0085 | 2.662 | -0.0182 | 0.0183 |
| 90.5 | A | 0.0374 | 0.508 | 0.0032 | 0.0149 |
| 92.9 | A | 0.0101 | 0.121 | -0.0001 | 0.0008 |
| 96.9 | A | 0.0441 | 0.429 | -0.0023 | 0.0121 |
| 98.0 | A | 0.0400 | 0.555 | -0.0051 | 0.0133 |
| 99.6 | A | 0.0596 | 0.506 | 0.0015 | 0.0204 |
| 100.9 | A | 0.0298 | 0.340 | -0.0005 | 0.0076 |
| 101.5 | A | 0.0823 | 0.582 | -0.0128 | 0.0302 |
| 102.4 | A | 0.0595 | 0.526 | -0.0009 | 0.0192 |
| 104.4 | A | 0.1396 | 1.092 | 0.0021 | 0.0663 |
| 105.4 | A | 0.1276 | 1.052 | -0.0005 | 0.0597 |
| 106.6 | A | 0.0452 | 0.942 | -0.0065 | 0.0238 |
| 107.2 | A | 0.2146 | 1.337 | -0.0813 | 0.1401 |
| 108.3 | A | 0.1726 | 0.746 | -0.0104 | 0.0684 |
| 110.0 | A | 0.1592 | 1.085 | 0.0085 | 0.1151 |
| 111.2 | A | 0.1093 | 0.877 | -0.0129 | 0.0473 |
| 111.8 | A | 0.2205 | 1.261 | -0.0152 | 0.0857 |
| 113.5 | A | 0.1013 | 1.200 | 0.0027 | 0.0543 |
| 114.0 | A | 0.0980 | 0.633 | 0.0017 | 0.0379 |
| 116.2 | A | 0.1504 | 1.454 | -0.0134 | 0.0993 |
| 117.5 | A | 0.1488 | 0.736 | -0.0035 | 0.0458 |
| 118.3 | A | 0.1862 | 1.002 | -0.0401 | 0.0861 |
| 118.7 | A | 0.1528 | 0.836 | 0.0021 | 0.0450 |
| 119.7 | A | 0.1535 | 1.390 | 0.0145 | 0.0879 |
| 120.6 | A | 0.1159 | 0.920 | 0.0027 | 0.0340 |
| 122.1 | A | 0.0906 | 1.181 | -0.0202 | 0.0310 |
| 124.4 | A | 0.1475 | 1.123 | -0.0370 | 0.0529 |
| 125.1 | A | 0.2431 | 1.901 | -0.1392 | 0.1826 |
| 126.1 | A | 0.0786 | 0.630 | 0.0125 | 0.0139 |
| 126.7 | A | 0.1365 | 0.656 | 0.0160 | 0.0413 |
| 128.1 | A | 0.1316 | 1.871 | -0.0154 | 0.0883 |
| 129.1 | A | 0.1329 | 1.101 | 0.0219 | 0.0291 |
| 129.9 | A | 0.0531 | 3.233 | -0.0214 | 0.0614 |
| 130.4 | A | 0.1308 | 3.919 | 0.0267 | 0.2208 |
| 131.3 | A | 0.1136 | 2.069 | -0.0040 | 0.0801 |
| 132.9 | A | 0.0791 | 0.816 | -0.0088 | 0.0150 |
| 133.8 | A | 0.1487 | 1.181 | -0.0158 | 0.0339 |
| 135.4 | A | 0.1594 | 2.586 | -0.0126 | 0.1019 |
| 135.9 | A | 0.1394 | 1.186 | 0.0259 | 0.0469 |
| 136.3 | A | 0.2566 | 2.535 | -0.1163 | 0.1606 |
| 137.2 | A | 0.1792 | 1.567 | -0.0042 | 0.0819 |
| 137.8 | A | 0.1417 | 1.744 | -0.0095 | 0.0515 |
| 138.1 | A | 0.0619 | 0.787 | 0.0050 | 0.0153 |
| 138.6 | A | 0.0570 | 0.557 | -0.0007 | 0.0098 |
| 139.1 | A | 0.0933 | 0.789 | -0.0360 | 0.0360 |
| 139.4 | A | 0.1293 | 1.082 | -0.0496 | 0.0496 |
| 140.3 | A | 0.1150 | 0.488 | -0.0076 | 0.0150 |
| 140.6 | A | 0.1602 | 1.328 | -0.0326 | 0.0720 |
| 141.4 | A | 0.0630 | 0.819 | 0.0025 | 0.0119 |
| 142.8 | A | 0.1190 | 1.204 | -0.0044 | 0.0463 |
| 164.5 | A | 0.4595 | 0.490 | 0.0016 | 0.0600 |
| 166.0 | A | 0.5658 | 0.436 | -0.0242 | 0.0306 |
| 166.5 | A | 0.5621 | 0.424 | -0.0256 | 0.0639 |
| 168.6 | A | 0.2330 | 0.322 | -0.0070 | 0.0172 |
| 169.4 | A | 0.1814 | 0.315 | 0.0083 | 0.0098 |
| 170.1 | A | 0.1140 | 0.225 | -0.0025 | 0.0041 |
| 170.6 | A | 0.0524 | 0.304 | 0.0010 | 0.0037 |
| 171.8 | A | 0.2057 | 0.388 | 0.0022 | 0.0126 |
| 172.4 | A | 0.1761 | 0.254 | -0.0030 | 0.0115 |
| 173.0 | A | 0.1436 | 0.236 | -0.0040 | 0.0097 |
| 173.8 | A | 0.2012 | 0.428 | -0.0011 | 0.0230 |
| 175.7 | A | 0.2267 | 0.367 | -0.0056 | 0.0138 |
| 176.7 | A | 0.1629 | 0.263 | 0.0012 | 0.0069 |
| 177.1 | A | 0.1024 | 0.244 | 0.0014 | 0.0049 |
| 179.9 | A | 0.4947 | 0.981 | -0.0274 | 0.0867 |
| 181.9 | A | 0.2548 | 0.712 | -0.0079 | 0.0229 |
| 183.6 | A | 0.1218 | 0.198 | -0.0001 | 0.0038 |
| 184.4 | A | 0.2741 | 0.448 | -0.0092 | 0.0173 |
| 185.2 | A | 0.1996 | 0.364 | -0.0091 | 0.0105 |
| 186.2 | A | 0.1526 | 0.399 | 0.0061 | 0.0136 |
| 190.1 | A | 0.2015 | 0.179 | 0.0053 | 0.0063 |

Together with the electrons' part, the tensor at zero strain is:

```
 1.978   1.440  -1.944
 0.035  -3.151   1.749
-2.090   1.710   0.267
-0.616   1.758   1.624
-1.906  -0.537  -2.004
 1.508  -0.019  -0.570
```

So r₂₂ is -1.403 from the electrons plus -1.747 from the ions, or -3.151 pm/V. The estimate for d gives an error of 0.001, an error of 1.28 Å² in each atom's Raman slopes 0.141, the tests of the frequencies 0.003 and the error of ε∞ 0.068, which is 0.157 in quadrature. A slow field also strains the crystal, which adds a part that isn't included. The light's frequency is taken as zero.

The entries depend on the axes, which are the Cartesian ones of the relaxed cell. Over all directions the largest coefficient is 3.83, with the light polarised along (0.28, -0.52, -0.81) and the field along (-0.34, 0.55, 0.77).

#### A check with other Raman tensors



The error bars are numerical, and rounded up. They leave out the functional's own error, which is usually the larger, and all effects of temperature.

Further known sources of error: the mesh of k-points or wave vectors.

## Thermal expansion and heat capacity of polymorph F2

The phonons here are calculated in the learned interatomic potential that was used for the structure search.

A harmonic crystal doesn't expand. A real one does because its frequencies change with strain, so that straining it can lower the phonons' free energy at the cost of some elastic energy. Two routes are taken. The first expands to first order about the static structure, which gives every direction. The second finds the least of the free energy over several volumes, which also gives the bulk modulus against temperature, but it keeps the static shape of the cell at each volume. Neither includes the change of frequency that the phonons' own amplitudes bring.

Polymorph F2 is an ensemble of orderings. The values are for ordering F2-51 (P1, 42 atoms), ordering F2-199 (P1, 42 atoms) and ordering F2-1 (P1, 42 atoms), which stand for 48%, 31% and 15% of its weight at 300 K, each for itself and for any uncalculated orderings that are assigned to it. Its values are their averages with those weights, scaled to add up to one, at every temperature, and a spread is their weighted standard deviation. Each is a periodic ordering, so disorder within a crystal isn't included.

### Ordering F2-51

The ordering (P1, 42 atoms) was taken from DFT and relaxed again in the learned potential, since phonons need a structure at rest in the forces that are used. Its volume went from 32.781 to 32.569 Å³ per atom, a change of −0.6%, and the furthest that an atom moved within the cell was 0.046 Å. The conventional cell is then a = 11.409, b = 11.420 and c = 12.266 Å, with α = 105.6°, β = 105.5° and γ = 106.6°.

The force constants come from moving each of the 42 atoms of the primitive cell by ±0.02 Å along three axes, in a supercell of 1344 atoms whose shortest repeat is 37.1 Å. On a mesh of 8×8×6 wave vectors, which avoids Γ, the frequencies reach 6.02 THz and average 2.89 THz. The lowest is 0.08 THz, so none is imaginary.

The mesh's modes are spread as follows, per atom of the crystal. Each mode is divided among the elements by their shares of its kinetic energy.

| Frequency (THz) | All | Zn | Cu | Ag | Na | I |
| --- | --- | --- | --- | --- | --- | --- |
| 0.00 to 0.20 | 0.0011 | 0.0001 | 0.0001 | 0.0001 | 0.0000 | 0.0008 |
| 0.20 to 0.40 | 0.0086 | 0.0007 | 0.0007 | 0.0012 | 0.0001 | 0.0059 |
| 0.40 to 0.60 | 0.0376 | 0.0029 | 0.0029 | 0.0067 | 0.0003 | 0.0247 |
| 0.60 to 0.80 | 0.1177 | 0.0067 | 0.0072 | 0.0318 | 0.0011 | 0.0708 |
| 0.80 to 1.00 | 0.2099 | 0.0106 | 0.0156 | 0.0623 | 0.0022 | 0.1193 |
| 1.00 to 1.20 | 0.2029 | 0.0108 | 0.0246 | 0.0441 | 0.0023 | 0.1210 |
| 1.20 to 1.41 | 0.1729 | 0.0121 | 0.0335 | 0.0160 | 0.0011 | 0.1101 |
| 1.41 to 1.61 | 0.1866 | 0.0220 | 0.0299 | 0.0142 | 0.0010 | 0.1194 |
| 1.61 to 1.81 | 0.2030 | 0.0344 | 0.0229 | 0.0114 | 0.0010 | 0.1333 |
| 1.81 to 2.01 | 0.1282 | 0.0195 | 0.0173 | 0.0055 | 0.0007 | 0.0852 |
| 2.01 to 2.21 | 0.0172 | 0.0017 | 0.0027 | 0.0008 | 0.0001 | 0.0120 |
| 2.21 to 2.41 | 0.0238 | 0.0008 | 0.0007 | 0.0004 | 0.0000 | 0.0220 |
| 2.41 to 2.61 | 0.0192 | 0.0003 | 0.0005 | 0.0004 | 0.0000 | 0.0180 |
| 2.61 to 2.81 | 0.0722 | 0.0022 | 0.0036 | 0.0031 | 0.0001 | 0.0632 |
| 2.81 to 3.01 | 0.0724 | 0.0024 | 0.0044 | 0.0074 | 0.0001 | 0.0582 |
| 3.01 to 3.21 | 0.1181 | 0.0028 | 0.0075 | 0.0245 | 0.0001 | 0.0832 |
| 3.21 to 3.41 | 0.1440 | 0.0019 | 0.0100 | 0.0399 | 0.0001 | 0.0921 |
| 3.41 to 3.61 | 0.1625 | 0.0014 | 0.0236 | 0.0396 | 0.0001 | 0.0978 |
| 3.61 to 3.81 | 0.1374 | 0.0009 | 0.0357 | 0.0223 | 0.0001 | 0.0783 |
| 3.81 to 4.02 | 0.1789 | 0.0008 | 0.0548 | 0.0193 | 0.0002 | 0.1039 |
| 4.02 to 4.22 | 0.2620 | 0.0013 | 0.1174 | 0.0049 | 0.0007 | 0.1377 |
| 4.22 to 4.42 | 0.0238 | 0.0002 | 0.0102 | 0.0003 | 0.0000 | 0.0131 |
| 5.02 to 5.22 | 0.1375 | 0.0662 | 0.0008 | 0.0002 | 0.0309 | 0.0394 |
| 5.22 to 5.42 | 0.1481 | 0.0934 | 0.0008 | 0.0002 | 0.0082 | 0.0454 |
| 5.42 to 5.62 | 0.0888 | 0.0549 | 0.0004 | 0.0002 | 0.0080 | 0.0254 |
| 5.62 to 5.82 | 0.1047 | 0.0635 | 0.0005 | 0.0002 | 0.0118 | 0.0286 |
| 5.82 to 6.02 | 0.0210 | 0.0140 | 0.0002 | 0.0001 | 0.0011 | 0.0056 |

#### Heat capacity and entropy

With x = hν/kT, a mode adds k·x²eˣ/(eˣ − 1)² to the heat capacity, k[x/(eˣ − 1) − ln(1 − e⁻ˣ)] to the entropy, and hν/2 + kT ln(1 − e⁻ˣ) to the free energy. These are averaged over the mesh, and given per atom. The mean square frequency is 10.89 THz², which corresponds to a Debye temperature of (h/k)·√(5⟨ν²⟩/3) = 204 K.

| T (K) | Free energy (meV) | Energy (meV) | Entropy (k) | Cv (k) | Cv (J/(g K)) |
| --- | --- | --- | --- | --- | --- |
| 0 | 17.95 | 17.95 | 0.0000 | 0.0000 | 0.0000 |
| 30 | 17.33 | 19.10 | 0.6850 | 1.0629 | 0.0847 |
| 40 | 16.59 | 20.17 | 1.0396 | 1.4105 | 0.1124 |
| 50 | 15.54 | 21.52 | 1.3870 | 1.7047 | 0.1359 |
| 75 | 11.68 | 25.79 | 2.1840 | 2.2115 | 0.1763 |
| 100 | 6.22 | 30.89 | 2.8624 | 2.4909 | 0.1985 |
| 125 | −0.58 | 36.44 | 3.4369 | 2.6503 | 0.2112 |
| 150 | −8.53 | 42.26 | 3.9294 | 2.7471 | 0.2189 |
| 200 | −27.27 | 54.35 | 4.7359 | 2.8516 | 0.2273 |
| 250 | −49.11 | 66.76 | 5.3784 | 2.9030 | 0.2314 |
| 300 | −73.46 | 79.34 | 5.9104 | 2.9318 | 0.2337 |
| 350 | −99.93 | 92.01 | 6.3638 | 2.9495 | 0.2351 |
| 400 | −128.22 | 104.74 | 6.7585 | 2.9611 | 0.2360 |
| 450 | −158.10 | 117.52 | 7.1077 | 2.9691 | 0.2366 |
| 500 | −189.41 | 130.33 | 7.4209 | 2.9749 | 0.2371 |
| 600 | −255.77 | 156.00 | 7.9640 | 2.9824 | 0.2377 |
| 700 | −326.43 | 181.72 | 8.4241 | 2.9870 | 0.2381 |
| 800 | −400.78 | 207.47 | 8.8232 | 2.9900 | 0.2383 |
| 900 | −478.36 | 233.25 | 9.1755 | 2.9920 | 0.2385 |
| 1000 | −558.81 | 259.04 | 9.4908 | 2.9935 | 0.2386 |

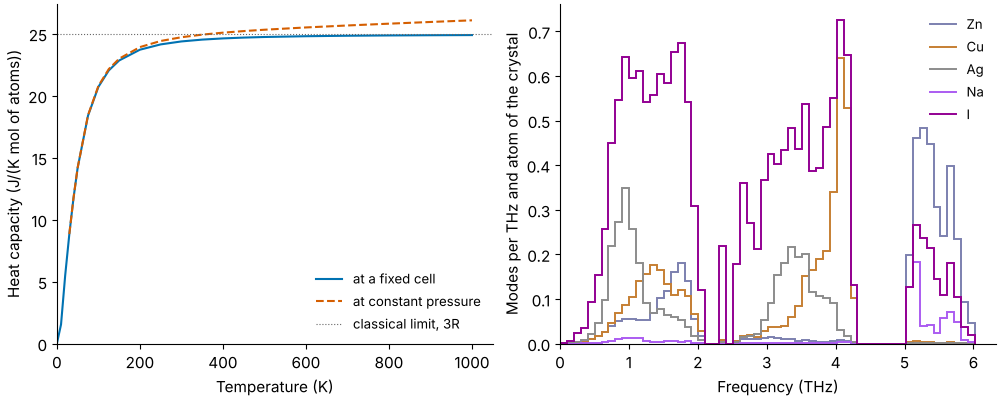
The lattice's heat capacity in ordering F2-51 (left), and the density of the phonons from which it comes, divided among the elements by their shares of each mode's kinetic energy (right).

#### Stiffness

The cell was strained by ±0.6% in each of the six Voigt directions, with shears as engineering strains, and its atoms were relaxed each time. x, y and z are the Cartesian axes in which the conventional cell's unit vectors are a = (0.287, −0.958, 0.001), b = (−1.000, 0.000, 0.003), c = (0.267, 0.358, −0.895). Stresses are in GPa, and positive in tension.

| Strain | xx | yy | zz | yz | xz | xy | Energy (meV/atom) | Largest shift (Å) |
| --- | --- | --- | --- | --- | --- | --- | --- | --- |
| +xx | 0.217 | 0.076 | 0.105 | −0.006 | −0.009 | 0.013 | 0.135 | 0.015 |
| −xx | −0.226 | −0.080 | −0.111 | 0.006 | 0.008 | −0.013 | 0.138 | 0.016 |
| +yy | 0.076 | 0.216 | 0.094 | −0.012 | −0.008 | −0.005 | 0.134 | 0.020 |
| −yy | −0.080 | −0.225 | −0.099 | 0.011 | 0.008 | 0.005 | 0.138 | 0.022 |
| +zz | 0.105 | 0.094 | 0.196 | 0.009 | 0.012 | −0.016 | 0.122 | 0.017 |
| −zz | −0.110 | −0.099 | −0.203 | −0.010 | −0.013 | 0.016 | 0.125 | 0.018 |
| +yz | −0.006 | −0.012 | 0.010 | 0.057 | −0.015 | −0.005 | 0.037 | 0.022 |
| −yz | 0.006 | 0.012 | −0.010 | −0.057 | 0.015 | 0.005 | 0.037 | 0.022 |
| +xz | −0.009 | −0.008 | 0.012 | −0.015 | 0.067 | −0.003 | 0.042 | 0.024 |
| −xz | 0.008 | 0.008 | −0.012 | 0.015 | −0.067 | 0.003 | 0.042 | 0.024 |
| +xy | 0.013 | −0.005 | −0.016 | −0.005 | −0.003 | 0.041 | 0.026 | 0.010 |
| −xy | −0.013 | 0.005 | 0.016 | 0.005 | 0.003 | −0.041 | 0.027 | 0.010 |

Each column of the stiffness is the difference between two such stresses over 0.012. So C₁₁ = (0.217 − (−0.226))/0.012 = 36.9 GPa. Making the matrix symmetric and giving it the relaxed structure's symmetry changes no entry by more than 0.1 GPa.

| C (GPa) | xx | yy | zz | yz | xz | xy |
| --- | --- | --- | --- | --- | --- | --- |
| xx | 36.9 | 13.0 | 17.9 | −1.0 | −1.4 | 2.1 |
| yy | 13.0 | 36.7 | 16.1 | −2.0 | −1.3 | −0.9 |
| zz | 17.9 | 16.1 | 33.3 | 1.6 | 2.0 | −2.7 |
| yz | −1.0 | −2.0 | 1.6 | 9.6 | −2.4 | −0.9 |
| xz | −1.4 | −1.3 | 2.0 | −2.4 | 11.1 | −0.5 |
| xy | 2.1 | −0.9 | −2.7 | −0.9 | −0.5 | 6.8 |

Its least eigenvalue is 5.8 GPa, so it resists every strain. Its inverse is the compliance S, and one over the sum of S's upper left nine entries is the static bulk modulus under even pressure, 22.3 GPa.

#### Grüneisen parameters

The force constants were calculated again in each of the twelve strained cells. A mode with eigenvector e and angular frequency ω then has γᵢ = −⟨e|∂D/∂εᵢ|e⟩/(2ω²) = −∂ln ω/∂εᵢ, where D is the dynamical matrix, and its volume parameter is the mean of γ along x, y and z. The optical modes at Γ are these. Modes within 0.005 THz share their mean. No separate long-range electric term is added to the phonons, so the splitting of longitudinal from transverse optical modes is missing at Γ and rough near it.

| Mode | THz | Mostly | γ xx | γ yy | γ zz | γ volume |
| --- | --- | --- | --- | --- | --- | --- |
| 4 | 0.74 | I 60% | −0.66 | −0.97 | 0.27 | −0.45 |
| 5 | 0.77 | I 57% | −0.82 | −0.50 | −0.32 | −0.55 |
| 6 | 0.80 | I 52% | −0.09 | −0.01 | −0.14 | −0.08 |
| 7 | 0.81 | I 59% | 0.35 | 0.51 | 0.17 | 0.34 |
| 8 | 0.83 | I 52% | −1.33 | −0.82 | −0.34 | −0.83 |
| 9 | 0.86 | I 56% | −0.10 | −0.20 | 1.04 | 0.25 |
| 10 | 0.88 | I 62% | 0.04 | 0.09 | −0.66 | −0.18 |
| 11 | 0.91 | I 55% | −0.63 | −0.69 | −0.60 | −0.64 |
| 12 | 0.92 | I 55% | 0.32 | 0.06 | −0.05 | 0.11 |
| 13 | 0.92 | I 55% | 0.32 | 0.06 | −0.05 | 0.11 |
| 14 | 0.95 | I 57% | 0.52 | −0.03 | 0.29 | 0.26 |
| 15 | 0.97 | I 60% | −0.37 | 0.25 | −0.29 | −0.13 |
| 16 | 1.00 | I 57% | 0.04 | 0.22 | 0.09 | 0.12 |
| 17 | 1.00 | I 62% | 0.04 | 0.22 | 0.09 | 0.12 |
| 18 | 1.06 | I 56% | 1.04 | 0.22 | 0.51 | 0.59 |
| 19 | 1.07 | I 56% | 0.19 | 0.49 | 1.06 | 0.58 |
| 20 | 1.12 | I 57% | 1.06 | 0.35 | 0.67 | 0.69 |
| 21 | 1.14 | I 61% | 1.10 | 0.31 | 0.95 | 0.79 |
| 22 | 1.15 | I 63% | 0.60 | 0.68 | 0.62 | 0.63 |
| 23 | 1.16 | I 61% | 0.38 | −0.02 | 0.36 | 0.24 |
| 24 | 1.17 | I 62% | 0.57 | 0.37 | 0.41 | 0.45 |
| 25 | 1.20 | I 60% | 0.23 | 0.54 | 0.53 | 0.43 |
| 26 | 1.23 | I 61% | 0.63 | 0.92 | 1.09 | 0.88 |
| 27 | 1.26 | I 62% | 0.91 | 0.41 | 0.18 | 0.50 |
| 28 | 1.27 | I 63% | 0.67 | 0.89 | 0.27 | 0.61 |
| 29 | 1.33 | I 67% | 0.81 | 0.79 | 0.38 | 0.66 |
| 30 | 1.37 | I 67% | 0.42 | 0.55 | 0.62 | 0.53 |
| 31 | 1.42 | I 63% | 0.47 | 0.32 | 0.53 | 0.44 |
| 32 | 1.42 | I 59% | 0.47 | 0.32 | 0.53 | 0.44 |
| 33 | 1.46 | I 67% | 0.48 | 1.54 | 0.65 | 0.89 |
| 34 | 1.47 | I 66% | 0.41 | 0.84 | 0.42 | 0.56 |
| 35 | 1.48 | I 57% | 0.25 | 0.56 | 0.45 | 0.42 |
| 36 | 1.52 | I 64% | 0.85 | 0.61 | 0.89 | 0.78 |
| 37 | 1.53 | I 68% | 0.88 | 0.70 | 1.01 | 0.87 |
| 38 | 1.58 | I 63% | 0.36 | 0.64 | 0.42 | 0.47 |
| 39 | 1.59 | I 59% | 0.65 | 0.72 | 0.81 | 0.73 |
| 40 | 1.60 | I 62% | 0.33 | 0.60 | 0.32 | 0.42 |
| 41 | 1.63 | I 70% | 0.88 | 0.60 | 1.03 | 0.84 |
| 42 | 1.65 | I 72% | 0.84 | 0.35 | 0.64 | 0.61 |
| 43 | 1.68 | I 70% | 0.84 | 0.34 | 0.67 | 0.62 |
| 44 | 1.72 | I 64% | 0.47 | 0.91 | 0.76 | 0.71 |
| 45 | 1.74 | I 62% | 0.73 | 0.67 | 0.30 | 0.57 |
| 46 | 1.75 | I 66% | 0.60 | 0.71 | 0.62 | 0.64 |
| 47 | 1.76 | I 65% | 0.47 | 0.48 | 0.32 | 0.42 |
| 48 | 1.81 | I 67% | 0.60 | 0.46 | 0.91 | 0.66 |
| 49 | 1.83 | I 70% | 1.20 | 1.18 | 1.06 | 1.15 |
| 50 | 1.84 | I 66% | 1.23 | 1.06 | 0.96 | 1.08 |
| 51 | 1.87 | I 62% | 0.75 | 0.95 | 0.80 | 0.83 |
| 52 | 1.90 | I 63% | 0.57 | 1.33 | 0.81 | 0.90 |
| 53 | 2.04 | I 67% | 1.21 | 1.25 | 1.20 | 1.22 |
| 54 | 2.05 | I 69% | 1.27 | 1.12 | 1.22 | 1.20 |
| 55 | 2.37 | I 93% | 1.71 | 1.78 | 1.79 | 1.76 |
| 56 | 2.55 | I 98% | 2.15 | 2.09 | 2.17 | 2.14 |
| 57 | 2.67 | I 88% | 1.46 | 1.36 | 1.16 | 1.33 |
| 58 | 2.75 | I 87% | 1.52 | 1.41 | 1.48 | 1.47 |
| 59 | 2.88 | I 83% | 1.20 | 0.95 | 1.43 | 1.19 |
| 60 | 2.90 | I 86% | 1.16 | 1.19 | 1.21 | 1.19 |
| 61 | 2.92 | I 85% | 1.32 | 1.05 | 1.37 | 1.25 |
| 62 | 2.97 | I 78% | 1.09 | 1.17 | 1.34 | 1.20 |
| 63 | 2.99 | I 77% | 1.21 | 1.03 | 1.37 | 1.20 |
| 64 | 3.05 | I 71% | 1.32 | 1.19 | 1.43 | 1.32 |
| 65 | 3.10 | I 73% | 1.21 | 1.43 | 1.24 | 1.29 |
| 66 | 3.18 | I 65% | 1.61 | 1.05 | 1.50 | 1.38 |
| 67 | 3.20 | I 58% | 1.55 | 1.20 | 1.74 | 1.50 |
| 68 | 3.23 | I 58% | 1.50 | 1.29 | 1.30 | 1.36 |
| 69 | 3.25 | I 60% | 1.46 | 0.85 | 1.72 | 1.34 |
| 70 | 3.29 | I 69% | 1.42 | 0.85 | 1.56 | 1.28 |
| 71 | 3.33 | I 63% | 1.36 | 1.18 | 1.37 | 1.30 |
| 72 | 3.36 | I 57% | 1.27 | 1.18 | 1.79 | 1.42 |
| 73 | 3.40 | I 63% | 1.54 | 1.32 | 1.56 | 1.47 |
| 74 | 3.42 | I 62% | 1.38 | 1.30 | 1.36 | 1.35 |
| 75 | 3.46 | I 77% | 1.33 | 1.36 | 1.20 | 1.30 |
| 76 | 3.51 | I 56% | 1.46 | 1.43 | 1.22 | 1.37 |
| 77 | 3.54 | I 59% | 1.41 | 1.30 | 1.30 | 1.34 |
| 78 | 3.54 | I 64% | 1.35 | 1.41 | 1.00 | 1.25 |
| 79 | 3.57 | I 58% | 1.39 | 1.25 | 1.52 | 1.39 |
| 80 | 3.61 | I 59% | 1.28 | 1.29 | 1.54 | 1.37 |
| 81 | 3.64 | I 59% | 1.21 | 1.10 | 1.40 | 1.23 |
| 82 | 3.65 | I 55% | 1.13 | 1.11 | 1.24 | 1.16 |
| 83 | 3.72 | I 54% | 1.37 | 1.27 | 1.20 | 1.28 |
| 84 | 3.74 | I 52% | 1.26 | 1.25 | 1.30 | 1.27 |
| 85 | 3.76 | I 60% | 1.36 | 1.15 | 1.30 | 1.27 |
| 86 | 3.81 | I 49% | 1.62 | 1.42 | 1.03 | 1.36 |
| 87 | 3.84 | I 66% | 1.57 | 1.08 | 1.18 | 1.28 |
| 88 | 3.88 | I 57% | 1.12 | 1.80 | 1.33 | 1.42 |
| 89 | 3.91 | I 73% | 1.11 | 1.20 | 1.00 | 1.10 |
| 90 | 3.94 | I 66% | 1.28 | 1.30 | 1.05 | 1.21 |
| 91 | 3.94 | I 69% | 1.28 | 1.30 | 1.05 | 1.21 |
| 92 | 3.98 | I 52% | 1.54 | 1.55 | 1.15 | 1.41 |
| 93 | 3.98 | I 49% | 1.44 | 1.51 | 1.19 | 1.38 |
| 94 | 4.01 | Cu 50% | 1.54 | 1.74 | 1.55 | 1.61 |
| 95 | 4.03 | Cu 52% | 1.81 | 1.48 | 1.49 | 1.59 |
| 96 | 4.06 | Cu 51% | 1.38 | 1.77 | 1.58 | 1.58 |
| 97 | 4.08 | Cu 50% | 1.44 | 1.70 | 1.64 | 1.60 |
| 98 | 4.10 | Cu 49% | 1.69 | 1.36 | 1.75 | 1.60 |
| 99 | 4.11 | I 57% | 1.32 | 1.18 | 1.31 | 1.27 |
| 100 | 4.13 | I 53% | 1.51 | 1.44 | 1.28 | 1.41 |
| 101 | 4.14 | I 51% | 1.39 | 1.67 | 1.67 | 1.57 |
| 102 | 4.15 | I 54% | 1.24 | 1.51 | 1.51 | 1.42 |
| 103 | 4.16 | I 55% | 1.45 | 1.55 | 1.28 | 1.43 |
| 104 | 4.21 | I 59% | 1.46 | 1.22 | 1.46 | 1.38 |
| 105 | 4.27 | I 57% | 1.51 | 1.25 | 1.57 | 1.44 |
| 106 | 5.06 | Na 47% | 1.22 | 1.63 | 1.38 | 1.41 |
| 107 | 5.09 | Zn 66% | 0.98 | 1.08 | 0.72 | 0.93 |
| 108 | 5.12 | Zn 62% | 0.81 | 0.94 | 0.99 | 0.91 |
| 109 | 5.14 | Zn 57% | 0.95 | 1.20 | 0.90 | 1.02 |
| 110 | 5.16 | Na 65% | 2.23 | 1.28 | 1.79 | 1.77 |
| 111 | 5.19 | Zn 65% | 0.83 | 1.01 | 0.85 | 0.90 |
| 112 | 5.25 | Zn 65% | 0.72 | 0.79 | 0.87 | 0.79 |
| 113 | 5.27 | Zn 62% | 0.75 | 0.94 | 0.95 | 0.88 |
| 114 | 5.30 | Zn 63% | 0.85 | 0.77 | 0.90 | 0.84 |
| 115 | 5.32 | Zn 64% | 0.76 | 0.92 | 0.89 | 0.86 |
| 116 | 5.34 | Zn 66% | 0.92 | 0.96 | 0.76 | 0.88 |
| 117 | 5.39 | Zn 65% | 0.75 | 0.90 | 0.78 | 0.81 |
| 118 | 5.44 | Zn 61% | 0.81 | 0.79 | 0.99 | 0.86 |
| 119 | 5.45 | Zn 68% | 0.78 | 0.82 | 0.78 | 0.80 |
| 120 | 5.55 | Zn 64% | 1.23 | 0.93 | 1.11 | 1.09 |
| 121 | 5.61 | Zn 67% | 0.93 | 0.81 | 0.78 | 0.84 |
| 122 | 5.62 | Na 52% | 1.50 | 1.49 | 1.49 | 1.49 |
| 123 | 5.68 | Zn 67% | 0.95 | 0.86 | 0.93 | 0.91 |
| 124 | 5.69 | Zn 68% | 0.96 | 0.84 | 0.97 | 0.92 |
| 125 | 5.74 | Zn 68% | 0.84 | 0.81 | 1.00 | 0.88 |
| 126 | 5.77 | Zn 62% | 1.03 | 0.89 | 1.02 | 0.98 |

Over the whole mesh, with the branches numbered by frequency at each wave vector:

| Branch | Range (THz) | Mean γ | Its standard deviation | Heat capacity at 300 K (k) | Mostly |
| --- | --- | --- | --- | --- | --- |
| 1 | 0.08 to 0.65 | −0.12 | 0.38 | 0.989 | I 66% |
| 2 | 0.13 to 0.67 | 0.02 | 0.38 | 0.999 | I 66% |
| 3 | 0.24 to 0.72 | 0.07 | 0.78 | 0.999 | I 63% |
| 4 | 0.62 to 0.76 | −0.20 | 0.29 | 0.999 | I 61% |
| 5 | 0.66 to 0.78 | −0.17 | 0.29 | 0.999 | I 60% |
| 6 | 0.70 to 0.80 | −0.22 | 0.27 | 0.999 | I 59% |
| 7 | 0.73 to 0.83 | −0.04 | 0.26 | 0.999 | I 58% |
| 8 | 0.78 to 0.85 | −0.07 | 0.24 | 0.999 | I 58% |
| 9 | 0.80 to 0.88 | −0.01 | 0.28 | 0.998 | I 58% |
| 10 | 0.83 to 0.90 | 0.02 | 0.23 | 0.998 | I 58% |
| 11 | 0.86 to 0.92 | 0.07 | 0.21 | 0.998 | I 57% |
| 12 | 0.88 to 0.95 | 0.07 | 0.22 | 0.998 | I 56% |
| 13 | 0.90 to 0.97 | 0.06 | 0.21 | 0.998 | I 55% |
| 14 | 0.92 to 0.99 | 0.10 | 0.20 | 0.998 | I 56% |
| 15 | 0.93 to 1.00 | 0.15 | 0.21 | 0.998 | I 56% |
| 16 | 0.96 to 1.03 | 0.25 | 0.19 | 0.998 | I 57% |
| 17 | 0.99 to 1.05 | 0.28 | 0.19 | 0.998 | I 57% |
| 18 | 1.02 to 1.07 | 0.35 | 0.21 | 0.998 | I 58% |
| 19 | 1.04 to 1.10 | 0.47 | 0.21 | 0.998 | I 59% |
| 20 | 1.07 to 1.12 | 0.52 | 0.21 | 0.997 | I 59% |
| 21 | 1.08 to 1.15 | 0.57 | 0.21 | 0.997 | I 60% |
| 22 | 1.12 to 1.17 | 0.65 | 0.21 | 0.997 | I 61% |
| 23 | 1.14 to 1.18 | 0.65 | 0.20 | 0.997 | I 61% |
| 24 | 1.15 to 1.21 | 0.71 | 0.21 | 0.997 | I 62% |
| 25 | 1.18 to 1.25 | 0.79 | 0.17 | 0.997 | I 63% |
| 26 | 1.21 to 1.27 | 0.60 | 0.20 | 0.997 | I 64% |
| 27 | 1.23 to 1.29 | 0.63 | 0.16 | 0.997 | I 64% |
| 28 | 1.27 to 1.32 | 0.63 | 0.14 | 0.996 | I 64% |
| 29 | 1.29 to 1.35 | 0.57 | 0.15 | 0.996 | I 64% |
| 30 | 1.32 to 1.38 | 0.57 | 0.16 | 0.996 | I 64% |
| 31 | 1.35 to 1.42 | 0.53 | 0.12 | 0.996 | I 63% |
| 32 | 1.37 to 1.43 | 0.57 | 0.14 | 0.996 | I 63% |
| 33 | 1.40 to 1.45 | 0.57 | 0.13 | 0.996 | I 63% |
| 34 | 1.42 to 1.48 | 0.61 | 0.12 | 0.995 | I 64% |
| 35 | 1.46 to 1.50 | 0.63 | 0.12 | 0.995 | I 64% |
| 36 | 1.48 to 1.52 | 0.66 | 0.12 | 0.995 | I 64% |
| 37 | 1.51 to 1.56 | 0.64 | 0.15 | 0.995 | I 65% |
| 38 | 1.54 to 1.58 | 0.68 | 0.14 | 0.995 | I 65% |
| 39 | 1.56 to 1.61 | 0.68 | 0.12 | 0.995 | I 64% |
| 40 | 1.58 to 1.63 | 0.65 | 0.13 | 0.994 | I 65% |
| 41 | 1.60 to 1.65 | 0.60 | 0.11 | 0.994 | I 65% |
| 42 | 1.63 to 1.68 | 0.62 | 0.10 | 0.994 | I 66% |
| 43 | 1.66 to 1.71 | 0.60 | 0.10 | 0.994 | I 67% |
| 44 | 1.67 to 1.73 | 0.62 | 0.11 | 0.994 | I 66% |
| 45 | 1.68 to 1.76 | 0.63 | 0.11 | 0.994 | I 66% |
| 46 | 1.72 to 1.77 | 0.63 | 0.10 | 0.993 | I 65% |
| 47 | 1.74 to 1.80 | 0.67 | 0.09 | 0.993 | I 65% |
| 48 | 1.76 to 1.83 | 0.69 | 0.09 | 0.993 | I 65% |
| 49 | 1.78 to 1.85 | 0.77 | 0.12 | 0.993 | I 65% |
| 50 | 1.81 to 1.88 | 0.80 | 0.15 | 0.993 | I 65% |
| 51 | 1.83 to 1.91 | 0.84 | 0.15 | 0.993 | I 66% |
| 52 | 1.89 to 1.95 | 0.86 | 0.15 | 0.992 | I 67% |
| 53 | 1.92 to 2.03 | 1.05 | 0.16 | 0.992 | I 69% |
| 54 | 1.96 to 2.08 | 1.17 | 0.11 | 0.991 | I 70% |
| 55 | 2.36 to 2.41 | 1.79 | 0.03 | 0.988 | I 92% |
| 56 | 2.55 to 2.66 | 1.77 | 0.14 | 0.986 | I 93% |
| 57 | 2.59 to 2.72 | 1.50 | 0.09 | 0.985 | I 89% |
| 58 | 2.64 to 2.82 | 1.41 | 0.06 | 0.984 | I 87% |
| 59 | 2.72 to 2.87 | 1.31 | 0.07 | 0.984 | I 84% |
| 60 | 2.76 to 2.98 | 1.25 | 0.07 | 0.983 | I 82% |
| 61 | 2.88 to 3.00 | 1.25 | 0.05 | 0.982 | I 80% |
| 62 | 2.95 to 3.03 | 1.26 | 0.05 | 0.981 | I 79% |
| 63 | 2.98 to 3.07 | 1.28 | 0.05 | 0.981 | I 78% |
| 64 | 3.04 to 3.14 | 1.33 | 0.08 | 0.980 | I 71% |
| 65 | 3.08 to 3.17 | 1.32 | 0.08 | 0.980 | I 71% |
| 66 | 3.13 to 3.20 | 1.39 | 0.08 | 0.979 | I 65% |
| 67 | 3.17 to 3.23 | 1.40 | 0.08 | 0.978 | I 65% |
| 68 | 3.21 to 3.26 | 1.34 | 0.09 | 0.978 | I 66% |
| 69 | 3.24 to 3.30 | 1.30 | 0.07 | 0.978 | I 66% |
| 70 | 3.25 to 3.34 | 1.29 | 0.08 | 0.977 | I 64% |
| 71 | 3.31 to 3.37 | 1.27 | 0.07 | 0.977 | I 64% |
| 72 | 3.34 to 3.40 | 1.35 | 0.07 | 0.976 | I 62% |
| 73 | 3.37 to 3.42 | 1.36 | 0.07 | 0.976 | I 62% |
| 74 | 3.42 to 3.47 | 1.43 | 0.06 | 0.975 | I 59% |
| 75 | 3.44 to 3.49 | 1.37 | 0.06 | 0.975 | I 62% |
| 76 | 3.48 to 3.52 | 1.38 | 0.07 | 0.974 | I 60% |
| 77 | 3.50 to 3.54 | 1.35 | 0.06 | 0.974 | I 60% |
| 78 | 3.54 to 3.58 | 1.35 | 0.06 | 0.974 | I 60% |
| 79 | 3.55 to 3.60 | 1.32 | 0.05 | 0.973 | I 60% |
| 80 | 3.59 to 3.63 | 1.25 | 0.07 | 0.973 | I 59% |
| 81 | 3.61 to 3.67 | 1.20 | 0.07 | 0.972 | I 57% |
| 82 | 3.64 to 3.69 | 1.23 | 0.07 | 0.972 | I 58% |
| 83 | 3.69 to 3.76 | 1.27 | 0.03 | 0.971 | I 57% |
| 84 | 3.71 to 3.78 | 1.28 | 0.05 | 0.971 | I 57% |
| 85 | 3.76 to 3.80 | 1.27 | 0.05 | 0.970 | I 57% |
| 86 | 3.80 to 3.83 | 1.31 | 0.05 | 0.970 | I 54% |
| 87 | 3.83 to 3.87 | 1.31 | 0.04 | 0.969 | I 61% |
| 88 | 3.87 to 3.90 | 1.28 | 0.05 | 0.969 | I 64% |
| 89 | 3.88 to 3.92 | 1.31 | 0.08 | 0.968 | I 62% |
| 90 | 3.92 to 3.95 | 1.35 | 0.04 | 0.968 | I 58% |
| 91 | 3.94 to 3.97 | 1.34 | 0.04 | 0.967 | I 58% |
| 92 | 3.96 to 4.00 | 1.36 | 0.04 | 0.967 | I 56% |
| 93 | 3.98 to 4.02 | 1.43 | 0.06 | 0.966 | I 51% |
| 94 | 4.01 to 4.05 | 1.44 | 0.11 | 0.966 | I 51% |
| 95 | 4.03 to 4.06 | 1.52 | 0.08 | 0.966 | I 49% |
| 96 | 4.05 to 4.08 | 1.45 | 0.11 | 0.965 | I 52% |
| 97 | 4.07 to 4.09 | 1.48 | 0.09 | 0.965 | I 53% |
| 98 | 4.08 to 4.11 | 1.50 | 0.05 | 0.965 | I 53% |
| 99 | 4.10 to 4.12 | 1.48 | 0.09 | 0.965 | I 52% |
| 100 | 4.12 to 4.15 | 1.48 | 0.05 | 0.964 | I 52% |
| 101 | 4.13 to 4.17 | 1.45 | 0.06 | 0.964 | I 53% |
| 102 | 4.15 to 4.18 | 1.46 | 0.04 | 0.964 | I 53% |
| 103 | 4.16 to 4.18 | 1.42 | 0.06 | 0.964 | I 54% |
| 104 | 4.19 to 4.21 | 1.37 | 0.03 | 0.963 | I 57% |
| 105 | 4.25 to 4.27 | 1.48 | 0.02 | 0.962 | I 55% |
| 106 | 5.05 to 5.08 | 1.40 | 0.07 | 0.947 | Na 45% |
| 107 | 5.09 to 5.13 | 0.96 | 0.05 | 0.946 | Zn 60% |
| 108 | 5.13 to 5.15 | 1.24 | 0.18 | 0.945 | Zn 45% |
| 109 | 5.15 to 5.17 | 1.25 | 0.20 | 0.945 | Zn 41% |
| 110 | 5.16 to 5.21 | 1.01 | 0.13 | 0.945 | Zn 57% |
| 111 | 5.19 to 5.23 | 0.94 | 0.06 | 0.944 | Zn 60% |
| 112 | 5.23 to 5.27 | 0.87 | 0.04 | 0.943 | Zn 64% |
| 113 | 5.25 to 5.30 | 0.86 | 0.04 | 0.943 | Zn 63% |
| 114 | 5.29 to 5.34 | 0.88 | 0.04 | 0.942 | Zn 62% |
| 115 | 5.31 to 5.36 | 0.88 | 0.04 | 0.941 | Zn 63% |
| 116 | 5.34 to 5.39 | 0.85 | 0.04 | 0.941 | Zn 63% |
| 117 | 5.37 to 5.44 | 0.87 | 0.03 | 0.940 | Zn 63% |
| 118 | 5.41 to 5.48 | 0.84 | 0.04 | 0.939 | Zn 64% |
| 119 | 5.44 to 5.53 | 0.87 | 0.05 | 0.938 | Zn 64% |
| 120 | 5.52 to 5.59 | 1.09 | 0.10 | 0.937 | Zn 57% |
| 121 | 5.58 to 5.65 | 0.95 | 0.09 | 0.935 | Zn 63% |
| 122 | 5.61 to 5.70 | 0.99 | 0.10 | 0.935 | Zn 61% |
| 123 | 5.65 to 5.71 | 0.99 | 0.10 | 0.934 | Zn 61% |
| 124 | 5.68 to 5.76 | 1.03 | 0.09 | 0.933 | Zn 57% |
| 125 | 5.73 to 5.84 | 0.95 | 0.06 | 0.932 | Zn 62% |
| 126 | 5.77 to 6.02 | 0.88 | 0.05 | 0.929 | Zn 66% |

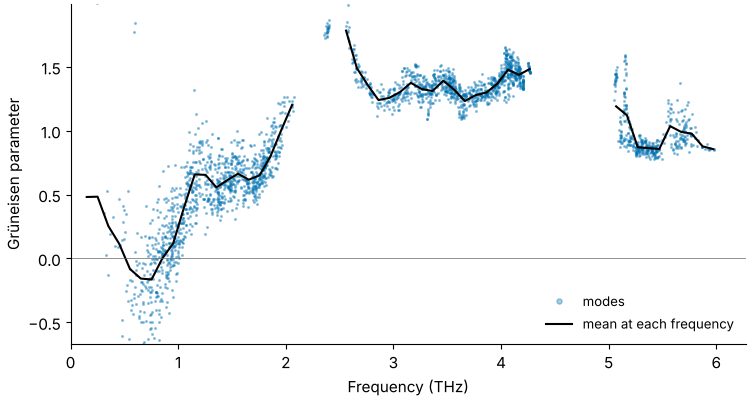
The volume Grüneisen parameters of 2,500 modes of ordering F2-51 picked at random from the mesh, of which 8 lie outside the plot. A positive one softens as the crystal swells. Modes with a negative one hold 6.6% of the heat capacity at 300 K.

#### Expansion to first order

Warming at a fixed cell builds up a thermal pressure, positive in compression, whose slope with temperature is Σ c·γᵢ/V over the modes, where c is a mode's heat capacity. Letting the cell yield turns that into α = S·Σ c·γ/V. At 300 K, Cv = 2.9318 k per atom and V = 32.569 Å³ per atom, so Cv/V = 1.2428 MPa/K.

| Direction | γ, weighted by heat capacity | Thermal pressure's slope (MPa/K) | α (10⁻⁶/K) |
| --- | --- | --- | --- |
| xx | 0.916 | 1.139 | 15.79 |
| yy | 0.895 | 1.112 | 16.27 |
| zz | 0.922 | 1.146 | 18.54 |
| yz | −0.026 | −0.032 | −2.58 |
| xz | −0.040 | −0.049 | −4.42 |
| xy | −0.013 | −0.016 | 1.33 |

The first three add up to a volume coefficient of 50.6×10⁻⁶/K, and the shears are engineering strains. The tensor's principal values are 14.6, 15.7, 20.3×10⁻⁶/K. Zero-point motion alone swells the static cell by 0.43% in volume. The heat capacity at constant pressure adds T·V·α·C·α, which is 0.0408 k per atom at 300 K.

| T (K) | γ = αBV/Cv | α along a (10⁻⁶/K) | along b | along c | α volume | Volume over the static one (%) | Cp (J/(K mol of atoms)) |
| --- | --- | --- | --- | --- | --- | --- | --- |
| 30 | 0.543 | 2.75 | 2.73 | 5.20 | 10.99 | 0.441 | 8.839 |
| 40 | 0.660 | 4.90 | 4.90 | 7.82 | 17.73 | 0.456 | 11.733 |
| 50 | 0.736 | 6.93 | 6.94 | 10.18 | 23.91 | 0.477 | 14.187 |
| 75 | 0.829 | 10.58 | 10.58 | 14.30 | 34.91 | 0.551 | 18.428 |
| 100 | 0.864 | 12.63 | 12.61 | 16.55 | 41.01 | 0.647 | 20.785 |
| 125 | 0.881 | 13.80 | 13.77 | 17.83 | 44.48 | 0.754 | 22.145 |
| 150 | 0.890 | 14.51 | 14.47 | 18.60 | 46.59 | 0.868 | 22.984 |
| 200 | 0.899 | 15.28 | 15.22 | 19.43 | 48.85 | 1.108 | 23.920 |
| 250 | 0.904 | 15.65 | 15.59 | 19.84 | 49.97 | 1.355 | 24.412 |
| 300 | 0.906 | 15.86 | 15.80 | 20.06 | 50.59 | 1.607 | 24.715 |
| 350 | 0.907 | 15.99 | 15.92 | 20.20 | 50.98 | 1.861 | 24.925 |
| 400 | 0.908 | 16.08 | 16.01 | 20.29 | 51.23 | 2.116 | 25.083 |
| 450 | 0.909 | 16.14 | 16.07 | 20.36 | 51.40 | 2.373 | 25.211 |
| 500 | 0.909 | 16.18 | 16.11 | 20.40 | 51.52 | 2.630 | 25.320 |
| 600 | 0.910 | 16.23 | 16.16 | 20.46 | 51.69 | 3.146 | 25.505 |
| 700 | 0.910 | 16.27 | 16.19 | 20.50 | 51.79 | 3.664 | 25.664 |
| 800 | 0.910 | 16.29 | 16.22 | 20.52 | 51.85 | 4.182 | 25.809 |
| 900 | 0.910 | 16.30 | 16.23 | 20.54 | 51.90 | 4.701 | 25.947 |
| 1000 | 0.911 | 16.31 | 16.24 | 20.55 | 51.93 | 5.220 | 26.079 |

Under 30 K the mesh is too coarse for the few modes that count.

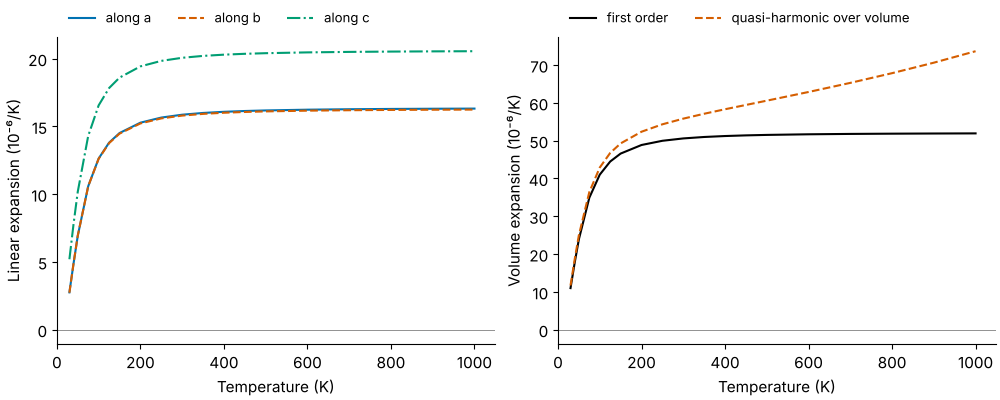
The coefficients of thermal expansion of ordering F2-51, along the conventional cell's axes to first order (left) and of its volume (right). The quasi-harmonic curve ends where its least free energy leaves the volumes in the fit, or at 1,000 K.

#### The quasi-harmonic approximation over volume

At each of these volumes the cell's shape and the atoms were relaxed in the static potential, and the phonons were calculated again. Energies are in meV per atom, the static one being measured from the static minimum.

| Change (%) | Volume (Å³/atom) | Static energy | Static pressure (GPa) | Lowest mode (THz) | Mean (THz) | Phonons' free energy at 0 K | 300 K | 600 K | 900 K | In the fit |
| --- | --- | --- | --- | --- | --- | --- | --- | --- | --- | --- |
| −3.5 | 31.429 | 3.03 | 0.889 | 0.09 | 3.010 | 18.67 | −70.89 | −250.75 | −470.87 | yes |
| −2.0 | 31.918 | 0.95 | 0.480 | 0.09 | 2.958 | 18.35 | −72.00 | −252.92 | −474.11 | yes |
| −1.0 | 32.244 | 0.23 | 0.231 | 0.09 | 2.925 | 18.15 | −72.75 | −254.38 | −476.29 | yes |
| 0.0 | 32.569 | 0.00 | 0.000 | 0.09 | 2.893 | 17.95 | −73.47 | −255.80 | −478.41 | yes |
| 1.0 | 32.895 | 0.22 | −0.214 | 0.09 | 2.862 | 17.76 | −74.20 | −257.23 | −480.54 | yes |
| 2.0 | 33.221 | 0.86 | −0.413 | 0.08 | 2.832 | 17.57 | −74.92 | −258.63 | −482.64 | yes |
| 3.5 | 33.709 | 2.54 | −0.685 | 0.09 | 2.788 | 17.30 | −76.01 | −260.79 | −485.86 | yes |
| 5.0 | 34.198 | 5.01 | −0.929 | 0.08 | 2.747 | 17.04 | −77.08 | −262.88 | −489.00 | yes |
| 7.0 | 34.849 | 9.39 | −1.218 | 0.08 | 2.693 | 16.71 | −78.51 | −265.68 | −493.18 | yes |
| 9.5 | 35.664 | 16.38 | −1.521 | 0.08 | 2.629 | 16.31 | −80.25 | −269.10 | −498.30 | yes |

The static energy is fitted by a third-order Birch–Murnaghan curve, which gives the calculated pressures within 0.01 GPa, and the phonons' free energy by a parabola, which misses it at 300 K by at most 0.010 meV per atom. Their sum F is least at the equilibrium volume. There B = V·∂²F/∂V², α = (∂s/∂V)/B with s the entropy, and Cp = Cv + T·V·B·α².

| T (K) | Volume (Å³/atom) | B (GPa) | α volume (10⁻⁶/K) | The same to first order | Cp (J/(K mol of atoms)) |
| --- | --- | --- | --- | --- | --- |
| 0 | 32.7135 | 21.9 | 0.0 | 0.0 | 0.000 |
| 50 | 32.7293 | 21.8 | 25.0 | 23.9 | 14.248 |
| 75 | 32.7547 | 21.6 | 36.4 | 34.9 | 18.489 |
| 100 | 32.7876 | 21.5 | 42.9 | 41.0 | 20.840 |
| 125 | 32.8235 | 21.3 | 46.8 | 44.5 | 22.195 |
| 150 | 32.8638 | 21.2 | 49.3 | 46.6 | 23.032 |
| 200 | 32.9474 | 20.8 | 52.4 | 48.9 | 23.967 |
| 250 | 33.0352 | 20.5 | 54.3 | 50.0 | 24.463 |
| 300 | 33.1263 | 20.2 | 55.8 | 50.6 | 24.774 |
| 350 | 33.2205 | 19.8 | 57.1 | 51.0 | 24.995 |
| 400 | 33.3168 | 19.5 | 58.3 | 51.2 | 25.169 |
| 450 | 33.4142 | 19.2 | 59.4 | 51.4 | 25.315 |
| 500 | 33.5148 | 18.8 | 60.6 | 51.5 | 25.445 |
| 600 | 33.7222 | 18.1 | 62.9 | 51.7 | 25.683 |
| 700 | 33.9392 | 17.4 | 65.3 | 51.8 | 25.909 |
| 800 | 34.1657 | 16.7 | 67.9 | 51.9 | 26.139 |
| 900 | 34.4028 | 16.1 | 70.6 | 51.9 | 26.378 |
| 1000 | 34.6526 | 15.3 | 73.7 | 51.9 | 26.634 |

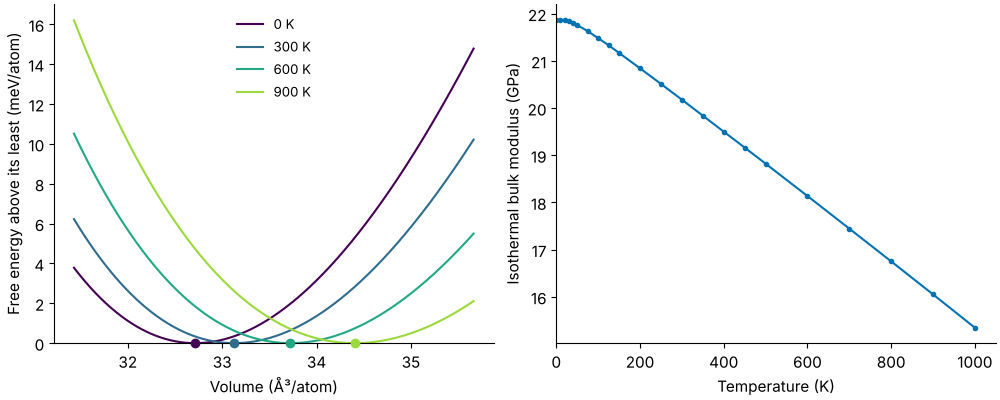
The fitted quasi-harmonic free energy of ordering F2-51 against volume, each curve measured from its own lowest value, with a dot on each minimum that lies inside the range (left). The bulk modulus is the curvature at the minimum (right).

#### Error bars

The first-order calculation was repeated with a supercell of 588 atoms, a mesh of 6×6×6 and strains of ±1.0%. Its lowest mode is 0.12 THz. At 300 K the two runs give the following.

| Run | α along a (10⁻⁶/K) | along b | along c | α volume | γ = αBV/Cv | Static B (GPa) | Cp (J/(K mol of atoms)) | Entropy (J/(K mol of atoms)) |
| --- | --- | --- | --- | --- | --- | --- | --- | --- |
| Main | 15.86 | 15.80 | 20.06 | 50.59 | 0.91 | 22.25 | 24.72 | 49.14 |
| Repeated | 16.26 | 16.04 | 19.64 | 51.08 | 0.91 | 22.26 | 24.72 | 49.15 |

The fit over volume was repeated without an outer volume.

| Fit | B (GPa) | α volume (10⁻⁶/K) |
| --- | --- | --- |
| All volumes | 20.18 | 55.83 |
| Without the smallest | 20.14 | 55.96 |
| Without the largest | 20.15 | 55.95 |

The potential was tested against r²SCAN+rVV10 in a cell of 42 atoms of ordering F2-51, at rest and with every atom moved at random by about 0.06 Å along each axis, one way and then the opposite way. The part of the forces that changes sign is harmonic, and the part that keeps its sign is anharmonic.

| Part | DFT's rms force (eV/Å) | The potential's over DFT's, by least squares | Rms miss |
| --- | --- | --- | --- |
| Harmonic | 0.3827 | 1.03 | 4% |
| Anharmonic | 0.1193 | 1.04 | 5% |

Scaling each set of constants to match DFT gives a further row. The expansion goes as the cubic constants over the square of the harmonic ones, γ as their plain ratio, B as the harmonic ones, and the entropy as −1.5R times their logarithm.

| Value | Source | Arithmetic | Change |
| --- | --- | --- | --- |
| Volume expansion, first order (10⁻⁶/K) | supercell, mesh and strain | 51.08 − 50.59 | 0.49 |
| Volume expansion, first order (10⁻⁶/K) | the two theories | 55.83 − 50.59 | 5.24 |
| Volume expansion, first order (10⁻⁶/K) | the potential against DFT | 50.59 × (1.03²/1.04 − 1) | 1.02 |
| Volume expansion, quasi-harmonic over volume (10⁻⁶/K) | the two theories | 50.59 − 55.83 | −5.24 |
| Volume expansion, quasi-harmonic over volume (10⁻⁶/K) | the fit's range | 55.96 − 55.83 | 0.13 |
| Volume expansion, quasi-harmonic over volume (10⁻⁶/K) | the potential against DFT | 55.83 × (1.03²/1.04 − 1) | 1.12 |
| Grüneisen parameter, αBV/Cv | supercell, mesh and strain | 0.91 − 0.91 | 0.00 |
| Grüneisen parameter, αBV/Cv | the two theories | 5.24 × 0.0179, which is BV/Cv in 10⁶ K | 0.09 |
| Grüneisen parameter, αBV/Cv | the potential against DFT | 0.91 × (1.03/1.04 − 1) | −0.01 |
| Cp (J/(K mol of atoms)) | supercell, mesh and strain | 24.72 − 24.72 | 0.00 |
| Cp (J/(K mol of atoms)) | the expansion's bar | 2 × 5.36/50.59 × 0.34, which is Cp − Cv | 0.07 |
| Vibrational entropy (J/(K mol of atoms)) | supercell, mesh and strain | 49.15 − 49.14 | 0.01 |
| Vibrational entropy (J/(K mol of atoms)) | the potential against DFT | 1.5R × ln 1.03 | 0.37 |
| Static bulk modulus (GPa) | supercell, mesh and strain | 22.26 − 22.25 | 0.01 |
| Static bulk modulus (GPa) | the potential against DFT | 22.25 × (1/1.03 − 1) | −0.65 |
| Bulk modulus, quasi-harmonic over volume (GPa) | the fit's range | 20.14 − 20.18 | −0.04 |
| Bulk modulus, quasi-harmonic over volume (GPa) | the potential against DFT | 20.18 × (1/1.03 − 1) | −0.59 |

A value's bar is the root of the sum of the squares of its changes, and at least one in the last place that is printed.

### Ordering F2-199

The ordering (P1, 42 atoms) was taken from DFT and relaxed again in the learned potential, since phonons need a structure at rest in the forces that are used. Its volume went from 32.759 to 32.577 Å³ per atom, a change of −0.6%, and the furthest that an atom moved within the cell was 0.052 Å. The conventional cell is then a = 11.416, b = 11.456 and c = 12.210 Å, with α = 105.4°, β = 105.6° and γ = 106.6°.

The force constants come from moving each of the 42 atoms of the primitive cell by ±0.02 Å along three axes, in a supercell of 1344 atoms whose shortest repeat is 37.2 Å. On a mesh of 8×8×8 wave vectors, which avoids Γ, the frequencies reach 6.05 THz and average 2.89 THz. The lowest is 0.08 THz, so none is imaginary.

The mesh's modes are spread as follows, per atom of the crystal. Each mode is divided among the elements by their shares of its kinetic energy.

| Frequency (THz) | All | Zn | Ag | Cu | Na | I |
| --- | --- | --- | --- | --- | --- | --- |
| 0.00 to 0.20 | 0.0014 | 0.0001 | 0.0002 | 0.0001 | 0.0000 | 0.0010 |
| 0.20 to 0.40 | 0.0095 | 0.0008 | 0.0013 | 0.0008 | 0.0001 | 0.0065 |
| 0.40 to 0.61 | 0.0379 | 0.0030 | 0.0067 | 0.0030 | 0.0003 | 0.0250 |
| 0.61 to 0.81 | 0.1201 | 0.0067 | 0.0334 | 0.0071 | 0.0011 | 0.0718 |
| 0.81 to 1.01 | 0.2101 | 0.0107 | 0.0615 | 0.0161 | 0.0020 | 0.1198 |
| 1.01 to 1.21 | 0.2042 | 0.0116 | 0.0448 | 0.0243 | 0.0025 | 0.1212 |
| 1.21 to 1.41 | 0.1772 | 0.0124 | 0.0162 | 0.0341 | 0.0012 | 0.1132 |
| 1.41 to 1.61 | 0.1882 | 0.0234 | 0.0123 | 0.0294 | 0.0011 | 0.1221 |
| 1.61 to 1.82 | 0.2046 | 0.0338 | 0.0113 | 0.0248 | 0.0009 | 0.1338 |
| 1.82 to 2.02 | 0.1148 | 0.0173 | 0.0051 | 0.0159 | 0.0007 | 0.0758 |
| 2.02 to 2.22 | 0.0177 | 0.0019 | 0.0009 | 0.0022 | 0.0001 | 0.0126 |
| 2.22 to 2.42 | 0.0180 | 0.0006 | 0.0003 | 0.0005 | 0.0000 | 0.0166 |
| 2.42 to 2.62 | 0.0308 | 0.0006 | 0.0008 | 0.0008 | 0.0000 | 0.0285 |
| 2.62 to 2.82 | 0.0693 | 0.0022 | 0.0034 | 0.0034 | 0.0001 | 0.0602 |
| 2.82 to 3.03 | 0.0737 | 0.0023 | 0.0067 | 0.0048 | 0.0001 | 0.0598 |
| 3.03 to 3.23 | 0.1096 | 0.0026 | 0.0205 | 0.0081 | 0.0001 | 0.0783 |
| 3.23 to 3.43 | 0.1628 | 0.0022 | 0.0460 | 0.0124 | 0.0001 | 0.1021 |
| 3.43 to 3.63 | 0.1469 | 0.0013 | 0.0355 | 0.0239 | 0.0001 | 0.0861 |
| 3.63 to 3.83 | 0.1718 | 0.0011 | 0.0256 | 0.0493 | 0.0001 | 0.0957 |
| 3.83 to 4.04 | 0.2166 | 0.0010 | 0.0198 | 0.0732 | 0.0003 | 0.1223 |
| 4.04 to 4.24 | 0.1911 | 0.0009 | 0.0038 | 0.0799 | 0.0005 | 0.1060 |
| 4.24 to 4.44 | 0.0238 | 0.0001 | 0.0002 | 0.0116 | 0.0000 | 0.0119 |
| 5.04 to 5.25 | 0.1426 | 0.0798 | 0.0003 | 0.0008 | 0.0183 | 0.0434 |
| 5.25 to 5.45 | 0.1429 | 0.0878 | 0.0002 | 0.0007 | 0.0106 | 0.0436 |
| 5.45 to 5.65 | 0.1150 | 0.0596 | 0.0002 | 0.0005 | 0.0253 | 0.0294 |
| 5.65 to 5.85 | 0.0797 | 0.0517 | 0.0001 | 0.0004 | 0.0049 | 0.0225 |
| 5.85 to 6.05 | 0.0198 | 0.0132 | 0.0001 | 0.0002 | 0.0011 | 0.0052 |

#### Heat capacity and entropy

With x = hν/kT, a mode adds k·x²eˣ/(eˣ − 1)² to the heat capacity, k[x/(eˣ − 1) − ln(1 − e⁻ˣ)] to the entropy, and hν/2 + kT ln(1 − e⁻ˣ) to the free energy. These are averaged over the mesh, and given per atom. The mean square frequency is 10.89 THz², which corresponds to a Debye temperature of (h/k)·√(5⟨ν²⟩/3) = 204 K.

| T (K) | Free energy (meV) | Energy (meV) | Entropy (k) | Cv (k) | Cv (J/(g K)) |
| --- | --- | --- | --- | --- | --- |
| 0 | 17.94 | 17.94 | 0.0000 | 0.0000 | 0.0000 |
| 30 | 17.33 | 19.10 | 0.6864 | 1.0633 | 0.0847 |
| 40 | 16.58 | 20.17 | 1.0411 | 1.4109 | 0.1124 |
| 50 | 15.53 | 21.52 | 1.3886 | 1.7052 | 0.1359 |
| 75 | 11.66 | 25.79 | 2.1858 | 2.2119 | 0.1763 |
| 100 | 6.20 | 30.88 | 2.8643 | 2.4911 | 0.1985 |
| 125 | −0.60 | 36.44 | 3.4388 | 2.6505 | 0.2112 |
| 150 | −8.56 | 42.26 | 3.9313 | 2.7472 | 0.2190 |
| 200 | −27.30 | 54.35 | 4.7379 | 2.8517 | 0.2273 |
| 250 | −49.15 | 66.76 | 5.3803 | 2.9031 | 0.2314 |
| 300 | −73.51 | 79.34 | 5.9124 | 2.9319 | 0.2337 |
| 350 | −99.99 | 92.01 | 6.3658 | 2.9496 | 0.2351 |
| 400 | −128.28 | 104.75 | 6.7605 | 2.9612 | 0.2360 |
| 450 | −158.18 | 117.52 | 7.1097 | 2.9692 | 0.2366 |
| 500 | −189.50 | 130.33 | 7.4229 | 2.9750 | 0.2371 |
| 600 | −255.87 | 156.00 | 7.9660 | 2.9825 | 0.2377 |
| 700 | −326.55 | 181.72 | 8.4261 | 2.9871 | 0.2381 |
| 800 | −400.92 | 207.48 | 8.8252 | 2.9901 | 0.2383 |
| 900 | −478.52 | 233.25 | 9.1775 | 2.9921 | 0.2385 |
| 1000 | −558.99 | 259.04 | 9.4929 | 2.9936 | 0.2386 |

#### Stiffness

The cell was strained by ±0.6% in each of the six Voigt directions, with shears as engineering strains, and its atoms were relaxed each time. x, y and z are the Cartesian axes in which the conventional cell's unit vectors are a = (0.287, −0.958, 0.001), b = (−1.000, −0.001, −0.001), c = (0.266, 0.359, −0.894). Stresses are in GPa, and positive in tension.

| Strain | xx | yy | zz | yz | xz | xy | Energy (meV/atom) | Largest shift (Å) |
| --- | --- | --- | --- | --- | --- | --- | --- | --- |
| +xx | 0.211 | 0.077 | 0.103 | −0.006 | −0.010 | 0.012 | 0.131 | 0.020 |
| −xx | −0.220 | −0.082 | −0.109 | 0.006 | 0.009 | −0.013 | 0.135 | 0.021 |
| +yy | 0.077 | 0.213 | 0.092 | −0.014 | −0.006 | −0.004 | 0.133 | 0.022 |
| −yy | −0.082 | −0.222 | −0.096 | 0.013 | 0.007 | 0.004 | 0.136 | 0.024 |
| +zz | 0.103 | 0.091 | 0.197 | 0.010 | 0.011 | −0.017 | 0.122 | 0.015 |
| −zz | −0.109 | −0.097 | −0.205 | −0.011 | −0.012 | 0.017 | 0.126 | 0.016 |
| +yz | −0.007 | −0.014 | 0.010 | 0.058 | −0.014 | −0.005 | 0.037 | 0.022 |
| −yz | 0.006 | 0.013 | −0.011 | −0.058 | 0.014 | 0.005 | 0.037 | 0.023 |
| +xz | −0.010 | −0.007 | 0.012 | −0.014 | 0.064 | −0.003 | 0.041 | 0.023 |
| −xz | 0.009 | 0.007 | −0.012 | 0.014 | −0.064 | 0.003 | 0.041 | 0.023 |
| +xy | 0.012 | −0.004 | −0.017 | −0.005 | −0.003 | 0.040 | 0.026 | 0.009 |
| −xy | −0.013 | 0.004 | 0.017 | 0.005 | 0.003 | −0.041 | 0.026 | 0.009 |

Each column of the stiffness is the difference between two such stresses over 0.012. So C₁₁ = (0.211 − (−0.220))/0.012 = 35.9 GPa. Making the matrix symmetric and giving it the relaxed structure's symmetry changes no entry by more than 0.1 GPa.

| C (GPa) | xx | yy | zz | yz | xz | xy |
| --- | --- | --- | --- | --- | --- | --- |
| xx | 35.9 | 13.3 | 17.7 | −1.1 | −1.6 | 2.1 |
| yy | 13.3 | 36.2 | 15.7 | −2.2 | −1.1 | −0.6 |
| zz | 17.7 | 15.7 | 33.4 | 1.7 | 2.0 | −2.8 |
| yz | −1.1 | −2.2 | 1.7 | 9.7 | −2.3 | −0.8 |
| xz | −1.6 | −1.1 | 2.0 | −2.3 | 10.6 | −0.5 |
| xy | 2.1 | −0.6 | −2.8 | −0.8 | −0.5 | 6.7 |

Its least eigenvalue is 5.6 GPa, so it resists every strain. Its inverse is the compliance S, and one over the sum of S's upper left nine entries is the static bulk modulus under even pressure, 22.0 GPa.

#### Grüneisen parameters

The force constants were calculated again in each of the twelve strained cells. A mode with eigenvector e and angular frequency ω then has γᵢ = −⟨e|∂D/∂εᵢ|e⟩/(2ω²) = −∂ln ω/∂εᵢ, where D is the dynamical matrix, and its volume parameter is the mean of γ along x, y and z. The optical modes at Γ are these. Modes within 0.005 THz share their mean. No separate long-range electric term is added to the phonons, so the splitting of longitudinal from transverse optical modes is missing at Γ and rough near it.

| Mode | THz | Mostly | γ xx | γ yy | γ zz | γ volume |
| --- | --- | --- | --- | --- | --- | --- |
| 4 | 0.72 | I 57% | 0.03 | 0.18 | 0.54 | 0.25 |
| 5 | 0.76 | I 60% | −0.87 | 0.01 | 0.41 | −0.15 |
| 6 | 0.80 | I 56% | −0.11 | −0.34 | −0.69 | −0.38 |
| 7 | 0.83 | I 59% | −0.16 | 0.32 | 0.30 | 0.15 |
| 8 | 0.85 | I 55% | −0.45 | −0.05 | 0.32 | −0.06 |
| 9 | 0.86 | I 58% | −0.39 | −0.42 | −0.02 | −0.28 |
| 10 | 0.87 | I 57% | −0.19 | −0.29 | 0.13 | −0.12 |
| 11 | 0.88 | I 53% | −0.40 | −0.02 | 0.29 | −0.04 |
| 12 | 0.90 | I 57% | 0.03 | 0.37 | 0.12 | 0.17 |
| 13 | 0.95 | I 55% | 0.32 | −0.03 | −0.13 | 0.05 |
| 14 | 0.96 | I 50% | 0.42 | 0.31 | 0.02 | 0.25 |
| 15 | 0.97 | I 59% | −0.47 | −0.23 | 0.02 | −0.22 |
| 16 | 1.00 | I 61% | −0.09 | 0.16 | 0.04 | 0.04 |
| 17 | 1.02 | I 54% | 0.20 | −0.07 | 0.19 | 0.11 |
| 18 | 1.04 | I 58% | 0.96 | 0.06 | −0.02 | 0.34 |
| 19 | 1.08 | I 64% | 0.06 | 0.35 | 0.29 | 0.23 |
| 20 | 1.10 | I 56% | 0.28 | 0.70 | 0.48 | 0.49 |
| 21 | 1.11 | I 62% | 1.14 | 0.14 | 0.67 | 0.65 |
| 22 | 1.13 | I 65% | 1.38 | 0.49 | 0.88 | 0.92 |
| 23 | 1.16 | I 55% | 0.92 | 0.23 | 0.75 | 0.63 |
| 24 | 1.21 | I 59% | 0.35 | 0.49 | 0.42 | 0.42 |
| 25 | 1.24 | I 60% | 0.97 | 1.00 | 0.36 | 0.78 |
| 26 | 1.26 | I 64% | 0.59 | 0.48 | 0.56 | 0.54 |
| 27 | 1.27 | I 65% | 0.90 | 0.64 | 0.56 | 0.70 |
| 28 | 1.29 | I 65% | 0.86 | 0.54 | 0.63 | 0.67 |
| 29 | 1.31 | I 62% | 0.48 | 0.48 | 0.46 | 0.47 |
| 30 | 1.32 | I 63% | 0.39 | 0.51 | 0.71 | 0.54 |
| 31 | 1.35 | I 68% | 0.37 | 0.90 | 0.36 | 0.54 |
| 32 | 1.41 | I 67% | 0.57 | 0.70 | 0.76 | 0.68 |
| 33 | 1.44 | I 64% | 0.50 | 0.73 | 0.39 | 0.54 |
| 34 | 1.49 | I 66% | 0.47 | 1.14 | 0.88 | 0.83 |
| 35 | 1.52 | I 60% | 0.88 | 0.76 | 0.78 | 0.81 |
| 36 | 1.52 | I 65% | 0.88 | 0.76 | 0.78 | 0.81 |
| 37 | 1.54 | I 67% | 0.89 | 0.99 | 0.70 | 0.86 |
| 38 | 1.56 | I 62% | 0.59 | 0.52 | 0.64 | 0.58 |
| 39 | 1.59 | I 59% | 0.56 | 0.74 | 0.70 | 0.67 |
| 40 | 1.61 | I 63% | 0.39 | 0.12 | 0.33 | 0.28 |
| 41 | 1.63 | I 71% | 0.73 | 1.12 | 0.81 | 0.89 |
| 42 | 1.65 | I 71% | 0.65 | 0.32 | 0.57 | 0.51 |
| 43 | 1.67 | I 61% | 0.46 | 0.48 | 0.84 | 0.59 |
| 44 | 1.69 | I 68% | 0.65 | 0.43 | 0.39 | 0.49 |
| 45 | 1.73 | I 70% | 0.69 | 0.47 | 1.07 | 0.74 |
| 46 | 1.76 | I 63% | 0.20 | 0.75 | 0.41 | 0.45 |
| 47 | 1.77 | I 64% | 0.94 | 0.79 | 0.66 | 0.79 |
| 48 | 1.81 | I 63% | 0.89 | 0.89 | 0.46 | 0.75 |
| 49 | 1.82 | I 67% | 1.09 | 1.09 | 0.90 | 1.02 |
| 50 | 1.87 | I 66% | 0.54 | 1.48 | 0.95 | 0.99 |
| 51 | 1.88 | I 63% | 1.00 | 0.76 | 0.79 | 0.85 |
| 52 | 1.91 | I 66% | 0.91 | 0.67 | 1.20 | 0.93 |
| 53 | 2.00 | I 66% | 1.07 | 1.20 | 1.05 | 1.11 |
| 54 | 2.09 | I 69% | 1.40 | 1.09 | 1.33 | 1.27 |
| 55 | 2.39 | I 93% | 1.87 | 1.70 | 1.75 | 1.77 |
| 56 | 2.54 | I 98% | 2.12 | 2.02 | 2.15 | 2.10 |
| 57 | 2.67 | I 87% | 1.37 | 1.34 | 1.08 | 1.26 |
| 58 | 2.74 | I 86% | 1.53 | 1.30 | 1.40 | 1.41 |
| 59 | 2.87 | I 86% | 1.35 | 1.07 | 1.48 | 1.30 |
| 60 | 2.90 | I 85% | 1.23 | 1.10 | 1.19 | 1.17 |
| 61 | 2.92 | I 79% | 1.13 | 1.15 | 1.38 | 1.22 |
| 62 | 2.96 | I 82% | 1.12 | 1.12 | 1.20 | 1.15 |
| 63 | 2.97 | I 78% | 1.22 | 1.37 | 1.32 | 1.30 |
| 64 | 3.05 | I 77% | 1.29 | 1.17 | 1.23 | 1.23 |
| 65 | 3.11 | I 72% | 1.37 | 1.31 | 1.23 | 1.30 |
| 66 | 3.17 | I 52% | 1.78 | 1.35 | 1.17 | 1.43 |
| 67 | 3.23 | I 67% | 1.24 | 1.05 | 1.18 | 1.15 |
| 68 | 3.28 | I 64% | 1.33 | 0.85 | 1.32 | 1.17 |
| 69 | 3.29 | I 61% | 1.61 | 1.43 | 1.13 | 1.39 |
| 70 | 3.31 | I 59% | 1.83 | 1.25 | 1.37 | 1.48 |
| 71 | 3.35 | I 60% | 1.27 | 1.11 | 1.27 | 1.22 |
| 72 | 3.35 | I 61% | 1.27 | 1.11 | 1.27 | 1.22 |
| 73 | 3.42 | I 67% | 1.33 | 1.04 | 1.17 | 1.18 |
| 74 | 3.44 | I 55% | 1.28 | 1.58 | 1.68 | 1.52 |
| 75 | 3.47 | I 63% | 1.21 | 1.19 | 1.36 | 1.25 |
| 76 | 3.48 | I 76% | 1.23 | 1.07 | 1.14 | 1.14 |
| 77 | 3.50 | I 66% | 1.21 | 1.37 | 1.17 | 1.25 |
| 78 | 3.53 | I 56% | 1.57 | 1.34 | 1.37 | 1.43 |
| 79 | 3.57 | I 54% | 1.23 | 0.97 | 1.54 | 1.25 |
| 80 | 3.62 | I 51% | 1.33 | 1.37 | 1.65 | 1.45 |
| 81 | 3.68 | I 65% | 1.28 | 1.25 | 1.42 | 1.32 |
| 82 | 3.70 | I 56% | 1.41 | 1.24 | 1.37 | 1.34 |
| 83 | 3.75 | I 53% | 1.27 | 1.31 | 1.56 | 1.38 |
| 84 | 3.77 | Cu 47% | 1.30 | 1.11 | 1.38 | 1.26 |
| 85 | 3.78 | I 54% | 1.44 | 1.50 | 1.43 | 1.46 |
| 86 | 3.81 | I 55% | 1.23 | 1.18 | 1.41 | 1.28 |
| 87 | 3.82 | I 50% | 1.47 | 1.72 | 1.70 | 1.63 |
| 88 | 3.84 | I 54% | 1.42 | 1.11 | 1.55 | 1.36 |
| 89 | 3.86 | I 58% | 1.33 | 1.17 | 1.49 | 1.33 |
| 90 | 3.90 | I 58% | 1.49 | 1.37 | 1.42 | 1.43 |
| 91 | 3.92 | I 74% | 1.12 | 1.24 | 1.15 | 1.17 |
| 92 | 3.95 | I 70% | 1.25 | 1.15 | 1.40 | 1.27 |
| 93 | 3.96 | I 49% | 1.82 | 1.33 | 1.73 | 1.63 |
| 94 | 3.98 | I 58% | 1.28 | 1.39 | 1.32 | 1.33 |
| 95 | 4.00 | I 50% | 1.75 | 1.49 | 1.55 | 1.60 |
| 96 | 4.03 | I 52% | 1.28 | 1.43 | 1.37 | 1.36 |
| 97 | 4.05 | I 53% | 1.37 | 1.47 | 1.43 | 1.42 |
| 98 | 4.06 | I 50% | 1.65 | 1.47 | 1.47 | 1.53 |
| 99 | 4.08 | I 52% | 1.48 | 1.58 | 1.54 | 1.53 |
| 100 | 4.10 | I 59% | 1.32 | 1.29 | 1.22 | 1.28 |
| 101 | 4.12 | I 58% | 1.11 | 1.43 | 1.23 | 1.26 |
| 102 | 4.16 | I 56% | 1.48 | 1.73 | 1.48 | 1.56 |
| 103 | 4.18 | I 52% | 1.31 | 1.62 | 1.48 | 1.47 |
| 104 | 4.18 | I 56% | 1.31 | 1.62 | 1.48 | 1.47 |
| 105 | 4.27 | I 53% | 1.25 | 1.51 | 1.34 | 1.36 |
| 106 | 5.05 | Zn 66% | 1.01 | 0.94 | 0.56 | 0.83 |
| 107 | 5.07 | Zn 61% | 0.57 | 1.07 | 1.09 | 0.91 |
| 108 | 5.09 | Zn 67% | 0.90 | 0.86 | 0.77 | 0.84 |
| 109 | 5.15 | Na 55% | 2.19 | 0.84 | 1.39 | 1.47 |
| 110 | 5.16 | Zn 61% | 1.08 | 0.86 | 0.70 | 0.88 |
| 111 | 5.24 | Zn 61% | 0.89 | 0.88 | 0.83 | 0.87 |
| 112 | 5.26 | Zn 64% | 0.79 | 0.95 | 0.75 | 0.83 |
| 113 | 5.28 | Zn 62% | 0.78 | 0.64 | 0.96 | 0.79 |
| 114 | 5.29 | Zn 57% | 1.03 | 1.14 | 0.86 | 1.01 |
| 115 | 5.31 | Zn 64% | 0.90 | 0.95 | 0.59 | 0.81 |
| 116 | 5.34 | Zn 61% | 0.62 | 0.97 | 1.22 | 0.93 |
| 117 | 5.42 | Zn 59% | 0.81 | 1.09 | 1.03 | 0.97 |
| 118 | 5.46 | Zn 60% | 0.92 | 1.05 | 1.11 | 1.02 |
| 119 | 5.51 | Zn 62% | 0.95 | 0.95 | 0.98 | 0.96 |
| 120 | 5.55 | Na 60% | 1.88 | 1.31 | 1.42 | 1.54 |
| 121 | 5.58 | Zn 49% | 1.05 | 1.25 | 1.34 | 1.21 |
| 122 | 5.59 | Zn 62% | 0.80 | 0.88 | 0.96 | 0.88 |
| 123 | 5.69 | Zn 68% | 0.98 | 0.93 | 0.89 | 0.93 |
| 124 | 5.72 | Zn 66% | 0.83 | 0.90 | 0.98 | 0.90 |
| 125 | 5.76 | Zn 67% | 0.95 | 0.84 | 0.99 | 0.93 |
| 126 | 5.81 | Zn 68% | 0.92 | 0.75 | 0.94 | 0.87 |

Over the whole mesh, with the branches numbered by frequency at each wave vector:

| Branch | Range (THz) | Mean γ | Its standard deviation | Heat capacity at 300 K (k) | Mostly |
| --- | --- | --- | --- | --- | --- |
| 1 | 0.08 to 0.63 | 0.07 | 0.39 | 0.992 | I 67% |
| 2 | 0.10 to 0.67 | 0.09 | 0.34 | 0.999 | I 66% |
| 3 | 0.22 to 0.72 | 0.22 | 0.74 | 0.999 | I 64% |
| 4 | 0.62 to 0.76 | −0.04 | 0.34 | 0.999 | I 61% |
| 5 | 0.63 to 0.78 | −0.08 | 0.29 | 0.999 | I 59% |
| 6 | 0.69 to 0.80 | 0.08 | 0.26 | 0.999 | I 58% |
| 7 | 0.75 to 0.83 | 0.06 | 0.23 | 0.999 | I 58% |
| 8 | 0.78 to 0.85 | 0.10 | 0.22 | 0.999 | I 57% |
| 9 | 0.81 to 0.87 | 0.08 | 0.23 | 0.998 | I 56% |
| 10 | 0.83 to 0.90 | 0.04 | 0.25 | 0.998 | I 57% |
| 11 | 0.85 to 0.91 | 0.07 | 0.23 | 0.998 | I 56% |
| 12 | 0.87 to 0.94 | 0.10 | 0.20 | 0.998 | I 56% |
| 13 | 0.90 to 0.96 | 0.18 | 0.19 | 0.998 | I 57% |
| 14 | 0.92 to 0.98 | 0.20 | 0.17 | 0.998 | I 57% |
| 15 | 0.94 to 1.01 | 0.27 | 0.21 | 0.998 | I 58% |
| 16 | 0.96 to 1.03 | 0.25 | 0.21 | 0.998 | I 58% |
| 17 | 1.00 to 1.05 | 0.32 | 0.19 | 0.998 | I 58% |
| 18 | 1.02 to 1.08 | 0.29 | 0.18 | 0.998 | I 59% |
| 19 | 1.04 to 1.10 | 0.33 | 0.22 | 0.998 | I 59% |
| 20 | 1.07 to 1.13 | 0.46 | 0.17 | 0.997 | I 59% |
| 21 | 1.09 to 1.15 | 0.51 | 0.18 | 0.997 | I 60% |
| 22 | 1.11 to 1.16 | 0.59 | 0.19 | 0.997 | I 59% |
| 23 | 1.13 to 1.19 | 0.60 | 0.17 | 0.997 | I 60% |
| 24 | 1.16 to 1.22 | 0.65 | 0.15 | 0.997 | I 60% |
| 25 | 1.18 to 1.24 | 0.70 | 0.16 | 0.997 | I 62% |
| 26 | 1.20 to 1.27 | 0.77 | 0.19 | 0.997 | I 63% |
| 27 | 1.23 to 1.30 | 0.72 | 0.15 | 0.997 | I 65% |
| 28 | 1.26 to 1.32 | 0.69 | 0.14 | 0.996 | I 64% |
| 29 | 1.29 to 1.34 | 0.61 | 0.18 | 0.996 | I 64% |
| 30 | 1.32 to 1.37 | 0.58 | 0.19 | 0.996 | I 63% |
| 31 | 1.34 to 1.40 | 0.58 | 0.14 | 0.996 | I 64% |
| 32 | 1.37 to 1.43 | 0.61 | 0.14 | 0.996 | I 65% |
| 33 | 1.40 to 1.46 | 0.61 | 0.14 | 0.996 | I 64% |
| 34 | 1.43 to 1.49 | 0.66 | 0.13 | 0.995 | I 64% |
| 35 | 1.46 to 1.52 | 0.71 | 0.13 | 0.995 | I 65% |
| 36 | 1.48 to 1.53 | 0.71 | 0.16 | 0.995 | I 65% |
| 37 | 1.51 to 1.56 | 0.69 | 0.15 | 0.995 | I 65% |
| 38 | 1.53 to 1.59 | 0.67 | 0.12 | 0.995 | I 65% |
| 39 | 1.56 to 1.61 | 0.68 | 0.12 | 0.995 | I 66% |
| 40 | 1.57 to 1.63 | 0.64 | 0.14 | 0.995 | I 65% |
| 41 | 1.60 to 1.66 | 0.66 | 0.13 | 0.994 | I 65% |
| 42 | 1.63 to 1.69 | 0.60 | 0.10 | 0.994 | I 65% |
| 43 | 1.65 to 1.71 | 0.62 | 0.08 | 0.994 | I 66% |
| 44 | 1.67 to 1.72 | 0.66 | 0.11 | 0.994 | I 66% |
| 45 | 1.69 to 1.76 | 0.68 | 0.10 | 0.994 | I 66% |
| 46 | 1.71 to 1.78 | 0.68 | 0.11 | 0.994 | I 66% |
| 47 | 1.74 to 1.80 | 0.70 | 0.12 | 0.993 | I 65% |
| 48 | 1.76 to 1.81 | 0.69 | 0.11 | 0.993 | I 65% |
| 49 | 1.77 to 1.85 | 0.72 | 0.12 | 0.993 | I 65% |
| 50 | 1.81 to 1.88 | 0.76 | 0.10 | 0.993 | I 64% |
| 51 | 1.84 to 1.91 | 0.83 | 0.13 | 0.993 | I 65% |
| 52 | 1.89 to 1.97 | 0.87 | 0.10 | 0.992 | I 66% |
| 53 | 1.92 to 2.02 | 1.02 | 0.10 | 0.992 | I 68% |
| 54 | 1.95 to 2.09 | 1.26 | 0.12 | 0.991 | I 71% |
| 55 | 2.37 to 2.43 | 1.83 | 0.05 | 0.988 | I 92% |
| 56 | 2.54 to 2.65 | 1.75 | 0.14 | 0.986 | I 93% |
| 57 | 2.61 to 2.71 | 1.48 | 0.08 | 0.985 | I 89% |
| 58 | 2.64 to 2.81 | 1.40 | 0.06 | 0.984 | I 87% |
| 59 | 2.72 to 2.87 | 1.34 | 0.05 | 0.984 | I 85% |
| 60 | 2.77 to 2.96 | 1.22 | 0.07 | 0.983 | I 82% |
| 61 | 2.89 to 3.00 | 1.26 | 0.04 | 0.982 | I 81% |
| 62 | 2.95 to 3.05 | 1.26 | 0.05 | 0.981 | I 81% |
| 63 | 2.98 to 3.08 | 1.25 | 0.04 | 0.980 | I 78% |
| 64 | 3.04 to 3.12 | 1.27 | 0.04 | 0.980 | I 74% |
| 65 | 3.09 to 3.17 | 1.28 | 0.04 | 0.979 | I 74% |
| 66 | 3.12 to 3.22 | 1.31 | 0.07 | 0.979 | I 68% |
| 67 | 3.20 to 3.25 | 1.33 | 0.08 | 0.978 | I 61% |
| 68 | 3.22 to 3.29 | 1.36 | 0.07 | 0.978 | I 61% |
| 69 | 3.26 to 3.32 | 1.26 | 0.07 | 0.977 | I 63% |
| 70 | 3.29 to 3.35 | 1.20 | 0.11 | 0.977 | I 64% |
| 71 | 3.33 to 3.37 | 1.25 | 0.09 | 0.976 | I 61% |
| 72 | 3.35 to 3.39 | 1.24 | 0.08 | 0.976 | I 63% |
| 73 | 3.37 to 3.43 | 1.22 | 0.07 | 0.976 | I 64% |
| 74 | 3.39 to 3.46 | 1.21 | 0.07 | 0.975 | I 64% |
| 75 | 3.44 to 3.50 | 1.28 | 0.08 | 0.975 | I 61% |
| 76 | 3.48 to 3.52 | 1.31 | 0.07 | 0.974 | I 60% |
| 77 | 3.50 to 3.56 | 1.39 | 0.07 | 0.974 | I 59% |
| 78 | 3.54 to 3.57 | 1.37 | 0.06 | 0.973 | I 58% |
| 79 | 3.57 to 3.61 | 1.30 | 0.05 | 0.973 | I 54% |
| 80 | 3.60 to 3.65 | 1.37 | 0.05 | 0.972 | I 55% |
| 81 | 3.64 to 3.70 | 1.33 | 0.05 | 0.972 | I 61% |
| 82 | 3.68 to 3.73 | 1.34 | 0.04 | 0.971 | I 59% |
| 83 | 3.72 to 3.75 | 1.37 | 0.04 | 0.971 | I 55% |
| 84 | 3.75 to 3.79 | 1.35 | 0.10 | 0.970 | I 54% |
| 85 | 3.77 to 3.81 | 1.40 | 0.10 | 0.970 | I 51% |
| 86 | 3.79 to 3.82 | 1.32 | 0.06 | 0.970 | I 55% |
| 87 | 3.81 to 3.84 | 1.37 | 0.11 | 0.969 | I 55% |
| 88 | 3.83 to 3.86 | 1.36 | 0.04 | 0.969 | I 56% |
| 89 | 3.85 to 3.89 | 1.36 | 0.04 | 0.969 | I 57% |
| 90 | 3.88 to 3.91 | 1.39 | 0.05 | 0.968 | I 59% |
| 91 | 3.91 to 3.94 | 1.42 | 0.06 | 0.968 | I 57% |
| 92 | 3.94 to 3.96 | 1.53 | 0.10 | 0.967 | I 55% |
| 93 | 3.96 to 3.99 | 1.33 | 0.07 | 0.967 | I 60% |
| 94 | 3.98 to 4.01 | 1.35 | 0.10 | 0.967 | I 59% |
| 95 | 4.00 to 4.02 | 1.51 | 0.07 | 0.966 | I 52% |
| 96 | 4.02 to 4.04 | 1.41 | 0.07 | 0.966 | I 54% |
| 97 | 4.04 to 4.06 | 1.44 | 0.07 | 0.966 | I 53% |
| 98 | 4.06 to 4.08 | 1.45 | 0.08 | 0.965 | I 55% |
| 99 | 4.07 to 4.09 | 1.34 | 0.10 | 0.965 | I 57% |
| 100 | 4.09 to 4.12 | 1.34 | 0.06 | 0.965 | I 58% |
| 101 | 4.11 to 4.14 | 1.37 | 0.04 | 0.965 | I 58% |
| 102 | 4.15 to 4.16 | 1.43 | 0.06 | 0.964 | I 56% |
| 103 | 4.16 to 4.20 | 1.61 | 0.05 | 0.964 | I 50% |
| 104 | 4.18 to 4.22 | 1.40 | 0.03 | 0.963 | I 57% |
| 105 | 4.25 to 4.27 | 1.37 | 0.01 | 0.962 | I 50% |
| 106 | 5.05 to 5.08 | 0.84 | 0.02 | 0.947 | Zn 66% |
| 107 | 5.07 to 5.11 | 0.94 | 0.04 | 0.947 | Zn 60% |
| 108 | 5.10 to 5.15 | 0.99 | 0.13 | 0.946 | Zn 55% |
| 109 | 5.15 to 5.17 | 1.17 | 0.18 | 0.945 | Zn 42% |
| 110 | 5.16 to 5.22 | 0.98 | 0.12 | 0.945 | Zn 55% |
| 111 | 5.22 to 5.25 | 0.90 | 0.06 | 0.944 | Zn 59% |
| 112 | 5.24 to 5.27 | 0.89 | 0.06 | 0.943 | Zn 60% |
| 113 | 5.27 to 5.31 | 0.88 | 0.05 | 0.942 | Zn 61% |
| 114 | 5.28 to 5.33 | 0.87 | 0.05 | 0.942 | Zn 62% |
| 115 | 5.31 to 5.38 | 0.90 | 0.06 | 0.941 | Zn 62% |
| 116 | 5.34 to 5.42 | 0.91 | 0.06 | 0.941 | Zn 60% |
| 117 | 5.38 to 5.46 | 0.90 | 0.07 | 0.940 | Zn 62% |
| 118 | 5.44 to 5.50 | 1.01 | 0.07 | 0.939 | Zn 61% |
| 119 | 5.47 to 5.53 | 1.16 | 0.13 | 0.938 | Zn 50% |
| 120 | 5.52 to 5.57 | 1.16 | 0.12 | 0.937 | Zn 47% |
| 121 | 5.57 to 5.63 | 1.06 | 0.09 | 0.936 | Zn 52% |
| 122 | 5.59 to 5.67 | 1.10 | 0.09 | 0.935 | Zn 51% |
| 123 | 5.65 to 5.73 | 0.93 | 0.03 | 0.933 | Zn 65% |
| 124 | 5.71 to 5.78 | 0.90 | 0.03 | 0.933 | Zn 66% |
| 125 | 5.76 to 5.87 | 0.90 | 0.03 | 0.931 | Zn 65% |
| 126 | 5.80 to 6.05 | 0.87 | 0.02 | 0.929 | Zn 67% |

#### Expansion to first order

Warming at a fixed cell builds up a thermal pressure, positive in compression, whose slope with temperature is Σ c·γᵢ/V over the modes, where c is a mode's heat capacity. Letting the cell yield turns that into α = S·Σ c·γ/V. At 300 K, Cv = 2.9319 k per atom and V = 32.577 Å³ per atom, so Cv/V = 1.2426 MPa/K.

| Direction | γ, weighted by heat capacity | Thermal pressure's slope (MPa/K) | α (10⁻⁶/K) |
| --- | --- | --- | --- |
| xx | 0.930 | 1.156 | 17.16 |
| yy | 0.902 | 1.121 | 16.91 |
| zz | 0.932 | 1.158 | 17.74 |
| yz | −0.025 | −0.032 | −0.88 |
| xz | −0.014 | −0.018 | −0.91 |
| xy | −0.020 | −0.025 | −0.20 |

The first three add up to a volume coefficient of 51.8×10⁻⁶/K, and the shears are engineering strains. The tensor's principal values are 16.6, 17.1, 18.1×10⁻⁶/K. Zero-point motion alone swells the static cell by 0.43% in volume. The heat capacity at constant pressure adds T·V·α·C·α, which is 0.0420 k per atom at 300 K.

| T (K) | γ = αBV/Cv | α along a (10⁻⁶/K) | along b | along c | α volume | Volume over the static one (%) | Cp (J/(K mol of atoms)) |
| --- | --- | --- | --- | --- | --- | --- | --- |
| 30 | 0.580 | 3.61 | 3.64 | 3.81 | 11.90 | 0.446 | 8.843 |
| 40 | 0.689 | 5.87 | 5.96 | 6.23 | 18.74 | 0.462 | 11.737 |
| 50 | 0.760 | 7.96 | 8.08 | 8.47 | 24.98 | 0.484 | 14.191 |
| 75 | 0.846 | 11.68 | 11.84 | 12.45 | 36.05 | 0.561 | 18.433 |
| 100 | 0.878 | 13.74 | 13.91 | 14.64 | 42.18 | 0.660 | 20.790 |
| 125 | 0.894 | 14.92 | 15.09 | 15.88 | 45.67 | 0.770 | 22.150 |
| 150 | 0.902 | 15.63 | 15.80 | 16.64 | 47.78 | 0.887 | 22.990 |
| 200 | 0.911 | 16.40 | 16.57 | 17.45 | 50.06 | 1.132 | 23.928 |
| 250 | 0.915 | 16.77 | 16.95 | 17.85 | 51.18 | 1.386 | 24.422 |
| 300 | 0.917 | 16.98 | 17.16 | 18.07 | 51.80 | 1.643 | 24.727 |
| 350 | 0.918 | 17.11 | 17.29 | 18.21 | 52.19 | 1.903 | 24.938 |
| 400 | 0.919 | 17.20 | 17.37 | 18.30 | 52.44 | 2.165 | 25.098 |
| 450 | 0.919 | 17.26 | 17.43 | 18.36 | 52.61 | 2.428 | 25.228 |
| 500 | 0.920 | 17.30 | 17.47 | 18.40 | 52.74 | 2.691 | 25.339 |
| 600 | 0.920 | 17.35 | 17.53 | 18.46 | 52.90 | 3.219 | 25.527 |
| 700 | 0.921 | 17.39 | 17.56 | 18.50 | 53.00 | 3.749 | 25.690 |
| 800 | 0.921 | 17.41 | 17.58 | 18.52 | 53.07 | 4.279 | 25.839 |
| 900 | 0.921 | 17.42 | 17.60 | 18.53 | 53.11 | 4.810 | 25.980 |
| 1000 | 0.921 | 17.44 | 17.61 | 18.55 | 53.14 | 5.341 | 26.116 |

Under 30 K the mesh is too coarse for the few modes that count.

#### The quasi-harmonic approximation over volume

At each of these volumes the cell's shape and the atoms were relaxed in the static potential, and the phonons were calculated again. Energies are in meV per atom, the static one being measured from the static minimum.

| Change (%) | Volume (Å³/atom) | Static energy | Static pressure (GPa) | Lowest mode (THz) | Mean (THz) | Phonons' free energy at 0 K | 300 K | 600 K | 900 K | In the fit |
| --- | --- | --- | --- | --- | --- | --- | --- | --- | --- | --- |
| −3.5 | 31.437 | 3.00 | 0.880 | 0.08 | 3.009 | 18.67 | −70.87 | −250.70 | −470.79 | yes |
| −2.0 | 31.926 | 0.94 | 0.475 | 0.08 | 2.957 | 18.35 | −72.02 | −252.96 | −474.16 | yes |
| −1.0 | 32.252 | 0.23 | 0.228 | 0.08 | 2.924 | 18.14 | −72.77 | −254.41 | −476.34 | yes |
| 0.0 | 32.577 | 0.00 | 0.000 | 0.08 | 2.892 | 17.94 | −73.51 | −255.87 | −478.52 | yes |
| 1.0 | 32.903 | 0.22 | −0.212 | 0.07 | 2.862 | 17.75 | −74.24 | −257.31 | −480.66 | yes |
| 2.0 | 33.229 | 0.85 | −0.408 | 0.07 | 2.832 | 17.57 | −74.94 | −258.68 | −482.71 | yes |
| 3.5 | 33.718 | 2.51 | −0.676 | 0.08 | 2.789 | 17.30 | −76.00 | −260.75 | −485.81 | yes |
| 5.0 | 34.206 | 4.95 | −0.917 | 0.07 | 2.748 | 17.05 | −77.04 | −262.81 | −488.88 | yes |
| 7.0 | 34.858 | 9.26 | −1.201 | 0.07 | 2.696 | 16.72 | −78.44 | −265.55 | −492.98 | yes |
| 9.5 | 35.672 | 16.15 | −1.500 | 0.06 | 2.633 | 16.33 | −80.19 | −268.99 | −498.12 | yes |

The static energy is fitted by a third-order Birch–Murnaghan curve, which gives the calculated pressures within 0.01 GPa, and the phonons' free energy by a parabola, which misses it at 300 K by at most 0.027 meV per atom. Their sum F is least at the equilibrium volume. There B = V·∂²F/∂V², α = (∂s/∂V)/B with s the entropy, and Cp = Cv + T·V·B·α².

| T (K) | Volume (Å³/atom) | B (GPa) | α volume (10⁻⁶/K) | The same to first order | Cp (J/(K mol of atoms)) |
| --- | --- | --- | --- | --- | --- |
| 0 | 32.7214 | 21.6 | 0.0 | 0.0 | 0.000 |
| 50 | 32.7383 | 21.5 | 25.5 | 25.0 | 14.250 |
| 75 | 32.7638 | 21.4 | 36.9 | 36.0 | 18.491 |
| 100 | 32.7976 | 21.2 | 43.4 | 42.2 | 20.841 |
| 125 | 32.8347 | 21.1 | 47.2 | 45.7 | 22.197 |
| 150 | 32.8749 | 20.9 | 49.7 | 47.8 | 23.033 |
| 200 | 32.9586 | 20.6 | 52.7 | 50.1 | 23.967 |
| 250 | 33.0475 | 20.3 | 54.6 | 51.2 | 24.463 |
| 300 | 33.1396 | 20.0 | 56.0 | 51.8 | 24.773 |
| 350 | 33.2328 | 19.7 | 57.2 | 52.2 | 24.993 |
| 400 | 33.3291 | 19.4 | 58.3 | 52.4 | 25.164 |
| 450 | 33.4276 | 19.1 | 59.3 | 52.6 | 25.308 |
| 500 | 33.5271 | 18.7 | 60.3 | 52.7 | 25.435 |
| 600 | 33.7336 | 18.1 | 62.3 | 52.9 | 25.665 |
| 700 | 33.9474 | 17.5 | 64.4 | 53.0 | 25.880 |
| 800 | 34.1708 | 16.8 | 66.5 | 53.1 | 26.094 |
| 900 | 34.4027 | 16.2 | 68.8 | 53.1 | 26.314 |
| 1000 | 34.6441 | 15.5 | 71.3 | 53.1 | 26.543 |

#### Error bars

The first-order calculation was repeated with a supercell of 588 atoms, a mesh of 6×6×6 and strains of ±1.0%. Its lowest mode is 0.11 THz. At 300 K the two runs give the following.

| Run | α along a (10⁻⁶/K) | along b | along c | α volume | γ = αBV/Cv | Static B (GPa) | Cp (J/(K mol of atoms)) | Entropy (J/(K mol of atoms)) |
| --- | --- | --- | --- | --- | --- | --- | --- | --- |
| Main | 16.98 | 17.16 | 18.07 | 51.80 | 0.92 | 21.99 | 24.73 | 49.16 |
| Repeated | 17.26 | 17.20 | 17.95 | 51.73 | 0.92 | 22.00 | 24.73 | 49.17 |

The fit over volume was repeated without an outer volume.

| Fit | B (GPa) | α volume (10⁻⁶/K) |
| --- | --- | --- |
| All volumes | 20.01 | 56.00 |
| Without the smallest | 19.91 | 55.97 |
| Without the largest | 20.12 | 55.53 |

The potential was tested against r²SCAN+rVV10 in a cell of 42 atoms of ordering F2-199, at rest and with every atom moved at random by about 0.06 Å along each axis, one way and then the opposite way. The part of the forces that changes sign is harmonic, and the part that keeps its sign is anharmonic.

| Part | DFT's rms force (eV/Å) | The potential's over DFT's, by least squares | Rms miss |
| --- | --- | --- | --- |
| Harmonic | 0.3745 | 1.04 | 5% |
| Anharmonic | 0.1242 | 1.04 | 5% |

Scaling each set of constants to match DFT gives a further row. The expansion goes as the cubic constants over the square of the harmonic ones, γ as their plain ratio, B as the harmonic ones, and the entropy as −1.5R times their logarithm.

| Value | Source | Arithmetic | Change |
| --- | --- | --- | --- |
| Volume expansion, first order (10⁻⁶/K) | supercell, mesh and strain | 51.73 − 51.80 | −0.07 |
| Volume expansion, first order (10⁻⁶/K) | the two theories | 56.00 − 51.80 | 4.20 |
| Volume expansion, first order (10⁻⁶/K) | the potential against DFT | 51.80 × (1.04²/1.04 − 1) | 2.07 |
| Volume expansion, quasi-harmonic over volume (10⁻⁶/K) | the two theories | 51.80 − 56.00 | −4.20 |
| Volume expansion, quasi-harmonic over volume (10⁻⁶/K) | the fit's range | 55.53 − 56.00 | −0.47 |
| Volume expansion, quasi-harmonic over volume (10⁻⁶/K) | the potential against DFT | 56.00 × (1.04²/1.04 − 1) | 2.24 |
| Grüneisen parameter, αBV/Cv | supercell, mesh and strain | 0.92 − 0.92 | 0.00 |
| Grüneisen parameter, αBV/Cv | the two theories | 4.20 × 0.0177, which is BV/Cv in 10⁶ K | 0.07 |
| Grüneisen parameter, αBV/Cv | the potential against DFT | 0.92 × (1.04/1.04 − 1) | 0.00 |
| Cp (J/(K mol of atoms)) | supercell, mesh and strain | 24.73 − 24.73 | 0.00 |
| Cp (J/(K mol of atoms)) | the expansion's bar | 2 × 4.68/51.80 × 0.35, which is Cp − Cv | 0.06 |
| Vibrational entropy (J/(K mol of atoms)) | supercell, mesh and strain | 49.17 − 49.16 | 0.01 |
| Vibrational entropy (J/(K mol of atoms)) | the potential against DFT | 1.5R × ln 1.04 | 0.49 |
| Static bulk modulus (GPa) | supercell, mesh and strain | 22.00 − 21.99 | 0.01 |
| Static bulk modulus (GPa) | the potential against DFT | 21.99 × (1/1.04 − 1) | −0.85 |
| Bulk modulus, quasi-harmonic over volume (GPa) | the fit's range | 20.12 − 20.01 | 0.11 |
| Bulk modulus, quasi-harmonic over volume (GPa) | the potential against DFT | 20.01 × (1/1.04 − 1) | −0.77 |

A value's bar is the root of the sum of the squares of its changes, and at least one in the last place that is printed.

### Ordering F2-1

The ordering (P1, 42 atoms) was taken from DFT and relaxed again in the learned potential, since phonons need a structure at rest in the forces that are used. Its volume went from 32.418 to 32.541 Å³ per atom, a change of 0.4%, and the furthest that an atom moved within the cell was 0.035 Å. The conventional cell is then a = 11.451, b = 11.483 and c = 12.137 Å, with α = 105.6°, β = 105.4° and γ = 106.7°.

The force constants come from moving each of the 42 atoms of the primitive cell by ±0.02 Å along three axes, in a supercell of 1344 atoms whose shortest repeat is 37.2 Å. On a mesh of 8×8×8 wave vectors, which avoids Γ, the frequencies reach 6.06 THz and average 2.90 THz. The lowest is 0.08 THz, so none is imaginary.

The mesh's modes are spread as follows, per atom of the crystal. Each mode is divided among the elements by their shares of its kinetic energy.

| Frequency (THz) | All | Na | Cu | Zn | Ag | I |
| --- | --- | --- | --- | --- | --- | --- |
| 0.00 to 0.20 | 0.0010 | 0.0000 | 0.0001 | 0.0001 | 0.0001 | 0.0007 |
| 0.20 to 0.40 | 0.0091 | 0.0001 | 0.0008 | 0.0008 | 0.0012 | 0.0062 |
| 0.40 to 0.61 | 0.0326 | 0.0002 | 0.0028 | 0.0026 | 0.0053 | 0.0216 |
| 0.61 to 0.81 | 0.1168 | 0.0012 | 0.0089 | 0.0072 | 0.0276 | 0.0719 |
| 0.81 to 1.01 | 0.2208 | 0.0022 | 0.0158 | 0.0107 | 0.0675 | 0.1246 |
| 1.01 to 1.21 | 0.1953 | 0.0019 | 0.0253 | 0.0104 | 0.0415 | 0.1162 |
| 1.21 to 1.41 | 0.1860 | 0.0013 | 0.0373 | 0.0124 | 0.0169 | 0.1182 |
| 1.41 to 1.62 | 0.1848 | 0.0012 | 0.0273 | 0.0228 | 0.0155 | 0.1181 |
| 1.62 to 1.82 | 0.2121 | 0.0012 | 0.0237 | 0.0360 | 0.0121 | 0.1391 |
| 1.82 to 2.02 | 0.1213 | 0.0008 | 0.0149 | 0.0181 | 0.0058 | 0.0817 |
| 2.02 to 2.22 | 0.0060 | 0.0000 | 0.0009 | 0.0006 | 0.0004 | 0.0040 |
| 2.22 to 2.42 | 0.0238 | 0.0000 | 0.0007 | 0.0007 | 0.0004 | 0.0220 |
| 2.42 to 2.63 | 0.0259 | 0.0000 | 0.0006 | 0.0005 | 0.0007 | 0.0241 |
| 2.63 to 2.83 | 0.0696 | 0.0001 | 0.0030 | 0.0022 | 0.0042 | 0.0601 |
| 2.83 to 3.03 | 0.0738 | 0.0001 | 0.0043 | 0.0023 | 0.0082 | 0.0589 |
| 3.03 to 3.23 | 0.1153 | 0.0001 | 0.0074 | 0.0027 | 0.0232 | 0.0819 |
| 3.23 to 3.43 | 0.1719 | 0.0001 | 0.0142 | 0.0021 | 0.0511 | 0.1044 |
| 3.43 to 3.63 | 0.1474 | 0.0001 | 0.0153 | 0.0015 | 0.0399 | 0.0906 |
| 3.63 to 3.84 | 0.1598 | 0.0001 | 0.0375 | 0.0008 | 0.0212 | 0.1001 |
| 3.84 to 4.04 | 0.1358 | 0.0001 | 0.0457 | 0.0006 | 0.0104 | 0.0790 |
| 4.04 to 4.24 | 0.2270 | 0.0006 | 0.1072 | 0.0012 | 0.0025 | 0.1155 |
| 4.24 to 4.44 | 0.0640 | 0.0001 | 0.0324 | 0.0003 | 0.0003 | 0.0309 |
| 4.85 to 5.05 | 0.0369 | 0.0130 | 0.0002 | 0.0136 | 0.0000 | 0.0100 |
| 5.05 to 5.25 | 0.1218 | 0.0136 | 0.0007 | 0.0702 | 0.0002 | 0.0371 |
| 5.25 to 5.45 | 0.1478 | 0.0152 | 0.0007 | 0.0878 | 0.0002 | 0.0438 |
| 5.45 to 5.65 | 0.0870 | 0.0130 | 0.0003 | 0.0501 | 0.0001 | 0.0234 |
| 5.65 to 5.86 | 0.0897 | 0.0039 | 0.0004 | 0.0594 | 0.0002 | 0.0257 |
| 5.86 to 6.06 | 0.0168 | 0.0013 | 0.0002 | 0.0109 | 0.0000 | 0.0044 |

#### Heat capacity and entropy

With x = hν/kT, a mode adds k·x²eˣ/(eˣ − 1)² to the heat capacity, k[x/(eˣ − 1) − ln(1 − e⁻ˣ)] to the entropy, and hν/2 + kT ln(1 − e⁻ˣ) to the free energy. These are averaged over the mesh, and given per atom. The mean square frequency is 10.89 THz², which corresponds to a Debye temperature of (h/k)·√(5⟨ν²⟩/3) = 204 K.

| T (K) | Free energy (meV) | Energy (meV) | Entropy (k) | Cv (k) | Cv (J/(g K)) |
| --- | --- | --- | --- | --- | --- |
| 0 | 17.96 | 17.96 | 0.0000 | 0.0000 | 0.0000 |
| 30 | 17.35 | 19.11 | 0.6802 | 1.0619 | 0.0846 |
| 40 | 16.61 | 20.18 | 1.0345 | 1.4096 | 0.1123 |
| 50 | 15.57 | 21.53 | 1.3817 | 1.7039 | 0.1358 |
| 75 | 11.72 | 25.80 | 2.1784 | 2.2110 | 0.1762 |
| 100 | 6.27 | 30.89 | 2.8567 | 2.4906 | 0.1985 |
| 125 | −0.52 | 36.44 | 3.4312 | 2.6501 | 0.2112 |
| 150 | −8.45 | 42.26 | 3.9236 | 2.7470 | 0.2189 |
| 200 | −27.17 | 54.35 | 4.7301 | 2.8515 | 0.2273 |
| 250 | −48.98 | 66.76 | 5.3726 | 2.9030 | 0.2314 |
| 300 | −73.31 | 79.34 | 5.9046 | 2.9319 | 0.2337 |
| 350 | −99.75 | 92.01 | 6.3580 | 2.9496 | 0.2351 |
| 400 | −128.01 | 104.75 | 6.7527 | 2.9612 | 0.2360 |
| 450 | −157.88 | 117.52 | 7.1019 | 2.9692 | 0.2366 |
| 500 | −189.16 | 130.33 | 7.4151 | 2.9750 | 0.2371 |
| 600 | −255.47 | 156.00 | 7.9582 | 2.9825 | 0.2377 |
| 700 | −326.08 | 181.72 | 8.4183 | 2.9871 | 0.2381 |
| 800 | −400.38 | 207.48 | 8.8174 | 2.9900 | 0.2383 |
| 900 | −477.91 | 233.25 | 9.1697 | 2.9921 | 0.2385 |
| 1000 | −558.31 | 259.04 | 9.4851 | 2.9936 | 0.2386 |

#### Stiffness

The cell was strained by ±0.6% in each of the six Voigt directions, with shears as engineering strains, and its atoms were relaxed each time. x, y and z are the Cartesian axes in which the conventional cell's unit vectors are a = (1.000, 0.000, 0.000), b = (−0.287, 0.958, 0.000), c = (−0.266, −0.360, 0.894). Stresses are in GPa, and positive in tension.

| Strain | xx | yy | zz | yz | xz | xy | Energy (meV/atom) | Largest shift (Å) |
| --- | --- | --- | --- | --- | --- | --- | --- | --- |
| +xx | 0.218 | 0.078 | 0.101 | −0.006 | −0.012 | 0.011 | 0.135 | 0.018 |
| −xx | −0.227 | −0.083 | −0.107 | 0.005 | 0.011 | −0.012 | 0.139 | 0.019 |
| +yy | 0.078 | 0.217 | 0.095 | −0.016 | −0.006 | −0.004 | 0.135 | 0.017 |
| −yy | −0.083 | −0.226 | −0.100 | 0.016 | 0.006 | 0.004 | 0.139 | 0.017 |
| +zz | 0.101 | 0.095 | 0.196 | 0.011 | 0.012 | −0.017 | 0.122 | 0.014 |
| −zz | −0.106 | −0.100 | −0.204 | −0.013 | −0.013 | 0.018 | 0.125 | 0.015 |
| +yz | −0.006 | −0.016 | 0.011 | 0.062 | −0.017 | −0.005 | 0.039 | 0.018 |
| −yz | 0.005 | 0.016 | −0.012 | −0.061 | 0.017 | 0.005 | 0.039 | 0.018 |
| +xz | −0.012 | −0.006 | 0.012 | −0.017 | 0.068 | −0.004 | 0.043 | 0.021 |
| −xz | 0.011 | 0.006 | −0.013 | 0.017 | −0.068 | 0.004 | 0.043 | 0.021 |
| +xy | 0.011 | −0.004 | −0.018 | −0.005 | −0.004 | 0.042 | 0.027 | 0.009 |
| −xy | −0.012 | 0.004 | 0.017 | 0.005 | 0.004 | −0.043 | 0.028 | 0.010 |

Each column of the stiffness is the difference between two such stresses over 0.012. So C₁₁ = (0.218 − (−0.227))/0.012 = 37.1 GPa. Making the matrix symmetric and giving it the relaxed structure's symmetry changes no entry by more than 0.1 GPa.

| C (GPa) | xx | yy | zz | yz | xz | xy |
| --- | --- | --- | --- | --- | --- | --- |
| xx | 37.1 | 13.4 | 17.3 | −0.9 | −1.9 | 1.9 |
| yy | 13.4 | 37.0 | 16.2 | −2.7 | −1.0 | −0.7 |
| zz | 17.3 | 16.2 | 33.4 | 2.0 | 2.1 | −2.9 |
| yz | −0.9 | −2.7 | 2.0 | 10.2 | −2.8 | −0.8 |
| xz | −1.9 | −1.0 | 2.1 | −2.8 | 11.4 | −0.6 |
| xy | 1.9 | −0.7 | −2.9 | −0.8 | −0.6 | 7.1 |

Its least eigenvalue is 6.0 GPa, so it resists every strain. Its inverse is the compliance S, and one over the sum of S's upper left nine entries is the static bulk modulus under even pressure, 22.2 GPa.

#### Grüneisen parameters

The force constants were calculated again in each of the twelve strained cells. A mode with eigenvector e and angular frequency ω then has γᵢ = −⟨e|∂D/∂εᵢ|e⟩/(2ω²) = −∂ln ω/∂εᵢ, where D is the dynamical matrix, and its volume parameter is the mean of γ along x, y and z. The optical modes at Γ are these. Modes within 0.005 THz share their mean. No separate long-range electric term is added to the phonons, so the splitting of longitudinal from transverse optical modes is missing at Γ and rough near it.

| Mode | THz | Mostly | γ xx | γ yy | γ zz | γ volume |
| --- | --- | --- | --- | --- | --- | --- |
| 4 | 0.77 | I 63% | 0.17 | 0.05 | 0.37 | 0.20 |
| 5 | 0.80 | I 58% | 0.49 | 0.41 | 0.39 | 0.43 |
| 6 | 0.83 | I 55% | 0.67 | 0.08 | 0.10 | 0.28 |
| 7 | 0.84 | I 61% | −0.17 | −0.01 | 0.47 | 0.09 |
| 8 | 0.86 | I 52% | −0.12 | −0.28 | 0.26 | −0.05 |
| 9 | 0.87 | I 57% | −0.17 | 0.11 | 0.47 | 0.14 |
| 10 | 0.88 | I 57% | −0.18 | −0.11 | 0.20 | −0.03 |
| 11 | 0.90 | I 59% | −0.43 | −0.15 | −0.22 | −0.27 |
| 12 | 0.93 | I 57% | −0.08 | 0.05 | −0.10 | −0.04 |
| 13 | 0.95 | I 56% | 0.38 | 0.18 | −0.07 | 0.17 |
| 14 | 0.97 | I 51% | −0.19 | −0.15 | −0.13 | −0.16 |
| 15 | 0.98 | I 54% | 0.64 | −0.04 | 0.18 | 0.26 |
| 16 | 1.00 | I 59% | 0.22 | 0.24 | −0.13 | 0.11 |
| 17 | 1.01 | I 49% | −0.31 | −0.17 | −0.69 | −0.39 |
| 18 | 1.02 | I 59% | 0.13 | −0.02 | −0.56 | −0.15 |
| 19 | 1.11 | I 64% | 1.38 | 0.74 | 0.56 | 0.89 |
| 20 | 1.12 | I 55% | 0.87 | 0.56 | 0.61 | 0.68 |
| 21 | 1.14 | I 61% | 1.06 | 0.76 | 0.85 | 0.89 |
| 22 | 1.16 | I 65% | 0.81 | 0.75 | 1.04 | 0.87 |
| 23 | 1.17 | I 64% | 0.53 | 0.71 | 0.80 | 0.68 |
| 24 | 1.19 | I 58% | 0.41 | 0.40 | 0.26 | 0.36 |
| 25 | 1.20 | I 60% | 0.18 | 0.49 | 0.53 | 0.40 |
| 26 | 1.22 | I 60% | 0.54 | 0.26 | 0.27 | 0.35 |
| 27 | 1.24 | I 63% | 0.93 | 0.76 | 0.73 | 0.81 |
| 28 | 1.29 | I 61% | 0.67 | 0.67 | 0.33 | 0.56 |
| 29 | 1.31 | I 65% | 0.90 | 0.89 | 0.40 | 0.73 |
| 30 | 1.37 | I 65% | 0.19 | 0.68 | 0.56 | 0.48 |
| 31 | 1.41 | I 63% | 0.63 | 0.62 | −0.02 | 0.41 |
| 32 | 1.43 | I 68% | 0.19 | 0.45 | 0.49 | 0.38 |
| 33 | 1.46 | I 68% | 1.00 | 1.30 | 0.84 | 1.05 |
| 34 | 1.47 | I 68% | 0.80 | 1.27 | 0.59 | 0.89 |
| 35 | 1.49 | I 59% | 0.94 | 0.57 | 0.99 | 0.83 |
| 36 | 1.51 | I 62% | 0.48 | 1.07 | 0.82 | 0.79 |
| 37 | 1.53 | I 68% | 0.58 | 0.88 | 0.71 | 0.72 |
| 38 | 1.55 | I 63% | 0.83 | 0.44 | 0.54 | 0.60 |
| 39 | 1.58 | I 59% | 0.63 | 0.59 | 0.58 | 0.60 |
| 40 | 1.60 | I 61% | 0.50 | 0.29 | 0.38 | 0.39 |
| 41 | 1.62 | I 63% | 0.70 | 0.28 | 0.63 | 0.54 |
| 42 | 1.66 | I 70% | 0.70 | 0.40 | 0.55 | 0.55 |
| 43 | 1.67 | I 66% | 0.81 | 0.31 | 0.43 | 0.52 |
| 44 | 1.70 | I 62% | 1.00 | 0.60 | 1.28 | 0.96 |
| 45 | 1.73 | I 68% | 0.55 | 0.58 | 0.57 | 0.57 |
| 46 | 1.76 | I 66% | 0.53 | 0.64 | 0.80 | 0.66 |
| 47 | 1.80 | I 64% | 0.41 | 0.56 | 0.25 | 0.41 |
| 48 | 1.80 | I 68% | 0.82 | 0.57 | 0.89 | 0.76 |
| 49 | 1.83 | I 69% | 1.14 | 1.25 | 0.96 | 1.12 |
| 50 | 1.83 | I 69% | 1.14 | 1.25 | 0.96 | 1.12 |
| 51 | 1.87 | I 67% | 0.56 | 1.46 | 0.98 | 1.00 |
| 52 | 1.88 | I 62% | 0.87 | 0.73 | 0.45 | 0.68 |
| 53 | 2.01 | I 68% | 1.36 | 1.33 | 1.27 | 1.32 |
| 54 | 2.03 | I 68% | 1.38 | 1.25 | 1.37 | 1.33 |
| 55 | 2.38 | I 93% | 1.76 | 1.79 | 1.57 | 1.71 |
| 56 | 2.53 | I 98% | 2.18 | 2.13 | 2.01 | 2.10 |
| 57 | 2.67 | I 88% | 1.41 | 1.42 | 1.14 | 1.32 |
| 58 | 2.75 | I 85% | 1.53 | 1.47 | 1.43 | 1.48 |
| 59 | 2.87 | I 82% | 1.39 | 1.30 | 1.30 | 1.33 |
| 60 | 2.91 | I 82% | 1.22 | 1.28 | 1.12 | 1.21 |
| 61 | 2.93 | I 85% | 1.21 | 1.02 | 1.15 | 1.13 |
| 62 | 2.95 | I 80% | 1.24 | 1.26 | 1.36 | 1.29 |
| 63 | 2.97 | I 78% | 1.14 | 1.20 | 1.45 | 1.26 |
| 64 | 3.05 | I 76% | 1.37 | 1.17 | 1.17 | 1.24 |
| 65 | 3.09 | I 76% | 1.31 | 1.37 | 1.11 | 1.26 |
| 66 | 3.14 | I 55% | 1.80 | 1.76 | 0.79 | 1.45 |
| 67 | 3.20 | I 56% | 1.67 | 1.93 | 0.69 | 1.43 |
| 68 | 3.29 | I 61% | 1.32 | 1.38 | 1.42 | 1.37 |
| 69 | 3.32 | I 58% | 1.32 | 1.35 | 0.74 | 1.14 |
| 70 | 3.33 | I 56% | 1.41 | 1.47 | 1.39 | 1.42 |
| 71 | 3.37 | I 60% | 1.24 | 1.44 | 1.09 | 1.25 |
| 72 | 3.39 | I 67% | 1.21 | 1.27 | 1.12 | 1.20 |
| 73 | 3.40 | I 57% | 1.42 | 1.59 | 1.39 | 1.47 |
| 74 | 3.43 | I 60% | 1.02 | 1.40 | 1.21 | 1.21 |
| 75 | 3.45 | I 52% | 1.31 | 1.31 | 1.35 | 1.32 |
| 76 | 3.46 | I 69% | 1.20 | 1.38 | 1.00 | 1.19 |
| 77 | 3.48 | I 77% | 1.30 | 0.97 | 1.30 | 1.19 |
| 78 | 3.49 | I 61% | 1.81 | 1.24 | 1.62 | 1.55 |
| 79 | 3.57 | I 66% | 1.24 | 1.13 | 1.35 | 1.24 |
| 80 | 3.61 | I 59% | 1.46 | 1.08 | 1.40 | 1.31 |
| 81 | 3.63 | I 58% | 1.32 | 0.93 | 1.56 | 1.27 |
| 82 | 3.67 | I 64% | 1.25 | 1.03 | 1.24 | 1.17 |
| 83 | 3.69 | I 64% | 1.25 | 1.17 | 1.44 | 1.29 |
| 84 | 3.71 | I 58% | 1.45 | 1.07 | 1.36 | 1.29 |
| 85 | 3.77 | I 67% | 1.13 | 1.20 | 1.21 | 1.18 |
| 86 | 3.78 | I 59% | 1.18 | 1.20 | 1.40 | 1.26 |
| 87 | 3.81 | I 60% | 1.18 | 1.13 | 1.40 | 1.23 |
| 88 | 3.85 | I 62% | 1.23 | 1.10 | 1.44 | 1.25 |
| 89 | 3.86 | I 62% | 1.23 | 1.16 | 1.36 | 1.25 |
| 90 | 3.92 | I 90% | 0.97 | 0.83 | 1.08 | 0.96 |
| 91 | 3.99 | Cu 50% | 1.44 | 1.53 | 2.00 | 1.66 |
| 92 | 4.00 | I 49% | 1.54 | 1.50 | 1.77 | 1.60 |
| 93 | 4.02 | Cu 55% | 1.47 | 1.55 | 2.03 | 1.68 |
| 94 | 4.04 | I 50% | 1.24 | 1.18 | 1.75 | 1.39 |
| 95 | 4.07 | Cu 51% | 1.42 | 1.42 | 1.69 | 1.51 |
| 96 | 4.08 | Cu 50% | 1.68 | 1.36 | 1.65 | 1.56 |
| 97 | 4.09 | I 52% | 1.50 | 1.36 | 1.51 | 1.46 |
| 98 | 4.12 | I 52% | 1.53 | 1.43 | 1.59 | 1.52 |
| 99 | 4.13 | I 51% | 1.29 | 1.12 | 1.74 | 1.39 |
| 100 | 4.14 | I 57% | 1.39 | 1.38 | 1.58 | 1.45 |
| 101 | 4.18 | I 50% | 1.69 | 1.56 | 1.51 | 1.59 |
| 102 | 4.21 | Cu 52% | 1.79 | 1.45 | 1.62 | 1.62 |
| 103 | 4.23 | I 55% | 1.44 | 1.32 | 1.42 | 1.39 |
| 104 | 4.31 | Cu 52% | 1.66 | 1.40 | 1.40 | 1.49 |
| 105 | 4.33 | Cu 50% | 1.56 | 1.51 | 1.40 | 1.49 |
| 106 | 5.02 | Na 38% | 1.49 | 1.74 | 0.52 | 1.25 |
| 107 | 5.03 | Zn 51% | 1.24 | 1.43 | 0.55 | 1.07 |
| 108 | 5.06 | Zn 59% | 1.08 | 1.02 | 0.73 | 0.94 |
| 109 | 5.10 | Zn 66% | 1.00 | 0.88 | 0.43 | 0.77 |
| 110 | 5.13 | Zn 58% | 0.84 | 1.16 | 1.03 | 1.01 |
| 111 | 5.20 | Zn 45% | 0.77 | 1.56 | 1.31 | 1.21 |
| 112 | 5.25 | Zn 49% | 1.28 | 1.04 | 1.11 | 1.14 |
| 113 | 5.26 | Zn 65% | 0.68 | 0.91 | 0.99 | 0.86 |
| 114 | 5.30 | Zn 61% | 0.86 | 1.07 | 0.98 | 0.97 |
| 115 | 5.32 | Zn 53% | 0.71 | 1.09 | 1.04 | 0.95 |
| 116 | 5.34 | Zn 59% | 0.87 | 0.86 | 0.92 | 0.88 |
| 117 | 5.35 | Zn 67% | 0.87 | 0.86 | 0.92 | 0.88 |
| 118 | 5.44 | Zn 68% | 0.88 | 0.89 | 0.61 | 0.79 |
| 119 | 5.48 | Zn 46% | 0.95 | 1.05 | 1.40 | 1.13 |
| 120 | 5.51 | Zn 52% | 1.40 | 0.92 | 1.29 | 1.20 |
| 121 | 5.55 | Zn 58% | 1.22 | 0.80 | 1.18 | 1.06 |
| 122 | 5.64 | Zn 68% | 0.96 | 0.87 | 0.85 | 0.89 |
| 123 | 5.67 | Zn 69% | 0.98 | 0.84 | 0.99 | 0.93 |
| 124 | 5.72 | Zn 66% | 0.90 | 0.85 | 0.98 | 0.91 |
| 125 | 5.76 | Zn 68% | 0.96 | 0.79 | 0.84 | 0.86 |
| 126 | 5.78 | Zn 64% | 0.98 | 0.79 | 0.96 | 0.91 |

Over the whole mesh, with the branches numbered by frequency at each wave vector:

| Branch | Range (THz) | Mean γ | Its standard deviation | Heat capacity at 300 K (k) | Mostly |
| --- | --- | --- | --- | --- | --- |
| 1 | 0.08 to 0.66 | 0.24 | 0.35 | 0.992 | I 67% |
| 2 | 0.11 to 0.70 | 0.33 | 0.30 | 0.999 | I 66% |
| 3 | 0.22 to 0.75 | 0.45 | 0.71 | 0.999 | I 64% |
| 4 | 0.63 to 0.79 | 0.14 | 0.34 | 0.999 | I 62% |
| 5 | 0.67 to 0.81 | 0.05 | 0.32 | 0.999 | I 61% |
| 6 | 0.70 to 0.83 | 0.06 | 0.29 | 0.999 | I 59% |
| 7 | 0.74 to 0.84 | 0.14 | 0.25 | 0.999 | I 59% |
| 8 | 0.78 to 0.86 | 0.20 | 0.24 | 0.999 | I 59% |
| 9 | 0.80 to 0.88 | 0.14 | 0.25 | 0.998 | I 59% |
| 10 | 0.83 to 0.90 | 0.14 | 0.25 | 0.998 | I 58% |
| 11 | 0.84 to 0.94 | 0.17 | 0.25 | 0.998 | I 57% |
| 12 | 0.88 to 0.95 | 0.12 | 0.26 | 0.998 | I 56% |
| 13 | 0.91 to 0.99 | 0.08 | 0.22 | 0.998 | I 55% |
| 14 | 0.93 to 1.00 | 0.07 | 0.20 | 0.998 | I 55% |
| 15 | 0.95 to 1.01 | 0.10 | 0.21 | 0.998 | I 54% |
| 16 | 0.97 to 1.03 | 0.10 | 0.25 | 0.998 | I 54% |
| 17 | 0.99 to 1.05 | 0.22 | 0.23 | 0.998 | I 55% |
| 18 | 1.01 to 1.08 | 0.27 | 0.23 | 0.998 | I 56% |
| 19 | 1.03 to 1.11 | 0.49 | 0.21 | 0.998 | I 59% |
| 20 | 1.05 to 1.14 | 0.53 | 0.17 | 0.997 | I 60% |
| 21 | 1.09 to 1.16 | 0.56 | 0.23 | 0.997 | I 61% |
| 22 | 1.12 to 1.18 | 0.62 | 0.21 | 0.997 | I 62% |
| 23 | 1.15 to 1.20 | 0.66 | 0.23 | 0.997 | I 62% |
| 24 | 1.17 to 1.23 | 0.60 | 0.21 | 0.997 | I 61% |
| 25 | 1.19 to 1.25 | 0.74 | 0.22 | 0.997 | I 62% |
| 26 | 1.22 to 1.28 | 0.73 | 0.23 | 0.997 | I 64% |
| 27 | 1.24 to 1.30 | 0.79 | 0.22 | 0.997 | I 65% |
| 28 | 1.26 to 1.33 | 0.73 | 0.20 | 0.996 | I 65% |
| 29 | 1.29 to 1.36 | 0.68 | 0.18 | 0.996 | I 63% |
| 30 | 1.32 to 1.39 | 0.65 | 0.21 | 0.996 | I 63% |
| 31 | 1.35 to 1.40 | 0.65 | 0.18 | 0.996 | I 64% |
| 32 | 1.37 to 1.43 | 0.60 | 0.18 | 0.996 | I 63% |
| 33 | 1.39 to 1.46 | 0.64 | 0.18 | 0.996 | I 62% |
| 34 | 1.43 to 1.48 | 0.68 | 0.16 | 0.996 | I 63% |
| 35 | 1.44 to 1.51 | 0.69 | 0.14 | 0.995 | I 63% |
| 36 | 1.47 to 1.54 | 0.61 | 0.15 | 0.995 | I 62% |
| 37 | 1.50 to 1.55 | 0.69 | 0.14 | 0.995 | I 64% |
| 38 | 1.53 to 1.58 | 0.70 | 0.15 | 0.995 | I 65% |
| 39 | 1.55 to 1.61 | 0.71 | 0.17 | 0.995 | I 66% |
| 40 | 1.58 to 1.63 | 0.68 | 0.14 | 0.994 | I 65% |
| 41 | 1.60 to 1.67 | 0.66 | 0.13 | 0.994 | I 65% |
| 42 | 1.63 to 1.69 | 0.63 | 0.13 | 0.994 | I 66% |
| 43 | 1.66 to 1.72 | 0.62 | 0.11 | 0.994 | I 67% |
| 44 | 1.67 to 1.75 | 0.63 | 0.09 | 0.994 | I 66% |
| 45 | 1.69 to 1.76 | 0.62 | 0.09 | 0.994 | I 66% |
| 46 | 1.71 to 1.78 | 0.65 | 0.10 | 0.994 | I 66% |
| 47 | 1.73 to 1.80 | 0.65 | 0.10 | 0.993 | I 65% |
| 48 | 1.75 to 1.81 | 0.64 | 0.14 | 0.993 | I 65% |
| 49 | 1.78 to 1.85 | 0.69 | 0.16 | 0.993 | I 65% |
| 50 | 1.81 to 1.89 | 0.82 | 0.20 | 0.993 | I 67% |
| 51 | 1.84 to 1.92 | 0.86 | 0.20 | 0.993 | I 66% |
| 52 | 1.86 to 1.94 | 0.88 | 0.15 | 0.992 | I 66% |
| 53 | 1.88 to 2.02 | 1.15 | 0.19 | 0.992 | I 69% |
| 54 | 1.91 to 2.05 | 1.31 | 0.14 | 0.992 | I 70% |
| 55 | 2.36 to 2.41 | 1.77 | 0.03 | 0.988 | I 92% |
| 56 | 2.53 to 2.66 | 1.81 | 0.12 | 0.986 | I 93% |
| 57 | 2.59 to 2.72 | 1.54 | 0.09 | 0.985 | I 89% |
| 58 | 2.63 to 2.82 | 1.42 | 0.06 | 0.984 | I 86% |
| 59 | 2.72 to 2.87 | 1.33 | 0.05 | 0.984 | I 84% |
| 60 | 2.74 to 2.98 | 1.27 | 0.07 | 0.983 | I 82% |
| 61 | 2.88 to 3.01 | 1.26 | 0.05 | 0.982 | I 79% |
| 62 | 2.94 to 3.04 | 1.27 | 0.06 | 0.981 | I 79% |
| 63 | 2.96 to 3.08 | 1.29 | 0.05 | 0.980 | I 75% |
| 64 | 3.04 to 3.14 | 1.30 | 0.05 | 0.980 | I 75% |
| 65 | 3.07 to 3.17 | 1.28 | 0.05 | 0.980 | I 75% |
| 66 | 3.11 to 3.21 | 1.37 | 0.06 | 0.979 | I 67% |
| 67 | 3.17 to 3.25 | 1.40 | 0.04 | 0.978 | I 63% |
| 68 | 3.23 to 3.31 | 1.34 | 0.05 | 0.978 | I 64% |
| 69 | 3.27 to 3.33 | 1.33 | 0.08 | 0.977 | I 60% |
| 70 | 3.32 to 3.36 | 1.29 | 0.08 | 0.977 | I 62% |
| 71 | 3.34 to 3.39 | 1.25 | 0.08 | 0.976 | I 60% |
| 72 | 3.35 to 3.40 | 1.21 | 0.07 | 0.976 | I 61% |
| 73 | 3.37 to 3.42 | 1.24 | 0.10 | 0.976 | I 59% |
| 74 | 3.39 to 3.44 | 1.23 | 0.09 | 0.975 | I 59% |
| 75 | 3.42 to 3.47 | 1.32 | 0.09 | 0.975 | I 60% |
| 76 | 3.44 to 3.49 | 1.27 | 0.09 | 0.975 | I 59% |
| 77 | 3.47 to 3.53 | 1.36 | 0.10 | 0.974 | I 60% |
| 78 | 3.49 to 3.56 | 1.34 | 0.09 | 0.974 | I 61% |
| 79 | 3.55 to 3.60 | 1.33 | 0.05 | 0.973 | I 64% |
| 80 | 3.58 to 3.64 | 1.29 | 0.03 | 0.973 | I 64% |
| 81 | 3.61 to 3.67 | 1.28 | 0.03 | 0.972 | I 60% |
| 82 | 3.66 to 3.71 | 1.19 | 0.02 | 0.972 | I 63% |
| 83 | 3.69 to 3.72 | 1.22 | 0.02 | 0.971 | I 60% |
| 84 | 3.71 to 3.74 | 1.22 | 0.03 | 0.971 | I 60% |
| 85 | 3.73 to 3.79 | 1.23 | 0.03 | 0.970 | I 62% |
| 86 | 3.77 to 3.83 | 1.22 | 0.03 | 0.970 | I 65% |
| 87 | 3.79 to 3.84 | 1.21 | 0.03 | 0.970 | I 68% |
| 88 | 3.82 to 3.88 | 1.25 | 0.05 | 0.969 | I 64% |
| 89 | 3.86 to 3.92 | 1.23 | 0.07 | 0.969 | I 67% |
| 90 | 3.87 to 3.98 | 1.14 | 0.07 | 0.968 | I 72% |
| 91 | 3.98 to 4.01 | 1.62 | 0.04 | 0.967 | Cu 50% |
| 92 | 4.00 to 4.02 | 1.61 | 0.04 | 0.966 | Cu 50% |
| 93 | 4.02 to 4.05 | 1.55 | 0.07 | 0.966 | I 50% |
| 94 | 4.04 to 4.06 | 1.48 | 0.03 | 0.966 | Cu 50% |
| 95 | 4.06 to 4.08 | 1.49 | 0.04 | 0.965 | I 49% |
| 96 | 4.08 to 4.09 | 1.49 | 0.06 | 0.965 | I 50% |
| 97 | 4.09 to 4.11 | 1.50 | 0.05 | 0.965 | I 51% |
| 98 | 4.10 to 4.13 | 1.54 | 0.04 | 0.965 | I 51% |
| 99 | 4.12 to 4.15 | 1.46 | 0.07 | 0.964 | I 53% |
| 100 | 4.13 to 4.17 | 1.44 | 0.06 | 0.964 | I 54% |
| 101 | 4.16 to 4.20 | 1.50 | 0.05 | 0.964 | I 51% |
| 102 | 4.20 to 4.23 | 1.49 | 0.08 | 0.963 | I 51% |
| 103 | 4.23 to 4.26 | 1.45 | 0.03 | 0.962 | I 52% |
| 104 | 4.29 to 4.31 | 1.53 | 0.03 | 0.961 | Cu 53% |
| 105 | 4.33 to 4.35 | 1.50 | 0.02 | 0.961 | Cu 52% |
| 106 | 4.99 to 5.03 | 1.36 | 0.04 | 0.948 | Na 50% |
| 107 | 5.04 to 5.06 | 0.94 | 0.05 | 0.947 | Zn 59% |
| 108 | 5.06 to 5.11 | 0.92 | 0.04 | 0.947 | Zn 60% |
| 109 | 5.10 to 5.16 | 0.86 | 0.05 | 0.946 | Zn 61% |
| 110 | 5.13 to 5.21 | 1.08 | 0.09 | 0.945 | Zn 53% |
| 111 | 5.19 to 5.24 | 1.02 | 0.08 | 0.944 | Zn 57% |
| 112 | 5.23 to 5.27 | 1.01 | 0.08 | 0.943 | Zn 57% |
| 113 | 5.24 to 5.29 | 0.94 | 0.06 | 0.943 | Zn 61% |
| 114 | 5.27 to 5.32 | 0.96 | 0.08 | 0.942 | Zn 59% |
| 115 | 5.31 to 5.35 | 0.95 | 0.08 | 0.942 | Zn 59% |
| 116 | 5.33 to 5.39 | 0.95 | 0.06 | 0.941 | Zn 61% |
| 117 | 5.35 to 5.44 | 0.93 | 0.06 | 0.940 | Zn 59% |
| 118 | 5.42 to 5.48 | 0.94 | 0.09 | 0.939 | Zn 58% |
| 119 | 5.44 to 5.53 | 1.02 | 0.10 | 0.938 | Zn 54% |
| 120 | 5.49 to 5.56 | 1.20 | 0.11 | 0.937 | Zn 48% |
| 121 | 5.55 to 5.67 | 0.91 | 0.05 | 0.935 | Zn 66% |
| 122 | 5.60 to 5.69 | 0.91 | 0.02 | 0.935 | Zn 66% |
| 123 | 5.64 to 5.72 | 0.91 | 0.03 | 0.934 | Zn 66% |
| 124 | 5.70 to 5.76 | 0.89 | 0.02 | 0.933 | Zn 67% |
| 125 | 5.73 to 5.86 | 0.87 | 0.02 | 0.932 | Zn 67% |
| 126 | 5.78 to 6.06 | 0.89 | 0.02 | 0.929 | Zn 65% |

#### Expansion to first order

Warming at a fixed cell builds up a thermal pressure, positive in compression, whose slope with temperature is Σ c·γᵢ/V over the modes, where c is a mode's heat capacity. Letting the cell yield turns that into α = S·Σ c·γ/V. At 300 K, Cv = 2.9319 k per atom and V = 32.541 Å³ per atom, so Cv/V = 1.2439 MPa/K.

| Direction | γ, weighted by heat capacity | Thermal pressure's slope (MPa/K) | α (10⁻⁶/K) |
| --- | --- | --- | --- |
| xx | 0.965 | 1.200 | 18.89 |
| yy | 0.927 | 1.154 | 17.76 |
| zz | 0.919 | 1.143 | 15.54 |
| yz | −0.009 | −0.011 | 2.54 |
| xz | −0.010 | −0.012 | 1.46 |
| xy | −0.026 | −0.032 | −1.08 |

The first three add up to a volume coefficient of 52.2×10⁻⁶/K, and the shears are engineering strains. The tensor's principal values are 14.8, 18.3, 19.1×10⁻⁶/K. Zero-point motion alone swells the static cell by 0.43% in volume. The heat capacity at constant pressure adds T·V·α·C·α, which is 0.0431 k per atom at 300 K.

| T (K) | γ = αBV/Cv | α along a (10⁻⁶/K) | along b | along c | α volume | Volume over the static one (%) | Cp (J/(K mol of atoms)) |
| --- | --- | --- | --- | --- | --- | --- | --- |
| 30 | 0.612 | 5.18 | 4.60 | 1.05 | 12.39 | 0.447 | 8.831 |
| 40 | 0.714 | 7.61 | 6.99 | 3.17 | 19.21 | 0.463 | 11.727 |
| 50 | 0.782 | 9.78 | 9.13 | 5.28 | 25.43 | 0.485 | 14.181 |
| 75 | 0.864 | 13.56 | 12.87 | 9.17 | 36.46 | 0.564 | 18.427 |
| 100 | 0.896 | 15.64 | 14.93 | 11.35 | 42.58 | 0.663 | 20.788 |
| 125 | 0.911 | 16.82 | 16.09 | 12.60 | 46.06 | 0.774 | 22.151 |
| 150 | 0.919 | 17.53 | 16.80 | 13.35 | 48.17 | 0.892 | 22.992 |
| 200 | 0.927 | 18.30 | 17.56 | 14.17 | 50.44 | 1.140 | 23.932 |
| 250 | 0.931 | 18.67 | 17.94 | 14.57 | 51.55 | 1.395 | 24.428 |
| 300 | 0.933 | 18.89 | 18.14 | 14.79 | 52.18 | 1.654 | 24.735 |
| 350 | 0.934 | 19.01 | 18.27 | 14.93 | 52.56 | 1.916 | 24.948 |
| 400 | 0.935 | 19.10 | 18.36 | 15.02 | 52.81 | 2.180 | 25.110 |
| 450 | 0.935 | 19.16 | 18.41 | 15.09 | 52.99 | 2.444 | 25.241 |
| 500 | 0.936 | 19.20 | 18.46 | 15.13 | 53.11 | 2.710 | 25.353 |
| 600 | 0.936 | 19.25 | 18.51 | 15.19 | 53.28 | 3.242 | 25.544 |
| 700 | 0.936 | 19.29 | 18.54 | 15.22 | 53.37 | 3.775 | 25.710 |
| 800 | 0.937 | 19.31 | 18.57 | 15.25 | 53.44 | 4.309 | 25.862 |
| 900 | 0.937 | 19.32 | 18.58 | 15.26 | 53.48 | 4.844 | 26.006 |
| 1000 | 0.937 | 19.34 | 18.59 | 15.27 | 53.51 | 5.379 | 26.145 |

Under 30 K the mesh is too coarse for the few modes that count.

#### The quasi-harmonic approximation over volume

At each of these volumes the cell's shape and the atoms were relaxed in the static potential, and the phonons were calculated again. Energies are in meV per atom, the static one being measured from the static minimum.

| Change (%) | Volume (Å³/atom) | Static energy | Static pressure (GPa) | Lowest mode (THz) | Mean (THz) | Phonons' free energy at 0 K | 300 K | 600 K | 900 K | In the fit |
| --- | --- | --- | --- | --- | --- | --- | --- | --- | --- | --- |
| −3.5 | 31.402 | 3.03 | 0.890 | 0.09 | 3.012 | 18.69 | −70.67 | −250.30 | −470.19 | yes |
| −2.0 | 31.890 | 0.95 | 0.480 | 0.09 | 2.960 | 18.36 | −71.81 | −252.53 | −473.53 | yes |
| −1.0 | 32.216 | 0.23 | 0.231 | 0.09 | 2.927 | 18.16 | −72.56 | −254.00 | −475.72 | yes |
| 0.0 | 32.541 | 0.00 | 0.000 | 0.08 | 2.895 | 17.96 | −73.31 | −255.47 | −477.91 | yes |
| 1.0 | 32.866 | 0.22 | −0.214 | 0.08 | 2.864 | 17.77 | −74.05 | −256.93 | −480.09 | yes |
| 2.0 | 33.192 | 0.86 | −0.413 | 0.08 | 2.834 | 17.58 | −74.78 | −258.36 | −482.24 | yes |
| 3.5 | 33.680 | 2.54 | −0.686 | 0.08 | 2.790 | 17.31 | −75.89 | −260.53 | −485.48 | yes |
| 5.0 | 34.168 | 5.01 | −0.930 | 0.08 | 2.748 | 17.05 | −76.96 | −262.64 | −488.63 | yes |
| 7.0 | 34.819 | 9.38 | −1.216 | 0.08 | 2.695 | 16.72 | −78.39 | −265.45 | −492.83 | yes |
| 9.5 | 35.632 | 16.33 | −1.513 | 0.07 | 2.633 | 16.33 | −80.09 | −268.80 | −497.84 | yes |

The static energy is fitted by a third-order Birch–Murnaghan curve, which gives the calculated pressures within 0.01 GPa, and the phonons' free energy by a parabola, which misses it at 300 K by at most 0.017 meV per atom. Their sum F is least at the equilibrium volume. There B = V·∂²F/∂V², α = (∂s/∂V)/B with s the entropy, and Cp = Cv + T·V·B·α².

| T (K) | Volume (Å³/atom) | B (GPa) | α volume (10⁻⁶/K) | The same to first order | Cp (J/(K mol of atoms)) |
| --- | --- | --- | --- | --- | --- |
| 0 | 32.6839 | 21.9 | 0.0 | 0.0 | 0.000 |
| 50 | 32.7009 | 21.8 | 26.0 | 25.4 | 14.242 |
| 75 | 32.7273 | 21.7 | 37.4 | 36.5 | 18.487 |
| 100 | 32.7611 | 21.5 | 43.8 | 42.6 | 20.841 |
| 125 | 32.7992 | 21.4 | 47.7 | 46.1 | 22.199 |
| 150 | 32.8394 | 21.2 | 50.1 | 48.2 | 23.036 |
| 200 | 32.9240 | 20.9 | 53.1 | 50.4 | 23.973 |
| 250 | 33.0128 | 20.6 | 55.0 | 51.6 | 24.471 |
| 300 | 33.1059 | 20.3 | 56.4 | 52.2 | 24.784 |
| 350 | 33.2000 | 19.9 | 57.6 | 52.6 | 25.005 |
| 400 | 33.2963 | 19.6 | 58.7 | 52.8 | 25.178 |
| 450 | 33.3957 | 19.3 | 59.7 | 53.0 | 25.324 |
| 500 | 33.4962 | 19.0 | 60.7 | 53.1 | 25.453 |
| 600 | 33.7035 | 18.3 | 62.7 | 53.3 | 25.686 |
| 700 | 33.9192 | 17.7 | 64.8 | 53.4 | 25.905 |
| 800 | 34.1434 | 17.0 | 66.9 | 53.4 | 26.123 |
| 900 | 34.3761 | 16.4 | 69.2 | 53.5 | 26.346 |
| 1000 | 34.6193 | 15.7 | 71.6 | 53.5 | 26.579 |

#### Error bars

The first-order calculation was repeated with a supercell of 588 atoms, a mesh of 6×6×6 and strains of ±1.0%. Its lowest mode is 0.11 THz. At 300 K the two runs give the following.

| Run | α along a (10⁻⁶/K) | along b | along c | α volume | γ = αBV/Cv | Static B (GPa) | Cp (J/(K mol of atoms)) | Entropy (J/(K mol of atoms)) |
| --- | --- | --- | --- | --- | --- | --- | --- | --- |
| Main | 18.89 | 18.14 | 14.79 | 52.18 | 0.93 | 22.23 | 24.73 | 49.09 |
| Repeated | 18.63 | 17.86 | 15.75 | 52.18 | 0.93 | 22.24 | 24.74 | 49.11 |

The fit over volume was repeated without an outer volume.

| Fit | B (GPa) | α volume (10⁻⁶/K) |
| --- | --- | --- |
| All volumes | 20.27 | 56.43 |
| Without the smallest | 20.27 | 56.53 |
| Without the largest | 20.21 | 56.68 |

The potential was tested against r²SCAN+rVV10 in a cell of 42 atoms of ordering F2-1, at rest and with every atom moved at random by about 0.06 Å along each axis, one way and then the opposite way. The part of the forces that changes sign is harmonic, and the part that keeps its sign is anharmonic.

| Part | DFT's rms force (eV/Å) | The potential's over DFT's, by least squares | Rms miss |
| --- | --- | --- | --- |
| Harmonic | 0.3056 | 1.02 | 5% |
| Anharmonic | 0.0842 | 1.04 | 4% |

Scaling each set of constants to match DFT gives a further row. The expansion goes as the cubic constants over the square of the harmonic ones, γ as their plain ratio, B as the harmonic ones, and the entropy as −1.5R times their logarithm.

| Value | Source | Arithmetic | Change |
| --- | --- | --- | --- |
| Volume expansion, first order (10⁻⁶/K) | supercell, mesh and strain | 52.18 − 52.18 | 0.00 |
| Volume expansion, first order (10⁻⁶/K) | the two theories | 56.43 − 52.18 | 4.25 |
| Volume expansion, first order (10⁻⁶/K) | the potential against DFT | 52.18 × (1.02²/1.04 − 1) | 0.02 |
| Volume expansion, quasi-harmonic over volume (10⁻⁶/K) | the two theories | 52.18 − 56.43 | −4.25 |
| Volume expansion, quasi-harmonic over volume (10⁻⁶/K) | the fit's range | 56.68 − 56.43 | 0.25 |
| Volume expansion, quasi-harmonic over volume (10⁻⁶/K) | the potential against DFT | 56.43 × (1.02²/1.04 − 1) | 0.02 |
| Grüneisen parameter, αBV/Cv | supercell, mesh and strain | 0.93 − 0.93 | 0.00 |
| Grüneisen parameter, αBV/Cv | the two theories | 4.25 × 0.0179, which is BV/Cv in 10⁶ K | 0.08 |
| Grüneisen parameter, αBV/Cv | the potential against DFT | 0.93 × (1.02/1.04 − 1) | −0.02 |
| Cp (J/(K mol of atoms)) | supercell, mesh and strain | 24.74 − 24.73 | 0.01 |
| Cp (J/(K mol of atoms)) | the expansion's bar | 2 × 4.25/52.18 × 0.36, which is Cp − Cv | 0.06 |
| Vibrational entropy (J/(K mol of atoms)) | supercell, mesh and strain | 49.11 − 49.09 | 0.02 |
| Vibrational entropy (J/(K mol of atoms)) | the potential against DFT | 1.5R × ln 1.02 | 0.25 |
| Static bulk modulus (GPa) | supercell, mesh and strain | 22.24 − 22.23 | 0.01 |
| Static bulk modulus (GPa) | the potential against DFT | 22.23 × (1/1.02 − 1) | −0.44 |
| Bulk modulus, quasi-harmonic over volume (GPa) | the fit's range | 20.21 − 20.27 | −0.06 |
| Bulk modulus, quasi-harmonic over volume (GPa) | the potential against DFT | 20.27 × (1/1.02 − 1) | −0.40 |

A value's bar is the root of the sum of the squares of its changes, and at least one in the last place that is printed.

### The polymorph's values

| At 300 K | Value | Error bar | The bar covers | Spread among orderings |
| --- | --- | --- | --- | --- |
| Volume expansion, first order (10⁻⁶/K) | 51.2 | ±5.0 | supercell, mesh and strain; the two theories; the potential against DFT | 0.7 |
| Volume expansion, quasi-harmonic over volume (10⁻⁶/K) | 56.0 | ±5.0 | the two theories; the fit's range; the potential against DFT | 0.2 |
| Grüneisen parameter, αBV/Cv | 0.91 | ±0.08 | supercell, mesh and strain; the two theories; the potential against DFT | 0.01 |
| Cp (J/(K mol of atoms)) | 24.72 | ±0.07 | supercell, mesh and strain; the expansion's bar | 0.01 |
| Vibrational entropy (J/(K mol of atoms)) | 49.14 | ±0.39 | supercell, mesh and strain; the potential against DFT | 0.02 |
| Static bulk modulus (GPa) | 22.2 | ±0.7 | supercell, mesh and strain; the potential against DFT | 0.1 |
| Bulk modulus, quasi-harmonic over volume (GPa) | 20.1 | ±0.6 | the fit's range; the potential against DFT | 0.1 |
| Cp (J/(g K)) | 0.237 | ±0.001 | supercell, mesh and strain; the expansion's bar | 0.000 |
| Debye temperature of the hot limit, from the mean square frequency (K) | 204 | not calculated | nothing | 0 |

The linear expansion of ordering F2-51 at 300 K, to first order and in 10⁻⁶/K, is:

| Run | Along a | Along b | Along c | Least principal value | Middle | Greatest |
| --- | --- | --- | --- | --- | --- | --- |
| Main | 15.9 | 15.8 | 20.1 | 14.6 | 15.7 | 20.3 |
| Repeated with other settings | 16.3 | 16.0 | 19.6 | 15.1 | 16.2 | 19.8 |

As a test, six supercells were drawn from the harmonic phonons' own distribution of displacements, with zero-point motion. This is the rms force that the harmonic constants miss in them, as a share of the whole, at the first of 100, 300 and 600 K where it passes 40%. The test's supercell is smaller than the phonons', and has harmonic constants of its own. A large share need not shift an element's mean frequency much.

| T (K) | All atoms of ordering F2-51 | Zn | Cu | Ag | Na | I |
| --- | --- | --- | --- | --- | --- | --- |
| 300 | 37% | 31% | 49% | 45% | 35% | 35% |
| 600 | 52% | 41% | 62% | 65% | 55% | 49% |

| T (K) | All atoms of ordering F2-199 | Zn | Ag | Cu | Na | I |
| --- | --- | --- | --- | --- | --- | --- |
| 300 | 36% | 30% | 46% | 49% | 42% | 33% |
| 600 | 49% | 41% | 58% | 62% | 56% | 45% |

| T (K) | All atoms of ordering F2-1 | Na | Cu | Zn | Ag | I |
| --- | --- | --- | --- | --- | --- | --- |
| 300 | 38% | 40% | 47% | 32% | 52% | 35% |
| 600 | 50% | 59% | 60% | 42% | 63% | 47% |

Each error bar is the weighted mean of the orderings' own. No bar covers anharmonicity beyond the quasi-harmonic level or the functional's error. The test against DFT enters only as overall ratios of the forces in a fixed cell, and strains nothing, so the potential's error can be far over these bars, most of all in the bulk modulus. In ordering F2-51 52% of the rms force at 600 K isn't harmonic, so its values at that temperature and above are rough. For Cu in ordering F2-51 49% of the rms force isn't harmonic at 300 K, so that element's motion is rough from there. In ordering F2-199 49% of the rms force at 600 K isn't harmonic, so its values at that temperature and above are rough. For Cu in ordering F2-199 49% of the rms force isn't harmonic at 300 K, so that element's motion is rough from there. In ordering F2-1 50% of the rms force at 600 K isn't harmonic, so its values at that temperature and above are rough. For Ag in ordering F2-1 52% of the rms force isn't harmonic at 300 K, so that element's motion is rough from there. No separate long-range electric term is added to the phonons, so the splitting of longitudinal from transverse optical modes is missing at Γ and rough near it. Values above room temperature assume that the phase survives.

## Thermal conductivity of the lattice of polymorph F2

The phonons here are calculated in the learned interatomic potential that was used for the structure search.

Phonons carry heat in two ways. Each mode travels as a particle until it is scattered, which gives κ = Σ c·v·v·τ/V from its heat capacity c, group velocity v and lifetime τ. Where branches lie closer together than their widths, heat also passes between them like a wave. That second part, the coherence, comes from the terms of the Green–Kubo formula that join two different branches at one wave vector, each weighted by a Lorentzian of their difference in frequency with the sum of their widths. It is negligible in simple crystals, but its share grows with temperature, and it can dominate in large or soft cells. Both need the modes' widths, and so the cubic part of the energy.

Polymorph F2 is an ensemble of orderings. The values are for ordering F2-51 (P1, 42 atoms), ordering F2-199 (P1, 42 atoms) and ordering F2-1 (P1, 42 atoms), which stand for 48%, 31% and 15% of its weight at 300 K, each for itself and for any uncalculated orderings that are assigned to it. Its values are their averages with those weights, scaled to add up to one, at every temperature, and a spread is their weighted standard deviation. Each is a periodic ordering, so disorder within a crystal isn't included.

### Ordering F2-51

The structure (42 atoms in the primitive cell) is at rest in the potential, and its harmonic constants come from a supercell of 1344 atoms.

#### How anharmonic it is

Six supercells were drawn at each temperature from the harmonic phonons' own distribution of displacements, with zero-point motion and without modes under 0.3 THz. The measure is the rms of the force that the harmonic constants miss, over the rms of the whole force. The test's supercell is smaller than the phonons', and has harmonic constants of its own. Perturbation theory is taken here to be rough where that passes 0.4.

| T (K) | All atoms | Zn | Cu | Ag | Na | I |
| --- | --- | --- | --- | --- | --- | --- |
| 100 | 0.237 | 0.210 | 0.330 | 0.299 | 0.229 | 0.218 |
| 300 | 0.373 | 0.305 | 0.491 | 0.450 | 0.351 | 0.345 |
| 600 | 0.523 | 0.415 | 0.621 | 0.652 | 0.554 | 0.489 |

#### Third-order force constants

Each atom of the primitive cell was moved by ±0.03 Å along each axis, together with each atom within 7.03 Å of it, in a supercell of 168 atoms. That took 61,704 supercells. From the force F on a third atom, Φ = −[F(+,+) − F(+,−) − F(−,+) + F(−,−)]/(4h²), where h is the step. The constants were kept for the 33,378 ordered sets of three atoms, the first in the primitive cell, that all lie within that range of one another. They should not depend on the order of the three, and averaging over the orders changed them by 0.62%. They should also sum to zero over any one atom, since moving the whole crystal costs nothing. The cut-off breaks that rule slightly, and restoring it changed them by 0.58%.

#### Widths

A mode decays into two others, or merges with one, at a rate given by the golden rule, and its width is that rate over 2π. The sum runs over a mesh of 100 wave vectors, of which 51 are distinct, with tetrahedra for the conservation of energy. Natural isotopes add a width that doesn't depend on temperature. Widths here are full widths in THz, and a lifetime is τ = 1/(2π × width). These are the optical modes at Γ. The rule fails for a mode that is wider than its frequency, and overstates the isotopes' width in a flat branch. No separate long-range electric term is added to the phonons, so the splitting of longitudinal from transverse optical modes is missing at Γ and rough near it.

| Mode | THz | Width at 100 K | 300 K | 600 K | From isotopes | Lifetime at 300 K (ps) |
| --- | --- | --- | --- | --- | --- | --- |
| 4 | 0.74 | 0.0051 | 0.0166 | 0.0335 | 0.0000 | 9.56 |
| 5 | 0.77 | 0.0055 | 0.0180 | 0.0364 | 0.0000 | 8.81 |
| 6 | 0.80 | 0.0054 | 0.0180 | 0.0364 | 0.0000 | 8.81 |
| 7 | 0.81 | 0.0047 | 0.0152 | 0.0306 | 0.0000 | 10.5 |
| 8 | 0.83 | 0.0043 | 0.0144 | 0.0292 | 0.0000 | 11.0 |
| 9 | 0.86 | 0.0041 | 0.0135 | 0.0272 | 0.0000 | 11.8 |
| 10 | 0.88 | 0.0056 | 0.0179 | 0.0360 | 0.0000 | 8.88 |
| 11 | 0.91 | 0.0049 | 0.0159 | 0.0320 | 0.0000 | 10.0 |
| 12 | 0.92 | 0.0049 | 0.0160 | 0.0323 | 0.0001 | 9.89 |
| 13 | 0.92 | 0.0048 | 0.0155 | 0.0313 | 0.0000 | 10.2 |
| 14 | 0.95 | 0.0051 | 0.0166 | 0.0334 | 0.0001 | 9.56 |
| 15 | 0.97 | 0.0047 | 0.0154 | 0.0310 | 0.0001 | 10.3 |
| 16 | 1.00 | 0.0036 | 0.0116 | 0.0234 | 0.0000 | 13.7 |
| 17 | 1.00 | 0.0050 | 0.0162 | 0.0326 | 0.0000 | 9.81 |
| 18 | 1.06 | 0.0047 | 0.0155 | 0.0312 | 0.0000 | 10.3 |
| 19 | 1.07 | 0.0044 | 0.0143 | 0.0287 | 0.0001 | 11.1 |
| 20 | 1.12 | 0.0048 | 0.0155 | 0.0312 | 0.0000 | 10.3 |
| 21 | 1.14 | 0.0036 | 0.0119 | 0.0241 | 0.0001 | 13.2 |
| 22 | 1.15 | 0.0042 | 0.0138 | 0.0279 | 0.0000 | 11.5 |
| 23 | 1.16 | 0.0068 | 0.0219 | 0.0441 | 0.0001 | 7.24 |
| 24 | 1.17 | 0.0047 | 0.0154 | 0.0311 | 0.0001 | 10.3 |
| 25 | 1.20 | 0.0043 | 0.0141 | 0.0285 | 0.0001 | 11.2 |
| 26 | 1.23 | 0.0046 | 0.0150 | 0.0302 | 0.0000 | 10.6 |
| 27 | 1.26 | 0.0056 | 0.0184 | 0.0372 | 0.0001 | 8.61 |
| 28 | 1.27 | 0.0051 | 0.0165 | 0.0333 | 0.0001 | 9.57 |
| 29 | 1.33 | 0.0056 | 0.0184 | 0.0371 | 0.0001 | 8.60 |
| 30 | 1.37 | 0.0058 | 0.0189 | 0.0380 | 0.0001 | 8.40 |
| 31 | 1.42 | 0.0055 | 0.0177 | 0.0356 | 0.0001 | 8.96 |
| 32 | 1.42 | 0.0050 | 0.0163 | 0.0329 | 0.0001 | 9.70 |
| 33 | 1.46 | 0.0079 | 0.0251 | 0.0505 | 0.0001 | 6.32 |
| 34 | 1.47 | 0.0075 | 0.0241 | 0.0485 | 0.0002 | 6.54 |
| 35 | 1.48 | 0.0074 | 0.0240 | 0.0484 | 0.0002 | 6.57 |
| 36 | 1.52 | 0.0077 | 0.0247 | 0.0497 | 0.0001 | 6.43 |
| 37 | 1.53 | 0.0078 | 0.0250 | 0.0504 | 0.0002 | 6.31 |
| 38 | 1.58 | 0.0061 | 0.0196 | 0.0395 | 0.0002 | 8.02 |
| 39 | 1.59 | 0.0097 | 0.0307 | 0.0618 | 0.0003 | 5.13 |
| 40 | 1.60 | 0.0076 | 0.0243 | 0.0488 | 0.0002 | 6.51 |
| 41 | 1.63 | 0.0104 | 0.0332 | 0.0668 | 0.0003 | 4.76 |
| 42 | 1.65 | 0.0098 | 0.0310 | 0.0623 | 0.0001 | 5.12 |
| 43 | 1.68 | 0.0105 | 0.0333 | 0.0670 | 0.0001 | 4.76 |
| 44 | 1.72 | 0.0171 | 0.0538 | 0.1080 | 0.0003 | 2.95 |
| 45 | 1.74 | 0.0152 | 0.0479 | 0.0964 | 0.0002 | 3.30 |
| 46 | 1.75 | 0.0129 | 0.0409 | 0.0823 | 0.0005 | 3.85 |
| 47 | 1.76 | 0.0108 | 0.0345 | 0.0694 | 0.0003 | 4.58 |
| 48 | 1.81 | 0.0163 | 0.0513 | 0.1031 | 0.0006 | 3.07 |
| 49 | 1.83 | 0.0151 | 0.0471 | 0.0947 | 0.0004 | 3.35 |
| 50 | 1.84 | 0.0151 | 0.0474 | 0.0952 | 0.0003 | 3.33 |
| 51 | 1.87 | 0.0155 | 0.0488 | 0.0980 | 0.0004 | 3.24 |
| 52 | 1.90 | 0.0193 | 0.0604 | 0.1214 | 0.0003 | 2.62 |
| 53 | 2.04 | 0.0259 | 0.0813 | 0.1634 | 0.0002 | 1.95 |
| 54 | 2.05 | 0.0287 | 0.0903 | 0.1816 | 0.0001 | 1.76 |
| 55 | 2.37 | 0.0620 | 0.1872 | 0.3748 | 0.0000 | 0.850 |
| 56 | 2.55 | 0.0590 | 0.1811 | 0.3630 | 0.0000 | 0.879 |
| 57 | 2.67 | 0.0447 | 0.1389 | 0.2789 | 0.0000 | 1.15 |
| 58 | 2.75 | 0.0469 | 0.1460 | 0.2932 | 0.0000 | 1.09 |
| 59 | 2.88 | 0.0425 | 0.1310 | 0.2628 | 0.0000 | 1.21 |
| 60 | 2.90 | 0.0401 | 0.1236 | 0.2480 | 0.0000 | 1.29 |
| 61 | 2.92 | 0.0364 | 0.1124 | 0.2254 | 0.0000 | 1.42 |
| 62 | 2.97 | 0.0441 | 0.1380 | 0.2771 | 0.0000 | 1.15 |
| 63 | 2.99 | 0.0448 | 0.1388 | 0.2784 | 0.0001 | 1.15 |
| 64 | 3.05 | 0.0419 | 0.1287 | 0.2581 | 0.0002 | 1.24 |
| 65 | 3.10 | 0.0340 | 0.1047 | 0.2099 | 0.0001 | 1.52 |
| 66 | 3.18 | 0.0465 | 0.1431 | 0.2869 | 0.0004 | 1.11 |
| 67 | 3.20 | 0.0413 | 0.1268 | 0.2543 | 0.0011 | 1.24 |
| 68 | 3.23 | 0.0475 | 0.1460 | 0.2928 | 0.0007 | 1.08 |
| 69 | 3.25 | 0.0331 | 0.1010 | 0.2024 | 0.0003 | 1.57 |
| 70 | 3.29 | 0.0304 | 0.0924 | 0.1849 | 0.0002 | 1.72 |
| 71 | 3.33 | 0.0269 | 0.0810 | 0.1622 | 0.0007 | 1.95 |
| 72 | 3.36 | 0.0325 | 0.0980 | 0.1961 | 0.0007 | 1.61 |
| 73 | 3.40 | 0.0246 | 0.0736 | 0.1473 | 0.0005 | 2.15 |
| 74 | 3.42 | 0.0313 | 0.0931 | 0.1860 | 0.0000 | 1.71 |
| 75 | 3.46 | 0.0197 | 0.0588 | 0.1176 | 0.0004 | 2.69 |
| 76 | 3.51 | 0.0314 | 0.0925 | 0.1848 | 0.0010 | 1.70 |
| 77 | 3.54 | 0.0282 | 0.0826 | 0.1648 | 0.0003 | 1.92 |
| 78 | 3.54 | 0.0258 | 0.0757 | 0.1512 | 0.0007 | 2.08 |
| 79 | 3.57 | 0.0296 | 0.0869 | 0.1734 | 0.0011 | 1.81 |
| 80 | 3.61 | 0.0307 | 0.0897 | 0.1789 | 0.0009 | 1.76 |
| 81 | 3.64 | 0.0333 | 0.0973 | 0.1941 | 0.0042 | 1.57 |
| 82 | 3.65 | 0.0285 | 0.0833 | 0.1662 | 0.0048 | 1.81 |
| 83 | 3.72 | 0.0336 | 0.0973 | 0.1939 | 0.0035 | 1.58 |
| 84 | 3.74 | 0.0385 | 0.1120 | 0.2234 | 0.0020 | 1.40 |
| 85 | 3.76 | 0.0368 | 0.1073 | 0.2140 | 0.0008 | 1.47 |
| 86 | 3.81 | 0.0223 | 0.0647 | 0.1291 | 0.0073 | 2.21 |
| 87 | 3.84 | 0.0393 | 0.1146 | 0.2286 | 0.0003 | 1.39 |
| 88 | 3.88 | 0.0397 | 0.1153 | 0.2298 | 0.0016 | 1.36 |
| 89 | 3.91 | 0.0237 | 0.0701 | 0.1401 | 0.0019 | 2.21 |
| 90 | 3.94 | 0.0371 | 0.1083 | 0.2161 | 0.0032 | 1.43 |
| 91 | 3.94 | 0.0363 | 0.1059 | 0.2113 | 0.0019 | 1.48 |
| 92 | 3.98 | 0.0838 | 0.2419 | 0.4820 | 0.0036 | 0.648 |
| 93 | 3.98 | 0.0341 | 0.0987 | 0.1968 | 0.0084 | 1.49 |
| 94 | 4.01 | 0.0329 | 0.0951 | 0.1894 | 0.0100 | 1.52 |
| 95 | 4.03 | 0.0281 | 0.0813 | 0.1620 | 0.0065 | 1.81 |
| 96 | 4.06 | 0.0299 | 0.0864 | 0.1722 | 0.0014 | 1.81 |
| 97 | 4.08 | 0.0254 | 0.0734 | 0.1463 | 0.0147 | 1.81 |
| 98 | 4.10 | 0.0274 | 0.0793 | 0.1581 | 0.0162 | 1.67 |
| 99 | 4.11 | 0.0276 | 0.0810 | 0.1617 | 0.0052 | 1.85 |
| 100 | 4.13 | 0.0322 | 0.0938 | 0.1871 | 0.0063 | 1.59 |
| 101 | 4.14 | 0.0300 | 0.0867 | 0.1729 | 0.0042 | 1.75 |
| 102 | 4.15 | 0.0363 | 0.1050 | 0.2094 | 0.0042 | 1.46 |
| 103 | 4.16 | 0.0342 | 0.0995 | 0.1984 | 0.0087 | 1.47 |
| 104 | 4.21 | 0.0392 | 0.1141 | 0.2275 | 0.0258 | 1.14 |
| 105 | 4.27 | 0.0423 | 0.1223 | 0.2437 | 0.0263 | 1.07 |
| 106 | 5.06 | 0.0526 | 0.1621 | 0.3251 | 0.0365 | 0.801 |
| 107 | 5.09 | 0.0209 | 0.0604 | 0.1205 | 0.0000 | 2.63 |
| 108 | 5.12 | 0.0244 | 0.0715 | 0.1426 | 0.0249 | 1.65 |
| 109 | 5.14 | 0.0225 | 0.0666 | 0.1330 | 0.0584 | 1.27 |
| 110 | 5.16 | 0.0450 | 0.1374 | 0.2753 | 0.0074 | 1.10 |
| 111 | 5.19 | 0.0147 | 0.0418 | 0.0832 | 0.0490 | 1.75 |
| 112 | 5.25 | 0.0157 | 0.0445 | 0.0885 | 0.0862 | 1.22 |
| 113 | 5.27 | 0.0150 | 0.0427 | 0.0849 | 0.0406 | 1.91 |
| 114 | 5.30 | 0.0145 | 0.0408 | 0.0811 | 0.0599 | 1.58 |
| 115 | 5.32 | 0.0137 | 0.0382 | 0.0759 | 0.0285 | 2.38 |
| 116 | 5.34 | 0.0136 | 0.0380 | 0.0754 | 0.0327 | 2.25 |
| 117 | 5.39 | 0.0133 | 0.0368 | 0.0731 | 0.0302 | 2.37 |
| 118 | 5.44 | 0.0120 | 0.0332 | 0.0659 | 0.0324 | 2.43 |
| 119 | 5.45 | 0.0105 | 0.0287 | 0.0570 | 0.0437 | 2.20 |
| 120 | 5.55 | 0.0134 | 0.0373 | 0.0741 | 0.0475 | 1.88 |
| 121 | 5.61 | 0.0111 | 0.0308 | 0.0610 | 0.0689 | 1.60 |
| 122 | 5.62 | 0.0599 | 0.1712 | 0.3407 | 0.0098 | 0.880 |
| 123 | 5.68 | 0.0169 | 0.0467 | 0.0927 | 0.0439 | 1.76 |
| 124 | 5.69 | 0.0142 | 0.0391 | 0.0775 | 0.0748 | 1.40 |
| 125 | 5.74 | 0.0199 | 0.0555 | 0.1102 | 0.0469 | 1.55 |
| 126 | 5.77 | 0.0415 | 0.1170 | 0.2324 | 0.0449 | 0.983 |

Over the whole mesh at 300 K, with the branches numbered by frequency and the means weighted by heat capacity:

| Branch | Mean THz | Heat capacity (kJ/(m³ K)) | Mean speed (km/s) | Mean width (THz) | Particle conductivity (mW/(m K)) |
| --- | --- | --- | --- | --- | --- |
| 1 | 0.45 | 10.0 | 0.938 | 0.0071 | 120.4 |
| 2 | 0.53 | 10.0 | 0.870 | 0.0087 | 97.5 |
| 3 | 0.63 | 10.0 | 0.673 | 0.0110 | 71.1 |
| 4 | 0.69 | 10.1 | 0.378 | 0.0130 | 7.6 |
| 5 | 0.73 | 10.1 | 0.325 | 0.0133 | 7.4 |
| 6 | 0.76 | 10.1 | 0.262 | 0.0141 | 3.6 |
| 7 | 0.79 | 10.1 | 0.278 | 0.0145 | 3.9 |
| 8 | 0.82 | 10.1 | 0.221 | 0.0146 | 2.4 |
| 9 | 0.85 | 10.1 | 0.214 | 0.0142 | 2.3 |
| 10 | 0.87 | 10.1 | 0.209 | 0.0153 | 1.9 |
| 11 | 0.89 | 10.1 | 0.177 | 0.0156 | 1.4 |
| 12 | 0.91 | 10.1 | 0.167 | 0.0155 | 1.3 |
| 13 | 0.93 | 10.1 | 0.168 | 0.0155 | 1.3 |
| 14 | 0.95 | 10.1 | 0.165 | 0.0158 | 1.2 |
| 15 | 0.97 | 10.1 | 0.182 | 0.0150 | 1.5 |
| 16 | 1.00 | 10.1 | 0.184 | 0.0150 | 1.6 |
| 17 | 1.02 | 10.1 | 0.161 | 0.0149 | 1.2 |
| 18 | 1.04 | 10.1 | 0.173 | 0.0142 | 1.4 |
| 19 | 1.07 | 10.1 | 0.185 | 0.0145 | 1.6 |
| 20 | 1.09 | 10.1 | 0.168 | 0.0141 | 1.5 |
| 21 | 1.12 | 10.1 | 0.197 | 0.0142 | 2.0 |
| 22 | 1.14 | 10.1 | 0.157 | 0.0152 | 1.0 |
| 23 | 1.16 | 10.1 | 0.141 | 0.0158 | 0.9 |
| 24 | 1.18 | 10.1 | 0.154 | 0.0173 | 1.0 |
| 25 | 1.21 | 10.1 | 0.168 | 0.0173 | 1.2 |
| 26 | 1.24 | 10.1 | 0.156 | 0.0160 | 1.0 |
| 27 | 1.27 | 10.1 | 0.180 | 0.0171 | 1.4 |
| 28 | 1.30 | 10.1 | 0.149 | 0.0183 | 0.8 |
| 29 | 1.32 | 10.1 | 0.166 | 0.0183 | 1.0 |
| 30 | 1.36 | 10.1 | 0.166 | 0.0182 | 1.1 |
| 31 | 1.38 | 10.1 | 0.164 | 0.0187 | 0.9 |
| 32 | 1.41 | 10.1 | 0.166 | 0.0199 | 1.0 |
| 33 | 1.43 | 10.0 | 0.149 | 0.0211 | 0.7 |
| 34 | 1.46 | 10.0 | 0.164 | 0.0228 | 0.8 |
| 35 | 1.48 | 10.0 | 0.135 | 0.0245 | 0.5 |
| 36 | 1.50 | 10.0 | 0.131 | 0.0255 | 0.5 |
| 37 | 1.53 | 10.0 | 0.132 | 0.0249 | 0.4 |
| 38 | 1.56 | 10.0 | 0.144 | 0.0272 | 0.5 |
| 39 | 1.58 | 10.0 | 0.139 | 0.0290 | 0.4 |
| 40 | 1.61 | 10.0 | 0.143 | 0.0297 | 0.4 |
| 41 | 1.63 | 10.0 | 0.144 | 0.0316 | 0.4 |
| 42 | 1.66 | 10.0 | 0.136 | 0.0342 | 0.3 |
| 43 | 1.69 | 10.0 | 0.126 | 0.0363 | 0.3 |
| 44 | 1.71 | 10.0 | 0.144 | 0.0380 | 0.4 |
| 45 | 1.73 | 10.0 | 0.154 | 0.0380 | 0.4 |
| 46 | 1.75 | 10.0 | 0.144 | 0.0395 | 0.3 |
| 47 | 1.77 | 10.0 | 0.148 | 0.0422 | 0.3 |
| 48 | 1.80 | 10.0 | 0.151 | 0.0436 | 0.3 |
| 49 | 1.82 | 10.0 | 0.164 | 0.0468 | 0.4 |
| 50 | 1.85 | 10.0 | 0.154 | 0.0492 | 0.3 |
| 51 | 1.87 | 10.0 | 0.156 | 0.0516 | 0.3 |
| 52 | 1.91 | 10.0 | 0.162 | 0.0570 | 0.3 |
| 53 | 1.96 | 10.0 | 0.249 | 0.0664 | 0.6 |
| 54 | 2.02 | 10.0 | 0.239 | 0.0772 | 0.5 |
| 55 | 2.38 | 10.0 | 0.092 | 0.1766 | 0.0 |
| 56 | 2.59 | 9.9 | 0.194 | 0.1663 | 0.1 |
| 57 | 2.66 | 9.9 | 0.264 | 0.1499 | 0.3 |
| 58 | 2.71 | 9.9 | 0.301 | 0.1435 | 0.4 |
| 59 | 2.79 | 9.9 | 0.288 | 0.1372 | 0.4 |
| 60 | 2.87 | 9.9 | 0.336 | 0.1298 | 0.6 |
| 61 | 2.95 | 9.9 | 0.217 | 0.1250 | 0.2 |
| 62 | 3.00 | 9.9 | 0.209 | 0.1262 | 0.2 |
| 63 | 3.04 | 9.9 | 0.186 | 0.1173 | 0.2 |
| 64 | 3.08 | 9.9 | 0.187 | 0.1335 | 0.2 |
| 65 | 3.12 | 9.9 | 0.185 | 0.1159 | 0.2 |
| 66 | 3.16 | 9.9 | 0.152 | 0.1249 | 0.1 |
| 67 | 3.20 | 9.9 | 0.154 | 0.1192 | 0.1 |
| 68 | 3.23 | 9.9 | 0.103 | 0.1282 | 0.1 |
| 69 | 3.26 | 9.9 | 0.131 | 0.1092 | 0.1 |
| 70 | 3.30 | 9.9 | 0.146 | 0.0920 | 0.2 |
| 71 | 3.34 | 9.9 | 0.106 | 0.0892 | 0.1 |
| 72 | 3.37 | 9.9 | 0.119 | 0.0839 | 0.1 |
| 73 | 3.40 | 9.8 | 0.122 | 0.0794 | 0.1 |
| 74 | 3.44 | 9.8 | 0.109 | 0.0783 | 0.1 |
| 75 | 3.47 | 9.8 | 0.105 | 0.0786 | 0.1 |
| 76 | 3.50 | 9.8 | 0.109 | 0.0813 | 0.1 |
| 77 | 3.53 | 9.8 | 0.088 | 0.0836 | 0.1 |
| 78 | 3.55 | 9.8 | 0.081 | 0.0832 | 0.1 |
| 79 | 3.58 | 9.8 | 0.108 | 0.0865 | 0.1 |
| 80 | 3.61 | 9.8 | 0.100 | 0.0872 | 0.1 |
| 81 | 3.64 | 9.8 | 0.098 | 0.0936 | 0.1 |
| 82 | 3.66 | 9.8 | 0.089 | 0.0939 | 0.1 |
| 83 | 3.71 | 9.8 | 0.120 | 0.1016 | 0.1 |
| 84 | 3.75 | 9.8 | 0.124 | 0.1002 | 0.1 |
| 85 | 3.78 | 9.8 | 0.089 | 0.1073 | 0.0 |
| 86 | 3.81 | 9.8 | 0.068 | 0.0964 | 0.0 |
| 87 | 3.85 | 9.8 | 0.083 | 0.1031 | 0.0 |
| 88 | 3.88 | 9.8 | 0.083 | 0.1174 | 0.0 |
| 89 | 3.91 | 9.8 | 0.062 | 0.1152 | 0.0 |
| 90 | 3.93 | 9.8 | 0.060 | 0.1139 | 0.0 |
| 91 | 3.95 | 9.8 | 0.067 | 0.1255 | 0.0 |
| 92 | 3.98 | 9.8 | 0.067 | 0.1926 | 0.0 |
| 93 | 4.00 | 9.8 | 0.070 | 0.1273 | 0.0 |
| 94 | 4.03 | 9.8 | 0.094 | 0.1054 | 0.1 |
| 95 | 4.05 | 9.7 | 0.054 | 0.0997 | 0.0 |
| 96 | 4.06 | 9.7 | 0.058 | 0.0989 | 0.0 |
| 97 | 4.08 | 9.7 | 0.046 | 0.1001 | 0.0 |
| 98 | 4.09 | 9.7 | 0.048 | 0.0957 | 0.0 |
| 99 | 4.11 | 9.7 | 0.048 | 0.0964 | 0.0 |
| 100 | 4.13 | 9.7 | 0.054 | 0.1048 | 0.0 |
| 101 | 4.15 | 9.7 | 0.070 | 0.1022 | 0.0 |
| 102 | 4.16 | 9.7 | 0.055 | 0.1087 | 0.0 |
| 103 | 4.18 | 9.7 | 0.051 | 0.1109 | 0.0 |
| 104 | 4.20 | 9.7 | 0.027 | 0.1400 | 0.0 |
| 105 | 4.26 | 9.7 | 0.052 | 0.1414 | 0.0 |
| 106 | 5.06 | 9.6 | 0.059 | 0.1855 | 0.0 |
| 107 | 5.11 | 9.5 | 0.064 | 0.2027 | 0.0 |
| 108 | 5.14 | 9.5 | 0.049 | 0.1604 | 0.0 |
| 109 | 5.16 | 9.5 | 0.053 | 0.1389 | 0.0 |
| 110 | 5.18 | 9.5 | 0.105 | 0.1153 | 0.1 |
| 111 | 5.21 | 9.5 | 0.117 | 0.0913 | 0.1 |
| 112 | 5.25 | 9.5 | 0.083 | 0.1160 | 0.0 |
| 113 | 5.28 | 9.5 | 0.099 | 0.0825 | 0.1 |
| 114 | 5.31 | 9.5 | 0.107 | 0.0732 | 0.1 |
| 115 | 5.34 | 9.5 | 0.108 | 0.0694 | 0.1 |
| 116 | 5.37 | 9.5 | 0.127 | 0.0722 | 0.2 |
| 117 | 5.40 | 9.5 | 0.165 | 0.0647 | 0.4 |
| 118 | 5.44 | 9.5 | 0.138 | 0.0684 | 0.2 |
| 119 | 5.47 | 9.5 | 0.198 | 0.0677 | 0.5 |
| 120 | 5.56 | 9.5 | 0.162 | 0.0809 | 0.2 |
| 121 | 5.61 | 9.4 | 0.166 | 0.0911 | 0.2 |
| 122 | 5.65 | 9.4 | 0.172 | 0.1046 | 0.2 |
| 123 | 5.69 | 9.4 | 0.115 | 0.1500 | 0.1 |
| 124 | 5.72 | 9.4 | 0.212 | 0.1582 | 0.2 |
| 125 | 5.77 | 9.4 | 0.226 | 0.1497 | 0.3 |
| 126 | 5.88 | 9.4 | 0.460 | 0.1271 | 1.0 |

The heat capacity comes to 1.24 MJ/(m³ K), and the last column to 0.364 W/(m K). The mean mode moves at 0.16 km/s and has a width of 0.074 THz, against a mean spacing between branches of 6.02/126 = 0.048 THz. Weighted by the particle conductivity, the median speed is 1.25 km/s, the median lifetime 31 ps and the median mean free path 41 nm.

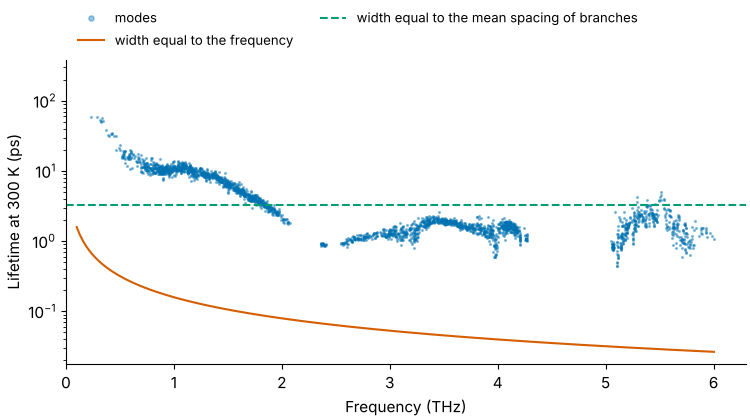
The lifetimes at 300 K of 2,500 modes of ordering F2-51, picked at random from the mesh's distinct wave vectors. Modes below the dashed line overlap their neighbours, as do some above it where branches crowd. Below the solid line a mode would hardly oscillate, and none of those drawn lies there.

#### The conductivity

Conductivities are in W/(m K). x, y and z are the Cartesian axes in which the conventional cell's unit vectors are a = (0.287, −0.958, 0.001), b = (−1.000, 0.000, 0.003), c = (0.267, 0.358, −0.895).

| T (K) | xx | yy | zz | yz | xz | xy | Mean as particles | Mean between branches | Mean in total | Width ÷ frequency, capped at 100%, mean by heat capacity |
| --- | --- | --- | --- | --- | --- | --- | --- | --- | --- | --- |
| 50 | 3.110 | 2.971 | 2.615 | 0.056 | 0.227 | 0.076 | 2.869 | 0.030 | 2.899 | 0.3% |
| 100 | 1.338 | 1.272 | 1.132 | 0.020 | 0.092 | 0.024 | 1.180 | 0.067 | 1.248 | 0.7% |
| 150 | 0.897 | 0.850 | 0.765 | 0.010 | 0.057 | 0.011 | 0.750 | 0.087 | 0.837 | 1.1% |
| 200 | 0.697 | 0.660 | 0.600 | 0.005 | 0.041 | 0.005 | 0.553 | 0.099 | 0.652 | 1.5% |
| 300 | 0.509 | 0.481 | 0.445 | 0.000 | 0.026 | 0.000 | 0.364 | 0.114 | 0.478 | 2.3% |
| 400 | 0.419 | 0.396 | 0.371 | −0.002 | 0.018 | −0.002 | 0.272 | 0.123 | 0.395 | 3.0% |
| 500 | 0.366 | 0.347 | 0.328 | −0.003 | 0.014 | −0.004 | 0.217 | 0.130 | 0.347 | 3.8% |
| 600 | 0.332 | 0.314 | 0.300 | −0.004 | 0.011 | −0.004 | 0.181 | 0.134 | 0.316 | 4.5% |
| 750 | 0.298 | 0.283 | 0.273 | −0.005 | 0.008 | −0.005 | 0.145 | 0.140 | 0.285 | 5.7% |
| 900 | 0.277 | 0.263 | 0.256 | −0.005 | 0.006 | −0.006 | 0.121 | 0.144 | 0.265 | 6.8% |

At 300 K the principal values are 0.436, 0.481 and 0.518, and the terms between branches give 24% of the mean. From 300 to 600 K the mean goes as T to the power −0.60, where particles with a classical heat capacity would give −1. The value at 50 K hangs on few modes, and is the least sure.

With the heat capacity C, the mean conductivity gives the diffusivity κ/C, which sets how fast a change of temperature spreads, and the effusivity √(κC), which sets how much heat a surface takes up.

| T (K) | κ (W/(m K)) | C (MJ/(m³ K)) | Diffusivity (mm²/s) | Effusivity (W √s/(m² K)) |
| --- | --- | --- | --- | --- |
| 100 | 1.25 | 1.06 | 1.18 | 1150 |
| 300 | 0.478 | 1.24 | 0.385 | 770 |
| 600 | 0.316 | 1.26 | 0.250 | 630 |

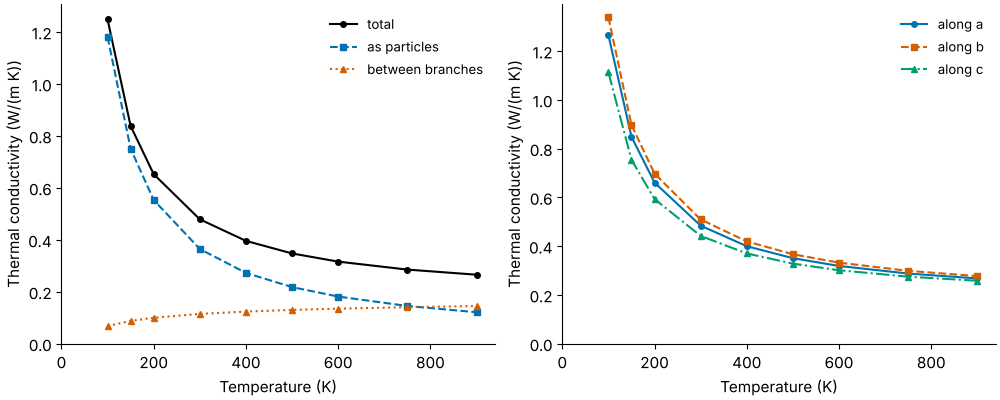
The lattice's thermal conductivity of ordering F2-51, from the first run (on a mesh, with Lorentzian lines), as the mean over directions with its two parts (left), and in total along the conventional cell's axes (right).

#### Which phonons carry it

| Frequency (THz) | Particle conductivity at 300 K (mW/(m K)) |
| --- | --- |
| 0.00 to 0.30 | 73.1 |
| 0.30 to 0.60 | 204.2 |
| 0.60 to 0.90 | 42.2 |
| 0.90 to 1.20 | 17.9 |
| 1.20 to 1.50 | 10.3 |
| 1.50 to 1.80 | 4.8 |
| 1.80 to 2.10 | 2.5 |
| 2.10 to 2.40 | 0.0 |
| 2.40 to 2.70 | 0.5 |
| 2.70 to 3.00 | 1.7 |
| 3.00 to 3.30 | 1.1 |
| 3.30 to 3.60 | 0.9 |
| 3.60 to 3.90 | 0.5 |
| 3.90 to 4.20 | 0.3 |
| 4.20 to 4.50 | 0.0 |
| 4.50 to 4.80 | 0.0 |
| 4.80 to 5.10 | 0.0 |
| 5.10 to 5.40 | 0.8 |
| 5.40 to 5.70 | 1.6 |
| 5.70 to 6.00 | 1.6 |

| Mean free path up to (nm) | Share of the particle conductivity |
| --- | --- |
| 0.24 | 0.6% |
| 0.48 | 1.7% |
| 0.96 | 3.9% |
| 1.9 | 7.4% |
| 3.9 | 13.6% |
| 7.7 | 20.2% |
| 15 | 26.8% |
| 31 | 37.3% |
| 62 | 61.8% |
| 124 | 93.8% |

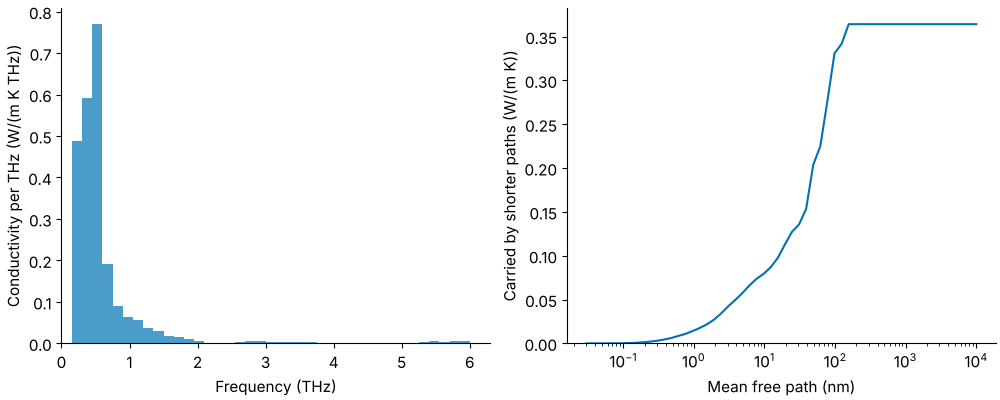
Which phonons of ordering F2-51 carry the particle part of the conductivity at 300 K, by frequency (left) and accumulated over mean free path (right). Half of it comes from under 0.5 THz, and half from paths shorter than 41 nm.

Walls a distance L apart add a rate of about v/L to each mode. This is the mean conductivity with them, taking the terms between branches as unchanged, beside that of an isotopically pure crystal.

| T (K) | Large crystal | L = 10 nm | L = 30 nm | L = 100 nm | L = 1,000 nm | No isotopes |
| --- | --- | --- | --- | --- | --- | --- |
| 100 | 1.25 | 0.257 | 0.405 | 0.640 | 1.09 | 1.26 |
| 300 | 0.478 | 0.227 | 0.293 | 0.374 | 0.462 | 0.481 |
| 600 | 0.316 | 0.211 | 0.248 | 0.283 | 0.311 | 0.316 |

#### Convergence

At 300 K, as means over directions in W/(m K):

| Run | Wave vectors | Range of the constants (Å) | As particles | Between branches | Total |
| --- | --- | --- | --- | --- | --- |
| Main | 100 | 7.03 | 0.364 | 0.114 | 0.478 |
| Coarser mesh | 48 | 7.03 | 0.331 | 0.116 | 0.446 |
| Coarser mesh and shorter range | 48 | 5.76 | 0.289 | 0.118 | 0.407 |

The bar below also uses the test against r²SCAN+rVV10 that was made for the thermal expansion, in which the potential's harmonic forces were 1.03 times DFT's, and its anharmonic ones 1.04 times.

The runs' differences give an error bar on the mean at 300 K. Where the finer mesh gives more, what a mesh misses is taken to go as its spacing. The particle part goes as the harmonic constants to the power 3.5, over the square of the cubic ones, and the coherence roughly as the root of the harmonic ones. Scaling each set to match DFT's forces gives the last two rows.

| Source | Arithmetic | Change (W/(m K)) |
| --- | --- | --- |
| Mesh, carried on to an endless one | (0.478 − 0.446)/(∛(100/48) − 1) | 0.115 |
| Range of the constants | 0.407 − 0.446 | −0.039 |
| The potential against DFT, in the particle part | 0.364 × (1.04²/1.03^3.5 − 1) | −0.009 |
| The potential against DFT, in the coherence | 0.114 × (1/√1.03 − 1) | −0.002 |

The root of the sum of their squares is 0.122 W/(m K).

A finite mesh misses the longest sound waves, and relaxation times treat collisions that keep the crystal momentum as if they resisted the flow. Both tend to make the value too low, and leaving out four-phonon scattering and defects makes it too high.

### Ordering F2-199

The structure (42 atoms in the primitive cell) is at rest in the potential, and its harmonic constants come from a supercell of 1344 atoms.

#### How anharmonic it is

Six supercells were drawn at each temperature from the harmonic phonons' own distribution of displacements, with zero-point motion and without modes under 0.3 THz. The measure is the rms of the force that the harmonic constants miss, over the rms of the whole force. The test's supercell is smaller than the phonons', and has harmonic constants of its own. Perturbation theory is taken here to be rough where that passes 0.4.

| T (K) | All atoms | Zn | Ag | Cu | Na | I |
| --- | --- | --- | --- | --- | --- | --- |
| 100 | 0.227 | 0.185 | 0.292 | 0.337 | 0.260 | 0.209 |
| 300 | 0.360 | 0.303 | 0.456 | 0.489 | 0.416 | 0.329 |
| 600 | 0.486 | 0.413 | 0.583 | 0.617 | 0.561 | 0.454 |

#### Third-order force constants

Each atom of the primitive cell was moved by ±0.03 Å along each axis, together with each atom within 7.02 Å of it, in a supercell of 168 atoms. That took 61,776 supercells. From the force F on a third atom, Φ = −[F(+,+) − F(+,−) − F(−,+) + F(−,−)]/(4h²), where h is the step. The constants were kept for the 33,450 ordered sets of three atoms, the first in the primitive cell, that all lie within that range of one another. They should not depend on the order of the three, and averaging over the orders changed them by 0.62%. They should also sum to zero over any one atom, since moving the whole crystal costs nothing. The cut-off breaks that rule slightly, and restoring it changed them by 0.58%.

#### Widths

A mode decays into two others, or merges with one, at a rate given by the golden rule, and its width is that rate over 2π. The sum runs over a mesh of 100 wave vectors, of which 51 are distinct, with tetrahedra for the conservation of energy. Natural isotopes add a width that doesn't depend on temperature. Widths here are full widths in THz, and a lifetime is τ = 1/(2π × width). These are the optical modes at Γ. The rule fails for a mode that is wider than its frequency, and overstates the isotopes' width in a flat branch. No separate long-range electric term is added to the phonons, so the splitting of longitudinal from transverse optical modes is missing at Γ and rough near it.

| Mode | THz | Width at 100 K | 300 K | 600 K | From isotopes | Lifetime at 300 K (ps) |
| --- | --- | --- | --- | --- | --- | --- |
| 4 | 0.72 | 0.0055 | 0.0178 | 0.0358 | 0.0000 | 8.94 |
| 5 | 0.76 | 0.0051 | 0.0166 | 0.0335 | 0.0000 | 9.56 |
| 6 | 0.80 | 0.0043 | 0.0142 | 0.0286 | 0.0000 | 11.2 |
| 7 | 0.83 | 0.0047 | 0.0153 | 0.0309 | 0.0000 | 10.4 |
| 8 | 0.85 | 0.0043 | 0.0140 | 0.0283 | 0.0001 | 11.3 |
| 9 | 0.86 | 0.0046 | 0.0149 | 0.0301 | 0.0000 | 10.6 |
| 10 | 0.87 | 0.0050 | 0.0162 | 0.0327 | 0.0001 | 9.78 |
| 11 | 0.88 | 0.0051 | 0.0168 | 0.0338 | 0.0000 | 9.47 |
| 12 | 0.90 | 0.0043 | 0.0140 | 0.0282 | 0.0000 | 11.3 |
| 13 | 0.95 | 0.0052 | 0.0169 | 0.0341 | 0.0000 | 9.37 |
| 14 | 0.96 | 0.0053 | 0.0172 | 0.0346 | 0.0001 | 9.24 |
| 15 | 0.97 | 0.0038 | 0.0126 | 0.0253 | 0.0001 | 12.6 |
| 16 | 1.00 | 0.0048 | 0.0156 | 0.0314 | 0.0000 | 10.2 |
| 17 | 1.02 | 0.0048 | 0.0156 | 0.0314 | 0.0001 | 10.2 |
| 18 | 1.04 | 0.0039 | 0.0128 | 0.0259 | 0.0001 | 12.3 |
| 19 | 1.08 | 0.0040 | 0.0130 | 0.0263 | 0.0000 | 12.2 |
| 20 | 1.10 | 0.0033 | 0.0109 | 0.0220 | 0.0000 | 14.6 |
| 21 | 1.11 | 0.0038 | 0.0123 | 0.0247 | 0.0001 | 12.9 |
| 22 | 1.13 | 0.0059 | 0.0190 | 0.0382 | 0.0000 | 8.37 |
| 23 | 1.16 | 0.0047 | 0.0151 | 0.0304 | 0.0001 | 10.5 |
| 24 | 1.21 | 0.0058 | 0.0191 | 0.0386 | 0.0000 | 8.30 |
| 25 | 1.24 | 0.0046 | 0.0149 | 0.0301 | 0.0001 | 10.6 |
| 26 | 1.26 | 0.0050 | 0.0163 | 0.0329 | 0.0000 | 9.73 |
| 27 | 1.27 | 0.0060 | 0.0193 | 0.0388 | 0.0001 | 8.22 |
| 28 | 1.29 | 0.0064 | 0.0210 | 0.0423 | 0.0001 | 7.57 |
| 29 | 1.31 | 0.0048 | 0.0158 | 0.0319 | 0.0001 | 10.0 |
| 30 | 1.32 | 0.0058 | 0.0189 | 0.0382 | 0.0001 | 8.34 |
| 31 | 1.35 | 0.0053 | 0.0170 | 0.0342 | 0.0001 | 9.35 |
| 32 | 1.41 | 0.0069 | 0.0221 | 0.0445 | 0.0000 | 7.20 |
| 33 | 1.44 | 0.0074 | 0.0238 | 0.0479 | 0.0001 | 6.66 |
| 34 | 1.49 | 0.0092 | 0.0294 | 0.0592 | 0.0001 | 5.39 |
| 35 | 1.52 | 0.0069 | 0.0222 | 0.0447 | 0.0001 | 7.12 |
| 36 | 1.52 | 0.0081 | 0.0256 | 0.0515 | 0.0002 | 6.17 |
| 37 | 1.54 | 0.0088 | 0.0282 | 0.0568 | 0.0001 | 5.63 |
| 38 | 1.56 | 0.0067 | 0.0215 | 0.0434 | 0.0002 | 7.32 |
| 39 | 1.59 | 0.0092 | 0.0295 | 0.0593 | 0.0002 | 5.36 |
| 40 | 1.61 | 0.0072 | 0.0231 | 0.0466 | 0.0003 | 6.78 |
| 41 | 1.63 | 0.0097 | 0.0306 | 0.0616 | 0.0002 | 5.16 |
| 42 | 1.65 | 0.0101 | 0.0323 | 0.0650 | 0.0001 | 4.91 |
| 43 | 1.67 | 0.0110 | 0.0351 | 0.0706 | 0.0003 | 4.50 |
| 44 | 1.69 | 0.0115 | 0.0364 | 0.0732 | 0.0002 | 4.35 |
| 45 | 1.73 | 0.0129 | 0.0406 | 0.0815 | 0.0004 | 3.89 |
| 46 | 1.76 | 0.0128 | 0.0407 | 0.0820 | 0.0003 | 3.88 |
| 47 | 1.77 | 0.0153 | 0.0482 | 0.0969 | 0.0003 | 3.28 |
| 48 | 1.81 | 0.0167 | 0.0526 | 0.1057 | 0.0003 | 3.01 |
| 49 | 1.82 | 0.0165 | 0.0517 | 0.1039 | 0.0003 | 3.06 |
| 50 | 1.87 | 0.0168 | 0.0520 | 0.1044 | 0.0003 | 3.04 |
| 51 | 1.88 | 0.0166 | 0.0520 | 0.1045 | 0.0009 | 3.01 |
| 52 | 1.91 | 0.0172 | 0.0540 | 0.1086 | 0.0004 | 2.92 |
| 53 | 2.00 | 0.0263 | 0.0828 | 0.1664 | 0.0001 | 1.92 |
| 54 | 2.09 | 0.0247 | 0.0779 | 0.1565 | 0.0000 | 2.04 |
| 55 | 2.39 | 0.0552 | 0.1678 | 0.3362 | 0.0000 | 0.948 |
| 56 | 2.54 | 0.0586 | 0.1797 | 0.3603 | 0.0000 | 0.886 |
| 57 | 2.67 | 0.0431 | 0.1339 | 0.2687 | 0.0000 | 1.19 |
| 58 | 2.74 | 0.0464 | 0.1445 | 0.2902 | 0.0000 | 1.10 |
| 59 | 2.87 | 0.0393 | 0.1211 | 0.2428 | 0.0000 | 1.31 |
| 60 | 2.90 | 0.0416 | 0.1282 | 0.2572 | 0.0000 | 1.24 |
| 61 | 2.92 | 0.0492 | 0.1523 | 0.3057 | 0.0000 | 1.04 |
| 62 | 2.96 | 0.0384 | 0.1188 | 0.2384 | 0.0000 | 1.34 |
| 63 | 2.97 | 0.0446 | 0.1380 | 0.2769 | 0.0000 | 1.15 |
| 64 | 3.05 | 0.0418 | 0.1291 | 0.2590 | 0.0001 | 1.23 |
| 65 | 3.11 | 0.0427 | 0.1318 | 0.2643 | 0.0004 | 1.20 |
| 66 | 3.17 | 0.0423 | 0.1298 | 0.2603 | 0.0007 | 1.22 |
| 67 | 3.23 | 0.0340 | 0.1040 | 0.2083 | 0.0007 | 1.52 |
| 68 | 3.28 | 0.0358 | 0.1084 | 0.2169 | 0.0004 | 1.46 |
| 69 | 3.29 | 0.0323 | 0.0974 | 0.1950 | 0.0004 | 1.63 |
| 70 | 3.31 | 0.0297 | 0.0896 | 0.1794 | 0.0006 | 1.76 |
| 71 | 3.35 | 0.0299 | 0.0901 | 0.1804 | 0.0014 | 1.74 |
| 72 | 3.35 | 0.0370 | 0.1104 | 0.2207 | 0.0006 | 1.43 |
| 73 | 3.42 | 0.0294 | 0.0871 | 0.1741 | 0.0003 | 1.82 |
| 74 | 3.44 | 0.0298 | 0.0880 | 0.1758 | 0.0003 | 1.80 |
| 75 | 3.47 | 0.0282 | 0.0836 | 0.1670 | 0.0004 | 1.89 |
| 76 | 3.48 | 0.0224 | 0.0664 | 0.1326 | 0.0001 | 2.39 |
| 77 | 3.50 | 0.0266 | 0.0783 | 0.1563 | 0.0004 | 2.02 |
| 78 | 3.53 | 0.0282 | 0.0828 | 0.1653 | 0.0009 | 1.90 |
| 79 | 3.57 | 0.0297 | 0.0878 | 0.1754 | 0.0000 | 1.81 |
| 80 | 3.62 | 0.0317 | 0.0926 | 0.1848 | 0.0018 | 1.69 |
| 81 | 3.68 | 0.0291 | 0.0847 | 0.1690 | 0.0005 | 1.87 |
| 82 | 3.70 | 0.0304 | 0.0884 | 0.1763 | 0.0013 | 1.77 |
| 83 | 3.75 | 0.0309 | 0.0898 | 0.1792 | 0.0018 | 1.74 |
| 84 | 3.77 | 0.0237 | 0.0689 | 0.1374 | 0.0062 | 2.12 |
| 85 | 3.78 | 0.0356 | 0.1035 | 0.2065 | 0.0011 | 1.52 |
| 86 | 3.81 | 0.0306 | 0.0890 | 0.1774 | 0.0092 | 1.62 |
| 87 | 3.82 | 0.0358 | 0.1038 | 0.2069 | 0.0016 | 1.51 |
| 88 | 3.84 | 0.0406 | 0.1177 | 0.2346 | 0.0034 | 1.31 |
| 89 | 3.86 | 0.0510 | 0.1477 | 0.2943 | 0.0018 | 1.06 |
| 90 | 3.90 | 0.0397 | 0.1152 | 0.2298 | 0.0044 | 1.33 |
| 91 | 3.92 | 0.0313 | 0.0920 | 0.1837 | 0.0002 | 1.73 |
| 92 | 3.95 | 0.0276 | 0.0810 | 0.1618 | 0.0031 | 1.89 |
| 93 | 3.96 | 0.0259 | 0.0751 | 0.1497 | 0.0173 | 1.72 |
| 94 | 3.98 | 0.0274 | 0.0802 | 0.1600 | 0.0066 | 1.83 |
| 95 | 4.00 | 0.0236 | 0.0685 | 0.1366 | 0.0056 | 2.15 |
| 96 | 4.03 | 0.0273 | 0.0794 | 0.1582 | 0.0253 | 1.52 |
| 97 | 4.05 | 0.0366 | 0.1062 | 0.2118 | 0.0208 | 1.25 |
| 98 | 4.06 | 0.0355 | 0.1026 | 0.2045 | 0.0036 | 1.50 |
| 99 | 4.08 | 0.0298 | 0.0862 | 0.1718 | 0.0059 | 1.73 |
| 100 | 4.10 | 0.0375 | 0.1093 | 0.2180 | 0.0048 | 1.39 |
| 101 | 4.12 | 0.0304 | 0.0891 | 0.1778 | 0.0085 | 1.63 |
| 102 | 4.16 | 0.0283 | 0.0821 | 0.1637 | 0.0321 | 1.39 |
| 103 | 4.18 | 0.0332 | 0.0961 | 0.1916 | 0.0435 | 1.14 |
| 104 | 4.18 | 0.0390 | 0.1132 | 0.2257 | 0.0095 | 1.30 |
| 105 | 4.27 | 0.0406 | 0.1171 | 0.2332 | 0.0064 | 1.29 |
| 106 | 5.05 | 0.0225 | 0.0653 | 0.1303 | 0.0000 | 2.44 |
| 107 | 5.07 | 0.0269 | 0.0795 | 0.1587 | 0.0290 | 1.47 |
| 108 | 5.09 | 0.0232 | 0.0685 | 0.1368 | 0.0672 | 1.17 |
| 109 | 5.15 | 0.0346 | 0.1047 | 0.2095 | 0.0006 | 1.51 |
| 110 | 5.16 | 0.0210 | 0.0615 | 0.1227 | 0.0920 | 1.04 |
| 111 | 5.24 | 0.0168 | 0.0482 | 0.0959 | 0.0323 | 1.98 |
| 112 | 5.26 | 0.0146 | 0.0416 | 0.0828 | 0.0682 | 1.45 |
| 113 | 5.28 | 0.0156 | 0.0441 | 0.0876 | 0.0144 | 2.72 |
| 114 | 5.29 | 0.0152 | 0.0432 | 0.0861 | 0.0578 | 1.57 |
| 115 | 5.31 | 0.0131 | 0.0368 | 0.0730 | 0.0747 | 1.43 |
| 116 | 5.34 | 0.0124 | 0.0347 | 0.0690 | 0.0417 | 2.08 |
| 117 | 5.42 | 0.0096 | 0.0268 | 0.0531 | 0.0238 | 3.14 |
| 118 | 5.46 | 0.0115 | 0.0318 | 0.0631 | 0.0624 | 1.69 |
| 119 | 5.51 | 0.0118 | 0.0326 | 0.0647 | 0.0755 | 1.47 |
| 120 | 5.55 | 0.0187 | 0.0533 | 0.1061 | 0.0110 | 2.48 |
| 121 | 5.58 | 0.0115 | 0.0323 | 0.0642 | 0.0060 | 4.16 |
| 122 | 5.59 | 0.0123 | 0.0342 | 0.0679 | 0.0560 | 1.76 |
| 123 | 5.69 | 0.0133 | 0.0365 | 0.0724 | 0.1031 | 1.14 |
| 124 | 5.72 | 0.0170 | 0.0472 | 0.0937 | 0.0123 | 2.67 |
| 125 | 5.76 | 0.0174 | 0.0482 | 0.0956 | 0.0618 | 1.45 |
| 126 | 5.81 | 0.0244 | 0.0680 | 0.1350 | 0.0589 | 1.25 |

Over the whole mesh at 300 K, with the branches numbered by frequency and the means weighted by heat capacity:

| Branch | Mean THz | Heat capacity (kJ/(m³ K)) | Mean speed (km/s) | Mean width (THz) | Particle conductivity (mW/(m K)) |
| --- | --- | --- | --- | --- | --- |
| 1 | 0.46 | 10.0 | 0.913 | 0.0065 | 117.8 |
| 2 | 0.52 | 10.0 | 0.899 | 0.0080 | 98.2 |
| 3 | 0.63 | 10.0 | 0.635 | 0.0113 | 66.4 |
| 4 | 0.69 | 10.1 | 0.353 | 0.0133 | 6.5 |
| 5 | 0.73 | 10.1 | 0.334 | 0.0135 | 6.2 |
| 6 | 0.76 | 10.1 | 0.313 | 0.0137 | 6.5 |
| 7 | 0.79 | 10.1 | 0.234 | 0.0146 | 2.6 |
| 8 | 0.82 | 10.1 | 0.199 | 0.0147 | 1.8 |
| 9 | 0.84 | 10.1 | 0.199 | 0.0145 | 1.8 |
| 10 | 0.87 | 10.1 | 0.169 | 0.0150 | 1.2 |
| 11 | 0.89 | 10.1 | 0.197 | 0.0153 | 2.3 |
| 12 | 0.91 | 10.1 | 0.183 | 0.0149 | 2.0 |
| 13 | 0.93 | 10.1 | 0.184 | 0.0151 | 1.6 |
| 14 | 0.95 | 10.1 | 0.157 | 0.0152 | 1.1 |
| 15 | 0.98 | 10.1 | 0.191 | 0.0147 | 1.8 |
| 16 | 1.00 | 10.1 | 0.164 | 0.0147 | 1.2 |
| 17 | 1.02 | 10.1 | 0.141 | 0.0147 | 0.9 |
| 18 | 1.05 | 10.1 | 0.170 | 0.0149 | 1.4 |
| 19 | 1.07 | 10.1 | 0.176 | 0.0149 | 1.4 |
| 20 | 1.09 | 10.1 | 0.158 | 0.0147 | 1.1 |
| 21 | 1.12 | 10.1 | 0.160 | 0.0143 | 1.2 |
| 22 | 1.14 | 10.1 | 0.170 | 0.0145 | 1.5 |
| 23 | 1.16 | 10.1 | 0.143 | 0.0146 | 1.0 |
| 24 | 1.19 | 10.1 | 0.143 | 0.0153 | 0.9 |
| 25 | 1.21 | 10.1 | 0.160 | 0.0157 | 1.1 |
| 26 | 1.24 | 10.1 | 0.172 | 0.0161 | 1.2 |
| 27 | 1.27 | 10.1 | 0.154 | 0.0187 | 0.9 |
| 28 | 1.29 | 10.1 | 0.150 | 0.0186 | 0.8 |
| 29 | 1.32 | 10.1 | 0.136 | 0.0185 | 0.7 |
| 30 | 1.34 | 10.1 | 0.164 | 0.0184 | 0.9 |
| 31 | 1.37 | 10.1 | 0.168 | 0.0197 | 0.9 |
| 32 | 1.40 | 10.0 | 0.159 | 0.0201 | 0.8 |
| 33 | 1.43 | 10.0 | 0.156 | 0.0218 | 0.7 |
| 34 | 1.46 | 10.0 | 0.150 | 0.0233 | 0.7 |
| 35 | 1.48 | 10.0 | 0.151 | 0.0245 | 0.6 |
| 36 | 1.51 | 10.0 | 0.135 | 0.0245 | 0.5 |
| 37 | 1.53 | 10.0 | 0.151 | 0.0260 | 0.6 |
| 38 | 1.56 | 10.0 | 0.160 | 0.0277 | 0.6 |
| 39 | 1.59 | 10.0 | 0.144 | 0.0290 | 0.4 |
| 40 | 1.61 | 10.0 | 0.145 | 0.0301 | 0.5 |
| 41 | 1.63 | 10.0 | 0.156 | 0.0313 | 0.5 |
| 42 | 1.66 | 10.0 | 0.137 | 0.0354 | 0.3 |
| 43 | 1.68 | 10.0 | 0.135 | 0.0376 | 0.3 |
| 44 | 1.70 | 10.0 | 0.130 | 0.0391 | 0.3 |
| 45 | 1.72 | 10.0 | 0.149 | 0.0392 | 0.4 |
| 46 | 1.75 | 10.0 | 0.147 | 0.0405 | 0.3 |
| 47 | 1.77 | 10.0 | 0.149 | 0.0437 | 0.3 |
| 48 | 1.79 | 10.0 | 0.119 | 0.0444 | 0.2 |
| 49 | 1.82 | 10.0 | 0.139 | 0.0471 | 0.3 |
| 50 | 1.84 | 10.0 | 0.140 | 0.0470 | 0.3 |
| 51 | 1.88 | 10.0 | 0.135 | 0.0531 | 0.2 |
| 52 | 1.92 | 10.0 | 0.152 | 0.0559 | 0.3 |
| 53 | 1.97 | 10.0 | 0.205 | 0.0685 | 0.4 |
| 54 | 2.04 | 10.0 | 0.246 | 0.0753 | 0.5 |
| 55 | 2.41 | 10.0 | 0.103 | 0.1712 | 0.0 |
| 56 | 2.58 | 9.9 | 0.200 | 0.1671 | 0.2 |
| 57 | 2.65 | 9.9 | 0.275 | 0.1530 | 0.3 |
| 58 | 2.71 | 9.9 | 0.338 | 0.1486 | 0.5 |
| 59 | 2.79 | 9.9 | 0.346 | 0.1408 | 0.5 |
| 60 | 2.87 | 9.9 | 0.315 | 0.1352 | 0.5 |
| 61 | 2.96 | 9.9 | 0.211 | 0.1322 | 0.2 |
| 62 | 3.00 | 9.9 | 0.263 | 0.1263 | 0.3 |
| 63 | 3.05 | 9.9 | 0.210 | 0.1211 | 0.2 |
| 64 | 3.09 | 9.9 | 0.180 | 0.1247 | 0.2 |
| 65 | 3.12 | 9.9 | 0.166 | 0.1191 | 0.2 |
| 66 | 3.17 | 9.9 | 0.188 | 0.1158 | 0.2 |
| 67 | 3.22 | 9.9 | 0.128 | 0.1209 | 0.1 |
| 68 | 3.26 | 9.9 | 0.168 | 0.1013 | 0.2 |
| 69 | 3.29 | 9.9 | 0.124 | 0.0968 | 0.1 |
| 70 | 3.32 | 9.9 | 0.110 | 0.0949 | 0.1 |
| 71 | 3.35 | 9.9 | 0.087 | 0.0942 | 0.1 |
| 72 | 3.37 | 9.8 | 0.093 | 0.0891 | 0.1 |
| 73 | 3.40 | 9.8 | 0.106 | 0.0856 | 0.1 |
| 74 | 3.43 | 9.8 | 0.136 | 0.0839 | 0.1 |
| 75 | 3.47 | 9.8 | 0.118 | 0.0864 | 0.1 |
| 76 | 3.50 | 9.8 | 0.106 | 0.0856 | 0.1 |
| 77 | 3.53 | 9.8 | 0.094 | 0.0872 | 0.1 |
| 78 | 3.55 | 9.8 | 0.062 | 0.0867 | 0.0 |
| 79 | 3.59 | 9.8 | 0.074 | 0.0918 | 0.0 |
| 80 | 3.63 | 9.8 | 0.101 | 0.0907 | 0.1 |
| 81 | 3.67 | 9.8 | 0.108 | 0.0880 | 0.1 |
| 82 | 3.70 | 9.8 | 0.096 | 0.0875 | 0.1 |
| 83 | 3.74 | 9.8 | 0.083 | 0.0915 | 0.0 |
| 84 | 3.77 | 9.8 | 0.068 | 0.0834 | 0.0 |
| 85 | 3.79 | 9.8 | 0.076 | 0.0846 | 0.0 |
| 86 | 3.81 | 9.8 | 0.066 | 0.0998 | 0.0 |
| 87 | 3.83 | 9.8 | 0.068 | 0.1052 | 0.0 |
| 88 | 3.85 | 9.8 | 0.080 | 0.1328 | 0.0 |
| 89 | 3.87 | 9.8 | 0.080 | 0.1386 | 0.0 |
| 90 | 3.90 | 9.8 | 0.056 | 0.1352 | 0.0 |
| 91 | 3.93 | 9.8 | 0.063 | 0.1079 | 0.0 |
| 92 | 3.95 | 9.8 | 0.041 | 0.1044 | 0.0 |
| 93 | 3.98 | 9.8 | 0.058 | 0.1080 | 0.0 |
| 94 | 3.99 | 9.8 | 0.056 | 0.0865 | 0.0 |
| 95 | 4.01 | 9.8 | 0.050 | 0.0937 | 0.0 |
| 96 | 4.03 | 9.7 | 0.040 | 0.0976 | 0.0 |
| 97 | 4.05 | 9.7 | 0.048 | 0.0993 | 0.0 |
| 98 | 4.07 | 9.7 | 0.038 | 0.1033 | 0.0 |
| 99 | 4.08 | 9.7 | 0.046 | 0.1006 | 0.0 |
| 100 | 4.10 | 9.7 | 0.065 | 0.1045 | 0.0 |
| 101 | 4.12 | 9.7 | 0.066 | 0.1024 | 0.0 |
| 102 | 4.15 | 9.7 | 0.031 | 0.1084 | 0.0 |
| 103 | 4.18 | 9.7 | 0.060 | 0.1212 | 0.0 |
| 104 | 4.20 | 9.7 | 0.061 | 0.1170 | 0.0 |
| 105 | 4.26 | 9.7 | 0.035 | 0.1825 | 0.0 |
| 106 | 5.07 | 9.6 | 0.051 | 0.2795 | 0.0 |
| 107 | 5.09 | 9.6 | 0.063 | 0.2345 | 0.0 |
| 108 | 5.12 | 9.5 | 0.104 | 0.1280 | 0.1 |
| 109 | 5.16 | 9.5 | 0.049 | 0.1468 | 0.0 |
| 110 | 5.19 | 9.5 | 0.111 | 0.0881 | 0.1 |
| 111 | 5.23 | 9.5 | 0.088 | 0.0975 | 0.0 |
| 112 | 5.26 | 9.5 | 0.069 | 0.1415 | 0.0 |
| 113 | 5.29 | 9.5 | 0.086 | 0.0921 | 0.0 |
| 114 | 5.31 | 9.5 | 0.115 | 0.0935 | 0.1 |
| 115 | 5.35 | 9.5 | 0.125 | 0.0849 | 0.1 |
| 116 | 5.38 | 9.5 | 0.150 | 0.0715 | 0.3 |
| 117 | 5.42 | 9.5 | 0.188 | 0.0562 | 0.4 |
| 118 | 5.47 | 9.5 | 0.118 | 0.1155 | 0.1 |
| 119 | 5.50 | 9.5 | 0.117 | 0.0637 | 0.1 |
| 120 | 5.55 | 9.5 | 0.122 | 0.0616 | 0.2 |
| 121 | 5.60 | 9.4 | 0.118 | 0.0775 | 0.1 |
| 122 | 5.63 | 9.4 | 0.179 | 0.0808 | 0.3 |
| 123 | 5.70 | 9.4 | 0.126 | 0.1603 | 0.1 |
| 124 | 5.74 | 9.4 | 0.147 | 0.1093 | 0.1 |
| 125 | 5.80 | 9.4 | 0.228 | 0.1178 | 0.4 |
| 126 | 5.91 | 9.4 | 0.441 | 0.1261 | 0.9 |

The heat capacity comes to 1.24 MJ/(m³ K), and the last column to 0.354 W/(m K). The mean mode moves at 0.16 km/s and has a width of 0.074 THz, against a mean spacing between branches of 6.05/126 = 0.048 THz. Weighted by the particle conductivity, the median speed is 1.23 km/s, the median lifetime 31 ps and the median mean free path 42 nm.

#### The conductivity

Conductivities are in W/(m K). x, y and z are the Cartesian axes in which the conventional cell's unit vectors are a = (0.287, −0.958, 0.001), b = (−1.000, −0.001, −0.001), c = (0.266, 0.359, −0.894).

| T (K) | xx | yy | zz | yz | xz | xy | Mean as particles | Mean between branches | Mean in total | Width ÷ frequency, capped at 100%, mean by heat capacity |
| --- | --- | --- | --- | --- | --- | --- | --- | --- | --- | --- |
| 50 | 2.790 | 2.946 | 2.753 | 0.037 | 0.148 | 0.142 | 2.800 | 0.029 | 2.830 | 0.3% |
| 100 | 1.199 | 1.255 | 1.188 | 0.006 | 0.054 | 0.050 | 1.148 | 0.066 | 1.214 | 0.7% |
| 150 | 0.806 | 0.838 | 0.801 | −0.001 | 0.032 | 0.028 | 0.729 | 0.086 | 0.815 | 1.1% |
| 200 | 0.629 | 0.651 | 0.627 | −0.005 | 0.022 | 0.019 | 0.537 | 0.099 | 0.636 | 1.5% |
| 300 | 0.463 | 0.476 | 0.464 | −0.007 | 0.012 | 0.010 | 0.354 | 0.114 | 0.468 | 2.2% |
| 400 | 0.384 | 0.393 | 0.386 | −0.008 | 0.008 | 0.005 | 0.264 | 0.123 | 0.388 | 2.9% |
| 500 | 0.338 | 0.344 | 0.341 | −0.009 | 0.006 | 0.003 | 0.211 | 0.130 | 0.341 | 3.7% |
| 600 | 0.308 | 0.312 | 0.312 | −0.009 | 0.004 | 0.001 | 0.176 | 0.135 | 0.311 | 4.4% |
| 750 | 0.279 | 0.282 | 0.283 | −0.009 | 0.002 | 0.000 | 0.141 | 0.141 | 0.281 | 5.5% |
| 900 | 0.260 | 0.262 | 0.265 | −0.009 | 0.001 | −0.001 | 0.117 | 0.145 | 0.262 | 6.6% |

At 300 K the principal values are 0.446, 0.476 and 0.481, and the terms between branches give 24% of the mean. From 300 to 600 K the mean goes as T to the power −0.59, where particles with a classical heat capacity would give −1. The value at 50 K hangs on few modes, and is the least sure.

With the heat capacity C, the mean conductivity gives the diffusivity κ/C, which sets how fast a change of temperature spreads, and the effusivity √(κC), which sets how much heat a surface takes up.

| T (K) | κ (W/(m K)) | C (MJ/(m³ K)) | Diffusivity (mm²/s) | Effusivity (W √s/(m² K)) |
| --- | --- | --- | --- | --- |
| 100 | 1.21 | 1.06 | 1.15 | 1130 |
| 300 | 0.468 | 1.24 | 0.377 | 760 |
| 600 | 0.311 | 1.26 | 0.246 | 630 |

#### Which phonons carry it

| Frequency (THz) | Particle conductivity at 300 K (mW/(m K)) |
| --- | --- |
| 0.00 to 0.30 | 75.1 |
| 0.30 to 0.60 | 198.7 |
| 0.60 to 0.90 | 38.0 |
| 0.90 to 1.21 | 16.9 |
| 1.21 to 1.51 | 9.4 |
| 1.51 to 1.81 | 5.0 |
| 1.81 to 2.11 | 1.9 |
| 2.11 to 2.41 | 0.0 |
| 2.41 to 2.71 | 0.7 |
| 2.71 to 3.02 | 1.8 |
| 3.02 to 3.32 | 1.2 |
| 3.32 to 3.62 | 0.7 |
| 3.62 to 3.92 | 0.4 |
| 3.92 to 4.22 | 0.2 |
| 4.22 to 4.52 | 0.0 |
| 4.52 to 4.82 | 0.0 |
| 4.82 to 5.13 | 0.1 |
| 5.13 to 5.43 | 1.0 |
| 5.43 to 5.73 | 1.1 |
| 5.73 to 6.03 | 1.4 |

| Mean free path up to (nm) | Share of the particle conductivity |
| --- | --- |
| 0.24 | 0.5% |
| 0.48 | 1.7% |
| 0.96 | 3.9% |
| 1.9 | 7.7% |
| 3.9 | 13.8% |
| 7.7 | 19.1% |
| 15 | 25.9% |
| 31 | 39.3% |
| 62 | 60.7% |
| 124 | 96.9% |

Walls a distance L apart add a rate of about v/L to each mode. This is the mean conductivity with them, taking the terms between branches as unchanged, beside that of an isotopically pure crystal.

| T (K) | Large crystal | L = 10 nm | L = 30 nm | L = 100 nm | L = 1,000 nm | No isotopes |
| --- | --- | --- | --- | --- | --- | --- |
| 100 | 1.21 | 0.250 | 0.395 | 0.629 | 1.07 | 1.22 |
| 300 | 0.468 | 0.224 | 0.290 | 0.370 | 0.452 | 0.470 |
| 600 | 0.311 | 0.210 | 0.246 | 0.281 | 0.307 | 0.312 |

#### Convergence

At 300 K, as means over directions in W/(m K):

| Run | Wave vectors | Range of the constants (Å) | As particles | Between branches | Total |
| --- | --- | --- | --- | --- | --- |
| Main | 100 | 7.02 | 0.354 | 0.114 | 0.468 |
| Coarser mesh | 48 | 7.02 | 0.327 | 0.113 | 0.440 |
| Coarser mesh and shorter range | 48 | 5.70 | 0.283 | 0.115 | 0.398 |

The bar below also uses the test against r²SCAN+rVV10 that was made for the thermal expansion, in which the potential's harmonic forces were 1.04 times DFT's, and its anharmonic ones 1.04 times.

The runs' differences give an error bar on the mean at 300 K. Where the finer mesh gives more, what a mesh misses is taken to go as its spacing. The particle part goes as the harmonic constants to the power 3.5, over the square of the cubic ones, and the coherence roughly as the root of the harmonic ones. Scaling each set to match DFT's forces gives the last two rows.

| Source | Arithmetic | Change (W/(m K)) |
| --- | --- | --- |
| Mesh, carried on to an endless one | (0.468 − 0.440)/(∛(100/48) − 1) | 0.101 |
| Range of the constants | 0.398 − 0.440 | −0.042 |
| The potential against DFT, in the particle part | 0.354 × (1.04²/1.04^3.5 − 1) | −0.020 |
| The potential against DFT, in the coherence | 0.114 × (1/√1.04 − 1) | −0.002 |

The root of the sum of their squares is 0.111 W/(m K).

A finite mesh misses the longest sound waves, and relaxation times treat collisions that keep the crystal momentum as if they resisted the flow. Both tend to make the value too low, and leaving out four-phonon scattering and defects makes it too high.

### Ordering F2-1

The structure (42 atoms in the primitive cell) is at rest in the potential, and its harmonic constants come from a supercell of 1344 atoms.

#### How anharmonic it is

Six supercells were drawn at each temperature from the harmonic phonons' own distribution of displacements, with zero-point motion and without modes under 0.3 THz. The measure is the rms of the force that the harmonic constants miss, over the rms of the whole force. The test's supercell is smaller than the phonons', and has harmonic constants of its own. Perturbation theory is taken here to be rough where that passes 0.4.

| T (K) | All atoms | Na | Cu | Zn | Ag | I |
| --- | --- | --- | --- | --- | --- | --- |
| 100 | 0.221 | 0.262 | 0.307 | 0.189 | 0.283 | 0.203 |
| 300 | 0.380 | 0.400 | 0.468 | 0.315 | 0.518 | 0.349 |
| 600 | 0.503 | 0.591 | 0.601 | 0.419 | 0.630 | 0.471 |

#### Third-order force constants

Each atom of the primitive cell was moved by ±0.03 Å along each axis, together with each atom within 6.97 Å of it, in a supercell of 168 atoms. That took 61,560 supercells. From the force F on a third atom, Φ = −[F(+,+) − F(+,−) − F(−,+) + F(−,−)]/(4h²), where h is the step. The constants were kept for the 33,246 ordered sets of three atoms, the first in the primitive cell, that all lie within that range of one another. They should not depend on the order of the three, and averaging over the orders changed them by 0.62%. They should also sum to zero over any one atom, since moving the whole crystal costs nothing. The cut-off breaks that rule slightly, and restoring it changed them by 0.58%.

#### Widths

A mode decays into two others, or merges with one, at a rate given by the golden rule, and its width is that rate over 2π. The sum runs over a mesh of 100 wave vectors, of which 51 are distinct, with tetrahedra for the conservation of energy. Natural isotopes add a width that doesn't depend on temperature. Widths here are full widths in THz, and a lifetime is τ = 1/(2π × width). These are the optical modes at Γ. The rule fails for a mode that is wider than its frequency, and overstates the isotopes' width in a flat branch. No separate long-range electric term is added to the phonons, so the splitting of longitudinal from transverse optical modes is missing at Γ and rough near it.

| Mode | THz | Width at 100 K | 300 K | 600 K | From isotopes | Lifetime at 300 K (ps) |
| --- | --- | --- | --- | --- | --- | --- |
| 4 | 0.77 | 0.0042 | 0.0136 | 0.0273 | 0.0000 | 11.7 |
| 5 | 0.80 | 0.0040 | 0.0130 | 0.0263 | 0.0000 | 12.2 |
| 6 | 0.83 | 0.0038 | 0.0123 | 0.0248 | 0.0000 | 12.9 |
| 7 | 0.84 | 0.0051 | 0.0166 | 0.0334 | 0.0000 | 9.60 |
| 8 | 0.86 | 0.0042 | 0.0134 | 0.0271 | 0.0000 | 11.8 |
| 9 | 0.87 | 0.0046 | 0.0149 | 0.0300 | 0.0000 | 10.7 |
| 10 | 0.88 | 0.0037 | 0.0121 | 0.0245 | 0.0000 | 13.1 |
| 11 | 0.90 | 0.0046 | 0.0150 | 0.0303 | 0.0000 | 10.6 |
| 12 | 0.93 | 0.0040 | 0.0134 | 0.0270 | 0.0001 | 11.9 |
| 13 | 0.95 | 0.0051 | 0.0168 | 0.0338 | 0.0001 | 9.47 |
| 14 | 0.97 | 0.0039 | 0.0130 | 0.0263 | 0.0001 | 12.2 |
| 15 | 0.98 | 0.0037 | 0.0122 | 0.0247 | 0.0001 | 12.9 |
| 16 | 1.00 | 0.0036 | 0.0117 | 0.0237 | 0.0001 | 13.5 |
| 17 | 1.01 | 0.0044 | 0.0144 | 0.0292 | 0.0001 | 10.9 |
| 18 | 1.02 | 0.0048 | 0.0159 | 0.0320 | 0.0000 | 10.00 |
| 19 | 1.11 | 0.0039 | 0.0127 | 0.0257 | 0.0000 | 12.4 |
| 20 | 1.12 | 0.0043 | 0.0141 | 0.0285 | 0.0001 | 11.2 |
| 21 | 1.14 | 0.0041 | 0.0134 | 0.0270 | 0.0000 | 11.9 |
| 22 | 1.16 | 0.0042 | 0.0138 | 0.0279 | 0.0001 | 11.4 |
| 23 | 1.17 | 0.0042 | 0.0139 | 0.0280 | 0.0001 | 11.4 |
| 24 | 1.19 | 0.0040 | 0.0134 | 0.0271 | 0.0001 | 11.8 |
| 25 | 1.20 | 0.0054 | 0.0179 | 0.0361 | 0.0001 | 8.86 |
| 26 | 1.22 | 0.0052 | 0.0170 | 0.0343 | 0.0001 | 9.31 |
| 27 | 1.24 | 0.0056 | 0.0183 | 0.0370 | 0.0001 | 8.65 |
| 28 | 1.29 | 0.0048 | 0.0158 | 0.0320 | 0.0001 | 9.99 |
| 29 | 1.31 | 0.0056 | 0.0185 | 0.0373 | 0.0001 | 8.58 |
| 30 | 1.37 | 0.0056 | 0.0181 | 0.0366 | 0.0001 | 8.72 |
| 31 | 1.41 | 0.0051 | 0.0168 | 0.0338 | 0.0001 | 9.41 |
| 32 | 1.43 | 0.0071 | 0.0230 | 0.0464 | 0.0001 | 6.89 |
| 33 | 1.46 | 0.0068 | 0.0218 | 0.0440 | 0.0001 | 7.26 |
| 34 | 1.47 | 0.0076 | 0.0245 | 0.0493 | 0.0001 | 6.47 |
| 35 | 1.49 | 0.0089 | 0.0286 | 0.0577 | 0.0001 | 5.54 |
| 36 | 1.51 | 0.0078 | 0.0253 | 0.0510 | 0.0001 | 6.26 |
| 37 | 1.53 | 0.0077 | 0.0247 | 0.0497 | 0.0002 | 6.39 |
| 38 | 1.55 | 0.0068 | 0.0220 | 0.0443 | 0.0003 | 7.16 |
| 39 | 1.58 | 0.0087 | 0.0280 | 0.0563 | 0.0003 | 5.64 |
| 40 | 1.60 | 0.0068 | 0.0218 | 0.0438 | 0.0002 | 7.26 |
| 41 | 1.62 | 0.0099 | 0.0317 | 0.0639 | 0.0002 | 4.98 |
| 42 | 1.66 | 0.0099 | 0.0316 | 0.0636 | 0.0002 | 5.01 |
| 43 | 1.67 | 0.0109 | 0.0349 | 0.0702 | 0.0002 | 4.54 |
| 44 | 1.70 | 0.0175 | 0.0552 | 0.1109 | 0.0002 | 2.87 |
| 45 | 1.73 | 0.0126 | 0.0404 | 0.0812 | 0.0004 | 3.90 |
| 46 | 1.76 | 0.0135 | 0.0428 | 0.0861 | 0.0003 | 3.69 |
| 47 | 1.80 | 0.0100 | 0.0319 | 0.0641 | 0.0005 | 4.91 |
| 48 | 1.80 | 0.0141 | 0.0445 | 0.0895 | 0.0003 | 3.55 |
| 49 | 1.83 | 0.0135 | 0.0423 | 0.0849 | 0.0003 | 3.74 |
| 50 | 1.83 | 0.0134 | 0.0422 | 0.0848 | 0.0003 | 3.75 |
| 51 | 1.87 | 0.0163 | 0.0507 | 0.1018 | 0.0005 | 3.11 |
| 52 | 1.88 | 0.0163 | 0.0512 | 0.1029 | 0.0003 | 3.09 |
| 53 | 2.01 | 0.0256 | 0.0802 | 0.1611 | 0.0001 | 1.98 |
| 54 | 2.03 | 0.0245 | 0.0767 | 0.1541 | 0.0001 | 2.07 |
| 55 | 2.38 | 0.0527 | 0.1602 | 0.3209 | 0.0000 | 0.993 |
| 56 | 2.53 | 0.0635 | 0.1957 | 0.3926 | 0.0000 | 0.813 |
| 57 | 2.67 | 0.0457 | 0.1423 | 0.2857 | 0.0000 | 1.12 |
| 58 | 2.75 | 0.0484 | 0.1503 | 0.3016 | 0.0000 | 1.06 |
| 59 | 2.87 | 0.0451 | 0.1393 | 0.2794 | 0.0000 | 1.14 |
| 60 | 2.91 | 0.0373 | 0.1142 | 0.2288 | 0.0000 | 1.39 |
| 61 | 2.93 | 0.0302 | 0.0919 | 0.1842 | 0.0000 | 1.73 |
| 62 | 2.95 | 0.0395 | 0.1230 | 0.2470 | 0.0000 | 1.29 |
| 63 | 2.97 | 0.0351 | 0.1085 | 0.2178 | 0.0000 | 1.47 |
| 64 | 3.05 | 0.0357 | 0.1098 | 0.2201 | 0.0001 | 1.45 |
| 65 | 3.09 | 0.0292 | 0.0901 | 0.1808 | 0.0001 | 1.76 |
| 66 | 3.14 | 0.0359 | 0.1101 | 0.2208 | 0.0001 | 1.44 |
| 67 | 3.20 | 0.0313 | 0.0955 | 0.1913 | 0.0007 | 1.66 |
| 68 | 3.29 | 0.0270 | 0.0818 | 0.1637 | 0.0002 | 1.94 |
| 69 | 3.32 | 0.0296 | 0.0891 | 0.1783 | 0.0010 | 1.77 |
| 70 | 3.33 | 0.0273 | 0.0823 | 0.1647 | 0.0004 | 1.92 |
| 71 | 3.37 | 0.0284 | 0.0850 | 0.1700 | 0.0008 | 1.85 |
| 72 | 3.39 | 0.0238 | 0.0711 | 0.1422 | 0.0008 | 2.21 |
| 73 | 3.40 | 0.0266 | 0.0793 | 0.1586 | 0.0012 | 1.98 |
| 74 | 3.43 | 0.0267 | 0.0790 | 0.1579 | 0.0005 | 2.00 |
| 75 | 3.45 | 0.0304 | 0.0896 | 0.1788 | 0.0008 | 1.76 |
| 76 | 3.46 | 0.0235 | 0.0696 | 0.1390 | 0.0005 | 2.27 |
| 77 | 3.48 | 0.0187 | 0.0559 | 0.1118 | 0.0008 | 2.81 |
| 78 | 3.49 | 0.0220 | 0.0648 | 0.1295 | 0.0009 | 2.42 |
| 79 | 3.57 | 0.0265 | 0.0785 | 0.1568 | 0.0004 | 2.02 |
| 80 | 3.61 | 0.0345 | 0.1010 | 0.2015 | 0.0012 | 1.56 |
| 81 | 3.63 | 0.0313 | 0.0919 | 0.1834 | 0.0011 | 1.71 |
| 82 | 3.67 | 0.0252 | 0.0741 | 0.1480 | 0.0004 | 2.13 |
| 83 | 3.69 | 0.0321 | 0.0937 | 0.1869 | 0.0020 | 1.66 |
| 84 | 3.71 | 0.0346 | 0.1004 | 0.2003 | 0.0038 | 1.53 |
| 85 | 3.77 | 0.0291 | 0.0856 | 0.1709 | 0.0006 | 1.85 |
| 86 | 3.78 | 0.0317 | 0.0923 | 0.1840 | 0.0008 | 1.71 |
| 87 | 3.81 | 0.0257 | 0.0752 | 0.1500 | 0.0021 | 2.06 |
| 88 | 3.85 | 0.0251 | 0.0733 | 0.1463 | 0.0011 | 2.14 |
| 89 | 3.86 | 0.0331 | 0.0965 | 0.1926 | 0.0009 | 1.63 |
| 90 | 3.92 | 0.0171 | 0.0518 | 0.1037 | 0.0001 | 3.07 |
| 91 | 3.99 | 0.0234 | 0.0678 | 0.1352 | 0.0121 | 1.99 |
| 92 | 4.00 | 0.0325 | 0.0944 | 0.1881 | 0.0087 | 1.54 |
| 93 | 4.02 | 0.0260 | 0.0753 | 0.1500 | 0.0030 | 2.03 |
| 94 | 4.04 | 0.0262 | 0.0759 | 0.1513 | 0.0095 | 1.86 |
| 95 | 4.07 | 0.0280 | 0.0808 | 0.1610 | 0.0659 | 1.08 |
| 96 | 4.08 | 0.0308 | 0.0893 | 0.1781 | 0.0332 | 1.30 |
| 97 | 4.09 | 0.0302 | 0.0879 | 0.1752 | 0.0143 | 1.56 |
| 98 | 4.12 | 0.0314 | 0.0910 | 0.1814 | 0.0132 | 1.53 |
| 99 | 4.13 | 0.0298 | 0.0867 | 0.1728 | 0.0120 | 1.61 |
| 100 | 4.14 | 0.0342 | 0.1003 | 0.2002 | 0.0064 | 1.49 |
| 101 | 4.18 | 0.0304 | 0.0882 | 0.1759 | 0.0161 | 1.53 |
| 102 | 4.21 | 0.0389 | 0.1120 | 0.2230 | 0.0191 | 1.21 |
| 103 | 4.23 | 0.0340 | 0.0985 | 0.1964 | 0.0000 | 1.62 |
| 104 | 4.31 | 0.0429 | 0.1231 | 0.2452 | 0.0115 | 1.18 |
| 105 | 4.33 | 0.0468 | 0.1346 | 0.2680 | 0.0393 | 0.915 |
| 106 | 5.02 | 0.0350 | 0.1061 | 0.2126 | 0.0153 | 1.31 |
| 107 | 5.03 | 0.0267 | 0.0800 | 0.1600 | 0.0000 | 1.99 |
| 108 | 5.06 | 0.0256 | 0.0752 | 0.1502 | 0.0000 | 2.12 |
| 109 | 5.10 | 0.0197 | 0.0562 | 0.1118 | 0.0263 | 1.93 |
| 110 | 5.13 | 0.0197 | 0.0575 | 0.1147 | 0.0080 | 2.43 |
| 111 | 5.20 | 0.0188 | 0.0547 | 0.1091 | 0.0517 | 1.50 |
| 112 | 5.25 | 0.0149 | 0.0428 | 0.0852 | 0.0554 | 1.62 |
| 113 | 5.26 | 0.0123 | 0.0343 | 0.0682 | 0.0342 | 2.32 |
| 114 | 5.30 | 0.0119 | 0.0331 | 0.0657 | 0.0193 | 3.04 |
| 115 | 5.32 | 0.0145 | 0.0407 | 0.0808 | 0.0347 | 2.11 |
| 116 | 5.34 | 0.0118 | 0.0330 | 0.0656 | 0.0170 | 3.18 |
| 117 | 5.35 | 0.0117 | 0.0324 | 0.0642 | 0.0172 | 3.21 |
| 118 | 5.44 | 0.0117 | 0.0320 | 0.0634 | 0.0487 | 1.97 |
| 119 | 5.48 | 0.0146 | 0.0411 | 0.0817 | 0.0169 | 2.74 |
| 120 | 5.51 | 0.0128 | 0.0359 | 0.0713 | 0.0190 | 2.90 |
| 121 | 5.55 | 0.0176 | 0.0496 | 0.0985 | 0.0000 | 3.21 |
| 122 | 5.64 | 0.0103 | 0.0285 | 0.0566 | 0.0440 | 2.19 |
| 123 | 5.67 | 0.0127 | 0.0350 | 0.0694 | 0.0367 | 2.22 |
| 124 | 5.72 | 0.0171 | 0.0475 | 0.0943 | 0.0283 | 2.10 |
| 125 | 5.76 | 0.0199 | 0.0550 | 0.1090 | 0.0565 | 1.43 |
| 126 | 5.78 | 0.0269 | 0.0750 | 0.1489 | 0.0322 | 1.49 |

Over the whole mesh at 300 K, with the branches numbered by frequency and the means weighted by heat capacity:

| Branch | Mean THz | Heat capacity (kJ/(m³ K)) | Mean speed (km/s) | Mean width (THz) | Particle conductivity (mW/(m K)) |
| --- | --- | --- | --- | --- | --- |
| 1 | 0.47 | 10.0 | 1.005 | 0.0059 | 139.3 |
| 2 | 0.54 | 10.0 | 1.009 | 0.0072 | 121.1 |
| 3 | 0.65 | 10.0 | 0.751 | 0.0098 | 83.6 |
| 4 | 0.72 | 10.1 | 0.438 | 0.0114 | 11.8 |
| 5 | 0.75 | 10.1 | 0.404 | 0.0116 | 9.9 |
| 6 | 0.77 | 10.1 | 0.335 | 0.0121 | 6.2 |
| 7 | 0.80 | 10.1 | 0.290 | 0.0127 | 5.0 |
| 8 | 0.82 | 10.1 | 0.248 | 0.0128 | 3.6 |
| 9 | 0.85 | 10.1 | 0.231 | 0.0133 | 2.8 |
| 10 | 0.87 | 10.1 | 0.237 | 0.0131 | 3.4 |
| 11 | 0.90 | 10.1 | 0.247 | 0.0133 | 3.3 |
| 12 | 0.92 | 10.1 | 0.232 | 0.0131 | 3.0 |
| 13 | 0.94 | 10.1 | 0.219 | 0.0136 | 2.3 |
| 14 | 0.96 | 10.1 | 0.223 | 0.0139 | 2.8 |
| 15 | 0.98 | 10.1 | 0.169 | 0.0144 | 1.3 |
| 16 | 1.00 | 10.1 | 0.166 | 0.0146 | 1.3 |
| 17 | 1.02 | 10.1 | 0.178 | 0.0146 | 1.7 |
| 18 | 1.04 | 10.1 | 0.171 | 0.0139 | 1.4 |
| 19 | 1.07 | 10.1 | 0.201 | 0.0134 | 2.0 |
| 20 | 1.09 | 10.1 | 0.184 | 0.0134 | 1.6 |
| 21 | 1.12 | 10.1 | 0.192 | 0.0143 | 1.8 |
| 22 | 1.15 | 10.1 | 0.181 | 0.0136 | 1.7 |
| 23 | 1.18 | 10.1 | 0.159 | 0.0146 | 1.2 |
| 24 | 1.20 | 10.1 | 0.153 | 0.0151 | 1.1 |
| 25 | 1.22 | 10.1 | 0.148 | 0.0160 | 0.9 |
| 26 | 1.24 | 10.1 | 0.166 | 0.0164 | 1.1 |
| 27 | 1.27 | 10.1 | 0.189 | 0.0170 | 1.5 |
| 28 | 1.30 | 10.1 | 0.176 | 0.0174 | 1.2 |
| 29 | 1.33 | 10.1 | 0.209 | 0.0180 | 1.6 |
| 30 | 1.35 | 10.1 | 0.209 | 0.0178 | 1.7 |
| 31 | 1.38 | 10.1 | 0.178 | 0.0181 | 1.2 |
| 32 | 1.40 | 10.1 | 0.184 | 0.0188 | 1.3 |
| 33 | 1.43 | 10.1 | 0.198 | 0.0202 | 1.4 |
| 34 | 1.45 | 10.1 | 0.176 | 0.0212 | 1.0 |
| 35 | 1.48 | 10.1 | 0.174 | 0.0227 | 0.9 |
| 36 | 1.50 | 10.1 | 0.190 | 0.0244 | 0.9 |
| 37 | 1.53 | 10.1 | 0.170 | 0.0257 | 0.8 |
| 38 | 1.56 | 10.0 | 0.157 | 0.0274 | 0.6 |
| 39 | 1.58 | 10.0 | 0.169 | 0.0290 | 0.7 |
| 40 | 1.61 | 10.0 | 0.148 | 0.0302 | 0.5 |
| 41 | 1.64 | 10.0 | 0.175 | 0.0319 | 0.7 |
| 42 | 1.66 | 10.0 | 0.175 | 0.0344 | 0.6 |
| 43 | 1.69 | 10.0 | 0.138 | 0.0356 | 0.4 |
| 44 | 1.71 | 10.0 | 0.161 | 0.0366 | 0.5 |
| 45 | 1.73 | 10.0 | 0.161 | 0.0375 | 0.5 |
| 46 | 1.75 | 10.0 | 0.167 | 0.0385 | 0.5 |
| 47 | 1.77 | 10.0 | 0.164 | 0.0397 | 0.4 |
| 48 | 1.79 | 10.0 | 0.144 | 0.0417 | 0.3 |
| 49 | 1.82 | 10.0 | 0.148 | 0.0437 | 0.3 |
| 50 | 1.84 | 10.0 | 0.164 | 0.0490 | 0.4 |
| 51 | 1.86 | 10.0 | 0.150 | 0.0518 | 0.3 |
| 52 | 1.89 | 10.0 | 0.153 | 0.0543 | 0.3 |
| 53 | 1.94 | 10.0 | 0.309 | 0.0632 | 1.0 |
| 54 | 2.00 | 10.0 | 0.277 | 0.0751 | 0.7 |
| 55 | 2.39 | 10.0 | 0.083 | 0.1678 | 0.0 |
| 56 | 2.58 | 10.0 | 0.224 | 0.1735 | 0.2 |
| 57 | 2.65 | 10.0 | 0.254 | 0.1586 | 0.3 |
| 58 | 2.71 | 9.9 | 0.315 | 0.1494 | 0.4 |
| 59 | 2.79 | 9.9 | 0.316 | 0.1402 | 0.5 |
| 60 | 2.87 | 9.9 | 0.334 | 0.1243 | 0.6 |
| 61 | 2.96 | 9.9 | 0.226 | 0.1148 | 0.3 |
| 62 | 3.00 | 9.9 | 0.216 | 0.1065 | 0.3 |
| 63 | 3.04 | 9.9 | 0.196 | 0.1094 | 0.3 |
| 64 | 3.08 | 9.9 | 0.200 | 0.1031 | 0.3 |
| 65 | 3.11 | 9.9 | 0.192 | 0.0956 | 0.3 |
| 66 | 3.16 | 9.9 | 0.197 | 0.0947 | 0.3 |
| 67 | 3.20 | 9.9 | 0.151 | 0.0884 | 0.2 |
| 68 | 3.26 | 9.9 | 0.148 | 0.0830 | 0.2 |
| 69 | 3.31 | 9.9 | 0.107 | 0.0831 | 0.1 |
| 70 | 3.34 | 9.9 | 0.113 | 0.0842 | 0.1 |
| 71 | 3.36 | 9.9 | 0.105 | 0.0829 | 0.1 |
| 72 | 3.38 | 9.9 | 0.097 | 0.0852 | 0.1 |
| 73 | 3.40 | 9.9 | 0.088 | 0.0847 | 0.1 |
| 74 | 3.42 | 9.9 | 0.102 | 0.0788 | 0.1 |
| 75 | 3.44 | 9.9 | 0.123 | 0.0773 | 0.1 |
| 76 | 3.47 | 9.8 | 0.099 | 0.0775 | 0.1 |
| 77 | 3.50 | 9.8 | 0.115 | 0.0739 | 0.1 |
| 78 | 3.53 | 9.8 | 0.126 | 0.0756 | 0.1 |
| 79 | 3.57 | 9.8 | 0.085 | 0.0805 | 0.1 |
| 80 | 3.61 | 9.8 | 0.104 | 0.0825 | 0.1 |
| 81 | 3.64 | 9.8 | 0.116 | 0.0880 | 0.1 |
| 82 | 3.68 | 9.8 | 0.101 | 0.0810 | 0.1 |
| 83 | 3.70 | 9.8 | 0.080 | 0.0867 | 0.0 |
| 84 | 3.72 | 9.8 | 0.084 | 0.0835 | 0.1 |
| 85 | 3.76 | 9.8 | 0.122 | 0.0808 | 0.1 |
| 86 | 3.80 | 9.8 | 0.122 | 0.0798 | 0.1 |
| 87 | 3.82 | 9.8 | 0.104 | 0.0806 | 0.1 |
| 88 | 3.85 | 9.8 | 0.110 | 0.0941 | 0.1 |
| 89 | 3.88 | 9.8 | 0.108 | 0.0923 | 0.1 |
| 90 | 3.91 | 9.8 | 0.183 | 0.0850 | 0.3 |
| 91 | 3.99 | 9.8 | 0.052 | 0.0988 | 0.0 |
| 92 | 4.01 | 9.8 | 0.051 | 0.1066 | 0.0 |
| 93 | 4.03 | 9.8 | 0.060 | 0.0908 | 0.0 |
| 94 | 4.05 | 9.8 | 0.055 | 0.0933 | 0.0 |
| 95 | 4.07 | 9.8 | 0.039 | 0.1097 | 0.0 |
| 96 | 4.08 | 9.8 | 0.045 | 0.1036 | 0.0 |
| 97 | 4.10 | 9.7 | 0.045 | 0.0967 | 0.0 |
| 98 | 4.11 | 9.7 | 0.048 | 0.0981 | 0.0 |
| 99 | 4.14 | 9.7 | 0.060 | 0.0964 | 0.0 |
| 100 | 4.15 | 9.7 | 0.075 | 0.0999 | 0.0 |
| 101 | 4.18 | 9.7 | 0.061 | 0.1086 | 0.0 |
| 102 | 4.21 | 9.7 | 0.056 | 0.1159 | 0.0 |
| 103 | 4.24 | 9.7 | 0.063 | 0.1178 | 0.0 |
| 104 | 4.30 | 9.7 | 0.055 | 0.1686 | 0.0 |
| 105 | 4.34 | 9.7 | 0.033 | 0.2096 | 0.0 |
| 106 | 5.01 | 9.6 | 0.062 | 0.1413 | 0.0 |
| 107 | 5.05 | 9.6 | 0.053 | 0.2534 | 0.0 |
| 108 | 5.08 | 9.6 | 0.081 | 0.1510 | 0.0 |
| 109 | 5.12 | 9.6 | 0.127 | 0.1440 | 0.1 |
| 110 | 5.18 | 9.5 | 0.158 | 0.0799 | 0.3 |
| 111 | 5.21 | 9.5 | 0.119 | 0.0811 | 0.2 |
| 112 | 5.25 | 9.5 | 0.089 | 0.0793 | 0.1 |
| 113 | 5.27 | 9.5 | 0.098 | 0.0888 | 0.1 |
| 114 | 5.30 | 9.5 | 0.100 | 0.0859 | 0.1 |
| 115 | 5.33 | 9.5 | 0.111 | 0.0668 | 0.1 |
| 116 | 5.36 | 9.5 | 0.134 | 0.0761 | 0.2 |
| 117 | 5.39 | 9.5 | 0.178 | 0.0597 | 0.7 |
| 118 | 5.44 | 9.5 | 0.125 | 0.0629 | 0.2 |
| 119 | 5.48 | 9.5 | 0.179 | 0.0565 | 0.4 |
| 120 | 5.52 | 9.5 | 0.130 | 0.0609 | 0.2 |
| 121 | 5.61 | 9.4 | 0.228 | 0.0653 | 0.6 |
| 122 | 5.65 | 9.4 | 0.194 | 0.0837 | 0.3 |
| 123 | 5.69 | 9.4 | 0.169 | 0.0983 | 0.2 |
| 124 | 5.73 | 9.4 | 0.127 | 0.1209 | 0.1 |
| 125 | 5.78 | 9.4 | 0.283 | 0.1088 | 0.7 |
| 126 | 5.90 | 9.4 | 0.484 | 0.1520 | 0.9 |

The heat capacity comes to 1.24 MJ/(m³ K), and the last column to 0.449 W/(m K). The mean mode moves at 0.18 km/s and has a width of 0.068 THz, against a mean spacing between branches of 6.06/126 = 0.048 THz. Weighted by the particle conductivity, the median speed is 1.19 km/s, the median lifetime 28 ps and the median mean free path 42 nm.

#### The conductivity

Conductivities are in W/(m K). x, y and z are the Cartesian axes in which the conventional cell's unit vectors are a = (1.000, 0.000, 0.000), b = (−0.287, 0.958, 0.000), c = (−0.266, −0.360, 0.894).

| T (K) | xx | yy | zz | yz | xz | xy | Mean as particles | Mean between branches | Mean in total | Width ÷ frequency, capped at 100%, mean by heat capacity |
| --- | --- | --- | --- | --- | --- | --- | --- | --- | --- | --- |
| 50 | 3.586 | 3.605 | 3.329 | 0.082 | 0.105 | 0.066 | 3.475 | 0.032 | 3.507 | 0.3% |
| 100 | 1.551 | 1.550 | 1.447 | 0.025 | 0.035 | 0.015 | 1.446 | 0.070 | 1.516 | 0.7% |
| 150 | 1.034 | 1.031 | 0.970 | 0.011 | 0.019 | 0.004 | 0.922 | 0.090 | 1.012 | 1.0% |
| 200 | 0.798 | 0.796 | 0.754 | 0.005 | 0.012 | −0.001 | 0.681 | 0.102 | 0.783 | 1.4% |
| 300 | 0.574 | 0.573 | 0.549 | −0.001 | 0.006 | −0.004 | 0.449 | 0.117 | 0.566 | 2.0% |
| 400 | 0.467 | 0.466 | 0.451 | −0.003 | 0.003 | −0.006 | 0.336 | 0.125 | 0.461 | 2.7% |
| 500 | 0.403 | 0.402 | 0.393 | −0.004 | 0.001 | −0.007 | 0.268 | 0.131 | 0.399 | 3.4% |
| 600 | 0.362 | 0.361 | 0.355 | −0.005 | 0.000 | −0.007 | 0.224 | 0.135 | 0.359 | 4.1% |
| 750 | 0.321 | 0.320 | 0.317 | −0.006 | −0.001 | −0.008 | 0.179 | 0.140 | 0.319 | 5.1% |
| 900 | 0.294 | 0.293 | 0.292 | −0.006 | −0.002 | −0.008 | 0.149 | 0.144 | 0.293 | 6.1% |

At 300 K the principal values are 0.548, 0.570 and 0.579, and the terms between branches give 21% of the mean. From 300 to 600 K the mean goes as T to the power −0.66, where particles with a classical heat capacity would give −1. The value at 50 K hangs on few modes, and is the least sure.

With the heat capacity C, the mean conductivity gives the diffusivity κ/C, which sets how fast a change of temperature spreads, and the effusivity √(κC), which sets how much heat a surface takes up.

| T (K) | κ (W/(m K)) | C (MJ/(m³ K)) | Diffusivity (mm²/s) | Effusivity (W √s/(m² K)) |
| --- | --- | --- | --- | --- |
| 100 | 1.52 | 1.06 | 1.43 | 1270 |
| 300 | 0.566 | 1.24 | 0.455 | 840 |
| 600 | 0.359 | 1.27 | 0.284 | 670 |

#### Which phonons carry it

| Frequency (THz) | Particle conductivity at 300 K (mW/(m K)) |
| --- | --- |
| 0.00 to 0.30 | 67.2 |
| 0.30 to 0.60 | 232.8 |
| 0.60 to 0.90 | 89.1 |
| 0.90 to 1.21 | 24.3 |
| 1.21 to 1.51 | 14.4 |
| 1.51 to 1.81 | 6.7 |
| 1.81 to 2.11 | 2.9 |
| 2.11 to 2.41 | 0.0 |
| 2.41 to 2.71 | 0.7 |
| 2.71 to 3.02 | 1.9 |
| 3.02 to 3.32 | 1.5 |
| 3.32 to 3.62 | 1.0 |
| 3.62 to 3.92 | 0.9 |
| 3.92 to 4.22 | 0.4 |
| 4.22 to 4.52 | 0.0 |
| 4.52 to 4.83 | 0.0 |
| 4.83 to 5.13 | 0.1 |
| 5.13 to 5.43 | 1.8 |
| 5.43 to 5.73 | 1.9 |
| 5.73 to 6.03 | 1.6 |

| Mean free path up to (nm) | Share of the particle conductivity |
| --- | --- |
| 0.24 | 0.4% |
| 0.48 | 1.4% |
| 0.96 | 3.3% |
| 1.9 | 6.6% |
| 3.9 | 12.5% |
| 7.7 | 19.8% |
| 15 | 28.2% |
| 31 | 43.8% |
| 62 | 64.1% |
| 124 | 94.8% |

Walls a distance L apart add a rate of about v/L to each mode. This is the mean conductivity with them, taking the terms between branches as unchanged, beside that of an isotopically pure crystal.

| T (K) | Large crystal | L = 10 nm | L = 30 nm | L = 100 nm | L = 1,000 nm | No isotopes |
| --- | --- | --- | --- | --- | --- | --- |
| 100 | 1.52 | 0.302 | 0.492 | 0.788 | 1.33 | 1.53 |
| 300 | 0.566 | 0.258 | 0.342 | 0.442 | 0.546 | 0.569 |
| 600 | 0.359 | 0.232 | 0.278 | 0.321 | 0.354 | 0.360 |

#### Convergence

At 300 K, as means over directions in W/(m K):

| Run | Wave vectors | Range of the constants (Å) | As particles | Between branches | Total |
| --- | --- | --- | --- | --- | --- |
| Main | 100 | 6.97 | 0.449 | 0.117 | 0.566 |
| Coarser mesh | 48 | 6.97 | 0.420 | 0.116 | 0.536 |
| Coarser mesh and shorter range | 48 | 5.64 | 0.359 | 0.118 | 0.477 |

The bar below also uses the test against r²SCAN+rVV10 that was made for the thermal expansion, in which the potential's harmonic forces were 1.02 times DFT's, and its anharmonic ones 1.04 times.

The runs' differences give an error bar on the mean at 300 K. Where the finer mesh gives more, what a mesh misses is taken to go as its spacing. The particle part goes as the harmonic constants to the power 3.5, over the square of the cubic ones, and the coherence roughly as the root of the harmonic ones. Scaling each set to match DFT's forces gives the last two rows.

| Source | Arithmetic | Change (W/(m K)) |
| --- | --- | --- |
| Mesh, carried on to an endless one | (0.566 − 0.536)/(∛(100/48) − 1) | 0.108 |
| Range of the constants | 0.477 − 0.536 | −0.059 |
| The potential against DFT, in the particle part | 0.449 × (1.04²/1.02^3.5 − 1) | 0.004 |
| The potential against DFT, in the coherence | 0.117 × (1/√1.02 − 1) | −0.001 |

The root of the sum of their squares is 0.123 W/(m K).

A finite mesh misses the longest sound waves, and relaxation times treat collisions that keep the crystal momentum as if they resisted the flow. Both tend to make the value too low, and leaving out four-phonon scattering and defects makes it too high.

### The polymorph's values

| T (K) | Mean over directions (W/(m K)) | Share from coherence between branches | Spread among orderings |
| --- | --- | --- | --- |
| 100 | 1.28 | 5% | 0.10 |
| 200 | 0.667 | 15% | 0.050 |
| 300 | 0.489 | 23% | 0.034 |
| 600 | 0.321 | 42% | 0.017 |
| 900 | 0.269 | 54% | 0.011 |

At 300 K the mean is 0.49 ± 0.12 W/(m K). That bar is the mean's alone, and covers the mesh and the range of the third-order constants, and the potential's difference from DFT. It doesn't cover the harmonic supercell's size, four-phonon scattering, the shift of frequencies with temperature or defects, which may matter more.

At 300 K ordering F2-51 conducts 0.484, 0.509 and 0.442 W/(m K) along its conventional axes a, b and c. Half of its particle part comes from mean free paths under 41 nm, and grains of 30 nm would bring the average over the orderings down to 0.300 W/(m K).

The error bar is the weighted mean of the orderings' own, which are 0.122 for ordering F2-51, 0.111 for ordering F2-199 and 0.123 for ordering F2-1. In ordering F2-51 52% of the rms force at 600 K isn't harmonic, so its values at that temperature and above are rough. For Cu in ordering F2-51 49% of the rms force isn't harmonic at 300 K, so that element's motion is rough from there. In ordering F2-199 49% of the rms force at 600 K isn't harmonic, so its values at that temperature and above are rough. For Cu in ordering F2-199 49% of the rms force isn't harmonic at 300 K, so that element's motion is rough from there. In ordering F2-1 50% of the rms force at 600 K isn't harmonic, so its values at that temperature and above are rough. For Ag in ordering F2-1 52% of the rms force isn't harmonic at 300 K, so that element's motion is rough from there. No separate long-range electric term is added to the phonons, so the splitting of longitudinal from transverse optical modes is missing at Γ and rough near it. The values are for a perfect crystal, and assume that the phase survives at each temperature.



Further known sources of error: the mesh of k-points or wave vectors.

## Powder patterns and thermal motion of polymorph F2

DFT here is VASP in r²SCAN+rVV10.

The phonons here are calculated in the learned interatomic potential that was used for the structure search.

A powder pattern is how a laboratory would recognise the phase. The lines' places follow from the cell by Bragg's law, λ = 2d sin θ, and their strengths from the structure factor F = Σ f·exp(−2π² g·U·g)·exp(2πi g·r), summed over the atoms. Here g is the reciprocal vector of length 1/d, r an atom's place, U its tensor of mean square displacements, and f its scattering strength. For X-rays f starts at the atomic number and falls with sin θ/λ, and for neutrons it's a fixed length, which doesn't grow with the atomic number. Both come from standard tables for neutral, natural atoms. The wavelength is set to λ = 1.5406 Å (copper Kα₁) throughout.

Polymorph F2 is an ensemble of orderings. Patterns were simulated for ordering F2-51 (P1, 42 atoms), ordering F2-199 (P1, 42 atoms) and ordering F2-1 (P1, 42 atoms), which stand for 48%, 31% and 15% of its weight at 300 K, each for itself and for any uncalculated orderings that are assigned to it. The drawn pattern is their sum with those weights. Each is a periodic ordering, so disorder within a crystal isn't included.

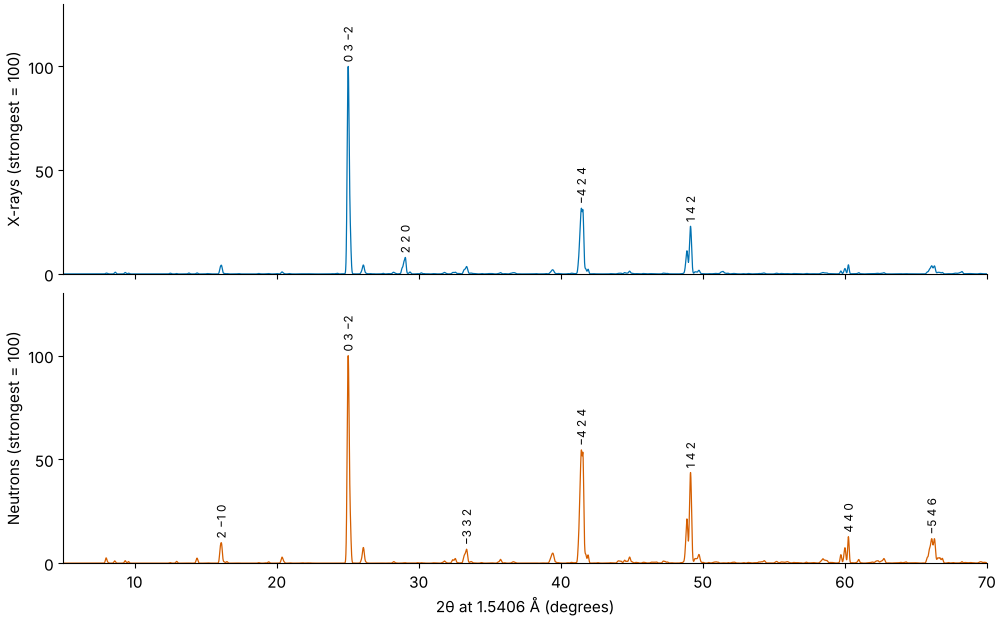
The calculated powder pattern of ordering F2-51, ordering F2-199 and ordering F2-1, added by their weights as separate crystallites, for X-rays (top) and neutrons (bottom). Lines are given a full width of 0.12°, and some strong peaks are labelled, in the conventional cell of ordering F2-51, by the reflection that adds the most at their top.

### Ordering F2-51

DFT's static cell, in P1, has a = 11.425, b = 11.437 and c = 12.298 Å, with α = 105.6°, β = 105.4° and γ = 106.6°. The thermal strain comes from the learned potential's phonons in twelve strained cells. To first order it is the elastic compliance times Σ E·γ/V, where E is a mode's energy with its zero-point part, γ its Grüneisen tensor and V the volume. At 300 K that gives 0.51%, 0.50% and 0.63% along a, b and c. The cell then has a = 11.483, b = 11.494 and c = 12.376 Å, with α = 105.7°, β = 105.5° and γ = 106.6°, which is 1.6% larger in volume. The fractional coordinates are left as DFT's.

#### Thermal motion

An atom of mass m has U = Σ E·e·e*/(m·ω²), averaged over the mesh's wave vectors and summed over the branches, where E is a mode's energy with its zero-point part and e the atom's part of its eigenvector. These come from the learned potential's harmonic phonons, on a mesh of 8×8×6. A finite mesh misses a little of the longest waves' motion. At 300 K the distinct sites have the following, in Å², with B = 8π²U for the mean.

| Element and Wyckoff letter | x | y | z | Least U | Middle | Greatest | Mean U | B |
| --- | --- | --- | --- | --- | --- | --- | --- | --- |
| Zn a | 0.5048 | 0.4966 | 0.2663 | 0.0224 | 0.0238 | 0.0252 | 0.0238 | 1.88 |
| Cu a | 0.2543 | 0.2479 | 0.3796 | 0.0305 | 0.0327 | 0.0358 | 0.0330 | 2.60 |
| Ag a | 0.5895 | 0.9202 | 0.3836 | 0.0373 | 0.0386 | 0.0484 | 0.0415 | 3.27 |
| Cu a | 0.9168 | 0.5863 | 0.3795 | 0.0308 | 0.0323 | 0.0339 | 0.0323 | 2.55 |
| Zn a | 0.1704 | 0.8389 | 0.7351 | 0.0236 | 0.0247 | 0.0255 | 0.0246 | 1.94 |
| Zn a | 0.4998 | 0.5015 | 0.7365 | 0.0231 | 0.0242 | 0.0258 | 0.0243 | 1.92 |
| Zn a | 0.8382 | 0.1685 | 0.7480 | 0.0234 | 0.0240 | 0.0256 | 0.0244 | 1.92 |
| Ag a | 0.0036 | 0.0054 | 0.0064 | 0.0364 | 0.0388 | 0.0446 | 0.0399 | 3.15 |
| Na a | 0.3351 | 0.6735 | 0.9980 | 0.0381 | 0.0503 | 0.0605 | 0.0496 | 3.92 |
| Ag a | 0.6663 | 0.3318 | 0.0009 | 0.0359 | 0.0389 | 0.0452 | 0.0400 | 3.16 |
| Cu a | 0.0007 | 0.9994 | 0.4956 | 0.0307 | 0.0319 | 0.0353 | 0.0326 | 2.58 |
| Cu a | 0.3320 | 0.6621 | 0.5027 | 0.0295 | 0.0324 | 0.0337 | 0.0319 | 2.52 |
| Cu a | 0.6693 | 0.3326 | 0.4976 | 0.0308 | 0.0312 | 0.0355 | 0.0325 | 2.57 |
| Zn a | 0.1624 | 0.8343 | 0.2643 | 0.0221 | 0.0234 | 0.0248 | 0.0234 | 1.85 |
| Zn a | 0.8331 | 0.1675 | 0.2499 | 0.0218 | 0.0220 | 0.0232 | 0.0223 | 1.76 |
| Ag a | 0.2541 | 0.2544 | 0.8745 | 0.0359 | 0.0438 | 0.0484 | 0.0427 | 3.37 |
| Cu a | 0.5849 | 0.9194 | 0.8648 | 0.0333 | 0.0351 | 0.0384 | 0.0356 | 2.81 |
| Ag a | 0.9192 | 0.5807 | 0.8723 | 0.0415 | 0.0437 | 0.0488 | 0.0447 | 3.53 |
| I a | 0.2922 | 0.4549 | 0.3202 | 0.0187 | 0.0206 | 0.0248 | 0.0214 | 1.69 |
| I a | 0.4538 | 0.2844 | 0.0829 | 0.0201 | 0.0276 | 0.0296 | 0.0258 | 2.04 |
| I a | 0.2234 | 0.0402 | 0.2025 | 0.0190 | 0.0235 | 0.0271 | 0.0232 | 1.83 |
| I a | 0.3676 | 0.8721 | 0.4486 | 0.0193 | 0.0233 | 0.0276 | 0.0234 | 1.85 |
| I a | 0.6229 | 0.1325 | 0.3065 | 0.0192 | 0.0244 | 0.0268 | 0.0235 | 1.85 |
| I a | 0.7724 | 0.9534 | 0.0613 | 0.0185 | 0.0247 | 0.0290 | 0.0241 | 1.90 |
| I a | 0.5632 | 0.6958 | 0.1982 | 0.0223 | 0.0318 | 0.0363 | 0.0302 | 2.38 |
| I a | 0.7174 | 0.5456 | 0.4496 | 0.0191 | 0.0208 | 0.0249 | 0.0216 | 1.71 |
| I a | 0.9476 | 0.7877 | 0.3125 | 0.0190 | 0.0212 | 0.0264 | 0.0222 | 1.75 |
| I a | 0.1159 | 0.6194 | 0.0873 | 0.0211 | 0.0317 | 0.0381 | 0.0303 | 2.39 |
| I a | 0.8907 | 0.3819 | 0.2016 | 0.0186 | 0.0230 | 0.0276 | 0.0231 | 1.82 |
| I a | 0.0416 | 0.2020 | 0.4312 | 0.0177 | 0.0207 | 0.0267 | 0.0217 | 1.71 |
| I a | 0.2793 | 0.4502 | 0.7737 | 0.0226 | 0.0292 | 0.0376 | 0.0298 | 2.35 |
| I a | 0.4644 | 0.2890 | 0.5595 | 0.0199 | 0.0207 | 0.0244 | 0.0217 | 1.71 |
| I a | 0.2144 | 0.0412 | 0.6692 | 0.0205 | 0.0245 | 0.0268 | 0.0239 | 1.89 |
| I a | 0.3805 | 0.9053 | 0.9257 | 0.0215 | 0.0284 | 0.0328 | 0.0276 | 2.18 |
| I a | 0.6215 | 0.1174 | 0.7935 | 0.0207 | 0.0237 | 0.0269 | 0.0237 | 1.87 |
| I a | 0.8109 | 0.9571 | 0.5770 | 0.0198 | 0.0250 | 0.0274 | 0.0241 | 1.90 |
| I a | 0.5474 | 0.7142 | 0.6821 | 0.0188 | 0.0208 | 0.0260 | 0.0219 | 1.73 |
| I a | 0.6952 | 0.5555 | 0.9354 | 0.0206 | 0.0283 | 0.0309 | 0.0266 | 2.10 |
| I a | 0.9637 | 0.7963 | 0.7969 | 0.0213 | 0.0276 | 0.0301 | 0.0263 | 2.08 |
| I a | 0.1233 | 0.6206 | 0.5595 | 0.0197 | 0.0206 | 0.0241 | 0.0215 | 1.70 |
| I a | 0.8793 | 0.3643 | 0.6714 | 0.0195 | 0.0241 | 0.0286 | 0.0241 | 1.90 |
| I a | 0.0367 | 0.2332 | 0.9478 | 0.0213 | 0.0272 | 0.0291 | 0.0259 | 2.04 |

| T (K) | Mean U of Zn | Mean U of Cu | Mean U of Ag | Mean U of Na | Mean U of I |
| --- | --- | --- | --- | --- | --- |
| 0 | 0.0028 | 0.0037 | 0.0033 | 0.0065 | 0.0022 |
| 100 | 0.0084 | 0.0115 | 0.0142 | 0.0180 | 0.0084 |
| 200 | 0.0160 | 0.0222 | 0.0279 | 0.0336 | 0.0164 |
| 300 | 0.0238 | 0.0330 | 0.0418 | 0.0496 | 0.0245 |
| 400 | 0.0316 | 0.0439 | 0.0556 | 0.0658 | 0.0326 |
| 600 | 0.0473 | 0.0657 | 0.0833 | 0.0984 | 0.0488 |
| 900 | 0.0709 | 0.0984 | 0.1249 | 0.1474 | 0.0731 |

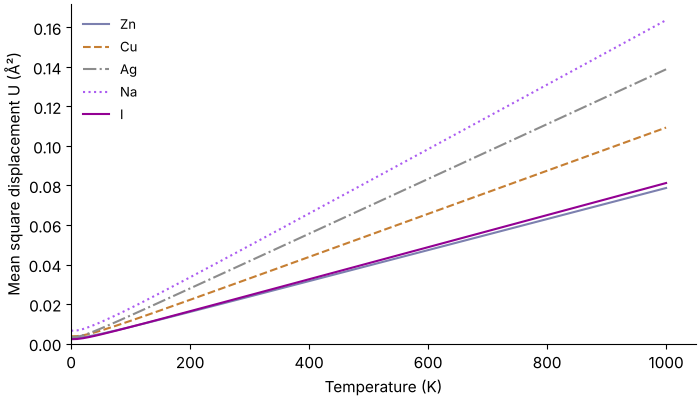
The harmonic mean square displacement along one direction in ordering F2-51, averaged over directions and over each element's atoms. What remains at 0 K is zero-point motion.

#### The strongest X-ray line, worked through

For −1 2 2, d = 3.5520 Å, so 2θ = 25.05° and sin θ/λ = 0.1408 per Å. Each element's sum is over its atoms in the calculated cell of 42, and holds their phases and thermal factors.

| Element | f (electrons) | Sum, real part | Imaginary part |
| --- | --- | --- | --- |
| Zn | 26.46 | 5.728 | 0.035 |
| Cu | 25.69 | 5.681 | −0.139 |
| Ag | 41.70 | 4.669 | 0.163 |
| Na | 9.15 | 0.921 | 0.046 |
| I | 46.35 | 0.029 | 22.530 |

Adding f times each sum gives |F| = 1162.7 electrons. The line's strength is |F|² times the number of equivalent reflections, 2, times the Lorentz and polarisation factor (1 + cos²2θ)/(sin²θ·cos θ) = 39.7. Neutrons have the same form without the factor 1 + cos²2θ.

#### Lines

From 2θ = 3.1° to 70°, 147 distinct reflections reach 1% of the strongest for X-rays or for neutrons. Reflections that overlap are listed apart.

| h k l | d (Å) | 2θ (°) | Equivalents | X-ray F (electrons) | X-ray strength (strongest = 100) | Neutron F (fm) | Neutron strength (strongest = 100) |
| --- | --- | --- | --- | --- | --- | --- | --- |
| 0 0 1 | 11.0586 | 7.99 | 2 | 41.8 | 1.3 | 17.7 | 11.5 |
| 1 0 0 | 10.2155 | 8.65 | 2 | 42.3 | 1.2 | 3.1 | 0.3 |
| 0 1 0 | 10.2138 | 8.65 | 2 | 47.6 | 1.5 | 3.8 | 0.5 |
| 0 1 −1 | 9.4816 | 9.32 | 2 | 50.6 | 1.4 | 9.6 | 2.5 |
| 1 0 −1 | 9.4623 | 9.34 | 2 | 33.6 | 0.6 | 9.3 | 2.4 |
| 1 −1 0 | 9.2084 | 9.60 | 2 | 44.9 | 1.1 | 3.6 | 0.3 |
| 1 1 −1 | 6.8215 | 12.97 | 2 | 42.6 | 0.5 | 12.2 | 2.1 |
| 1 1 0 | 6.1379 | 14.42 | 2 | 79.8 | 1.5 | 25.6 | 7.5 |
| 0 0 2 | 5.5293 | 16.02 | 2 | 150.2 | 4.2 | 33.4 | 10.4 |
| 1 1 −2 | 5.5223 | 16.04 | 2 | 155.6 | 4.5 | 33.8 | 10.6 |
| 2 −1 0 | 5.4911 | 16.13 | 2 | 154.8 | 4.4 | 33.7 | 10.4 |
| 1 −2 0 | 5.4902 | 16.13 | 2 | 148.2 | 4.0 | 32.8 | 9.8 |
| 2 −1 1 | 4.5698 | 19.41 | 2 | 49.7 | 0.3 | 13.2 | 1.1 |
| 1 −2 2 | 4.3640 | 20.33 | 2 | 126.8 | 1.8 | 30.7 | 5.5 |
| −2 1 2 | 4.3524 | 20.39 | 2 | 126.2 | 1.8 | 30.7 | 5.4 |
| 2 −1 2 | 3.5588 | 25.00 | 2 | 1140.8 | 96.7 | 158.3 | 97.6 |
| 0 3 −2 | 3.5546 | 25.03 | 2 | 1149.2 | 97.9 | 159.1 | 98.4 |
| −1 2 2 | 3.5520 | 25.05 | 2 | 1162.7 | 100.0 | 160.5 | 100.0 |
| 3 0 −2 | 3.5487 | 25.07 | 2 | 1157.4 | 98.9 | 160.5 | 99.7 |
| 1 −1 3 | 3.4251 | 25.99 | 2 | 122.0 | 1.0 | 12.2 | 0.5 |
| 1 1 2 | 3.4157 | 26.07 | 2 | 241.8 | 4.0 | 44.3 | 7.1 |
| 2 2 −2 | 3.4107 | 26.11 | 2 | 242.8 | 4.0 | 44.6 | 7.1 |
| 3 0 0 | 3.4052 | 26.15 | 2 | 248.9 | 4.2 | 45.9 | 7.5 |
| 0 3 0 | 3.4046 | 26.15 | 2 | 239.8 | 3.9 | 45.1 | 7.3 |
| 0 3 −3 | 3.1605 | 28.21 | 2 | 197.3 | 2.2 | 27.6 | 2.4 |
| 3 0 −3 | 3.1541 | 28.27 | 2 | 128.1 | 0.9 | 19.6 | 1.2 |
| 1 1 −4 | 3.0941 | 28.83 | 2 | 487.3 | 13.0 | 8.7 | 0.2 |
| 3 −3 0 | 3.0695 | 29.07 | 2 | 506.5 | 13.8 | 10.2 | 0.3 |
| 2 2 0 | 3.0690 | 29.07 | 2 | 528.9 | 15.1 | 12.9 | 0.5 |
| 2 −1 3 | 2.8129 | 31.79 | 2 | 139.7 | 0.9 | 26.5 | 1.7 |
| −1 2 3 | 2.8079 | 31.84 | 2 | 158.7 | 1.1 | 29.1 | 2.1 |
| 0 0 4 | 2.7647 | 32.36 | 2 | 139.0 | 0.8 | 32.6 | 2.5 |
| 2 2 −4 | 2.7612 | 32.40 | 2 | 159.3 | 1.1 | 34.8 | 2.9 |
| 4 −2 0 | 2.7455 | 32.59 | 2 | 158.7 | 1.1 | 35.5 | 3.0 |
| 2 −4 0 | 2.7451 | 32.59 | 2 | 157.8 | 1.1 | 35.1 | 2.9 |
| 1 −2 4 | 2.6992 | 33.16 | 2 | 306.1 | 3.8 | 52.7 | 6.3 |
| 0 3 −4 | 2.6975 | 33.19 | 2 | 289.7 | 3.4 | 50.7 | 5.9 |
| −2 1 4 | 2.6936 | 33.23 | 2 | 191.6 | 1.5 | 37.9 | 3.3 |
| 3 0 −4 | 2.6920 | 33.25 | 2 | 187.5 | 1.4 | 37.7 | 3.2 |
| 3 −3 2 | 2.6865 | 33.32 | 2 | 206.8 | 1.7 | 39.8 | 3.6 |
| 2 −4 2 | 2.6855 | 33.34 | 2 | 197.3 | 1.6 | 39.5 | 3.5 |
| −3 3 2 | 2.6809 | 33.40 | 2 | 289.9 | 3.4 | 51.7 | 6.0 |
| −4 2 2 | 2.6803 | 33.40 | 2 | 294.2 | 3.5 | 51.3 | 5.9 |
| 1 1 3 | 2.6743 | 33.48 | 2 | 161.8 | 1.0 | 12.6 | 0.4 |
| 3 0 2 | 2.5118 | 35.72 | 2 | 137.1 | 0.6 | 31.5 | 2.0 |
| 0 3 2 | 2.5093 | 35.75 | 2 | 141.5 | 0.7 | 32.2 | 2.1 |
| 1 4 −2 | 2.5089 | 35.76 | 2 | 127.6 | 0.6 | 29.6 | 1.7 |
| 4 1 −2 | 2.5070 | 35.79 | 2 | 140.6 | 0.7 | 31.0 | 1.9 |
| 1 1 −5 | 2.4632 | 36.45 | 2 | 188.8 | 1.2 | 8.3 | 0.1 |
| 2 −1 4 | 2.2932 | 39.26 | 2 | 90.5 | 0.2 | 26.3 | 1.2 |
| 1 4 −4 | 2.2900 | 39.31 | 2 | 98.2 | 0.3 | 27.7 | 1.3 |
| −1 2 4 | 2.2896 | 39.32 | 2 | 195.9 | 1.1 | 38.3 | 2.5 |
| 4 1 −4 | 2.2868 | 39.37 | 2 | 199.1 | 1.1 | 38.0 | 2.4 |
| 4 −2 2 | 2.2849 | 39.40 | 2 | 211.0 | 1.2 | 39.4 | 2.6 |
| 2 2 2 | 2.2834 | 39.43 | 2 | 202.0 | 1.1 | 42.3 | 3.0 |
| 1 −5 2 | 2.2831 | 39.44 | 2 | 195.9 | 1.1 | 36.4 | 2.2 |
| −2 4 2 | 2.2812 | 39.47 | 2 | 87.9 | 0.2 | 25.4 | 1.1 |
| 3 3 −2 | 2.2809 | 39.48 | 2 | 207.5 | 1.2 | 42.9 | 3.1 |
| −5 1 2 | 2.2801 | 39.49 | 2 | 75.6 | 0.2 | 24.9 | 1.0 |
| 4 1 0 | 2.2798 | 39.50 | 2 | 197.2 | 1.1 | 40.7 | 2.7 |
| 1 4 0 | 2.2795 | 39.50 | 2 | 203.5 | 1.1 | 41.1 | 2.8 |
| 1 −5 1 | 2.2708 | 39.66 | 2 | 124.2 | 0.4 | 27.5 | 1.2 |
| 2 −4 4 | 2.1820 | 41.34 | 2 | 1175.1 | 34.5 | 198.5 | 60.2 |
| 1 1 4 | 2.1806 | 41.37 | 2 | 1208.7 | 36.5 | 203.1 | 62.9 |
| 3 3 −4 | 2.1772 | 41.44 | 2 | 1197.8 | 35.7 | 201.4 | 61.7 |
| −4 2 4 | 2.1762 | 41.46 | 2 | 1197.6 | 35.7 | 201.7 | 61.9 |
| 5 −1 0 | 2.1705 | 41.57 | 2 | 1230.2 | 37.4 | 206.8 | 64.7 |
| 1 −5 0 | 2.1701 | 41.58 | 2 | 1233.3 | 37.6 | 207.2 | 64.9 |
| 1 −4 5 | 2.0496 | 44.15 | 2 | 175.4 | 0.7 | 30.3 | 1.3 |
| 3 3 0 | 2.0460 | 44.23 | 2 | 212.9 | 1.0 | 43.5 | 2.6 |
| 1 1 −6 | 2.0347 | 44.49 | 2 | 259.1 | 1.4 | 49.9 | 3.3 |
| 2 2 −6 | 2.0337 | 44.52 | 2 | 276.1 | 1.6 | 51.9 | 3.6 |
| 3 3 −5 | 2.0209 | 44.81 | 2 | 265.4 | 1.5 | 53.2 | 3.8 |
| 5 −4 0 | 2.0185 | 44.87 | 2 | 260.2 | 1.4 | 50.3 | 3.3 |
| 4 −5 0 | 2.0184 | 44.87 | 2 | 278.7 | 1.6 | 51.9 | 3.6 |
| 0 3 −6 | 1.9569 | 46.36 | 2 | 120.1 | 0.3 | 30.4 | 1.2 |
| −5 4 2 | 1.9413 | 46.76 | 2 | 136.7 | 0.4 | 33.7 | 1.4 |
| 2 −4 5 | 1.9236 | 47.21 | 2 | 276.5 | 1.4 | 54.5 | 3.6 |
| −4 2 5 | 1.9186 | 47.34 | 2 | 231.6 | 1.0 | 47.6 | 2.7 |
| 1 −2 6 | 1.8653 | 48.78 | 2 | 765.4 | 10.1 | 130.0 | 19.4 |
| 1 4 −6 | 1.8636 | 48.83 | 2 | 749.4 | 9.7 | 128.6 | 18.9 |
| −2 1 6 | 1.8625 | 48.86 | 2 | 768.5 | 10.1 | 131.5 | 19.8 |
| 4 1 −6 | 1.8609 | 48.90 | 2 | 768.8 | 10.1 | 130.3 | 19.4 |
| 5 −4 2 | 1.8540 | 49.10 | 2 | 807.2 | 11.1 | 137.4 | 21.4 |
| 4 1 2 | 1.8534 | 49.12 | 2 | 841.0 | 12.0 | 141.0 | 22.5 |
| 3 −6 2 | 1.8533 | 49.12 | 2 | 796.0 | 10.7 | 135.7 | 20.9 |
| 1 4 2 | 1.8523 | 49.15 | 2 | 825.2 | 11.5 | 138.7 | 21.8 |
| 2 5 −2 | 1.8516 | 49.17 | 2 | 832.7 | 11.7 | 139.9 | 22.2 |
| −4 5 2 | 1.8511 | 49.18 | 2 | 808.0 | 11.0 | 137.2 | 21.3 |
| 5 2 −2 | 1.8509 | 49.19 | 2 | 820.1 | 11.4 | 137.6 | 21.4 |
| −6 3 2 | 1.8507 | 49.19 | 2 | 802.3 | 10.9 | 135.8 | 20.9 |
| 0 3 4 | 1.8356 | 49.62 | 2 | 187.1 | 0.6 | 38.1 | 1.6 |
| 1 1 5 | 1.8346 | 49.65 | 2 | 202.8 | 0.7 | 44.1 | 2.2 |
| 5 2 −4 | 1.8332 | 49.69 | 2 | 184.9 | 0.6 | 38.1 | 1.6 |
| 5 −1 2 | 1.8331 | 49.70 | 2 | 176.9 | 0.5 | 37.6 | 1.6 |
| 0 6 −2 | 1.8315 | 49.74 | 2 | 172.1 | 0.5 | 38.0 | 1.6 |
| 3 −6 3 | 1.7903 | 50.97 | 2 | 189.0 | 0.6 | 36.0 | 1.4 |
| −6 3 3 | 1.7868 | 51.07 | 2 | 162.2 | 0.4 | 33.4 | 1.2 |
| 4 −2 4 | 1.7794 | 51.30 | 2 | 344.5 | 1.8 | 6.0 | 0.0 |
| 0 6 −4 | 1.7773 | 51.37 | 2 | 343.6 | 1.8 | 5.7 | 0.0 |
| −2 4 4 | 1.7760 | 51.41 | 2 | 364.5 | 2.0 | 7.9 | 0.1 |
| 6 0 −4 | 1.7744 | 51.46 | 2 | 358.1 | 2.0 | 7.4 | 0.1 |
| 2 2 −7 | 1.7633 | 51.81 | 2 | 231.1 | 0.8 | 32.1 | 1.1 |
| 1 4 −7 | 1.6641 | 55.15 | 2 | 254.6 | 0.8 | 43.2 | 1.8 |
| 4 1 −7 | 1.6619 | 55.23 | 2 | 283.6 | 1.0 | 51.7 | 2.5 |
| 2 −7 2 | 1.6420 | 55.96 | 2 | 140.9 | 0.3 | 34.1 | 1.1 |
| 1 −2 7 | 1.6074 | 57.27 | 2 | 261.0 | 0.8 | 46.2 | 1.9 |
| 3 −3 6 | 1.5819 | 58.28 | 2 | 222.2 | 0.6 | 44.9 | 1.7 |
| 0 6 −6 | 1.5803 | 58.35 | 2 | 226.6 | 0.6 | 45.5 | 1.8 |
| −3 3 6 | 1.5784 | 58.42 | 2 | 233.8 | 0.6 | 47.5 | 1.9 |
| 5 −4 4 | 1.5775 | 58.46 | 2 | 235.4 | 0.6 | 48.4 | 2.0 |
| 6 0 −6 | 1.5770 | 58.48 | 2 | 226.5 | 0.6 | 47.2 | 1.9 |
| 2 −7 4 | 1.5763 | 58.51 | 2 | 227.2 | 0.6 | 47.8 | 2.0 |
| −4 5 4 | 1.5740 | 58.60 | 2 | 206.8 | 0.5 | 43.1 | 1.6 |
| −7 2 4 | 1.5732 | 58.63 | 2 | 234.7 | 0.6 | 47.0 | 1.9 |
| 2 2 −8 | 1.5470 | 59.72 | 2 | 811.5 | 7.2 | 159.1 | 21.0 |
| 6 −6 0 | 1.5347 | 60.25 | 2 | 896.1 | 8.6 | 175.3 | 25.1 |
| 4 4 0 | 1.5345 | 60.26 | 2 | 941.6 | 9.5 | 181.8 | 27.0 |
| −1 5 4 | 1.4914 | 62.20 | 2 | 148.6 | 0.2 | 36.0 | 1.0 |
| 7 1 −4 | 1.4899 | 62.26 | 2 | 159.1 | 0.3 | 37.3 | 1.1 |
| 3 0 −8 | 1.4884 | 62.33 | 2 | 201.1 | 0.4 | 39.9 | 1.2 |
| 4 1 −8 | 1.4879 | 62.36 | 2 | 178.1 | 0.3 | 36.6 | 1.0 |
| 6 −6 2 | 1.4798 | 62.74 | 2 | 201.2 | 0.4 | 39.4 | 1.2 |
| 5 −7 2 | 1.4796 | 62.75 | 2 | 196.2 | 0.4 | 40.9 | 1.3 |
| 6 3 −4 | 1.4793 | 62.76 | 2 | 165.4 | 0.3 | 37.9 | 1.1 |
| 4 −5 6 | 1.4159 | 65.92 | 2 | 543.8 | 2.6 | 107.3 | 8.3 |
| 3 0 6 | 1.4153 | 65.95 | 2 | 583.1 | 3.0 | 112.8 | 9.1 |
| 2 −7 6 | 1.4151 | 65.96 | 2 | 554.3 | 2.7 | 108.1 | 8.4 |
| 0 3 6 | 1.4140 | 66.02 | 2 | 604.2 | 3.2 | 114.4 | 9.4 |
| 3 6 −6 | 1.4131 | 66.07 | 2 | 579.7 | 2.9 | 111.0 | 8.8 |
| −5 4 6 | 1.4122 | 66.11 | 2 | 587.1 | 3.0 | 112.7 | 9.1 |
| 6 3 −6 | 1.4120 | 66.12 | 2 | 585.4 | 3.0 | 112.2 | 9.0 |
| −7 2 6 | 1.4116 | 66.15 | 2 | 576.5 | 2.9 | 111.9 | 8.9 |
| 7 −2 2 | 1.4099 | 66.23 | 2 | 599.1 | 3.1 | 114.8 | 9.4 |
| 1 −8 2 | 1.4090 | 66.28 | 2 | 607.2 | 3.2 | 115.6 | 9.5 |
| 2 5 −8 | 1.4086 | 66.31 | 2 | 193.6 | 0.3 | 41.1 | 1.2 |
| −2 7 2 | 1.4085 | 66.31 | 2 | 639.8 | 3.5 | 121.7 | 10.5 |
| −8 1 2 | 1.4080 | 66.33 | 2 | 628.4 | 3.4 | 120.2 | 10.3 |
| 1 7 −6 | 1.4046 | 66.52 | 2 | 165.3 | 0.2 | 38.9 | 1.1 |
| −2 4 6 | 1.4040 | 66.55 | 2 | 226.3 | 0.4 | 48.7 | 1.7 |
| 6 −3 4 | 1.4033 | 66.59 | 2 | 240.1 | 0.5 | 49.9 | 1.8 |
| 7 1 −6 | 1.4024 | 66.64 | 2 | 236.7 | 0.5 | 49.4 | 1.7 |
| 1 −8 4 | 1.4019 | 66.66 | 2 | 241.1 | 0.5 | 49.2 | 1.7 |
| −5 7 2 | 1.3991 | 66.81 | 2 | 198.8 | 0.3 | 41.2 | 1.2 |
| −8 4 2 | 1.3989 | 66.82 | 2 | 196.2 | 0.3 | 42.6 | 1.3 |
| 2 2 −9 | 1.3731 | 68.25 | 2 | 306.5 | 0.8 | 66.8 | 3.0 |
| 3 6 −7 | 1.3515 | 69.50 | 2 | 263.2 | 0.5 | 49.4 | 1.6 |

### Ordering F2-199

DFT's static cell, in P1, has a = 11.433, b = 11.494 and c = 12.210 Å, with α = 105.3°, β = 105.6° and γ = 106.6°. The thermal strain comes from the learned potential's phonons in twelve strained cells. To first order it is the elastic compliance times Σ E·γ/V, where E is a mode's energy with its zero-point part, γ its Grüneisen tensor and V the volume. At 300 K that gives 0.54%, 0.54% and 0.57% along a, b and c. The cell then has a = 11.495, b = 11.556 and c = 12.280 Å, with α = 105.3°, β = 105.7° and γ = 106.6°, which is 1.7% larger in volume. The fractional coordinates are left as DFT's.

#### Thermal motion

An atom of mass m has U = Σ E·e·e*/(m·ω²), averaged over the mesh's wave vectors and summed over the branches, where E is a mode's energy with its zero-point part and e the atom's part of its eigenvector. These come from the learned potential's harmonic phonons, on a mesh of 8×8×8. A finite mesh misses a little of the longest waves' motion. At 300 K the distinct sites have the following, in Å², with B = 8π²U for the mean.

| Element and Wyckoff letter | x | y | z | Least U | Middle | Greatest | Mean U | B |
| --- | --- | --- | --- | --- | --- | --- | --- | --- |
| Zn a | 0.4934 | 0.5061 | 0.2379 | 0.0236 | 0.0257 | 0.0261 | 0.0251 | 1.98 |
| Ag a | 0.2559 | 0.2518 | 0.3766 | 0.0382 | 0.0440 | 0.0474 | 0.0432 | 3.41 |
| Cu a | 0.5881 | 0.9176 | 0.3701 | 0.0314 | 0.0345 | 0.0377 | 0.0345 | 2.73 |
| Ag a | 0.9198 | 0.5853 | 0.3686 | 0.0392 | 0.0448 | 0.0495 | 0.0445 | 3.51 |
| Zn a | 0.1707 | 0.8404 | 0.7538 | 0.0214 | 0.0227 | 0.0238 | 0.0226 | 1.79 |
| Zn a | 0.4961 | 0.5066 | 0.7679 | 0.0229 | 0.0247 | 0.0267 | 0.0248 | 1.95 |
| Zn a | 0.8349 | 0.1532 | 0.7476 | 0.0226 | 0.0238 | 0.0251 | 0.0238 | 1.88 |
| Cu a | 0.0016 | 0.9994 | 0.9952 | 0.0308 | 0.0318 | 0.0363 | 0.0330 | 2.60 |
| Cu a | 0.3342 | 0.6737 | 0.0017 | 0.0311 | 0.0324 | 0.0347 | 0.0327 | 2.58 |
| Ag a | 0.6629 | 0.3176 | 0.9929 | 0.0337 | 0.0418 | 0.0431 | 0.0395 | 3.12 |
| Cu a | 0.0036 | 0.0036 | 0.5046 | 0.0311 | 0.0320 | 0.0362 | 0.0331 | 2.61 |
| Ag a | 0.3410 | 0.6818 | 0.5037 | 0.0360 | 0.0421 | 0.0447 | 0.0410 | 3.23 |
| Na a | 0.6581 | 0.3275 | 0.4906 | 0.0403 | 0.0449 | 0.0612 | 0.0488 | 3.85 |
| Zn a | 0.1763 | 0.8440 | 0.2494 | 0.0227 | 0.0233 | 0.0250 | 0.0237 | 1.87 |
| Zn a | 0.8390 | 0.1559 | 0.2450 | 0.0233 | 0.0248 | 0.0254 | 0.0245 | 1.94 |
| Cu a | 0.2454 | 0.2502 | 0.8738 | 0.0310 | 0.0340 | 0.0346 | 0.0332 | 2.62 |
| Cu a | 0.5877 | 0.9096 | 0.8788 | 0.0322 | 0.0337 | 0.0341 | 0.0333 | 2.63 |
| Ag a | 0.9128 | 0.5870 | 0.8777 | 0.0386 | 0.0413 | 0.0467 | 0.0422 | 3.33 |
| I a | 0.2850 | 0.4626 | 0.2963 | 0.0214 | 0.0272 | 0.0304 | 0.0263 | 2.08 |
| I a | 0.4434 | 0.2858 | 0.0643 | 0.0212 | 0.0237 | 0.0262 | 0.0237 | 1.87 |
| I a | 0.2145 | 0.0381 | 0.1717 | 0.0192 | 0.0244 | 0.0288 | 0.0241 | 1.90 |
| I a | 0.3889 | 0.9040 | 0.4391 | 0.0195 | 0.0244 | 0.0271 | 0.0237 | 1.87 |
| I a | 0.6169 | 0.1011 | 0.2794 | 0.0221 | 0.0269 | 0.0318 | 0.0269 | 2.12 |
| I a | 0.7985 | 0.9512 | 0.0588 | 0.0195 | 0.0209 | 0.0246 | 0.0217 | 1.71 |
| I a | 0.5446 | 0.7154 | 0.1824 | 0.0203 | 0.0215 | 0.0258 | 0.0225 | 1.78 |
| I a | 0.6979 | 0.5667 | 0.4331 | 0.0230 | 0.0341 | 0.0363 | 0.0311 | 2.46 |
| I a | 0.9690 | 0.8115 | 0.3106 | 0.0193 | 0.0251 | 0.0282 | 0.0242 | 1.91 |
| I a | 0.1380 | 0.6301 | 0.0762 | 0.0203 | 0.0251 | 0.0273 | 0.0242 | 1.91 |
| I a | 0.8941 | 0.3625 | 0.1847 | 0.0212 | 0.0271 | 0.0304 | 0.0262 | 2.07 |
| I a | 0.0344 | 0.2104 | 0.4463 | 0.0200 | 0.0249 | 0.0282 | 0.0244 | 1.92 |
| I a | 0.2839 | 0.4608 | 0.8205 | 0.0195 | 0.0205 | 0.0266 | 0.0222 | 1.75 |
| I a | 0.4511 | 0.2899 | 0.5957 | 0.0219 | 0.0316 | 0.0365 | 0.0300 | 2.37 |
| I a | 0.2109 | 0.0464 | 0.6902 | 0.0180 | 0.0215 | 0.0256 | 0.0217 | 1.71 |
| I a | 0.3802 | 0.8772 | 0.9373 | 0.0178 | 0.0211 | 0.0257 | 0.0215 | 1.70 |
| I a | 0.6185 | 0.0985 | 0.7950 | 0.0203 | 0.0234 | 0.0259 | 0.0232 | 1.83 |
| I a | 0.7903 | 0.9516 | 0.5550 | 0.0186 | 0.0211 | 0.0263 | 0.0220 | 1.74 |
| I a | 0.5582 | 0.7067 | 0.7003 | 0.0203 | 0.0239 | 0.0274 | 0.0239 | 1.89 |
| I a | 0.7031 | 0.5573 | 0.9583 | 0.0221 | 0.0265 | 0.0288 | 0.0258 | 2.04 |
| I a | 0.9562 | 0.8019 | 0.8030 | 0.0191 | 0.0252 | 0.0281 | 0.0241 | 1.91 |
| I a | 0.1261 | 0.6231 | 0.5808 | 0.0207 | 0.0289 | 0.0303 | 0.0266 | 2.10 |
| I a | 0.8922 | 0.3642 | 0.6962 | 0.0218 | 0.0322 | 0.0384 | 0.0308 | 2.43 |
| I a | 0.0424 | 0.2065 | 0.9389 | 0.0197 | 0.0211 | 0.0258 | 0.0222 | 1.75 |

| T (K) | Mean U of Zn | Mean U of Ag | Mean U of Cu | Mean U of Na | Mean U of I |
| --- | --- | --- | --- | --- | --- |
| 0 | 0.0028 | 0.0033 | 0.0037 | 0.0064 | 0.0022 |
| 100 | 0.0085 | 0.0143 | 0.0116 | 0.0177 | 0.0085 |
| 200 | 0.0162 | 0.0281 | 0.0224 | 0.0330 | 0.0166 |
| 300 | 0.0241 | 0.0421 | 0.0333 | 0.0488 | 0.0247 |
| 400 | 0.0320 | 0.0560 | 0.0443 | 0.0647 | 0.0329 |
| 600 | 0.0479 | 0.0839 | 0.0663 | 0.0967 | 0.0493 |
| 900 | 0.0717 | 0.1259 | 0.0994 | 0.1449 | 0.0739 |

#### The strongest X-ray line, worked through

For 2 −1 2, d = 3.5399 Å, so 2θ = 25.14° and sin θ/λ = 0.1412 per Å. Each element's sum is over its atoms in the calculated cell of 42, and holds their phases and thermal factors.

| Element | f (electrons) | Sum, real part | Imaginary part |
| --- | --- | --- | --- |
| Zn | 26.44 | 5.724 | 0.109 |
| Ag | 41.67 | 4.668 | 0.001 |
| Cu | 25.67 | 5.681 | 0.092 |
| Na | 9.14 | 0.904 | −0.173 |
| I | 46.31 | 0.468 | −22.548 |

Adding f times each sum gives |F| = 1164.0 electrons. The line's strength is |F|² times the number of equivalent reflections, 2, times the Lorentz and polarisation factor (1 + cos²2θ)/(sin²θ·cos θ) = 39.4. Neutrons have the same form without the factor 1 + cos²2θ.

#### Lines

From 2θ = 3.1° to 70°, 143 distinct reflections reach 1% of the strongest for X-rays or for neutrons. Reflections that overlap are listed apart.

| h k l | d (Å) | 2θ (°) | Equivalents | X-ray F (electrons) | X-ray strength (strongest = 100) | Neutron F (fm) | Neutron strength (strongest = 100) |
| --- | --- | --- | --- | --- | --- | --- | --- |
| 0 0 1 | 10.9854 | 8.04 | 2 | 46.1 | 1.6 | 10.5 | 4.0 |
| 0 1 0 | 10.2896 | 8.59 | 2 | 39.5 | 1.0 | 14.8 | 6.9 |
| 1 0 0 | 10.2195 | 8.65 | 2 | 38.6 | 1.0 | 5.8 | 1.0 |
| 0 1 −1 | 9.4560 | 9.35 | 2 | 39.5 | 0.9 | 6.2 | 1.0 |
| 1 0 −1 | 9.4462 | 9.35 | 2 | 44.2 | 1.1 | 5.9 | 0.9 |
| 1 −1 0 | 9.2393 | 9.56 | 2 | 42.0 | 0.9 | 14.7 | 5.5 |
| 1 1 0 | 6.1633 | 14.36 | 2 | 80.6 | 1.5 | 25.6 | 7.5 |
| 1 −2 0 | 5.5263 | 16.02 | 2 | 155.7 | 4.5 | 34.1 | 10.7 |
| 1 1 −2 | 5.4993 | 16.10 | 2 | 148.9 | 4.1 | 32.9 | 9.9 |
| 2 −1 0 | 5.4937 | 16.12 | 2 | 153.0 | 4.3 | 33.3 | 10.1 |
| 0 0 2 | 5.4927 | 16.12 | 2 | 150.1 | 4.2 | 33.5 | 10.2 |
| 2 −2 0 | 4.6197 | 19.20 | 2 | 54.4 | 0.4 | 13.0 | 1.1 |
| −2 1 2 | 4.3537 | 20.38 | 2 | 128.4 | 1.9 | 30.9 | 5.5 |
| 1 −2 2 | 4.3434 | 20.43 | 2 | 125.8 | 1.8 | 30.7 | 5.4 |
| −1 2 2 | 3.5630 | 24.97 | 2 | 1138.4 | 97.0 | 157.3 | 96.2 |
| 0 3 −2 | 3.5609 | 24.99 | 2 | 1144.4 | 97.9 | 158.4 | 97.4 |
| 3 0 −2 | 3.5490 | 25.07 | 2 | 1160.6 | 100.0 | 160.7 | 99.6 |
| 2 −1 2 | 3.5399 | 25.14 | 2 | 1164.0 | 100.0 | 161.4 | 100.0 |
| −3 1 2 | 3.5352 | 25.17 | 2 | 122.5 | 1.1 | 9.0 | 0.3 |
| 0 3 0 | 3.4299 | 25.96 | 2 | 252.9 | 4.4 | 45.6 | 7.5 |
| 2 2 −2 | 3.4172 | 26.06 | 2 | 241.7 | 4.0 | 45.0 | 7.3 |
| 1 1 2 | 3.4124 | 26.09 | 2 | 246.4 | 4.1 | 45.1 | 7.3 |
| 3 0 0 | 3.4065 | 26.14 | 2 | 238.6 | 3.9 | 44.8 | 7.1 |
| 1 −1 3 | 3.3979 | 26.21 | 2 | 134.8 | 1.2 | 11.4 | 0.5 |
| 0 3 −3 | 3.1520 | 28.29 | 2 | 148.3 | 1.3 | 18.3 | 1.0 |
| 2 2 0 | 3.0816 | 28.95 | 2 | 527.8 | 15.2 | 12.9 | 0.5 |
| 3 −3 0 | 3.0798 | 28.97 | 2 | 505.9 | 14.0 | 10.5 | 0.3 |
| 1 1 −4 | 3.0700 | 29.06 | 2 | 493.9 | 13.2 | 9.4 | 0.3 |
| −2 3 2 | 2.8252 | 31.64 | 2 | 142.7 | 0.9 | 21.6 | 1.2 |
| 2 −4 0 | 2.7632 | 32.37 | 2 | 148.8 | 1.0 | 33.9 | 2.7 |
| 1 −4 0 | 2.7579 | 32.44 | 2 | 185.5 | 1.5 | 16.2 | 0.6 |
| −1 3 2 | 2.7546 | 32.48 | 2 | 125.1 | 0.7 | 27.3 | 1.8 |
| 0 4 −2 | 2.7536 | 32.49 | 2 | 149.1 | 0.9 | 26.5 | 1.7 |
| 2 2 −4 | 2.7496 | 32.54 | 2 | 148.3 | 0.9 | 33.8 | 2.7 |
| 4 −2 0 | 2.7469 | 32.57 | 2 | 153.3 | 1.0 | 34.6 | 2.8 |
| 0 0 4 | 2.7464 | 32.58 | 2 | 155.4 | 1.0 | 34.5 | 2.8 |
| −3 3 2 | 2.6925 | 33.25 | 2 | 305.6 | 3.8 | 52.6 | 6.3 |
| 2 −4 2 | 2.6884 | 33.30 | 2 | 194.3 | 1.5 | 37.3 | 3.1 |
| −4 2 2 | 2.6857 | 33.33 | 2 | 287.7 | 3.3 | 51.1 | 5.9 |
| −2 1 4 | 2.6854 | 33.34 | 2 | 203.8 | 1.7 | 39.8 | 3.6 |
| 3 0 −4 | 2.6832 | 33.37 | 2 | 188.0 | 1.4 | 37.9 | 3.2 |
| 0 3 −4 | 2.6821 | 33.38 | 2 | 299.4 | 3.6 | 52.9 | 6.3 |
| 3 −3 2 | 2.6801 | 33.41 | 2 | 198.1 | 1.6 | 40.2 | 3.6 |
| 1 −2 4 | 2.6768 | 33.45 | 2 | 282.8 | 3.2 | 49.1 | 5.4 |
| 1 4 −2 | 2.5208 | 35.59 | 2 | 134.9 | 0.6 | 31.0 | 1.9 |
| 0 3 2 | 2.5203 | 35.59 | 2 | 116.2 | 0.5 | 27.6 | 1.5 |
| 4 1 −2 | 2.5104 | 35.74 | 2 | 131.7 | 0.6 | 30.5 | 1.8 |
| 3 0 2 | 2.5059 | 35.80 | 2 | 142.2 | 0.7 | 31.8 | 2.0 |
| −2 4 2 | 2.2948 | 39.23 | 2 | 88.8 | 0.2 | 26.9 | 1.2 |
| 1 4 0 | 2.2946 | 39.23 | 2 | 199.7 | 1.1 | 41.5 | 2.9 |
| 1 −5 2 | 2.2933 | 39.25 | 2 | 196.7 | 1.1 | 38.1 | 2.4 |
| 3 3 −2 | 2.2890 | 39.33 | 2 | 180.2 | 0.9 | 38.6 | 2.5 |
| −1 2 4 | 2.2876 | 39.36 | 2 | 214.6 | 1.3 | 40.0 | 2.7 |
| 2 2 2 | 2.2866 | 39.37 | 2 | 229.7 | 1.5 | 45.4 | 3.4 |
| 4 1 −4 | 2.2835 | 39.43 | 2 | 188.2 | 1.0 | 36.5 | 2.2 |
| 4 1 0 | 2.2830 | 39.44 | 2 | 197.1 | 1.1 | 40.7 | 2.7 |
| −5 1 2 | 2.2823 | 39.45 | 2 | 83.1 | 0.2 | 25.2 | 1.1 |
| 4 −2 2 | 2.2779 | 39.53 | 2 | 188.8 | 1.0 | 35.8 | 2.1 |
| 2 −1 4 | 2.2777 | 39.53 | 2 | 93.7 | 0.2 | 27.3 | 1.2 |
| 1 −5 0 | 2.1865 | 41.26 | 2 | 1201.5 | 36.5 | 201.7 | 62.2 |
| −4 2 4 | 2.1769 | 41.45 | 2 | 1181.0 | 34.9 | 199.5 | 60.3 |
| 3 3 −4 | 2.1766 | 41.45 | 2 | 1209.5 | 36.6 | 203.3 | 62.6 |
| 1 1 4 | 2.1733 | 41.52 | 2 | 1205.2 | 36.2 | 202.8 | 62.1 |
| 2 −4 4 | 2.1717 | 41.55 | 2 | 1196.5 | 35.6 | 201.7 | 61.3 |
| 5 −1 0 | 2.1704 | 41.58 | 2 | 1233.3 | 37.8 | 206.8 | 64.4 |
| 3 3 0 | 2.0544 | 44.04 | 2 | 201.0 | 0.9 | 41.4 | 2.3 |
| 4 −5 0 | 2.0277 | 44.65 | 2 | 257.7 | 1.4 | 50.5 | 3.4 |
| 5 −4 0 | 2.0229 | 44.77 | 2 | 271.3 | 1.5 | 50.3 | 3.4 |
| 2 2 −6 | 2.0195 | 44.84 | 2 | 266.6 | 1.5 | 50.2 | 3.3 |
| 1 1 −6 | 2.0186 | 44.87 | 2 | 271.6 | 1.5 | 52.1 | 3.6 |
| 3 3 −5 | 2.0160 | 44.93 | 2 | 205.1 | 0.9 | 36.6 | 1.8 |
| −4 3 4 | 1.9794 | 45.80 | 2 | 209.8 | 0.9 | 38.4 | 1.9 |
| 2 −5 4 | 1.9755 | 45.90 | 2 | 133.8 | 0.4 | 29.7 | 1.1 |
| −5 4 2 | 1.9486 | 46.57 | 2 | 121.5 | 0.3 | 31.1 | 1.2 |
| 0 3 −6 | 1.9409 | 46.77 | 2 | 131.5 | 0.3 | 32.5 | 1.3 |
| 3 4 −4 | 1.9142 | 47.46 | 2 | 147.6 | 0.4 | 32.3 | 1.2 |
| 1 2 4 | 1.9120 | 47.52 | 2 | 155.2 | 0.4 | 31.6 | 1.2 |
| 2 −4 5 | 1.9114 | 47.53 | 2 | 186.8 | 0.6 | 33.1 | 1.3 |
| 2 5 −2 | 1.8617 | 48.88 | 2 | 821.3 | 11.6 | 137.4 | 21.5 |
| −4 5 2 | 1.8614 | 48.89 | 2 | 783.3 | 10.6 | 133.4 | 20.3 |
| 1 4 2 | 1.8609 | 48.90 | 2 | 817.3 | 11.5 | 137.9 | 21.6 |
| 3 −6 2 | 1.8595 | 48.94 | 2 | 795.4 | 10.9 | 134.8 | 20.6 |
| 5 2 −2 | 1.8550 | 49.07 | 2 | 825.2 | 11.6 | 138.3 | 21.6 |
| 2 −6 0 | 1.8549 | 49.07 | 2 | 173.2 | 0.5 | 35.0 | 1.4 |
| −6 3 2 | 1.8545 | 49.09 | 2 | 790.9 | 10.7 | 133.9 | 20.3 |
| −2 1 6 | 1.8542 | 49.09 | 2 | 782.6 | 10.4 | 134.3 | 20.4 |
| 1 4 −6 | 1.8533 | 49.12 | 2 | 788.3 | 10.6 | 134.4 | 20.4 |
| 4 1 −6 | 1.8532 | 49.12 | 2 | 770.8 | 10.1 | 131.5 | 19.5 |
| 4 1 2 | 1.8527 | 49.14 | 2 | 824.5 | 11.6 | 137.4 | 21.3 |
| 5 −4 2 | 1.8516 | 49.17 | 2 | 801.9 | 10.9 | 135.3 | 20.6 |
| 4 0 −6 | 1.8512 | 49.18 | 2 | 165.9 | 0.5 | 33.7 | 1.3 |
| 1 −2 6 | 1.8493 | 49.23 | 2 | 771.0 | 10.1 | 131.0 | 19.3 |
| −5 3 4 | 1.8479 | 49.27 | 2 | 178.1 | 0.5 | 35.8 | 1.4 |
| 0 6 −2 | 1.8424 | 49.43 | 2 | 206.1 | 0.7 | 40.8 | 1.9 |
| 0 3 4 | 1.8375 | 49.57 | 2 | 166.9 | 0.5 | 35.7 | 1.4 |
| 5 2 −4 | 1.8340 | 49.67 | 2 | 187.9 | 0.6 | 39.1 | 1.7 |
| 5 −1 2 | 1.8291 | 49.81 | 2 | 166.8 | 0.5 | 36.6 | 1.5 |
| 1 −6 0 | 1.8085 | 50.42 | 2 | 175.0 | 0.5 | 38.3 | 1.6 |
| −2 4 4 | 1.7815 | 51.24 | 2 | 342.9 | 1.8 | 7.2 | 0.1 |
| 0 6 −4 | 1.7805 | 51.27 | 2 | 354.2 | 1.9 | 7.7 | 0.1 |
| 6 0 −4 | 1.7745 | 51.45 | 2 | 360.4 | 2.0 | 7.6 | 0.1 |
| 4 −2 4 | 1.7700 | 51.60 | 2 | 367.4 | 2.1 | 8.8 | 0.1 |
| −4 5 4 | 1.5806 | 58.33 | 2 | 232.9 | 0.6 | 45.8 | 1.8 |
| 2 −7 4 | 1.5786 | 58.42 | 2 | 238.6 | 0.7 | 47.5 | 1.9 |
| −3 3 6 | 1.5776 | 58.46 | 2 | 224.6 | 0.6 | 47.0 | 1.9 |
| 0 6 −6 | 1.5760 | 58.52 | 2 | 216.8 | 0.5 | 45.7 | 1.8 |
| −7 2 4 | 1.5746 | 58.58 | 2 | 218.2 | 0.5 | 45.3 | 1.7 |
| 6 0 −6 | 1.5744 | 58.59 | 2 | 229.0 | 0.6 | 47.4 | 1.9 |
| 5 −4 4 | 1.5708 | 58.73 | 2 | 233.6 | 0.6 | 49.4 | 2.1 |
| 3 −3 6 | 1.5701 | 58.76 | 2 | 223.1 | 0.6 | 44.3 | 1.7 |
| 4 4 0 | 1.5408 | 59.99 | 2 | 924.0 | 9.2 | 178.0 | 26.0 |
| 6 −6 0 | 1.5399 | 60.03 | 2 | 869.7 | 8.2 | 169.6 | 23.6 |
| 2 2 −8 | 1.5350 | 60.24 | 2 | 845.1 | 7.7 | 166.2 | 22.5 |
| 1 7 −2 | 1.4879 | 62.36 | 2 | 152.8 | 0.2 | 36.6 | 1.0 |
| 5 −1 4 | 1.4878 | 62.36 | 2 | 154.8 | 0.2 | 36.8 | 1.0 |
| 1 4 4 | 1.4843 | 62.52 | 2 | 167.3 | 0.3 | 36.6 | 1.0 |
| 5 −7 2 | 1.4833 | 62.57 | 2 | 212.2 | 0.4 | 40.9 | 1.3 |
| 6 −6 2 | 1.4806 | 62.70 | 2 | 188.6 | 0.3 | 39.2 | 1.2 |
| 3 0 −8 | 1.4796 | 62.75 | 2 | 179.0 | 0.3 | 36.2 | 1.0 |
| 4 1 −8 | 1.4795 | 62.75 | 2 | 202.9 | 0.4 | 41.4 | 1.3 |
| 4 1 4 | 1.4791 | 62.77 | 2 | 162.4 | 0.3 | 37.7 | 1.1 |
| −2 7 2 | 1.4184 | 65.78 | 2 | 577.5 | 2.9 | 109.9 | 8.7 |
| 1 −8 2 | 1.4180 | 65.81 | 2 | 580.0 | 3.0 | 110.5 | 8.8 |
| −5 4 6 | 1.4139 | 66.02 | 2 | 544.0 | 2.6 | 105.7 | 8.0 |
| 3 6 −6 | 1.4135 | 66.04 | 2 | 585.6 | 3.0 | 112.2 | 9.0 |
| 6 −7 0 | 1.4133 | 66.06 | 2 | 175.6 | 0.3 | 40.6 | 1.2 |
| 0 3 6 | 1.4126 | 66.09 | 2 | 566.7 | 2.8 | 107.8 | 8.3 |
| 2 −7 6 | 1.4114 | 66.15 | 2 | 564.4 | 2.8 | 109.0 | 8.4 |
| −7 2 6 | 1.4113 | 66.16 | 2 | 575.5 | 2.9 | 111.9 | 8.9 |
| 6 3 −6 | 1.4113 | 66.16 | 2 | 603.5 | 3.2 | 115.1 | 9.4 |
| −8 1 2 | 1.4092 | 66.27 | 2 | 626.4 | 3.4 | 118.8 | 10.0 |
| 3 0 6 | 1.4082 | 66.32 | 2 | 614.1 | 3.3 | 118.4 | 9.9 |
| −5 7 2 | 1.4075 | 66.36 | 2 | 173.6 | 0.3 | 38.3 | 1.0 |
| 7 −2 2 | 1.4075 | 66.36 | 2 | 628.7 | 3.4 | 119.2 | 10.1 |
| 4 −5 6 | 1.4075 | 66.36 | 2 | 594.7 | 3.1 | 115.1 | 9.4 |
| 1 −8 4 | 1.4068 | 66.40 | 2 | 226.1 | 0.4 | 48.4 | 1.7 |
| −2 4 6 | 1.4050 | 66.50 | 2 | 248.1 | 0.5 | 51.3 | 1.9 |
| −8 4 2 | 1.4014 | 66.69 | 2 | 196.1 | 0.3 | 41.1 | 1.2 |
| 7 1 −6 | 1.4013 | 66.70 | 2 | 223.3 | 0.4 | 47.3 | 1.6 |
| 1 −2 8 | 1.3982 | 66.86 | 2 | 200.4 | 0.3 | 43.5 | 1.3 |
| 6 −3 4 | 1.3977 | 66.89 | 2 | 231.2 | 0.5 | 47.4 | 1.6 |
| 4 −2 6 | 1.3976 | 66.89 | 2 | 164.6 | 0.2 | 38.9 | 1.1 |
| 2 2 −9 | 1.3623 | 68.87 | 2 | 202.2 | 0.3 | 41.6 | 1.2 |

### Ordering F2-1

DFT's static cell, in P1, has a = 11.449, b = 11.489 and c = 12.087 Å, with α = 105.6°, β = 105.4° and γ = 106.6°. The thermal strain comes from the learned potential's phonons in twelve strained cells. To first order it is the elastic compliance times Σ E·γ/V, where E is a mode's energy with its zero-point part, γ its Grüneisen tensor and V the volume. At 300 K that gives 0.60%, 0.57% and 0.48% along a, b and c. The cell then has a = 11.517, b = 11.555 and c = 12.145 Å, with α = 105.6°, β = 105.4° and γ = 106.7°, which is 1.7% larger in volume. The fractional coordinates are left as DFT's.

#### Thermal motion

An atom of mass m has U = Σ E·e·e*/(m·ω²), averaged over the mesh's wave vectors and summed over the branches, where E is a mode's energy with its zero-point part and e the atom's part of its eigenvector. These come from the learned potential's harmonic phonons, on a mesh of 8×8×8. A finite mesh misses a little of the longest waves' motion. At 300 K the distinct sites have the following, in Å², with B = 8π²U for the mean.

| Element and Wyckoff letter | x | y | z | Least U | Middle | Greatest | Mean U | B |
| --- | --- | --- | --- | --- | --- | --- | --- | --- |
| Na a | 0.5007 | 0.5091 | 0.2537 | 0.0413 | 0.0457 | 0.0552 | 0.0474 | 3.74 |
| Cu a | 0.2523 | 0.2491 | 0.3822 | 0.0324 | 0.0333 | 0.0364 | 0.0340 | 2.69 |
| Cu a | 0.5862 | 0.9196 | 0.3796 | 0.0319 | 0.0343 | 0.0364 | 0.0342 | 2.70 |
| Cu a | 0.9208 | 0.5831 | 0.3786 | 0.0314 | 0.0353 | 0.0360 | 0.0343 | 2.70 |
| Cu a | 0.1632 | 0.8328 | 0.7439 | 0.0308 | 0.0320 | 0.0365 | 0.0331 | 2.61 |
| Cu a | 0.4992 | 0.4985 | 0.7453 | 0.0309 | 0.0314 | 0.0358 | 0.0327 | 2.58 |
| Cu a | 0.8345 | 0.1622 | 0.7450 | 0.0311 | 0.0322 | 0.0361 | 0.0332 | 2.62 |
| Zn a | 0.0067 | 0.0084 | 0.0004 | 0.0224 | 0.0230 | 0.0237 | 0.0230 | 1.82 |
| Zn a | 0.3360 | 0.6757 | 0.9955 | 0.0230 | 0.0238 | 0.0249 | 0.0239 | 1.89 |
| Zn a | 0.6710 | 0.3369 | 0.9941 | 0.0231 | 0.0236 | 0.0253 | 0.0240 | 1.89 |
| Zn a | 0.9965 | 0.9928 | 0.4998 | 0.0224 | 0.0229 | 0.0242 | 0.0232 | 1.83 |
| Zn a | 0.3303 | 0.6621 | 0.5044 | 0.0228 | 0.0235 | 0.0251 | 0.0238 | 1.88 |
| Zn a | 0.6682 | 0.3290 | 0.5064 | 0.0227 | 0.0236 | 0.0251 | 0.0238 | 1.88 |
| Ag a | 0.1670 | 0.8401 | 0.2543 | 0.0353 | 0.0382 | 0.0421 | 0.0385 | 3.04 |
| Ag a | 0.8339 | 0.1749 | 0.2553 | 0.0352 | 0.0374 | 0.0432 | 0.0386 | 3.05 |
| Ag a | 0.2510 | 0.2520 | 0.8693 | 0.0372 | 0.0409 | 0.0462 | 0.0415 | 3.27 |
| Ag a | 0.5848 | 0.9196 | 0.8744 | 0.0378 | 0.0399 | 0.0441 | 0.0406 | 3.21 |
| Ag a | 0.9187 | 0.5865 | 0.8718 | 0.0377 | 0.0402 | 0.0442 | 0.0407 | 3.21 |
| I a | 0.2611 | 0.4472 | 0.3146 | 0.0211 | 0.0257 | 0.0336 | 0.0268 | 2.12 |
| I a | 0.4692 | 0.2684 | 0.0577 | 0.0219 | 0.0307 | 0.0375 | 0.0300 | 2.37 |
| I a | 0.2199 | 0.0598 | 0.1865 | 0.0193 | 0.0230 | 0.0267 | 0.0230 | 1.81 |
| I a | 0.3897 | 0.8756 | 0.4532 | 0.0192 | 0.0232 | 0.0281 | 0.0235 | 1.85 |
| I a | 0.6064 | 0.1199 | 0.3133 | 0.0204 | 0.0234 | 0.0259 | 0.0232 | 1.83 |
| I a | 0.8057 | 0.9468 | 0.0666 | 0.0199 | 0.0275 | 0.0291 | 0.0255 | 2.01 |
| I a | 0.5550 | 0.7380 | 0.1784 | 0.0208 | 0.0256 | 0.0328 | 0.0264 | 2.09 |
| I a | 0.7321 | 0.5455 | 0.4631 | 0.0205 | 0.0261 | 0.0345 | 0.0270 | 2.14 |
| I a | 0.9379 | 0.7813 | 0.3094 | 0.0199 | 0.0233 | 0.0259 | 0.0230 | 1.82 |
| I a | 0.1379 | 0.6114 | 0.0657 | 0.0207 | 0.0268 | 0.0291 | 0.0255 | 2.01 |
| I a | 0.8835 | 0.3915 | 0.1826 | 0.0191 | 0.0231 | 0.0273 | 0.0232 | 1.83 |
| I a | 0.0550 | 0.2088 | 0.4548 | 0.0196 | 0.0230 | 0.0277 | 0.0234 | 1.85 |
| I a | 0.2923 | 0.4723 | 0.8029 | 0.0193 | 0.0236 | 0.0275 | 0.0235 | 1.86 |
| I a | 0.4580 | 0.2879 | 0.5657 | 0.0185 | 0.0213 | 0.0251 | 0.0216 | 1.71 |
| I a | 0.2128 | 0.0284 | 0.6718 | 0.0196 | 0.0241 | 0.0279 | 0.0238 | 1.88 |
| I a | 0.3620 | 0.8828 | 0.9391 | 0.0193 | 0.0243 | 0.0286 | 0.0241 | 1.90 |
| I a | 0.6269 | 0.1354 | 0.8006 | 0.0202 | 0.0244 | 0.0274 | 0.0240 | 1.89 |
| I a | 0.7894 | 0.9522 | 0.5627 | 0.0187 | 0.0217 | 0.0245 | 0.0216 | 1.71 |
| I a | 0.5472 | 0.6965 | 0.6755 | 0.0197 | 0.0235 | 0.0281 | 0.0238 | 1.88 |
| I a | 0.6979 | 0.5471 | 0.9408 | 0.0191 | 0.0235 | 0.0278 | 0.0235 | 1.85 |
| I a | 0.9590 | 0.8067 | 0.8054 | 0.0190 | 0.0243 | 0.0277 | 0.0237 | 1.87 |
| I a | 0.1231 | 0.6222 | 0.5659 | 0.0194 | 0.0220 | 0.0250 | 0.0221 | 1.75 |
| I a | 0.8835 | 0.3615 | 0.6777 | 0.0203 | 0.0235 | 0.0278 | 0.0239 | 1.88 |
| I a | 0.0331 | 0.2153 | 0.9421 | 0.0190 | 0.0241 | 0.0277 | 0.0236 | 1.86 |

| T (K) | Mean U of Na | Mean U of Cu | Mean U of Zn | Mean U of Ag | Mean U of I |
| --- | --- | --- | --- | --- | --- |
| 0 | 0.0064 | 0.0037 | 0.0028 | 0.0032 | 0.0022 |
| 100 | 0.0172 | 0.0117 | 0.0084 | 0.0136 | 0.0083 |
| 200 | 0.0321 | 0.0226 | 0.0159 | 0.0267 | 0.0162 |
| 300 | 0.0474 | 0.0336 | 0.0236 | 0.0400 | 0.0242 |
| 400 | 0.0628 | 0.0446 | 0.0314 | 0.0532 | 0.0321 |
| 600 | 0.0939 | 0.0668 | 0.0469 | 0.0797 | 0.0482 |
| 900 | 0.1406 | 0.1002 | 0.0703 | 0.1196 | 0.0722 |

#### The strongest X-ray line, worked through

For −1 2 2, d = 3.5310 Å, so 2θ = 25.20° and sin θ/λ = 0.1416 per Å. Each element's sum is over its atoms in the calculated cell of 42, and holds their phases and thermal factors.

| Element | f (electrons) | Sum, real part | Imaginary part |
| --- | --- | --- | --- |
| Na | 9.14 | 0.909 | 0.143 |
| Cu | 25.66 | 5.676 | −0.099 |
| Zn | 26.43 | 5.772 | 0.014 |
| Ag | 41.65 | 4.661 | 0.240 |
| I | 46.29 | 0.213 | 22.654 |

Adding f times each sum gives |F| = 1174.5 electrons. The line's strength is |F|² times the number of equivalent reflections, 2, times the Lorentz and polarisation factor (1 + cos²2θ)/(sin²θ·cos θ) = 39.2. Neutrons have the same form without the factor 1 + cos²2θ.

#### Lines

From 2θ = 3.1° to 70°, 163 distinct reflections reach 1% of the strongest for X-rays or for neutrons. These are the 150 strongest. Reflections that overlap are listed apart.

| h k l | d (Å) | 2θ (°) | Equivalents | X-ray F (electrons) | X-ray strength (strongest = 100) | Neutron F (fm) | Neutron strength (strongest = 100) |
| --- | --- | --- | --- | --- | --- | --- | --- |
| 0 0 1 | 10.8572 | 8.14 | 2 | 44.9 | 1.5 | 10.5 | 3.9 |
| 0 1 0 | 10.2657 | 8.61 | 2 | 45.5 | 1.3 | 3.6 | 0.4 |
| 1 0 0 | 10.2414 | 8.63 | 2 | 45.7 | 1.4 | 3.6 | 0.4 |
| 1 −1 0 | 9.2538 | 9.55 | 2 | 46.1 | 1.1 | 3.5 | 0.3 |
| 1 1 −1 | 6.8282 | 12.95 | 2 | 34.0 | 0.3 | 21.9 | 6.7 |
| 1 1 0 | 6.1583 | 14.37 | 2 | 71.5 | 1.2 | 24.7 | 6.9 |
| 1 −2 0 | 5.5216 | 16.04 | 2 | 145.4 | 3.9 | 32.6 | 9.7 |
| 2 −1 0 | 5.5103 | 16.07 | 2 | 149.2 | 4.1 | 33.6 | 10.3 |
| 1 1 −2 | 5.4640 | 16.21 | 2 | 144.8 | 3.8 | 33.0 | 9.7 |
| 0 0 2 | 5.4286 | 16.32 | 2 | 140.5 | 3.5 | 31.6 | 8.8 |
| 1 −2 1 | 5.3802 | 16.46 | 2 | 25.7 | 0.1 | 20.1 | 3.5 |
| −2 1 1 | 5.3643 | 16.51 | 2 | 43.8 | 0.3 | 20.5 | 3.6 |
| 1 1 1 | 4.5523 | 19.48 | 2 | 25.2 | 0.1 | 18.5 | 2.1 |
| 1 −2 2 | 4.3331 | 20.48 | 2 | 128.5 | 1.8 | 31.1 | 5.5 |
| −2 1 2 | 4.3220 | 20.53 | 2 | 124.0 | 1.7 | 30.6 | 5.3 |
| 0 3 −2 | 3.5566 | 25.02 | 2 | 1133.2 | 94.5 | 157.5 | 95.3 |
| 3 0 −2 | 3.5444 | 25.10 | 2 | 1146.8 | 96.1 | 158.8 | 96.2 |
| 2 −1 2 | 3.5311 | 25.20 | 2 | 1161.7 | 97.8 | 161.0 | 98.1 |
| −1 2 2 | 3.5310 | 25.20 | 2 | 1174.5 | 100.0 | 162.5 | 100.0 |
| 0 3 0 | 3.4219 | 26.02 | 2 | 252.8 | 4.3 | 45.9 | 7.5 |
| 2 2 −2 | 3.4141 | 26.08 | 2 | 267.0 | 4.8 | 47.4 | 8.0 |
| 3 0 0 | 3.4138 | 26.08 | 2 | 261.0 | 4.6 | 46.2 | 7.6 |
| 1 1 2 | 3.3882 | 26.28 | 2 | 242.1 | 3.9 | 45.9 | 7.4 |
| 1 −2 3 | 3.3531 | 26.56 | 2 | 168.8 | 1.8 | 3.2 | 0.0 |
| −2 1 3 | 3.3467 | 26.61 | 2 | 135.6 | 1.2 | 2.3 | 0.0 |
| 0 3 −3 | 3.1414 | 28.39 | 2 | 150.7 | 1.3 | 18.4 | 1.0 |
| 2 2 −3 | 3.1403 | 28.40 | 2 | 202.9 | 2.3 | 8.2 | 0.2 |
| 3 −3 0 | 3.0846 | 28.92 | 2 | 494.7 | 13.3 | 9.2 | 0.2 |
| 2 2 0 | 3.0791 | 28.97 | 2 | 517.6 | 14.4 | 11.6 | 0.4 |
| 1 1 −4 | 3.0361 | 29.40 | 2 | 511.2 | 13.7 | 11.2 | 0.4 |
| 0 3 1 | 2.9614 | 30.15 | 2 | 164.0 | 1.3 | 13.4 | 0.5 |
| 3 0 1 | 2.9571 | 30.20 | 2 | 164.0 | 1.3 | 14.5 | 0.6 |
| 2 −4 1 | 2.8149 | 31.76 | 2 | 209.2 | 1.9 | 24.9 | 1.5 |
| −4 2 1 | 2.8073 | 31.85 | 2 | 241.2 | 2.6 | 24.3 | 1.4 |
| 2 −4 0 | 2.7608 | 32.40 | 2 | 153.8 | 1.0 | 34.8 | 2.8 |
| 4 −2 0 | 2.7551 | 32.47 | 2 | 170.0 | 1.2 | 36.9 | 3.2 |
| 2 2 −4 | 2.7320 | 32.75 | 2 | 174.9 | 1.3 | 37.4 | 3.2 |
| 0 0 4 | 2.7143 | 32.97 | 2 | 146.7 | 0.9 | 33.8 | 2.6 |
| 2 −4 2 | 2.6901 | 33.28 | 2 | 324.0 | 4.2 | 56.0 | 7.0 |
| 3 −3 2 | 2.6832 | 33.37 | 2 | 306.9 | 3.7 | 51.6 | 5.9 |
| −4 2 2 | 2.6822 | 33.38 | 2 | 202.3 | 1.6 | 39.0 | 3.4 |
| −3 3 2 | 2.6806 | 33.40 | 2 | 198.2 | 1.6 | 38.7 | 3.3 |
| 0 3 −4 | 2.6671 | 33.57 | 2 | 209.3 | 1.7 | 37.8 | 3.2 |
| 3 0 −4 | 2.6607 | 33.66 | 2 | 323.1 | 4.1 | 54.5 | 6.5 |
| 1 −2 4 | 2.6576 | 33.70 | 2 | 211.0 | 1.7 | 42.6 | 4.0 |
| −2 1 4 | 2.6537 | 33.75 | 2 | 285.2 | 3.2 | 51.0 | 5.7 |
| 1 4 −2 | 2.5191 | 35.61 | 2 | 148.8 | 0.8 | 32.3 | 2.1 |
| 4 1 −2 | 2.5126 | 35.71 | 2 | 147.4 | 0.7 | 31.3 | 1.9 |
| 0 3 2 | 2.5030 | 35.85 | 2 | 147.8 | 0.7 | 33.1 | 2.1 |
| 3 0 2 | 2.5009 | 35.88 | 2 | 135.0 | 0.6 | 30.2 | 1.8 |
| 1 4 −1 | 2.4568 | 36.55 | 2 | 230.9 | 1.7 | 22.8 | 1.0 |
| 1 4 −3 | 2.4510 | 36.63 | 2 | 159.5 | 0.8 | 36.4 | 2.5 |
| 4 1 −3 | 2.4445 | 36.74 | 2 | 153.5 | 0.8 | 30.6 | 1.8 |
| 1 4 0 | 2.2897 | 39.32 | 2 | 161.4 | 0.7 | 36.9 | 2.2 |
| 3 3 −2 | 2.2892 | 39.33 | 2 | 209.3 | 1.2 | 42.4 | 3.0 |
| 4 1 0 | 2.2857 | 39.39 | 2 | 243.0 | 1.6 | 47.8 | 3.8 |
| −5 1 2 | 2.2847 | 39.41 | 2 | 215.9 | 1.3 | 39.9 | 2.6 |
| −2 4 2 | 2.2817 | 39.46 | 2 | 178.4 | 0.9 | 35.7 | 2.1 |
| 1 4 −4 | 2.2804 | 39.48 | 2 | 208.3 | 1.2 | 38.8 | 2.5 |
| 4 −2 2 | 2.2802 | 39.49 | 2 | 102.9 | 0.3 | 29.5 | 1.4 |
| 2 2 2 | 2.2761 | 39.56 | 2 | 211.5 | 1.2 | 41.6 | 2.8 |
| 4 1 −4 | 2.2748 | 39.59 | 2 | 89.8 | 0.2 | 26.7 | 1.2 |
| 2 −1 4 | 2.2626 | 39.81 | 2 | 199.3 | 1.1 | 35.7 | 2.1 |
| 1 −5 0 | 2.1820 | 41.34 | 2 | 1215.9 | 36.7 | 204.5 | 63.1 |
| 5 −1 0 | 2.1764 | 41.46 | 2 | 1214.5 | 36.4 | 204.7 | 62.9 |
| 3 3 −4 | 2.1708 | 41.57 | 2 | 1207.0 | 35.7 | 203.3 | 61.8 |
| 2 −4 4 | 2.1666 | 41.65 | 2 | 1195.6 | 34.9 | 202.2 | 60.8 |
| −4 2 4 | 2.1610 | 41.77 | 2 | 1213.1 | 35.7 | 204.7 | 62.1 |
| 1 1 4 | 2.1531 | 41.93 | 2 | 1235.6 | 36.7 | 207.6 | 63.4 |
| 3 3 0 | 2.0528 | 44.08 | 2 | 221.3 | 1.1 | 44.4 | 2.7 |
| 4 −5 0 | 2.0292 | 44.62 | 2 | 279.8 | 1.6 | 51.8 | 3.5 |
| 5 −4 0 | 2.0275 | 44.66 | 2 | 292.8 | 1.8 | 55.3 | 4.0 |
| 4 −5 1 | 2.0222 | 44.78 | 2 | 245.2 | 1.2 | 18.4 | 0.4 |
| 3 3 −5 | 2.0067 | 45.15 | 2 | 181.8 | 0.7 | 34.6 | 1.5 |
| 2 2 −6 | 1.9999 | 45.31 | 2 | 281.5 | 1.6 | 54.6 | 3.8 |
| 1 1 −6 | 1.9946 | 45.43 | 2 | 301.8 | 1.8 | 53.6 | 3.7 |
| 2 2 3 | 1.9528 | 46.47 | 2 | 129.0 | 0.3 | 35.6 | 1.6 |
| 3 0 −6 | 1.9217 | 47.26 | 2 | 122.6 | 0.3 | 31.4 | 1.2 |
| 2 −4 5 | 1.9038 | 47.73 | 2 | 165.9 | 0.5 | 32.6 | 1.2 |
| 1 −5 5 | 1.8643 | 48.81 | 2 | 215.7 | 0.8 | 39.0 | 1.7 |
| 3 −6 2 | 1.8611 | 48.90 | 2 | 803.4 | 11.0 | 137.1 | 21.2 |
| 2 5 −2 | 1.8606 | 48.91 | 2 | 826.4 | 11.6 | 139.3 | 21.9 |
| 5 2 −2 | 1.8571 | 49.01 | 2 | 811.3 | 11.1 | 137.8 | 21.3 |
| −6 3 2 | 1.8559 | 49.05 | 2 | 809.2 | 11.1 | 138.6 | 21.5 |
| 5 −4 2 | 1.8557 | 49.05 | 2 | 770.4 | 10.0 | 132.4 | 19.7 |
| −4 5 2 | 1.8556 | 49.05 | 2 | 780.6 | 10.3 | 133.3 | 19.9 |
| 1 4 2 | 1.8513 | 49.17 | 2 | 812.9 | 11.1 | 136.7 | 20.9 |
| 4 1 2 | 1.8496 | 49.22 | 2 | 824.7 | 11.4 | 138.7 | 21.5 |
| 1 4 −6 | 1.8415 | 49.45 | 2 | 803.6 | 10.7 | 136.6 | 20.7 |
| 4 1 −6 | 1.8381 | 49.55 | 2 | 800.5 | 10.6 | 136.6 | 20.6 |
| 2 5 −4 | 1.8357 | 49.62 | 2 | 217.9 | 0.8 | 42.7 | 2.0 |
| 6 0 −2 | 1.8353 | 49.63 | 2 | 189.5 | 0.6 | 38.1 | 1.6 |
| −1 5 2 | 1.8327 | 49.71 | 2 | 214.0 | 0.7 | 42.2 | 2.0 |
| 1 −2 6 | 1.8325 | 49.71 | 2 | 805.0 | 10.6 | 136.9 | 20.6 |
| −2 1 6 | 1.8308 | 49.76 | 2 | 808.8 | 10.7 | 136.3 | 20.3 |
| 4 −5 3 | 1.8294 | 49.80 | 2 | 206.5 | 0.7 | 45.5 | 2.3 |
| −5 4 3 | 1.8263 | 49.90 | 2 | 191.8 | 0.6 | 40.6 | 1.8 |
| 3 0 4 | 1.8202 | 50.07 | 2 | 157.5 | 0.4 | 35.9 | 1.4 |
| 0 6 −1 | 1.7966 | 50.78 | 2 | 206.8 | 0.7 | 43.4 | 2.0 |
| 6 0 −1 | 1.7915 | 50.93 | 2 | 186.8 | 0.5 | 40.5 | 1.7 |
| 0 6 −4 | 1.7783 | 51.34 | 2 | 337.1 | 1.7 | 7.2 | 0.1 |
| 6 0 −4 | 1.7722 | 51.53 | 2 | 346.0 | 1.8 | 6.5 | 0.0 |
| 4 −2 4 | 1.7655 | 51.74 | 2 | 358.6 | 1.9 | 6.9 | 0.0 |
| −2 4 4 | 1.7655 | 51.74 | 2 | 377.9 | 2.1 | 10.1 | 0.1 |
| −3 6 1 | 1.7571 | 52.00 | 2 | 196.4 | 0.6 | 44.6 | 2.0 |
| 6 −3 1 | 1.7544 | 52.09 | 2 | 212.2 | 0.7 | 42.9 | 1.9 |
| 4 4 −5 | 1.6532 | 55.54 | 2 | 128.8 | 0.2 | 36.4 | 1.2 |
| 2 −7 4 | 1.5781 | 58.43 | 2 | 246.7 | 0.7 | 50.5 | 2.2 |
| 2 5 1 | 1.5728 | 58.65 | 2 | 185.0 | 0.4 | 38.8 | 1.3 |
| −7 2 4 | 1.5725 | 58.66 | 2 | 243.7 | 0.7 | 49.7 | 2.1 |
| 0 6 −6 | 1.5707 | 58.74 | 2 | 253.7 | 0.7 | 49.6 | 2.1 |
| 5 −4 4 | 1.5706 | 58.74 | 2 | 272.4 | 0.8 | 49.8 | 2.1 |
| −4 5 4 | 1.5698 | 58.77 | 2 | 259.7 | 0.8 | 51.6 | 2.2 |
| 6 0 −6 | 1.5660 | 58.93 | 2 | 274.9 | 0.8 | 51.5 | 2.2 |
| 3 −3 6 | 1.5616 | 59.11 | 2 | 243.8 | 0.7 | 51.9 | 2.2 |
| −3 3 6 | 1.5600 | 59.18 | 2 | 218.8 | 0.5 | 46.6 | 1.8 |
| 6 −6 0 | 1.5423 | 59.93 | 2 | 866.3 | 8.0 | 170.6 | 23.7 |
| 4 4 0 | 1.5396 | 60.04 | 2 | 916.5 | 9.0 | 177.4 | 25.5 |
| 2 2 −8 | 1.5180 | 60.99 | 2 | 886.2 | 8.1 | 173.5 | 23.9 |
| 5 −7 1 | 1.5056 | 61.55 | 2 | 212.0 | 0.5 | 38.9 | 1.2 |
| −7 5 1 | 1.5032 | 61.65 | 2 | 218.3 | 0.5 | 38.1 | 1.1 |
| 7 1 −4 | 1.4913 | 62.20 | 2 | 170.9 | 0.3 | 39.5 | 1.2 |
| −1 5 4 | 1.4853 | 62.48 | 2 | 167.0 | 0.3 | 38.4 | 1.1 |
| 3 6 −4 | 1.4842 | 62.53 | 2 | 182.5 | 0.3 | 40.8 | 1.3 |
| −6 6 2 | 1.4831 | 62.58 | 2 | 248.7 | 0.6 | 49.0 | 1.8 |
| −7 5 2 | 1.4830 | 62.59 | 2 | 224.8 | 0.5 | 42.9 | 1.4 |
| 7 1 −2 | 1.4826 | 62.60 | 2 | 203.4 | 0.4 | 43.2 | 1.4 |
| 1 4 −8 | 1.4660 | 63.40 | 2 | 240.7 | 0.5 | 45.1 | 1.5 |
| 0 3 −8 | 1.4630 | 63.54 | 2 | 208.3 | 0.4 | 41.7 | 1.3 |
| 1 −8 2 | 1.4171 | 65.85 | 2 | 563.8 | 2.8 | 109.7 | 8.5 |
| −8 1 2 | 1.4125 | 66.10 | 2 | 577.1 | 2.9 | 111.4 | 8.8 |
| −2 7 2 | 1.4122 | 66.11 | 2 | 627.6 | 3.4 | 119.8 | 10.1 |
| 3 6 −6 | 1.4101 | 66.22 | 2 | 565.0 | 2.7 | 109.5 | 8.4 |
| 7 −2 2 | 1.4099 | 66.23 | 2 | 610.8 | 3.2 | 118.4 | 9.9 |
| 2 −7 6 | 1.4086 | 66.30 | 2 | 548.6 | 2.6 | 108.2 | 8.2 |
| 6 3 −6 | 1.4078 | 66.34 | 2 | 595.9 | 3.0 | 114.5 | 9.2 |
| 4 −8 2 | 1.4074 | 66.37 | 2 | 192.1 | 0.3 | 40.2 | 1.1 |
| −7 2 6 | 1.4041 | 66.55 | 2 | 578.3 | 2.9 | 112.0 | 8.8 |
| 4 −5 6 | 1.4038 | 66.56 | 2 | 590.6 | 3.0 | 114.6 | 9.2 |
| 7 −5 2 | 1.4033 | 66.58 | 2 | 216.0 | 0.4 | 46.5 | 1.5 |
| −5 4 6 | 1.4015 | 66.68 | 2 | 620.5 | 3.3 | 119.3 | 9.9 |
| 1 7 −6 | 1.4014 | 66.69 | 2 | 257.9 | 0.6 | 53.6 | 2.0 |
| −8 1 4 | 1.4011 | 66.70 | 2 | 279.8 | 0.7 | 56.7 | 2.2 |
| 3 0 6 | 1.3980 | 66.87 | 2 | 622.5 | 3.3 | 117.8 | 9.6 |
| 0 3 6 | 1.3980 | 66.87 | 2 | 648.9 | 3.6 | 122.8 | 10.5 |
| −3 6 4 | 1.3979 | 66.88 | 2 | 216.2 | 0.4 | 47.0 | 1.5 |
| 6 −3 4 | 1.3973 | 66.91 | 2 | 169.7 | 0.2 | 41.3 | 1.2 |
| 4 −2 6 | 1.3906 | 67.28 | 2 | 276.1 | 0.6 | 53.7 | 2.0 |
| 5 2 −8 | 1.3899 | 67.31 | 2 | 192.7 | 0.3 | 40.9 | 1.1 |
| −2 1 8 | 1.3834 | 67.67 | 2 | 229.8 | 0.4 | 46.0 | 1.4 |

### Limits

As a test, six supercells were drawn from the harmonic phonons' own distribution of displacements, with zero-point motion. This is the rms force that the harmonic constants miss in them, as a share of the whole, at the first of 100, 300 and 600 K where it passes 40%. The test's supercell is smaller than the phonons', and has harmonic constants of its own. A large share need not shift an element's mean frequency much.

| T (K) | All atoms of ordering F2-51 | Zn | Cu | Ag | Na | I |
| --- | --- | --- | --- | --- | --- | --- |
| 300 | 37% | 31% | 49% | 45% | 35% | 35% |
| 600 | 52% | 41% | 62% | 65% | 55% | 49% |

| T (K) | All atoms of ordering F2-199 | Zn | Ag | Cu | Na | I |
| --- | --- | --- | --- | --- | --- | --- |
| 300 | 36% | 30% | 46% | 49% | 42% | 33% |
| 600 | 49% | 41% | 58% | 62% | 56% | 45% |

| T (K) | All atoms of ordering F2-1 | Na | Cu | Zn | Ag | I |
| --- | --- | --- | --- | --- | --- | --- |
| 300 | 38% | 40% | 47% | 32% | 52% | 35% |
| 600 | 50% | 59% | 60% | 42% | 63% | 47% |

Texture, absorption, anomalous scattering and diffuse scattering are left out. Each ordering is periodic, so lines that come only from its order would be weaker, broader or absent in a disordered sample. In ordering F2-51 52% of the rms force at 600 K isn't harmonic, so its values at that temperature and above are rough. For Cu in ordering F2-51 49% of the rms force isn't harmonic at 300 K, so that element's motion is rough from there. In ordering F2-199 49% of the rms force at 600 K isn't harmonic, so its values at that temperature and above are rough. For Cu in ordering F2-199 49% of the rms force isn't harmonic at 300 K, so that element's motion is rough from there. In ordering F2-1 50% of the rms force at 600 K isn't harmonic, so its values at that temperature and above are rough. For Ag in ordering F2-1 52% of the rms force isn't harmonic at 300 K, so that element's motion is rough from there. No separate long-range electric term is added to the phonons, so the splitting of longitudinal from transverse optical modes is missing at Γ and rough near it.

## Local structure and the atoms' vibrations of polymorph F2

The phonons here are calculated in the learned interatomic potential that was used for the structure search.

Total scattering and X-ray absorption fine structure see distances between atoms, blurred by vibration. Neighbours tend to move together, so the blur is less than their separate motions would give. For two atoms joined by the unit vector d, the mean square relative displacement is σ² = d·U₁·d + d·U₂·d − 2⟨(d·u₁)(d·u₂)⟩, where U is an atom's own mean square displacement and the last term is summed over all the phonons with their phases.

Polymorph F2 is an ensemble of orderings. This covers ordering F2-51 (P1, 42 atoms), ordering F2-199 (P1, 42 atoms) and ordering F2-1 (P1, 42 atoms), which stand for 48%, 31% and 15% of its weight at 300 K, each for itself and for any uncalculated orderings that are assigned to it.

### Ordering F2-51

The phonons are the learned potential's, from a supercell of 1344 atoms and a mesh of 8×8×6 wave vectors. Distances are those of its static structure, with no thermal expansion.

#### Near contacts

Each row is a set of contacts that symmetry makes equal, in the first shell of its two elements. Two elements are listed if their shortest distance is within 1.25 times the larger of their nearest-neighbour distances. A shell ends at the widest gap in their distances that begins within 1.35 times the shortest. σ² is in Å². The last column is the share of the two atoms' separate motion at 300 K that their moving together removes.

| Pair | Length (Å) | In the primitive cell | σ² at 20 K | σ² at 100 K | σ² at 200 K | σ² at 300 K | σ² at 450 K | σ² at 600 K | Correlation |
| --- | --- | --- | --- | --- | --- | --- | --- | --- | --- |
| Na–I | 2.967 | 1 | 0.0051 | 0.0065 | 0.0102 | 0.0144 | 0.0211 | 0.0279 | 83% |
| Na–I | 2.970 | 1 | 0.0051 | 0.0065 | 0.0102 | 0.0144 | 0.0210 | 0.0278 | 82% |
| Na–I | 2.973 | 1 | 0.0052 | 0.0066 | 0.0104 | 0.0148 | 0.0216 | 0.0286 | 83% |
| Na–I | 2.977 | 1 | 0.0053 | 0.0067 | 0.0106 | 0.0151 | 0.0221 | 0.0292 | 83% |
| Cu–I | 2.616 | 1 | 0.0031 | 0.0044 | 0.0074 | 0.0107 | 0.0158 | 0.0210 | 80% |
| Cu–I | 2.618 | 1 | 0.0031 | 0.0044 | 0.0075 | 0.0109 | 0.0161 | 0.0214 | 80% |
| Cu–I | 2.620 | 1 | 0.0031 | 0.0045 | 0.0077 | 0.0111 | 0.0164 | 0.0217 | 79% |
| Cu–I | 2.620 | 1 | 0.0031 | 0.0045 | 0.0076 | 0.0110 | 0.0163 | 0.0216 | 81% |
| Cu–I | 2.623 | 1 | 0.0031 | 0.0046 | 0.0078 | 0.0113 | 0.0167 | 0.0221 | 78% |
| Cu–I | 2.624 | 1 | 0.0032 | 0.0046 | 0.0079 | 0.0114 | 0.0169 | 0.0224 | 81% |
| Cu–I | 2.626 | 1 | 0.0032 | 0.0046 | 0.0078 | 0.0114 | 0.0168 | 0.0223 | 78% |
| Cu–I | 2.626 | 1 | 0.0032 | 0.0046 | 0.0080 | 0.0115 | 0.0170 | 0.0226 | 80% |
| Cu–I | 2.626 | 1 | 0.0032 | 0.0046 | 0.0079 | 0.0115 | 0.0170 | 0.0225 | 79% |
| Cu–I | 2.627 | 1 | 0.0032 | 0.0047 | 0.0080 | 0.0116 | 0.0172 | 0.0228 | 81% |
| Cu–I | 2.629 | 1 | 0.0032 | 0.0047 | 0.0080 | 0.0116 | 0.0172 | 0.0228 | 79% |
| Cu–I | 2.629 | 1 | 0.0032 | 0.0047 | 0.0080 | 0.0117 | 0.0173 | 0.0229 | 78% |
| Cu–I | 2.629 | 1 | 0.0032 | 0.0048 | 0.0083 | 0.0120 | 0.0178 | 0.0236 | 78% |
| Cu–I | 2.629 | 1 | 0.0032 | 0.0047 | 0.0080 | 0.0116 | 0.0172 | 0.0228 | 82% |
| Cu–I | 2.630 | 1 | 0.0032 | 0.0047 | 0.0080 | 0.0117 | 0.0172 | 0.0229 | 79% |
| Cu–I | 2.630 | 1 | 0.0032 | 0.0047 | 0.0080 | 0.0116 | 0.0172 | 0.0228 | 79% |
| Cu–I | 2.631 | 1 | 0.0032 | 0.0047 | 0.0081 | 0.0118 | 0.0175 | 0.0232 | 78% |
| Cu–I | 2.632 | 1 | 0.0032 | 0.0047 | 0.0081 | 0.0118 | 0.0175 | 0.0232 | 80% |
| Cu–I | 2.632 | 1 | 0.0032 | 0.0048 | 0.0082 | 0.0119 | 0.0176 | 0.0233 | 79% |
| Cu–I | 2.632 | 1 | 0.0032 | 0.0047 | 0.0081 | 0.0118 | 0.0174 | 0.0231 | 78% |
| Cu–I | 2.632 | 1 | 0.0032 | 0.0047 | 0.0081 | 0.0118 | 0.0175 | 0.0232 | 78% |
| Cu–I | 2.633 | 1 | 0.0032 | 0.0048 | 0.0082 | 0.0120 | 0.0177 | 0.0235 | 79% |
| Cu–I | 2.634 | 1 | 0.0032 | 0.0048 | 0.0083 | 0.0121 | 0.0178 | 0.0236 | 78% |
| Cu–I | 2.634 | 1 | 0.0033 | 0.0049 | 0.0085 | 0.0123 | 0.0182 | 0.0242 | 79% |
| Zn–I | 2.601 | 1 | 0.0022 | 0.0026 | 0.0040 | 0.0056 | 0.0082 | 0.0108 | 88% |
| Zn–I | 2.606 | 1 | 0.0022 | 0.0027 | 0.0041 | 0.0058 | 0.0084 | 0.0111 | 88% |
| Zn–I | 2.608 | 1 | 0.0022 | 0.0027 | 0.0041 | 0.0058 | 0.0085 | 0.0111 | 87% |
| Zn–I | 2.609 | 1 | 0.0022 | 0.0027 | 0.0041 | 0.0058 | 0.0084 | 0.0111 | 87% |
| Zn–I | 2.611 | 1 | 0.0022 | 0.0027 | 0.0042 | 0.0059 | 0.0085 | 0.0113 | 87% |
| Zn–I | 2.611 | 1 | 0.0022 | 0.0027 | 0.0041 | 0.0058 | 0.0085 | 0.0112 | 86% |
| Zn–I | 2.612 | 1 | 0.0023 | 0.0027 | 0.0042 | 0.0059 | 0.0086 | 0.0114 | 88% |
| Zn–I | 2.612 | 1 | 0.0023 | 0.0027 | 0.0042 | 0.0059 | 0.0086 | 0.0114 | 87% |
| Zn–I | 2.612 | 1 | 0.0023 | 0.0027 | 0.0042 | 0.0059 | 0.0086 | 0.0114 | 87% |
| Zn–I | 2.616 | 1 | 0.0023 | 0.0027 | 0.0042 | 0.0060 | 0.0087 | 0.0115 | 86% |
| Zn–I | 2.617 | 1 | 0.0023 | 0.0028 | 0.0043 | 0.0060 | 0.0088 | 0.0116 | 86% |
| Zn–I | 2.617 | 1 | 0.0023 | 0.0028 | 0.0043 | 0.0060 | 0.0088 | 0.0116 | 87% |
| Zn–I | 2.619 | 1 | 0.0023 | 0.0028 | 0.0043 | 0.0061 | 0.0089 | 0.0117 | 86% |
| Zn–I | 2.620 | 1 | 0.0023 | 0.0028 | 0.0043 | 0.0061 | 0.0089 | 0.0118 | 86% |
| Zn–I | 2.620 | 1 | 0.0023 | 0.0028 | 0.0043 | 0.0061 | 0.0089 | 0.0117 | 86% |
| Zn–I | 2.621 | 1 | 0.0023 | 0.0028 | 0.0043 | 0.0061 | 0.0089 | 0.0118 | 86% |
| Zn–I | 2.622 | 1 | 0.0023 | 0.0028 | 0.0044 | 0.0062 | 0.0090 | 0.0118 | 86% |
| Zn–I | 2.622 | 1 | 0.0023 | 0.0028 | 0.0044 | 0.0062 | 0.0090 | 0.0118 | 86% |
| Zn–I | 2.624 | 1 | 0.0023 | 0.0028 | 0.0044 | 0.0063 | 0.0092 | 0.0121 | 87% |
| Zn–I | 2.624 | 1 | 0.0023 | 0.0028 | 0.0044 | 0.0062 | 0.0091 | 0.0120 | 85% |
| Zn–I | 2.626 | 1 | 0.0023 | 0.0028 | 0.0044 | 0.0063 | 0.0091 | 0.0121 | 85% |
| Zn–I | 2.628 | 1 | 0.0023 | 0.0029 | 0.0045 | 0.0063 | 0.0092 | 0.0122 | 84% |
| Zn–I | 2.630 | 1 | 0.0023 | 0.0029 | 0.0045 | 0.0064 | 0.0093 | 0.0123 | 84% |
| Zn–I | 2.633 | 1 | 0.0024 | 0.0029 | 0.0046 | 0.0065 | 0.0095 | 0.0125 | 85% |
| Ag–I | 2.793 | 1 | 0.0026 | 0.0042 | 0.0075 | 0.0109 | 0.0162 | 0.0216 | 83% |
| Ag–I | 2.796 | 1 | 0.0026 | 0.0043 | 0.0075 | 0.0110 | 0.0163 | 0.0217 | 84% |
| Ag–I | 2.797 | 1 | 0.0026 | 0.0043 | 0.0076 | 0.0112 | 0.0165 | 0.0220 | 83% |
| Ag–I | 2.800 | 1 | 0.0026 | 0.0043 | 0.0077 | 0.0113 | 0.0167 | 0.0222 | 86% |
| Ag–I | 2.801 | 1 | 0.0026 | 0.0043 | 0.0077 | 0.0112 | 0.0167 | 0.0221 | 84% |
| Ag–I | 2.803 | 1 | 0.0027 | 0.0044 | 0.0079 | 0.0115 | 0.0171 | 0.0227 | 84% |
| Ag–I | 2.804 | 1 | 0.0027 | 0.0044 | 0.0078 | 0.0114 | 0.0169 | 0.0224 | 86% |
| Ag–I | 2.808 | 1 | 0.0027 | 0.0046 | 0.0082 | 0.0120 | 0.0177 | 0.0236 | 83% |
| Ag–I | 2.809 | 1 | 0.0027 | 0.0045 | 0.0081 | 0.0118 | 0.0176 | 0.0233 | 84% |
| Ag–I | 2.812 | 1 | 0.0027 | 0.0046 | 0.0082 | 0.0121 | 0.0179 | 0.0238 | 82% |
| Ag–I | 2.814 | 1 | 0.0027 | 0.0045 | 0.0081 | 0.0119 | 0.0176 | 0.0234 | 82% |
| Ag–I | 2.814 | 1 | 0.0027 | 0.0046 | 0.0082 | 0.0120 | 0.0178 | 0.0236 | 81% |
| Ag–I | 2.815 | 1 | 0.0028 | 0.0047 | 0.0084 | 0.0124 | 0.0183 | 0.0244 | 83% |
| Ag–I | 2.816 | 1 | 0.0027 | 0.0046 | 0.0082 | 0.0120 | 0.0179 | 0.0237 | 80% |
| Ag–I | 2.817 | 1 | 0.0028 | 0.0047 | 0.0084 | 0.0124 | 0.0183 | 0.0244 | 84% |
| Ag–I | 2.822 | 1 | 0.0028 | 0.0047 | 0.0085 | 0.0125 | 0.0185 | 0.0246 | 81% |
| Ag–I | 2.823 | 1 | 0.0028 | 0.0048 | 0.0085 | 0.0125 | 0.0185 | 0.0246 | 81% |
| Ag–I | 2.824 | 1 | 0.0028 | 0.0048 | 0.0086 | 0.0126 | 0.0188 | 0.0249 | 82% |
| Ag–I | 2.825 | 1 | 0.0028 | 0.0048 | 0.0086 | 0.0126 | 0.0188 | 0.0249 | 82% |
| Ag–I | 2.826 | 1 | 0.0028 | 0.0049 | 0.0088 | 0.0129 | 0.0192 | 0.0255 | 81% |

Where a shell is narrow, a measurement sees its thermal σ² and the static variance of its lengths added together. By kind, and split at any gap of over 0.2 Å, these are:

| Pair | Contacts in the primitive cell | Mean length (Å) | Static variance (Å²) | Thermal σ² at 20 K (Å²) | At 300 K | Range of lengths (Å) | Range of σ² at 300 K |
| --- | --- | --- | --- | --- | --- | --- | --- |
| Na–I | 4 | 2.972 | 0.0000 | 0.0052 | 0.0147 | 2.967 to 2.977 | 0.0144 to 0.0151 |
| Cu–I | 24 | 2.628 | 0.0000 | 0.0032 | 0.0116 | 2.616 to 2.634 | 0.0107 to 0.0123 |
| Zn–I | 24 | 2.618 | 0.0001 | 0.0023 | 0.0060 | 2.601 to 2.633 | 0.0056 to 0.0065 |
| Ag–I | 20 | 2.811 | 0.0001 | 0.0027 | 0.0119 | 2.793 to 2.826 | 0.0109 to 0.0129 |

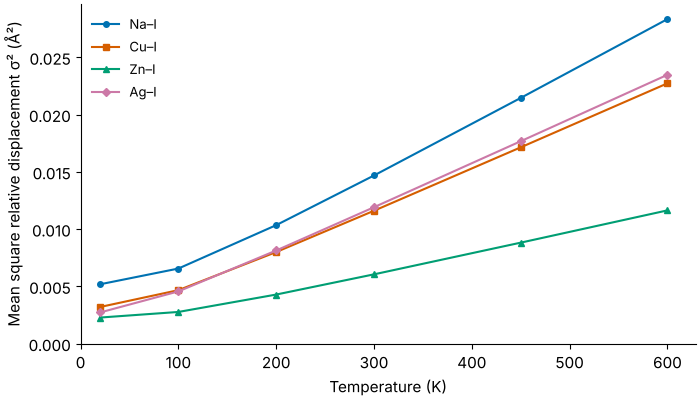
The mean σ² of each kind of near contact in ordering F2-51. A stiff bond has a small value that rises slowly.

#### Pair distribution

Every pair within 13.5 Å adds a Gaussian of variance σ² at its distance. With ρᵢⱼ(r) the pairs of two elements per Å and per atom, each counted from both of its atoms, ρ the atoms per Å³ and w an element's weight, G(r) = Σ wᵢ·wⱼ·ρᵢⱼ(r)/(⟨w⟩²·r) − 4πr·ρ. Here ρ = 1/32.569. For X-rays w is taken as the atomic number, and for neutrons it is the natural element's scattering length in pymatgen's table. At 300 K, in 1/Å²:

| r (Å) | X-rays | neutrons |
| --- | --- | --- |
| 1.20 | −0.46 | −0.46 |
| 1.30 | −0.50 | −0.50 |
| 1.40 | −0.54 | −0.54 |
| 1.50 | −0.58 | −0.58 |
| 1.60 | −0.62 | −0.62 |
| 1.70 | −0.66 | −0.66 |
| 1.80 | −0.69 | −0.69 |
| 1.90 | −0.73 | −0.73 |
| 2.00 | −0.77 | −0.77 |
| 2.10 | −0.81 | −0.81 |
| 2.20 | −0.85 | −0.85 |
| 2.30 | −0.87 | −0.86 |
| 2.40 | −0.74 | −0.64 |
| 2.50 | 0.32 | 0.80 |
| 2.60 | 2.23 | 3.16 |
| 2.70 | 1.88 | 2.39 |
| 2.80 | 0.93 | 0.79 |
| 2.90 | 0.06 | −0.12 |
| 3.00 | −0.77 | −0.78 |
| 3.10 | −1.12 | −1.09 |
| 3.20 | −1.22 | −1.21 |
| 3.30 | −1.27 | −1.27 |
| 3.40 | −1.31 | −1.31 |
| 3.50 | −1.33 | −1.34 |
| 3.60 | −1.31 | −1.34 |
| 3.70 | −1.21 | −1.27 |
| 3.80 | −0.93 | −1.05 |
| 3.90 | −0.40 | −0.60 |
| 4.00 | 0.48 | 0.20 |
| 4.10 | 1.65 | 1.26 |
| 4.20 | 2.66 | 2.18 |
| 4.30 | 2.90 | 2.42 |
| 4.40 | 2.26 | 1.91 |
| 4.50 | 1.32 | 1.10 |
| 4.60 | 0.70 | 0.57 |
| 4.70 | 0.55 | 0.51 |
| 4.80 | 0.71 | 0.80 |
| 4.90 | 0.94 | 1.18 |
| 5.00 | 1.03 | 1.36 |
| 5.10 | 0.80 | 1.15 |
| 5.20 | 0.26 | 0.56 |
| 5.30 | −0.40 | −0.20 |
| 5.40 | −1.00 | −0.89 |
| 5.50 | −1.41 | −1.37 |
| 5.60 | −1.60 | −1.59 |
| 5.70 | −1.58 | −1.60 |
| 5.80 | −1.39 | −1.44 |
| 5.90 | −1.11 | −1.18 |
| 6.00 | −0.84 | −0.92 |
| 6.10 | −0.65 | −0.71 |
| 6.20 | −0.55 | −0.55 |
| 6.30 | −0.44 | −0.33 |
| 6.40 | −0.26 | −0.03 |
| 6.50 | −0.07 | 0.24 |
| 6.60 | −0.05 | 0.26 |
| 6.70 | −0.29 | −0.03 |
| 6.80 | −0.66 | −0.52 |
| 6.90 | −0.95 | −0.92 |
| 7.00 | −0.94 | −1.01 |
| 7.10 | −0.50 | −0.67 |
| 7.20 | 0.34 | 0.08 |
| 7.30 | 1.35 | 1.01 |
| 7.40 | 2.15 | 1.79 |
| 7.50 | 2.45 | 2.12 |
| 7.60 | 2.21 | 1.97 |
| 7.70 | 1.67 | 1.56 |
| 7.80 | 1.08 | 1.10 |
| 7.90 | 0.53 | 0.65 |
| 8.00 | −0.01 | 0.17 |

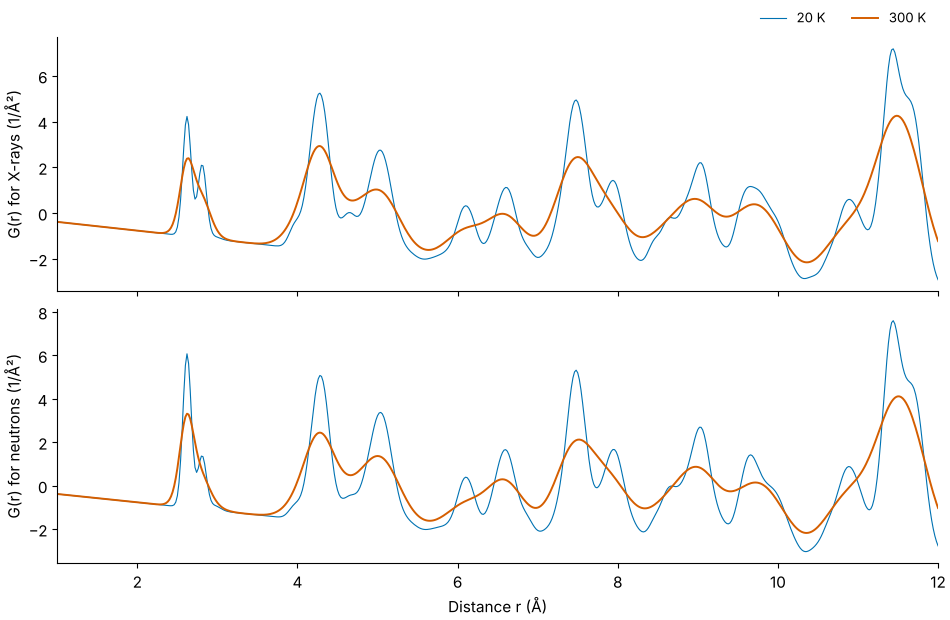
The reduced pair distribution function of ordering F2-51 at 20 and 300 K, weighted for X-rays and for neutrons. The peaks' widths come from harmonic vibration alone, with no instrument's blur.

#### Kinetic energies and isotopes

An atom's kinetic energy K is half of its share of every mode's energy, and its mean force constant is its mass times its mean square angular frequency. K exceeds the classical 3kT/2 by an amount that, when hot, goes as the force constant over the mass, so among one element's sites the stiffest draws the heavy isotopes most. Modes too soft to count elsewhere are given their classical energy here. For a nominal isotope one unit heavier than the element's mean mass m, whether or not it has one, ln β = (K/kT − 3/2)/(m + 1), to first order in the mass. For the first site below at 300 K that is (40.780/25.852 − 1.5)/(22.99 + 1) = 3.23×10⁻³. Between two phases at equilibrium the difference of their 1000 ln β is the vibrational part of the fractionation, per thousand. In the heaviest elements the nucleus's size matters more.

| Element | Atoms | Nearest neighbour (Å) | K at 20 K (meV) | K at 300 K | K at 600 K | Force constant (N/m) | 1000 ln β at 300 K | At 600 K |
| --- | --- | --- | --- | --- | --- | --- | --- | --- |
| Na | 1 | 2.967 | 14.735 | 40.780 | 78.566 | 37 | 3.23 | 0.81 |
| Cu | 1 | 2.630 | 9.222 | 39.609 | 77.974 | 42 | 0.50 | 0.13 |
| Cu | 1 | 2.626 | 9.298 | 39.624 | 77.981 | 43 | 0.51 | 0.13 |
| Cu | 1 | 2.616 | 9.530 | 39.669 | 78.004 | 45 | 0.53 | 0.13 |
| Cu | 1 | 2.629 | 9.274 | 39.617 | 77.978 | 43 | 0.50 | 0.13 |
| Cu | 1 | 2.618 | 9.452 | 39.653 | 77.996 | 44 | 0.52 | 0.13 |
| Cu | 1 | 2.627 | 9.211 | 39.615 | 77.976 | 42 | 0.50 | 0.13 |
| Zn | 1 | 2.601 | 13.226 | 40.513 | 78.431 | 91 | 1.01 | 0.25 |
| Zn | 1 | 2.609 | 13.225 | 40.513 | 78.432 | 91 | 1.01 | 0.26 |
| Zn | 1 | 2.606 | 13.177 | 40.499 | 78.424 | 90 | 1.00 | 0.25 |
| Zn | 1 | 2.611 | 13.261 | 40.521 | 78.436 | 91 | 1.02 | 0.26 |
| Zn | 1 | 2.608 | 13.253 | 40.518 | 78.434 | 91 | 1.01 | 0.26 |
| Zn | 1 | 2.616 | 13.064 | 40.462 | 78.405 | 88 | 0.98 | 0.25 |
| Ag | 1 | 2.793 | 7.224 | 39.321 | 77.828 | 47 | 0.19 | 0.05 |
| Ag | 1 | 2.814 | 6.909 | 39.263 | 77.799 | 42 | 0.17 | 0.04 |
| Ag | 1 | 2.816 | 6.888 | 39.260 | 77.798 | 41 | 0.17 | 0.04 |
| Ag | 1 | 2.796 | 7.064 | 39.298 | 77.817 | 45 | 0.18 | 0.05 |
| Ag | 1 | 2.800 | 7.071 | 39.297 | 77.817 | 45 | 0.18 | 0.05 |
| I | 1 | 2.626 | 8.462 | 39.517 | 77.928 | 75 | 0.22 | 0.06 |
| I | 1 | 2.617 | 8.423 | 39.509 | 77.923 | 74 | 0.22 | 0.06 |
| I | 1 | 2.624 | 8.313 | 39.490 | 77.914 | 72 | 0.22 | 0.05 |
| I | 1 | 2.621 | 8.546 | 39.534 | 77.936 | 77 | 0.23 | 0.06 |
| I | 1 | 2.620 | 8.503 | 39.526 | 77.932 | 76 | 0.23 | 0.06 |
| I | 1 | 2.630 | 8.213 | 39.472 | 77.905 | 70 | 0.21 | 0.05 |
| I | 1 | 2.601 | 7.840 | 39.453 | 77.895 | 68 | 0.20 | 0.05 |
| I | 1 | 2.618 | 8.610 | 39.547 | 77.943 | 78 | 0.23 | 0.06 |
| I | 1 | 2.611 | 8.625 | 39.553 | 77.946 | 79 | 0.23 | 0.06 |
| I | 1 | 2.608 | 7.808 | 39.446 | 77.892 | 68 | 0.20 | 0.05 |
| I | 1 | 2.616 | 8.451 | 39.515 | 77.926 | 75 | 0.22 | 0.06 |
| I | 1 | 2.620 | 8.508 | 39.529 | 77.933 | 76 | 0.23 | 0.06 |
| I | 1 | 2.606 | 7.830 | 39.447 | 77.892 | 68 | 0.20 | 0.05 |
| I | 1 | 2.622 | 8.518 | 39.530 | 77.934 | 76 | 0.23 | 0.06 |
| I | 1 | 2.609 | 8.611 | 39.549 | 77.944 | 78 | 0.23 | 0.06 |
| I | 1 | 2.612 | 7.833 | 39.449 | 77.894 | 68 | 0.20 | 0.05 |
| I | 1 | 2.617 | 8.418 | 39.513 | 77.925 | 74 | 0.22 | 0.06 |
| I | 1 | 2.611 | 8.592 | 39.546 | 77.942 | 78 | 0.23 | 0.06 |
| I | 1 | 2.629 | 8.426 | 39.510 | 77.924 | 74 | 0.22 | 0.06 |
| I | 1 | 2.612 | 8.254 | 39.482 | 77.910 | 71 | 0.21 | 0.05 |
| I | 1 | 2.624 | 8.305 | 39.488 | 77.913 | 72 | 0.21 | 0.05 |
| I | 1 | 2.619 | 8.574 | 39.536 | 77.937 | 77 | 0.23 | 0.06 |
| I | 1 | 2.620 | 8.429 | 39.514 | 77.926 | 75 | 0.22 | 0.06 |
| I | 1 | 2.612 | 8.311 | 39.488 | 77.913 | 72 | 0.21 | 0.05 |

### Ordering F2-199

The phonons are the learned potential's, from a supercell of 1344 atoms and a mesh of 8×8×8 wave vectors. Distances are those of its static structure, with no thermal expansion.

#### Near contacts

Each row is a set of contacts that symmetry makes equal, in the first shell of its two elements. Two elements are listed if their shortest distance is within 1.25 times the larger of their nearest-neighbour distances. A shell ends at the widest gap in their distances that begins within 1.35 times the shortest. σ² is in Å². The last column is the share of the two atoms' separate motion at 300 K that their moving together removes.

| Pair | Length (Å) | In the primitive cell | σ² at 20 K | σ² at 100 K | σ² at 200 K | σ² at 300 K | σ² at 450 K | σ² at 600 K | Correlation |
| --- | --- | --- | --- | --- | --- | --- | --- | --- | --- |
| Na–I | 2.961 | 1 | 0.0051 | 0.0063 | 0.0099 | 0.0140 | 0.0205 | 0.0270 | 83% |
| Na–I | 2.963 | 1 | 0.0050 | 0.0063 | 0.0099 | 0.0141 | 0.0205 | 0.0271 | 81% |
| Na–I | 2.966 | 1 | 0.0051 | 0.0065 | 0.0102 | 0.0144 | 0.0211 | 0.0279 | 83% |
| Na–I | 2.966 | 1 | 0.0052 | 0.0065 | 0.0103 | 0.0146 | 0.0213 | 0.0282 | 84% |
| Cu–I | 2.619 | 1 | 0.0031 | 0.0045 | 0.0076 | 0.0110 | 0.0162 | 0.0215 | 79% |
| Cu–I | 2.620 | 1 | 0.0031 | 0.0045 | 0.0076 | 0.0110 | 0.0163 | 0.0216 | 80% |
| Cu–I | 2.624 | 1 | 0.0032 | 0.0045 | 0.0077 | 0.0112 | 0.0166 | 0.0220 | 81% |
| Cu–I | 2.624 | 1 | 0.0032 | 0.0046 | 0.0079 | 0.0115 | 0.0169 | 0.0224 | 79% |
| Cu–I | 2.625 | 1 | 0.0032 | 0.0046 | 0.0080 | 0.0116 | 0.0171 | 0.0226 | 79% |
| Cu–I | 2.625 | 1 | 0.0032 | 0.0046 | 0.0079 | 0.0115 | 0.0169 | 0.0225 | 80% |
| Cu–I | 2.625 | 1 | 0.0032 | 0.0046 | 0.0079 | 0.0115 | 0.0169 | 0.0224 | 81% |
| Cu–I | 2.626 | 1 | 0.0032 | 0.0046 | 0.0079 | 0.0114 | 0.0168 | 0.0223 | 80% |
| Cu–I | 2.628 | 1 | 0.0032 | 0.0046 | 0.0079 | 0.0115 | 0.0170 | 0.0226 | 79% |
| Cu–I | 2.629 | 1 | 0.0032 | 0.0047 | 0.0081 | 0.0117 | 0.0173 | 0.0230 | 79% |
| Cu–I | 2.629 | 1 | 0.0032 | 0.0047 | 0.0080 | 0.0116 | 0.0171 | 0.0227 | 79% |
| Cu–I | 2.629 | 1 | 0.0032 | 0.0047 | 0.0081 | 0.0117 | 0.0173 | 0.0230 | 79% |
| Cu–I | 2.630 | 1 | 0.0032 | 0.0048 | 0.0082 | 0.0119 | 0.0176 | 0.0234 | 78% |
| Cu–I | 2.632 | 1 | 0.0032 | 0.0047 | 0.0081 | 0.0118 | 0.0174 | 0.0231 | 81% |
| Cu–I | 2.632 | 1 | 0.0032 | 0.0048 | 0.0082 | 0.0119 | 0.0176 | 0.0234 | 78% |
| Cu–I | 2.632 | 1 | 0.0032 | 0.0048 | 0.0082 | 0.0119 | 0.0175 | 0.0233 | 78% |
| Cu–I | 2.633 | 1 | 0.0033 | 0.0048 | 0.0083 | 0.0120 | 0.0178 | 0.0236 | 80% |
| Cu–I | 2.633 | 1 | 0.0032 | 0.0047 | 0.0082 | 0.0118 | 0.0175 | 0.0232 | 80% |
| Cu–I | 2.634 | 1 | 0.0033 | 0.0048 | 0.0083 | 0.0120 | 0.0178 | 0.0236 | 78% |
| Cu–I | 2.634 | 1 | 0.0033 | 0.0048 | 0.0083 | 0.0120 | 0.0178 | 0.0236 | 77% |
| Cu–I | 2.636 | 1 | 0.0033 | 0.0049 | 0.0084 | 0.0122 | 0.0180 | 0.0239 | 79% |
| Cu–I | 2.636 | 1 | 0.0033 | 0.0049 | 0.0084 | 0.0123 | 0.0181 | 0.0240 | 78% |
| Cu–I | 2.638 | 1 | 0.0033 | 0.0049 | 0.0085 | 0.0123 | 0.0182 | 0.0241 | 78% |
| Cu–I | 2.638 | 1 | 0.0033 | 0.0049 | 0.0085 | 0.0124 | 0.0183 | 0.0243 | 78% |
| Zn–I | 2.607 | 1 | 0.0022 | 0.0027 | 0.0041 | 0.0058 | 0.0084 | 0.0111 | 88% |
| Zn–I | 2.608 | 1 | 0.0022 | 0.0027 | 0.0041 | 0.0058 | 0.0085 | 0.0112 | 88% |
| Zn–I | 2.608 | 1 | 0.0022 | 0.0027 | 0.0041 | 0.0058 | 0.0084 | 0.0111 | 88% |
| Zn–I | 2.609 | 1 | 0.0022 | 0.0027 | 0.0042 | 0.0059 | 0.0085 | 0.0112 | 88% |
| Zn–I | 2.612 | 1 | 0.0022 | 0.0027 | 0.0042 | 0.0059 | 0.0086 | 0.0113 | 87% |
| Zn–I | 2.613 | 1 | 0.0022 | 0.0027 | 0.0042 | 0.0059 | 0.0086 | 0.0114 | 87% |
| Zn–I | 2.613 | 1 | 0.0022 | 0.0027 | 0.0042 | 0.0059 | 0.0087 | 0.0114 | 87% |
| Zn–I | 2.614 | 1 | 0.0022 | 0.0027 | 0.0042 | 0.0059 | 0.0087 | 0.0114 | 86% |
| Zn–I | 2.614 | 1 | 0.0023 | 0.0027 | 0.0042 | 0.0059 | 0.0086 | 0.0114 | 86% |
| Zn–I | 2.616 | 1 | 0.0023 | 0.0028 | 0.0043 | 0.0060 | 0.0088 | 0.0116 | 86% |
| Zn–I | 2.616 | 1 | 0.0023 | 0.0027 | 0.0043 | 0.0060 | 0.0088 | 0.0116 | 86% |
| Zn–I | 2.617 | 1 | 0.0023 | 0.0027 | 0.0043 | 0.0060 | 0.0087 | 0.0115 | 86% |
| Zn–I | 2.618 | 1 | 0.0023 | 0.0028 | 0.0043 | 0.0061 | 0.0089 | 0.0117 | 87% |
| Zn–I | 2.618 | 1 | 0.0023 | 0.0028 | 0.0043 | 0.0060 | 0.0088 | 0.0116 | 86% |
| Zn–I | 2.620 | 1 | 0.0023 | 0.0028 | 0.0044 | 0.0062 | 0.0090 | 0.0119 | 87% |
| Zn–I | 2.620 | 1 | 0.0023 | 0.0028 | 0.0043 | 0.0061 | 0.0089 | 0.0117 | 86% |
| Zn–I | 2.621 | 1 | 0.0023 | 0.0028 | 0.0044 | 0.0062 | 0.0090 | 0.0119 | 87% |
| Zn–I | 2.623 | 1 | 0.0023 | 0.0028 | 0.0044 | 0.0062 | 0.0090 | 0.0119 | 86% |
| Zn–I | 2.623 | 1 | 0.0023 | 0.0028 | 0.0044 | 0.0062 | 0.0090 | 0.0119 | 86% |
| Zn–I | 2.625 | 1 | 0.0023 | 0.0028 | 0.0044 | 0.0063 | 0.0091 | 0.0120 | 86% |
| Zn–I | 2.626 | 1 | 0.0023 | 0.0029 | 0.0045 | 0.0063 | 0.0092 | 0.0122 | 86% |
| Zn–I | 2.628 | 1 | 0.0023 | 0.0028 | 0.0044 | 0.0063 | 0.0092 | 0.0121 | 84% |
| Zn–I | 2.629 | 1 | 0.0023 | 0.0029 | 0.0045 | 0.0063 | 0.0092 | 0.0122 | 84% |
| Zn–I | 2.630 | 1 | 0.0023 | 0.0029 | 0.0045 | 0.0064 | 0.0093 | 0.0123 | 85% |
| Ag–I | 2.792 | 1 | 0.0026 | 0.0042 | 0.0074 | 0.0108 | 0.0159 | 0.0212 | 84% |
| Ag–I | 2.797 | 1 | 0.0026 | 0.0043 | 0.0076 | 0.0112 | 0.0166 | 0.0220 | 84% |
| Ag–I | 2.798 | 1 | 0.0026 | 0.0043 | 0.0076 | 0.0111 | 0.0164 | 0.0218 | 82% |
| Ag–I | 2.801 | 1 | 0.0026 | 0.0043 | 0.0077 | 0.0113 | 0.0167 | 0.0222 | 84% |
| Ag–I | 2.801 | 1 | 0.0026 | 0.0044 | 0.0078 | 0.0114 | 0.0169 | 0.0225 | 85% |
| Ag–I | 2.804 | 1 | 0.0027 | 0.0045 | 0.0080 | 0.0118 | 0.0174 | 0.0232 | 83% |
| Ag–I | 2.805 | 1 | 0.0027 | 0.0044 | 0.0078 | 0.0115 | 0.0170 | 0.0226 | 85% |
| Ag–I | 2.807 | 1 | 0.0027 | 0.0045 | 0.0080 | 0.0117 | 0.0174 | 0.0231 | 86% |
| Ag–I | 2.808 | 1 | 0.0027 | 0.0045 | 0.0081 | 0.0119 | 0.0176 | 0.0234 | 83% |
| Ag–I | 2.809 | 1 | 0.0027 | 0.0045 | 0.0079 | 0.0116 | 0.0172 | 0.0229 | 82% |
| Ag–I | 2.812 | 1 | 0.0027 | 0.0046 | 0.0081 | 0.0119 | 0.0177 | 0.0235 | 82% |
| Ag–I | 2.812 | 1 | 0.0027 | 0.0046 | 0.0081 | 0.0119 | 0.0177 | 0.0235 | 82% |
| Ag–I | 2.812 | 1 | 0.0027 | 0.0046 | 0.0082 | 0.0120 | 0.0178 | 0.0237 | 82% |
| Ag–I | 2.813 | 1 | 0.0027 | 0.0047 | 0.0083 | 0.0122 | 0.0181 | 0.0241 | 83% |
| Ag–I | 2.815 | 1 | 0.0027 | 0.0046 | 0.0082 | 0.0120 | 0.0178 | 0.0236 | 83% |
| Ag–I | 2.816 | 1 | 0.0028 | 0.0047 | 0.0084 | 0.0123 | 0.0183 | 0.0243 | 81% |
| Ag–I | 2.818 | 1 | 0.0028 | 0.0048 | 0.0086 | 0.0126 | 0.0187 | 0.0249 | 83% |
| Ag–I | 2.818 | 1 | 0.0028 | 0.0047 | 0.0083 | 0.0122 | 0.0181 | 0.0240 | 83% |
| Ag–I | 2.819 | 1 | 0.0028 | 0.0047 | 0.0083 | 0.0122 | 0.0181 | 0.0241 | 82% |
| Ag–I | 2.819 | 1 | 0.0028 | 0.0047 | 0.0084 | 0.0123 | 0.0183 | 0.0244 | 81% |

Where a shell is narrow, a measurement sees its thermal σ² and the static variance of its lengths added together. By kind, and split at any gap of over 0.2 Å, these are:

| Pair | Contacts in the primitive cell | Mean length (Å) | Static variance (Å²) | Thermal σ² at 20 K (Å²) | At 300 K | Range of lengths (Å) | Range of σ² at 300 K |
| --- | --- | --- | --- | --- | --- | --- | --- |
| Na–I | 4 | 2.964 | 0.0000 | 0.0051 | 0.0143 | 2.961 to 2.966 | 0.0140 to 0.0146 |
| Cu–I | 24 | 2.630 | 0.0000 | 0.0032 | 0.0117 | 2.619 to 2.638 | 0.0110 to 0.0124 |
| Zn–I | 24 | 2.618 | 0.0000 | 0.0023 | 0.0061 | 2.607 to 2.630 | 0.0058 to 0.0064 |
| Ag–I | 20 | 2.809 | 0.0001 | 0.0027 | 0.0118 | 2.792 to 2.819 | 0.0108 to 0.0126 |

#### Pair distribution

Every pair within 13.5 Å adds a Gaussian of variance σ² at its distance. With ρᵢⱼ(r) the pairs of two elements per Å and per atom, each counted from both of its atoms, ρ the atoms per Å³ and w an element's weight, G(r) = Σ wᵢ·wⱼ·ρᵢⱼ(r)/(⟨w⟩²·r) − 4πr·ρ. Here ρ = 1/32.577. For X-rays w is taken as the atomic number, and for neutrons it is the natural element's scattering length in pymatgen's table. At 300 K, in 1/Å²:

| r (Å) | X-rays | neutrons |
| --- | --- | --- |
| 1.20 | −0.46 | −0.46 |
| 1.30 | −0.50 | −0.50 |
| 1.40 | −0.54 | −0.54 |
| 1.50 | −0.58 | −0.58 |
| 1.60 | −0.62 | −0.62 |
| 1.70 | −0.66 | −0.66 |
| 1.80 | −0.69 | −0.69 |
| 1.90 | −0.73 | −0.73 |
| 2.00 | −0.77 | −0.77 |
| 2.10 | −0.81 | −0.81 |
| 2.20 | −0.85 | −0.85 |
| 2.30 | −0.87 | −0.86 |
| 2.40 | −0.74 | −0.65 |
| 2.50 | 0.30 | 0.77 |
| 2.60 | 2.22 | 3.15 |
| 2.70 | 1.92 | 2.43 |
| 2.80 | 0.95 | 0.83 |
| 2.90 | 0.05 | −0.12 |
| 3.00 | −0.78 | −0.80 |
| 3.10 | −1.12 | −1.10 |
| 3.20 | −1.22 | −1.22 |
| 3.30 | −1.27 | −1.27 |
| 3.40 | −1.31 | −1.31 |
| 3.50 | −1.33 | −1.34 |
| 3.60 | −1.32 | −1.34 |
| 3.70 | −1.21 | −1.27 |
| 3.80 | −0.93 | −1.06 |
| 3.90 | −0.38 | −0.59 |
| 4.00 | 0.49 | 0.20 |
| 4.10 | 1.62 | 1.25 |
| 4.20 | 2.59 | 2.15 |
| 4.30 | 2.87 | 2.42 |
| 4.40 | 2.29 | 1.94 |
| 4.50 | 1.37 | 1.14 |
| 4.60 | 0.73 | 0.59 |
| 4.70 | 0.55 | 0.52 |
| 4.80 | 0.70 | 0.79 |
| 4.90 | 0.92 | 1.15 |
| 5.00 | 0.99 | 1.32 |
| 5.10 | 0.77 | 1.12 |
| 5.20 | 0.27 | 0.56 |
| 5.30 | −0.37 | −0.18 |
| 5.40 | −0.97 | −0.86 |
| 5.50 | −1.40 | −1.35 |
| 5.60 | −1.60 | −1.59 |
| 5.70 | −1.57 | −1.59 |
| 5.80 | −1.38 | −1.42 |
| 5.90 | −1.10 | −1.16 |
| 6.00 | −0.84 | −0.91 |
| 6.10 | −0.66 | −0.72 |
| 6.20 | −0.55 | −0.56 |
| 6.30 | −0.43 | −0.35 |
| 6.40 | −0.25 | −0.05 |
| 6.50 | −0.06 | 0.22 |
| 6.60 | −0.04 | 0.27 |
| 6.70 | −0.26 | −0.01 |
| 6.80 | −0.63 | −0.48 |
| 6.90 | −0.93 | −0.89 |
| 7.00 | −0.93 | −1.01 |
| 7.10 | −0.53 | −0.70 |
| 7.20 | 0.27 | 0.01 |
| 7.30 | 1.25 | 0.92 |
| 7.40 | 2.06 | 1.69 |
| 7.50 | 2.42 | 2.06 |
| 7.60 | 2.25 | 1.99 |
| 7.70 | 1.76 | 1.63 |
| 7.80 | 1.16 | 1.17 |
| 7.90 | 0.57 | 0.71 |
| 8.00 | 0.00 | 0.21 |

#### Kinetic energies and isotopes

An atom's kinetic energy K is half of its share of every mode's energy, and its mean force constant is its mass times its mean square angular frequency. K exceeds the classical 3kT/2 by an amount that, when hot, goes as the force constant over the mass, so among one element's sites the stiffest draws the heavy isotopes most. Modes too soft to count elsewhere are given their classical energy here. For a nominal isotope one unit heavier than the element's mean mass m, whether or not it has one, ln β = (K/kT − 3/2)/(m + 1), to first order in the mass. For the first site below at 300 K that is (40.838/25.852 − 1.5)/(22.99 + 1) = 3.32×10⁻³. Between two phases at equilibrium the difference of their 1000 ln β is the vibrational part of the fractionation, per thousand. In the heaviest elements the nucleus's size matters more.

| Element | Atoms | Nearest neighbour (Å) | K at 20 K (meV) | K at 300 K | K at 600 K | Force constant (N/m) | 1000 ln β at 300 K | At 600 K |
| --- | --- | --- | --- | --- | --- | --- | --- | --- |
| Na | 1 | 2.961 | 14.951 | 40.838 | 78.595 | 38 | 3.32 | 0.84 |
| Cu | 1 | 2.625 | 9.261 | 39.623 | 77.980 | 43 | 0.51 | 0.13 |
| Cu | 1 | 2.619 | 9.472 | 39.657 | 77.998 | 45 | 0.53 | 0.13 |
| Cu | 1 | 2.626 | 9.291 | 39.620 | 77.979 | 43 | 0.50 | 0.13 |
| Cu | 1 | 2.634 | 9.116 | 39.587 | 77.962 | 41 | 0.48 | 0.12 |
| Cu | 1 | 2.629 | 9.213 | 39.607 | 77.972 | 42 | 0.50 | 0.12 |
| Cu | 1 | 2.624 | 9.336 | 39.634 | 77.986 | 43 | 0.51 | 0.13 |
| Zn | 1 | 2.608 | 13.242 | 40.519 | 78.435 | 91 | 1.01 | 0.26 |
| Zn | 1 | 2.616 | 13.090 | 40.469 | 78.409 | 89 | 0.99 | 0.25 |
| Zn | 1 | 2.607 | 13.260 | 40.524 | 78.437 | 92 | 1.02 | 0.26 |
| Zn | 1 | 2.609 | 13.123 | 40.484 | 78.416 | 89 | 0.99 | 0.25 |
| Zn | 1 | 2.612 | 13.203 | 40.502 | 78.426 | 90 | 1.00 | 0.25 |
| Zn | 1 | 2.608 | 13.213 | 40.510 | 78.430 | 91 | 1.01 | 0.25 |
| Ag | 1 | 2.801 | 7.060 | 39.294 | 77.815 | 44 | 0.18 | 0.05 |
| Ag | 1 | 2.797 | 7.055 | 39.295 | 77.815 | 44 | 0.18 | 0.05 |
| Ag | 1 | 2.798 | 7.069 | 39.292 | 77.814 | 44 | 0.18 | 0.05 |
| Ag | 1 | 2.812 | 6.966 | 39.273 | 77.804 | 43 | 0.18 | 0.04 |
| Ag | 1 | 2.792 | 7.150 | 39.310 | 77.823 | 46 | 0.19 | 0.05 |
| I | 1 | 2.618 | 8.440 | 39.512 | 77.925 | 74 | 0.22 | 0.06 |
| I | 1 | 2.621 | 8.374 | 39.500 | 77.919 | 73 | 0.22 | 0.05 |
| I | 1 | 2.614 | 8.465 | 39.521 | 77.929 | 75 | 0.22 | 0.06 |
| I | 1 | 2.623 | 8.391 | 39.502 | 77.920 | 73 | 0.22 | 0.06 |
| I | 1 | 2.608 | 7.921 | 39.463 | 77.900 | 69 | 0.21 | 0.05 |
| I | 1 | 2.619 | 8.645 | 39.555 | 77.946 | 79 | 0.23 | 0.06 |
| I | 1 | 2.613 | 8.638 | 39.555 | 77.947 | 79 | 0.24 | 0.06 |
| I | 1 | 2.608 | 7.757 | 39.439 | 77.888 | 67 | 0.20 | 0.05 |
| I | 1 | 2.623 | 8.309 | 39.494 | 77.916 | 72 | 0.22 | 0.05 |
| I | 1 | 2.612 | 8.456 | 39.521 | 77.929 | 75 | 0.22 | 0.06 |
| I | 1 | 2.626 | 8.318 | 39.490 | 77.914 | 72 | 0.22 | 0.05 |
| I | 1 | 2.613 | 8.399 | 39.509 | 77.923 | 74 | 0.22 | 0.06 |
| I | 1 | 2.614 | 8.580 | 39.542 | 77.940 | 77 | 0.23 | 0.06 |
| I | 1 | 2.607 | 7.816 | 39.445 | 77.891 | 68 | 0.20 | 0.05 |
| I | 1 | 2.628 | 8.428 | 39.509 | 77.923 | 74 | 0.22 | 0.06 |
| I | 1 | 2.629 | 8.507 | 39.523 | 77.931 | 75 | 0.23 | 0.06 |
| I | 1 | 2.625 | 8.440 | 39.511 | 77.924 | 74 | 0.22 | 0.06 |
| I | 1 | 2.625 | 8.524 | 39.526 | 77.932 | 76 | 0.23 | 0.06 |
| I | 1 | 2.616 | 8.419 | 39.513 | 77.925 | 74 | 0.22 | 0.06 |
| I | 1 | 2.620 | 8.445 | 39.513 | 77.925 | 74 | 0.22 | 0.06 |
| I | 1 | 2.618 | 8.449 | 39.520 | 77.929 | 75 | 0.22 | 0.06 |
| I | 1 | 2.616 | 8.210 | 39.475 | 77.906 | 71 | 0.21 | 0.05 |
| I | 1 | 2.609 | 7.785 | 39.444 | 77.891 | 68 | 0.20 | 0.05 |
| I | 1 | 2.617 | 8.625 | 39.552 | 77.945 | 78 | 0.23 | 0.06 |

### Ordering F2-1

The phonons are the learned potential's, from a supercell of 1344 atoms and a mesh of 8×8×8 wave vectors. Distances are those of its static structure, with no thermal expansion.

#### Near contacts

Each row is a set of contacts that symmetry makes equal, in the first shell of its two elements. Two elements are listed if their shortest distance is within 1.25 times the larger of their nearest-neighbour distances. A shell ends at the widest gap in their distances that begins within 1.35 times the shortest. σ² is in Å². The last column is the share of the two atoms' separate motion at 300 K that their moving together removes.

| Pair | Length (Å) | In the primitive cell | σ² at 20 K | σ² at 100 K | σ² at 200 K | σ² at 300 K | σ² at 450 K | σ² at 600 K | Correlation |
| --- | --- | --- | --- | --- | --- | --- | --- | --- | --- |
| Na–I | 2.970 | 1 | 0.0051 | 0.0064 | 0.0100 | 0.0142 | 0.0207 | 0.0274 | 81% |
| Na–I | 2.977 | 1 | 0.0052 | 0.0067 | 0.0105 | 0.0150 | 0.0219 | 0.0289 | 81% |
| Na–I | 2.977 | 1 | 0.0052 | 0.0066 | 0.0104 | 0.0148 | 0.0216 | 0.0285 | 81% |
| Na–I | 2.979 | 1 | 0.0053 | 0.0067 | 0.0107 | 0.0152 | 0.0223 | 0.0294 | 83% |
| Cu–I | 2.616 | 1 | 0.0031 | 0.0044 | 0.0075 | 0.0108 | 0.0160 | 0.0212 | 80% |
| Cu–I | 2.617 | 1 | 0.0031 | 0.0044 | 0.0075 | 0.0109 | 0.0161 | 0.0214 | 80% |
| Cu–I | 2.619 | 1 | 0.0031 | 0.0045 | 0.0076 | 0.0110 | 0.0162 | 0.0215 | 81% |
| Cu–I | 2.620 | 1 | 0.0031 | 0.0045 | 0.0077 | 0.0111 | 0.0164 | 0.0218 | 81% |
| Cu–I | 2.620 | 1 | 0.0031 | 0.0045 | 0.0077 | 0.0111 | 0.0164 | 0.0218 | 80% |
| Cu–I | 2.621 | 1 | 0.0031 | 0.0045 | 0.0077 | 0.0112 | 0.0166 | 0.0220 | 80% |
| Cu–I | 2.621 | 1 | 0.0031 | 0.0045 | 0.0077 | 0.0112 | 0.0165 | 0.0218 | 80% |
| Cu–I | 2.622 | 1 | 0.0032 | 0.0046 | 0.0079 | 0.0115 | 0.0170 | 0.0225 | 79% |
| Cu–I | 2.623 | 1 | 0.0032 | 0.0046 | 0.0079 | 0.0114 | 0.0169 | 0.0224 | 80% |
| Cu–I | 2.623 | 1 | 0.0032 | 0.0046 | 0.0079 | 0.0114 | 0.0169 | 0.0224 | 79% |
| Cu–I | 2.624 | 1 | 0.0032 | 0.0046 | 0.0078 | 0.0113 | 0.0167 | 0.0221 | 81% |
| Cu–I | 2.624 | 1 | 0.0032 | 0.0046 | 0.0079 | 0.0115 | 0.0170 | 0.0225 | 79% |
| Cu–I | 2.624 | 1 | 0.0032 | 0.0046 | 0.0079 | 0.0114 | 0.0168 | 0.0223 | 79% |
| Cu–I | 2.624 | 1 | 0.0032 | 0.0046 | 0.0079 | 0.0114 | 0.0168 | 0.0223 | 79% |
| Cu–I | 2.625 | 1 | 0.0032 | 0.0046 | 0.0079 | 0.0115 | 0.0169 | 0.0225 | 81% |
| Cu–I | 2.625 | 1 | 0.0032 | 0.0047 | 0.0080 | 0.0116 | 0.0171 | 0.0227 | 80% |
| Cu–I | 2.625 | 1 | 0.0032 | 0.0047 | 0.0081 | 0.0117 | 0.0173 | 0.0229 | 79% |
| Cu–I | 2.625 | 1 | 0.0032 | 0.0046 | 0.0079 | 0.0114 | 0.0168 | 0.0223 | 79% |
| Cu–I | 2.626 | 1 | 0.0032 | 0.0047 | 0.0080 | 0.0117 | 0.0172 | 0.0229 | 79% |
| Cu–I | 2.626 | 1 | 0.0032 | 0.0046 | 0.0079 | 0.0115 | 0.0170 | 0.0225 | 81% |
| Cu–I | 2.627 | 1 | 0.0032 | 0.0047 | 0.0081 | 0.0118 | 0.0175 | 0.0232 | 78% |
| Cu–I | 2.627 | 1 | 0.0032 | 0.0047 | 0.0080 | 0.0116 | 0.0171 | 0.0227 | 79% |
| Cu–I | 2.628 | 1 | 0.0032 | 0.0047 | 0.0081 | 0.0117 | 0.0173 | 0.0230 | 80% |
| Cu–I | 2.631 | 1 | 0.0033 | 0.0048 | 0.0083 | 0.0121 | 0.0179 | 0.0238 | 79% |
| Zn–I | 2.604 | 1 | 0.0022 | 0.0026 | 0.0040 | 0.0057 | 0.0083 | 0.0109 | 88% |
| Zn–I | 2.606 | 1 | 0.0022 | 0.0026 | 0.0040 | 0.0057 | 0.0083 | 0.0109 | 87% |
| Zn–I | 2.608 | 1 | 0.0022 | 0.0027 | 0.0041 | 0.0058 | 0.0084 | 0.0111 | 87% |
| Zn–I | 2.612 | 1 | 0.0023 | 0.0027 | 0.0042 | 0.0059 | 0.0086 | 0.0114 | 87% |
| Zn–I | 2.614 | 1 | 0.0023 | 0.0027 | 0.0042 | 0.0059 | 0.0086 | 0.0114 | 87% |
| Zn–I | 2.614 | 1 | 0.0023 | 0.0027 | 0.0042 | 0.0059 | 0.0086 | 0.0114 | 87% |
| Zn–I | 2.614 | 1 | 0.0023 | 0.0027 | 0.0042 | 0.0059 | 0.0087 | 0.0114 | 87% |
| Zn–I | 2.615 | 1 | 0.0023 | 0.0027 | 0.0042 | 0.0060 | 0.0087 | 0.0115 | 86% |
| Zn–I | 2.616 | 1 | 0.0023 | 0.0027 | 0.0042 | 0.0060 | 0.0087 | 0.0115 | 86% |
| Zn–I | 2.616 | 1 | 0.0023 | 0.0028 | 0.0043 | 0.0060 | 0.0088 | 0.0116 | 87% |
| Zn–I | 2.617 | 1 | 0.0023 | 0.0028 | 0.0043 | 0.0060 | 0.0088 | 0.0116 | 87% |
| Zn–I | 2.618 | 1 | 0.0023 | 0.0028 | 0.0043 | 0.0060 | 0.0088 | 0.0116 | 86% |
| Zn–I | 2.618 | 1 | 0.0023 | 0.0028 | 0.0043 | 0.0061 | 0.0088 | 0.0116 | 86% |
| Zn–I | 2.619 | 1 | 0.0023 | 0.0028 | 0.0043 | 0.0061 | 0.0089 | 0.0117 | 86% |
| Zn–I | 2.619 | 1 | 0.0023 | 0.0028 | 0.0043 | 0.0061 | 0.0089 | 0.0117 | 86% |
| Zn–I | 2.619 | 1 | 0.0023 | 0.0028 | 0.0043 | 0.0061 | 0.0089 | 0.0117 | 86% |
| Zn–I | 2.620 | 1 | 0.0023 | 0.0028 | 0.0043 | 0.0061 | 0.0089 | 0.0117 | 86% |
| Zn–I | 2.620 | 1 | 0.0023 | 0.0028 | 0.0043 | 0.0060 | 0.0088 | 0.0116 | 86% |
| Zn–I | 2.625 | 1 | 0.0023 | 0.0028 | 0.0044 | 0.0062 | 0.0091 | 0.0120 | 85% |
| Zn–I | 2.627 | 1 | 0.0023 | 0.0029 | 0.0045 | 0.0063 | 0.0092 | 0.0122 | 85% |
| Zn–I | 2.627 | 1 | 0.0023 | 0.0028 | 0.0045 | 0.0063 | 0.0092 | 0.0121 | 85% |
| Zn–I | 2.628 | 1 | 0.0023 | 0.0029 | 0.0045 | 0.0063 | 0.0092 | 0.0122 | 85% |
| Zn–I | 2.633 | 1 | 0.0024 | 0.0029 | 0.0046 | 0.0065 | 0.0095 | 0.0126 | 85% |
| Zn–I | 2.637 | 1 | 0.0024 | 0.0029 | 0.0046 | 0.0066 | 0.0096 | 0.0127 | 84% |
| Ag–I | 2.802 | 1 | 0.0026 | 0.0044 | 0.0077 | 0.0113 | 0.0168 | 0.0223 | 82% |
| Ag–I | 2.803 | 1 | 0.0026 | 0.0043 | 0.0077 | 0.0113 | 0.0167 | 0.0222 | 83% |
| Ag–I | 2.806 | 1 | 0.0027 | 0.0044 | 0.0077 | 0.0113 | 0.0168 | 0.0223 | 82% |
| Ag–I | 2.807 | 1 | 0.0027 | 0.0044 | 0.0078 | 0.0115 | 0.0170 | 0.0226 | 83% |
| Ag–I | 2.808 | 1 | 0.0027 | 0.0044 | 0.0079 | 0.0116 | 0.0172 | 0.0228 | 83% |
| Ag–I | 2.810 | 1 | 0.0027 | 0.0045 | 0.0080 | 0.0117 | 0.0173 | 0.0230 | 85% |
| Ag–I | 2.811 | 1 | 0.0027 | 0.0045 | 0.0081 | 0.0119 | 0.0176 | 0.0234 | 83% |
| Ag–I | 2.812 | 1 | 0.0027 | 0.0045 | 0.0080 | 0.0117 | 0.0174 | 0.0231 | 81% |
| Ag–I | 2.812 | 1 | 0.0027 | 0.0045 | 0.0081 | 0.0119 | 0.0176 | 0.0234 | 83% |
| Ag–I | 2.813 | 1 | 0.0027 | 0.0045 | 0.0080 | 0.0117 | 0.0174 | 0.0231 | 81% |
| Ag–I | 2.813 | 1 | 0.0027 | 0.0045 | 0.0081 | 0.0118 | 0.0176 | 0.0233 | 83% |
| Ag–I | 2.814 | 1 | 0.0027 | 0.0046 | 0.0082 | 0.0120 | 0.0179 | 0.0237 | 82% |
| Ag–I | 2.814 | 1 | 0.0027 | 0.0045 | 0.0081 | 0.0118 | 0.0176 | 0.0233 | 83% |
| Ag–I | 2.816 | 1 | 0.0027 | 0.0046 | 0.0082 | 0.0120 | 0.0178 | 0.0236 | 81% |
| Ag–I | 2.816 | 1 | 0.0027 | 0.0046 | 0.0082 | 0.0120 | 0.0178 | 0.0236 | 81% |
| Ag–I | 2.821 | 1 | 0.0028 | 0.0047 | 0.0085 | 0.0125 | 0.0185 | 0.0246 | 82% |
| Ag–I | 2.825 | 1 | 0.0028 | 0.0048 | 0.0087 | 0.0127 | 0.0189 | 0.0251 | 80% |
| Ag–I | 2.826 | 1 | 0.0028 | 0.0048 | 0.0085 | 0.0125 | 0.0186 | 0.0247 | 82% |
| Ag–I | 2.826 | 1 | 0.0028 | 0.0048 | 0.0087 | 0.0128 | 0.0189 | 0.0252 | 80% |
| Ag–I | 2.827 | 1 | 0.0028 | 0.0048 | 0.0086 | 0.0126 | 0.0187 | 0.0249 | 81% |

Where a shell is narrow, a measurement sees its thermal σ² and the static variance of its lengths added together. By kind, and split at any gap of over 0.2 Å, these are:

| Pair | Contacts in the primitive cell | Mean length (Å) | Static variance (Å²) | Thermal σ² at 20 K (Å²) | At 300 K | Range of lengths (Å) | Range of σ² at 300 K |
| --- | --- | --- | --- | --- | --- | --- | --- |
| Na–I | 4 | 2.976 | 0.0000 | 0.0052 | 0.0148 | 2.970 to 2.979 | 0.0142 to 0.0152 |
| Cu–I | 24 | 2.623 | 0.0000 | 0.0032 | 0.0114 | 2.616 to 2.631 | 0.0108 to 0.0121 |
| Zn–I | 24 | 2.619 | 0.0001 | 0.0023 | 0.0061 | 2.604 to 2.637 | 0.0057 to 0.0066 |
| Ag–I | 20 | 2.814 | 0.0001 | 0.0027 | 0.0119 | 2.802 to 2.827 | 0.0113 to 0.0128 |

#### Pair distribution

Every pair within 13.5 Å adds a Gaussian of variance σ² at its distance. With ρᵢⱼ(r) the pairs of two elements per Å and per atom, each counted from both of its atoms, ρ the atoms per Å³ and w an element's weight, G(r) = Σ wᵢ·wⱼ·ρᵢⱼ(r)/(⟨w⟩²·r) − 4πr·ρ. Here ρ = 1/32.541. For X-rays w is taken as the atomic number, and for neutrons it is the natural element's scattering length in pymatgen's table. At 300 K, in 1/Å²:

| r (Å) | X-rays | neutrons |
| --- | --- | --- |
| 1.20 | −0.46 | −0.46 |
| 1.30 | −0.50 | −0.50 |
| 1.40 | −0.54 | −0.54 |
| 1.50 | −0.58 | −0.58 |
| 1.60 | −0.62 | −0.62 |
| 1.70 | −0.66 | −0.66 |
| 1.80 | −0.70 | −0.70 |
| 1.90 | −0.73 | −0.73 |
| 2.00 | −0.77 | −0.77 |
| 2.10 | −0.81 | −0.81 |
| 2.20 | −0.85 | −0.85 |
| 2.30 | −0.87 | −0.86 |
| 2.40 | −0.73 | −0.63 |
| 2.50 | 0.33 | 0.82 |
| 2.60 | 2.23 | 3.18 |
| 2.70 | 1.85 | 2.35 |
| 2.80 | 0.90 | 0.76 |
| 2.90 | 0.08 | −0.11 |
| 3.00 | −0.75 | −0.77 |
| 3.10 | −1.12 | −1.09 |
| 3.20 | −1.22 | −1.21 |
| 3.30 | −1.27 | −1.27 |
| 3.40 | −1.31 | −1.31 |
| 3.50 | −1.34 | −1.34 |
| 3.60 | −1.33 | −1.35 |
| 3.70 | −1.24 | −1.29 |
| 3.80 | −0.96 | −1.08 |
| 3.90 | −0.37 | −0.61 |
| 4.00 | 0.57 | 0.21 |
| 4.10 | 1.73 | 1.26 |
| 4.20 | 2.64 | 2.14 |
| 4.30 | 2.80 | 2.38 |
| 4.40 | 2.19 | 1.88 |
| 4.50 | 1.32 | 1.09 |
| 4.60 | 0.75 | 0.55 |
| 4.70 | 0.60 | 0.46 |
| 4.80 | 0.73 | 0.73 |
| 4.90 | 0.94 | 1.12 |
| 5.00 | 1.03 | 1.36 |
| 5.10 | 0.83 | 1.22 |
| 5.20 | 0.32 | 0.68 |
| 5.30 | −0.37 | −0.09 |
| 5.40 | −1.03 | −0.84 |
| 5.50 | −1.50 | −1.39 |
| 5.60 | −1.72 | −1.67 |
| 5.70 | −1.69 | −1.69 |
| 5.80 | −1.46 | −1.50 |
| 5.90 | −1.11 | −1.19 |
| 6.00 | −0.76 | −0.87 |
| 6.10 | −0.52 | −0.63 |
| 6.20 | −0.42 | −0.47 |
| 6.30 | −0.37 | −0.30 |
| 6.40 | −0.24 | −0.05 |
| 6.50 | −0.07 | 0.20 |
| 6.60 | −0.04 | 0.25 |
| 6.70 | −0.26 | −0.02 |
| 6.80 | −0.67 | −0.50 |
| 6.90 | −1.01 | −0.94 |
| 7.00 | −1.06 | −1.08 |
| 7.10 | −0.67 | −0.79 |
| 7.20 | 0.15 | −0.06 |
| 7.30 | 1.22 | 0.93 |
| 7.40 | 2.18 | 1.82 |
| 7.50 | 2.64 | 2.27 |
| 7.60 | 2.47 | 2.19 |
| 7.70 | 1.87 | 1.76 |
| 7.80 | 1.15 | 1.23 |
| 7.90 | 0.51 | 0.72 |
| 8.00 | −0.06 | 0.20 |

#### Kinetic energies and isotopes

An atom's kinetic energy K is half of its share of every mode's energy, and its mean force constant is its mass times its mean square angular frequency. K exceeds the classical 3kT/2 by an amount that, when hot, goes as the force constant over the mass, so among one element's sites the stiffest draws the heavy isotopes most. Modes too soft to count elsewhere are given their classical energy here. For a nominal isotope one unit heavier than the element's mean mass m, whether or not it has one, ln β = (K/kT − 3/2)/(m + 1), to first order in the mass. For the first site below at 300 K that is (40.760/25.852 − 1.5)/(22.99 + 1) = 3.20×10⁻³. Between two phases at equilibrium the difference of their 1000 ln β is the vibrational part of the fractionation, per thousand. In the heaviest elements the nucleus's size matters more.

| Element | Atoms | Nearest neighbour (Å) | K at 20 K (meV) | K at 300 K | K at 600 K | Force constant (N/m) | 1000 ln β at 300 K | At 600 K |
| --- | --- | --- | --- | --- | --- | --- | --- | --- |
| Na | 1 | 2.970 | 14.674 | 40.760 | 78.556 | 37 | 3.20 | 0.81 |
| Cu | 1 | 2.622 | 9.340 | 39.639 | 77.989 | 44 | 0.52 | 0.13 |
| Cu | 1 | 2.624 | 9.311 | 39.634 | 77.986 | 43 | 0.51 | 0.13 |
| Cu | 1 | 2.623 | 9.311 | 39.635 | 77.986 | 43 | 0.51 | 0.13 |
| Cu | 1 | 2.616 | 9.573 | 39.679 | 78.008 | 46 | 0.54 | 0.14 |
| Cu | 1 | 2.624 | 9.386 | 39.641 | 77.989 | 44 | 0.52 | 0.13 |
| Cu | 1 | 2.620 | 9.487 | 39.661 | 78.000 | 45 | 0.53 | 0.13 |
| Zn | 1 | 2.608 | 13.234 | 40.510 | 78.430 | 91 | 1.01 | 0.25 |
| Zn | 1 | 2.606 | 13.251 | 40.519 | 78.435 | 91 | 1.01 | 0.26 |
| Zn | 1 | 2.604 | 13.218 | 40.509 | 78.430 | 91 | 1.01 | 0.25 |
| Zn | 1 | 2.615 | 13.141 | 40.486 | 78.418 | 90 | 1.00 | 0.25 |
| Zn | 1 | 2.614 | 13.123 | 40.484 | 78.417 | 89 | 0.99 | 0.25 |
| Zn | 1 | 2.614 | 13.138 | 40.489 | 78.419 | 90 | 1.00 | 0.25 |
| Ag | 1 | 2.812 | 6.924 | 39.265 | 77.800 | 42 | 0.17 | 0.04 |
| Ag | 1 | 2.813 | 6.927 | 39.265 | 77.800 | 42 | 0.17 | 0.04 |
| Ag | 1 | 2.802 | 7.074 | 39.295 | 77.815 | 44 | 0.18 | 0.05 |
| Ag | 1 | 2.806 | 7.065 | 39.291 | 77.813 | 44 | 0.18 | 0.05 |
| Ag | 1 | 2.803 | 7.054 | 39.289 | 77.813 | 44 | 0.18 | 0.05 |
| I | 1 | 2.614 | 7.889 | 39.456 | 77.897 | 69 | 0.21 | 0.05 |
| I | 1 | 2.604 | 7.803 | 39.444 | 77.891 | 68 | 0.20 | 0.05 |
| I | 1 | 2.625 | 8.398 | 39.503 | 77.920 | 73 | 0.22 | 0.06 |
| I | 1 | 2.625 | 8.323 | 39.490 | 77.914 | 72 | 0.22 | 0.05 |
| I | 1 | 2.614 | 8.450 | 39.518 | 77.928 | 75 | 0.22 | 0.06 |
| I | 1 | 2.608 | 8.383 | 39.506 | 77.922 | 74 | 0.22 | 0.06 |
| I | 1 | 2.617 | 7.908 | 39.457 | 77.898 | 69 | 0.21 | 0.05 |
| I | 1 | 2.616 | 7.837 | 39.449 | 77.893 | 68 | 0.20 | 0.05 |
| I | 1 | 2.620 | 8.403 | 39.504 | 77.921 | 74 | 0.22 | 0.06 |
| I | 1 | 2.612 | 8.296 | 39.487 | 77.912 | 72 | 0.21 | 0.05 |
| I | 1 | 2.623 | 8.441 | 39.511 | 77.924 | 74 | 0.22 | 0.06 |
| I | 1 | 2.619 | 8.398 | 39.509 | 77.924 | 74 | 0.22 | 0.06 |
| I | 1 | 2.627 | 8.440 | 39.513 | 77.925 | 74 | 0.22 | 0.06 |
| I | 1 | 2.622 | 8.474 | 39.518 | 77.928 | 75 | 0.22 | 0.06 |
| I | 1 | 2.615 | 8.494 | 39.529 | 77.934 | 76 | 0.23 | 0.06 |
| I | 1 | 2.606 | 8.580 | 39.547 | 77.943 | 78 | 0.23 | 0.06 |
| I | 1 | 2.618 | 8.498 | 39.529 | 77.933 | 76 | 0.23 | 0.06 |
| I | 1 | 2.623 | 8.497 | 39.523 | 77.931 | 76 | 0.23 | 0.06 |
| I | 1 | 2.618 | 8.419 | 39.511 | 77.924 | 74 | 0.22 | 0.06 |
| I | 1 | 2.619 | 8.425 | 39.511 | 77.924 | 74 | 0.22 | 0.06 |
| I | 1 | 2.619 | 8.506 | 39.529 | 77.933 | 76 | 0.23 | 0.06 |
| I | 1 | 2.617 | 8.607 | 39.551 | 77.945 | 78 | 0.23 | 0.06 |
| I | 1 | 2.614 | 8.508 | 39.531 | 77.934 | 76 | 0.23 | 0.06 |
| I | 1 | 2.616 | 8.455 | 39.518 | 77.928 | 75 | 0.22 | 0.06 |

### Limits

As a test, six supercells were drawn from the harmonic phonons' own distribution of displacements, with zero-point motion. This is the rms force that the harmonic constants miss in them, as a share of the whole, at the first of 100, 300 and 600 K where it passes 40%. The test's supercell is smaller than the phonons', and has harmonic constants of its own. A large share need not shift an element's mean frequency much.

| T (K) | All atoms of ordering F2-51 | Zn | Cu | Ag | Na | I |
| --- | --- | --- | --- | --- | --- | --- |
| 300 | 37% | 31% | 49% | 45% | 35% | 35% |
| 600 | 52% | 41% | 62% | 65% | 55% | 49% |

| T (K) | All atoms of ordering F2-199 | Zn | Ag | Cu | Na | I |
| --- | --- | --- | --- | --- | --- | --- |
| 300 | 36% | 30% | 46% | 49% | 42% | 33% |
| 600 | 49% | 41% | 58% | 62% | 56% | 45% |

| T (K) | All atoms of ordering F2-1 | Na | Cu | Zn | Ag | I |
| --- | --- | --- | --- | --- | --- | --- |
| 300 | 38% | 40% | 47% | 32% | 52% | 35% |
| 600 | 50% | 59% | 60% | 42% | 63% | 47% |

The motion is harmonic, so the peaks are symmetric. These values have no error bar of their own. In ordering F2-51 52% of the rms force at 600 K isn't harmonic, so its values at that temperature and above are rough. For Cu in ordering F2-51 49% of the rms force isn't harmonic at 300 K, so that element's motion is rough from there. In ordering F2-199 49% of the rms force at 600 K isn't harmonic, so its values at that temperature and above are rough. For Cu in ordering F2-199 49% of the rms force isn't harmonic at 300 K, so that element's motion is rough from there. In ordering F2-1 50% of the rms force at 600 K isn't harmonic, so its values at that temperature and above are rough. For Ag in ordering F2-1 52% of the rms force isn't harmonic at 300 K, so that element's motion is rough from there. No separate long-range electric term is added to the phonons, so the splitting of longitudinal from transverse optical modes is missing at Γ and rough near it.
